# Simulated properties of Sn4B6Pb5O18, polymorph F2 (part 2 of 4)

The nominal charges in Sn4B6Pb5O18 are Sn +2, B +3, Pb +2 and O -2. A structure search gave the polymorphs and their orderings their names. “The learned potential” is the interatomic potential of that search. PET-MAD and PET-OMat are open learned potentials, and are named wherever they're used. Our DFT code, like VASP, is a plane-wave DFT code. These logs supplement a report on the compound, whose other calculations supply the inputs that aren't derived here.

F2-6, an ordering of polymorph F2, as relaxed in r²SCAN+rVV10 with no U, in fractional coordinates:
P1; a 5.057, b 8.444, c 13.315, α 77.3, β 79.5, γ 73.4
Sn 0.536 0.350 0.722
Sn 0.617 0.653 0.235
Sn 0.265 0.636 0.914
Sn 0.940 0.653 0.577
B 0.430 0.786 0.453
B 0.684 0.208 0.522
B 0.102 0.797 0.123
B 0.364 0.185 0.190
B 0.761 0.785 0.789
B 0.058 0.192 0.853
Pb 0.579 0.001 0.980
Pb 0.199 0.354 0.386
Pb 0.233 0.997 0.654
Pb 0.851 0.351 0.054
Pb 0.909 0.002 0.323
O 0.391 0.752 0.362
O 0.771 0.197 0.617
O 0.894 0.802 0.206
O 0.351 0.824 0.134
O 0.790 0.216 0.835
O 0.275 0.188 0.774
O 0.052 0.767 0.032
O 0.444 0.158 0.288
O 0.014 0.795 0.808
O 0.551 0.778 0.871
O 0.416 0.202 0.521
O 0.859 0.222 0.432
O 0.715 0.792 0.690
O 0.109 0.163 0.955
O 0.680 0.803 0.469
O 0.203 0.813 0.529
O 0.086 0.211 0.185
O 0.556 0.185 0.103
Sn has 3 O at 2.06–2.10 Å; B has 3 O at 1.36–1.39 Å; Pb has 3 or 6 O at 2.21–2.77 Å.
By those neighbours, no two Sn share an anion; no two B share an anion; the Pb polyhedra share corners with one another and form chains. All the bonds between cations and anions together form sheets.

F2-1, one ordering of polymorph F2, as relaxed in r²SCAN+rVV10 with no U, in fractional coordinates:
P1; a 5.046, b 8.455, c 13.284, α 77.1, β 79.5, γ 73.4
Sn 0.619 0.646 0.283
Sn 0.898 0.675 0.609
Sn 0.825 0.362 0.085
Sn 0.251 0.655 0.948
B 0.700 0.195 0.544
B 0.389 0.807 0.479
B 0.012 0.212 0.877
B 0.762 0.808 0.812
B 0.327 0.212 0.209
B 0.096 0.783 0.150
Pb 0.486 0.376 0.752
Pb 0.551 0.011 0.014
Pb 0.891 0.008 0.336
Pb 0.198 0.352 0.429
Pb 0.220 0.014 0.689
O 0.499 0.239 0.625
O 0.542 0.820 0.382
O 0.900 0.217 0.789
O 0.296 0.186 0.871
O 0.814 0.794 0.164
O 0.230 0.752 0.236
O 0.838 0.228 0.969
O 0.869 0.841 0.707
O 0.605 0.209 0.192
O 0.200 0.198 0.128
O 0.111 0.809 0.487
O 0.505 0.795 0.567
O 0.177 0.217 0.305
O 0.231 0.811 0.050
O 0.978 0.179 0.546
O 0.610 0.171 0.458
O 0.514 0.767 0.835
O 0.904 0.827 0.886
Sn has 3 O at 2.06–2.10 Å; B has 3 O at 1.36–1.39 Å; Pb has 3 or 6 O at 2.21–2.79 Å.
By those neighbours, no two Sn share an anion; no two B share an anion; the Pb polyhedra share corners with one another and form chains. All the bonds between cations and anions together form sheets.

F2-13, an ordering of polymorph F2, as relaxed in r²SCAN+rVV10 with no U, in fractional coordinates:
P1; a 5.061, b 8.379, c 13.326, α 76.9, β 79.3, γ 72.5
Sn 0.622 0.636 0.282
Sn 0.804 0.373 0.079
Sn 0.237 0.664 0.944
Sn 0.187 0.341 0.423
B 0.679 0.207 0.544
B 0.400 0.790 0.479
B 0.029 0.204 0.878
B 0.738 0.820 0.812
B 0.313 0.217 0.209
B 0.118 0.795 0.148
Pb 0.501 0.365 0.762
Pb 0.550 0.006 0.026
Pb 0.929 0.653 0.609
Pb 0.881 0.003 0.335
Pb 0.228 0.007 0.678
O 0.500 0.246 0.630
O 0.583 0.792 0.388
O 0.932 0.214 0.787
O 0.313 0.174 0.878
O 0.854 0.776 0.172
O 0.266 0.802 0.223
O 0.842 0.228 0.966
O 0.866 0.848 0.712
O 0.586 0.221 0.186
O 0.169 0.210 0.133
O 0.120 0.813 0.476
O 0.490 0.762 0.574
O 0.189 0.204 0.311
O 0.229 0.822 0.045
O 0.960 0.196 0.533
O 0.570 0.174 0.464
O 0.482 0.787 0.828
O 0.864 0.830 0.894
Sn has 3 O at 2.07–2.10 Å; B has 3 O at 1.36–1.39 Å; Pb has 3 or 6 O at 2.21–2.74 Å.
By those neighbours, no two Sn share an anion; no two B share an anion; the Pb polyhedra share corners with one another and form chains. All the bonds between cations and anions together form sheets.

A calculation below may use another cell or other axes, or relax the structure again.

## Vibrations at the zone centre, in DFT: polymorph F2 of Sn4B6Pb5O18

Polymorph F2 of Sn4B6Pb5O18 has several orderings, and each that is calculated stands for those nearest to it. At 300 K, ordering F2-6 (P1) stands for 44%, ordering F2-1 (P1) stands for 29% and ordering F2-13 (P1) stands for 26% of the polymorph.

### Ordering F2-6 (P1)

#### The relaxed cell

Frequencies are curvatures of the energy at its minimum, and a low one moves a lot with a small error in the structure. So the cell and the atoms were relaxed again with the settings that give the forces: r²SCAN+rVV10 in our DFT code, with projector-augmented waves up to 500 eV and a mesh of 5×3×2 k-points through Γ. All the runs here are without spin polarisation or spin–orbit coupling. Our DFT code's steps follow, between which the energy can also shift slightly as the basis follows the cell. The aim was forces under 0.004 eV/Å and stresses under 0.01 GPa.

| Step | Energy above the lowest (meV/atom) | Largest force component (eV/Å) | Pressure (GPa) |
| --- | --- | --- | --- |
| 1 | 0.376 | 0.0760 | -0.207 |
| 2 | 0.339 | 0.0449 | 0.110 |
| 3 | 0.334 | 0.0376 | 0.028 |
| 4 | 0.315 | 0.0222 | -0.008 |
| 5 | 0.289 | 0.0077 | 0.004 |
| 6 | 0.273 | 0.0127 | -0.002 |
| 7 | 0.192 | 0.0333 | 0.000 |
| 8 | 0.145 | 0.0638 | 0.013 |
| 9 | 0.017 | 0.0250 | 0.007 |
| 10 | 0.003 | 0.0116 | -0.007 |
| 11 | 0.001 | 0.0049 | 0.000 |
| 12 | 0.000 | 0.0017 | -0.001 |

The volume went from 15.975 to 15.873 Å³ per atom. The total energy at rest is -2876.3247 eV per atom, which compares only with runs of the same build and settings. The space group is P1 and the point group 1. The gap on this mesh is 2.07 eV. The primitive cell that it returned, averaged over that symmetry, has these vectors, as rows in Å. They fix the Cartesian axes x, y and z of every tensor below:

```
 5.0403   0.0279   0.0173
 2.4487   8.0373  -0.0109
 2.4857   2.2898  12.9554
```

| Atom | Fractional coordinates in the primitive cell |
| --- | --- |
| B1 | 0.42634 0.78652 0.45247 |
| B2 | 0.69134 0.20608 0.52111 |
| B3 | 0.11707 0.79554 0.12009 |
| B4 | 0.34818 0.18804 0.18922 |
| B5 | 0.75813 0.78440 0.78946 |
| B6 | 0.05624 0.19196 0.85311 |
| O1 | 0.38424 0.80654 0.35081 |
| O2 | 0.76567 0.20533 0.61518 |
| O3 | 0.91028 0.81139 0.20417 |
| O4 | 0.38077 0.80610 0.12728 |
| O5 | 0.79214 0.20747 0.83267 |
| O6 | 0.27679 0.18980 0.77397 |
| O7 | 0.05262 0.77129 0.03061 |
| O8 | 0.43504 0.19883 0.27794 |
| O9 | 0.01538 0.78783 0.80763 |
| O10 | 0.54652 0.77780 0.87027 |
| O11 | 0.43815 0.17872 0.51521 |
| O12 | 0.86753 0.23041 0.43123 |
| O13 | 0.71041 0.79830 0.68927 |
| O14 | 0.10103 0.16641 0.95418 |
| O15 | 0.69334 0.75017 0.47451 |
| O16 | 0.19392 0.81379 0.52700 |
| O17 | 0.08100 0.17542 0.18970 |
| O18 | 0.52607 0.19257 0.09744 |
| Sn1 | 0.53515 0.35335 0.72445 |
| Sn2 | 0.62715 0.66493 0.24114 |
| Sn3 | 0.26624 0.63251 0.91535 |
| Sn4 | 0.95128 0.64130 0.58707 |
| Pb1 | 0.57971 -0.00089 0.97853 |
| Pb2 | 0.19946 0.36508 0.39307 |
| Pb3 | 0.22815 0.99795 0.65566 |
| Pb4 | 0.84334 0.34067 0.06391 |
| Pb5 | 0.88345 0.00302 0.33227 |

#### Displaced cells and force constants

Each atom that symmetry doesn't relate to an earlier one was moved by 0.015 Å, in as many directions as its site's symmetry needs, and in both senses unless symmetry turns one into the other. That takes 198 cells, where there would be 198 without symmetry. Our DFT code returned these energies in eV (at zero smearing) and forces along x, y and z in eV/Å, with the shifts in Å:

```
at rest; energy -94918.716178
B1 0.00014 0.00003 0.00154
B2 0.00006 -0.00034 0.00026
B3 -0.00023 -0.00046 -0.00019
B4 0.00028 -0.00047 -0.00170
B5 0.00061 -0.00015 -0.00059
B6 -0.00085 -0.00023 0.00145
O1 -0.00033 0.00019 -0.00030
O2 -0.00037 -0.00007 -0.00018
O3 -0.00003 -0.00038 -0.00014
O4 -0.00012 0.00010 -0.00011
O5 -0.00013 0.00070 -0.00111
O6 0.00011 -0.00028 -0.00052
O7 0.00003 0.00028 0.00020
O8 0.00030 0.00012 0.00142
O9 -0.00039 0.00030 -0.00015
O10 0.00022 0.00074 0.00059
O11 -0.00015 -0.00008 -0.00038
O12 0.00025 0.00027 0.00030
O13 0.00014 -0.00012 0.00043
O14 0.00030 0.00026 -0.00044
O15 0.00023 -0.00036 -0.00033
O16 0.00011 -0.00036 -0.00079
O17 -0.00001 -0.00022 0.00003
O18 0.00005 -0.00033 0.00083
Sn1 0.00060 -0.00011 0.00044
Sn2 -0.00013 0.00056 -0.00009
Sn3 -0.00004 -0.00022 -0.00008
Sn4 0.00011 0.00076 0.00000
Pb1 -0.00002 -0.00091 0.00045
Pb2 -0.00021 0.00061 -0.00040
Pb3 -0.00014 0.00015 0.00048
Pb4 -0.00064 0.00026 -0.00005
Pb5 0.00023 -0.00026 -0.00091

B1 moved by 0.01500 0.00008 0.00005; energy -94918.710873
B1 -0.71393 0.09272 -0.03323
B2 0.00313 -0.00154 0.00088
B3 0.00181 -0.00053 0.00106
B4 0.00151 -0.00144 -0.00127
B5 0.00243 0.00038 0.00257
B6 0.00223 -0.00019 0.00058
O1 0.09174 -0.00003 0.07548
O2 -0.00138 0.00122 -0.00079
O3 0.00379 -0.00024 -0.00169
O4 -0.00124 -0.00059 -0.00236
O5 -0.00235 0.00361 -0.00313
O6 0.00183 0.00477 0.00246
O7 -0.00047 -0.00029 -0.00116
O8 0.00007 0.00396 0.00250
O9 -0.00232 -0.00030 -0.00042
O10 0.00077 0.00035 -0.00094
O11 0.00012 -0.00151 -0.00301
O12 -0.00088 0.00134 -0.00116
O13 -0.00264 -0.00545 -0.00844
O14 -0.00023 -0.00050 -0.00048
O15 0.36847 -0.04853 0.06596
O16 0.17062 -0.04974 -0.10684
O17 -0.00287 -0.00359 0.00532
O18 -0.00105 0.00015 0.00196
Sn1 -0.00106 -0.00439 0.00250
Sn2 -0.00782 0.00837 0.00190
Sn3 -0.00039 0.00096 0.00070
Sn4 0.07616 0.00703 0.01734
Pb1 -0.00048 -0.00184 0.00133
Pb2 0.00049 -0.00289 -0.00246
Pb3 -0.01304 -0.00884 -0.00456
Pb4 -0.00110 0.00174 -0.00039
Pb5 0.02807 0.00580 -0.01021

B1 moved by -0.01500 -0.00008 -0.00005; energy -94918.711042
B1 0.67964 -0.08906 0.01254
B2 -0.00299 0.00088 -0.00031
B3 -0.00219 -0.00039 -0.00147
B4 -0.00090 0.00045 -0.00214
B5 -0.00120 -0.00069 -0.00373
B6 -0.00395 -0.00028 0.00233
O1 -0.09121 0.00045 -0.07723
O2 0.00064 -0.00138 0.00041
O3 -0.00384 -0.00044 0.00147
O4 0.00095 0.00077 0.00204
O5 0.00211 -0.00223 0.00092
O6 -0.00164 -0.00537 -0.00351
O7 0.00052 0.00085 0.00158
O8 0.00060 -0.00373 0.00035
O9 0.00154 0.00092 0.00012
O10 -0.00033 0.00112 0.00211
O11 -0.00041 0.00132 0.00224
O12 0.00138 -0.00086 0.00172
O13 0.00277 0.00527 0.00930
O14 0.00083 0.00101 -0.00041
O15 -0.32548 0.03904 -0.05533
O16 -0.17986 0.05435 0.11836
O17 0.00278 0.00308 -0.00513
O18 0.00113 -0.00080 -0.00026
Sn1 0.00224 0.00425 -0.00165
Sn2 0.00737 -0.00725 -0.00199
Sn3 0.00031 -0.00141 -0.00085
Sn4 -0.07541 -0.00615 -0.01647
Pb1 0.00044 -0.00001 -0.00042
Pb2 -0.00090 0.00411 0.00164
Pb3 0.01272 0.00919 0.00558
Pb4 -0.00019 -0.00117 0.00026
Pb5 -0.02747 -0.00588 0.00789

B1 moved by 0.00437 0.01435 -0.00002; energy -94918.714222
B1 -0.11430 -0.23784 -0.05825
B2 0.00301 -0.00001 -0.00161
B3 0.00105 0.00035 0.00204
B4 -0.00060 -0.00141 -0.00127
B5 0.00074 0.00039 0.00142
B6 -0.00041 -0.00001 0.00299
O1 0.02594 0.07688 0.03446
O2 -0.00060 0.00007 0.00024
O3 0.00194 -0.00094 -0.00197
O4 -0.00115 0.00012 -0.00234
O5 -0.00058 0.00160 -0.00241
O6 0.00104 0.00158 -0.00112
O7 -0.00062 -0.00074 -0.00176
O8 -0.00071 0.00162 0.00186
O9 -0.00087 0.00041 -0.00132
O10 0.00063 0.00051 -0.00052
O11 -0.00186 -0.00317 -0.00012
O12 -0.00044 -0.00137 0.00259
O13 0.00101 -0.00178 -0.00093
O14 0.00003 -0.00008 -0.00165
O15 0.05905 0.06003 0.00898
O16 0.01636 0.08621 0.01401
O17 -0.00032 0.00043 -0.00040
O18 0.00027 -0.00008 0.00052
Sn1 0.00036 -0.00180 0.00143
Sn2 -0.00154 0.00998 0.01467
Sn3 -0.00004 0.00025 0.00144
Sn4 0.00713 0.00539 -0.00856
Pb1 -0.00027 -0.00144 0.00235
Pb2 -0.00010 0.00547 -0.00320
Pb3 -0.00343 0.00249 0.00758
Pb4 -0.00059 0.00027 0.00094
Pb5 0.00989 -0.00340 -0.01010

B1 moved by -0.00437 -0.01435 0.00002; energy -94918.714216
B1 0.11488 0.23860 0.06204
B2 -0.00280 -0.00068 0.00221
B3 -0.00147 -0.00126 -0.00240
B4 0.00114 0.00044 -0.00218
B5 0.00047 -0.00070 -0.00263
B6 -0.00130 -0.00046 -0.00009
O1 -0.02590 -0.07571 -0.03325
O2 -0.00019 -0.00022 -0.00067
O3 -0.00198 0.00017 0.00167
O4 0.00089 0.00005 0.00204
O5 0.00033 -0.00021 0.00019
O6 -0.00081 -0.00213 0.00008
O7 0.00067 0.00128 0.00216
O8 0.00130 -0.00136 0.00102
O9 0.00011 0.00020 0.00103
O10 -0.00019 0.00097 0.00172
O11 0.00152 0.00293 -0.00070
O12 0.00096 0.00194 -0.00200
O13 -0.00078 0.00155 0.00190
O14 0.00057 0.00060 0.00077
O15 -0.06147 -0.06126 -0.01014
O16 -0.01435 -0.08800 -0.01752
O17 0.00032 -0.00087 0.00049
O18 -0.00017 -0.00057 0.00118
Sn1 0.00085 0.00164 -0.00054
Sn2 0.00130 -0.00867 -0.01498
Sn3 -0.00003 -0.00068 -0.00161
Sn4 -0.00695 -0.00370 0.00859
Pb1 0.00024 -0.00041 -0.00145
Pb2 -0.00033 -0.00419 0.00236
Pb3 0.00308 -0.00228 -0.00644
Pb4 -0.00068 0.00027 -0.00106
Pb5 -0.00922 0.00270 0.00818

B1 moved by 0.00278 0.00257 0.01451; energy -94918.711170
B1 -0.12271 -0.08626 -0.64661
B2 0.00157 0.00001 -0.01322
B3 0.00443 0.00382 0.01427
B4 -0.00117 -0.00178 0.00520
B5 0.00227 0.00200 0.01435
B6 -0.00097 0.00099 0.01523
O1 0.08703 0.01762 0.30747
O2 0.00322 -0.00149 0.00621
O3 0.00763 0.00179 -0.00936
O4 -0.00353 0.00251 -0.01295
O5 -0.00220 0.00437 -0.00917
O6 0.00201 -0.00148 -0.01024
O7 -0.00249 -0.00555 -0.01289
O8 -0.00284 0.01126 0.00016
O9 -0.00371 0.00222 -0.00827
O10 0.00336 0.00005 -0.00836
O11 -0.00005 -0.00573 0.00983
O12 -0.00284 0.00068 0.01217
O13 -0.00090 -0.00327 -0.01254
O14 -0.00044 -0.00333 -0.01169
O15 0.13091 -0.01055 0.10427
O16 -0.09685 0.06516 0.18300
O17 -0.00389 -0.00027 -0.00104
O18 0.00069 -0.00073 -0.00313
Sn1 0.00212 -0.00574 0.00472
Sn2 -0.01274 0.02801 0.04332
Sn3 -0.00059 0.00122 0.01056
Sn4 -0.00647 -0.01808 0.02367
Pb1 -0.00123 -0.00349 0.01328
Pb2 0.00062 0.00098 -0.01542
Pb3 0.00307 0.02312 0.01733
Pb4 -0.00086 0.00349 0.00783
Pb5 0.01756 -0.02157 -0.01799

B1 moved by -0.00278 -0.00257 -0.01451; energy -94918.710934
B1 0.14367 0.08590 0.68513
B2 -0.00144 -0.00070 0.01375
B3 -0.00484 -0.00476 -0.01473
B4 0.00171 0.00082 -0.00865
B5 -0.00108 -0.00231 -0.01557
B6 -0.00075 -0.00146 -0.01236
O1 -0.10074 -0.01909 -0.34873
O2 -0.00397 0.00135 -0.00655
O3 -0.00778 -0.00253 0.00914
O4 0.00327 -0.00237 0.01261
O5 0.00196 -0.00299 0.00699
O6 -0.00181 0.00089 0.00921
O7 0.00255 0.00613 0.01335
O8 0.00351 -0.01115 0.00270
O9 0.00295 -0.00162 0.00798
O10 -0.00293 0.00143 0.00957
O11 -0.00026 0.00556 -0.01058
O12 0.00332 -0.00015 -0.01161
O13 0.00108 0.00309 0.01352
O14 0.00104 0.00385 0.01083
O15 -0.12763 0.00891 -0.10650
O16 0.08681 -0.06231 -0.17724
O17 0.00391 -0.00013 0.00108
O18 -0.00058 0.00007 0.00480
Sn1 -0.00091 0.00560 -0.00389
Sn2 0.01245 -0.02736 -0.04437
Sn3 0.00052 -0.00169 -0.01075
Sn4 0.00692 0.01929 -0.02368
Pb1 0.00119 0.00166 -0.01241
Pb2 -0.00106 0.00032 0.01470
Pb3 -0.00338 -0.02257 -0.01621
Pb4 -0.00040 -0.00294 -0.00794
Pb5 -0.01733 0.02123 0.01639

B2 moved by 0.01500 0.00008 0.00005; energy -94918.711246
B1 0.00318 0.00213 0.00209
B2 -0.65118 -0.06067 0.00739
B3 0.00116 -0.00037 0.00049
B4 0.00378 0.00076 0.00044
B5 0.00223 -0.00106 -0.00150
B6 0.00243 -0.00086 0.00212
O1 0.00001 -0.00008 -0.00128
O2 0.12379 0.01152 0.11076
O3 0.00011 0.00256 0.00132
O4 -0.00085 0.00096 -0.00121
O5 -0.00310 0.00135 -0.00479
O6 0.00508 0.00211 -0.00100
O7 -0.00018 -0.00106 -0.00029
O8 -0.00004 -0.00300 -0.00370
O9 -0.00284 -0.00470 0.00568
O10 -0.00123 0.00075 0.00249
O11 0.30279 0.04913 0.00877
O12 0.15069 0.00177 -0.13550
O13 -0.00064 0.00149 0.00221
O14 -0.00075 0.00023 -0.00154
O15 -0.00006 -0.00263 -0.00147
O16 -0.00226 -0.00056 -0.00158
O17 -0.00105 0.00130 0.00012
O18 0.00010 -0.00069 -0.00100
Sn1 -0.00853 0.00988 0.01065
Sn2 -0.00112 -0.00105 0.00183
Sn3 -0.00087 0.00307 -0.00182
Sn4 -0.00063 0.00323 -0.00087
Pb1 -0.00034 -0.00217 0.00131
Pb2 0.05702 -0.01006 0.02201
Pb3 0.03592 0.00736 -0.02033
Pb4 -0.00110 0.00057 0.00071
Pb5 -0.01150 -0.01121 -0.00254

B2 moved by -0.01500 -0.00008 -0.00005; energy -94918.711052
B1 -0.00290 -0.00208 0.00097
B2 0.68970 0.06715 0.00047
B3 -0.00160 -0.00055 -0.00088
B4 -0.00326 -0.00171 -0.00386
B5 -0.00104 0.00077 0.00032
B6 -0.00420 0.00041 0.00081
O1 -0.00069 0.00049 0.00069
O2 -0.12400 -0.01064 -0.10511
O3 -0.00018 -0.00331 -0.00159
O4 0.00060 -0.00075 0.00098
O5 0.00290 0.00007 0.00269
O6 -0.00484 -0.00270 -0.00009
O7 0.00025 0.00162 0.00069
O8 0.00072 0.00325 0.00656
O9 0.00211 0.00536 -0.00604
O10 0.00168 0.00072 -0.00133
O11 -0.34503 -0.05776 -0.01226
O12 -0.14662 -0.00112 0.12586
O13 0.00092 -0.00174 -0.00133
O14 0.00136 0.00028 0.00065
O15 0.00053 0.00194 0.00081
O16 0.00248 -0.00016 0.00003
O17 0.00105 -0.00176 -0.00006
O18 0.00001 0.00003 0.00268
Sn1 0.00988 -0.01006 -0.00984
Sn2 0.00085 0.00214 -0.00200
Sn3 0.00080 -0.00355 0.00168
Sn4 0.00085 -0.00172 0.00089
Pb1 0.00032 0.00036 -0.00042
Pb2 -0.05800 0.01177 -0.02370
Pb3 -0.03650 -0.00746 0.02176
Pb4 -0.00017 -0.00004 -0.00081
Pb5 0.01205 0.01074 0.00076

B2 moved by 0.00437 0.01435 -0.00002; energy -94918.713658
B1 -0.00017 0.00135 0.00213
B2 -0.25032 -0.27418 -0.04931
B3 0.00069 0.00005 0.00121
B4 0.00127 0.00032 0.00002
B5 0.00047 -0.00075 -0.00085
B6 0.00116 -0.00027 0.00371
O1 0.00028 0.00026 -0.00042
O2 0.04556 0.08415 0.06948
O3 0.00062 0.00204 0.00023
O4 -0.00085 0.00116 -0.00171
O5 -0.00200 0.00087 -0.00447
O6 0.00300 -0.00008 -0.00221
O7 -0.00034 -0.00044 -0.00090
O8 -0.00046 -0.00218 -0.00051
O9 -0.00089 -0.00085 0.00107
O10 -0.00007 0.00108 0.00094
O11 0.13519 0.10147 -0.00098
O12 0.04271 0.07624 -0.03166
O13 -0.00221 0.00138 0.00201
O14 -0.00046 -0.00026 -0.00268
O15 0.00084 -0.00310 -0.00038
O16 0.00094 -0.00337 0.00004
O17 -0.00028 0.00087 -0.00079
O18 0.00035 -0.00072 -0.00055
Sn1 -0.00108 0.01249 0.01847
Sn2 -0.00064 -0.00153 0.00076
Sn3 -0.00028 0.00064 0.00031
Sn4 0.00061 0.00679 -0.00260
Pb1 -0.00031 -0.00184 0.00248
Pb2 0.01573 -0.00154 0.00118
Pb3 0.01684 -0.00092 -0.01456
Pb4 -0.00075 0.00088 0.00149
Pb5 -0.00517 -0.00003 0.00904

B2 moved by -0.00437 -0.01435 0.00002; energy -94918.713650
B1 0.00039 -0.00127 0.00085
B2 0.25872 0.27457 0.04756
B3 -0.00112 -0.00097 -0.00160
B4 -0.00068 -0.00125 -0.00336
B5 0.00079 0.00047 -0.00025
B6 -0.00290 -0.00018 -0.00082
O1 -0.00094 0.00015 -0.00011
O2 -0.04616 -0.08565 -0.06896
O3 -0.00068 -0.00276 -0.00049
O4 0.00060 -0.00096 0.00149
O5 0.00177 0.00056 0.00235
O6 -0.00280 -0.00046 0.00119
O7 0.00041 0.00099 0.00131
O8 0.00112 0.00237 0.00326
O9 0.00010 0.00145 -0.00137
O10 0.00051 0.00039 0.00021
O11 -0.14233 -0.10053 -0.00032
O12 -0.04363 -0.07634 0.03410
O13 0.00254 -0.00165 -0.00122
O14 0.00107 0.00076 0.00181
O15 -0.00039 0.00241 -0.00025
O16 -0.00076 0.00266 -0.00161
O17 0.00023 -0.00135 0.00086
O18 -0.00025 0.00006 0.00219
Sn1 0.00226 -0.01286 -0.01742
Sn2 0.00037 0.00260 -0.00095
Sn3 0.00020 -0.00109 -0.00047
Sn4 -0.00036 -0.00534 0.00267
Pb1 0.00029 0.00004 -0.00158
Pb2 -0.01609 0.00251 -0.00202
Pb3 -0.01745 0.00145 0.01562
Pb4 -0.00053 -0.00036 -0.00159
Pb5 0.00570 -0.00042 -0.01111

B2 moved by 0.00278 0.00257 0.01451; energy -94918.710601
B1 0.00113 -0.00160 -0.01148
B2 -0.14592 -0.11337 -0.72573
B3 0.00017 0.00295 0.01282
B4 0.00102 0.00294 0.01280
B5 0.00107 0.00009 0.00645
B6 0.00194 0.00020 0.01602
O1 0.00308 -0.00072 0.00715
O2 0.14057 0.05398 0.33030
O3 0.00268 -0.00348 -0.01076
O4 -0.00229 0.00394 -0.00853
O5 -0.00371 0.00337 -0.01303
O6 0.00864 0.00102 -0.01039
O7 -0.00149 -0.00614 -0.01177
O8 -0.00115 -0.00259 -0.00914
O9 -0.00344 -0.00168 -0.00167
O10 0.00098 0.00045 -0.00291
O11 0.08879 0.01553 0.09389
O12 -0.09561 0.01641 0.25566
O13 -0.00634 0.01123 -0.00040
O14 -0.00165 -0.00277 -0.01295
O15 0.00427 -0.00404 0.00959
O16 -0.00332 -0.00219 0.01137
O17 -0.00189 0.00237 -0.00907
O18 0.00304 -0.00190 -0.00925
Sn1 -0.00730 0.03214 0.04591
Sn2 0.00126 -0.00557 0.00346
Sn3 -0.00092 0.00412 0.00599
Sn4 -0.00114 0.00331 -0.01266
Pb1 -0.00097 -0.00302 0.01290
Pb2 -0.00782 -0.01466 0.00604
Pb3 0.02462 -0.01953 -0.01289
Pb4 -0.00063 0.00023 0.01175
Pb5 0.00235 0.02897 0.02049

B2 moved by -0.00278 -0.00257 -0.01451; energy -94918.710733
B1 -0.00085 0.00166 0.01459
B2 0.11203 0.10507 0.70562
B3 -0.00059 -0.00387 -0.01319
B4 -0.00042 -0.00388 -0.01616
B5 0.00017 -0.00040 -0.00760
B6 -0.00369 -0.00066 -0.01306
O1 -0.00376 0.00113 -0.00778
O2 -0.12203 -0.04769 -0.29431
O3 -0.00273 0.00277 0.01050
O4 0.00203 -0.00373 0.00829
O5 0.00347 -0.00192 0.01094
O6 -0.00830 -0.00160 0.00929
O7 0.00155 0.00668 0.01216
O8 0.00186 0.00278 0.01190
O9 0.00265 0.00225 0.00142
O10 -0.00055 0.00103 0.00410
O11 -0.08917 -0.01556 -0.09317
O12 0.11065 -0.01512 -0.27272
O13 0.00657 -0.01137 0.00129
O14 0.00226 0.00327 0.01203
O15 -0.00380 0.00334 -0.01028
O16 0.00354 0.00142 -0.01292
O17 0.00186 -0.00282 0.00913
O18 -0.00293 0.00123 0.01088
Sn1 0.00861 -0.03172 -0.04420
Sn2 -0.00156 0.00663 -0.00358
Sn3 0.00084 -0.00457 -0.00620
Sn4 0.00138 -0.00183 0.01258
Pb1 0.00095 0.00120 -0.01199
Pb2 0.00718 0.01618 -0.00685
Pb3 -0.02471 0.01966 0.01365
Pb4 -0.00065 0.00032 -0.01184
Pb5 -0.00185 -0.02990 -0.02255

B3 moved by 0.01500 0.00008 0.00005; energy -94918.710876
B1 0.00213 0.00077 0.00592
B2 0.00143 0.00020 0.00037
B3 -0.71318 -0.03248 -0.01938
B4 0.00443 0.00227 -0.00035
B5 0.00371 -0.00046 0.00024
B6 0.00091 -0.00125 0.00060
O1 -0.00091 -0.00286 -0.01013
O2 -0.00036 -0.00189 -0.00064
O3 0.14522 -0.03787 -0.11052
O4 0.34709 0.03446 0.01667
O5 -0.00272 -0.00477 0.00472
O6 -0.00111 -0.00013 0.00156
O7 0.12604 0.03295 0.11214
O8 -0.00102 0.00051 -0.00008
O9 -0.00350 0.00151 -0.00371
O10 0.00489 0.00273 -0.00008
O11 -0.00129 0.00161 -0.00187
O12 0.00163 0.00606 0.00115
O13 -0.00078 -0.00048 -0.00078
O14 -0.00069 0.00206 0.00160
O15 -0.00186 -0.00060 -0.00125
O16 0.00119 -0.00091 -0.00271
O17 0.00134 -0.00375 -0.00225
O18 -0.00230 -0.00160 0.00005
Sn1 -0.00043 0.00341 -0.00144
Sn2 0.07605 -0.00260 0.02301
Sn3 -0.00664 0.00799 0.01047
Sn4 -0.00012 0.00092 0.00096
Pb1 0.03166 0.00878 -0.02098
Pb2 0.00002 -0.00206 0.00274
Pb3 -0.00065 -0.00113 0.00111
Pb4 -0.00095 0.00060 -0.00209
Pb5 -0.00926 -0.01204 -0.00506

B3 moved by -0.01500 -0.00008 -0.00005; energy -94918.711076
B1 -0.00183 -0.00070 -0.00279
B2 -0.00132 -0.00088 0.00017
B3 0.67412 0.02700 0.00995
B4 -0.00384 -0.00318 -0.00302
B5 -0.00242 0.00016 -0.00143
B6 -0.00257 0.00077 0.00232
O1 0.00012 0.00324 0.00948
O2 -0.00038 0.00173 0.00027
O3 -0.15041 0.04017 0.12114
O4 -0.30373 -0.03042 -0.01311
O5 0.00241 0.00609 -0.00686
O6 0.00131 -0.00042 -0.00258
O7 -0.12639 -0.03456 -0.11786
O8 0.00162 -0.00027 0.00291
O9 0.00267 -0.00091 0.00330
O10 -0.00445 -0.00121 0.00132
O11 0.00100 -0.00178 0.00111
O12 -0.00112 -0.00551 -0.00057
O13 0.00104 0.00024 0.00165
O14 0.00129 -0.00153 -0.00250
O15 0.00231 -0.00010 0.00058
O16 -0.00097 0.00018 0.00112
O17 -0.00133 0.00326 0.00231
O18 0.00241 0.00090 0.00158
Sn1 0.00161 -0.00357 0.00229
Sn2 -0.07568 0.00327 -0.02221
Sn3 0.00640 -0.00848 -0.01058
Sn4 0.00034 0.00060 -0.00094
Pb1 -0.03146 -0.01026 0.02141
Pb2 -0.00044 0.00330 -0.00355
Pb3 0.00036 0.00140 -0.00014
Pb4 -0.00033 -0.00006 0.00196
Pb5 0.00964 0.01151 0.00325

B3 moved by 0.00437 0.01435 -0.00002; energy -94918.713638
B1 0.00062 0.00107 0.00686
B2 0.00053 0.00031 0.00352
B3 -0.22999 -0.28338 -0.12505
B4 0.00464 0.00081 -0.00341
B5 0.00314 0.00013 0.00395
B6 -0.00186 -0.00105 0.00040
O1 -0.00003 -0.00201 -0.00596
O2 -0.00086 -0.00150 -0.00277
O3 0.01433 0.08111 0.01636
O4 0.12120 0.08140 0.00277
O5 0.00002 -0.00018 -0.00054
O6 -0.00020 0.00022 -0.00004
O7 0.06733 0.10593 0.10253
O8 0.00001 -0.00028 0.00170
O9 -0.00299 0.00096 -0.00610
O10 0.00418 0.00073 -0.00302
O11 -0.00048 0.00145 -0.00319
O12 0.00169 0.00278 -0.00173
O13 -0.00100 -0.00138 -0.00379
O14 -0.00337 0.00319 0.00319
O15 -0.00145 0.00007 -0.00321
O16 0.00128 -0.00091 -0.00362
O17 -0.00091 -0.00515 0.00075
O18 -0.00100 -0.00188 0.00462
Sn1 0.00037 0.00126 0.00142
Sn2 0.01635 -0.00048 -0.00287
Sn3 -0.00244 0.01770 0.02157
Sn4 0.00020 0.00094 0.00319
Pb1 0.01657 -0.00748 -0.01413
Pb2 -0.00023 -0.00147 0.00201
Pb3 -0.00066 -0.00135 0.00405
Pb4 -0.00130 0.00723 -0.00542
Pb5 -0.00371 0.00119 0.00594

B3 moved by -0.00437 -0.01435 0.00002; energy -94918.713646
B1 -0.00035 -0.00102 -0.00382
B2 -0.00041 -0.00099 -0.00301
B3 0.22667 0.28483 0.13210
B4 -0.00395 -0.00175 0.00007
B5 -0.00187 -0.00044 -0.00512
B6 0.00011 0.00055 0.00239
O1 -0.00070 0.00239 0.00543
O2 0.00011 0.00137 0.00243
O3 -0.01266 -0.08296 -0.01893
O4 -0.11820 -0.08305 -0.00253
O5 -0.00023 0.00159 -0.00166
O6 0.00041 -0.00075 -0.00095
O7 -0.06936 -0.10491 -0.10742
O8 0.00054 0.00052 0.00106
O9 0.00218 -0.00038 0.00569
O10 -0.00374 0.00073 0.00418
O11 0.00018 -0.00161 0.00243
O12 -0.00118 -0.00223 0.00233
O13 0.00126 0.00113 0.00464
O14 0.00395 -0.00267 -0.00395
O15 0.00192 -0.00077 0.00256
O16 -0.00107 0.00019 0.00206
O17 0.00085 0.00461 -0.00075
O18 0.00109 0.00124 -0.00294
Sn1 0.00083 -0.00146 -0.00056
Sn2 -0.01666 0.00189 0.00266
Sn3 0.00233 -0.01801 -0.02198
Sn4 0.00002 0.00059 -0.00319
Pb1 -0.01635 0.00542 0.01495
Pb2 -0.00019 0.00273 -0.00280
Pb3 0.00037 0.00162 -0.00309
Pb4 -0.00001 -0.00659 0.00527
Pb5 0.00408 -0.00183 -0.00760

B3 moved by 0.00278 0.00257 0.01451; energy -94918.710905
B1 0.00164 0.00223 0.01699
B2 0.00094 0.00109 0.01351
B3 -0.12830 -0.17794 -0.66515
B4 0.00272 0.00006 -0.01323
B5 0.00325 0.00102 0.01359
B6 -0.00048 -0.00002 0.00798
O1 -0.00089 -0.00157 -0.01416
O2 -0.00178 -0.00530 -0.01086
O3 -0.09772 0.06732 0.22840
O4 0.09031 0.00870 0.09325
O5 -0.00313 -0.00135 -0.00259
O6 0.00060 -0.00065 -0.00388
O7 0.13028 0.08608 0.30427
O8 0.00333 -0.00122 0.00708
O9 -0.00422 0.00381 -0.01171
O10 0.00923 0.00263 -0.00911
O11 -0.00070 0.00335 -0.00903
O12 0.00257 -0.00252 -0.00890
O13 -0.00170 -0.00369 -0.01153
O14 -0.00565 0.01194 -0.00034
O15 -0.00459 0.00221 -0.00929
O16 0.00302 -0.00092 -0.01041
O17 0.00038 -0.00748 0.00907
O18 -0.00340 -0.00176 0.01377
Sn1 -0.00020 0.00394 0.00580
Sn2 -0.00880 -0.01850 0.00843
Sn3 -0.00641 0.02714 0.04274
Sn4 0.00021 -0.00046 0.01019
Pb1 0.01798 -0.01921 -0.01430
Pb2 -0.00029 -0.00392 0.00565
Pb3 -0.00120 -0.00247 0.01209
Pb4 -0.00032 0.00333 -0.01553
Pb5 0.00332 0.02412 0.01720

B3 moved by -0.00278 -0.00257 -0.01451; energy -94918.710761
B1 -0.00139 -0.00217 -0.01394
B2 -0.00082 -0.00178 -0.01301
B3 0.16120 0.18664 0.68841
B4 -0.00214 -0.00103 0.00984
B5 -0.00199 -0.00132 -0.01484
B6 -0.00124 -0.00044 -0.00513
O1 0.00009 0.00199 0.01365
O2 0.00104 0.00516 0.01052
O3 0.08457 -0.06359 -0.21508
O4 -0.09054 -0.00864 -0.09494
O5 0.00290 0.00276 0.00036
O6 -0.00038 0.00010 0.00285
O7 -0.15005 -0.09892 -0.33922
O8 -0.00271 0.00146 -0.00422
O9 0.00344 -0.00324 0.01134
O10 -0.00891 -0.00109 0.01038
O11 0.00040 -0.00353 0.00829
O12 -0.00209 0.00303 0.00951
O13 0.00198 0.00346 0.01245
O14 0.00631 -0.01157 -0.00056
O15 0.00507 -0.00291 0.00862
O16 -0.00281 0.00020 0.00887
O17 -0.00041 0.00703 -0.00898
O18 0.00351 0.00111 -0.01215
Sn1 0.00139 -0.00412 -0.00490
Sn2 0.00875 0.01931 -0.00865
Sn3 0.00613 -0.02827 -0.04363
Sn4 0.00002 0.00196 -0.01021
Pb1 -0.01820 0.01757 0.01540
Pb2 -0.00012 0.00518 -0.00651
Pb3 0.00091 0.00276 -0.01115
Pb4 -0.00097 -0.00274 0.01549
Pb5 -0.00295 -0.02443 -0.01889

B4 moved by 0.01500 0.00008 0.00005; energy -94918.711131
B1 0.00134 -0.00124 0.00006
B2 0.00356 -0.00039 0.00042
B3 0.00390 0.00275 0.00090
B4 -0.66645 -0.03808 -0.01292
B5 0.00193 -0.00012 0.00001
B6 0.00141 0.00027 0.00531
O1 -0.00105 0.00265 0.00267
O2 -0.00118 -0.00069 -0.00068
O3 -0.00309 -0.00111 -0.00069
O4 0.00084 -0.00357 -0.00240
O5 -0.00193 0.00034 -0.00140
O6 0.00082 -0.00039 -0.00240
O7 -0.00117 0.00053 -0.00169
O8 0.14484 0.02576 0.13107
O9 -0.00161 0.00218 -0.00142
O10 0.00222 0.00553 0.00137
O11 -0.00282 0.00175 -0.00386
O12 0.00334 0.00289 0.00208
O13 0.00018 -0.00182 -0.00023
O14 0.00186 -0.00309 -0.00726
O15 -0.00118 -0.00593 0.00436
O16 -0.00033 -0.00016 0.00162
O17 0.30869 0.02691 -0.00342
O18 0.13193 -0.01634 -0.11764
Sn1 0.00029 0.00033 0.00118
Sn2 -0.00183 0.00102 -0.00116
Sn3 -0.00113 -0.00319 0.00295
Sn4 -0.00087 0.00387 -0.00237
Pb1 -0.00925 -0.01326 -0.00410
Pb2 -0.00919 0.01146 0.01040
Pb3 -0.00081 -0.00117 0.00126
Pb4 0.05933 -0.00618 0.02383
Pb5 0.03741 0.00852 -0.02584

B4 moved by -0.01500 -0.00008 -0.00005; energy -94918.710921
B1 -0.00109 0.00132 0.00301
B2 -0.00350 -0.00030 0.00013
B3 -0.00437 -0.00372 -0.00132
B4 0.70745 0.03972 0.00941
B5 -0.00071 -0.00018 -0.00118
B6 -0.00314 -0.00073 -0.00245
O1 0.00039 -0.00228 -0.00326
O2 0.00045 0.00056 0.00030
O3 0.00303 0.00038 0.00044
O4 -0.00111 0.00381 0.00220
O5 0.00169 0.00105 -0.00083
O6 -0.00060 -0.00016 0.00138
O7 0.00124 0.00005 0.00212
O8 -0.14214 -0.02333 -0.11963
O9 0.00084 -0.00158 0.00112
O10 -0.00179 -0.00407 -0.00020
O11 0.00256 -0.00192 0.00317
O12 -0.00281 -0.00238 -0.00155
O13 0.00010 0.00159 0.00109
O14 -0.00120 0.00360 0.00644
O15 0.00167 0.00529 -0.00508
O16 0.00055 -0.00056 -0.00321
O17 -0.35280 -0.03127 0.00346
O18 -0.12969 0.01461 0.11113
Sn1 0.00091 -0.00053 -0.00030
Sn2 0.00156 0.00010 0.00099
Sn3 0.00106 0.00273 -0.00311
Sn4 0.00111 -0.00239 0.00240
Pb1 0.00931 0.01148 0.00502
Pb2 0.00891 -0.01019 -0.01122
Pb3 0.00054 0.00148 -0.00029
Pb4 -0.06116 0.00721 -0.02482
Pb5 -0.03729 -0.00941 0.02460

B4 moved by 0.00437 0.01435 -0.00002; energy -94918.713740
B1 -0.00038 -0.00098 0.00016
B2 0.00224 0.00008 0.00333
B3 0.00351 0.00096 0.00006
B4 -0.23319 -0.26846 -0.09043
B5 0.00139 0.00032 0.00153
B6 -0.00049 0.00041 0.00517
O1 -0.00333 0.00306 0.00359
O2 -0.00131 -0.00138 -0.00294
O3 -0.00043 -0.00217 0.00205
O4 -0.00066 -0.00469 -0.00026
O5 -0.00114 0.00082 -0.00299
O6 0.00091 -0.00066 -0.00248
O7 -0.00080 -0.00002 -0.00048
O8 0.06507 0.09615 0.09109
O9 -0.00135 0.00185 -0.00210
O10 0.00217 0.00421 -0.00008
O11 -0.00154 0.00079 -0.00443
O12 0.00216 -0.00015 -0.00117
O13 -0.00015 -0.00103 -0.00126
O14 0.00070 -0.00197 -0.00400
O15 0.00047 -0.00111 0.00021
O16 -0.00022 0.00054 -0.00066
O17 0.11680 0.08353 -0.00620
O18 0.02606 0.07807 0.00189
Sn1 0.00062 0.00053 0.00264
Sn2 -0.00130 0.00796 -0.00444
Sn3 -0.00047 -0.00264 0.00165
Sn4 -0.00021 0.00122 0.00060
Pb1 -0.00504 -0.00150 0.00761
Pb2 -0.00151 0.01469 0.01640
Pb3 -0.00067 -0.00089 0.00322
Pb4 0.01219 -0.00198 -0.00170
Pb5 0.01988 -0.00557 -0.01558

B4 moved by -0.00437 -0.01435 0.00002; energy -94918.713750
B1 0.00071 0.00107 0.00304
B2 -0.00214 -0.00075 -0.00281
B3 -0.00410 -0.00190 -0.00054
B4 0.23750 0.26669 0.08126
B5 -0.00016 -0.00062 -0.00270
B6 -0.00121 -0.00087 -0.00222
O1 0.00270 -0.00269 -0.00433
O2 0.00058 0.00125 0.00258
O3 0.00036 0.00141 -0.00233
O4 0.00047 0.00499 0.00012
O5 0.00087 0.00056 0.00077
O6 -0.00069 0.00010 0.00143
O7 0.00092 0.00060 0.00098
O8 -0.06322 -0.09717 -0.08526
O9 0.00057 -0.00125 0.00181
O10 -0.00174 -0.00273 0.00126
O11 0.00125 -0.00094 0.00373
O12 -0.00165 0.00070 0.00178
O13 0.00043 0.00079 0.00212
O14 -0.00005 0.00244 0.00306
O15 -0.00006 0.00040 -0.00090
O16 0.00046 -0.00129 -0.00095
O17 -0.12016 -0.08223 0.00612
O18 -0.02764 -0.07837 0.00251
Sn1 0.00057 -0.00075 -0.00175
Sn2 0.00108 -0.00697 0.00433
Sn3 0.00039 0.00213 -0.00183
Sn4 0.00044 0.00028 -0.00058
Pb1 0.00509 -0.00019 -0.00691
Pb2 0.00109 -0.01356 -0.01699
Pb3 0.00039 0.00121 -0.00226
Pb4 -0.01335 0.00231 0.00155
Pb5 -0.01970 0.00531 0.01388

B4 moved by 0.00278 0.00257 0.01451; energy -94918.710639
B1 0.00061 0.00002 0.00789
B2 0.00295 0.00083 0.01474
B3 0.00235 -0.00195 -0.01139
B4 -0.16073 -0.14225 -0.70973
B5 0.00103 0.00174 0.01321
B6 -0.00026 0.00146 0.01623
O1 -0.00610 0.01262 0.00073
O2 -0.00269 -0.00471 -0.01204
O3 -0.00366 -0.00143 0.01173
O4 0.00137 -0.00671 0.00894
O5 -0.00344 0.00352 -0.00999
O6 0.00297 -0.00066 -0.00998
O7 0.00240 0.00025 0.00680
O8 0.16557 0.07450 0.32919
O9 -0.00238 0.00329 -0.00824
O10 0.00227 -0.00127 -0.00808
O11 -0.00197 0.00429 -0.01140
O12 0.00635 0.00101 -0.00852
O13 -0.00043 -0.00468 -0.01035
O14 -0.00067 -0.00067 -0.01189
O15 -0.00256 -0.00166 -0.00314
O16 0.00107 -0.00005 -0.00505
O17 0.06940 0.00399 0.09197
O18 -0.08014 0.04472 0.25170
Sn1 0.00071 -0.00043 0.01081
Sn2 -0.00103 0.00302 -0.01306
Sn3 0.00087 -0.00517 0.00268
Sn4 -0.00078 0.00280 0.00552
Pb1 0.00339 0.02577 0.02211
Pb2 -0.00676 0.02947 0.03699
Pb3 -0.00135 -0.00208 0.01280
Pb4 -0.01129 -0.01855 -0.00098
Pb5 0.02293 -0.02105 -0.01023

B4 moved by -0.00278 -0.00257 -0.01451; energy -94918.710803
B1 -0.00031 0.00003 -0.00477
B2 -0.00283 -0.00152 -0.01418
B3 -0.00280 0.00104 0.01102
B4 0.12292 0.13436 0.69139
B5 0.00020 -0.00204 -0.01436
B6 -0.00141 -0.00192 -0.01330
O1 0.00540 -0.01212 -0.00130
O2 0.00194 0.00457 0.01166
O3 0.00358 0.00065 -0.01199
O4 -0.00160 0.00691 -0.00918
O5 0.00318 -0.00214 0.00777
O6 -0.00275 0.00011 0.00892
O7 -0.00234 0.00031 -0.00643
O8 -0.14309 -0.06516 -0.29269
O9 0.00160 -0.00267 0.00793
O10 -0.00182 0.00277 0.00925
O11 0.00166 -0.00443 0.01068
O12 -0.00577 -0.00050 0.00909
O13 0.00071 0.00443 0.01120
O14 0.00139 0.00113 0.01096
O15 0.00300 0.00093 0.00249
O16 -0.00086 -0.00067 0.00348
O17 -0.06776 -0.00416 -0.09085
O18 0.09466 -0.04819 -0.27003
Sn1 0.00048 0.00024 -0.00991
Sn2 0.00077 -0.00193 0.01282
Sn3 -0.00098 0.00467 -0.00279
Sn4 0.00100 -0.00132 -0.00557
Pb1 -0.00332 -0.02788 -0.02146
Pb2 0.00647 -0.02766 -0.03722
Pb3 0.00107 0.00237 -0.01182
Pb4 0.00986 0.01944 0.00091
Pb5 -0.02227 0.02032 0.00829

B5 moved by 0.01500 0.00008 0.00005; energy -94918.710851
B1 0.00200 -0.00038 0.00306
B2 0.00172 -0.00101 0.00056
B3 0.00283 0.00126 0.00169
B4 0.00159 -0.00006 -0.00151
B5 -0.71709 -0.00880 -0.00881
B6 0.00389 0.00022 0.00143
O1 -0.00092 0.00005 -0.00180
O2 -0.00048 0.00155 0.00045
O3 0.00022 -0.00108 -0.00179
O4 -0.00133 0.00082 0.00014
O5 -0.00058 -0.00168 -0.00226
O6 -0.00168 0.00080 -0.00148
O7 -0.00304 -0.00332 -0.00718
O8 0.00008 -0.00085 0.00101
O9 0.36088 0.02814 0.04827
O10 0.17477 -0.01953 -0.12942
O11 -0.00379 -0.00453 0.00519
O12 -0.00125 0.00030 0.00158
O13 0.09999 0.00014 0.08480
O14 0.00079 0.00024 -0.00053
O15 -0.00152 -0.00082 -0.00258
O16 0.00479 0.00100 -0.00302
O17 -0.00089 0.00097 -0.00140
O18 -0.00077 0.00296 0.00233
Sn1 -0.00099 0.00092 -0.00093
Sn2 -0.00066 0.00113 0.00053
Sn3 0.07395 -0.00518 0.02038
Sn4 -0.00761 0.00912 0.00401
Pb1 -0.01219 -0.00899 -0.00125
Pb2 -0.00078 0.00294 -0.00073
Pb3 0.02842 0.00639 -0.01277
Pb4 -0.00042 -0.00141 0.00197
Pb5 0.00005 -0.00132 0.00004

B5 moved by -0.01500 -0.00008 -0.00005; energy -94918.711014
B1 -0.00165 0.00043 0.00003
B2 -0.00155 0.00032 -0.00004
B3 -0.00327 -0.00216 -0.00206
B4 -0.00105 -0.00089 -0.00185
B5 0.68217 0.00454 -0.01443
B6 -0.00557 -0.00066 0.00149
O1 0.00023 0.00034 0.00119
O2 -0.00024 -0.00169 -0.00081
O3 -0.00028 0.00033 0.00150
O4 0.00108 -0.00061 -0.00037
O5 0.00032 0.00304 0.00005
O6 0.00188 -0.00137 0.00043
O7 0.00297 0.00388 0.00762
O8 0.00053 0.00108 0.00180
O9 -0.31808 -0.02491 -0.03949
O10 -0.18320 0.02262 0.14508
O11 0.00341 0.00429 -0.00585
O12 0.00173 0.00024 -0.00096
O13 -0.09869 -0.00050 -0.08599
O14 -0.00018 0.00025 -0.00037
O15 0.00192 0.00008 0.00182
O16 -0.00456 -0.00166 0.00147
O17 0.00089 -0.00141 0.00147
O18 0.00087 -0.00365 -0.00072
Sn1 0.00218 -0.00111 0.00178
Sn2 0.00039 -0.00001 -0.00069
Sn3 -0.07344 0.00426 -0.01963
Sn4 0.00767 -0.00759 -0.00389
Pb1 0.01209 0.00717 0.00216
Pb2 0.00035 -0.00168 -0.00008
Pb3 -0.02849 -0.00576 0.01326
Pb4 -0.00084 0.00198 -0.00208
Pb5 0.00040 0.00079 -0.00185

B5 moved by 0.00437 0.01435 -0.00002; energy -94918.713936
B1 0.00117 0.00030 0.00392
B2 -0.00035 -0.00089 0.00077
B3 0.00034 0.00039 0.00144
B4 0.00068 0.00011 0.00011
B5 -0.21035 -0.24869 -0.04959
B6 0.00016 -0.00011 0.00156
O1 -0.00075 -0.00041 -0.00254
O2 -0.00202 0.00158 0.00045
O3 0.00035 -0.00074 -0.00134
O4 -0.00052 0.00079 -0.00113
O5 -0.00037 -0.00160 -0.00107
O6 0.00054 -0.00292 0.00083
O7 -0.00095 -0.00231 -0.00164
O8 -0.00013 -0.00049 0.00005
O9 0.11802 0.08148 0.01196
O10 0.03868 0.07270 -0.01666
O11 -0.00084 -0.00033 0.00015
O12 0.00024 0.00044 0.00017
O13 0.02940 0.07888 0.04537
O14 0.00086 0.00048 -0.00040
O15 -0.00106 -0.00041 -0.00216
O16 0.00281 -0.00048 -0.00305
O17 -0.00031 0.00067 -0.00166
O18 0.00040 0.00159 0.00022
Sn1 0.00061 0.00529 -0.00282
Sn2 -0.00024 0.00095 0.00131
Sn3 0.01894 0.00508 -0.00322
Sn4 -0.00148 0.01190 0.01654
Pb1 -0.00410 0.00097 0.00936
Pb2 -0.00031 0.00110 0.00059
Pb3 0.01127 -0.00310 -0.00986
Pb4 -0.00076 -0.00124 0.00118
Pb5 0.00008 -0.00101 0.00115

B5 moved by -0.00437 -0.01435 0.00002; energy -94918.713940
B1 -0.00088 -0.00025 -0.00082
B2 0.00044 0.00019 -0.00031
B3 -0.00082 -0.00134 -0.00188
B4 -0.00013 -0.00106 -0.00349
B5 0.20662 0.24895 0.04869
B6 -0.00181 -0.00038 0.00145
O1 0.00008 0.00081 0.00193
O2 0.00124 -0.00168 -0.00075
O3 -0.00042 0.00000 0.00109
O4 0.00031 -0.00056 0.00090
O5 0.00011 0.00296 -0.00118
O6 -0.00028 0.00236 -0.00188
O7 0.00096 0.00289 0.00217
O8 0.00073 0.00074 0.00277
O9 -0.11654 -0.08286 -0.01165
O10 -0.03625 -0.07111 0.01578
O11 0.00056 0.00018 -0.00091
O12 0.00027 0.00011 0.00046
O13 -0.02858 -0.07802 -0.04333
O14 -0.00028 0.00003 -0.00055
O15 0.00151 -0.00036 0.00143
O16 -0.00256 -0.00026 0.00146
O17 0.00030 -0.00111 0.00173
O18 -0.00030 -0.00228 0.00142
Sn1 0.00058 -0.00544 0.00364
Sn2 -0.00002 0.00017 -0.00149
Sn3 -0.01905 -0.00524 0.00311
Sn4 0.00176 -0.01019 -0.01669
Pb1 0.00401 -0.00285 -0.00824
Pb2 -0.00011 0.00013 -0.00140
Pb3 -0.01130 0.00318 0.01073
Pb4 -0.00051 0.00181 -0.00127
Pb5 0.00037 0.00047 -0.00296

B5 moved by 0.00278 0.00257 0.01451; energy -94918.710887
B1 0.00359 0.00117 0.01631
B2 -0.00071 -0.00054 0.00757
B3 0.00100 0.00429 0.01363
B4 0.00104 0.00168 0.01197
B5 -0.11263 -0.09618 -0.68403
B6 0.00058 -0.00032 -0.01288
O1 -0.00199 -0.00334 -0.01345
O2 -0.00606 0.01168 -0.00110
O3 0.00290 -0.00251 -0.00926
O4 -0.00338 0.00226 -0.00851
O5 0.00276 -0.00403 0.00963
O6 -0.00336 -0.00129 0.01200
O7 -0.00085 -0.00308 -0.01181
O8 -0.00207 -0.00506 -0.01043
O9 0.12650 0.01188 0.10225
O10 -0.11691 0.03658 0.22015
O11 -0.00338 -0.00123 -0.00221
O12 0.00096 -0.00030 -0.00359
O13 0.09558 0.02682 0.31044
O14 0.00390 -0.00203 0.00705
O15 -0.00456 0.00058 -0.01196
O16 0.00819 0.00151 -0.01050
O17 -0.00097 0.00374 -0.00917
O18 0.00311 -0.00386 -0.01103
Sn1 -0.00075 0.00102 -0.01318
Sn2 -0.00039 0.00049 0.01058
Sn3 -0.00447 -0.01752 0.01794
Sn4 -0.00981 0.03384 0.04241
Pb1 0.00174 0.02643 0.01836
Pb2 -0.00076 0.00482 0.00797
Pb3 0.02170 -0.01986 -0.01317
Pb4 -0.00004 -0.00502 0.00638
Pb5 -0.00049 -0.00262 0.01160

B5 moved by -0.00278 -0.00257 -0.01451; energy -94918.710721
B1 -0.00325 -0.00113 -0.01329
B2 0.00081 -0.00014 -0.00711
B3 -0.00150 -0.00523 -0.01406
B4 -0.00050 -0.00263 -0.01538
B5 0.13806 0.09881 0.71493
B6 -0.00228 -0.00015 0.01577
O1 0.00131 0.00375 0.01289
O2 0.00538 -0.01194 0.00076
O3 -0.00297 0.00177 0.00901
O4 0.00316 -0.00206 0.00829
O5 -0.00303 0.00543 -0.01183
O6 0.00358 0.00076 -0.01307
O7 0.00080 0.00369 0.01235
O8 0.00268 0.00532 0.01329
O9 -0.12416 -0.01137 -0.10406
O10 0.10484 -0.03416 -0.20861
O11 0.00311 0.00111 0.00142
O12 -0.00045 0.00085 0.00419
O13 -0.10996 -0.03043 -0.34998
O14 -0.00329 0.00253 -0.00792
O15 0.00500 -0.00136 0.01118
O16 -0.00807 -0.00221 0.00898
O17 0.00097 -0.00420 0.00927
O18 -0.00302 0.00313 0.01268
Sn1 0.00194 -0.00117 0.01416
Sn2 0.00013 0.00061 -0.01077
Sn3 0.00463 0.01678 -0.01812
Sn4 0.00998 -0.03291 -0.04324
Pb1 -0.00179 -0.02793 -0.01731
Pb2 0.00034 -0.00359 -0.00878
Pb3 -0.02220 0.02031 0.01431
Pb4 -0.00122 0.00562 -0.00654
Pb5 0.00094 0.00210 -0.01344

B6 moved by 0.01500 0.00008 0.00005; energy -94918.711067
B1 0.00324 -0.00044 0.00096
B2 0.00336 0.00078 0.00238
B3 0.00149 -0.00201 0.00016
B4 0.00254 -0.00078 -0.00141
B5 0.00534 -0.00058 -0.00001
B6 -0.67514 0.03570 -0.00023
O1 -0.00090 -0.00046 -0.00025
O2 -0.00358 -0.00462 -0.00857
O3 -0.00120 0.00006 0.00112
O4 -0.00315 -0.00357 0.00527
O5 0.31481 -0.00421 0.04680
O6 0.18068 -0.02829 -0.13323
O7 0.00050 0.00250 0.00114
O8 -0.00013 -0.00009 0.00099
O9 -0.00115 -0.00191 -0.00191
O10 -0.00154 0.00197 -0.00079
O11 -0.00175 0.00032 0.00019
O12 0.00029 -0.00009 -0.00137
O13 -0.00012 0.00069 0.00001
O14 0.09583 -0.00451 0.08201
O15 -0.00193 0.00186 -0.00231
O16 0.00068 0.00325 0.00221
O17 -0.00096 -0.00038 -0.00190
O18 0.00286 0.00092 0.00120
Sn1 0.07348 -0.00117 0.01990
Sn2 -0.00087 0.00215 -0.00169
Sn3 -0.00193 -0.00070 -0.00115
Sn4 -0.00164 -0.00241 0.00171
Pb1 0.03437 0.00520 -0.01157
Pb2 -0.00074 0.00144 0.00013
Pb3 -0.01497 -0.00811 -0.00270
Pb4 -0.00764 0.00860 0.00314
Pb5 -0.00015 -0.00112 -0.00025

B6 moved by -0.01500 -0.00008 -0.00005; energy -94918.710915
B1 -0.00295 0.00051 0.00210
B2 -0.00325 -0.00147 -0.00188
B3 -0.00198 0.00113 -0.00055
B4 -0.00204 -0.00017 -0.00196
B5 -0.00413 0.00025 -0.00118
B6 0.70898 -0.03643 0.02652
O1 0.00023 0.00086 -0.00034
O2 0.00300 0.00445 0.00821
O3 0.00116 -0.00082 -0.00142
O4 0.00298 0.00383 -0.00559
O5 -0.35825 0.00846 -0.05927
O6 -0.17115 0.02517 0.11817
O7 -0.00047 -0.00195 -0.00074
O8 0.00075 0.00033 0.00184
O9 0.00037 0.00255 0.00162
O10 0.00200 -0.00045 0.00198
O11 0.00145 -0.00050 -0.00095
O12 0.00021 0.00064 0.00198
O13 0.00039 -0.00092 0.00087
O14 -0.09654 0.00501 -0.08166
O15 0.00238 -0.00256 0.00165
O16 -0.00044 -0.00393 -0.00376
O17 0.00099 -0.00006 0.00204
O18 -0.00276 -0.00165 0.00040
Sn1 -0.07283 0.00146 -0.01980
Sn2 0.00061 -0.00107 0.00155
Sn3 0.00186 0.00024 0.00101
Sn4 0.00188 0.00388 -0.00169
Pb1 -0.03463 -0.00746 0.01311
Pb2 0.00032 -0.00022 -0.00095
Pb3 0.01475 0.00836 0.00364
Pb4 0.00652 -0.00810 -0.00337
Pb5 0.00061 0.00063 -0.00159

B6 moved by 0.00437 0.01435 -0.00002; energy -94918.714116
B1 0.00109 0.00010 0.00250
B2 0.00043 0.00013 0.00139
B3 -0.00066 -0.00140 0.00041
B4 0.00140 -0.00007 -0.00017
B5 0.00238 -0.00026 -0.00061
B6 -0.16530 -0.23661 -0.03309
O1 -0.00066 0.00001 -0.00109
O2 -0.00050 -0.00243 -0.00136
O3 0.00016 -0.00007 -0.00052
O4 -0.00063 0.00061 -0.00034
O5 0.08852 0.07042 0.00892
O6 0.03387 0.07594 -0.00624
O7 -0.00069 0.00184 0.00064
O8 -0.00024 -0.00056 0.00009
O9 -0.00145 -0.00198 -0.00025
O10 0.00002 -0.00163 0.00192
O11 -0.00031 0.00034 -0.00109
O12 0.00048 0.00007 -0.00053
O13 0.00016 0.00052 0.00033
O14 0.02211 0.07828 0.02612
O15 -0.00052 0.00058 -0.00158
O16 0.00079 0.00166 -0.00054
O17 -0.00060 0.00000 -0.00151
O18 0.00126 -0.00097 -0.00015
Sn1 0.01490 0.00590 -0.00487
Sn2 -0.00010 0.00033 0.00072
Sn3 -0.00052 0.00469 -0.00326
Sn4 -0.00062 -0.00107 0.00101
Pb1 0.01173 -0.00366 -0.00907
Pb2 -0.00026 0.00114 0.00070
Pb3 -0.00482 0.00122 0.00874
Pb4 -0.00142 0.00754 0.01217
Pb5 0.00002 -0.00062 0.00057

B6 moved by -0.00437 -0.01435 0.00002; energy -94918.714132
B1 -0.00080 -0.00004 0.00057
B2 -0.00028 -0.00080 -0.00081
B3 0.00025 0.00052 -0.00072
B4 -0.00085 -0.00088 -0.00324
B5 -0.00122 -0.00002 -0.00068
B6 0.16591 0.23524 0.03639
O1 -0.00001 0.00038 0.00049
O2 -0.00018 0.00226 0.00089
O3 -0.00022 -0.00070 0.00021
O4 0.00037 -0.00043 0.00011
O5 -0.08806 -0.06746 -0.01116
O6 -0.03568 -0.07635 0.00727
O7 0.00078 -0.00134 -0.00031
O8 0.00085 0.00080 0.00275
O9 0.00071 0.00263 0.00001
O10 0.00037 0.00310 -0.00073
O11 -0.00001 -0.00053 0.00032
O12 0.00003 0.00047 0.00110
O13 0.00016 -0.00075 0.00063
O14 -0.02237 -0.07846 -0.02944
O15 0.00098 -0.00128 0.00092
O16 -0.00058 -0.00238 -0.00103
O17 0.00059 -0.00042 0.00163
O18 -0.00116 0.00032 0.00181
Sn1 -0.01364 -0.00636 0.00569
Sn2 -0.00017 0.00078 -0.00089
Sn3 0.00043 -0.00519 0.00314
Sn4 0.00084 0.00255 -0.00102
Pb1 -0.01201 0.00207 0.01007
Pb2 -0.00016 0.00007 -0.00150
Pb3 0.00461 -0.00081 -0.00799
Pb4 0.00010 -0.00715 -0.01213
Pb5 0.00044 0.00012 -0.00239

B6 moved by 0.00278 0.00257 0.01451; energy -94918.710744
B1 -0.00017 0.00183 0.01529
B2 0.00116 0.00203 0.01481
B3 -0.00090 -0.00157 0.00683
B4 0.00447 0.00219 0.01223
B5 0.00158 -0.00019 -0.01483
B6 -0.14436 -0.06985 -0.71665
O1 -0.00074 -0.00422 -0.01205
O2 -0.00157 -0.00203 -0.01154
O3 0.00068 -0.00108 -0.00375
O4 -0.00435 0.00022 -0.00161
O5 0.12178 0.00038 0.10493
O6 -0.09324 0.04148 0.19124
O7 -0.00349 0.01258 -0.00075
O8 -0.00263 -0.00437 -0.01023
O9 0.00180 -0.00364 0.01005
O10 -0.00358 0.00030 0.01208
O11 -0.00169 0.00236 -0.00923
O12 0.00328 -0.00056 -0.00922
O13 0.00355 -0.00149 0.00779
O14 0.10536 0.01185 0.37205
O15 -0.00293 0.00283 -0.00797
O16 0.00199 -0.00199 -0.01134
O17 -0.00168 0.00286 -0.01128
O18 0.00417 0.00050 -0.00783
Sn1 -0.00575 -0.01954 0.01941
Sn2 -0.00081 0.00270 0.00543
Sn3 -0.00070 -0.00104 -0.01291
Sn4 0.00176 -0.00533 0.00383
Pb1 0.02593 -0.02171 -0.01654
Pb2 -0.00059 0.00139 0.01092
Pb3 0.00273 0.02467 0.02153
Pb4 -0.01034 0.03069 0.03734
Pb5 -0.00075 -0.00227 0.01195

B6 moved by -0.00278 -0.00257 -0.01451; energy -94918.710895
B1 0.00048 -0.00177 -0.01218
B2 -0.00100 -0.00270 -0.01425
B3 0.00049 0.00067 -0.00716
B4 -0.00393 -0.00313 -0.01556
B5 -0.00036 -0.00010 0.01365
B6 0.12053 0.07032 0.68494
O1 0.00007 0.00459 0.01143
O2 0.00094 0.00183 0.01107
O3 -0.00075 0.00032 0.00347
O4 0.00408 -0.00007 0.00143
O5 -0.12526 0.00151 -0.10580
O6 0.10487 -0.04365 -0.20135
O7 0.00349 -0.01189 0.00112
O8 0.00323 0.00460 0.01303
O9 -0.00256 0.00423 -0.01034
O10 0.00402 0.00117 -0.01087
O11 0.00136 -0.00253 0.00847
O12 -0.00278 0.00110 0.00978
O13 -0.00327 0.00126 -0.00693
O14 -0.09102 -0.01130 -0.33083
O15 0.00337 -0.00352 0.00727
O16 -0.00175 0.00132 0.00976
O17 0.00168 -0.00326 0.01141
O18 -0.00401 -0.00118 0.00945
Sn1 0.00672 0.01961 -0.01850
Sn2 0.00053 -0.00160 -0.00563
Sn3 0.00063 0.00053 0.01266
Sn4 -0.00157 0.00677 -0.00378
Pb1 -0.02567 0.01964 0.01726
Pb2 0.00016 -0.00014 -0.01170
Pb3 -0.00300 -0.02472 -0.02080
Pb4 0.00906 -0.02967 -0.03681
Pb5 0.00120 0.00175 -0.01374

O1 moved by 0.01500 0.00008 0.00005; energy -94918.714912
B1 0.09082 0.00011 0.08305
B2 0.00039 0.00020 0.00362
B3 -0.00079 0.00004 -0.00071
B4 -0.00038 -0.00338 -0.00689
B5 0.00004 -0.00042 -0.00219
B6 -0.00142 -0.00041 0.00111
O1 -0.16807 0.04915 -0.10097
O2 -0.00100 -0.00074 -0.00247
O3 0.00560 -0.00400 -0.00514
O4 -0.00034 0.00482 0.00308
O5 0.00052 -0.00029 -0.00027
O6 -0.00026 -0.00137 -0.00076
O7 0.00046 0.00047 0.00039
O8 0.01063 -0.00707 0.00809
O9 0.00034 0.00053 0.00015
O10 0.00005 0.00098 0.00146
O11 -0.00020 -0.00043 -0.00293
O12 -0.00115 -0.00164 -0.00250
O13 0.00074 0.00143 0.00362
O14 0.00058 0.00017 -0.00008
O15 0.06259 -0.00864 0.07263
O16 -0.00897 -0.00616 -0.03236
O17 0.00122 0.00048 0.00214
O18 -0.00106 0.00013 0.00367
Sn1 0.00083 0.00213 0.00040
Sn2 0.02026 -0.02594 -0.01848
Sn3 0.00007 -0.00034 -0.00043
Sn4 -0.01183 0.00194 -0.00581
Pb1 0.00001 -0.00142 -0.00070
Pb2 -0.00049 0.00333 0.00201
Pb3 0.00119 -0.00045 0.00168
Pb4 -0.00070 0.00199 -0.00228
Pb5 0.00035 -0.00523 -0.00214

O1 moved by -0.01500 -0.00008 -0.00005; energy -94918.714912
B1 -0.09212 0.00030 -0.07795
B2 -0.00028 -0.00088 -0.00317
B3 0.00035 -0.00093 0.00038
B4 0.00094 0.00247 0.00355
B5 0.00118 0.00013 0.00104
B6 -0.00030 -0.00006 0.00181
O1 0.16950 -0.04934 0.09793
O2 0.00027 0.00060 0.00215
O3 -0.00563 0.00317 0.00463
O4 0.00012 -0.00466 -0.00353
O5 -0.00076 0.00169 -0.00195
O6 0.00047 0.00080 -0.00030
O7 -0.00041 0.00005 -0.00004
O8 -0.01020 0.00746 -0.00535
O9 -0.00112 0.00007 -0.00046
O10 0.00039 0.00049 -0.00030
O11 -0.00010 0.00027 0.00223
O12 0.00167 0.00224 0.00316
O13 -0.00044 -0.00166 -0.00274
O14 0.00001 0.00036 -0.00080
O15 -0.06144 0.00775 -0.07167
O16 0.00958 0.00531 0.03023
O17 -0.00125 -0.00088 -0.00215
O18 0.00120 -0.00080 -0.00206
Sn1 0.00037 -0.00234 0.00048
Sn2 -0.02124 0.02709 0.01808
Sn3 -0.00015 -0.00010 0.00029
Sn4 0.01194 -0.00053 0.00590
Pb1 -0.00004 -0.00042 0.00164
Pb2 0.00007 -0.00214 -0.00284
Pb3 -0.00143 0.00082 -0.00068
Pb4 -0.00057 -0.00151 0.00222
Pb5 -0.00060 0.00516 0.00024

O1 moved by 0.00437 0.01435 -0.00002; energy -94918.715433
B1 0.02550 0.07610 0.02800
B2 -0.00011 -0.00005 0.00030
B3 -0.00327 -0.00162 -0.00128
B4 0.00239 0.00085 0.00819
B5 0.00033 -0.00079 -0.00436
B6 -0.00163 -0.00028 -0.00281
O1 -0.00124 -0.10329 -0.11597
O2 -0.00066 0.00005 0.00035
O3 0.00075 -0.01315 -0.00577
O4 0.00465 -0.00541 0.00296
O5 0.00088 -0.00065 0.00141
O6 -0.00084 -0.00077 0.00209
O7 0.00032 0.00124 0.00302
O8 -0.00425 0.01512 -0.00642
O9 0.00040 -0.00005 0.00195
O10 -0.00079 0.00060 0.00278
O11 -0.00107 0.00269 -0.00127
O12 0.00237 0.00459 -0.00045
O13 -0.00020 0.00110 0.00335
O14 0.00009 0.00301 0.00353
O15 0.01271 -0.02690 0.01633
O16 -0.01404 -0.01836 0.02241
O17 -0.00190 0.00332 -0.00565
O18 0.00264 -0.00118 -0.00400
Sn1 0.00061 0.00146 -0.00151
Sn2 -0.02090 0.08094 0.05029
Sn3 0.00019 -0.00103 -0.00362
Sn4 0.00062 0.00126 -0.00166
Pb1 0.00094 0.00163 -0.00175
Pb2 0.00034 -0.00877 0.00182
Pb3 -0.00049 -0.00188 -0.00236
Pb4 -0.00055 -0.00643 0.00124
Pb5 -0.00378 -0.00339 0.00882

O1 moved by -0.00437 -0.01435 0.00002; energy -94918.715418
B1 -0.02613 -0.07655 -0.02690
B2 0.00023 -0.00063 0.00012
B3 0.00282 0.00071 0.00092
B4 -0.00182 -0.00179 -0.01153
B5 0.00091 0.00051 0.00327
B6 -0.00007 -0.00018 0.00579
O1 0.00068 0.10635 0.12131
O2 -0.00006 -0.00019 -0.00065
O3 -0.00081 0.01248 0.00553
O4 -0.00495 0.00563 -0.00327
O5 -0.00115 0.00207 -0.00367
O6 0.00106 0.00019 -0.00318
O7 -0.00025 -0.00071 -0.00267
O8 0.00494 -0.01474 0.00920
O9 -0.00119 0.00067 -0.00229
O10 0.00124 0.00087 -0.00165
O11 0.00078 -0.00289 0.00059
O12 -0.00193 -0.00406 0.00110
O13 0.00047 -0.00136 -0.00256
O14 0.00051 -0.00253 -0.00449
O15 -0.01290 0.02606 -0.01753
O16 0.01429 0.01719 -0.02460
O17 0.00186 -0.00376 0.00571
O18 -0.00253 0.00050 0.00562
Sn1 0.00059 -0.00170 0.00239
Sn2 0.02205 -0.08161 -0.05329
Sn3 -0.00028 0.00058 0.00352
Sn4 -0.00036 0.00008 0.00184
Pb1 -0.00097 -0.00346 0.00270
Pb2 -0.00077 0.00997 -0.00272
Pb3 0.00024 0.00230 0.00336
Pb4 -0.00072 0.00702 -0.00127
Pb5 0.00421 0.00297 -0.01075

O1 moved by 0.00278 0.00257 0.01451; energy -94918.711665
B1 0.09657 0.02699 0.34909
B2 -0.00091 -0.00006 0.00843
B3 -0.01022 -0.00351 -0.01207
B4 0.00339 0.00246 -0.00082
B5 -0.00091 -0.00217 -0.01409
B6 -0.00098 -0.00111 -0.01102
O1 -0.12537 -0.10242 -0.58656
O2 -0.00299 0.00095 -0.00397
O3 -0.00604 -0.00565 0.00641
O4 0.00437 0.00208 0.01855
O5 0.00183 -0.00323 0.00677
O6 -0.00120 0.00147 0.00837
O7 0.00399 0.00539 0.01224
O8 0.00003 -0.00334 -0.00304
O9 0.00252 -0.00120 0.00709
O10 -0.00271 0.00124 0.00878
O11 -0.00101 0.00409 -0.00785
O12 0.00174 0.00044 -0.00735
O13 0.00007 0.00290 0.01266
O14 0.00102 0.00365 0.00980
O15 0.08700 -0.01446 0.05515
O16 -0.03262 0.01974 0.10358
O17 0.00259 0.00111 -0.00283
O18 0.00091 -0.00092 0.00048
Sn1 -0.00043 0.00452 -0.00397
Sn2 -0.01911 0.06453 0.06539
Sn3 0.00047 -0.00227 -0.01037
Sn4 0.00365 0.01516 -0.01978
Pb1 0.00183 0.00387 -0.01166
Pb2 -0.00016 -0.00127 0.01131
Pb3 -0.00396 -0.01376 -0.00816
Pb4 -0.00057 -0.00492 -0.00496
Pb5 -0.00282 -0.00033 0.02439

O1 moved by -0.00278 -0.00257 -0.01451; energy -94918.711875
B1 -0.08306 -0.02519 -0.30597
B2 0.00103 -0.00062 -0.00777
B3 0.00988 0.00258 0.01162
B4 -0.00287 -0.00350 -0.00275
B5 0.00213 0.00185 0.01284
B6 -0.00073 0.00064 0.01382
O1 0.10832 0.10602 0.54727
O2 0.00221 -0.00109 0.00353
O3 0.00596 0.00488 -0.00673
O4 -0.00466 -0.00207 -0.01928
O5 -0.00206 0.00461 -0.00895
O6 0.00142 -0.00201 -0.00934
O7 -0.00397 -0.00484 -0.01181
O8 0.00075 0.00334 0.00603
O9 -0.00327 0.00179 -0.00734
O10 0.00313 0.00024 -0.00755
O11 0.00072 -0.00424 0.00698
O12 -0.00122 0.00007 0.00783
O13 0.00018 -0.00313 -0.01172
O14 -0.00042 -0.00309 -0.01060
O15 -0.08484 0.01337 -0.05511
O16 0.03187 -0.01993 -0.10244
O17 -0.00258 -0.00149 0.00294
O18 -0.00082 0.00031 0.00127
Sn1 0.00162 -0.00467 0.00484
Sn2 0.02116 -0.06817 -0.06975
Sn3 -0.00054 0.00184 0.01016
Sn4 -0.00332 -0.01359 0.01976
Pb1 -0.00187 -0.00575 0.01253
Pb2 -0.00029 0.00258 -0.01199
Pb3 0.00361 0.01389 0.00907
Pb4 -0.00069 0.00546 0.00480
Pb5 0.00325 -0.00012 -0.02622

O2 moved by 0.01500 0.00008 0.00005; energy -94918.714634
B1 -0.00088 0.00015 0.00547
B2 0.12386 0.01012 0.10791
B3 -0.00021 -0.00099 -0.00161
B4 -0.00052 -0.00124 -0.00387
B5 0.00053 -0.00184 -0.00614
B6 -0.00419 0.00060 0.00059
O1 -0.00098 0.00007 -0.00287
O2 -0.20501 0.00085 -0.14719
O3 -0.00029 -0.00036 0.00079
O4 0.00020 -0.00064 0.00120
O5 0.00089 0.00560 0.00545
O6 0.00695 -0.00174 -0.00627
O7 0.00035 0.00017 0.00156
O8 0.00072 0.00085 0.00418
O9 0.00025 -0.00022 0.00394
O10 -0.00105 0.00045 0.00366
O11 0.07407 0.01881 0.05805
O12 -0.01695 0.00035 -0.00998
O13 0.01132 -0.00913 0.00347
O14 0.00128 0.00020 0.00025
O15 -0.00072 0.00032 -0.00310
O16 0.00014 -0.00092 -0.00506
O17 0.00049 -0.00054 0.00096
O18 -0.00018 0.00037 0.00265
Sn1 0.01908 -0.02268 -0.01312
Sn2 -0.00025 0.00212 -0.00036
Sn3 -0.00012 0.00200 -0.00370
Sn4 0.00112 0.00345 0.00355
Pb1 0.00029 -0.00135 -0.00193
Pb2 -0.00645 0.00751 -0.00426
Pb3 -0.00452 -0.00979 0.00933
Pb4 -0.00059 0.00006 -0.00157
Pb5 0.00137 -0.00267 -0.00201

O2 moved by -0.01500 -0.00008 -0.00005; energy -94918.714644
B1 0.00115 -0.00006 -0.00234
B2 -0.12394 -0.01207 -0.11414
B3 -0.00022 0.00007 0.00124
B4 0.00110 0.00029 0.00047
B5 0.00069 0.00152 0.00492
B6 0.00250 -0.00107 0.00229
O1 0.00030 0.00031 0.00223
O2 0.20441 0.00145 0.15386
O3 0.00023 -0.00037 -0.00105
O4 -0.00046 0.00083 -0.00142
O5 -0.00119 -0.00416 -0.00744
O6 -0.00674 0.00125 0.00540
O7 -0.00028 0.00034 -0.00117
O8 -0.00012 -0.00062 -0.00138
O9 -0.00103 0.00079 -0.00416
O10 0.00146 0.00100 -0.00243
O11 -0.07567 -0.01960 -0.06052
O12 0.01735 0.00041 0.01141
O13 -0.01088 0.00878 -0.00255
O14 -0.00068 0.00032 -0.00109
O15 0.00117 -0.00104 0.00240
O16 0.00007 0.00017 0.00343
O17 -0.00051 0.00011 -0.00089
O18 0.00029 -0.00103 -0.00100
Sn1 -0.01719 0.02239 0.01400
Sn2 -0.00002 -0.00099 0.00020
Sn3 0.00005 -0.00237 0.00348
Sn4 -0.00087 -0.00190 -0.00354
Pb1 -0.00032 -0.00047 0.00280
Pb2 0.00616 -0.00630 0.00352
Pb3 0.00483 0.00952 -0.00817
Pb4 -0.00068 0.00045 0.00146
Pb5 -0.00096 0.00207 0.00017

O2 moved by 0.00437 0.01435 -0.00002; energy -94918.715170
B1 0.00108 -0.00017 0.00111
B2 0.04607 0.08514 0.06522
B3 -0.00193 -0.00153 -0.00528
B4 -0.00053 -0.00184 -0.00660
B5 0.00208 0.00054 0.00894
B6 -0.00614 -0.00102 0.00033
O1 -0.00117 0.00048 0.00001
O2 -0.05845 -0.12342 -0.16635
O3 -0.00115 -0.00055 0.00314
O4 0.00138 -0.00127 0.00285
O5 0.00543 -0.00454 0.00330
O6 -0.00055 -0.01380 -0.00697
O7 0.00045 0.00568 0.00526
O8 0.00116 0.00181 0.00561
O9 -0.00186 0.00390 -0.00552
O10 0.00275 0.00149 -0.00410
O11 0.04308 -0.01737 0.03511
O12 -0.00521 -0.02101 0.01825
O13 -0.00595 0.01519 -0.00523
O14 0.00173 0.00106 0.00135
O15 -0.00199 0.00210 -0.00200
O16 0.00150 0.00465 -0.00131
O17 0.00082 -0.00115 0.00329
O18 -0.00118 -0.00079 0.00402
Sn1 -0.01749 0.07634 0.04921
Sn2 0.00013 0.00260 -0.00222
Sn3 0.00034 -0.00850 0.00283
Sn4 0.00180 -0.00948 0.00174
Pb1 0.00102 0.00093 -0.00139
Pb2 -0.00248 0.00698 -0.00503
Pb3 -0.00462 0.00021 0.00969
Pb4 -0.00060 0.00130 -0.00404
Pb5 0.00047 -0.00396 -0.00522

O2 moved by -0.00437 -0.01435 0.00002; energy -94918.715194
B1 -0.00082 0.00024 0.00206
B2 -0.04568 -0.08466 -0.06551
B3 0.00148 0.00060 0.00485
B4 0.00109 0.00088 0.00314
B5 -0.00088 -0.00085 -0.01016
B6 0.00442 0.00055 0.00256
O1 0.00048 -0.00009 -0.00066
O2 0.05854 0.11911 0.16301
O3 0.00108 -0.00017 -0.00336
O4 -0.00162 0.00145 -0.00304
O5 -0.00563 0.00589 -0.00541
O6 0.00082 0.01319 0.00586
O7 -0.00038 -0.00509 -0.00480
O8 -0.00054 -0.00156 -0.00273
O9 0.00111 -0.00327 0.00523
O10 -0.00232 -0.00001 0.00531
O11 -0.04335 0.01781 -0.03598
O12 0.00570 0.02193 -0.01685
O13 0.00619 -0.01553 0.00615
O14 -0.00113 -0.00054 -0.00220
O15 0.00243 -0.00279 0.00127
O16 -0.00120 -0.00536 -0.00033
O17 -0.00083 0.00070 -0.00317
O18 0.00127 0.00013 -0.00232
Sn1 0.01731 -0.07429 -0.04523
Sn2 -0.00041 -0.00147 0.00204
Sn3 -0.00040 0.00800 -0.00307
Sn4 -0.00150 0.01102 -0.00169
Pb1 -0.00104 -0.00275 0.00224
Pb2 0.00212 -0.00559 0.00414
Pb3 0.00439 -0.00003 -0.00858
Pb4 -0.00067 -0.00075 0.00389
Pb5 -0.00003 0.00331 0.00336

O2 moved by 0.00278 0.00257 0.01451; energy -94918.711919
B1 -0.00043 0.00066 0.00830
B2 0.11862 0.05212 0.29444
B3 -0.00091 -0.00323 -0.01140
B4 -0.00039 -0.00348 -0.01411
B5 0.00149 0.00019 -0.00067
B6 -0.01040 0.00106 -0.00881
O1 -0.00279 0.00141 -0.00407
O2 -0.17050 -0.14453 -0.52220
O3 -0.00212 0.00246 0.00900
O4 0.00178 -0.00341 0.00743
O5 0.00585 0.00354 0.01753
O6 -0.00843 -0.00481 0.00567
O7 0.00147 0.00647 0.01062
O8 0.00216 0.00265 0.01110
O9 0.00109 0.00346 -0.00153
O10 0.00080 0.00101 0.00036
O11 0.07805 0.01467 0.02778
O12 -0.00986 0.01247 0.11324
O13 0.00539 -0.00563 -0.00241
O14 0.00424 0.00212 0.01006
O15 -0.00356 0.00332 -0.00777
O16 0.00089 0.00153 -0.00849
O17 0.00153 -0.00219 0.00846
O18 -0.00267 0.00078 0.00962
Sn1 -0.01577 0.06418 0.06458
Sn2 -0.00107 0.00478 -0.00403
Sn3 0.00067 -0.00628 -0.00292
Sn4 0.00081 -0.00294 0.00942
Pb1 0.00145 0.00258 -0.01025
Pb2 0.00881 0.01661 -0.01443
Pb3 -0.00397 -0.00460 0.02811
Pb4 -0.00079 0.00026 -0.01062
Pb5 -0.00142 -0.01724 -0.01202

O2 moved by -0.00278 -0.00257 -0.01451; energy -94918.711737
B1 0.00071 -0.00061 -0.00534
B2 -0.13798 -0.05918 -0.32965
B3 0.00048 0.00234 0.01112
B4 0.00095 0.00256 0.01079
B5 -0.00023 -0.00045 -0.00035
B6 0.00855 -0.00151 0.01179
O1 0.00214 -0.00102 0.00355
O2 0.19218 0.14615 0.55635
O3 0.00206 -0.00324 -0.00936
O4 -0.00205 0.00361 -0.00769
O5 -0.00601 -0.00191 -0.01915
O6 0.00858 0.00421 -0.00664
O7 -0.00142 -0.00599 -0.01031
O8 -0.00155 -0.00241 -0.00832
O9 -0.00188 -0.00288 0.00118
O10 -0.00035 0.00044 0.00074
O11 -0.07964 -0.01502 -0.02853
O12 0.01074 -0.01221 -0.11601
O13 -0.00528 0.00560 0.00323
O14 -0.00358 -0.00163 -0.01095
O15 0.00405 -0.00405 0.00719
O16 -0.00072 -0.00230 0.00702
O17 -0.00156 0.00176 -0.00846
O18 0.00280 -0.00144 -0.00801
Sn1 0.01505 -0.05963 -0.05965
Sn2 0.00081 -0.00371 0.00387
Sn3 -0.00075 0.00583 0.00277
Sn4 -0.00057 0.00441 -0.00957
Pb1 -0.00147 -0.00434 0.01117
Pb2 -0.00936 -0.01544 0.01357
Pb3 0.00382 0.00484 -0.02724
Pb4 -0.00048 0.00025 0.01058
Pb5 0.00193 0.01695 0.01030

O3 moved by 0.01500 0.00008 0.00005; energy -94918.713759
B1 0.00387 0.00092 0.00849
B2 0.00019 0.00030 0.00288
B3 0.15009 -0.03267 -0.12181
B4 -0.00277 0.00002 -0.00489
B5 0.00083 0.00018 0.00229
B6 -0.00203 0.00033 0.00230
O1 0.00512 -0.00076 -0.00717
O2 -0.00062 -0.00114 -0.00206
O3 -0.32319 -0.01482 0.20995
O4 0.11801 -0.01321 -0.04304
O5 0.00073 0.00252 -0.00385
O6 0.00055 -0.00054 -0.00178
O7 -0.01668 -0.00581 -0.01332
O8 0.00080 0.00127 0.00217
O9 -0.00076 0.00035 -0.00199
O10 0.00072 0.00047 -0.00105
O11 -0.00036 0.00144 -0.00210
O12 0.00371 0.00519 -0.00121
O13 -0.00002 -0.00101 -0.00200
O14 -0.00110 0.00363 0.00021
O15 -0.00202 -0.00116 -0.00212
O16 0.00116 -0.00137 -0.00439
O17 0.00152 0.00171 0.00237
O18 0.00027 -0.00104 0.00398
Sn1 0.00093 -0.00038 0.00235
Sn2 0.06100 0.06509 -0.03513
Sn3 -0.00085 0.00336 0.00488
Sn4 -0.00016 0.00060 0.00204
Pb1 -0.00267 -0.00847 0.00409
Pb2 -0.00110 -0.00259 0.00178
Pb3 -0.00024 0.00028 0.00296
Pb4 0.00014 -0.00300 -0.00302
Pb5 0.00491 0.00029 -0.00183

O3 moved by -0.01500 -0.00008 -0.00005; energy -94918.713761
B1 -0.00368 -0.00087 -0.00563
B2 -0.00012 -0.00100 -0.00231
B3 -0.14547 0.02849 0.11001
B4 0.00335 -0.00101 0.00152
B5 0.00037 -0.00047 -0.00348
B6 0.00032 -0.00079 0.00060
O1 -0.00610 0.00124 0.00705
O2 -0.00013 0.00102 0.00168
O3 0.32288 0.02193 -0.20080
O4 -0.11631 0.01308 0.04109
O5 -0.00096 -0.00109 0.00159
O6 -0.00032 -0.00001 0.00073
O7 0.01645 0.00684 0.01488
O8 -0.00020 -0.00100 0.00069
O9 0.00000 0.00024 0.00172
O10 -0.00032 0.00099 0.00224
O11 0.00009 -0.00162 0.00134
O12 -0.00327 -0.00487 0.00173
O13 0.00030 0.00079 0.00289
O14 0.00170 -0.00315 -0.00110
O15 0.00257 0.00045 0.00151
O16 -0.00098 0.00069 0.00291
O17 -0.00155 -0.00213 -0.00228
O18 -0.00013 0.00039 -0.00233
Sn1 0.00027 0.00016 -0.00145
Sn2 -0.06730 -0.06870 0.03711
Sn3 0.00082 -0.00391 -0.00515
Sn4 0.00038 0.00091 -0.00206
Pb1 0.00254 0.00660 -0.00306
Pb2 0.00074 0.00388 -0.00266
Pb3 -0.00004 0.00001 -0.00200
Pb4 -0.00142 0.00358 0.00294
Pb5 -0.00446 -0.00067 0.00007

O3 moved by 0.00437 0.01435 -0.00002; energy -94918.715019
B1 0.00134 -0.00028 0.00582
B2 0.00289 0.00138 -0.00290
B3 0.00449 0.08476 0.02195
B4 -0.00133 -0.00188 -0.00323
B5 0.00001 -0.00023 -0.00172
B6 -0.00076 0.00011 0.00089
O1 -0.00206 -0.01183 -0.00483
O2 -0.00044 -0.00056 0.00214
O3 -0.10758 -0.12807 -0.03386
O4 0.03073 -0.03196 -0.00498
O5 -0.00011 0.00050 -0.00074
O6 -0.00007 -0.00027 -0.00009
O7 -0.00807 -0.00958 0.03620
O8 0.00029 0.00487 0.00182
O9 0.00009 0.00056 0.00130
O10 -0.00115 0.00063 0.00173
O11 -0.00251 0.00290 -0.00115
O12 0.00724 0.01886 0.00490
O13 0.00062 -0.00037 0.00139
O14 0.00010 0.00122 0.00001
O15 -0.00162 -0.00339 -0.00001
O16 0.00174 -0.00182 -0.00003
O17 0.00180 0.00411 -0.00217
O18 -0.00064 0.00414 -0.00269
Sn1 0.00066 -0.00059 -0.00025
Sn2 0.07595 0.08599 -0.02235
Sn3 0.00090 -0.00586 -0.00374
Sn4 0.00005 0.00224 -0.00137
Pb1 0.00115 0.00272 0.00460
Pb2 -0.00274 -0.00906 0.00290
Pb3 -0.00042 0.00029 -0.00096
Pb4 -0.00073 -0.00780 0.00172
Pb5 0.00016 -0.00175 -0.00032

O3 moved by -0.00437 -0.01435 0.00002; energy -94918.715018
B1 -0.00106 0.00035 -0.00277
B2 -0.00280 -0.00207 0.00333
B3 -0.00631 -0.08426 -0.02004
B4 0.00186 0.00098 -0.00008
B5 0.00120 -0.00008 0.00046
B6 -0.00091 -0.00059 0.00199
O1 0.00135 0.01229 0.00430
O2 -0.00029 0.00045 -0.00242
O3 0.11481 0.12758 0.02794
O4 -0.03165 0.03188 0.00496
O5 -0.00016 0.00086 -0.00142
O6 0.00028 -0.00028 -0.00092
O7 0.00817 0.01085 -0.03523
O8 0.00030 -0.00461 0.00098
O9 -0.00085 0.00002 -0.00153
O10 0.00156 0.00084 -0.00050
O11 0.00222 -0.00305 0.00045
O12 -0.00671 -0.01824 -0.00425
O13 -0.00033 0.00016 -0.00045
O14 0.00053 -0.00075 -0.00091
O15 0.00208 0.00263 -0.00060
O16 -0.00152 0.00108 -0.00148
O17 -0.00174 -0.00444 0.00220
O18 0.00074 -0.00478 0.00422
Sn1 0.00054 0.00036 0.00107
Sn2 -0.08177 -0.08786 0.02425
Sn3 -0.00095 0.00529 0.00340
Sn4 0.00017 -0.00071 0.00131
Pb1 -0.00119 -0.00435 -0.00380
Pb2 0.00237 0.01030 -0.00374
Pb3 0.00014 0.00001 0.00183
Pb4 -0.00055 0.00829 -0.00169
Pb5 0.00049 0.00180 -0.00087

O3 moved by 0.00278 0.00257 0.01451; energy -94918.713694
B1 -0.00061 -0.00130 -0.00544
B2 0.00204 -0.00002 -0.01082
B3 -0.08584 0.06106 0.21551
B4 -0.00101 0.00177 0.00915
B5 -0.00101 -0.00089 -0.00908
B6 0.00025 -0.00085 -0.00227
O1 -0.00473 -0.00640 0.00617
O2 0.00043 0.00272 0.00845
O3 0.12995 -0.11653 -0.34442
O4 -0.03224 0.00607 -0.01619
O5 0.00009 -0.00064 0.00254
O6 -0.00065 0.00023 0.00252
O7 -0.01658 0.04666 0.11225
O8 -0.00381 0.00140 -0.00616
O9 0.00171 -0.00097 0.00645
O10 -0.00395 0.00098 0.00643
O11 -0.00156 -0.00033 0.00423
O12 0.00299 0.01499 0.01070
O13 0.00137 0.00160 0.00760
O14 0.00304 -0.00456 -0.00020
O15 0.00223 -0.00275 0.00478
O16 -0.00064 -0.00073 0.00557
O17 0.00023 0.00201 -0.00937
O18 0.00288 -0.00372 -0.00625
Sn1 0.00061 -0.00208 -0.00428
Sn2 0.00718 0.00470 0.02723
Sn3 0.00323 -0.01398 -0.01667
Sn4 -0.00001 0.00266 -0.00694
Pb1 -0.00582 0.01106 -0.00511
Pb2 -0.00160 -0.00122 0.00000
Pb3 0.00023 0.00130 -0.00739
Pb4 0.00017 0.00033 0.00670
Pb5 0.00144 -0.00257 0.01430

O3 moved by -0.00278 -0.00257 -0.01451; energy -94918.713638
B1 0.00094 0.00136 0.00857
B2 -0.00191 -0.00063 0.01136
B3 0.09919 -0.06616 -0.22916
B4 0.00156 -0.00268 -0.01251
B5 0.00226 0.00059 0.00792
B6 -0.00195 0.00038 0.00513
O1 0.00383 0.00669 -0.00675
O2 -0.00117 -0.00289 -0.00881
O3 -0.14513 0.11962 0.35912
O4 0.03160 -0.00589 0.01661
O5 -0.00034 0.00200 -0.00472
O6 0.00085 -0.00077 -0.00353
O7 0.01738 -0.04740 -0.11513
O8 0.00438 -0.00111 0.00894
O9 -0.00251 0.00158 -0.00679
O10 0.00445 0.00052 -0.00529
O11 0.00124 0.00021 -0.00502
O12 -0.00237 -0.01416 -0.01006
O13 -0.00109 -0.00185 -0.00675
O14 -0.00245 0.00510 -0.00063
O15 -0.00179 0.00206 -0.00541
O16 0.00087 -0.00001 -0.00714
O17 -0.00023 -0.00244 0.00939
O18 -0.00276 0.00300 0.00793
Sn1 0.00057 0.00192 0.00515
Sn2 -0.00664 -0.00287 -0.02716
Sn3 -0.00334 0.01359 0.01655
Sn4 0.00022 -0.00113 0.00694
Pb1 0.00586 -0.01289 0.00585
Pb2 0.00115 0.00233 -0.00072
Pb3 -0.00052 -0.00103 0.00837
Pb4 -0.00141 0.00020 -0.00687
Pb5 -0.00077 0.00277 -0.01541

O4 moved by 0.01500 0.00008 0.00005; energy -94918.712137
B1 -0.00096 -0.00071 -0.00166
B2 -0.00065 -0.00088 -0.00174
B3 0.30373 0.02450 0.02488
B4 0.00127 -0.00138 -0.00020
B5 -0.00056 -0.00022 -0.00373
B6 -0.00388 0.00017 -0.00239
O1 -0.00059 0.00528 0.00359
O2 -0.00006 0.00140 0.00148
O3 0.11611 -0.00370 -0.05416
O4 -0.53138 -0.00812 -0.07002
O5 0.00461 0.00580 -0.00521
O6 0.00046 -0.00027 -0.00044
O7 0.07861 0.02620 0.06274
O8 -0.00039 -0.00109 -0.00049
O9 0.00112 -0.00114 0.00339
O10 -0.00323 -0.00172 0.00301
O11 0.00064 -0.00205 0.00199
O12 -0.00084 -0.00332 0.00124
O13 0.00082 0.00069 0.00317
O14 0.00135 -0.00190 0.00290
O15 0.00149 0.00030 0.00063
O16 -0.00084 -0.00020 0.00091
O17 -0.00160 -0.00128 -0.00161
O18 0.00124 0.00064 -0.00013
Sn1 0.00170 -0.00247 0.00103
Sn2 0.02606 -0.04314 0.04687
Sn3 0.00445 -0.01046 -0.01571
Sn4 0.00021 0.00037 -0.00167
Pb1 0.00044 0.00614 -0.00292
Pb2 -0.00093 0.00443 -0.00203
Pb3 0.00024 0.00169 -0.00152
Pb4 -0.00118 0.00036 0.00160
Pb5 0.00255 0.00607 0.00614

O4 moved by -0.01500 -0.00008 -0.00005; energy -94918.711919
B1 0.00122 0.00079 0.00476
B2 0.00079 0.00020 0.00227
B3 -0.34710 -0.02912 -0.02892
B4 -0.00062 0.00043 -0.00321
B5 0.00181 -0.00008 0.00258
B6 0.00223 -0.00065 0.00530
O1 -0.00013 -0.00488 -0.00419
O2 -0.00069 -0.00156 -0.00185
O3 -0.11819 0.00302 0.05565
O4 0.57541 0.01399 0.07088
O5 -0.00489 -0.00448 0.00307
O6 -0.00026 -0.00027 -0.00059
O7 -0.07997 -0.02636 -0.06413
O8 0.00098 0.00134 0.00333
O9 -0.00192 0.00176 -0.00373
O10 0.00369 0.00321 -0.00183
O11 -0.00095 0.00191 -0.00278
O12 0.00135 0.00390 -0.00065
O13 -0.00054 -0.00094 -0.00232
O14 -0.00082 0.00246 -0.00376
O15 -0.00104 -0.00101 -0.00131
O16 0.00106 -0.00053 -0.00248
O17 0.00160 0.00076 0.00167
O18 -0.00113 -0.00126 0.00177
Sn1 -0.00052 0.00229 -0.00017
Sn2 -0.02429 0.04278 -0.04424
Sn3 -0.00465 0.01009 0.01569
Sn4 0.00001 0.00115 0.00168
Pb1 -0.00012 -0.00783 0.00348
Pb2 0.00051 -0.00324 0.00125
Pb3 -0.00053 -0.00142 0.00250
Pb4 -0.00012 0.00017 -0.00176
Pb5 -0.00219 -0.00666 -0.00797

O4 moved by 0.00437 0.01435 -0.00002; energy -94918.715236
B1 -0.00082 0.00006 0.00316
B2 0.00065 0.00032 0.00319
B3 0.12327 0.08111 -0.00295
B4 -0.00294 -0.00454 -0.00671
B5 0.00094 0.00031 0.00044
B6 -0.00530 0.00149 0.00089
O1 0.00413 -0.00525 0.00314
O2 -0.00097 -0.00080 -0.00285
O3 0.02216 -0.02924 -0.00299
O4 -0.17008 -0.08003 0.01270
O5 0.00497 0.00911 -0.00999
O6 0.00159 -0.00084 -0.00325
O7 0.04096 -0.01119 0.03504
O8 0.00189 0.00153 0.00510
O9 0.00043 -0.00140 0.00003
O10 -0.00203 -0.00232 0.00143
O11 -0.00103 0.00170 -0.00289
O12 0.00091 0.00149 -0.00158
O13 0.00029 -0.00041 -0.00020
O14 0.00100 0.00222 0.00100
O15 -0.00004 -0.00071 -0.00119
O16 0.00037 -0.00015 -0.00160
O17 -0.00168 0.00888 0.00250
O18 0.00171 0.00310 0.00222
Sn1 0.00225 -0.00267 0.00485
Sn2 -0.02254 0.03598 -0.03085
Sn3 0.00080 -0.00491 -0.00934
Sn4 0.00027 0.00052 0.00103
Pb1 -0.00349 0.00501 0.00077
Pb2 0.00004 -0.00357 0.00127
Pb3 -0.00039 0.00105 0.00299
Pb4 -0.00054 -0.00727 -0.00097
Pb5 0.00321 0.00139 -0.00441

O4 moved by -0.00437 -0.01435 0.00002; energy -94918.715248
B1 0.00112 0.00001 -0.00001
B2 -0.00053 -0.00100 -0.00265
B3 -0.12700 -0.08003 0.00217
B4 0.00347 0.00355 0.00323
B5 0.00029 -0.00060 -0.00159
B6 0.00359 -0.00195 0.00205
O1 -0.00483 0.00559 -0.00382
O2 0.00022 0.00066 0.00247
O3 -0.02142 0.02888 0.00247
O4 0.17211 0.07659 -0.01155
O5 -0.00522 -0.00766 0.00771
O6 -0.00137 0.00028 0.00218
O7 -0.04101 0.01224 -0.03477
O8 -0.00125 -0.00128 -0.00221
O9 -0.00121 0.00199 -0.00034
O10 0.00244 0.00376 -0.00025
O11 0.00074 -0.00186 0.00211
O12 -0.00039 -0.00094 0.00216
O13 -0.00001 0.00017 0.00105
O14 -0.00039 -0.00170 -0.00193
O15 0.00048 0.00000 0.00051
O16 -0.00015 -0.00058 -0.00001
O17 0.00163 -0.00916 -0.00235
O18 -0.00155 -0.00370 -0.00059
Sn1 -0.00105 0.00244 -0.00395
Sn2 0.02236 -0.03447 0.03067
Sn3 -0.00086 0.00440 0.00911
Sn4 -0.00005 0.00099 -0.00100
Pb1 0.00367 -0.00661 -0.00024
Pb2 -0.00047 0.00476 -0.00209
Pb3 0.00011 -0.00075 -0.00200
Pb4 -0.00074 0.00777 0.00087
Pb5 -0.00274 -0.00180 0.00257

O4 moved by 0.00278 0.00257 0.01451; energy -94918.714561
B1 -0.00228 -0.00165 -0.01074
B2 -0.00096 -0.00162 -0.00748
B3 0.07904 0.01615 0.09530
B4 -0.00241 -0.00081 0.00704
B5 0.00077 -0.00121 -0.00909
B6 0.00323 -0.00172 -0.00138
O1 0.00367 0.00214 0.01903
O2 0.00079 0.00262 0.00644
O3 -0.02063 0.00140 -0.01814
O4 -0.17350 0.01860 -0.19339
O5 -0.00337 -0.00615 0.00867
O6 -0.00175 0.00036 0.00368
O7 0.07426 0.01915 0.02632
O8 -0.00184 -0.00024 -0.00406
O9 -0.00010 0.00043 0.00506
O10 -0.00221 0.00132 0.00640
O11 0.00089 -0.00316 0.00552
O12 -0.00145 -0.00109 0.00531
O13 0.00061 0.00216 0.00758
O14 0.00319 -0.00574 -0.00117
O15 0.00490 -0.00134 0.00559
O16 -0.00228 0.00071 0.00644
O17 -0.00103 0.00379 -0.00645
O18 0.00271 -0.00270 -0.00896
Sn1 -0.00071 0.00110 -0.00600
Sn2 0.04139 -0.04137 0.06843
Sn3 0.00072 -0.01094 -0.01182
Sn4 0.00008 0.00157 -0.00612
Pb1 -0.00412 0.00694 0.01327
Pb2 -0.00083 0.00575 -0.00469
Pb3 0.00035 0.00024 -0.00728
Pb4 0.00022 0.00247 0.00926
Pb5 0.00264 -0.00718 -0.00257

O4 moved by -0.00278 -0.00257 -0.01451; energy -94918.714584
B1 0.00251 0.00174 0.01374
B2 0.00107 0.00093 0.00798
B3 -0.08041 -0.01675 -0.09426
B4 0.00300 -0.00014 -0.01040
B5 0.00041 0.00090 0.00790
B6 -0.00491 0.00124 0.00427
O1 -0.00412 -0.00174 -0.01908
O2 -0.00154 -0.00275 -0.00678
O3 0.02164 -0.00207 0.01729
O4 0.17057 -0.01587 0.18914
O5 0.00310 0.00753 -0.01088
O6 0.00197 -0.00090 -0.00470
O7 -0.07561 -0.01891 -0.02607
O8 0.00242 0.00049 0.00687
O9 -0.00066 0.00018 -0.00533
O10 0.00266 0.00016 -0.00528
O11 -0.00118 0.00299 -0.00626
O12 0.00196 0.00162 -0.00471
O13 -0.00032 -0.00240 -0.00670
O14 -0.00256 0.00623 0.00028
O15 -0.00438 0.00062 -0.00620
O16 0.00247 -0.00142 -0.00794
O17 0.00099 -0.00424 0.00647
O18 -0.00259 0.00206 0.01062
Sn1 0.00190 -0.00130 0.00685
Sn2 -0.03830 0.03945 -0.06532
Sn3 -0.00078 0.01044 0.01158
Sn4 0.00014 -0.00004 0.00609
Pb1 0.00442 -0.00833 -0.01274
Pb2 0.00039 -0.00450 0.00386
Pb3 -0.00063 0.00004 0.00822
Pb4 -0.00149 -0.00192 -0.00935
Pb5 -0.00213 0.00665 0.00082

O5 moved by 0.01500 0.00008 0.00005; energy -94918.711808
B1 -0.00210 0.00023 -0.00023
B2 -0.00293 -0.00142 -0.00272
B3 -0.00281 0.00045 -0.00300
B4 -0.00152 -0.00098 -0.00471
B5 0.00010 -0.00025 0.00253
B6 0.35693 -0.01115 0.07194
O1 0.00030 0.00107 0.00145
O2 0.00072 0.00537 0.00487
O3 0.00082 -0.00061 -0.00003
O4 0.00465 0.00401 -0.00509
O5 -0.59000 0.06043 -0.14592
O6 0.13409 -0.00738 -0.04874
O7 0.00022 -0.00189 0.00165
O8 0.00109 0.00125 0.00403
O9 -0.00101 -0.00049 -0.00179
O10 0.00092 -0.00005 0.00038
O11 0.00119 0.00035 -0.00037
O12 0.00009 0.00059 0.00236
O13 -0.00051 -0.00209 -0.00208
O14 0.06739 -0.00111 0.07684
O15 0.00245 -0.00287 0.00248
O16 -0.00064 -0.00300 -0.00101
O17 0.00070 -0.00097 0.00345
O18 -0.00104 -0.00255 0.00267
Sn1 0.02640 -0.04775 0.05045
Sn2 0.00084 -0.00081 0.00029
Sn3 0.00075 0.00038 0.00107
Sn4 0.00146 0.00550 -0.00086
Pb1 -0.00777 0.00848 -0.00057
Pb2 0.00029 -0.00070 -0.00234
Pb3 0.00403 0.00705 0.00832
Pb4 0.00423 -0.01027 -0.01187
Pb5 0.00063 0.00120 -0.00347

O5 moved by -0.01500 -0.00008 -0.00005; energy -94918.712029
B1 0.00233 -0.00016 0.00330
B2 0.00306 0.00072 0.00322
B3 0.00233 -0.00136 0.00260
B4 0.00207 0.00004 0.00129
B5 0.00106 -0.00002 -0.00370
B6 -0.31611 0.00790 -0.05900
O1 -0.00095 -0.00067 -0.00203
O2 -0.00137 -0.00554 -0.00522
O3 -0.00088 -0.00015 -0.00024
O4 -0.00486 -0.00377 0.00481
O5 0.54632 -0.05766 0.13623
O6 -0.13166 0.00649 0.04621
O7 -0.00013 0.00239 -0.00125
O8 -0.00048 -0.00100 -0.00118
O9 0.00025 0.00113 0.00149
O10 -0.00047 0.00154 0.00081
O11 -0.00149 -0.00053 -0.00038
O12 0.00041 -0.00004 -0.00176
O13 0.00079 0.00184 0.00295
O14 -0.06585 0.00154 -0.07591
O15 -0.00195 0.00213 -0.00312
O16 0.00087 0.00228 -0.00058
O17 -0.00071 0.00053 -0.00335
O18 0.00115 0.00189 -0.00100
Sn1 -0.02756 0.04948 -0.05262
Sn2 -0.00110 0.00192 -0.00046
Sn3 -0.00081 -0.00079 -0.00116
Sn4 -0.00119 -0.00398 0.00087
Pb1 0.00741 -0.01035 0.00167
Pb2 -0.00071 0.00191 0.00152
Pb3 -0.00418 -0.00674 -0.00739
Pb4 -0.00541 0.01073 0.01173
Pb5 -0.00017 -0.00170 0.00163

O5 moved by 0.00437 0.01435 -0.00002; energy -94918.715585
B1 0.00227 0.00015 0.00412
B2 -0.00022 -0.00067 0.00189
B3 -0.00615 0.00049 -0.00215
B4 -0.00059 -0.00038 0.00026
B5 -0.00172 -0.00179 -0.00364
B6 0.09019 0.06688 0.00849
O1 -0.00108 -0.00063 -0.00330
O2 0.00463 -0.00510 0.00424
O3 0.00195 -0.00115 -0.00161
O4 0.00615 0.00807 -0.01043
O5 -0.10743 -0.04996 0.01259
O6 0.02228 -0.03219 -0.00145
O7 -0.00051 0.00408 0.00333
O8 0.00031 -0.00046 -0.00021
O9 -0.00078 0.00761 0.00021
O10 0.00113 0.00315 0.00305
O11 -0.00069 -0.00109 0.00000
O12 0.00007 0.00056 0.00031
O13 0.00014 0.00243 0.00337
O14 0.01590 -0.02689 0.01952
O15 -0.00244 0.00219 -0.00345
O16 0.00117 0.00170 -0.00164
O17 0.00089 -0.00073 0.00008
O18 -0.00203 -0.00554 -0.00058
Sn1 -0.02198 0.03646 -0.02954
Sn2 0.00148 -0.00074 0.00403
Sn3 -0.00027 -0.00653 -0.00061
Sn4 -0.00136 -0.00487 0.00053
Pb1 -0.00490 0.00544 0.00123
Pb2 -0.00033 0.00148 0.00096
Pb3 0.00427 -0.00126 -0.00490
Pb4 -0.00053 -0.00074 -0.00570
Pb5 0.00018 0.00001 0.00099

O5 moved by -0.00437 -0.01435 0.00002; energy -94918.715549
B1 -0.00200 -0.00009 -0.00106
B2 0.00030 -0.00001 -0.00143
B3 0.00574 -0.00142 0.00178
B4 0.00115 -0.00057 -0.00366
B5 0.00301 0.00148 0.00251
B6 -0.09257 -0.06912 -0.00541
O1 0.00041 0.00103 0.00272
O2 -0.00533 0.00500 -0.00455
O3 -0.00203 0.00041 0.00136
O4 -0.00645 -0.00797 0.01032
O5 0.10961 0.05425 -0.01514
O6 -0.02295 0.03134 0.00065
O7 0.00055 -0.00350 -0.00293
O8 0.00030 0.00071 0.00305
O9 0.00000 -0.00715 -0.00053
O10 -0.00068 -0.00165 -0.00187
O11 0.00042 0.00095 -0.00076
O12 0.00044 -0.00001 0.00031
O13 0.00013 -0.00268 -0.00254
O14 -0.01582 0.02723 -0.02086
O15 0.00290 -0.00291 0.00279
O16 -0.00097 -0.00244 0.00008
O17 -0.00090 0.00029 -0.00001
O18 0.00217 0.00493 0.00224
Sn1 0.02299 -0.03699 0.03031
Sn2 -0.00176 0.00188 -0.00423
Sn3 0.00016 0.00610 0.00044
Sn4 0.00160 0.00642 -0.00051
Pb1 0.00476 -0.00757 -0.00002
Pb2 -0.00009 -0.00026 -0.00178
Pb3 -0.00461 0.00145 0.00589
Pb4 -0.00078 0.00138 0.00566
Pb5 0.00028 -0.00054 -0.00282

O5 moved by 0.00278 0.00257 0.01451; energy -94918.714371
B1 -0.00170 -0.00066 -0.00579
B2 -0.00392 -0.00292 -0.01068
B3 0.00397 -0.00131 -0.00325
B4 -0.00035 -0.00236 -0.01024
B5 -0.00103 -0.00004 0.01012
B6 0.11324 0.00503 0.10725
O1 0.00039 0.00250 0.00668
O2 0.00669 0.00228 0.01767
O3 -0.00221 0.00060 0.00353
O4 -0.00235 -0.00564 0.00925
O5 -0.23170 0.05366 -0.21254
O6 -0.00777 0.00082 -0.02449
O7 0.00322 -0.00603 0.00046
O8 0.00172 0.00302 0.00848
O9 -0.00208 0.00269 -0.00754
O10 0.00148 -0.00272 -0.00768
O11 0.00267 -0.00100 0.00458
O12 -0.00147 0.00131 0.00761
O13 -0.00265 -0.00038 -0.00654
O14 0.08379 -0.00432 0.05060
O15 0.00348 -0.00356 0.00514
O16 -0.00079 -0.00088 0.00345
O17 -0.00003 -0.00132 0.00556
O18 -0.00090 0.00124 0.00654
Sn1 0.03964 -0.03859 0.06288
Sn2 -0.00107 0.00134 -0.00608
Sn3 0.00024 0.00210 0.00705
Sn4 0.00085 0.00641 -0.00175
Pb1 -0.00668 0.00725 0.00876
Pb2 0.00040 0.00026 -0.00710
Pb3 0.00411 -0.00741 -0.00075
Pb4 0.00013 -0.01105 -0.01263
Pb5 0.00066 -0.00031 -0.00858

O5 moved by -0.00278 -0.00257 -0.01451; energy -94918.714387
B1 0.00199 0.00072 0.00891
B2 0.00410 0.00224 0.01128
B3 -0.00445 0.00041 0.00290
B4 0.00092 0.00142 0.00688
B5 0.00225 -0.00027 -0.01136
B6 -0.11079 -0.00624 -0.10572
O1 -0.00106 -0.00213 -0.00731
O2 -0.00770 -0.00248 -0.01864
O3 0.00216 -0.00137 -0.00384
O4 0.00214 0.00590 -0.00954
O5 0.23065 -0.05394 0.21352
O6 0.00647 -0.00142 0.02405
O7 -0.00317 0.00660 -0.00006
O8 -0.00113 -0.00278 -0.00568
O9 0.00132 -0.00207 0.00730
O10 -0.00106 0.00420 0.00888
O11 -0.00303 0.00085 -0.00538
O12 0.00199 -0.00078 -0.00710
O13 0.00297 0.00013 0.00747
O14 -0.08118 0.00452 -0.05055
O15 -0.00303 0.00287 -0.00584
O16 0.00100 0.00016 -0.00504
O17 0.00002 0.00089 -0.00552
O18 0.00099 -0.00196 -0.00489
Sn1 -0.04171 0.04152 -0.06493
Sn2 0.00081 -0.00023 0.00594
Sn3 -0.00032 -0.00257 -0.00726
Sn4 -0.00059 -0.00493 0.00177
Pb1 0.00636 -0.00937 -0.00758
Pb2 -0.00083 0.00095 0.00634
Pb3 -0.00448 0.00772 0.00160
Pb4 -0.00140 0.01162 0.01257
Pb5 -0.00021 -0.00018 0.00680

O6 moved by 0.01500 0.00008 0.00005; energy -94918.713556
B1 0.00194 0.00046 0.00303
B2 0.00507 0.00121 0.00782
B3 -0.00142 -0.00042 0.00052
B4 0.00098 0.00014 0.00098
B5 -0.00115 0.00081 -0.00397
B6 0.17041 -0.01598 -0.12338
O1 -0.00070 -0.00069 -0.00137
O2 0.00665 -0.00308 -0.00999
O3 0.00039 -0.00069 -0.00092
O4 0.00023 0.00150 -0.00231
O5 0.13156 -0.01603 -0.03033
O6 -0.34942 -0.02332 0.22207
O7 -0.00057 0.00285 0.00052
O8 -0.00012 -0.00122 -0.00102
O9 0.00034 0.00086 0.00106
O10 -0.00058 0.00093 0.00326
O11 -0.00358 -0.00250 -0.00167
O12 0.00016 -0.00054 -0.00360
O13 -0.00020 0.00127 0.00078
O14 -0.01043 -0.00769 -0.02844
O15 -0.00097 0.00073 -0.00167
O16 0.00479 0.00813 0.00057
O17 -0.00036 0.00016 -0.00190
O18 0.00041 -0.00014 -0.00075
Sn1 0.04416 0.06067 -0.03830
Sn2 0.00008 0.00036 0.00120
Sn3 0.00065 -0.00310 -0.00278
Sn4 -0.00023 -0.00550 0.00269
Pb1 -0.00144 -0.00718 0.00141
Pb2 -0.00081 0.00121 0.00205
Pb3 0.00581 0.00201 -0.00213
Pb4 -0.00163 0.00453 0.00520
Pb5 -0.00004 0.00019 0.00134

O6 moved by -0.01500 -0.00008 -0.00005; energy -94918.713521
B1 -0.00159 -0.00041 0.00001
B2 -0.00481 -0.00186 -0.00718
B3 0.00098 -0.00052 -0.00090
B4 -0.00040 -0.00109 -0.00438
B5 0.00239 -0.00109 0.00279
B6 -0.18140 0.01806 0.14103
O1 0.00003 0.00107 0.00081
O2 -0.00708 0.00277 0.00921
O3 -0.00047 -0.00006 0.00066
O4 -0.00050 -0.00133 0.00213
O5 -0.13418 0.01809 0.02951
O6 0.35599 0.01586 -0.23574
O7 0.00065 -0.00228 -0.00010
O8 0.00072 0.00146 0.00386
O9 -0.00111 -0.00024 -0.00140
O10 0.00100 0.00059 -0.00210
O11 0.00322 0.00233 0.00093
O12 0.00033 0.00108 0.00412
O13 0.00051 -0.00154 0.00007
O14 0.01160 0.00804 0.02667
O15 0.00141 -0.00143 0.00100
O16 -0.00455 -0.00872 -0.00205
O17 0.00033 -0.00060 0.00196
O18 -0.00029 -0.00051 0.00240
Sn1 -0.03854 -0.05687 0.03709
Sn2 -0.00036 0.00076 -0.00140
Sn3 -0.00073 0.00262 0.00263
Sn4 0.00037 0.00694 -0.00262
Pb1 0.00155 0.00540 -0.00063
Pb2 0.00037 0.00001 -0.00285
Pb3 -0.00623 -0.00196 0.00288
Pb4 0.00033 -0.00389 -0.00525
Pb5 0.00048 -0.00070 -0.00316

O6 moved by 0.00437 0.01435 -0.00002; energy -94918.715165
B1 0.00548 0.00053 -0.00010
B2 0.00379 -0.00040 0.00342
B3 -0.00046 -0.00001 -0.00044
B4 0.00039 -0.00063 -0.00115
B5 0.00114 -0.00285 -0.00233
B6 0.02548 0.07844 -0.00645
O1 -0.00148 -0.00024 0.00126
O2 0.00030 -0.01401 -0.00489
O3 -0.00015 -0.00039 0.00014
O4 -0.00001 -0.00001 -0.00009
O5 0.03264 -0.03391 -0.00227
O6 -0.12507 -0.10358 0.03480
O7 -0.00037 0.00183 0.00052
O8 0.00051 -0.00101 0.00060
O9 -0.00090 0.00254 -0.00274
O10 -0.00004 0.00669 -0.00168
O11 -0.00438 -0.00437 0.00139
O12 -0.00068 -0.00009 -0.00006
O13 -0.00059 0.00591 0.00118
O14 -0.00468 -0.02424 0.00195
O15 -0.00321 0.00241 -0.00205
O16 0.00847 0.01950 0.00622
O17 -0.00013 -0.00002 -0.00001
O18 -0.00011 -0.00100 0.00022
Sn1 0.06365 0.08247 -0.02711
Sn2 -0.00012 0.00028 -0.00018
Sn3 -0.00038 -0.00666 -0.00012
Sn4 -0.00060 -0.01308 0.00253
Pb1 0.00226 0.00140 0.00508
Pb2 -0.00090 0.00319 -0.00038
Pb3 0.00053 0.00200 -0.00563
Pb4 -0.00029 -0.00052 -0.00027
Pb5 -0.00011 -0.00019 -0.00135

O6 moved by -0.00437 -0.01435 0.00002; energy -94918.715193
B1 -0.00522 -0.00047 0.00330
B2 -0.00368 -0.00029 -0.00288
B3 -0.00003 -0.00092 0.00008
B4 0.00019 -0.00030 -0.00215
B5 0.00005 0.00252 0.00108
B6 -0.02546 -0.07953 0.00720
O1 0.00081 0.00061 -0.00196
O2 -0.00104 0.01380 0.00451
O3 0.00010 -0.00037 -0.00044
O4 -0.00022 0.00026 -0.00021
O5 -0.03205 0.03555 -0.00012
O6 0.11772 0.10098 -0.02950
O7 0.00041 -0.00121 -0.00010
O8 0.00008 0.00123 0.00216
O9 0.00014 -0.00193 0.00249
O10 0.00051 -0.00529 0.00297
O11 0.00412 0.00428 -0.00217
O12 0.00120 0.00065 0.00062
O13 0.00089 -0.00614 -0.00025
O14 0.00554 0.02455 -0.00383
O15 0.00367 -0.00312 0.00133
O16 -0.00831 -0.02036 -0.00794
O17 0.00011 -0.00041 0.00000
O18 0.00023 0.00031 0.00137
Sn1 -0.05731 -0.07915 0.02541
Sn2 -0.00014 0.00085 0.00006
Sn3 0.00033 0.00623 -0.00013
Sn4 0.00077 0.01459 -0.00250
Pb1 -0.00224 -0.00347 -0.00406
Pb2 0.00047 -0.00197 -0.00036
Pb3 -0.00120 -0.00239 0.00607
Pb4 -0.00100 0.00124 0.00031
Pb5 0.00055 -0.00035 -0.00037

O6 moved by 0.00278 0.00257 0.01451; energy -94918.714087
B1 0.00425 -0.00134 -0.00859
B2 0.00097 -0.00176 -0.00766
B3 0.00159 -0.00052 -0.00386
B4 -0.00141 -0.00186 -0.01010
B5 -0.00049 0.00117 0.01106
B6 -0.10137 0.04303 0.20125
O1 -0.00085 0.00277 0.00826
O2 -0.00484 -0.00765 0.00571
O3 -0.00122 0.00037 0.00292
O4 0.00003 -0.00249 0.00425
O5 -0.02221 0.00512 -0.02333
O6 0.16084 -0.05706 -0.30972
O7 0.00208 -0.00505 0.00059
O8 0.00220 0.00228 0.00834
O9 -0.00107 0.00261 -0.00960
O10 0.00302 -0.00121 -0.00608
O11 -0.00045 -0.00146 0.00573
O12 -0.00165 0.00064 0.00616
O13 -0.00295 0.00172 -0.00640
O14 -0.03215 0.01468 0.10304
O15 -0.00012 -0.00038 0.00297
O16 0.00220 0.00978 0.01113
O17 0.00049 -0.00163 0.00653
O18 -0.00233 0.00168 0.00691
Sn1 0.00077 -0.00133 0.02588
Sn2 -0.00023 -0.00026 -0.00471
Sn3 0.00096 -0.00012 0.00578
Sn4 -0.00264 -0.00145 0.00045
Pb1 -0.00745 0.01216 -0.00548
Pb2 -0.00033 0.00165 -0.00755
Pb3 0.00137 -0.00098 0.00805
Pb4 0.00247 -0.01364 -0.01284
Pb5 0.00052 0.00053 -0.00912

O6 moved by -0.00278 -0.00257 -0.01451; energy -94918.714140
B1 -0.00399 0.00140 0.01164
B2 -0.00089 0.00108 0.00817
B3 -0.00205 -0.00038 0.00348
B4 0.00195 0.00091 0.00669
B5 0.00174 -0.00149 -0.01227
B6 0.08749 -0.04202 -0.18961
O1 0.00019 -0.00236 -0.00885
O2 0.00437 0.00759 -0.00619
O3 0.00116 -0.00113 -0.00321
O4 -0.00025 0.00271 -0.00450
O5 0.02258 -0.00376 0.02052
O6 -0.14714 0.05618 0.29848
O7 -0.00202 0.00558 -0.00021
O8 -0.00159 -0.00203 -0.00549
O9 0.00028 -0.00202 0.00935
O10 -0.00259 0.00274 0.00724
O11 0.00015 0.00126 -0.00656
O12 0.00216 -0.00009 -0.00558
O13 0.00324 -0.00201 0.00730
O14 0.03159 -0.01398 -0.10111
O15 0.00060 -0.00036 -0.00361
O16 -0.00207 -0.01066 -0.01276
O17 -0.00050 0.00119 -0.00643
O18 0.00240 -0.00236 -0.00524
Sn1 -0.00016 0.00060 -0.02518
Sn2 -0.00003 0.00136 0.00454
Sn3 -0.00106 -0.00033 -0.00589
Sn4 0.00285 0.00311 -0.00049
Pb1 0.00740 -0.01401 0.00658
Pb2 -0.00007 -0.00047 0.00675
Pb3 -0.00197 0.00068 -0.00759
Pb4 -0.00371 0.01408 0.01270
Pb5 -0.00006 -0.00102 0.00729

O7 moved by 0.01500 0.00008 0.00005; energy -94918.714669
B1 -0.00036 -0.00051 -0.00096
B2 -0.00016 -0.00068 -0.00130
B3 0.12602 0.03491 0.11916
B4 -0.00093 -0.00101 0.00108
B5 -0.00244 -0.00023 -0.00089
B6 -0.00033 -0.00115 -0.00201
O1 0.00009 0.00040 0.00380
O2 -0.00006 0.00034 0.00127
O3 -0.01652 -0.00390 -0.01361
O4 0.07992 0.01924 0.05982
O5 0.00004 0.00015 0.00219
O6 -0.00048 -0.00047 0.00170
O7 -0.20062 -0.03186 -0.15565
O8 -0.00006 -0.00012 -0.00029
O9 0.00098 0.00496 0.00479
O10 0.00592 -0.00233 -0.00577
O11 0.00012 -0.00083 0.00096
O12 -0.00019 -0.00023 0.00128
O13 0.00100 -0.00002 0.00074
O14 0.01064 -0.00619 0.00002
O15 0.00118 -0.00051 0.00087
O16 -0.00031 0.00004 0.00082
O17 -0.00035 0.00157 -0.00189
O18 -0.00016 -0.00133 -0.00357
Sn1 0.00037 0.00098 -0.00242
Sn2 -0.00969 0.00790 -0.00556
Sn3 0.01455 -0.01698 -0.01269
Sn4 0.00013 0.00096 -0.00120
Pb1 -0.00848 -0.00479 0.01042
Pb2 -0.00033 0.00206 -0.00149
Pb3 0.00010 -0.00016 -0.00148
Pb4 -0.00034 0.00164 0.00369
Pb5 0.00078 -0.00192 -0.00187

O7 moved by -0.01500 -0.00008 -0.00005; energy -94918.714670
B1 0.00063 0.00058 0.00403
B2 0.00027 0.00000 0.00180
B3 -0.12642 -0.03337 -0.11270
B4 0.00149 0.00005 -0.00452
B5 0.00366 -0.00006 -0.00026
B6 -0.00137 0.00070 0.00494
O1 -0.00076 0.00002 -0.00433
O2 -0.00069 -0.00044 -0.00161
O3 0.01665 0.00287 0.01257
O4 -0.07878 -0.01839 -0.05838
O5 -0.00028 0.00129 -0.00449
O6 0.00072 -0.00006 -0.00278
O7 0.20033 0.02899 0.14859
O8 0.00067 0.00037 0.00316
O9 -0.00172 -0.00441 -0.00530
O10 -0.00548 0.00377 0.00679
O11 -0.00041 0.00067 -0.00172
O12 0.00069 0.00074 -0.00069
O13 -0.00073 -0.00023 0.00009
O14 -0.01020 0.00677 -0.00092
O15 -0.00071 -0.00020 -0.00153
O16 0.00052 -0.00077 -0.00239
O17 0.00033 -0.00202 0.00200
O18 0.00028 0.00069 0.00529
Sn1 0.00083 -0.00127 0.00335
Sn2 0.00927 -0.00682 0.00529
Sn3 -0.01541 0.01682 0.01274
Sn4 0.00010 0.00057 0.00121
Pb1 0.00821 0.00316 -0.00965
Pb2 -0.00009 -0.00084 0.00066
Pb3 -0.00038 0.00045 0.00247
Pb4 -0.00095 -0.00111 -0.00380
Pb5 -0.00028 0.00148 0.00007

O7 moved by 0.00437 0.01435 -0.00002; energy -94918.714899
B1 -0.00052 -0.00097 -0.00464
B2 -0.00126 -0.00077 -0.00616
B3 0.06863 0.10490 0.10362
B4 0.00016 -0.00100 -0.00094
B5 -0.00367 -0.00172 -0.00306
B6 0.00139 0.00048 0.01197
O1 -0.00004 0.00117 0.00568
O2 -0.00041 0.00544 0.00541
O3 -0.01102 -0.01006 0.04466
O4 0.04798 -0.01410 0.03454
O5 -0.00214 0.00491 -0.00675
O6 0.00240 0.00042 -0.00573
O7 -0.08694 -0.15196 -0.23084
O8 -0.00042 0.00092 0.00151
O9 0.00507 -0.00602 0.00460
O10 -0.00167 -0.01266 -0.00441
O11 0.00066 -0.00150 0.00322
O12 -0.00074 0.00079 0.00450
O13 0.00132 0.00110 0.00301
O14 -0.00540 0.01490 -0.00718
O15 0.00229 -0.00153 0.00362
O16 -0.00147 -0.00096 0.00292
O17 -0.00119 0.00240 -0.00213
O18 0.00224 0.00383 -0.00066
Sn1 0.00119 -0.00870 0.00327
Sn2 -0.00008 0.00902 -0.00628
Sn3 -0.01327 0.07506 0.04910
Sn4 0.00009 0.00255 -0.00429
Pb1 -0.00307 -0.00478 0.01002
Pb2 -0.00021 0.00213 -0.00369
Pb3 0.00113 0.00218 -0.00198
Pb4 -0.00040 -0.00921 0.00297
Pb5 -0.00065 -0.00627 -0.00589

O7 moved by -0.00437 -0.01435 0.00002; energy -94918.714878
B1 0.00080 0.00105 0.00778
B2 0.00138 0.00009 0.00673
B3 -0.06736 -0.10616 -0.09882
B4 0.00040 0.00006 -0.00252
B5 0.00492 0.00144 0.00190
B6 -0.00306 -0.00093 -0.00902
O1 -0.00064 -0.00078 -0.00633
O2 -0.00033 -0.00561 -0.00581
O3 0.01091 0.00861 -0.04528
O4 -0.04825 0.01367 -0.03459
O5 0.00186 -0.00354 0.00454
O6 -0.00218 -0.00098 0.00467
O7 0.08439 0.15599 0.22938
O8 0.00105 -0.00068 0.00135
O9 -0.00590 0.00669 -0.00499
O10 0.00207 0.01421 0.00567
O11 -0.00095 0.00135 -0.00401
O12 0.00125 -0.00028 -0.00395
O13 -0.00104 -0.00135 -0.00216
O14 0.00604 -0.01426 0.00623
O15 -0.00185 0.00083 -0.00431
O16 0.00169 0.00023 -0.00453
O17 0.00118 -0.00289 0.00226
O18 -0.00219 -0.00454 0.00236
Sn1 -0.00001 0.00856 -0.00231
Sn2 -0.00023 -0.00810 0.00627
Sn3 0.01432 -0.07753 -0.05247
Sn4 0.00014 -0.00104 0.00434
Pb1 0.00300 0.00305 -0.00924
Pb2 -0.00021 -0.00092 0.00289
Pb3 -0.00141 -0.00189 0.00298
Pb4 -0.00089 0.00975 -0.00314
Pb5 0.00113 0.00588 0.00412

O7 moved by 0.00278 0.00257 0.01451; energy -94918.711577
B1 -0.00131 -0.00184 -0.01250
B2 -0.00064 -0.00146 -0.01284
B3 0.14907 0.10280 0.33847
B4 -0.00177 -0.00080 0.00587
B5 -0.00761 -0.00021 -0.01184
B6 0.00051 -0.00005 0.00163
O1 -0.00007 0.00322 0.01280
O2 0.00093 0.00570 0.01043
O3 -0.01872 0.03879 0.11697
O4 0.08084 0.01694 0.02537
O5 0.00094 0.00411 -0.00212
O6 0.00073 0.00006 -0.00080
O7 -0.19812 -0.22547 -0.56315
O8 -0.00201 0.00122 -0.00244
O9 0.00587 0.00105 0.01613
O10 -0.00904 -0.00413 0.00770
O11 0.00024 -0.00346 0.00806
O12 -0.00149 0.00366 0.00967
O13 0.00376 0.00284 0.01144
O14 0.00583 -0.00595 -0.00476
O15 0.00468 -0.00279 0.00800
O16 -0.00275 -0.00036 0.00822
O17 -0.00139 0.00524 -0.00707
O18 0.00179 0.00011 -0.00938
Sn1 0.00129 -0.00621 -0.00229
Sn2 0.01048 0.01599 -0.01874
Sn3 -0.01416 0.06341 0.06575
Sn4 0.00003 0.00188 -0.00990
Pb1 -0.00494 -0.00246 0.02719
Pb2 -0.00080 0.00410 -0.00662
Pb3 0.00146 0.00408 -0.01033
Pb4 -0.00031 -0.00227 0.01275
Pb5 -0.00334 -0.01775 -0.01168

O7 moved by -0.00278 -0.00257 -0.01451; energy -94918.711756
B1 0.00160 0.00189 0.01555
B2 0.00075 0.00078 0.01328
B3 -0.12931 -0.09050 -0.30395
B4 0.00233 -0.00015 -0.00916
B5 0.00898 -0.00008 0.01062
B6 -0.00224 -0.00046 0.00111
O1 -0.00060 -0.00287 -0.01340
O2 -0.00167 -0.00580 -0.01072
O3 0.01811 -0.03822 -0.11397
O4 -0.07998 -0.01647 -0.02573
O5 -0.00117 -0.00273 -0.00002
O6 -0.00052 -0.00058 -0.00015
O7 0.17548 0.21676 0.53090
O8 0.00259 -0.00097 0.00522
O9 -0.00673 -0.00062 -0.01695
O10 0.00956 0.00566 -0.00660
O11 -0.00053 0.00330 -0.00880
O12 0.00201 -0.00306 -0.00902
O13 -0.00354 -0.00309 -0.01059
O14 -0.00508 0.00625 0.00393
O15 -0.00421 0.00206 -0.00864
O16 0.00296 -0.00037 -0.00976
O17 0.00138 -0.00566 0.00708
O18 -0.00165 -0.00075 0.01095
Sn1 -0.00010 0.00605 0.00318
Sn2 -0.01062 -0.01479 0.01871
Sn3 0.01594 -0.06919 -0.07085
Sn4 0.00019 -0.00033 0.00988
Pb1 0.00476 0.00075 -0.02624
Pb2 0.00037 -0.00285 0.00581
Pb3 -0.00175 -0.00385 0.01128
Pb4 -0.00099 0.00285 -0.01274
Pb5 0.00371 0.01703 0.00978

O8 moved by 0.01500 0.00008 0.00005; energy -94918.714435
B1 -0.00009 -0.00095 -0.00148
B2 -0.00032 -0.00107 -0.00118
B3 -0.00156 -0.00031 0.00320
B4 0.14284 0.02269 0.12241
B5 0.00040 -0.00054 -0.00299
B6 -0.00127 -0.00069 -0.00147
O1 0.01019 -0.00778 -0.00130
O2 0.00005 0.00072 0.00158
O3 0.00049 -0.00054 -0.00449
O4 -0.00082 0.00197 -0.00255
O5 0.00067 0.00046 0.00029
O6 -0.00033 0.00008 0.00149
O7 -0.00033 -0.00039 -0.00201
O8 -0.23168 -0.01713 -0.17911
O9 0.00022 -0.00066 0.00155
O10 -0.00023 0.00047 0.00196
O11 0.00021 0.00299 0.00354
O12 0.00351 -0.00070 -0.00229
O13 0.00046 0.00021 0.00248
O14 0.00047 0.00071 0.00279
O15 0.00067 -0.00146 0.00321
O16 0.00016 -0.00122 0.00283
O17 0.09078 0.01651 0.05567
O18 -0.01771 0.00052 -0.00143
Sn1 0.00065 -0.00023 -0.00132
Sn2 0.00068 0.00183 0.00432
Sn3 -0.00004 0.00171 -0.00071
Sn4 0.00007 0.00225 -0.00416
Pb1 0.00016 -0.00356 -0.00109
Pb2 0.01186 -0.01249 -0.00770
Pb3 -0.00009 -0.00017 -0.00227
Pb4 -0.00749 0.00720 -0.00400
Pb5 -0.00256 -0.01045 0.01421

O8 moved by -0.01500 -0.00008 -0.00005; energy -94918.714415
B1 0.00035 0.00100 0.00453
B2 0.00048 0.00039 0.00163
B3 0.00111 -0.00058 -0.00354
B4 -0.14414 -0.02612 -0.13520
B5 0.00084 0.00024 0.00184
B6 -0.00041 0.00022 0.00439
O1 -0.01070 0.00808 0.00071
O2 -0.00080 -0.00085 -0.00190
O3 -0.00056 -0.00025 0.00416
O4 0.00059 -0.00177 0.00229
O5 -0.00093 0.00095 -0.00251
O6 0.00056 -0.00062 -0.00254
O7 0.00039 0.00093 0.00238
O8 0.23435 0.02104 0.19162
O9 -0.00101 0.00127 -0.00185
O10 0.00068 0.00104 -0.00078
O11 -0.00058 -0.00312 -0.00420
O12 -0.00295 0.00130 0.00305
O13 -0.00016 -0.00049 -0.00163
O14 0.00014 -0.00024 -0.00373
O15 -0.00021 0.00070 -0.00381
O16 0.00006 0.00046 -0.00433
O17 -0.09249 -0.01752 -0.05737
O18 0.01780 -0.00090 0.00401
Sn1 0.00054 0.00000 0.00219
Sn2 -0.00093 -0.00070 -0.00449
Sn3 -0.00004 -0.00216 0.00057
Sn4 0.00015 -0.00066 0.00408
Pb1 -0.00024 0.00165 0.00196
Pb2 -0.01180 0.01360 0.00686
Pb3 -0.00020 0.00046 0.00321
Pb4 0.00636 -0.00666 0.00402
Pb5 0.00377 0.00932 -0.01567

O8 moved by 0.00437 0.01435 -0.00002; energy -94918.715113
B1 0.00370 0.00013 0.01095
B2 -0.00302 -0.00193 -0.00198
B3 -0.00024 -0.00094 -0.00049
B4 0.06411 0.09674 0.08225
B5 -0.00035 -0.00061 -0.00619
B6 -0.00116 -0.00099 -0.00369
O1 -0.00436 0.01489 -0.00551
O2 0.00043 0.00164 0.00244
O3 0.00122 0.00400 -0.00115
O4 -0.00150 0.00242 -0.00128
O5 0.00118 -0.00028 0.00212
O6 -0.00130 -0.00089 0.00257
O7 -0.00032 0.00096 0.00052
O8 -0.08358 -0.12407 -0.17980
O9 0.00089 -0.00111 0.00301
O10 -0.00089 0.00048 0.00371
O11 0.00357 -0.00646 0.00391
O12 -0.00215 -0.01241 -0.00266
O13 -0.00021 0.00411 0.00495
O14 0.00077 0.00122 0.00373
O15 -0.00263 0.00387 -0.00448
O16 0.00095 0.00073 -0.00612
O17 0.04530 -0.01875 0.03048
O18 -0.00589 -0.01698 0.03404
Sn1 0.00057 0.00075 -0.00331
Sn2 0.00124 -0.00944 0.00021
Sn3 0.00023 0.00147 -0.00217
Sn4 0.00046 -0.00534 0.00387
Pb1 -0.00043 -0.00572 -0.00429
Pb2 -0.00886 0.05875 0.03204
Pb3 0.00121 0.00240 -0.00196
Pb4 -0.00250 0.00735 -0.00294
Pb5 -0.00643 0.00399 0.00721

O8 moved by -0.00437 -0.01435 0.00002; energy -94918.715124
B1 -0.00344 -0.00009 -0.00789
B2 0.00313 0.00123 0.00247
B3 -0.00023 0.00002 0.00019
B4 -0.06449 -0.09649 -0.08859
B5 0.00158 0.00030 0.00495
B6 -0.00054 0.00052 0.00652
O1 0.00361 -0.01460 0.00497
O2 -0.00117 -0.00175 -0.00275
O3 -0.00121 -0.00473 0.00083
O4 0.00124 -0.00217 0.00099
O5 -0.00142 0.00166 -0.00430
O6 0.00151 0.00034 -0.00357
O7 0.00036 -0.00040 -0.00016
O8 0.08563 0.12036 0.18276
O9 -0.00166 0.00170 -0.00327
O10 0.00133 0.00103 -0.00248
O11 -0.00382 0.00620 -0.00460
O12 0.00267 0.01286 0.00321
O13 0.00049 -0.00431 -0.00402
O14 -0.00016 -0.00072 -0.00455
O15 0.00311 -0.00454 0.00380
O16 -0.00074 -0.00145 0.00457
O17 -0.04521 0.01890 -0.03049
O18 0.00605 0.01689 -0.03171
Sn1 0.00063 -0.00095 0.00413
Sn2 -0.00148 0.01054 -0.00034
Sn3 -0.00031 -0.00190 0.00201
Sn4 -0.00022 0.00679 -0.00394
Pb1 0.00037 0.00375 0.00512
Pb2 0.00761 -0.05566 -0.03065
Pb3 -0.00148 -0.00209 0.00287
Pb4 0.00127 -0.00661 0.00273
Pb5 0.00698 -0.00464 -0.00885

O8 moved by 0.00278 0.00257 0.01451; energy -94918.712146
B1 0.00182 0.00004 0.00140
B2 -0.00551 -0.00114 -0.00980
B3 -0.00187 0.00025 0.00595
B4 0.14013 0.06863 0.29257
B5 0.00007 -0.00157 -0.01343
B6 -0.00133 -0.00167 -0.01117
O1 0.00687 -0.00804 -0.00543
O2 0.00248 0.00377 0.00911
O3 0.00096 0.00056 -0.00858
O4 -0.00231 0.00500 -0.00647
O5 0.00272 -0.00190 0.00665
O6 -0.00258 -0.00039 0.00766
O7 -0.00172 0.00089 -0.00361
O8 -0.21134 -0.15098 -0.48359
O9 0.00147 -0.00244 0.00738
O10 -0.00096 0.00337 0.00873
O11 0.00239 -0.00135 0.01171
O12 -0.00416 -0.00464 0.00500
O13 0.00049 0.00496 0.01055
O14 0.00164 0.00210 0.00945
O15 0.00070 0.00270 0.00028
O16 -0.00013 -0.00033 -0.00021
O17 0.07735 0.01279 0.01681
O18 -0.00486 0.02635 0.11847
Sn1 0.00048 0.00048 -0.00875
Sn2 0.00008 -0.00251 0.00960
Sn3 -0.00079 0.00308 -0.00352
Sn4 0.00076 -0.00307 -0.00255
Pb1 -0.00333 -0.01842 -0.01129
Pb2 -0.00830 0.04811 0.04130
Pb3 0.00155 0.00318 -0.01011
Pb4 0.00900 0.01566 -0.01401
Pb5 -0.00177 -0.00347 0.02986

O8 moved by -0.00278 -0.00257 -0.01451; energy -94918.711910
B1 -0.00148 0.00005 0.00183
B2 0.00555 0.00045 0.01037
B3 0.00143 -0.00118 -0.00642
B4 -0.16187 -0.07860 -0.32928
B5 0.00115 0.00127 0.01232
B6 -0.00038 0.00122 0.01411
O1 -0.00764 0.00864 0.00479
O2 -0.00320 -0.00390 -0.00948
O3 -0.00109 -0.00134 0.00837
O4 0.00207 -0.00482 0.00631
O5 -0.00298 0.00331 -0.00890
O6 0.00281 -0.00016 -0.00872
O7 0.00181 -0.00033 0.00408
O8 0.23590 0.15798 0.52032
O9 -0.00225 0.00303 -0.00769
O10 0.00138 -0.00195 -0.00760
O11 -0.00268 0.00131 -0.01221
O12 0.00473 0.00510 -0.00439
O13 -0.00021 -0.00521 -0.00973
O14 -0.00106 -0.00156 -0.01033
O15 -0.00027 -0.00334 -0.00102
O16 0.00034 -0.00040 -0.00146
O17 -0.07833 -0.01334 -0.01644
O18 0.00513 -0.02785 -0.12028
Sn1 0.00072 -0.00071 0.00965
Sn2 -0.00035 0.00358 -0.00988
Sn3 0.00072 -0.00354 0.00334
Sn4 -0.00054 0.00449 0.00253
Pb1 0.00338 0.01679 0.01226
Pb2 0.00690 -0.04377 -0.03964
Pb3 -0.00182 -0.00284 0.01109
Pb4 -0.01036 -0.01515 0.01372
Pb5 0.00250 0.00273 -0.03164

O9 moved by 0.01500 0.00008 0.00005; energy -94918.712020
B1 -0.00178 0.00010 -0.00154
B2 -0.00240 -0.00011 -0.00246
B3 -0.00331 -0.00223 -0.00325
B4 -0.00092 -0.00111 -0.00341
B5 0.31861 0.01865 0.05652
B6 -0.00159 -0.00115 0.00402
O1 0.00038 0.00082 0.00245
O2 0.00026 -0.00179 0.00155
O3 -0.00043 0.00024 0.00202
O4 0.00140 0.00049 -0.00017
O5 -0.00077 0.00050 -0.00272
O6 0.00084 -0.00104 -0.00124
O7 0.00135 0.00559 0.00559
O8 0.00090 0.00127 0.00302
O9 -0.54659 0.01202 -0.11832
O10 0.13581 0.00381 -0.05146
O11 0.00483 0.00435 -0.00493
O12 0.00147 0.00036 0.00030
O13 0.06252 0.01153 0.07110
O14 -0.00014 -0.00088 -0.00241
O15 0.00177 -0.00043 0.00335
O16 -0.00267 -0.00278 0.00100
O17 0.00099 -0.00194 0.00259
O18 -0.00043 -0.00369 0.00111
Sn1 0.00123 -0.00019 0.00169
Sn2 0.00037 -0.00010 -0.00163
Sn3 0.02480 -0.04839 0.04870
Sn4 0.00597 -0.01057 -0.01286
Pb1 0.00327 0.00641 0.00727
Pb2 0.00048 -0.00144 -0.00097
Pb3 -0.00563 0.00678 -0.00012
Pb4 -0.00103 0.00373 -0.00162
Pb5 0.00044 0.00115 -0.00320

O9 moved by -0.01500 -0.00008 -0.00005; energy -94918.711810
B1 0.00207 -0.00003 0.00465
B2 0.00255 -0.00057 0.00300
B3 0.00284 0.00134 0.00289
B4 0.00150 0.00017 0.00003
B5 -0.36033 -0.02146 -0.06670
B6 -0.00003 0.00065 -0.00113
O1 -0.00105 -0.00043 -0.00308
O2 -0.00105 0.00170 -0.00191
O3 0.00037 -0.00100 -0.00230
O4 -0.00164 -0.00027 -0.00007
O5 0.00050 0.00086 0.00052
O6 -0.00064 0.00050 0.00020
O7 -0.00135 -0.00504 -0.00516
O8 -0.00030 -0.00104 -0.00021
O9 0.59020 -0.00675 0.12444
O10 -0.13777 -0.00249 0.05432
O11 -0.00516 -0.00457 0.00423
O12 -0.00098 0.00019 0.00030
O13 -0.06320 -0.01201 -0.07198
O14 0.00076 0.00139 0.00154
O15 -0.00131 -0.00029 -0.00405
O16 0.00291 0.00206 -0.00260
O17 -0.00101 0.00152 -0.00254
O18 0.00052 0.00301 0.00053
Sn1 -0.00006 -0.00003 -0.00089
Sn2 -0.00064 0.00122 0.00147
Sn3 -0.02288 0.04611 -0.04615
Sn4 -0.00586 0.01216 0.01294
Pb1 -0.00341 -0.00825 -0.00634
Pb2 -0.00091 0.00269 0.00017
Pb3 0.00560 -0.00647 0.00092
Pb4 -0.00023 -0.00319 0.00153
Pb5 0.00001 -0.00169 0.00141

O9 moved by 0.00437 0.01435 -0.00002; energy -94918.715315
B1 -0.00101 0.00034 0.00262
B2 -0.00549 0.00004 -0.00160
B3 0.00005 -0.00063 0.00217
B4 0.00171 0.00035 0.00025
B5 0.12297 0.08126 0.01028
B6 -0.00322 -0.00217 -0.00103
O1 0.00010 -0.00006 -0.00095
O2 -0.00069 0.00317 0.00290
O3 -0.00009 0.00005 -0.00085
O4 -0.00108 -0.00107 0.00048
O5 -0.00113 0.00833 -0.00039
O6 0.00082 0.00158 0.00111
O7 0.00490 -0.00593 0.00303
O8 -0.00044 -0.00068 -0.00046
O9 -0.15590 -0.07355 0.01150
O10 0.03479 -0.02933 -0.00538
O11 0.00725 0.00882 -0.01052
O12 0.00296 -0.00003 -0.00165
O13 0.02372 -0.02161 0.02749
O14 -0.00033 0.00266 0.00177
O15 0.00125 -0.00092 0.00032
O16 -0.00246 -0.00438 -0.00146
O17 -0.00136 0.00163 -0.00269
O18 0.00138 0.00300 0.00006
Sn1 0.00091 -0.00665 0.00015
Sn2 -0.00025 0.00061 0.00038
Sn3 -0.02833 0.04265 -0.03474
Sn4 0.00055 -0.00166 -0.00680
Pb1 0.00444 -0.00252 -0.00489
Pb2 0.00101 -0.00136 0.00270
Pb3 -0.00601 0.00232 0.00313
Pb4 -0.00089 -0.00464 0.00190
Pb5 -0.00016 0.00036 0.00118

O9 moved by -0.00437 -0.01435 0.00002; energy -94918.715326
B1 0.00129 -0.00027 0.00047
B2 0.00559 -0.00071 0.00212
B3 -0.00046 -0.00027 -0.00249
B4 -0.00115 -0.00130 -0.00363
B5 -0.12405 -0.07931 -0.01216
B6 0.00145 0.00168 0.00389
O1 -0.00077 0.00045 0.00035
O2 -0.00003 -0.00332 -0.00325
O3 0.00002 -0.00081 0.00055
O4 0.00081 0.00124 -0.00070
O5 0.00087 -0.00679 -0.00180
O6 -0.00061 -0.00214 -0.00216
O7 -0.00489 0.00643 -0.00268
O8 0.00104 0.00092 0.00328
O9 0.15589 0.07058 -0.01111
O10 -0.03367 0.03130 0.00638
O11 -0.00750 -0.00889 0.00966
O12 -0.00244 0.00057 0.00222
O13 -0.02313 0.02174 -0.02639
O14 0.00094 -0.00213 -0.00263
O15 -0.00079 0.00021 -0.00097
O16 0.00264 0.00362 -0.00012
O17 0.00134 -0.00206 0.00275
O18 -0.00125 -0.00363 0.00159
Sn1 0.00031 0.00639 0.00073
Sn2 -0.00002 0.00051 -0.00054
Sn3 0.02869 -0.04284 0.03497
Sn4 -0.00029 0.00307 0.00673
Pb1 -0.00442 0.00078 0.00574
Pb2 -0.00142 0.00256 -0.00349
Pb3 0.00579 -0.00188 -0.00236
Pb4 -0.00039 0.00515 -0.00201
Pb5 0.00061 -0.00087 -0.00298

O9 moved by 0.00278 0.00257 0.01451; energy -94918.714424
B1 -0.00056 -0.00104 -0.00657
B2 0.00443 -0.00074 -0.00300
B3 -0.00394 -0.00571 -0.01022
B4 -0.00082 -0.00204 -0.00916
B5 0.10787 0.01623 0.10557
B6 -0.00311 -0.00029 0.01183
O1 0.00010 0.00231 0.00676
O2 0.00362 -0.00638 -0.00034
O3 -0.00193 0.00179 0.00668
O4 0.00337 -0.00091 0.00469
O5 -0.00197 0.00286 -0.00848
O6 0.00159 -0.00308 -0.00951
O7 0.00602 0.00329 0.01670
O8 0.00186 0.00283 0.00806
O9 -0.22046 0.03681 -0.20615
O10 -0.00662 0.00081 -0.02441
O11 -0.00417 -0.00627 0.00978
O12 -0.00256 0.00078 0.00440
O13 0.07822 0.00861 0.04788
O14 -0.00290 0.00149 -0.00695
O15 0.00162 -0.00035 0.00484
O16 -0.00154 0.00043 0.00379
O17 0.00112 -0.00304 0.00590
O18 -0.00099 -0.00017 0.00650
Sn1 0.00154 0.00192 0.00817
Sn2 0.00036 0.00098 -0.00623
Sn3 0.04039 -0.04576 0.06523
Sn4 0.00181 -0.01195 -0.01303
Pb1 0.00372 -0.00828 0.00041
Pb2 -0.00093 0.00101 -0.00690
Pb3 -0.00451 0.00967 0.00634
Pb4 -0.00129 0.00451 -0.00397
Pb5 0.00064 -0.00035 -0.00864

O9 moved by -0.00278 -0.00257 -0.01451; energy -94918.714441
B1 0.00082 0.00110 0.00963
B2 -0.00429 0.00006 0.00349
B3 0.00344 0.00476 0.00979
B4 0.00137 0.00109 0.00575
B5 -0.11066 -0.01628 -0.10528
B6 0.00142 -0.00018 -0.00888
O1 -0.00077 -0.00191 -0.00734
O2 -0.00435 0.00622 -0.00001
O3 0.00185 -0.00252 -0.00689
O4 -0.00357 0.00111 -0.00488
O5 0.00170 -0.00148 0.00623
O6 -0.00135 0.00254 0.00846
O7 -0.00571 -0.00274 -0.01578
O8 -0.00125 -0.00258 -0.00520
O9 0.22071 -0.03367 0.20271
O10 0.00855 0.00075 0.02497
O11 0.00383 0.00606 -0.01050
O12 0.00304 -0.00023 -0.00378
O13 -0.07992 -0.00885 -0.04789
O14 0.00346 -0.00096 0.00603
O15 -0.00115 -0.00037 -0.00549
O16 0.00176 -0.00112 -0.00535
O17 -0.00113 0.00259 -0.00580
O18 0.00112 -0.00048 -0.00482
Sn1 -0.00035 -0.00210 -0.00726
Sn2 -0.00062 0.00015 0.00601
Sn3 -0.03748 0.04216 -0.06260
Sn4 -0.00160 0.01344 0.01300
Pb1 -0.00369 0.00646 0.00059
Pb2 0.00051 0.00022 0.00606
Pb3 0.00448 -0.00912 -0.00561
Pb4 -0.00001 -0.00396 0.00385
Pb5 -0.00019 -0.00018 0.00679

O10 moved by 0.01500 0.00008 0.00005; energy -94918.713307
B1 0.00066 0.00030 0.00460
B2 -0.00140 -0.00019 0.00129
B3 0.00434 0.00223 0.00772
B4 0.00228 0.00096 -0.00025
B5 0.18406 -0.01620 -0.15351
B6 -0.00261 0.00009 -0.00214
O1 -0.00048 -0.00081 -0.00306
O2 -0.00164 0.00295 0.00013
O3 0.00051 -0.00194 -0.00423
O4 -0.00354 -0.00120 -0.00172
O5 0.00055 0.00145 -0.00009
O6 -0.00068 -0.00031 0.00251
O7 0.00560 -0.00345 -0.00962
O8 -0.00014 -0.00089 0.00050
O9 0.13760 -0.00589 -0.03406
O10 -0.38447 -0.04389 0.25575
O11 0.00100 0.00176 -0.00339
O12 0.00102 0.00002 -0.00098
O13 -0.01159 -0.00618 -0.02465
O14 -0.00003 0.00135 0.00046
O15 -0.00059 -0.00037 -0.00232
O16 0.00059 -0.00055 -0.00240
O17 -0.00094 0.00055 -0.00186
O18 0.00331 0.00834 0.00317
Sn1 0.00122 -0.00287 -0.00237
Sn2 -0.00085 0.00065 0.00238
Sn3 0.06504 0.06907 -0.04321
Sn4 -0.00094 0.00565 0.00563
Pb1 0.00645 -0.00073 -0.00302
Pb2 0.00004 0.00049 0.00168
Pb3 -0.00195 -0.00633 0.00324
Pb4 -0.00244 -0.00425 0.00207
Pb5 0.00001 0.00019 0.00173

O10 moved by -0.01500 -0.00008 -0.00005; energy -94918.713320
B1 -0.00040 -0.00023 -0.00154
B2 0.00151 -0.00048 -0.00078
B3 -0.00494 -0.00321 -0.00824
B4 -0.00176 -0.00193 -0.00310
B5 -0.17395 0.01423 0.13707
B6 0.00090 -0.00058 0.00508
O1 -0.00018 0.00121 0.00249
O2 0.00089 -0.00311 -0.00048
O3 -0.00057 0.00122 0.00405
O4 0.00336 0.00141 0.00148
O5 -0.00081 -0.00008 -0.00208
O6 0.00091 -0.00028 -0.00353
O7 -0.00583 0.00417 0.01045
O8 0.00074 0.00114 0.00231
O9 -0.13595 0.00635 0.03214
O10 0.38077 0.05182 -0.24199
O11 -0.00126 -0.00189 0.00258
O12 -0.00050 0.00053 0.00157
O13 0.01132 0.00617 0.02659
O14 0.00060 -0.00082 -0.00134
O15 0.00107 -0.00034 0.00168
O16 -0.00041 -0.00019 0.00085
O17 0.00095 -0.00100 0.00193
O18 -0.00321 -0.00915 -0.00161
Sn1 -0.00004 0.00270 0.00324
Sn2 0.00060 0.00046 -0.00257
Sn3 -0.07138 -0.07447 0.04578
Sn4 0.00120 -0.00428 -0.00571
Pb1 -0.00642 -0.00083 0.00411
Pb2 -0.00046 0.00072 -0.00248
Pb3 0.00154 0.00658 -0.00218
Pb4 0.00123 0.00485 -0.00222
Pb5 0.00044 -0.00071 -0.00356

O10 moved by 0.00437 0.01435 -0.00002; energy -94918.715108
B1 -0.00007 -0.00001 0.00182
B2 -0.00034 0.00004 0.00021
B3 0.00300 -0.00022 0.00373
B4 0.00546 0.00202 -0.00456
B5 0.03167 0.07362 -0.01733
B6 -0.00017 -0.00284 0.00024
O1 -0.00014 -0.00030 -0.00060
O2 -0.00100 0.00163 0.00009
O3 -0.00012 -0.00087 -0.00105
O4 -0.00348 -0.00263 0.00085
O5 -0.00071 0.00353 -0.00456
O6 0.00000 0.00569 -0.00271
O7 -0.00113 -0.01333 -0.00478
O8 -0.00010 -0.00035 0.00390
O9 0.04244 -0.03297 -0.00476
O10 -0.15305 -0.10257 0.04680
O11 0.00018 -0.00008 -0.00067
O12 0.00028 0.00022 0.00023
O13 -0.00504 -0.02272 0.00571
O14 0.00012 0.00565 0.00016
O15 0.00018 -0.00016 -0.00035
O16 -0.00056 -0.00088 -0.00085
O17 -0.00307 0.00131 -0.00174
O18 0.00434 0.01985 0.01100
Sn1 0.00035 -0.00654 0.00045
Sn2 -0.00080 0.00196 -0.00068
Sn3 0.07883 0.08564 -0.03034
Sn4 0.00091 -0.00043 -0.00070
Pb1 0.00439 -0.00480 -0.00655
Pb2 -0.00010 0.00033 -0.00023
Pb3 0.00178 0.00105 0.00547
Pb4 -0.00377 -0.01057 0.00260
Pb5 -0.00027 -0.00026 -0.00081

O10 moved by -0.00437 -0.01435 0.00002; energy -94918.715063
B1 0.00034 0.00007 0.00117
B2 0.00050 -0.00072 0.00028
B3 -0.00346 -0.00069 -0.00413
B4 -0.00488 -0.00296 0.00104
B5 -0.03203 -0.07362 0.01823
B6 -0.00149 0.00240 0.00275
O1 -0.00051 0.00071 0.00008
O2 0.00029 -0.00183 -0.00045
O3 0.00005 0.00011 0.00083
O4 0.00322 0.00277 -0.00106
O5 0.00042 -0.00215 0.00229
O6 0.00019 -0.00618 0.00155
O7 0.00118 0.01397 0.00525
O8 0.00072 0.00062 -0.00095
O9 -0.04384 0.03309 0.00456
O10 0.16132 0.10620 -0.05171
O11 -0.00051 -0.00013 -0.00002
O12 0.00021 0.00033 0.00040
O13 0.00511 0.02274 -0.00378
O14 0.00047 -0.00515 -0.00110
O15 0.00031 -0.00055 -0.00025
O16 0.00074 0.00017 -0.00066
O17 0.00305 -0.00177 0.00187
O18 -0.00422 -0.02028 -0.00914
Sn1 0.00082 0.00632 0.00051
Sn2 0.00054 -0.00084 0.00045
Sn3 -0.08464 -0.08913 0.03272
Sn4 -0.00065 0.00172 0.00054
Pb1 -0.00408 0.00351 0.00781
Pb2 -0.00032 0.00087 -0.00065
Pb3 -0.00209 -0.00052 -0.00460
Pb4 0.00253 0.01112 -0.00274
Pb5 0.00072 -0.00023 -0.00110

O10 moved by 0.00278 0.00257 0.01451; energy -94918.714051
B1 -0.00126 -0.00064 -0.00654
B2 0.00165 -0.00046 -0.00343
B3 0.00037 -0.00352 -0.00742
B4 0.00226 -0.00076 -0.01063
B5 -0.09690 0.03514 0.20747
B6 -0.00237 0.00113 0.01218
O1 0.00049 0.00197 0.00691
O2 0.00232 -0.00501 0.00016
O3 -0.00160 0.00095 0.00503
O4 0.00114 -0.00038 0.00524
O5 -0.00031 0.00385 -0.01029
O6 0.00262 -0.00241 -0.00708
O7 -0.00564 -0.00593 0.00692
O8 0.00145 0.00264 0.00915
O9 -0.02582 0.00321 -0.02167
O10 0.15585 -0.04871 -0.31362
O11 -0.00068 -0.00208 0.00366
O12 -0.00101 0.00066 0.00322
O13 -0.02857 0.01767 0.10299
O14 -0.00207 0.00200 -0.00646
O15 0.00247 -0.00045 0.00527
O16 -0.00346 0.00041 0.00523
O17 -0.00094 -0.00142 0.00408
O18 -0.00109 0.00977 0.01274
Sn1 0.00195 -0.00057 0.00609
Sn2 -0.00034 0.00159 -0.00690
Sn3 -0.00020 -0.00085 0.02480
Sn4 0.00380 -0.01444 -0.01328
Pb1 0.00354 -0.00528 0.00563
Pb2 -0.00020 -0.00083 -0.00565
Pb3 -0.00602 0.01288 -0.00479
Pb4 -0.00183 -0.00056 -0.00107
Pb5 0.00038 0.00043 -0.00797

O10 moved by -0.00278 -0.00257 -0.01451; energy -94918.713986
B1 0.00156 0.00071 0.00964
B2 -0.00153 -0.00023 0.00395
B3 -0.00077 0.00260 0.00706
B4 -0.00170 -0.00017 0.00729
B5 0.11131 -0.03620 -0.21862
B6 0.00064 -0.00158 -0.00926
O1 -0.00116 -0.00159 -0.00753
O2 -0.00306 0.00489 -0.00050
O3 0.00153 -0.00170 -0.00530
O4 -0.00139 0.00063 -0.00540
O5 0.00009 -0.00243 0.00804
O6 -0.00240 0.00180 0.00607
O7 0.00542 0.00642 -0.00639
O8 -0.00085 -0.00241 -0.00634
O9 0.02453 -0.00262 0.02198
O10 -0.17004 0.05004 0.32664
O11 0.00036 0.00189 -0.00439
O12 0.00150 -0.00011 -0.00262
O13 0.02991 -0.01817 -0.10507
O14 0.00267 -0.00145 0.00557
O15 -0.00203 -0.00027 -0.00598
O16 0.00374 -0.00111 -0.00685
O17 0.00092 0.00100 -0.00404
O18 0.00124 -0.01028 -0.01105
Sn1 -0.00074 0.00038 -0.00526
Sn2 0.00006 -0.00044 0.00671
Sn3 0.00099 0.00103 -0.02483
Sn4 -0.00361 0.01605 0.01332
Pb1 -0.00337 0.00382 -0.00449
Pb2 -0.00023 0.00208 0.00485
Pb3 0.00579 -0.01258 0.00560
Pb4 0.00055 0.00101 0.00101
Pb5 0.00007 -0.00097 0.00618

O11 moved by 0.01500 0.00008 0.00005; energy -94918.712131
B1 0.00037 -0.00182 0.00194
B2 0.34470 0.05108 0.02381
B3 -0.00137 -0.00046 -0.00055
B4 -0.00240 -0.00113 -0.00296
B5 -0.00301 0.00022 -0.00334
B6 -0.00246 0.00010 0.00010
O1 -0.00039 -0.00074 -0.00102
O2 0.07509 0.02271 0.06399
O3 -0.00023 -0.00277 -0.00111
O4 0.00068 -0.00107 0.00102
O5 0.00122 -0.00030 0.00179
O6 -0.00330 -0.00370 0.00044
O7 0.00029 0.00105 0.00043
O8 0.00072 0.00385 0.00334
O9 0.00462 0.00653 -0.00636
O10 0.00136 0.00075 -0.00017
O11 -0.54664 -0.07460 -0.02793
O12 0.11422 0.01568 -0.06393
O13 0.00051 -0.00100 0.00324
O14 0.00100 0.00046 0.00090
O15 -0.00033 -0.00054 -0.00081
O16 0.00161 0.00036 -0.00074
O17 0.00105 0.00015 -0.00106
O18 0.00025 -0.00027 0.00161
Sn1 0.00617 -0.00988 -0.01329
Sn2 0.00053 0.00289 -0.00035
Sn3 0.00116 -0.00286 0.00173
Sn4 -0.00030 -0.00032 -0.00020
Pb1 0.00019 0.00063 -0.00027
Pb2 0.00055 -0.02375 0.01956
Pb3 0.00096 0.01029 -0.00610
Pb4 -0.00019 -0.00046 -0.00046
Pb5 0.00341 0.00892 0.00672

O11 moved by -0.01500 -0.00008 -0.00005; energy -94918.712355
B1 -0.00015 0.00190 0.00115
B2 -0.30315 -0.04356 -0.02039
B3 0.00090 -0.00046 0.00017
B4 0.00296 0.00017 -0.00044
B5 0.00419 -0.00051 0.00214
B6 0.00073 -0.00056 0.00279
O1 -0.00028 0.00114 0.00042
O2 -0.07458 -0.02229 -0.06269
O3 0.00018 0.00202 0.00083
O4 -0.00091 0.00126 -0.00123
O5 -0.00146 0.00169 -0.00397
O6 0.00351 0.00314 -0.00148
O7 -0.00022 -0.00048 -0.00002
O8 -0.00007 -0.00360 -0.00050
O9 -0.00537 -0.00586 0.00600
O10 -0.00090 0.00072 0.00134
O11 0.50246 0.06470 0.02511
O12 -0.11161 -0.01452 0.06263
O13 -0.00017 0.00073 -0.00238
O14 -0.00039 0.00005 -0.00176
O15 0.00080 -0.00013 0.00014
O16 -0.00140 -0.00112 -0.00081
O17 -0.00107 -0.00062 0.00115
O18 -0.00015 -0.00039 0.00005
Sn1 -0.00485 0.00963 0.01407
Sn2 -0.00077 -0.00178 0.00018
Sn3 -0.00122 0.00239 -0.00188
Sn4 0.00056 0.00181 0.00024
Pb1 -0.00021 -0.00244 0.00116
Pb2 -0.00176 0.02561 -0.02134
Pb3 -0.00167 -0.01024 0.00754
Pb4 -0.00108 0.00099 0.00035
Pb5 -0.00283 -0.00940 -0.00857

O11 moved by 0.00437 0.01435 -0.00002; energy -94918.714961
B1 -0.00107 -0.00314 -0.00318
B2 0.14812 0.09823 -0.00276
B3 0.00105 0.00058 0.00262
B4 0.00122 -0.00032 0.00186
B5 -0.00467 0.00098 -0.00193
B6 -0.00093 0.00018 0.00335
O1 -0.00071 0.00281 0.00315
O2 0.03969 -0.01698 0.03347
O3 0.00135 0.00144 -0.00142
O4 -0.00179 0.00211 -0.00288
O5 0.00069 -0.00073 -0.00107
O6 -0.00314 -0.00488 -0.00052
O7 -0.00059 -0.00072 -0.00273
O8 0.00340 -0.00601 0.00136
O9 0.00532 0.00964 -0.01019
O10 0.00230 0.00023 -0.00183
O11 -0.22164 -0.10172 0.03508
O12 0.04388 -0.02271 -0.01813
O13 0.00035 0.00378 0.00297
O14 0.00054 -0.00024 -0.00169
O15 -0.00092 0.00575 0.00132
O16 0.00113 0.00297 0.00090
O17 -0.00149 -0.00177 0.00038
O18 0.00005 -0.00026 -0.00077
Sn1 0.00109 -0.00400 -0.00831
Sn2 -0.00092 -0.00449 -0.00004
Sn3 0.00157 -0.00264 0.00461
Sn4 -0.00002 -0.00674 -0.00001
Pb1 -0.00038 0.00007 0.00326
Pb2 -0.01611 0.03210 -0.02679
Pb3 -0.00100 0.01268 -0.00586
Pb4 -0.00083 0.00060 0.00179
Pb5 0.00447 0.00317 -0.00604

O11 moved by -0.00437 -0.01435 0.00002; energy -94918.714960
B1 0.00141 0.00325 0.00633
B2 -0.14117 -0.10018 0.00370
B3 -0.00150 -0.00151 -0.00302
B4 -0.00070 -0.00064 -0.00528
B5 0.00588 -0.00130 0.00072
B6 -0.00077 -0.00065 -0.00047
O1 0.00004 -0.00245 -0.00379
O2 -0.04049 0.01629 -0.03380
O3 -0.00144 -0.00222 0.00115
O4 0.00155 -0.00192 0.00267
O5 -0.00095 0.00215 -0.00114
O6 0.00340 0.00437 -0.00051
O7 0.00066 0.00127 0.00315
O8 -0.00273 0.00627 0.00150
O9 -0.00609 -0.00908 0.00993
O10 -0.00187 0.00125 0.00304
O11 0.21573 0.10438 -0.03658
O12 -0.04368 0.02254 0.01880
O13 -0.00008 -0.00403 -0.00205
O14 0.00005 0.00075 0.00082
O15 0.00139 -0.00657 -0.00202
O16 -0.00094 -0.00374 -0.00244
O17 0.00150 0.00135 -0.00032
O18 0.00006 -0.00040 0.00245
Sn1 0.00007 0.00387 0.00924
Sn2 0.00065 0.00564 -0.00011
Sn3 -0.00165 0.00221 -0.00480
Sn4 0.00023 0.00830 0.00001
Pb1 0.00035 -0.00190 -0.00238
Pb2 0.01525 -0.03074 0.02534
Pb3 0.00031 -0.01272 0.00750
Pb4 -0.00044 -0.00007 -0.00190
Pb5 -0.00403 -0.00380 0.00426

O11 moved by 0.00278 0.00257 0.01451; energy -94918.714759
B1 -0.00264 0.00032 0.01123
B2 0.07933 0.02040 0.09404
B3 -0.00155 -0.00270 -0.00768
B4 -0.00323 -0.00364 -0.01105
B5 0.00453 -0.00099 -0.00384
B6 -0.00047 -0.00102 -0.00718
O1 -0.00286 0.00033 -0.00667
O2 0.07473 0.01864 0.02832
O3 -0.00150 -0.00065 0.00449
O4 0.00199 -0.00292 0.00555
O5 0.00018 0.00070 0.00419
O6 -0.00223 0.00064 0.00565
O7 0.00121 0.00348 0.00730
O8 0.00452 0.00272 0.01221
O9 -0.00311 -0.00602 0.00976
O10 -0.00216 0.00121 0.00453
O11 -0.13423 0.01528 -0.17177
O12 -0.03038 -0.00519 -0.01306
O13 0.00320 -0.00580 0.00023
O14 0.00073 0.00231 0.00692
O15 -0.00182 0.00101 -0.00711
O16 0.00263 -0.00273 -0.01097
O17 0.00208 -0.00196 0.00516
O18 -0.00151 0.00138 0.00816
Sn1 0.00150 -0.01185 -0.01105
Sn2 -0.00005 0.00583 -0.00205
Sn3 -0.00102 0.00047 -0.00661
Sn4 0.00140 0.00260 0.00798
Pb1 0.00050 -0.00107 -0.00759
Pb2 0.01584 -0.02610 0.04071
Pb3 -0.00963 0.00203 0.02025
Pb4 -0.00034 0.00015 -0.00698
Pb5 0.00435 -0.00686 -0.00308

O11 moved by -0.00278 -0.00257 -0.01451; energy -94918.714762
B1 0.00290 -0.00024 -0.00819
B2 -0.07825 -0.02114 -0.09509
B3 0.00110 0.00178 0.00733
B4 0.00385 0.00271 0.00769
B5 -0.00334 0.00070 0.00267
B6 -0.00118 0.00056 0.01010
O1 0.00223 0.00004 0.00609
O2 -0.07396 -0.01855 -0.02839
O3 0.00142 -0.00009 -0.00478
O4 -0.00224 0.00313 -0.00580
O5 -0.00045 0.00070 -0.00642
O6 0.00243 -0.00120 -0.00661
O7 -0.00114 -0.00295 -0.00693
O8 -0.00406 -0.00247 -0.00965
O9 0.00237 0.00667 -0.01009
O10 0.00261 0.00026 -0.00337
O11 0.13426 -0.01684 0.17305
O12 0.03007 0.00564 0.01433
O13 -0.00294 0.00558 0.00065
O14 -0.00014 -0.00181 -0.00780
O15 0.00230 -0.00170 0.00648
O16 -0.00245 0.00197 0.00941
O17 -0.00212 0.00154 -0.00511
O18 0.00163 -0.00206 -0.00656
Sn1 -0.00033 0.01168 0.01198
Sn2 -0.00021 -0.00474 0.00191
Sn3 0.00095 -0.00093 0.00648
Sn4 -0.00116 -0.00111 -0.00803
Pb1 -0.00054 -0.00073 0.00852
Pb2 -0.01750 0.02925 -0.04310
Pb3 0.00880 -0.00232 -0.01885
Pb4 -0.00094 0.00038 0.00691
Pb5 -0.00396 0.00628 0.00117

O12 moved by 0.01500 0.00008 0.00005; energy -94918.713915
B1 -0.00099 -0.00036 -0.00134
B2 0.14685 -0.00032 -0.12812
B3 0.00120 0.00063 0.00170
B4 0.00342 0.00060 0.00384
B5 -0.00087 0.00029 0.00034
B6 -0.00081 -0.00001 0.00452
O1 -0.00178 0.00292 0.00101
O2 -0.01742 -0.00075 -0.00765
O3 0.00347 0.00609 0.00102
O4 -0.00125 0.00112 -0.00184
O5 -0.00028 0.00055 -0.00284
O6 0.00004 -0.00123 -0.00229
O7 -0.00040 -0.00062 -0.00131
O8 0.00363 -0.00358 -0.00330
O9 0.00082 0.00272 -0.00367
O10 0.00098 0.00054 -0.00080
O11 0.11179 0.01074 -0.05428
O12 -0.30227 -0.06633 0.21296
O13 -0.00126 0.00307 0.00082
O14 0.00020 -0.00063 -0.00305
O15 0.00079 0.00053 0.00073
O16 -0.00038 -0.00076 0.00229
O17 -0.00231 -0.00241 -0.00152
O18 0.00019 -0.00105 -0.00256
Sn1 0.00040 0.00315 0.00434
Sn2 0.00037 -0.00444 0.00047
Sn3 0.00032 -0.00071 0.00220
Sn4 0.00035 -0.00179 -0.00214
Pb1 -0.00025 -0.00044 0.00316
Pb2 0.05353 0.05535 -0.02790
Pb3 -0.00425 -0.00718 0.00612
Pb4 -0.00099 0.00054 0.00259
Pb5 0.00716 0.00378 -0.00352

O12 moved by -0.01500 -0.00008 -0.00005; energy -94918.713906
B1 0.00124 0.00043 0.00437
B2 -0.15052 -0.00027 0.13978
B3 -0.00159 -0.00154 -0.00210
B4 -0.00273 -0.00151 -0.00708
B5 0.00211 -0.00059 -0.00150
B6 -0.00086 -0.00046 -0.00158
O1 0.00113 -0.00250 -0.00160
O2 0.01690 0.00035 0.00590
O3 -0.00348 -0.00663 -0.00118
O4 0.00098 -0.00091 0.00160
O5 0.00000 0.00085 0.00057
O6 0.00022 0.00069 0.00123
O7 0.00046 0.00116 0.00173
O8 -0.00286 0.00362 0.00589
O9 -0.00162 -0.00216 0.00341
O10 -0.00055 0.00093 0.00199
O11 -0.11403 -0.01147 0.05564
O12 0.30326 0.06448 -0.22229
O13 0.00152 -0.00325 0.00005
O14 0.00039 0.00113 0.00213
O15 -0.00031 -0.00121 -0.00143
O16 0.00057 0.00006 -0.00385
O17 0.00220 0.00195 0.00157
O18 -0.00010 0.00037 0.00414
Sn1 0.00073 -0.00319 -0.00331
Sn2 -0.00070 0.00543 -0.00059
Sn3 -0.00040 0.00029 -0.00236
Sn4 -0.00011 0.00326 0.00213
Pb1 0.00021 -0.00138 -0.00223
Pb2 -0.04922 -0.05089 0.02546
Pb3 0.00412 0.00747 -0.00525
Pb4 -0.00029 0.00001 -0.00266
Pb5 -0.00667 -0.00454 0.00143

O12 moved by 0.00437 0.01435 -0.00002; energy -94918.715125
B1 0.00087 -0.00209 0.00117
B2 0.04516 0.07577 -0.03826
B3 0.00570 0.00068 -0.00350
B4 0.00371 -0.00135 0.00042
B5 0.00019 0.00014 -0.00089
B6 -0.00118 -0.00026 0.00168
O1 -0.00261 0.00587 -0.00018
O2 -0.00528 -0.02188 0.01301
O3 0.00563 0.01846 0.01053
O4 -0.00391 0.00268 -0.00174
O5 0.00011 0.00086 -0.00072
O6 -0.00066 -0.00070 -0.00055
O7 -0.00058 0.00067 0.00296
O8 0.00038 -0.01332 -0.00243
O9 0.00005 0.00071 -0.00068
O10 0.00021 0.00070 0.00058
O11 0.04762 -0.02356 -0.01972
O12 -0.15251 -0.10092 0.05721
O13 -0.00020 0.00083 0.00073
O14 0.00067 -0.00046 -0.00076
O15 0.00005 0.00387 -0.00394
O16 -0.00004 0.00380 -0.00247
O17 -0.00329 -0.00425 0.00210
O18 -0.00078 -0.00024 0.00061
Sn1 0.00150 -0.00192 -0.00073
Sn2 -0.00199 -0.01123 -0.00052
Sn3 0.00011 -0.00066 0.00000
Sn4 -0.00046 -0.00411 0.00116
Pb1 -0.00048 -0.00082 0.00017
Pb2 0.05699 0.06010 -0.01585
Pb3 -0.00029 -0.00025 0.00576
Pb4 -0.00128 0.00236 -0.00048
Pb5 0.00658 0.01051 -0.00470

O12 moved by -0.00437 -0.01435 0.00002; energy -94918.715125
B1 -0.00060 0.00210 0.00179
B2 -0.04402 -0.07594 0.03711
B3 -0.00617 -0.00159 0.00324
B4 -0.00313 0.00041 -0.00375
B5 0.00101 -0.00043 -0.00024
B6 -0.00051 -0.00020 0.00132
O1 0.00198 -0.00549 -0.00033
O2 0.00460 0.02139 -0.01442
O3 -0.00574 -0.01944 -0.01099
O4 0.00366 -0.00246 0.00145
O5 -0.00038 0.00054 -0.00157
O6 0.00092 0.00013 -0.00056
O7 0.00063 -0.00017 -0.00268
O8 0.00024 0.01346 0.00518
O9 -0.00082 -0.00007 0.00033
O10 0.00025 0.00077 0.00056
O11 -0.04763 0.02403 0.01902
O12 0.14887 0.10075 -0.05196
O13 0.00045 -0.00100 0.00015
O14 -0.00009 0.00096 -0.00020
O15 0.00046 -0.00455 0.00335
O16 0.00027 -0.00455 0.00100
O17 0.00328 0.00389 -0.00206
O18 0.00090 -0.00042 0.00098
Sn1 -0.00034 0.00192 0.00177
Sn2 0.00170 0.01234 0.00038
Sn3 -0.00018 0.00024 -0.00009
Sn4 0.00069 0.00561 -0.00125
Pb1 0.00045 -0.00103 0.00083
Pb2 -0.05416 -0.05741 0.01378
Pb3 0.00003 0.00033 -0.00467
Pb4 0.00000 -0.00183 0.00045
Pb5 -0.00661 -0.01232 0.00206

O12 moved by 0.00278 0.00257 0.01451; energy -94918.713496
B1 -0.00132 0.00239 0.01278
B2 -0.10722 0.01862 0.27182
B3 0.00190 -0.00245 -0.00952
B4 0.00306 -0.00254 -0.00939
B5 0.00158 -0.00057 -0.00455
B6 -0.00251 -0.00056 -0.00726
O1 -0.00365 0.00158 -0.00718
O2 -0.01468 0.01735 0.11599
O3 -0.00007 0.00888 0.01167
O4 -0.00003 -0.00148 0.00461
O5 0.00189 0.00012 0.00585
O6 -0.00384 0.00033 0.00571
O7 0.00078 0.00425 0.00898
O8 -0.00177 -0.00490 0.00569
O9 -0.00014 -0.00124 0.00371
O10 -0.00093 0.00100 0.00351
O11 -0.03760 -0.00285 -0.01346
O12 0.15316 -0.03538 -0.39588
O13 0.00301 -0.00505 0.00105
O14 0.00155 0.00182 0.00705
O15 -0.00047 0.00319 -0.00942
O16 0.00234 -0.00286 -0.00805
O17 0.00025 -0.00048 0.00702
O18 -0.00205 0.00049 0.00652
Sn1 0.00495 -0.01623 -0.01551
Sn2 -0.00188 -0.00006 -0.00017
Sn3 0.00004 -0.00196 -0.00497
Sn4 0.00143 -0.00021 0.00591
Pb1 0.00047 -0.00002 -0.00751
Pb2 0.00576 0.00309 0.02265
Pb3 -0.00639 0.01349 -0.00569
Pb4 -0.00121 0.00133 -0.00796
Pb5 0.00357 0.00089 0.00601

O12 moved by -0.00278 -0.00257 -0.01451; energy -94918.713561
B1 0.00162 -0.00232 -0.00970
B2 0.09227 -0.02018 -0.25401
B3 -0.00234 0.00151 0.00909
B4 -0.00258 0.00159 0.00597
B5 -0.00036 0.00028 0.00338
B6 0.00078 0.00009 0.01013
O1 0.00299 -0.00123 0.00659
O2 0.01338 -0.01722 -0.11295
O3 -0.00006 -0.00975 -0.01197
O4 -0.00020 0.00166 -0.00480
O5 -0.00211 0.00128 -0.00800
O6 0.00399 -0.00090 -0.00671
O7 -0.00070 -0.00368 -0.00854
O8 0.00251 0.00517 -0.00288
O9 -0.00062 0.00187 -0.00403
O10 0.00137 0.00047 -0.00234
O11 0.03763 0.00272 0.01202
O12 -0.13650 0.03782 0.37712
O13 -0.00271 0.00478 -0.00020
O14 -0.00094 -0.00130 -0.00790
O15 0.00089 -0.00393 0.00877
O16 -0.00212 0.00219 0.00645
O17 -0.00026 -0.00003 -0.00706
O18 0.00217 -0.00115 -0.00485
Sn1 -0.00371 0.01590 0.01632
Sn2 0.00158 0.00130 -0.00002
Sn3 -0.00011 0.00148 0.00479
Sn4 -0.00122 0.00171 -0.00586
Pb1 -0.00049 -0.00178 0.00838
Pb2 -0.00674 -0.00228 -0.02372
Pb3 0.00601 -0.01318 0.00680
Pb4 -0.00004 -0.00083 0.00785
Pb5 -0.00334 -0.00208 -0.00816

O13 moved by 0.01500 0.00008 0.00005; energy -94918.714875
B1 -0.00263 0.00179 0.00069
B2 -0.00067 -0.00258 -0.00578
B3 -0.00114 -0.00138 -0.00180
B4 0.00030 -0.00080 -0.00229
B5 0.09927 0.00085 0.08893
B6 -0.00112 -0.00014 0.00500
O1 0.00027 -0.00033 -0.00035
O2 0.01064 -0.00964 0.00485
O3 -0.00021 0.00018 0.00109
O4 0.00057 0.00005 0.00027
O5 -0.00079 0.00093 -0.00393
O6 -0.00022 -0.00091 -0.00352
O7 0.00089 0.00128 0.00370
O8 0.00062 -0.00029 0.00186
O9 0.06295 0.00581 0.06962
O10 -0.01108 -0.00129 -0.02693
O11 0.00019 0.00010 0.00263
O12 -0.00112 0.00037 0.00346
O13 -0.17344 0.02828 -0.11423
O14 -0.00039 0.00032 -0.00268
O15 -0.00037 0.00516 0.00331
O16 0.00589 -0.00182 -0.00520
O17 0.00017 -0.00076 0.00096
O18 -0.00004 -0.00073 0.00113
Sn1 0.00098 0.00339 0.00322
Sn2 -0.00006 0.00060 -0.00079
Sn3 -0.01032 0.00550 -0.00552
Sn4 0.02126 -0.02849 -0.01565
Pb1 0.00137 -0.00240 0.00058
Pb2 -0.00025 0.00293 -0.00260
Pb3 -0.00114 -0.00665 0.00298
Pb4 -0.00078 0.00153 -0.00045
Pb5 0.00034 -0.00086 -0.00254

O13 moved by -0.01500 -0.00008 -0.00005; energy -94918.714862
B1 0.00292 -0.00173 0.00242
B2 0.00078 0.00193 0.00635
B3 0.00068 0.00047 0.00145
B4 0.00024 -0.00014 -0.00108
B5 -0.09941 -0.00070 -0.08719
B6 -0.00058 -0.00033 -0.00216
O1 -0.00095 0.00071 -0.00030
O2 -0.01155 0.00967 -0.00525
O3 0.00015 -0.00094 -0.00139
O4 -0.00082 0.00015 -0.00052
O5 0.00053 0.00047 0.00176
O6 0.00044 0.00038 0.00255
O7 -0.00080 -0.00072 -0.00328
O8 -0.00002 0.00056 0.00097
O9 -0.06285 -0.00496 -0.06821
O10 0.01187 0.00262 0.02745
O11 -0.00048 -0.00022 -0.00347
O12 0.00165 0.00018 -0.00291
O13 0.17544 -0.02959 0.11183
O14 0.00099 0.00018 0.00183
O15 0.00081 -0.00594 -0.00420
O16 -0.00566 0.00101 0.00348
O17 -0.00017 0.00034 -0.00091
O18 0.00016 0.00005 0.00050
Sn1 0.00020 -0.00365 -0.00237
Sn2 -0.00020 0.00053 0.00065
Sn3 0.01009 -0.00600 0.00539
Sn4 -0.02176 0.03004 0.01549
Pb1 -0.00136 0.00065 0.00035
Pb2 -0.00017 -0.00177 0.00184
Pb3 0.00020 0.00743 -0.00220
Pb4 -0.00049 -0.00101 0.00035
Pb5 0.00011 0.00033 0.00076

O13 moved by 0.00437 0.01435 -0.00002; energy -94918.715312
B1 -0.00575 0.00043 -0.00082
B2 0.00135 0.00007 0.00919
B3 -0.00081 -0.00187 -0.00386
B4 -0.00132 -0.00099 -0.00592
B5 0.02875 0.07801 0.03802
B6 -0.00014 0.00019 0.00085
O1 0.00130 0.00082 0.00221
O2 -0.00574 0.01514 -0.00577
O3 -0.00094 -0.00022 0.00205
O4 0.00084 -0.00043 0.00216
O5 -0.00220 0.00387 -0.00233
O6 0.00128 0.00515 -0.00075
O7 0.00036 0.00175 0.00386
O8 0.00069 0.00409 0.00572
O9 0.02894 -0.02343 0.03061
O10 -0.00889 -0.02089 0.01453
O11 -0.00090 0.00410 -0.00568
O12 0.00288 0.00027 -0.00422
O13 -0.02194 -0.11355 -0.13014
O14 -0.00027 0.00041 0.00005
O15 0.00679 -0.00479 0.00451
O16 0.00069 -0.01384 -0.00658
O17 0.00088 -0.00136 0.00263
O18 -0.00077 -0.00066 0.00381
Sn1 0.00233 -0.01032 0.00209
Sn2 -0.00003 0.00067 -0.00321
Sn3 -0.00190 0.00314 -0.00346
Sn4 -0.02265 0.08408 0.04825
Pb1 0.00004 -0.00332 -0.00271
Pb2 0.00013 -0.00690 -0.00026
Pb3 -0.00353 -0.00315 0.01015
Pb4 -0.00056 0.00172 -0.00262
Pb5 0.00107 0.00177 -0.00236

O13 moved by -0.00437 -0.01435 0.00002; energy -94918.715295
B1 0.00605 -0.00038 0.00392
B2 -0.00122 -0.00075 -0.00863
B3 0.00037 0.00098 0.00356
B4 0.00188 0.00005 0.00260
B5 -0.02841 -0.07914 -0.04060
B6 -0.00153 -0.00066 0.00195
O1 -0.00197 -0.00044 -0.00284
O2 0.00506 -0.01517 0.00539
O3 0.00089 -0.00054 -0.00238
O4 -0.00110 0.00063 -0.00243
O5 0.00196 -0.00251 0.00018
O6 -0.00115 -0.00571 -0.00020
O7 -0.00030 -0.00122 -0.00353
O8 -0.00009 -0.00389 -0.00296
O9 -0.03008 0.02361 -0.03114
O10 0.00941 0.02207 -0.01411
O11 0.00057 -0.00428 0.00492
O12 -0.00238 0.00026 0.00479
O13 0.02186 0.11742 0.13663
O14 0.00089 0.00009 -0.00087
O15 -0.00639 0.00408 -0.00528
O16 -0.00050 0.01321 0.00505
O17 -0.00090 0.00094 -0.00260
O18 0.00089 -0.00003 -0.00222
Sn1 -0.00122 0.01006 -0.00127
Sn2 -0.00024 0.00044 0.00309
Sn3 0.00179 -0.00380 0.00345
Sn4 0.02456 -0.08520 -0.05150
Pb1 -0.00006 0.00163 0.00365
Pb2 -0.00055 0.00818 -0.00047
Pb3 0.00325 0.00354 -0.00931
Pb4 -0.00070 -0.00121 0.00255
Pb5 -0.00062 -0.00229 0.00059

O13 moved by 0.00278 0.00257 0.01451; energy -94918.711692
B1 -0.00976 0.00148 -0.01063
B2 0.00188 0.00051 -0.00042
B3 -0.00157 -0.00480 -0.01219
B4 -0.00061 -0.00216 -0.01298
B5 0.10812 0.03614 0.34897
B6 -0.00121 -0.00016 0.00935
O1 0.00303 0.00234 0.01140
O2 0.00320 -0.00544 -0.00266
O3 -0.00263 0.00140 0.00779
O4 0.00280 -0.00143 0.00726
O5 -0.00303 0.00503 -0.00896
O6 0.00066 0.00122 -0.00806
O7 0.00046 0.00322 0.01188
O8 0.00236 0.00476 0.01137
O9 0.08319 0.00309 0.04840
O10 -0.02862 0.00939 0.10755
O11 0.00248 0.00243 -0.00193
O12 0.00090 0.00048 0.00048
O13 -0.14323 -0.11920 -0.57746
O14 -0.00209 0.00205 -0.00431
O15 0.00624 0.00434 0.01601
O16 -0.00795 -0.00428 0.00625
O17 0.00084 -0.00374 0.00797
O18 -0.00236 0.00239 0.01061
Sn1 0.00113 -0.00304 0.01027
Sn2 0.00000 0.00025 -0.00984
Sn3 0.00784 0.01800 -0.01793
Sn4 -0.01678 0.06100 0.05876
Pb1 -0.00165 -0.01624 -0.00849
Pb2 0.00024 -0.00509 -0.00590
Pb3 -0.00378 -0.00144 0.02485
Pb4 -0.00132 0.00400 -0.00603
Pb5 0.00121 0.00347 -0.01140

O13 moved by -0.00278 -0.00257 -0.01451; energy -94918.711885
B1 0.01018 -0.00145 0.01362
B2 -0.00180 -0.00125 0.00076
B3 0.00112 0.00384 0.01172
B4 0.00114 0.00119 0.00948
B5 -0.09207 -0.03308 -0.31039
B6 -0.00050 -0.00031 -0.00630
O1 -0.00376 -0.00192 -0.01198
O2 -0.00376 0.00507 0.00239
O3 0.00255 -0.00214 -0.00801
O4 -0.00302 0.00162 -0.00743
O5 0.00275 -0.00360 0.00664
O6 -0.00040 -0.00175 0.00690
O7 -0.00042 -0.00266 -0.01139
O8 -0.00174 -0.00445 -0.00844
O9 -0.08227 -0.00248 -0.04807
O10 0.02816 -0.00770 -0.10349
O11 -0.00277 -0.00253 0.00122
O12 -0.00041 0.00009 0.00020
O13 0.12573 0.12031 0.53902
O14 0.00266 -0.00153 0.00335
O15 -0.00584 -0.00534 -0.01712
O16 0.00824 0.00355 -0.00789
O17 -0.00084 0.00329 -0.00785
O18 0.00245 -0.00304 -0.00886
Sn1 0.00005 0.00290 -0.00923
Sn2 -0.00027 0.00090 0.00961
Sn3 -0.00777 -0.01836 0.01773
Sn4 0.01893 -0.06400 -0.06215
Pb1 0.00157 0.01422 0.00931
Pb2 -0.00065 0.00630 0.00503
Pb3 0.00346 0.00176 -0.02382
Pb4 0.00005 -0.00341 0.00589
Pb5 -0.00075 -0.00404 0.00954

O14 moved by 0.01500 0.00008 0.00005; energy -94918.714847
B1 -0.00038 -0.00010 0.00082
B2 -0.00099 -0.00084 -0.00156
B3 -0.00115 -0.00400 -0.00553
B4 0.00178 -0.00057 -0.00312
B5 0.00108 0.00031 0.00301
B6 0.09608 -0.00576 0.08537
O1 -0.00005 -0.00009 0.00051
O2 0.00058 0.00114 0.00350
O3 -0.00144 -0.00017 0.00293
O4 0.00095 0.00049 0.00260
O5 0.06612 -0.00298 0.07128
O6 -0.01114 -0.00236 -0.03014
O7 0.01053 -0.00890 0.00543
O8 0.00048 0.00059 0.00278
O9 -0.00084 -0.00021 -0.00330
O10 -0.00008 0.00065 -0.00184
O11 0.00055 -0.00005 -0.00002
O12 0.00013 0.00070 0.00158
O13 -0.00055 -0.00051 -0.00184
O14 -0.17796 0.04190 -0.12279
O15 0.00095 -0.00116 0.00065
O16 -0.00008 -0.00099 -0.00068
O17 -0.00064 0.00324 0.00172
O18 0.00414 -0.00050 -0.00035
Sn1 -0.01064 0.00474 -0.00612
Sn2 -0.00012 0.00242 -0.00404
Sn3 -0.00025 0.00316 0.00345
Sn4 0.00032 0.00264 -0.00008
Pb1 0.00980 -0.01505 0.00518
Pb2 -0.00003 0.00031 -0.00129
Pb3 0.00150 -0.00106 0.00064
Pb4 0.01128 -0.01618 -0.00635
Pb5 0.00006 -0.00085 -0.00239

O14 moved by -0.01500 -0.00008 -0.00005; energy -94918.714851
B1 0.00068 0.00016 0.00222
B2 0.00111 0.00015 0.00203
B3 0.00072 0.00304 0.00510
B4 -0.00121 -0.00039 -0.00036
B5 0.00015 -0.00061 -0.00411
B6 -0.09629 0.00502 -0.08466
O1 -0.00061 0.00046 -0.00108
O2 -0.00135 -0.00129 -0.00387
O3 0.00134 -0.00059 -0.00315
O4 -0.00119 -0.00035 -0.00271
O5 -0.06716 0.00444 -0.07525
O6 0.01093 0.00194 0.02982
O7 -0.01031 0.00927 -0.00497
O8 0.00014 -0.00033 0.00012
O9 0.00006 0.00081 0.00295
O10 0.00051 0.00078 0.00295
O11 -0.00085 -0.00012 -0.00071
O12 0.00037 -0.00015 -0.00096
O13 0.00082 0.00028 0.00267
O14 0.17605 -0.04019 0.12453
O15 -0.00049 0.00044 -0.00130
O16 0.00030 0.00029 -0.00086
O17 0.00058 -0.00365 -0.00151
O18 -0.00398 -0.00007 0.00221
Sn1 0.01199 -0.00485 0.00693
Sn2 -0.00016 -0.00125 0.00376
Sn3 0.00017 -0.00355 -0.00356
Sn4 -0.00011 -0.00111 0.00009
Pb1 -0.00826 0.01224 -0.00396
Pb2 -0.00039 0.00089 0.00045
Pb3 -0.00184 0.00127 0.00027
Pb4 -0.01214 0.01666 0.00639
Pb5 0.00039 0.00034 0.00052

O14 moved by 0.00437 0.01435 -0.00002; energy -94918.715518
B1 -0.00072 -0.00013 -0.00206
B2 -0.00026 -0.00100 -0.00317
B3 0.00116 0.00094 0.00911
B4 -0.00246 -0.00173 -0.00214
B5 0.00074 0.00020 -0.00181
B6 0.02251 0.07820 0.02508
O1 -0.00037 0.00293 0.00280
O2 -0.00015 0.00111 0.00263
O3 0.00282 -0.00032 -0.00464
O4 -0.00188 0.00280 -0.00531
O5 0.01828 -0.02695 0.02093
O6 -0.01054 -0.02288 0.01036
O7 -0.00324 0.01406 -0.00599
O8 0.00079 0.00109 0.00339
O9 -0.00163 0.00290 -0.00014
O10 0.00118 0.00580 0.00048
O11 0.00025 -0.00062 0.00183
O12 -0.00063 -0.00005 0.00246
O13 -0.00001 -0.00009 0.00149
O14 -0.01134 -0.08949 -0.08829
O15 0.00152 -0.00143 0.00188
O16 -0.00083 -0.00104 0.00131
O17 0.00376 -0.00500 0.00279
O18 0.00077 -0.01191 -0.00313
Sn1 -0.00101 0.00120 -0.00131
Sn2 0.00038 -0.00431 0.00494
Sn3 0.00115 -0.01004 0.00031
Sn4 0.00026 0.00224 -0.00187
Pb1 -0.00753 0.00499 0.00827
Pb2 -0.00003 0.00035 -0.00350
Pb3 0.00005 -0.00097 -0.00258
Pb4 -0.01404 0.05710 0.02870
Pb5 0.00106 0.00202 -0.00283

O14 moved by -0.00437 -0.01435 0.00002; energy -94918.715521
B1 0.00101 0.00019 0.00507
B2 0.00037 0.00030 0.00359
B3 -0.00161 -0.00186 -0.00951
B4 0.00301 0.00077 -0.00127
B5 0.00047 -0.00051 0.00074
B6 -0.02323 -0.07815 -0.01948
O1 -0.00030 -0.00250 -0.00332
O2 -0.00058 -0.00124 -0.00290
O3 -0.00288 -0.00042 0.00437
O4 0.00167 -0.00260 0.00508
O5 -0.01798 0.02854 -0.02273
O6 0.01067 0.02255 -0.01060
O7 0.00319 -0.01358 0.00642
O8 -0.00019 -0.00083 -0.00049
O9 0.00083 -0.00226 -0.00022
O10 -0.00066 -0.00432 0.00062
O11 -0.00053 0.00045 -0.00253
O12 0.00112 0.00060 -0.00180
O13 0.00027 -0.00014 -0.00068
O14 0.01143 0.08754 0.08159
O15 -0.00104 0.00070 -0.00251
O16 0.00104 0.00034 -0.00282
O17 -0.00371 0.00450 -0.00265
O18 -0.00066 0.01114 0.00476
Sn1 0.00221 -0.00120 0.00204
Sn2 -0.00065 0.00538 -0.00517
Sn3 -0.00118 0.00961 -0.00040
Sn4 -0.00005 -0.00070 0.00186
Pb1 0.00748 -0.00697 -0.00720
Pb2 -0.00038 0.00087 0.00262
Pb3 -0.00036 0.00113 0.00350
Pb4 0.01181 -0.05483 -0.02694
Pb5 -0.00060 -0.00251 0.00095

O14 moved by 0.00278 0.00257 0.01451; energy -94918.712015
B1 -0.00007 -0.00125 -0.01018
B2 -0.00114 -0.00249 -0.01249
B3 0.00190 0.00237 0.00004
B4 -0.00662 -0.00228 -0.01180
B5 0.00060 0.00009 0.00708
B6 0.08740 0.01772 0.33150
O1 -0.00001 0.00460 0.00975
O2 0.00041 0.00192 0.01088
O3 0.00093 -0.00009 -0.00053
O4 0.00293 0.00111 -0.00213
O5 0.08492 -0.00661 0.04899
O6 -0.02988 0.00665 0.10125
O7 0.00128 -0.00528 -0.00349
O8 0.00352 0.00360 0.01064
O9 -0.00257 0.00349 -0.00713
O10 0.00122 0.00200 -0.00593
O11 0.00128 -0.00182 0.00744
O12 -0.00245 0.00077 0.00870
O13 -0.00214 0.00095 -0.00325
O14 -0.13536 -0.06223 -0.52912
O15 0.00317 -0.00340 0.00654
O16 -0.00136 0.00123 0.00807
O17 0.00180 0.00021 0.01289
O18 -0.00049 -0.00520 0.00543
Sn1 0.00601 0.01777 -0.01682
Sn2 0.00053 -0.00345 -0.00151
Sn3 -0.00037 -0.00210 0.00879
Sn4 -0.00089 0.00522 -0.00399
Pb1 -0.00310 -0.00189 0.02889
Pb2 0.00010 -0.00015 -0.01035
Pb3 -0.00316 -0.01327 -0.00979
Pb4 -0.01005 0.03879 0.03362
Pb5 0.00167 0.00302 -0.01200

O14 moved by -0.00278 -0.00257 -0.01451; energy -94918.711805
B1 0.00036 0.00133 0.01335
B2 0.00127 0.00183 0.01308
B3 -0.00228 -0.00320 -0.00024
B4 0.00712 0.00134 0.00848
B5 0.00063 -0.00039 -0.00839
B6 -0.10300 -0.01820 -0.37029
O1 -0.00066 -0.00425 -0.01043
O2 -0.00113 -0.00207 -0.01130
O3 -0.00098 -0.00071 0.00017
O4 -0.00318 -0.00096 0.00187
O5 -0.08691 0.00826 -0.05190
O6 0.03103 -0.00732 -0.10495
O7 -0.00138 0.00610 0.00376
O8 -0.00290 -0.00337 -0.00785
O9 0.00180 -0.00289 0.00693
O10 -0.00082 -0.00050 0.00722
O11 -0.00159 0.00166 -0.00825
O12 0.00297 -0.00023 -0.00815
O13 0.00245 -0.00119 0.00420
O14 0.15167 0.05985 0.57123
O15 -0.00274 0.00270 -0.00725
O16 0.00158 -0.00197 -0.00971
O17 -0.00182 -0.00051 -0.01258
O18 0.00074 0.00451 -0.00379
Sn1 -0.00494 -0.01803 0.01770
Sn2 -0.00081 0.00452 0.00135
Sn3 0.00030 0.00154 -0.00907
Sn4 0.00112 -0.00376 0.00401
Pb1 0.00310 0.00000 -0.02803
Pb2 -0.00052 0.00135 0.00960
Pb3 0.00294 0.01372 0.01081
Pb4 0.00780 -0.03570 -0.03184
Pb5 -0.00121 -0.00348 0.01022

O15 moved by 0.01500 0.00008 0.00005; energy -94918.711960
B1 0.32612 -0.03778 0.07110
B2 -0.00025 0.00038 0.00438
B3 -0.00229 -0.00161 -0.00459
B4 -0.00114 0.00023 -0.00443
B5 -0.00111 -0.00099 -0.00508
B6 -0.00297 -0.00037 -0.00138
O1 0.06123 -0.00516 0.07679
O2 -0.00130 -0.00209 -0.00358
O3 -0.00234 -0.00161 0.00260
O4 0.00114 -0.00056 0.00457
O5 0.00207 -0.00274 0.00243
O6 -0.00106 -0.00350 -0.00007
O7 0.00095 0.00217 0.00430
O8 0.00076 -0.00299 0.00240
O9 0.00115 0.00091 0.00090
O10 -0.00063 0.00093 0.00307
O11 -0.00071 -0.00109 -0.00225
O12 0.00081 -0.00011 -0.00047
O13 -0.00050 0.00698 0.00563
O14 0.00100 0.00138 0.00228
O15 -0.55603 0.10677 -0.16450
O16 0.12407 -0.02302 -0.04595
O17 0.00392 0.00237 -0.00373
O18 0.00073 -0.00054 0.00144
Sn1 0.00167 0.00595 -0.00060
Sn2 0.00620 -0.01025 -0.01496
Sn3 0.00031 -0.00176 -0.00302
Sn4 0.04002 -0.04659 0.06827
Pb1 0.00057 0.00067 -0.00322
Pb2 0.00024 0.00167 0.00196
Pb3 0.00368 0.00578 0.00820
Pb4 -0.00012 -0.00120 -0.00163
Pb5 -0.00615 0.00774 -0.00086

O15 moved by -0.01500 -0.00008 -0.00005; energy -94918.711746
B1 -0.36774 0.04656 -0.07914
B2 0.00041 -0.00109 -0.00385
B3 0.00185 0.00068 0.00423
B4 0.00173 -0.00119 0.00105
B5 0.00231 0.00069 0.00391
B6 0.00131 -0.00009 0.00428
O1 -0.06274 0.00582 -0.07918
O2 0.00055 0.00196 0.00322
O3 0.00228 0.00087 -0.00288
O4 -0.00138 0.00074 -0.00481
O5 -0.00234 0.00416 -0.00467
O6 0.00128 0.00295 -0.00094
O7 -0.00089 -0.00162 -0.00390
O8 -0.00017 0.00328 0.00043
O9 -0.00193 -0.00030 -0.00120
O10 0.00107 0.00054 -0.00188
O11 0.00041 0.00090 0.00148
O12 -0.00032 0.00065 0.00104
O13 0.00070 -0.00716 -0.00476
O14 -0.00041 -0.00087 -0.00317
O15 0.59800 -0.11575 0.17152
O16 -0.12573 0.02325 0.04555
O17 -0.00397 -0.00284 0.00387
O18 -0.00064 -0.00012 0.00022
Sn1 -0.00053 -0.00615 0.00146
Sn2 -0.00660 0.01144 0.01481
Sn3 -0.00038 0.00132 0.00285
Sn4 -0.03649 0.04635 -0.06412
Pb1 -0.00060 -0.00251 0.00413
Pb2 -0.00065 -0.00050 -0.00282
Pb3 -0.00406 -0.00550 -0.00721
Pb4 -0.00116 0.00175 0.00152
Pb5 0.00682 -0.00824 -0.00107

O15 moved by 0.00437 0.01435 -0.00002; energy -94918.715800
B1 0.06029 0.06142 0.00879
B2 -0.00222 -0.00221 -0.00144
B3 -0.00108 -0.00029 0.00103
B4 -0.00553 0.00062 -0.00289
B5 -0.00031 -0.00029 -0.00083
B6 0.00063 0.00002 0.00333
O1 0.01017 -0.02544 0.01462
O2 0.00000 0.00160 0.00199
O3 -0.00147 -0.00354 -0.00108
O4 0.00087 -0.00064 0.00025
O5 -0.00189 0.00298 -0.00338
O6 0.00079 0.00124 -0.00105
O7 0.00017 -0.00032 -0.00079
O8 -0.00063 0.00373 0.00409
O9 -0.00002 -0.00007 0.00026
O10 -0.00004 0.00099 0.00117
O11 -0.00055 0.00590 -0.00061
O12 0.00121 0.00412 0.00276
O13 0.00527 -0.00412 0.00674
O14 -0.00025 -0.00027 -0.00239
O15 -0.06307 -0.03361 -0.00239
O16 0.00315 -0.03024 0.00419
O17 0.00624 0.00706 -0.01048
O18 0.00246 -0.00107 -0.00080
Sn1 -0.00050 -0.00429 0.00090
Sn2 -0.00025 0.00076 -0.00485
Sn3 0.00001 0.00051 0.00023
Sn4 -0.01429 0.02672 -0.02024
Pb1 -0.00015 -0.00058 0.00193
Pb2 0.00030 -0.00586 -0.00130
Pb3 0.00300 -0.00301 -0.00426
Pb4 0.00072 -0.00132 0.00302
Pb5 -0.00305 -0.00052 0.00345

O15 moved by -0.00437 -0.01435 0.00002; energy -94918.715820
B1 -0.05722 -0.06079 -0.00542
B2 0.00230 0.00155 0.00192
B3 0.00063 -0.00063 -0.00142
B4 0.00605 -0.00155 -0.00051
B5 0.00155 -0.00002 -0.00030
B6 -0.00233 -0.00049 -0.00041
O1 -0.01031 0.02597 -0.01464
O2 -0.00072 -0.00173 -0.00230
O3 0.00137 0.00275 0.00082
O4 -0.00112 0.00084 -0.00046
O5 0.00163 -0.00158 0.00116
O6 -0.00057 -0.00179 0.00000
O7 -0.00010 0.00087 0.00120
O8 0.00125 -0.00352 -0.00125
O9 -0.00077 0.00066 -0.00056
O10 0.00048 0.00049 0.00000
O11 0.00024 -0.00595 -0.00012
O12 -0.00071 -0.00361 -0.00216
O13 -0.00499 0.00386 -0.00586
O14 0.00084 0.00077 0.00149
O15 0.05954 0.03171 0.00191
O16 -0.00192 0.02943 -0.00601
O17 -0.00617 -0.00737 0.01038
O18 -0.00232 0.00039 0.00242
Sn1 0.00167 0.00406 -0.00004
Sn2 0.00004 0.00021 0.00455
Sn3 -0.00009 -0.00097 -0.00039
Sn4 0.01404 -0.02485 0.01973
Pb1 0.00012 -0.00123 -0.00102
Pb2 -0.00072 0.00707 0.00050
Pb3 -0.00322 0.00338 0.00521
Pb4 -0.00198 0.00184 -0.00309
Pb5 0.00351 0.00022 -0.00536

O15 moved by 0.00278 0.00257 0.01451; energy -94918.714302
B1 0.11309 -0.00197 0.10911
B2 -0.00152 -0.00028 0.01065
B3 -0.00151 -0.00326 -0.00891
B4 0.00366 -0.00104 -0.00584
B5 -0.00189 -0.00148 -0.01225
B6 -0.00277 -0.00091 -0.00575
O1 0.07848 -0.00893 0.05473
O2 -0.00308 -0.00090 -0.00711
O3 -0.00237 -0.00023 0.00535
O4 0.00116 -0.00126 0.00651
O5 0.00258 -0.00336 0.00466
O6 -0.00123 -0.00176 0.00322
O7 0.00130 0.00411 0.00805
O8 0.00363 -0.00489 0.00296
O9 0.00349 -0.00011 0.00465
O10 -0.00192 0.00137 0.00697
O11 -0.00075 0.00265 -0.00773
O12 0.00161 -0.00313 -0.00798
O13 0.00464 0.00408 0.01770
O14 0.00121 0.00227 0.00597
O15 -0.25007 0.05612 -0.22089
O16 -0.00327 0.00302 -0.02890
O17 -0.00156 -0.00457 0.00809
O18 -0.00206 0.00039 0.00496
Sn1 0.00136 0.00644 -0.00091
Sn2 0.00173 -0.01000 -0.01665
Sn3 0.00048 -0.00107 -0.00626
Sn4 0.05694 -0.03664 0.07829
Pb1 0.00069 -0.00038 -0.00729
Pb2 0.00049 0.00068 0.00716
Pb3 0.00277 -0.00710 0.00120
Pb4 -0.00129 0.00047 -0.00628
Pb5 -0.00402 0.01167 0.00249

O15 moved by -0.00278 -0.00257 -0.01451; energy -94918.714333
B1 -0.11683 0.00337 -0.10468
B2 0.00165 -0.00039 -0.01005
B3 0.00104 0.00233 0.00847
B4 -0.00306 0.00007 0.00240
B5 0.00307 0.00119 0.01095
B6 0.00105 0.00044 0.00860
O1 -0.08110 0.00978 -0.05628
O2 0.00231 0.00076 0.00668
O3 0.00230 -0.00048 -0.00561
O4 -0.00139 0.00145 -0.00670
O5 -0.00281 0.00471 -0.00682
O6 0.00144 0.00118 -0.00424
O7 -0.00122 -0.00354 -0.00760
O8 -0.00300 0.00511 -0.00009
O9 -0.00419 0.00071 -0.00489
O10 0.00232 0.00011 -0.00571
O11 0.00044 -0.00282 0.00691
O12 -0.00108 0.00366 0.00853
O13 -0.00415 -0.00417 -0.01631
O14 -0.00061 -0.00174 -0.00681
O15 0.24986 -0.05582 0.21586
O16 0.00510 -0.00383 0.02667
O17 0.00150 0.00406 -0.00792
O18 0.00214 -0.00104 -0.00325
Sn1 -0.00021 -0.00656 0.00178
Sn2 -0.00199 0.01107 0.01640
Sn3 -0.00055 0.00063 0.00604
Sn4 -0.05205 0.03522 -0.07413
Pb1 -0.00072 -0.00147 0.00813
Pb2 -0.00090 0.00054 -0.00793
Pb3 -0.00297 0.00738 -0.00010
Pb4 0.00001 0.00008 0.00611
Pb5 0.00461 -0.01202 -0.00445

O16 moved by 0.01500 0.00008 0.00005; energy -94918.713683
B1 0.17999 -0.03956 -0.12636
B2 -0.00232 0.00124 -0.00308
B3 0.00082 0.00043 0.00242
B4 -0.00015 -0.00068 -0.00059
B5 0.00521 0.00124 0.00658
B6 -0.00030 0.00033 0.00316
O1 -0.00986 -0.01174 -0.02885
O2 -0.00037 0.00139 0.00040
O3 0.00100 0.00099 -0.00134
O4 -0.00105 0.00065 -0.00245
O5 -0.00089 0.00205 -0.00211
O6 0.00476 0.00714 -0.00048
O7 -0.00036 -0.00125 -0.00237
O8 0.00034 0.00097 0.00101
O9 -0.00314 -0.00154 -0.00096
O10 0.00072 -0.00010 -0.00301
O11 0.00134 0.00058 0.00183
O12 -0.00022 0.00027 0.00266
O13 0.00579 -0.00131 -0.00860
O14 0.00012 -0.00066 -0.00174
O15 0.12620 -0.03661 -0.02293
O16 -0.33502 0.03619 0.21737
O17 -0.00046 0.00021 -0.00116
O18 0.00030 -0.00046 -0.00006
Sn1 0.00121 -0.00559 0.00264
Sn2 -0.00184 0.00370 0.00669
Sn3 -0.00073 0.00056 0.00184
Sn4 0.02586 0.04776 -0.03894
Pb1 -0.00024 -0.00089 0.00258
Pb2 0.00015 -0.00047 -0.00302
Pb3 0.00417 -0.00015 -0.00171
Pb4 -0.00059 0.00059 0.00141
Pb5 -0.00047 -0.00528 -0.00088

O16 moved by -0.01500 -0.00008 -0.00005; energy -94918.713714
B1 -0.17041 0.03441 0.11569
B2 0.00243 -0.00195 0.00360
B3 -0.00129 -0.00136 -0.00280
B4 0.00071 -0.00025 -0.00279
B5 -0.00408 -0.00156 -0.00790
B6 -0.00146 -0.00079 -0.00019
O1 0.00863 0.01235 0.02901
O2 -0.00038 -0.00149 -0.00072
O3 -0.00109 -0.00176 0.00107
O4 0.00082 -0.00045 0.00223
O5 0.00065 -0.00066 -0.00011
O6 -0.00459 -0.00783 -0.00065
O7 0.00043 0.00180 0.00278
O8 0.00024 -0.00073 0.00181
O9 0.00242 0.00215 0.00069
O10 -0.00030 0.00159 0.00427
O11 -0.00165 -0.00073 -0.00253
O12 0.00073 0.00026 -0.00205
O13 -0.00579 0.00120 0.00991
O14 0.00049 0.00118 0.00082
O15 -0.12357 0.03456 0.02124
O16 0.32813 -0.02734 -0.20738
O17 0.00047 -0.00062 0.00118
O18 -0.00018 -0.00021 0.00169
Sn1 0.00007 0.00544 -0.00184
Sn2 0.00160 -0.00267 -0.00690
Sn3 0.00066 -0.00100 -0.00202
Sn4 -0.02912 -0.04961 0.04094
Pb1 0.00021 -0.00094 -0.00167
Pb2 -0.00058 0.00173 0.00221
Pb3 -0.00434 0.00061 0.00278
Pb4 -0.00068 -0.00007 -0.00150
Pb5 0.00081 0.00473 -0.00087

O16 moved by 0.00437 0.01435 -0.00002; energy -94918.715231
B1 0.00031 0.09233 0.02129
B2 -0.00080 -0.00282 -0.00194
B3 -0.00044 -0.00060 0.00017
B4 0.00035 0.00032 -0.00126
B5 0.00324 -0.00023 0.00321
B6 0.00274 0.00089 -0.00055
O1 -0.00853 -0.01921 0.01491
O2 -0.00092 0.00552 0.00108
O3 -0.00071 -0.00112 -0.00044
O4 -0.00024 0.00043 0.00022
O5 -0.00289 0.00394 -0.00191
O6 0.00943 0.01942 0.00500
O7 0.00032 -0.00087 -0.00047
O8 -0.00048 0.00170 0.00125
O9 -0.00351 -0.00355 0.00141
O10 0.00019 0.00001 0.00040
O11 0.00100 0.00327 -0.00274
O12 -0.00031 0.00459 -0.00222
O13 0.00056 -0.01355 -0.00358
O14 -0.00037 -0.00051 0.00099
O15 0.01423 -0.03375 0.00504
O16 -0.06237 -0.11235 -0.01092
O17 0.00000 -0.00037 -0.00003
O18 0.00014 -0.00027 0.00070
Sn1 0.00077 -0.01324 0.00316
Sn2 0.00059 -0.00345 -0.00218
Sn3 -0.00072 0.00241 -0.00073
Sn4 0.04992 0.07719 -0.02862
Pb1 -0.00027 -0.00078 -0.00017
Pb2 -0.00042 -0.00638 -0.00050
Pb3 -0.00297 -0.00286 -0.00483
Pb4 -0.00065 -0.00020 0.00022
Pb5 0.00279 0.00411 0.00403

O16 moved by -0.00437 -0.01435 0.00002; energy -94918.715227
B1 -0.00154 -0.09068 -0.01624
B2 0.00092 0.00217 0.00252
B3 -0.00003 -0.00035 -0.00063
B4 0.00025 -0.00127 -0.00217
B5 -0.00201 -0.00006 -0.00440
B6 -0.00445 -0.00136 0.00335
O1 0.00765 0.02005 -0.01466
O2 0.00016 -0.00565 -0.00146
O3 0.00061 0.00038 0.00022
O4 0.00001 -0.00024 -0.00037
O5 0.00263 -0.00253 -0.00025
O6 -0.00916 -0.01988 -0.00595
O7 -0.00023 0.00146 0.00095
O8 0.00113 -0.00150 0.00159
O9 0.00272 0.00410 -0.00166
O10 0.00023 0.00145 0.00082
O11 -0.00127 -0.00337 0.00196
O12 0.00080 -0.00400 0.00271
O13 -0.00029 0.01339 0.00447
O14 0.00097 0.00104 -0.00179
O15 -0.01477 0.03320 -0.00556
O16 0.06953 0.11223 0.00312
O17 -0.00004 -0.00011 0.00016
O18 -0.00005 -0.00039 0.00099
Sn1 0.00048 0.01304 -0.00230
Sn2 -0.00083 0.00442 0.00185
Sn3 0.00064 -0.00286 0.00051
Sn4 -0.05424 -0.07913 0.03153
Pb1 0.00025 -0.00103 0.00098
Pb2 -0.00001 0.00754 -0.00021
Pb3 0.00292 0.00361 0.00618
Pb4 -0.00062 0.00072 -0.00038
Pb5 -0.00237 -0.00439 -0.00589

O16 moved by 0.00278 0.00257 0.01451; energy -94918.714178
B1 -0.08053 0.05932 0.17745
B2 -0.00125 0.00054 0.01154
B3 -0.00192 -0.00269 -0.00864
B4 0.00259 -0.00095 -0.00609
B5 -0.00042 -0.00162 -0.00797
B6 0.00281 -0.00061 -0.00966
O1 -0.03325 0.02809 0.10007
O2 -0.00457 0.00189 -0.00700
O3 -0.00355 0.00150 0.00634
O4 0.00135 -0.00106 0.00671
O5 -0.00095 0.00068 0.00303
O6 0.00364 0.01114 0.01102
O7 0.00153 0.00317 0.00783
O8 0.00366 -0.00594 0.00245
O9 0.00042 -0.00182 0.00447
O10 -0.00131 0.00089 0.00635
O11 0.00032 0.00225 -0.01103
O12 0.00311 -0.00167 -0.00717
O13 -0.00335 -0.00733 0.00724
O14 0.00020 0.00207 0.00814
O15 -0.02509 0.00763 -0.02465
O16 0.14484 -0.08532 -0.28630
O17 -0.00074 -0.00304 0.00514
O18 -0.00146 0.00048 0.00460
Sn1 -0.00212 -0.00244 0.00075
Sn2 0.00367 -0.01204 -0.01414
Sn3 0.00017 0.00044 -0.00677
Sn4 -0.00164 -0.00460 0.02674
Pb1 0.00030 0.00012 -0.00791
Pb2 0.00024 0.00042 0.00705
Pb3 -0.00028 -0.00237 0.01146
Pb4 -0.00091 -0.00094 -0.00608
Pb5 -0.00553 0.01377 -0.00496

O16 moved by -0.00278 -0.00257 -0.01451; energy -94918.714168
B1 0.09196 -0.06271 -0.18163
B2 0.00135 -0.00120 -0.01098
B3 0.00149 0.00178 0.00828
B4 -0.00202 -0.00002 0.00268
B5 0.00166 0.00132 0.00680
B6 -0.00449 0.00016 0.01257
O1 0.03375 -0.02830 -0.10347
O2 0.00379 -0.00197 0.00661
O3 0.00354 -0.00225 -0.00665
O4 -0.00161 0.00126 -0.00698
O5 0.00067 0.00076 -0.00526
O6 -0.00331 -0.01147 -0.01198
O7 -0.00147 -0.00264 -0.00745
O8 -0.00305 0.00620 0.00042
O9 -0.00120 0.00243 -0.00475
O10 0.00175 0.00058 -0.00515
O11 -0.00061 -0.00241 0.01021
O12 -0.00259 0.00216 0.00778
O13 0.00336 0.00698 -0.00623
O14 0.00039 -0.00158 -0.00903
O15 0.02489 -0.00816 0.02451
O16 -0.15677 0.08735 0.29361
O17 0.00071 0.00258 -0.00504
O18 0.00156 -0.00114 -0.00293
Sn1 0.00334 0.00209 0.00019
Sn2 -0.00396 0.01322 0.01396
Sn3 -0.00025 -0.00084 0.00660
Sn4 0.00223 0.00653 -0.02662
Pb1 -0.00034 -0.00197 0.00883
Pb2 -0.00064 0.00081 -0.00790
Pb3 0.00026 0.00320 -0.00992
Pb4 -0.00037 0.00149 0.00598
Pb5 0.00596 -0.01425 0.00291

O17 moved by 0.01500 0.00008 0.00005; energy -94918.711992
B1 -0.00270 0.00056 -0.00204
B2 -0.00098 -0.00029 -0.00151
B3 0.00105 -0.00181 0.00019
B4 0.35278 0.02527 0.00204
B5 -0.00028 -0.00020 -0.00142
B6 -0.00182 -0.00056 -0.00007
O1 0.00094 -0.00217 0.00253
O2 0.00012 0.00066 0.00121
O3 0.00150 0.00099 -0.00045
O4 -0.00173 -0.00104 -0.00062
O5 0.00058 0.00141 -0.00138
O6 -0.00024 -0.00029 0.00007
O7 -0.00029 -0.00086 -0.00095
O8 0.09277 0.01987 0.06188
O9 0.00062 -0.00143 0.00114
O10 -0.00071 -0.00219 0.00032
O11 0.00092 -0.00198 0.00194
O12 -0.00200 -0.00249 0.00150
O13 0.00030 0.00077 0.00112
O14 -0.00029 0.00432 0.00088
O15 0.00418 0.00497 -0.00364
O16 -0.00035 -0.00021 -0.00147
O17 -0.56597 -0.02897 -0.00941
O18 0.10317 0.00079 -0.06356
Sn1 0.00081 -0.00094 -0.00023
Sn2 -0.00089 0.00101 0.00001
Sn3 0.00049 0.00298 -0.00061
Sn4 0.00106 -0.00111 0.00158
Pb1 0.00286 0.00721 0.00827
Pb2 0.00378 -0.00849 -0.01268
Pb3 0.00024 0.00155 -0.00043
Pb4 0.00669 -0.02944 0.02728
Pb5 0.00337 0.01208 -0.01151

O17 moved by -0.01500 -0.00008 -0.00005; energy -94918.712222
B1 0.00292 -0.00048 0.00512
B2 0.00109 -0.00039 0.00202
B3 -0.00158 0.00088 -0.00058
B4 -0.30875 -0.02243 -0.00541
B5 0.00148 -0.00010 0.00026
B6 0.00012 0.00009 0.00297
O1 -0.00155 0.00252 -0.00315
O2 -0.00087 -0.00079 -0.00157
O3 -0.00158 -0.00180 0.00020
O4 0.00148 0.00132 0.00043
O5 -0.00083 -0.00002 -0.00084
O6 0.00046 -0.00026 -0.00112
O7 0.00037 0.00141 0.00137
O8 -0.09045 -0.01909 -0.05726
O9 -0.00138 0.00201 -0.00142
O10 0.00115 0.00365 0.00083
O11 -0.00120 0.00180 -0.00269
O12 0.00251 0.00302 -0.00092
O13 -0.00002 -0.00100 -0.00026
O14 0.00092 -0.00383 -0.00175
O15 -0.00368 -0.00560 0.00290
O16 0.00059 -0.00054 -0.00011
O17 0.52006 0.02365 0.01041
O18 -0.10128 -0.00135 0.06336
Sn1 0.00038 0.00072 0.00111
Sn2 0.00066 0.00009 -0.00016
Sn3 -0.00052 -0.00342 0.00045
Sn4 -0.00081 0.00260 -0.00155
Pb1 -0.00280 -0.00896 -0.00737
Pb2 -0.00409 0.00965 0.01179
Pb3 -0.00052 -0.00125 0.00140
Pb4 -0.00891 0.03071 -0.02875
Pb5 -0.00337 -0.01285 0.01027

O17 moved by 0.00437 0.01435 -0.00002; energy -94918.715200
B1 -0.00390 0.00181 0.00073
B2 0.00121 0.00034 0.00192
B3 -0.00312 -0.00471 -0.00591
B4 0.12547 0.07993 -0.01521
B5 0.00148 0.00039 0.00278
B6 -0.00130 -0.00006 0.00402
O1 0.00065 0.00287 0.00114
O2 -0.00053 -0.00070 -0.00153
O3 0.00219 0.00371 0.00100
O4 -0.00161 0.00900 0.00223
O5 -0.00063 0.00061 -0.00210
O6 0.00038 -0.00020 -0.00183
O7 0.00162 0.00208 0.00453
O8 0.04317 -0.01825 0.03275
O9 -0.00176 0.00215 -0.00266
O10 0.00069 0.00119 -0.00106
O11 0.00055 -0.00230 -0.00121
O12 -0.00245 -0.00395 0.00142
O13 -0.00032 -0.00087 -0.00257
O14 0.00345 -0.00431 0.00066
O15 0.00387 0.00763 -0.00717
O16 0.00039 -0.00057 -0.00379
O17 -0.18377 -0.07963 0.04092
O18 0.02443 -0.02835 -0.00907
Sn1 0.00067 0.00001 0.00210
Sn2 -0.00051 -0.00628 -0.00008
Sn3 -0.00099 -0.00420 0.00005
Sn4 0.00149 -0.00146 0.00484
Pb1 0.00302 0.00251 -0.00211
Pb2 -0.00049 -0.00317 -0.00827
Pb3 -0.00032 0.00092 0.00342
Pb4 -0.01516 0.02811 -0.02742
Pb5 0.00216 0.01575 -0.01258

O17 moved by -0.00437 -0.01435 0.00002; energy -94918.715192
B1 0.00416 -0.00175 0.00230
B2 -0.00110 -0.00103 -0.00142
B3 0.00271 0.00383 0.00560
B4 -0.12160 -0.08275 0.01181
B5 -0.00025 -0.00069 -0.00398
B6 -0.00042 -0.00040 -0.00116
O1 -0.00132 -0.00249 -0.00167
O2 -0.00022 0.00057 0.00119
O3 -0.00232 -0.00455 -0.00124
O4 0.00139 -0.00895 -0.00253
O5 0.00040 0.00079 -0.00011
O6 -0.00016 -0.00035 0.00081
O7 -0.00157 -0.00154 -0.00418
O8 -0.04262 0.01796 -0.02987
O9 0.00099 -0.00155 0.00238
O10 -0.00026 0.00027 0.00224
O11 -0.00085 0.00215 0.00047
O12 0.00298 0.00454 -0.00082
O13 0.00061 0.00063 0.00345
O14 -0.00282 0.00483 -0.00151
O15 -0.00338 -0.00837 0.00652
O16 -0.00016 -0.00016 0.00225
O17 0.18185 0.08276 -0.04183
O18 -0.02501 0.02716 0.01100
Sn1 0.00053 -0.00022 -0.00124
Sn2 0.00023 0.00742 -0.00011
Sn3 0.00091 0.00378 -0.00018
Sn4 -0.00126 0.00299 -0.00486
Pb1 -0.00306 -0.00443 0.00302
Pb2 0.00004 0.00446 0.00749
Pb3 0.00004 -0.00063 -0.00248
Pb4 0.01369 -0.02767 0.02703
Pb5 -0.00214 -0.01661 0.01160

O17 moved by 0.00278 0.00257 0.01451; energy -94918.714729
B1 0.00411 -0.00157 -0.00075
B2 0.00027 -0.00109 -0.00864
B3 -0.00283 0.00005 0.00801
B4 0.06246 0.01205 0.08877
B5 -0.00070 -0.00137 -0.00880
B6 -0.00290 -0.00129 -0.00906
O1 0.00211 -0.00603 -0.00183
O2 0.00052 0.00293 0.00752
O3 0.00286 -0.00240 -0.00929
O4 -0.00217 0.00448 -0.00641
O5 0.00313 -0.00017 0.00374
O6 -0.00177 0.00031 0.00604
O7 -0.00157 -0.00122 -0.00559
O8 0.07535 0.01380 0.01858
O9 0.00198 -0.00309 0.00556
O10 -0.00167 -0.00081 0.00489
O11 -0.00098 -0.00003 0.00499
O12 -0.00209 0.00173 0.00758
O13 0.00095 0.00225 0.00730
O14 0.00223 0.00228 0.01182
O15 -0.00225 -0.00764 0.00837
O16 -0.00105 -0.00012 0.00384
O17 -0.11287 0.02555 -0.18218
O18 -0.03803 -0.00139 -0.00683
Sn1 0.00075 -0.00038 -0.00557
Sn2 0.00056 0.00276 0.00794
Sn3 0.00062 0.00560 -0.00202
Sn4 -0.00106 0.00238 -0.00693
Pb1 0.00242 -0.00754 -0.00222
Pb2 -0.00056 -0.00968 -0.00928
Pb3 0.00036 0.00041 -0.00755
Pb4 0.02356 -0.03044 0.05257
Pb5 -0.01173 -0.00033 0.02542

O17 moved by -0.00278 -0.00257 -0.01451; energy -94918.714716
B1 -0.00384 0.00165 0.00384
B2 -0.00011 0.00043 0.00917
B3 0.00235 -0.00098 -0.00843
B4 -0.06255 -0.01327 -0.09336
B5 0.00193 0.00107 0.00766
B6 0.00124 0.00081 0.01202
O1 -0.00281 0.00643 0.00123
O2 -0.00127 -0.00308 -0.00789
O3 -0.00295 0.00161 0.00901
O4 0.00195 -0.00426 0.00623
O5 -0.00343 0.00157 -0.00599
O6 0.00201 -0.00087 -0.00713
O7 0.00165 0.00178 0.00602
O8 -0.07358 -0.01338 -0.01579
O9 -0.00276 0.00372 -0.00588
O10 0.00211 0.00232 -0.00373
O11 0.00067 -0.00013 -0.00577
O12 0.00255 -0.00118 -0.00689
O13 -0.00066 -0.00250 -0.00646
O14 -0.00174 -0.00180 -0.01299
O15 0.00272 0.00694 -0.00905
O16 0.00127 -0.00061 -0.00543
O17 0.11567 -0.02732 0.18452
O18 0.03757 0.00065 0.00915
Sn1 0.00044 0.00017 0.00648
Sn2 -0.00081 -0.00167 -0.00815
Sn3 -0.00067 -0.00611 0.00189
Sn4 0.00129 -0.00087 0.00696
Pb1 -0.00251 0.00567 0.00303
Pb2 0.00011 0.01095 0.00855
Pb3 -0.00064 -0.00011 0.00854
Pb4 -0.02669 0.03332 -0.05491
Pb5 0.01148 -0.00097 -0.02651

O18 moved by 0.01500 0.00008 0.00005; energy -94918.714173
B1 -0.00095 0.00060 0.00229
B2 0.00010 -0.00004 0.00326
B3 -0.00258 -0.00083 -0.00323
B4 0.12997 -0.01130 -0.10925
B5 -0.00018 0.00048 0.00255
B6 0.00198 0.00018 0.00514
O1 -0.00148 0.00325 0.00028
O2 -0.00059 -0.00129 -0.00273
O3 0.00015 -0.00114 0.00283
O4 0.00105 0.00147 0.00211
O5 -0.00125 -0.00122 -0.00154
O6 0.00048 -0.00058 -0.00298
O7 -0.00022 0.00270 0.00156
O8 -0.01742 -0.00087 -0.00024
O9 -0.00090 0.00186 -0.00139
O10 0.00358 0.00447 -0.00176
O11 0.00005 -0.00015 -0.00201
O12 0.00041 -0.00064 -0.00172
O13 0.00005 -0.00096 -0.00183
O14 0.00443 -0.00038 -0.00193
O15 0.00091 0.00191 -0.00301
O16 0.00035 -0.00034 -0.00238
O17 0.10140 -0.00581 -0.05670
O18 -0.26798 -0.03505 0.18520
Sn1 0.00022 0.00050 0.00202
Sn2 0.00039 -0.00207 -0.00155
Sn3 0.00187 -0.00435 0.00057
Sn4 0.00037 0.00010 0.00230
Pb1 0.00624 0.00158 -0.00105
Pb2 -0.00024 0.00310 0.00257
Pb3 -0.00022 0.00015 0.00295
Pb4 0.04330 0.05271 -0.02562
Pb5 -0.00328 -0.00807 0.00526

O18 moved by -0.01500 -0.00008 -0.00005; energy -94918.714174
B1 0.00123 -0.00053 0.00079
B2 0.00005 -0.00064 -0.00271
B3 0.00212 -0.00007 0.00280
B4 -0.13162 0.01170 0.11480
B5 0.00144 -0.00077 -0.00375
B6 -0.00362 -0.00064 -0.00205
O1 0.00079 -0.00280 -0.00086
O2 -0.00016 0.00113 0.00234
O3 -0.00025 0.00039 -0.00310
O4 -0.00128 -0.00128 -0.00234
O5 0.00092 0.00258 -0.00073
O6 -0.00023 0.00001 0.00187
O7 0.00029 -0.00213 -0.00117
O8 0.01809 0.00075 0.00183
O9 0.00009 -0.00122 0.00110
O10 -0.00302 -0.00276 0.00299
O11 -0.00037 0.00000 0.00121
O12 0.00013 0.00120 0.00231
O13 0.00023 0.00071 0.00271
O14 -0.00369 0.00076 0.00072
O15 -0.00046 -0.00265 0.00236
O16 -0.00013 -0.00038 0.00081
O17 -0.10310 0.00534 0.05879
O18 0.26755 0.03028 -0.19176
Sn1 0.00097 -0.00070 -0.00112
Sn2 -0.00065 0.00312 0.00136
Sn3 -0.00200 0.00378 -0.00065
Sn4 -0.00015 0.00143 -0.00230
Pb1 -0.00620 -0.00347 0.00188
Pb2 -0.00023 -0.00176 -0.00326
Pb3 -0.00007 0.00014 -0.00197
Pb4 -0.04052 -0.04909 0.02422
Pb5 0.00385 0.00755 -0.00716

O18 moved by 0.00437 0.01435 -0.00002; energy -94918.715178
B1 0.00026 0.00031 0.00129
B2 -0.00026 -0.00053 -0.00023
B3 -0.00207 -0.00181 -0.00212
B4 0.02401 0.07866 -0.00212
B5 0.00356 0.00101 -0.00382
B6 0.00119 -0.00113 0.00333
O1 -0.00023 0.00014 -0.00065
O2 0.00022 -0.00110 0.00010
O3 -0.00067 0.00406 -0.00320
O4 0.00110 0.00356 -0.00249
O5 -0.00255 -0.00440 0.00151
O6 0.00040 -0.00106 0.00081
O7 -0.00101 0.00546 0.00047
O8 -0.00421 -0.01756 0.03008
O9 -0.00376 0.00504 -0.00055
O10 0.00939 0.01927 0.00507
O11 -0.00004 -0.00004 0.00077
O12 -0.00036 0.00030 0.00055
O13 -0.00027 -0.00058 0.00250
O14 0.00136 -0.01141 -0.00362
O15 0.00023 -0.00034 -0.00030
O16 0.00006 -0.00026 -0.00048
O17 0.03142 -0.02974 -0.01317
O18 -0.11138 -0.10543 -0.00885
Sn1 -0.00003 0.00297 -0.00157
Sn2 -0.00053 -0.00549 0.00344
Sn3 -0.00033 -0.01189 0.00063
Sn4 0.00010 0.00010 -0.00040
Pb1 0.00173 0.01215 0.00667
Pb2 0.00058 -0.00324 -0.00262
Pb3 -0.00037 0.00018 -0.00123
Pb4 0.05286 0.06058 -0.01269
Pb5 -0.00041 0.00220 0.00286

O18 moved by -0.00437 -0.01435 0.00002; energy -94918.715193
B1 -0.00001 -0.00023 0.00182
B2 0.00040 -0.00014 0.00085
B3 0.00166 0.00082 0.00165
B4 -0.02208 -0.08010 -0.00383
B5 -0.00229 -0.00128 0.00274
B6 -0.00290 0.00067 -0.00036
O1 -0.00046 0.00030 0.00006
O2 -0.00098 0.00094 -0.00055
O3 0.00061 -0.00483 0.00304
O4 -0.00139 -0.00346 0.00232
O5 0.00231 0.00586 -0.00381
O6 -0.00016 0.00053 -0.00191
O7 0.00109 -0.00491 -0.00001
O8 0.00478 0.01722 -0.02803
O9 0.00297 -0.00445 0.00019
O10 -0.00899 -0.01786 -0.00393
O11 -0.00026 -0.00011 -0.00161
O12 0.00090 0.00024 -0.00002
O13 0.00054 0.00031 -0.00171
O14 -0.00075 0.01185 0.00266
O15 0.00024 -0.00034 -0.00042
O16 0.00016 -0.00047 -0.00114
O17 -0.03078 0.02967 0.01302
O18 0.10642 0.10503 0.01632
Sn1 0.00123 -0.00320 0.00253
Sn2 0.00025 0.00663 -0.00374
Sn3 0.00019 0.01142 -0.00076
Sn4 0.00013 0.00142 0.00047
Pb1 -0.00206 -0.01516 -0.00696
Pb2 -0.00103 0.00461 0.00196
Pb3 0.00008 0.00011 0.00229
Pb4 -0.05070 -0.05818 0.01138
Pb5 0.00090 -0.00292 -0.00454

O18 moved by 0.00278 0.00257 0.01451; energy -94918.713261
B1 0.00111 -0.00051 -0.00245
B2 -0.00175 -0.00120 -0.00903
B3 -0.00166 0.00333 0.01144
B4 -0.09766 0.04755 0.26954
B5 0.00255 -0.00096 -0.01271
B6 0.00028 -0.00146 -0.00627
O1 0.00235 -0.00515 -0.00023
O2 0.00143 0.00230 0.00756
O3 0.00297 -0.00410 -0.00721
O4 -0.00065 0.00258 -0.01013
O5 0.00107 -0.00243 0.00501
O6 -0.00134 -0.00055 0.00579
O7 -0.00442 0.00125 -0.00885
O8 -0.00625 0.03170 0.12209
O9 -0.00077 0.00048 0.00539
O10 0.00445 0.01392 0.01084
O11 0.00065 -0.00194 0.00719
O12 -0.00313 0.00096 0.00625
O13 0.00032 0.00269 0.00967
O14 -0.00016 -0.00548 0.00430
O15 0.00091 -0.00183 0.00362
O16 -0.00073 -0.00022 0.00296
O17 -0.04210 0.00232 -0.00809
O18 0.13721 -0.09360 -0.41575
Sn1 0.00019 0.00164 -0.00733
Sn2 0.00108 0.00037 0.00615
Sn3 -0.00141 -0.00288 0.00181
Sn4 0.00023 -0.00049 -0.00519
Pb1 0.00045 0.00631 0.01966
Pb2 0.00366 -0.01432 -0.01545
Pb3 0.00051 0.00155 -0.00873
Pb4 0.00729 0.00486 0.02660
Pb5 -0.00664 0.01330 -0.00848

O18 moved by -0.00278 -0.00257 -0.01451; energy -94918.713327
B1 -0.00083 0.00059 0.00556
B2 0.00184 0.00053 0.00951
B3 0.00124 -0.00427 -0.01185
B4 0.08309 -0.04588 -0.25326
B5 -0.00132 0.00064 0.01151
B6 -0.00204 0.00100 0.00915
O1 -0.00300 0.00551 -0.00042
O2 -0.00217 -0.00240 -0.00789
O3 -0.00305 0.00342 0.00691
O4 0.00038 -0.00239 0.00996
O5 -0.00132 0.00381 -0.00728
O6 0.00156 0.00001 -0.00682
O7 0.00453 -0.00075 0.00930
O8 0.00653 -0.03066 -0.11575
O9 0.00003 0.00007 -0.00566
O10 -0.00416 -0.01269 -0.00969
O11 -0.00092 0.00176 -0.00789
O12 0.00359 -0.00043 -0.00564
O13 -0.00003 -0.00290 -0.00878
O14 0.00084 0.00603 -0.00519
O15 -0.00044 0.00116 -0.00431
O16 0.00095 -0.00051 -0.00455
O17 0.04234 -0.00275 0.00744
O18 -0.12107 0.09146 0.39622
Sn1 0.00102 -0.00190 0.00822
Sn2 -0.00138 0.00074 -0.00629
Sn3 0.00129 0.00259 -0.00203
Sn4 0.00000 0.00197 0.00519
Pb1 -0.00073 -0.00944 -0.01979
Pb2 -0.00403 0.01543 0.01459
Pb3 -0.00078 -0.00123 0.00967
Pb4 -0.00896 -0.00469 -0.02699
Pb5 0.00701 -0.01381 0.00683

Sn1 moved by 0.01500 0.00008 0.00005; energy -94918.715003
B1 -0.00154 0.00028 0.00335
B2 -0.00891 0.00086 -0.00593
B3 -0.00123 -0.00038 -0.00079
B4 -0.00003 -0.00034 -0.00151
B5 -0.00096 0.00037 -0.00179
B6 0.07221 -0.00797 -0.01749
O1 -0.00008 0.00013 -0.00137
O2 0.01755 -0.02325 -0.01494
O3 0.00031 -0.00042 -0.00021
O4 0.00098 0.00149 -0.00193
O5 0.02781 -0.03187 0.04280
O6 0.03919 0.04872 -0.01574
O7 -0.00021 0.00094 0.00081
O8 0.00035 0.00006 0.00126
O9 0.00026 0.00038 0.00072
O10 0.00082 0.00027 0.00196
O11 0.00521 -0.00125 -0.00037
O12 0.00011 0.00127 0.00440
O13 0.00056 0.00151 0.00061
O14 -0.01097 0.00206 0.00711
O15 0.00138 -0.00187 0.00058
O16 0.00067 -0.00045 -0.00368
O17 0.00020 -0.00020 0.00013
O18 -0.00031 -0.00087 0.00054
Sn1 -0.15690 0.01134 -0.00684
Sn2 0.00001 0.00040 0.00065
Sn3 0.00012 -0.00054 -0.00089
Sn4 0.00490 0.00053 0.00107
Pb1 -0.00730 -0.00443 0.00251
Pb2 0.00116 0.00095 -0.00070
Pb3 0.01385 0.00269 0.00603
Pb4 0.00063 0.00045 0.00033
Pb5 0.00015 -0.00089 -0.00070

Sn1 moved by -0.01500 -0.00008 -0.00005; energy -94918.714969
B1 0.00180 -0.00023 -0.00030
B2 0.00929 -0.00145 0.00674
B3 0.00078 -0.00054 0.00041
B4 0.00059 -0.00060 -0.00188
B5 0.00221 -0.00066 0.00065
B6 -0.07443 0.00688 0.02100
O1 -0.00057 0.00026 0.00080
O2 -0.01874 0.02298 0.01450
O3 -0.00037 -0.00033 -0.00007
O4 -0.00122 -0.00129 0.00171
O5 -0.02602 0.03126 -0.04207
O6 -0.04344 -0.05326 0.01703
O7 0.00028 -0.00039 -0.00040
O8 0.00025 0.00017 0.00157
O9 -0.00104 0.00022 -0.00103
O10 -0.00038 0.00121 -0.00080
O11 -0.00563 0.00109 -0.00038
O12 0.00041 -0.00073 -0.00396
O13 -0.00025 -0.00185 0.00021
O14 0.01173 -0.00151 -0.00802
O15 -0.00089 0.00113 -0.00121
O16 -0.00045 -0.00028 0.00216
O17 -0.00022 -0.00024 -0.00006
O18 0.00042 0.00020 0.00111
Sn1 0.16123 -0.00482 0.00208
Sn2 -0.00028 0.00070 -0.00084
Sn3 -0.00020 0.00005 0.00070
Sn4 -0.00470 0.00113 -0.00122
Pb1 0.00730 0.00265 -0.00164
Pb2 -0.00161 0.00025 -0.00010
Pb3 -0.01426 -0.00254 -0.00518
Pb4 -0.00191 0.00009 -0.00042
Pb5 0.00031 0.00042 -0.00112

Sn1 moved by 0.00437 0.01435 -0.00002; energy -94918.714465
B1 -0.00445 -0.00038 -0.00269
B2 0.00687 0.00977 0.02633
B3 0.00284 -0.00008 0.00294
B4 0.00060 0.00007 -0.00216
B5 0.00110 0.00507 -0.00090
B6 0.01906 0.00400 -0.02448
O1 0.00186 0.00112 0.00337
O2 -0.01650 0.07370 0.04457
O3 -0.00019 -0.00079 -0.00202
O4 -0.00210 -0.00138 0.00133
O5 -0.03875 0.04258 -0.02826
O6 0.06525 0.07624 -0.02697
O7 0.00110 -0.00856 -0.00434
O8 0.00020 0.00100 0.00183
O9 -0.00026 -0.00617 0.00324
O10 -0.00224 -0.00504 0.00200
O11 -0.00784 -0.00154 -0.00999
O12 0.00330 -0.00230 -0.01446
O13 0.00370 -0.01083 -0.00110
O14 0.00160 0.00064 0.01869
O15 0.00635 -0.00671 0.00628
O16 -0.00496 -0.01194 -0.00082
O17 -0.00074 0.00014 -0.00011
O18 0.00050 0.00244 0.00188
Sn1 -0.03480 -0.22692 0.01262
Sn2 -0.00035 -0.00047 -0.00150
Sn3 -0.00052 0.01400 0.00221
Sn4 0.00170 0.01986 -0.00445
Pb1 -0.00242 0.00823 -0.01287
Pb2 -0.00045 -0.00702 0.00448
Pb3 0.00015 0.03301 0.00794
Pb4 -0.00020 -0.00669 -0.00224
Pb5 0.00059 0.00491 -0.00038

Sn1 moved by -0.00437 -0.01435 0.00002; energy -94918.714426
B1 0.00475 0.00042 0.00571
B2 -0.00653 -0.01050 -0.02573
B3 -0.00323 -0.00082 -0.00324
B4 -0.00004 -0.00101 -0.00122
B5 0.00013 -0.00538 -0.00026
B6 -0.02115 -0.00465 0.02727
O1 -0.00252 -0.00072 -0.00394
O2 0.01719 -0.07659 -0.04824
O3 0.00013 0.00003 0.00170
O4 0.00181 0.00155 -0.00154
O5 0.03891 -0.04082 0.02639
O6 -0.07072 -0.08081 0.02860
O7 -0.00105 0.00900 0.00466
O8 0.00040 -0.00076 0.00099
O9 -0.00053 0.00676 -0.00352
O10 0.00266 0.00647 -0.00084
O11 0.00749 0.00135 0.00924
O12 -0.00279 0.00287 0.01491
O13 -0.00338 0.01063 0.00203
O14 -0.00086 -0.00009 -0.01945
O15 -0.00589 0.00601 -0.00695
O16 0.00514 0.01118 -0.00071
O17 0.00072 -0.00057 0.00017
O18 -0.00038 -0.00308 -0.00024
Sn1 0.03999 0.23327 -0.01131
Sn2 0.00007 0.00157 0.00133
Sn3 0.00045 -0.01437 -0.00238
Sn4 -0.00142 -0.01843 0.00442
Pb1 0.00242 -0.00989 0.01373
Pb2 0.00000 0.00824 -0.00522
Pb3 -0.00059 -0.03262 -0.00707
Pb4 -0.00106 0.00714 0.00209
Pb5 -0.00014 -0.00538 -0.00143

Sn1 moved by 0.00278 0.00257 0.01451; energy -94918.714757
B1 0.00110 0.00039 0.00490
B2 0.00986 0.01662 0.04435
B3 -0.00166 0.00118 0.00569
B4 0.00096 0.00167 0.00811
B5 -0.00077 -0.00205 -0.01374
B6 0.03189 -0.01176 0.01140
O1 0.00007 -0.00163 -0.00386
O2 -0.01366 0.05975 0.05969
O3 0.00184 -0.00170 -0.00532
O4 0.00027 0.00429 -0.00739
O5 0.04823 -0.04303 0.06359
O6 -0.01857 0.00530 0.02749
O7 -0.00262 0.00252 -0.00334
O8 -0.00136 -0.00299 -0.00683
O9 0.00097 -0.00153 0.00818
O10 -0.00288 0.00044 0.00709
O11 -0.01393 -0.00532 -0.01018
O12 0.00452 -0.00246 -0.01798
O13 0.00349 -0.00091 0.00927
O14 -0.00724 0.00079 -0.01204
O15 0.00046 -0.00089 -0.00036
O16 0.00143 -0.00035 -0.00171
O17 -0.00074 0.00172 -0.00621
O18 0.00164 -0.00248 -0.00665
Sn1 -0.03417 -0.02294 -0.18557
Sn2 0.00049 -0.00123 0.00499
Sn3 -0.00059 0.00526 -0.00024
Sn4 0.00209 -0.00122 0.00023
Pb1 -0.00353 -0.01612 0.01697
Pb2 -0.00166 -0.00336 0.01109
Pb3 -0.00587 0.01339 -0.01934
Pb4 -0.00003 0.00476 0.01021
Pb5 -0.00005 0.00386 0.00748

Sn1 moved by -0.00278 -0.00257 -0.01451; energy -94918.714735
B1 -0.00080 -0.00033 -0.00179
B2 -0.00946 -0.01781 -0.04419
B3 0.00119 -0.00210 -0.00609
B4 -0.00041 -0.00262 -0.01151
B5 0.00198 0.00176 0.01253
B6 -0.03329 0.01103 -0.00872
O1 -0.00075 0.00201 0.00323
O2 0.01473 -0.06480 -0.06394
O3 -0.00191 0.00095 0.00506
O4 -0.00049 -0.00408 0.00716
O5 -0.04496 0.04138 -0.06271
O6 0.01915 -0.00554 -0.02873
O7 0.00266 -0.00189 0.00379
O8 0.00196 0.00324 0.00967
O9 -0.00170 0.00207 -0.00845
O10 0.00330 0.00098 -0.00589
O11 0.01371 0.00525 0.00949
O12 -0.00406 0.00307 0.01854
O13 -0.00321 0.00066 -0.00838
O14 0.00788 -0.00020 0.01133
O15 -0.00002 0.00022 -0.00037
O16 -0.00124 -0.00041 0.00011
O17 0.00073 -0.00215 0.00628
O18 -0.00154 0.00181 0.00830
Sn1 0.02919 0.03087 0.18753
Sn2 -0.00076 0.00235 -0.00516
Sn3 0.00051 -0.00560 0.00022
Sn4 -0.00193 0.00270 -0.00021
Pb1 0.00348 0.01418 -0.01602
Pb2 0.00122 0.00460 -0.01194
Pb3 0.00554 -0.01299 0.02047
Pb4 -0.00122 -0.00421 -0.01030
Pb5 0.00051 -0.00440 -0.00929

Sn2 moved by 0.01500 0.00008 0.00005; energy -94918.714785
B1 -0.00745 0.00091 -0.01004
B2 -0.00094 -0.00057 0.00193
B3 0.07615 -0.00613 -0.02331
B4 -0.00141 -0.00118 -0.00219
B5 0.00009 -0.00010 -0.00074
B6 -0.00159 0.00003 0.00088
O1 0.02067 -0.02778 -0.01931
O2 -0.00048 0.00025 -0.00117
O3 0.06718 0.06531 -0.01751
O4 0.02415 -0.03004 0.04031
O5 0.00084 0.00210 -0.00252
O6 0.00033 -0.00034 -0.00066
O7 -0.00955 0.00330 0.01252
O8 0.00112 0.00125 0.00129
O9 0.00012 0.00003 0.00030
O10 -0.00050 0.00026 0.00059
O11 0.00053 -0.00115 -0.00020
O12 0.00076 -0.00191 -0.00124
O13 0.00021 -0.00003 0.00052
O14 0.00031 0.00079 0.00014
O15 0.00659 -0.00245 0.00064
O16 -0.00162 0.00088 0.00322
O17 -0.00079 -0.00041 0.00096
O18 0.00056 -0.00092 0.00212
Sn1 0.00075 -0.00038 0.00110
Sn2 -0.18653 -0.00578 0.00561
Sn3 0.00133 -0.00126 -0.00205
Sn4 0.00148 0.00087 0.00002
Pb1 -0.00718 -0.00480 0.00401
Pb2 0.00371 0.00111 -0.00135
Pb3 -0.00028 -0.00029 0.00058
Pb4 -0.00052 0.00079 -0.00060
Pb5 0.01197 0.00762 0.00616

Sn2 moved by -0.01500 -0.00008 -0.00005; energy -94918.714817
B1 0.00756 -0.00088 0.01280
B2 0.00105 -0.00011 -0.00140
B3 -0.07592 0.00578 0.02205
B4 0.00197 0.00022 -0.00117
B5 0.00113 -0.00020 -0.00046
B6 -0.00011 -0.00049 0.00200
O1 -0.02085 0.02849 0.01903
O2 -0.00027 -0.00038 0.00082
O3 -0.06101 -0.06136 0.01497
O4 -0.02610 0.03194 -0.04334
O5 -0.00109 -0.00071 0.00032
O6 -0.00012 -0.00021 -0.00036
O7 0.00949 -0.00273 -0.01192
O8 -0.00052 -0.00098 0.00153
O9 -0.00088 0.00057 -0.00057
O10 0.00092 0.00122 0.00060
O11 -0.00080 0.00096 -0.00054
O12 -0.00030 0.00241 0.00179
O13 0.00007 -0.00019 0.00037
O14 0.00029 -0.00026 -0.00100
O15 -0.00600 0.00172 -0.00129
O16 0.00178 -0.00159 -0.00465
O17 0.00076 -0.00002 -0.00089
O18 -0.00044 0.00025 -0.00047
Sn1 0.00045 0.00017 -0.00024
Sn2 0.18075 -0.00045 -0.00046
Sn3 -0.00139 0.00078 0.00184
Sn4 -0.00123 0.00065 -0.00003
Pb1 0.00710 0.00295 -0.00308
Pb2 -0.00412 0.00004 0.00066
Pb3 0.00000 0.00057 0.00036
Pb4 -0.00074 -0.00024 0.00052
Pb5 -0.01144 -0.00791 -0.00781

Sn2 moved by 0.00437 0.01435 -0.00002; energy -94918.714335
B1 0.00524 0.00739 0.02272
B2 -0.00175 -0.00202 -0.00465
B3 0.01936 -0.00249 -0.02489
B4 0.00018 0.00670 -0.00077
B5 0.00100 0.00008 -0.00085
B6 0.00046 -0.00085 0.00320
O1 -0.02102 0.08213 0.05021
O2 0.00106 0.00161 0.00314
O3 0.08536 0.08720 -0.02633
O4 -0.03420 0.03863 -0.02862
O5 -0.00113 0.00020 -0.00033
O6 -0.00002 -0.00052 -0.00126
O7 0.00419 0.00760 0.01647
O8 0.00180 -0.00992 -0.00009
O9 -0.00086 0.00046 0.00048
O10 0.00009 0.00197 0.00134
O11 0.00231 -0.00613 0.00546
O12 -0.00424 -0.01069 0.00186
O13 0.00019 0.00002 0.00013
O14 0.00210 -0.00496 -0.00357
O15 -0.00822 0.00248 -0.00901
O16 0.00269 -0.00490 -0.01174
O17 0.00025 -0.00725 0.00362
O18 -0.00225 -0.00580 0.00245
Sn1 0.00051 -0.00115 -0.00094
Sn2 -0.05721 -0.24118 0.00524
Sn3 0.00027 -0.00463 -0.00230
Sn4 0.00074 -0.00346 0.00514
Pb1 -0.00262 0.00511 -0.00983
Pb2 0.00108 0.01529 -0.00941
Pb3 0.00106 0.00421 -0.00041
Pb4 0.00010 0.01421 0.00522
Pb5 0.00348 0.03065 0.00829

Sn2 moved by -0.00437 -0.01435 0.00002; energy -94918.714353
B1 -0.00505 -0.00729 -0.01973
B2 0.00183 0.00135 0.00528
B3 -0.01938 0.00168 0.02450
B4 0.00038 -0.00759 -0.00266
B5 0.00022 -0.00039 -0.00032
B6 -0.00220 0.00039 -0.00035
O1 0.01882 -0.07946 -0.04770
O2 -0.00181 -0.00176 -0.00355
O3 -0.07930 -0.08454 0.02405
O4 0.03364 -0.03880 0.02808
O5 0.00091 0.00122 -0.00190
O6 0.00023 -0.00003 0.00025
O7 -0.00418 -0.00708 -0.01617
O8 -0.00121 0.01014 0.00287
O9 0.00010 0.00013 -0.00078
O10 0.00035 -0.00050 -0.00018
O11 -0.00257 0.00596 -0.00624
O12 0.00478 0.01125 -0.00136
O13 0.00009 -0.00025 0.00074
O14 -0.00151 0.00555 0.00275
O15 0.00873 -0.00314 0.00839
O16 -0.00252 0.00416 0.01029
O17 -0.00023 0.00682 -0.00353
O18 0.00236 0.00515 -0.00073
Sn1 0.00069 0.00096 0.00182
Sn2 0.05231 0.23680 -0.00625
Sn3 -0.00036 0.00427 0.00223
Sn4 -0.00052 0.00499 -0.00520
Pb1 0.00254 -0.00713 0.01076
Pb2 -0.00158 -0.01392 0.00865
Pb3 -0.00134 -0.00396 0.00138
Pb4 -0.00137 -0.01375 -0.00546
Pb5 -0.00284 -0.03125 -0.00997

Sn2 moved by 0.00278 0.00257 0.01451; energy -94918.714703
B1 0.00152 0.01626 0.04490
B2 0.00145 -0.00037 0.00268
B3 0.03511 -0.01094 -0.00142
B4 -0.00093 -0.00346 -0.01361
B5 0.00116 0.00116 0.00969
B6 -0.00229 0.00100 0.00732
O1 -0.02045 0.07128 0.06868
O2 -0.00037 -0.00181 -0.00322
O3 -0.01204 0.01035 0.02940
O4 0.03949 -0.04010 0.06491
O5 0.00017 0.00485 -0.00795
O6 0.00140 -0.00084 -0.00546
O7 -0.00571 -0.00287 -0.01222
O8 0.00492 -0.00250 0.01024
O9 -0.00189 0.00120 -0.00597
O10 0.00253 -0.00043 -0.00630
O11 0.00013 -0.00121 -0.00124
O12 0.00004 -0.00259 0.00034
O13 -0.00049 -0.00309 -0.00868
O14 -0.00316 0.00561 -0.00277
O15 -0.01483 -0.00056 -0.01553
O16 0.00701 -0.00512 -0.01679
O17 -0.00003 -0.00147 0.00883
O18 -0.00174 0.00271 0.00705
Sn1 0.00131 -0.00198 0.00551
Sn2 -0.02733 -0.04190 -0.19082
Sn3 -0.00038 0.00718 0.01108
Sn4 0.00171 -0.00327 0.01237
Pb1 -0.00328 -0.01889 0.01866
Pb2 0.00009 -0.00119 -0.00107
Pb3 0.00007 0.00349 0.00792
Pb4 -0.00074 0.00329 -0.00108
Pb5 -0.00245 0.01620 -0.01545

Sn2 moved by -0.00278 -0.00257 -0.01451; energy -94918.714707
B1 -0.00161 -0.01568 -0.04148
B2 -0.00133 -0.00032 -0.00222
B3 -0.03593 0.01033 0.00142
B4 0.00151 0.00249 0.01022
B5 0.00008 -0.00146 -0.01087
B6 0.00062 -0.00147 -0.00438
O1 0.01757 -0.06602 -0.06522
O2 -0.00036 0.00168 0.00291
O3 0.01147 -0.01146 -0.02963
O4 -0.04336 0.04335 -0.06870
O5 -0.00045 -0.00346 0.00574
O6 -0.00117 0.00030 0.00441
O7 0.00567 0.00330 0.01247
O8 -0.00431 0.00277 -0.00741
O9 0.00111 -0.00060 0.00568
O10 -0.00209 0.00191 0.00749
O11 -0.00042 0.00101 0.00054
O12 0.00047 0.00311 0.00031
O13 0.00077 0.00284 0.00954
O14 0.00379 -0.00519 0.00182
O15 0.01521 -0.00020 0.01472
O16 -0.00676 0.00434 0.01528
O17 -0.00001 0.00106 -0.00875
O18 0.00184 -0.00335 -0.00541
Sn1 -0.00012 0.00176 -0.00464
Sn2 0.03415 0.03498 0.18989
Sn3 0.00029 -0.00768 -0.01127
Sn4 -0.00141 0.00474 -0.01228
Pb1 0.00325 0.01724 -0.01783
Pb2 -0.00050 0.00244 0.00022
Pb3 -0.00036 -0.00316 -0.00697
Pb4 -0.00054 -0.00285 0.00091
Pb5 0.00294 -0.01676 0.01347

Sn3 moved by 0.01500 0.00008 0.00005; energy -94918.714803
B1 -0.00021 0.00014 0.00105
B2 -0.00076 -0.00033 -0.00047
B3 -0.00678 -0.00088 -0.00519
B4 -0.00083 -0.00059 -0.00052
B5 0.07474 -0.00246 -0.01936
B6 -0.00275 -0.00013 0.00107
O1 -0.00023 0.00040 0.00014
O2 -0.00046 0.00032 0.00048
O3 -0.00086 0.00082 0.00315
O4 0.00438 -0.00045 -0.00020
O5 0.00066 0.00019 -0.00084
O6 0.00078 -0.00089 0.00053
O7 0.01529 -0.01815 -0.01439
O8 0.00031 0.00040 0.00059
O9 0.02261 -0.03563 0.04066
O10 0.07158 0.06825 -0.02602
O11 0.00103 0.00125 -0.00187
O12 0.00061 0.00031 0.00029
O13 -0.01017 0.00108 0.01034
O14 0.00011 0.00149 -0.00095
O15 0.00056 -0.00041 0.00013
O16 -0.00058 -0.00085 -0.00036
O17 0.00053 -0.00141 0.00085
O18 0.00196 -0.00127 -0.00082
Sn1 0.00076 -0.00057 -0.00003
Sn2 0.00123 0.00045 -0.00061
Sn3 -0.18421 -0.01226 0.00760
Sn4 0.00147 0.00037 -0.00059
Pb1 0.01124 0.00282 0.00520
Pb2 -0.00008 0.00037 -0.00014
Pb3 -0.00629 -0.00242 0.00228
Pb4 0.00416 0.00072 -0.00099
Pb5 0.00019 -0.00069 -0.00104

Sn3 moved by -0.01500 -0.00008 -0.00005; energy -94918.714833
B1 0.00048 -0.00007 0.00200
B2 0.00088 -0.00035 0.00094
B3 0.00607 -0.00015 0.00455
B4 0.00138 -0.00036 -0.00286
B5 -0.07289 0.00281 0.01751
B6 0.00105 -0.00033 0.00185
O1 -0.00044 0.00000 -0.00071
O2 -0.00028 -0.00043 -0.00080
O3 0.00077 -0.00153 -0.00326
O4 -0.00450 0.00065 -0.00003
O5 -0.00092 0.00120 -0.00138
O6 -0.00056 0.00033 -0.00157
O7 -0.01469 0.01859 0.01467
O8 0.00029 -0.00015 0.00224
O9 -0.02500 0.03816 -0.04364
O10 -0.06477 -0.06184 0.02422
O11 -0.00132 -0.00141 0.00112
O12 -0.00011 0.00024 0.00033
O13 0.01029 -0.00135 -0.00936
O14 0.00048 -0.00095 0.00006
O15 -0.00009 -0.00032 -0.00077
O16 0.00078 0.00013 -0.00119
O17 -0.00051 0.00094 -0.00075
O18 -0.00189 0.00057 0.00241
Sn1 0.00044 0.00036 0.00094
Sn2 -0.00146 0.00068 0.00040
Sn3 0.17847 0.00447 -0.00159
Sn4 -0.00124 0.00115 0.00056
Pb1 -0.01117 -0.00447 -0.00417
Pb2 -0.00033 0.00085 -0.00069
Pb3 0.00597 0.00269 -0.00130
Pb4 -0.00543 -0.00026 0.00104
Pb5 0.00026 0.00015 -0.00081

Sn3 moved by 0.00437 0.01435 -0.00002; energy -94918.714292
B1 0.00116 0.00018 0.00256
B2 0.00294 -0.00043 0.00369
B3 0.00549 0.01491 0.02140
B4 -0.00287 -0.00203 -0.00537
B5 0.01782 0.00570 -0.02315
B6 -0.00187 0.00488 -0.00023
O1 -0.00040 -0.00051 -0.00201
O2 0.00176 -0.00882 -0.00476
O3 0.00326 -0.00669 -0.01219
O4 -0.00854 -0.00171 -0.00850
O5 0.00069 -0.00592 0.00229
O6 -0.00239 -0.00605 0.00139
O7 -0.01294 0.07739 0.05175
O8 0.00214 0.00133 0.00389
O9 -0.03916 0.04599 -0.03301
O10 0.09157 0.08786 -0.03387
O11 -0.00229 -0.00135 0.00066
O12 -0.00012 -0.00002 -0.00123
O13 0.00254 0.00203 0.01986
O14 0.00348 -0.01022 -0.00116
O15 -0.00113 0.00080 -0.00095
O16 0.00063 0.00189 -0.00057
O17 0.00322 -0.00548 0.00634
O18 -0.00321 -0.01107 0.00021
Sn1 0.00028 0.01401 0.00320
Sn2 -0.00070 -0.00361 0.00795
Sn3 -0.06193 -0.24497 0.01995
Sn4 0.00075 -0.00755 -0.00273
Pb1 -0.00039 0.03115 0.00640
Pb2 -0.00045 -0.00041 -0.00088
Pb3 -0.00206 0.00923 -0.01073
Pb4 0.00142 0.01490 -0.00899
Pb5 0.00130 0.00455 -0.00125

Sn3 moved by -0.00437 -0.01435 0.00002; energy -94918.714335
B1 -0.00088 -0.00012 0.00049
B2 -0.00288 -0.00025 -0.00327
B3 -0.00612 -0.01580 -0.02182
B4 0.00340 0.00110 0.00205
B5 -0.01614 -0.00579 0.02210
B6 0.00018 -0.00533 0.00311
O1 -0.00026 0.00091 0.00144
O2 -0.00251 0.00879 0.00450
O3 -0.00335 0.00594 0.01208
O4 0.00835 0.00194 0.00827
O5 -0.00093 0.00733 -0.00452
O6 0.00262 0.00553 -0.00241
O7 0.01184 -0.07434 -0.04798
O8 -0.00154 -0.00110 -0.00108
O9 0.03771 -0.04556 0.03201
O10 -0.08486 -0.08295 0.03248
O11 0.00203 0.00121 -0.00143
O12 0.00063 0.00057 0.00186
O13 -0.00237 -0.00235 -0.01912
O14 -0.00292 0.01067 0.00020
O15 0.00161 -0.00154 0.00029
O16 -0.00042 -0.00264 -0.00098
O17 -0.00320 0.00502 -0.00625
O18 0.00332 0.01041 0.00139
Sn1 0.00091 -0.01427 -0.00232
Sn2 0.00046 0.00472 -0.00820
Sn3 0.05722 0.23854 -0.02045
Sn4 -0.00054 0.00917 0.00280
Pb1 0.00049 -0.03309 -0.00542
Pb2 0.00003 0.00164 0.00005
Pb3 0.00174 -0.00910 0.01173
Pb4 -0.00277 -0.01419 0.00894
Pb5 -0.00085 -0.00510 -0.00059

Sn3 moved by 0.00278 0.00257 0.01451; energy -94918.714718
B1 0.00098 0.00141 0.01194
B2 -0.00124 0.00057 0.00705
B3 0.00976 0.02151 0.04107
B4 0.00249 0.00010 -0.00020
B5 0.03268 -0.00842 0.00898
B6 -0.00227 -0.00226 -0.01096
O1 -0.00063 -0.00344 -0.01014
O2 -0.00348 0.00242 -0.00382
O3 0.00541 -0.00649 -0.01849
O4 -0.01622 -0.00507 -0.00962
O5 0.00115 -0.00136 0.00662
O6 -0.00287 -0.00054 0.00614
O7 -0.01387 0.06940 0.07048
O8 0.00004 -0.00155 -0.00121
O9 0.04031 -0.04409 0.06200
O10 -0.01831 0.00574 0.02782
O11 0.00136 0.00408 -0.00802
O12 0.00246 -0.00041 -0.00518
O13 -0.00603 -0.00154 -0.01135
O14 0.00421 -0.00209 0.00775
O15 -0.00279 0.00101 -0.00619
O16 0.00201 -0.00124 -0.00753
O17 0.00013 -0.00106 -0.00062
O18 0.00032 -0.00185 0.00225
Sn1 -0.00021 0.00486 0.00027
Sn2 -0.00196 -0.00190 0.01315
Sn3 -0.02685 -0.03005 -0.19110
Sn4 0.00058 0.00499 0.00963
Pb1 -0.00375 0.01107 -0.01803
Pb2 0.00018 -0.00086 0.00582
Pb3 -0.00347 -0.01434 0.01549
Pb4 -0.00058 -0.00259 -0.00062
Pb5 0.00044 0.00399 0.00661

Sn3 moved by -0.00278 -0.00257 -0.01451; energy -94918.714734
B1 -0.00070 -0.00135 -0.00885
B2 0.00138 -0.00125 -0.00652
B3 -0.01048 -0.02196 -0.04112
B4 -0.00193 -0.00105 -0.00324
B5 -0.03181 0.00839 -0.00987
B6 0.00058 0.00180 0.01389
O1 -0.00003 0.00382 0.00953
O2 0.00276 -0.00263 0.00343
O3 -0.00543 0.00571 0.01828
O4 0.01587 0.00519 0.00931
O5 -0.00146 0.00282 -0.00886
O6 0.00312 0.00005 -0.00721
O7 0.01221 -0.06345 -0.06531
O8 0.00058 0.00181 0.00408
O9 -0.04427 0.04786 -0.06524
O10 0.01815 -0.00464 -0.02642
O11 -0.00168 -0.00425 0.00726
O12 -0.00196 0.00096 0.00577
O13 0.00626 0.00121 0.01204
O14 -0.00361 0.00261 -0.00867
O15 0.00326 -0.00173 0.00553
O16 -0.00179 0.00051 0.00596
O17 -0.00013 0.00058 0.00075
O18 -0.00020 0.00117 -0.00054
Sn1 0.00142 -0.00517 0.00048
Sn2 0.00172 0.00300 -0.01327
Sn3 0.03286 0.02100 0.18878
Sn4 -0.00038 -0.00348 -0.00963
Pb1 0.00376 -0.01300 0.01879
Pb2 -0.00060 0.00207 -0.00663
Pb3 0.00320 0.01472 -0.01456
Pb4 -0.00068 0.00317 0.00048
Pb5 0.00001 -0.00448 -0.00844

Sn4 moved by 0.01500 0.00008 0.00005; energy -94918.714965
B1 0.07637 -0.01556 -0.01754
B2 -0.00068 0.00041 -0.00108
B3 -0.00046 -0.00028 -0.00005
B4 -0.00069 -0.00051 -0.00239
B5 -0.00704 0.00053 -0.00933
B6 -0.00261 -0.00045 0.00355
O1 -0.01236 0.00435 0.00486
O2 0.00063 0.00134 0.00014
O3 -0.00030 -0.00035 -0.00022
O4 -0.00003 0.00025 -0.00020
O5 0.00121 -0.00126 -0.00028
O6 -0.00021 -0.00098 -0.00320
O7 0.00005 0.00024 0.00009
O8 0.00026 0.00047 0.00200
O9 0.00549 -0.00107 0.00063
O10 -0.00085 0.00186 0.00436
O11 -0.00059 -0.00012 0.00108
O12 0.00046 -0.00041 0.00177
O13 0.02189 -0.03052 -0.01602
O14 0.00052 0.00034 -0.00155
O15 0.03690 -0.02574 0.05136
O16 0.02925 0.04769 -0.01731
O17 0.00092 0.00093 -0.00158
O18 0.00032 -0.00043 0.00089
Sn1 0.00540 0.00009 0.00160
Sn2 0.00122 0.00080 0.00125
Sn3 0.00133 -0.00001 0.00017
Sn4 -0.16219 0.01774 -0.00918
Pb1 -0.00007 -0.00152 0.00077
Pb2 -0.00113 0.00150 -0.00136
Pb3 0.01297 0.00460 0.00644
Pb4 -0.00051 0.00032 0.00037
Pb5 -0.00544 -0.00427 -0.00009

Sn4 moved by -0.01500 -0.00008 -0.00005; energy -94918.714966
B1 -0.07568 0.01610 0.01993
B2 0.00078 -0.00110 0.00157
B3 0.00000 -0.00064 -0.00033
B4 0.00126 -0.00044 -0.00100
B5 0.00807 -0.00091 0.00779
B6 0.00095 0.00000 -0.00062
O1 0.01153 -0.00397 -0.00548
O2 -0.00140 -0.00139 -0.00044
O3 0.00023 -0.00039 -0.00005
O4 -0.00021 -0.00004 -0.00002
O5 -0.00150 0.00272 -0.00199
O6 0.00041 0.00042 0.00212
O7 0.00001 0.00031 0.00031
O8 0.00035 -0.00023 0.00083
O9 -0.00613 0.00167 -0.00090
O10 0.00123 -0.00039 -0.00303
O11 0.00029 -0.00003 -0.00183
O12 0.00004 0.00095 -0.00116
O13 -0.02116 0.03062 0.01715
O14 0.00006 0.00016 0.00063
O15 -0.03947 0.02687 -0.05600
O16 -0.02559 -0.04512 0.01352
O17 -0.00094 -0.00138 0.00165
O18 -0.00021 -0.00023 0.00077
Sn1 -0.00420 -0.00044 -0.00060
Sn2 -0.00148 0.00032 -0.00142
Sn3 -0.00137 -0.00041 -0.00034
Sn4 0.16142 -0.02225 0.01576
Pb1 0.00003 -0.00034 0.00013
Pb2 0.00071 -0.00023 0.00059
Pb3 -0.01316 -0.00416 -0.00539
Pb4 -0.00076 0.00022 -0.00046
Pb5 0.00588 0.00372 -0.00171

Sn4 moved by 0.00437 0.01435 -0.00002; energy -94918.714516
B1 0.02876 -0.00193 -0.02406
B2 0.00217 0.00524 0.00101
B3 -0.00013 -0.00029 -0.00141
B4 0.00296 -0.00093 -0.00040
B5 0.00615 0.00873 0.02667
B6 -0.00437 -0.00120 -0.00314
O1 -0.00274 0.00166 0.01510
O2 0.00253 -0.01071 -0.00231
O3 -0.00027 0.00116 0.00148
O4 -0.00046 0.00002 0.00076
O5 0.00482 -0.00690 0.00510
O6 -0.00583 -0.01248 -0.00033
O7 0.00021 0.00201 0.00094
O8 0.00174 -0.00625 -0.00124
O9 -0.00946 0.00085 -0.01050
O10 0.00469 -0.00151 -0.01375
O11 -0.00125 -0.00730 0.00334
O12 -0.00208 -0.00404 0.00098
O13 -0.02308 0.08572 0.04789
O14 0.00214 0.00122 0.00315
O15 -0.03311 0.03102 -0.01848
O16 0.05698 0.07914 -0.03257
O17 -0.00150 -0.00156 0.00181
O18 -0.00050 -0.00082 -0.00014
Sn1 0.00160 0.01924 -0.00447
Sn2 0.00039 -0.00362 -0.00291
Sn3 0.00002 -0.00838 0.00563
Sn4 -0.02858 -0.22516 0.00127
Pb1 0.00067 0.00393 -0.00009
Pb2 -0.00101 0.01342 0.00622
Pb3 0.00229 0.03282 0.00798
Pb4 -0.00082 -0.00037 -0.00172
Pb5 -0.00292 0.00727 -0.01184

Sn4 moved by -0.00437 -0.01435 0.00002; energy -94918.714531
B1 -0.02818 0.00208 0.02720
B2 -0.00206 -0.00590 -0.00056
B3 -0.00031 -0.00062 0.00105
B4 -0.00245 -0.00002 -0.00304
B5 -0.00508 -0.00898 -0.02794
B6 0.00263 0.00075 0.00614
O1 0.00194 -0.00128 -0.01584
O2 -0.00330 0.01056 0.00192
O3 0.00021 -0.00191 -0.00177
O4 0.00022 0.00018 -0.00100
O5 -0.00507 0.00829 -0.00733
O6 0.00611 0.01197 -0.00078
O7 -0.00015 -0.00147 -0.00054
O8 -0.00112 0.00656 0.00412
O9 0.00874 -0.00021 0.01023
O10 -0.00429 0.00295 0.01505
O11 0.00099 0.00713 -0.00406
O12 0.00258 0.00461 -0.00033
O13 0.02161 -0.08278 -0.04354
O14 -0.00154 -0.00071 -0.00409
O15 0.03386 -0.03232 0.01825
O16 -0.05167 -0.07582 0.02794
O17 0.00151 0.00114 -0.00176
O18 0.00061 0.00016 0.00182
Sn1 -0.00045 -0.01938 0.00541
Sn2 -0.00068 0.00479 0.00282
Sn3 -0.00008 0.00796 -0.00587
Sn4 0.02501 0.21991 -0.00210
Pb1 -0.00070 -0.00580 0.00100
Pb2 0.00060 -0.01221 -0.00715
Pb3 -0.00240 -0.03260 -0.00693
Pb4 -0.00044 0.00092 0.00163
Pb5 0.00336 -0.00794 0.01003

Sn4 moved by 0.00278 0.00257 0.01451; energy -94918.714634
B1 0.03154 -0.01593 0.01748
B2 -0.00045 -0.00169 -0.01181
B3 0.00064 0.00257 0.00912
B4 -0.00168 0.00076 0.00423
B5 0.00404 0.01755 0.04262
B6 -0.00008 0.00010 0.00428
O1 -0.00797 0.00090 -0.01559
O2 0.00368 -0.00105 0.00820
O3 0.00191 -0.00208 -0.00684
O4 -0.00178 0.00161 -0.00603
O5 0.00010 -0.00016 -0.00160
O6 0.00158 -0.00077 -0.00115
O7 -0.00105 -0.00346 -0.00865
O8 -0.00344 0.00413 -0.00171
O9 -0.01368 -0.00289 -0.01202
O10 0.00644 -0.00187 -0.01540
O11 -0.00066 -0.00128 0.00850
O12 -0.00224 0.00128 0.00656
O13 -0.01747 0.06837 0.06164
O14 0.00060 -0.00144 -0.00359
O15 0.06089 -0.03649 0.07234
O16 -0.02524 0.00099 0.02926
O17 0.00136 0.00412 -0.00788
O18 0.00224 -0.00156 -0.00478
Sn1 0.00259 -0.00146 0.00055
Sn2 0.00009 0.00509 0.01098
Sn3 -0.00041 -0.00428 0.01121
Sn4 -0.03394 -0.03513 -0.20012
Pb1 -0.00036 0.00284 0.00797
Pb2 -0.00107 0.00683 0.00012
Pb3 -0.00442 0.01249 -0.01770
Pb4 0.00001 -0.00114 0.00601
Pb5 -0.00176 -0.01695 0.01377

Sn4 moved by -0.00278 -0.00257 -0.01451; energy -94918.714625
B1 -0.03163 0.01627 -0.01426
B2 0.00058 0.00100 0.01233
B3 -0.00107 -0.00349 -0.00949
B4 0.00229 -0.00170 -0.00758
B5 -0.00313 -0.01733 -0.04348
B6 -0.00163 -0.00056 -0.00141
O1 0.00726 -0.00057 0.01487
O2 -0.00442 0.00094 -0.00856
O3 -0.00197 0.00133 0.00656
O4 0.00154 -0.00142 0.00581
O5 -0.00035 0.00152 -0.00057
O6 -0.00133 0.00025 0.00014
O7 0.00111 0.00400 0.00904
O8 0.00408 -0.00402 0.00446
O9 0.01286 0.00342 0.01164
O10 -0.00598 0.00330 0.01663
O11 0.00034 0.00115 -0.00927
O12 0.00273 -0.00072 -0.00597
O13 0.01588 -0.06397 -0.05753
O14 0.00000 0.00194 0.00272
O15 -0.06547 0.03855 -0.07731
O16 0.02538 -0.00188 -0.03059
O17 -0.00140 -0.00457 0.00796
O18 -0.00213 0.00090 0.00640
Sn1 -0.00133 0.00126 0.00031
Sn2 -0.00037 -0.00400 -0.01116
Sn3 0.00037 0.00379 -0.01130
Sn4 0.04172 0.02895 0.20092
Pb1 0.00033 -0.00464 -0.00707
Pb2 0.00065 -0.00568 -0.00104
Pb3 0.00416 -0.01229 0.01850
Pb4 -0.00128 0.00167 -0.00610
Pb5 0.00222 0.01656 -0.01563

Pb1 moved by 0.01500 0.00008 0.00005; energy -94918.715682
B1 -0.00032 -0.00009 0.00042
B2 -0.00027 -0.00055 -0.00061
B3 0.03137 0.00699 0.01128
B4 -0.00899 -0.00291 0.00412
B5 -0.01162 -0.00058 0.00395
B6 0.03342 0.00183 0.02058
O1 -0.00032 0.00119 0.00143
O2 -0.00009 0.00093 0.00109
O3 -0.00266 0.00167 -0.00603
O4 0.00002 -0.00384 -0.00366
O5 -0.00746 -0.00197 -0.00591
O6 -0.00145 0.00258 -0.00825
O7 -0.00803 -0.00043 -0.00299
O8 0.00050 -0.00039 -0.00207
O9 0.00303 0.00386 0.00235
O10 0.00657 0.00304 0.00242
O11 0.00006 -0.00051 0.00017
O12 0.00003 -0.00015 0.00089
O13 0.00152 -0.00051 -0.00156
O14 0.00831 -0.00980 -0.00352
O15 0.00082 -0.00067 0.00032
O16 -0.00011 -0.00057 -0.00039
O17 0.00283 0.00208 0.00157
O18 0.00631 -0.00005 0.00036
Sn1 -0.00669 -0.00043 -0.00174
Sn2 -0.00730 0.00006 -0.00208
Sn3 0.01127 -0.00403 -0.00556
Sn4 0.00006 0.00152 -0.00043
Pb1 -0.06583 0.00054 0.00067
Pb2 -0.00044 0.00157 -0.00071
Pb3 0.00229 0.00081 0.00014
Pb4 0.01126 -0.00120 -0.00523
Pb5 0.00191 0.00000 -0.00102

Pb1 moved by -0.01500 -0.00008 -0.00005; energy -94918.715674
B1 0.00060 0.00016 0.00264
B2 0.00039 -0.00013 0.00110
B3 -0.03154 -0.00812 -0.01106
B4 0.00975 0.00191 -0.00773
B5 0.01278 0.00036 -0.00499
B6 -0.03541 -0.00197 -0.01849
O1 -0.00034 -0.00081 -0.00201
O2 -0.00066 -0.00105 -0.00143
O3 0.00258 -0.00243 0.00566
O4 -0.00067 0.00379 0.00377
O5 0.00756 0.00348 0.00356
O6 0.00157 -0.00309 0.00740
O7 0.00859 0.00084 0.00344
O8 0.00010 0.00066 0.00503
O9 -0.00372 -0.00329 -0.00266
O10 -0.00625 -0.00181 -0.00139
O11 -0.00035 0.00035 -0.00092
O12 0.00047 0.00069 -0.00029
O13 -0.00122 0.00027 0.00239
O14 -0.00977 0.01131 0.00242
O15 -0.00035 -0.00005 -0.00098
O16 0.00033 -0.00015 -0.00117
O17 -0.00294 -0.00254 -0.00152
O18 -0.00614 -0.00042 0.00137
Sn1 0.00791 0.00018 0.00264
Sn2 0.00697 0.00112 0.00182
Sn3 -0.01128 0.00337 0.00522
Sn4 0.00016 0.00001 0.00043
Pb1 0.06761 -0.00324 0.00042
Pb2 0.00003 -0.00037 -0.00012
Pb3 -0.00258 -0.00055 0.00079
Pb4 -0.01272 0.00201 0.00540
Pb5 -0.00147 -0.00050 -0.00081

Pb1 moved by 0.00437 0.01435 -0.00002; energy -94918.715481
B1 -0.00086 -0.00026 -0.00115
B2 -0.00123 -0.00098 -0.00177
B3 0.01813 -0.00748 -0.01513
B4 -0.01440 0.00186 0.02827
B5 -0.01067 0.00400 0.02805
B6 0.01547 -0.00443 -0.01351
O1 -0.00083 0.00319 0.00460
O2 -0.00072 0.00220 0.00336
O3 -0.00806 0.00597 0.01037
O4 0.00643 0.00257 0.00464
O5 0.00677 0.00389 0.00302
O6 -0.00642 0.00485 0.01048
O7 -0.00608 -0.00279 -0.00118
O8 -0.00205 -0.00406 -0.01581
O9 0.00759 -0.00250 -0.00734
O10 0.00199 -0.00308 -0.00284
O11 0.00137 0.00032 -0.00074
O12 0.00063 0.00012 0.00128
O13 -0.00086 -0.00227 -0.01445
O14 -0.01027 0.00726 -0.00158
O15 0.00193 -0.00059 0.00015
O16 0.00006 -0.00031 0.00035
O17 0.00858 0.00158 -0.00773
O18 0.00439 0.01346 0.00638
Sn1 -0.00493 0.00986 -0.01633
Sn2 -0.00589 0.00764 -0.01908
Sn3 0.00644 0.02967 0.00416
Sn4 -0.00050 0.00601 0.00276
Pb1 -0.01721 -0.09123 -0.00226
Pb2 -0.00079 0.00582 0.00172
Pb3 0.00047 -0.00997 0.00299
Pb4 0.01061 0.02954 0.00617
Pb5 0.00092 -0.00989 0.00211

Pb1 moved by -0.00437 -0.01435 0.00002; energy -94918.715511
B1 0.00114 0.00033 0.00422
B2 0.00136 0.00030 0.00229
B3 -0.01872 0.00661 0.01487
B4 0.01490 -0.00273 -0.03152
B5 0.01210 -0.00435 -0.02960
B6 -0.01693 0.00396 0.01651
O1 0.00017 -0.00280 -0.00519
O2 -0.00002 -0.00234 -0.00373
O3 0.00802 -0.00673 -0.01064
O4 -0.00704 -0.00277 -0.00432
O5 -0.00677 -0.00207 -0.00580
O6 0.00661 -0.00538 -0.01163
O7 0.00637 0.00313 0.00156
O8 0.00265 0.00425 0.01862
O9 -0.00845 0.00299 0.00711
O10 -0.00194 0.00383 0.00360
O11 -0.00168 -0.00049 -0.00001
O12 -0.00012 0.00042 -0.00068
O13 0.00114 0.00207 0.01547
O14 0.01064 -0.00647 0.00065
O15 -0.00147 -0.00012 -0.00081
O16 0.00015 -0.00042 -0.00193
O17 -0.00855 -0.00198 0.00776
O18 -0.00390 -0.01249 -0.00333
Sn1 0.00609 -0.01014 0.01720
Sn2 0.00565 -0.00651 0.01895
Sn3 -0.00669 -0.03030 -0.00431
Sn4 0.00073 -0.00453 -0.00278
Pb1 0.01710 0.08853 0.00218
Pb2 0.00037 -0.00460 -0.00253
Pb3 -0.00076 0.01035 -0.00203
Pb4 -0.01170 -0.02893 -0.00626
Pb5 -0.00047 0.00935 -0.00394

Pb1 moved by 0.00278 0.00257 0.01451; energy -94918.715495
B1 0.00069 0.00166 0.01330
B2 0.00058 0.00135 0.01174
B3 -0.01310 -0.00928 -0.01092
B4 -0.00811 0.00853 0.02565
B5 -0.00479 0.00983 0.02152
B6 -0.00533 -0.00674 -0.01192
O1 -0.00151 -0.00106 -0.01073
O2 -0.00264 -0.00071 -0.00945
O3 0.00160 0.00428 -0.00574
O4 -0.00221 0.00133 0.01389
O5 -0.00097 0.00200 0.00701
O6 -0.00021 0.00525 -0.00662
O7 0.00747 0.00644 0.02322
O8 -0.00151 -0.00505 -0.01285
O9 0.00807 -0.00709 -0.00120
O10 -0.00211 -0.00601 0.00686
O11 -0.00053 0.00297 -0.00882
O12 0.00293 -0.00097 -0.00769
O13 0.00031 -0.00381 -0.01083
O14 0.00397 0.00667 0.02538
O15 -0.00293 0.00213 -0.00765
O16 0.00217 -0.00161 -0.00908
O17 0.00956 -0.00455 -0.00436
O18 0.00025 0.01022 0.02101
Sn1 0.00071 -0.01234 0.01573
Sn2 0.00128 -0.00976 0.01589
Sn3 0.00718 0.00919 -0.02002
Sn4 0.00029 0.00115 0.00800
Pb1 -0.01157 -0.01961 -0.08894
Pb2 -0.00053 0.00193 0.00915
Pb3 0.00010 0.00124 0.01464
Pb4 0.01017 0.01184 -0.01839
Pb5 0.00076 0.00057 0.01217

Pb1 moved by -0.00278 -0.00257 -0.01451; energy -94918.715493
B1 -0.00041 -0.00159 -0.01023
B2 -0.00045 -0.00203 -0.01124
B3 0.01277 0.00820 0.01027
B4 0.00868 -0.00915 -0.02879
B5 0.00605 -0.01045 -0.02293
B6 0.00341 0.00642 0.01528
O1 0.00083 0.00148 0.01015
O2 0.00190 0.00054 0.00909
O3 -0.00177 -0.00489 0.00550
O4 0.00161 -0.00158 -0.01341
O5 0.00087 -0.00031 -0.00972
O6 0.00054 -0.00595 0.00550
O7 -0.00727 -0.00604 -0.02275
O8 0.00210 0.00525 0.01569
O9 -0.00895 0.00772 0.00081
O10 0.00235 0.00698 -0.00614
O11 0.00023 -0.00314 0.00808
O12 -0.00243 0.00150 0.00829
O13 -0.00002 0.00362 0.01172
O14 -0.00331 -0.00606 -0.02637
O15 0.00339 -0.00283 0.00698
O16 -0.00195 0.00089 0.00752
O17 -0.00947 0.00403 0.00442
O18 0.00015 -0.00922 -0.01801
Sn1 0.00058 0.01226 -0.01488
Sn2 -0.00161 0.01073 -0.01603
Sn3 -0.00733 -0.00961 0.02009
Sn4 -0.00006 0.00033 -0.00801
Pb1 0.01151 0.01689 0.08870
Pb2 0.00011 -0.00069 -0.00996
Pb3 -0.00040 -0.00095 -0.01374
Pb4 -0.01135 -0.01128 0.01805
Pb5 -0.00030 -0.00109 -0.01395

Pb2 moved by 0.01500 0.00008 0.00005; energy -94918.715278
B1 0.00081 -0.00002 0.00224
B2 0.05727 -0.00158 -0.01801
B3 -0.00001 -0.00057 -0.00031
B4 -0.00852 0.00108 -0.00665
B5 0.00006 -0.00008 -0.00101
B6 -0.00137 -0.00012 0.00119
O1 -0.00058 0.00078 -0.00027
O2 -0.00663 -0.00050 0.01040
O3 -0.00096 -0.00281 -0.00094
O4 -0.00081 0.00054 -0.00066
O5 0.00036 0.00043 -0.00055
O6 -0.00046 -0.00080 -0.00047
O7 -0.00007 0.00031 -0.00038
O8 0.01197 -0.01168 -0.00620
O9 0.00029 0.00136 -0.00122
O10 0.00047 0.00077 0.00052
O11 0.00126 -0.01710 0.02009
O12 0.04897 0.04144 -0.00973
O13 0.00010 0.00022 0.00080
O14 0.00047 0.00037 -0.00022
O15 0.00067 0.00001 0.00026
O16 0.00046 -0.00071 -0.00031
O17 0.00378 -0.00172 -0.00086
O18 0.00006 0.00047 0.00444
Sn1 0.00199 -0.00078 -0.00116
Sn2 0.00378 0.00089 -0.00063
Sn3 0.00009 -0.00052 0.00036
Sn4 -0.00080 0.00026 -0.00061
Pb1 -0.00024 -0.00140 0.00029
Pb2 -0.11885 -0.01086 0.00255
Pb3 -0.00640 -0.00184 0.00295
Pb4 0.00086 0.00021 -0.00047
Pb5 0.01198 0.00390 0.00454

Pb2 moved by -0.01500 -0.00008 -0.00005; energy -94918.715256
B1 -0.00052 0.00011 0.00084
B2 -0.05791 0.00031 0.01939
B3 -0.00047 -0.00038 -0.00007
B4 0.00937 -0.00193 0.00353
B5 0.00117 -0.00022 -0.00017
B6 -0.00033 -0.00035 0.00172
O1 -0.00006 -0.00044 -0.00036
O2 0.00600 0.00038 -0.01103
O3 0.00087 0.00207 0.00070
O4 0.00060 -0.00038 0.00047
O5 -0.00062 0.00097 -0.00168
O6 0.00069 0.00025 -0.00057
O7 0.00015 0.00025 0.00080
O8 -0.01169 0.01185 0.00904
O9 -0.00107 -0.00077 0.00094
O10 -0.00004 0.00070 0.00066
O11 -0.00096 0.01614 -0.01978
O12 -0.05378 -0.04405 0.01199
O13 0.00017 -0.00043 0.00008
O14 0.00012 0.00014 -0.00067
O15 -0.00023 -0.00071 -0.00093
O16 -0.00024 0.00001 -0.00128
O17 -0.00392 0.00129 0.00095
O18 0.00006 -0.00116 -0.00294
Sn1 -0.00081 0.00061 0.00208
Sn2 -0.00405 0.00038 0.00038
Sn3 -0.00016 0.00007 -0.00053
Sn4 0.00103 0.00119 0.00058
Pb1 0.00022 -0.00040 0.00061
Pb2 0.12407 0.01675 -0.00660
Pb3 0.00620 0.00214 -0.00202
Pb4 -0.00217 0.00030 0.00038
Pb5 -0.01168 -0.00471 -0.00654

Pb2 moved by 0.00437 0.01435 -0.00002; energy -94918.714817
B1 -0.00305 0.00588 0.00173
B2 0.00617 0.00047 -0.01870
B3 -0.00270 -0.00183 -0.00404
B4 0.00795 0.01092 0.02107
B5 0.00267 -0.00031 0.00307
B6 -0.00021 0.00009 0.00190
O1 0.00226 -0.00979 -0.00090
O2 0.00436 0.00415 0.01685
O3 -0.00336 -0.00985 0.00002
O4 0.00335 -0.00504 0.00503
O5 -0.00124 0.00188 -0.00125
O6 0.00050 0.00200 0.00003
O7 0.00138 0.00141 0.00303
O8 -0.00871 0.05649 0.03480
O9 -0.00218 -0.00077 0.00057
O10 0.00018 0.00051 -0.00080
O11 -0.02320 0.03347 -0.02370
O12 0.06380 0.05513 -0.01704
O13 0.00245 -0.00832 -0.00410
O14 0.00008 0.00012 -0.00101
O15 0.00142 -0.00704 0.00088
O16 -0.00079 -0.00712 0.00049
O17 -0.00751 -0.00185 -0.00852
O18 0.00245 -0.00475 -0.01245
Sn1 0.00140 -0.00812 -0.00273
Sn2 0.00148 0.01507 -0.00470
Sn3 -0.00023 -0.00127 -0.00120
Sn4 0.00059 0.01321 0.00367
Pb1 0.00082 0.00389 0.00063
Pb2 -0.04652 -0.17527 0.00853
Pb3 -0.00084 0.00986 -0.01152
Pb4 -0.00101 -0.00559 0.00635
Pb5 -0.00180 0.03237 0.00398

Pb2 moved by -0.00437 -0.01435 0.00002; energy -94918.714775
B1 0.00331 -0.00580 0.00138
B2 -0.00652 -0.00125 0.01906
B3 0.00226 0.00088 0.00359
B4 -0.00716 -0.01194 -0.02438
B5 -0.00140 0.00001 -0.00417
B6 -0.00148 -0.00056 0.00100
O1 -0.00291 0.01019 0.00036
O2 -0.00503 -0.00422 -0.01706
O3 0.00327 0.00906 -0.00025
O4 -0.00359 0.00524 -0.00523
O5 0.00097 -0.00046 -0.00097
O6 -0.00027 -0.00252 -0.00106
O7 -0.00130 -0.00084 -0.00259
O8 0.01022 -0.05869 -0.03460
O9 0.00136 0.00134 -0.00085
O10 0.00026 0.00096 0.00195
O11 0.02361 -0.03407 0.02403
O12 -0.06731 -0.05630 0.01881
O13 -0.00215 0.00797 0.00489
O14 0.00052 0.00039 0.00012
O15 -0.00097 0.00630 -0.00156
O16 0.00103 0.00636 -0.00211
O17 0.00745 0.00139 0.00861
O18 -0.00233 0.00410 0.01396
Sn1 -0.00019 0.00778 0.00353
Sn2 -0.00171 -0.01401 0.00445
Sn3 0.00014 0.00082 0.00104
Sn4 -0.00037 -0.01163 -0.00361
Pb1 -0.00084 -0.00567 0.00027
Pb2 0.04873 0.18112 -0.00877
Pb3 0.00063 -0.00938 0.01240
Pb4 -0.00029 0.00611 -0.00640
Pb5 0.00209 -0.03272 -0.00588

Pb2 moved by 0.00278 0.00257 0.01451; energy -94918.715190
B1 -0.00224 -0.00119 -0.01264
B2 0.03122 -0.00554 -0.00267
B3 0.00238 0.00082 0.00438
B4 0.01079 0.01535 0.03421
B5 0.00055 0.00095 0.00824
B6 -0.00033 0.00083 0.01254
O1 0.00240 0.00011 0.01052
O2 -0.00405 -0.00287 -0.00832
O3 0.00140 0.00032 -0.00078
O4 -0.00119 0.00144 -0.00366
O5 -0.00211 0.00281 -0.00777
O6 0.00250 -0.00070 -0.00790
O7 -0.00075 -0.00256 -0.00489
O8 -0.00668 0.04114 0.04123
O9 -0.00115 0.00354 -0.00712
O10 0.00228 0.00029 -0.00523
O11 0.01636 -0.02966 0.04277
O12 -0.00686 0.00893 0.02507
O13 -0.00160 -0.00077 -0.00549
O14 -0.00051 -0.00262 -0.00983
O15 0.00281 -0.00308 0.00738
O16 -0.00259 -0.00100 0.00739
O17 -0.01256 -0.00504 -0.00746
O18 0.00335 -0.00420 -0.01604
Sn1 0.00058 0.00343 0.01037
Sn2 -0.00027 -0.00569 0.00016
Sn3 0.00019 -0.00098 0.00606
Sn4 -0.00092 0.01005 0.00011
Pb1 -0.00023 0.00212 0.00969
Pb2 -0.02178 -0.02310 -0.12738
Pb3 -0.00423 -0.01294 0.01546
Pb4 -0.00200 -0.00215 0.01277
Pb5 -0.00473 0.01196 -0.02117

Pb2 moved by -0.00278 -0.00257 -0.01451; energy -94918.715195
B1 0.00256 0.00124 0.01569
B2 -0.03071 0.00464 0.00285
B3 -0.00283 -0.00172 -0.00469
B4 -0.01004 -0.01673 -0.03789
B5 0.00067 -0.00125 -0.00942
B6 -0.00137 -0.00129 -0.00963
O1 -0.00306 0.00029 -0.01110
O2 0.00337 0.00282 0.00811
O3 -0.00146 -0.00107 0.00044
O4 0.00093 -0.00120 0.00338
O5 0.00186 -0.00140 0.00554
O6 -0.00228 0.00015 0.00685
O7 0.00081 0.00309 0.00524
O8 0.00825 -0.04421 -0.04081
O9 0.00039 -0.00294 0.00683
O10 -0.00185 0.00119 0.00641
O11 -0.01525 0.02746 -0.04169
O12 0.00778 -0.00822 -0.02443
O13 0.00186 0.00056 0.00638
O14 0.00110 0.00313 0.00894
O15 -0.00232 0.00239 -0.00798
O16 0.00276 0.00021 -0.00891
O17 0.01265 0.00471 0.00759
O18 -0.00329 0.00359 0.01768
Sn1 0.00063 -0.00362 -0.00947
Sn2 -0.00003 0.00676 -0.00027
Sn3 -0.00027 0.00055 -0.00620
Sn4 0.00111 -0.00837 -0.00007
Pb1 0.00020 -0.00397 -0.00877
Pb2 0.01802 0.02981 0.12724
Pb3 0.00394 0.01312 -0.01446
Pb4 0.00072 0.00272 -0.01293
Pb5 0.00515 -0.01245 0.01954

Pb3 moved by 0.01500 0.00008 0.00005; energy -94918.715714
B1 -0.01287 0.00067 0.00750
B2 0.03597 0.00668 0.01712
B3 -0.00073 -0.00084 -0.00108
B4 -0.00039 -0.00082 -0.00272
B5 0.02908 0.00285 0.01625
B6 -0.01575 -0.00061 0.00748
O1 0.00100 -0.00062 -0.00445
O2 -0.00552 -0.00308 -0.00275
O3 -0.00012 -0.00065 0.00029
O4 0.00026 -0.00026 0.00036
O5 0.00398 0.00407 0.00190
O6 0.00625 -0.00106 0.00033
O7 0.00025 0.00153 0.00158
O8 0.00033 0.00153 0.00288
O9 -0.00608 -0.00420 -0.00282
O10 -0.00152 0.00330 -0.00564
O11 0.00149 -0.00097 -0.01015
O12 -0.00391 0.00140 -0.00539
O13 0.00000 -0.00368 -0.00245
O14 0.00196 -0.00006 -0.00395
O15 0.00417 0.00167 0.00149
O16 0.00427 -0.00490 -0.00114
O17 0.00038 -0.00051 0.00050
O18 -0.00001 -0.00055 0.00152
Sn1 0.01468 -0.00369 -0.00740
Sn2 -0.00029 0.00188 -0.00002
Sn3 -0.00618 -0.00031 -0.00238
Sn4 0.01332 -0.00071 -0.00682
Pb1 0.00242 -0.00105 0.00033
Pb2 -0.00648 0.00174 -0.00362
Pb3 -0.06187 0.00119 0.00440
Pb4 -0.00085 0.00119 -0.00043
Pb5 0.00275 -0.00113 -0.00071

Pb3 moved by -0.01500 -0.00008 -0.00005; energy -94918.715720
B1 0.01307 -0.00052 -0.00431
B2 -0.03619 -0.00711 -0.01725
B3 0.00028 -0.00008 0.00071
B4 0.00095 -0.00012 -0.00066
B5 -0.02765 -0.00338 -0.01679
B6 0.01412 0.00006 -0.00472
O1 -0.00165 0.00100 0.00381
O2 0.00382 0.00345 0.00220
O3 0.00006 -0.00011 -0.00057
O4 -0.00051 0.00046 -0.00059
O5 -0.00430 -0.00265 -0.00411
O6 -0.00580 0.00082 -0.00119
O7 -0.00018 -0.00100 -0.00118
O8 0.00027 -0.00128 -0.00005
O9 0.00501 0.00472 0.00262
O10 0.00201 -0.00185 0.00669
O11 -0.00129 0.00118 0.00889
O12 0.00448 -0.00084 0.00610
O13 0.00134 0.00299 0.00344
O14 -0.00138 0.00058 0.00311
O15 -0.00366 -0.00239 -0.00214
O16 -0.00427 0.00394 -0.00054
O17 -0.00039 0.00007 -0.00043
O18 0.00012 -0.00011 0.00013
Sn1 -0.01359 0.00374 0.00849
Sn2 0.00001 -0.00076 -0.00014
Sn3 0.00608 -0.00009 0.00219
Sn4 -0.01296 0.00197 0.00660
Pb1 -0.00246 -0.00075 0.00059
Pb2 0.00610 -0.00058 0.00285
Pb3 0.06128 -0.00131 -0.00296
Pb4 -0.00042 -0.00067 0.00033
Pb5 -0.00229 0.00060 -0.00111

Pb3 moved by 0.00437 0.01435 -0.00002; energy -94918.715582
B1 -0.01231 0.00522 0.02645
B2 0.01786 -0.00169 -0.01486
B3 -0.00157 -0.00170 -0.00263
B4 -0.00117 -0.00125 -0.00385
B5 0.01470 -0.00418 -0.01583
B6 -0.01323 0.00315 0.02857
O1 -0.00050 -0.00195 -0.01464
O2 -0.01117 0.00203 -0.00439
O3 0.00006 -0.00035 0.00111
O4 0.00148 0.00044 -0.00022
O5 0.00773 -0.00164 -0.00838
O6 0.00403 0.00156 -0.00143
O7 -0.00022 0.00278 0.00422
O8 -0.00001 0.00287 0.00448
O9 0.00421 -0.00093 0.00723
O10 -0.00651 0.00416 0.01211
O11 0.01030 0.00959 -0.00511
O12 -0.00802 0.00246 0.01280
O13 -0.00664 -0.00253 -0.00052
O14 -0.00027 -0.00059 -0.01447
O15 0.00677 -0.00462 -0.00710
O16 0.00085 -0.00511 -0.00332
O17 0.00144 0.00005 0.00012
O18 0.00003 -0.00035 0.00241
Sn1 0.00708 0.03092 0.00508
Sn2 -0.00062 0.00515 0.00253
Sn3 -0.00425 0.00965 -0.01637
Sn4 0.00783 0.03173 0.00399
Pb1 0.00140 -0.01133 0.00315
Pb2 -0.00396 0.01113 -0.01568
Pb3 -0.01674 -0.07820 0.01230
Pb4 -0.00099 0.00470 0.00134
Pb5 0.00240 -0.01121 0.00086

Pb3 moved by -0.00437 -0.01435 0.00002; energy -94918.715583
B1 0.01266 -0.00522 -0.02356
B2 -0.01760 0.00104 0.01532
B3 0.00112 0.00078 0.00226
B4 0.00174 0.00030 0.00047
B5 -0.01370 0.00389 0.01464
B6 0.01140 -0.00357 -0.02546
O1 -0.00016 0.00237 0.01412
O2 0.01004 -0.00189 0.00400
O3 -0.00013 -0.00041 -0.00140
O4 -0.00172 -0.00023 -0.00001
O5 -0.00792 0.00314 0.00614
O6 -0.00328 -0.00115 0.00110
O7 0.00028 -0.00224 -0.00383
O8 0.00061 -0.00264 -0.00166
O9 -0.00515 0.00131 -0.00723
O10 0.00698 -0.00272 -0.01090
O11 -0.01005 -0.00922 0.00343
O12 0.00856 -0.00193 -0.01225
O13 0.00719 0.00204 0.00143
O14 0.00088 0.00107 0.01352
O15 -0.00636 0.00388 0.00650
O16 -0.00098 0.00370 0.00117
O17 -0.00146 -0.00049 -0.00006
O18 0.00008 -0.00031 -0.00076
Sn1 -0.00573 -0.03103 -0.00421
Sn2 0.00035 -0.00406 -0.00271
Sn3 0.00421 -0.01009 0.01627
Sn4 -0.00778 -0.03036 -0.00399
Pb1 -0.00142 0.00947 -0.00225
Pb2 0.00354 -0.00994 0.01486
Pb3 0.01603 0.07788 -0.01086
Pb4 -0.00028 -0.00416 -0.00143
Pb5 -0.00196 0.01076 -0.00266

Pb3 moved by 0.00278 0.00257 0.01451; energy -94918.715568
B1 -0.00882 0.00954 0.02287
B2 -0.01231 -0.00869 -0.00776
B3 0.00001 0.00273 0.01016
B4 0.00063 0.00192 0.00951
B5 -0.00552 -0.00712 -0.01144
B6 -0.00823 0.00995 0.02733
O1 0.00101 -0.00355 -0.01167
O2 0.00542 0.00664 0.02361
O3 0.00242 -0.00257 -0.00782
O4 -0.00172 0.00322 -0.00800
O5 0.00953 -0.00710 -0.00323
O6 -0.00067 -0.00493 0.00892
O7 -0.00185 -0.00105 -0.00899
O8 -0.00236 -0.00088 -0.00765
O9 -0.00089 0.00234 0.00653
O10 0.00136 0.00604 -0.00461
O11 -0.00454 -0.00293 0.01884
O12 0.00379 0.00434 -0.00621
O13 0.00119 0.00814 0.02219
O14 0.00064 -0.00311 -0.01320
O15 0.00936 -0.00787 -0.00086
O16 -0.00152 -0.00702 0.01032
O17 -0.00057 0.00303 -0.00833
O18 0.00247 -0.00291 -0.00802
Sn1 0.00914 0.01080 -0.02191
Sn2 -0.00015 0.00062 0.00798
Sn3 0.00009 -0.01039 0.01350
Sn4 0.00897 0.01187 -0.02029
Pb1 0.00019 -0.00011 0.01474
Pb2 0.00073 -0.01012 0.01321
Pb3 -0.00769 -0.00343 -0.08243
Pb4 -0.00059 0.00160 0.00953
Pb5 0.00047 0.00100 0.01320

Pb3 moved by -0.00278 -0.00257 -0.01451; energy -94918.715553
B1 0.00911 -0.00974 -0.02001
B2 0.01228 0.00814 0.00854
B3 -0.00047 -0.00364 -0.01053
B4 -0.00006 -0.00286 -0.01289
B5 0.00687 0.00670 0.00990
B6 0.00652 -0.01007 -0.02412
O1 -0.00166 0.00397 0.01108
O2 -0.00624 -0.00665 -0.02398
O3 -0.00248 0.00182 0.00754
O4 0.00148 -0.00301 0.00776
O5 -0.00966 0.00843 0.00108
O6 0.00127 0.00517 -0.00922
O7 0.00191 0.00163 0.00940
O8 0.00297 0.00109 0.01046
O9 0.00001 -0.00196 -0.00643
O10 -0.00101 -0.00444 0.00585
O11 0.00477 0.00341 -0.02042
O12 -0.00315 -0.00390 0.00674
O13 -0.00092 -0.00845 -0.02119
O14 -0.00006 0.00358 0.01229
O15 -0.00901 0.00723 0.00015
O16 0.00138 0.00550 -0.01274
O17 0.00055 -0.00347 0.00841
O18 -0.00236 0.00223 0.00966
Sn1 -0.00786 -0.01102 0.02253
Sn2 -0.00011 0.00047 -0.00815
Sn3 -0.00023 0.00984 -0.01364
Sn4 -0.00883 -0.01033 0.02051
Pb1 -0.00021 -0.00172 -0.01377
Pb2 -0.00109 0.01143 -0.01400
Pb3 0.00702 0.00316 0.08381
Pb4 -0.00069 -0.00104 -0.00961
Pb5 -0.00004 -0.00150 -0.01505

Pb4 moved by 0.01500 0.00008 0.00005; energy -94918.715265
B1 -0.00031 0.00022 0.00139
B2 -0.00040 -0.00031 0.00039
B3 -0.00052 -0.00101 0.00027
B4 0.06031 -0.00583 -0.02293
B5 0.00080 -0.00035 0.00001
B6 -0.00777 0.00120 -0.00702
O1 -0.00040 0.00028 -0.00027
O2 -0.00033 -0.00005 -0.00039
O3 0.00072 -0.00073 0.00061
O4 -0.00065 0.00033 0.00087
O5 0.00454 -0.00063 -0.00111
O6 -0.00082 0.00039 0.00255
O7 0.00036 0.00036 0.00048
O8 -0.00658 0.00031 0.01263
O9 -0.00075 0.00011 -0.00067
O10 -0.00161 -0.00203 0.00020
O11 0.00029 -0.00041 -0.00013
O12 -0.00008 -0.00029 -0.00016
O13 0.00001 0.00000 -0.00026
O14 0.01188 -0.01651 -0.00872
O15 0.00073 0.00090 -0.00134
O16 0.00016 -0.00040 -0.00109
O17 0.00814 -0.01804 0.02830
O18 0.03969 0.03983 -0.00544
Sn1 0.00186 -0.00011 0.00087
Sn2 -0.00004 0.00135 -0.00035
Sn3 0.00478 0.00064 -0.00116
Sn4 0.00024 0.00051 0.00069
Pb1 0.01181 0.00717 0.00773
Pb2 0.00130 -0.00023 -0.00190
Pb3 -0.00035 -0.00012 0.00066
Pb4 -0.12037 -0.00352 -0.00757
Pb5 -0.00663 -0.00308 0.00282

Pb4 moved by -0.01500 -0.00008 -0.00005; energy -94918.715261
B1 0.00058 -0.00016 0.00166
B2 0.00052 -0.00037 0.00012
B3 0.00010 0.00012 -0.00065
B4 -0.06046 0.00436 0.02051
B5 0.00039 0.00004 -0.00119
B6 0.00622 -0.00163 0.01023
O1 -0.00027 0.00014 -0.00030
O2 -0.00041 -0.00008 0.00004
O3 -0.00079 0.00000 -0.00091
O4 0.00040 -0.00011 -0.00111
O5 -0.00491 0.00204 -0.00113
O6 0.00108 -0.00094 -0.00371
O7 -0.00029 0.00013 -0.00012
O8 0.00729 -0.00006 -0.01005
O9 0.00002 0.00044 0.00043
O10 0.00205 0.00354 0.00099
O11 -0.00059 0.00024 -0.00063
O12 0.00059 0.00083 0.00076
O13 0.00029 -0.00023 0.00115
O14 -0.01156 0.01681 0.00766
O15 -0.00027 -0.00162 0.00069
O16 0.00005 -0.00033 -0.00047
O17 -0.00733 0.01664 -0.02678
O18 -0.04411 -0.04351 0.00833
Sn1 -0.00068 -0.00013 0.00001
Sn2 -0.00025 -0.00032 0.00017
Sn3 -0.00482 -0.00092 0.00090
Sn4 -0.00001 0.00100 -0.00071
Pb1 -0.01197 -0.00930 -0.00703
Pb2 -0.00174 0.00148 0.00113
Pb3 0.00008 0.00044 0.00030
Pb4 0.12363 0.00885 0.00438
Pb5 0.00716 0.00259 -0.00468

Pb4 moved by 0.00437 0.01435 -0.00002; energy -94918.714869
B1 0.00141 -0.00034 0.00450
B2 0.00021 0.00020 0.00007
B3 -0.00004 0.00619 0.00173
B4 0.01125 -0.00221 -0.02554
B5 -0.00092 -0.00126 -0.00523
B6 0.00501 0.00509 0.02634
O1 0.00139 -0.00711 -0.00450
O2 -0.00055 0.00103 -0.00036
O3 -0.00293 -0.00759 0.00196
O4 -0.00017 -0.00740 0.00363
O5 -0.00876 0.00228 -0.01071
O6 0.00393 -0.00220 -0.01372
O7 0.00150 -0.00958 -0.00075
O8 0.00488 0.00518 0.01789
O9 0.00282 -0.00565 0.00430
O10 -0.00464 -0.00961 0.00225
O11 -0.00072 0.00037 -0.00036
O12 0.00039 0.00214 0.00086
O13 0.00130 0.00103 0.00350
O14 -0.01185 0.05497 0.02501
O15 -0.00105 -0.00116 0.00005
O16 0.00045 -0.00093 -0.00204
O17 -0.02636 0.03137 -0.02407
O18 0.05867 0.05525 -0.01314
Sn1 0.00115 -0.00706 0.00619
Sn2 0.00031 0.01469 0.00037
Sn3 0.00179 0.01439 -0.00588
Sn4 0.00020 0.00002 -0.00110
Pb1 0.00164 0.03125 0.00907
Pb2 0.00024 -0.00556 -0.00228
Pb3 0.00067 0.00425 0.00091
Pb4 -0.03974 -0.16950 0.01373
Pb5 -0.00150 0.00744 -0.01267

Pb4 moved by -0.00437 -0.01435 0.00002; energy -94918.714841
B1 -0.00109 0.00040 -0.00134
B2 -0.00009 -0.00088 0.00043
B3 -0.00041 -0.00714 -0.00208
B4 -0.01117 0.00119 0.02208
B5 0.00217 0.00094 0.00397
B6 -0.00660 -0.00564 -0.02326
O1 -0.00204 0.00736 0.00381
O2 -0.00020 -0.00116 0.00001
O3 0.00284 0.00680 -0.00227
O4 -0.00010 0.00754 -0.00385
O5 0.00844 -0.00090 0.00847
O6 -0.00365 0.00169 0.01255
O7 -0.00142 0.01013 0.00121
O8 -0.00419 -0.00491 -0.01491
O9 -0.00360 0.00624 -0.00456
O10 0.00504 0.01105 -0.00100
O11 0.00041 -0.00052 -0.00040
O12 0.00012 -0.00157 -0.00025
O13 -0.00101 -0.00126 -0.00258
O14 0.01355 -0.05682 -0.02828
O15 0.00147 0.00042 -0.00071
O16 -0.00022 0.00020 0.00044
O17 0.02687 -0.03184 0.02489
O18 -0.06266 -0.05809 0.01590
Sn1 0.00003 0.00682 -0.00525
Sn2 -0.00058 -0.01343 -0.00050
Sn3 -0.00183 -0.01489 0.00565
Sn4 0.00002 0.00148 0.00109
Pb1 -0.00188 -0.03296 -0.00829
Pb2 -0.00065 0.00665 0.00140
Pb3 -0.00094 -0.00391 0.00005
Pb4 0.04133 0.17471 -0.01319
Pb5 0.00202 -0.00771 0.01074

Pb4 moved by 0.00278 0.00257 0.01451; energy -94918.715158
B1 -0.00005 0.00112 0.00979
B2 0.00071 0.00112 0.01167
B3 -0.00211 -0.00421 -0.01410
B4 0.03415 -0.01042 -0.01295
B5 0.00230 0.00029 0.00468
B6 0.00234 0.01211 0.03906
O1 -0.00222 0.00086 -0.00582
O2 -0.00181 -0.00347 -0.00994
O3 -0.00338 0.00090 0.00724
O4 0.00142 -0.00261 0.00995
O5 -0.01236 -0.00144 -0.01278
O6 0.00575 -0.00237 -0.01587
O7 0.00391 0.00056 0.01178
O8 -0.00360 -0.00062 -0.00691
O9 -0.00140 0.00168 -0.00351
O10 0.00119 0.00060 -0.00101
O11 -0.00056 0.00193 -0.00757
O12 0.00281 -0.00074 -0.00785
O13 -0.00003 -0.00242 -0.00459
O14 -0.00635 0.03675 0.03089
O15 -0.00144 0.00322 -0.00693
O16 0.00160 -0.00061 -0.00733
O17 0.02446 -0.03383 0.05549
O18 -0.00760 0.01065 0.02965
Sn1 0.00118 -0.00359 0.01207
Sn2 -0.00061 0.00881 -0.00190
Sn3 -0.00003 -0.00632 -0.00003
Sn4 0.00054 -0.00121 0.00621
Pb1 -0.00325 0.01373 -0.01554
Pb2 -0.00041 0.00604 0.01086
Pb3 -0.00043 0.00236 0.00997
Pb4 -0.03158 -0.01342 -0.13210
Pb5 -0.00313 -0.01547 0.01740

Pb4 moved by -0.00278 -0.00257 -0.01451; energy -94918.715164
B1 0.00032 -0.00105 -0.00672
B2 -0.00060 -0.00180 -0.01113
B3 0.00167 0.00327 0.01367
B4 -0.03319 0.00923 0.00916
B5 -0.00107 -0.00058 -0.00578
B6 -0.00379 -0.01304 -0.03641
O1 0.00153 -0.00043 0.00526
O2 0.00106 0.00333 0.00957
O3 0.00330 -0.00169 -0.00748
O4 -0.00163 0.00280 -0.01013
O5 0.01218 0.00293 0.01066
O6 -0.00556 0.00188 0.01481
O7 -0.00384 0.00000 -0.01135
O8 0.00430 0.00097 0.00987
O9 0.00060 -0.00104 0.00315
O10 -0.00074 0.00089 0.00213
O11 0.00027 -0.00208 0.00680
O12 -0.00230 0.00128 0.00842
O13 0.00030 0.00217 0.00541
O14 0.00791 -0.03896 -0.03366
O15 0.00191 -0.00392 0.00626
O16 -0.00139 -0.00011 0.00576
O17 -0.02238 0.03103 -0.05283
O18 0.00798 -0.01117 -0.02789
Sn1 -0.00003 0.00343 -0.01126
Sn2 0.00034 -0.00756 0.00175
Sn3 -0.00008 0.00582 -0.00006
Sn4 -0.00031 0.00273 -0.00619
Pb1 0.00319 -0.01554 0.01662
Pb2 0.00000 -0.00478 -0.01163
Pb3 0.00015 -0.00210 -0.00898
Pb4 0.02632 0.01931 0.13131
Pb5 0.00358 0.01479 -0.01912

Pb5 moved by 0.01500 0.00008 0.00005; energy -94918.715677
B1 0.02794 0.00140 0.01413
B2 -0.01171 -0.00240 0.00519
B3 -0.00983 -0.00155 0.00534
B4 0.03728 0.00894 0.01238
B5 0.00044 -0.00024 -0.00124
B6 -0.00123 -0.00033 0.00057
O1 0.00065 -0.00433 -0.00266
O2 0.00078 -0.00020 -0.00220
O3 0.00462 -0.00204 0.00042
O4 0.00232 0.00248 0.00144
O5 0.00027 0.00053 -0.00073
O6 -0.00014 -0.00055 -0.00015
O7 0.00058 -0.00088 -0.00350
O8 -0.00337 -0.00559 0.00080
O9 -0.00017 -0.00015 0.00029
O10 0.00002 0.00028 0.00084
O11 0.00296 0.00340 0.00265
O12 0.00718 0.00526 0.00180
O13 0.00024 0.00073 0.00126
O14 0.00011 0.00119 0.00090
O15 -0.00632 -0.00184 -0.00321
O16 -0.00047 0.00254 -0.00709
O17 0.00367 0.00122 -0.01307
O18 -0.00347 0.00009 -0.00550
Sn1 0.00052 0.00032 0.00013
Sn2 0.01173 0.00035 -0.00519
Sn3 -0.00009 0.00094 0.00000
Sn4 -0.00556 -0.00076 -0.00075
Pb1 0.00168 -0.00075 0.00069
Pb2 0.01166 -0.00473 -0.00673
Pb3 0.00237 0.00162 0.00007
Pb4 -0.00749 0.00049 -0.00224
Pb5 -0.06715 -0.00545 0.00538

Pb5 moved by -0.01500 -0.00008 -0.00005; energy -94918.715671
B1 -0.02750 -0.00162 -0.01037
B2 0.01198 0.00165 -0.00489
B3 0.00926 0.00069 -0.00561
B4 -0.03714 -0.00964 -0.01646
B5 0.00079 -0.00006 0.00007
B6 -0.00047 -0.00013 0.00234
O1 -0.00031 0.00430 0.00208
O2 -0.00154 0.00007 0.00194
O3 -0.00477 0.00118 -0.00070
O4 -0.00251 -0.00227 -0.00164
O5 -0.00053 0.00087 -0.00148
O6 0.00036 -0.00001 -0.00089
O7 -0.00050 0.00142 0.00385
O8 0.00289 0.00642 0.00169
O9 -0.00061 0.00075 -0.00059
O10 0.00042 0.00120 0.00033
O11 -0.00337 -0.00356 -0.00340
O12 -0.00661 -0.00444 -0.00105
O13 0.00004 -0.00099 -0.00039
O14 0.00048 -0.00067 -0.00178
O15 0.00653 0.00107 0.00256
O16 0.00085 -0.00333 0.00543
O17 -0.00322 -0.00124 0.01248
O18 0.00366 -0.00075 0.00728
Sn1 0.00069 -0.00056 0.00073
Sn2 -0.01185 0.00052 0.00478
Sn3 0.00001 -0.00138 -0.00015
Sn4 0.00577 0.00233 0.00073
Pb1 -0.00171 -0.00109 0.00020
Pb2 -0.01220 0.00621 0.00613
Pb3 -0.00265 -0.00130 0.00090
Pb4 0.00629 -0.00002 0.00219
Pb5 0.06746 0.00435 -0.00633

Pb5 moved by 0.00437 0.01435 -0.00002; energy -94918.715445
B1 0.01374 -0.00428 -0.01621
B2 -0.01410 0.00254 0.03232
B3 -0.01430 0.00416 0.02651
B4 0.01989 -0.00583 -0.01816
B5 -0.00044 -0.00062 -0.00285
B6 -0.00179 -0.00038 -0.00063
O1 -0.00503 -0.00288 0.00011
O2 -0.00222 -0.00311 -0.01674
O3 0.00167 -0.00319 -0.00275
O4 0.00665 0.00049 -0.00757
O5 0.00137 0.00049 -0.00129
O6 0.00046 -0.00040 0.00029
O7 -0.00134 -0.00564 -0.01668
O8 -0.01026 0.00569 -0.00130
O9 0.00104 0.00037 -0.00038
O10 0.00058 0.00046 0.00131
O11 0.00958 0.00182 -0.00782
O12 0.00647 0.01270 0.00005
O13 -0.00042 0.00234 0.00412
O14 -0.00034 0.00297 0.00285
O15 0.00592 -0.00358 0.00961
O16 -0.00490 0.00618 0.01117
O17 0.01318 0.01301 -0.00852
O18 -0.00851 0.00463 0.01291
Sn1 -0.00010 0.00537 0.00360
Sn2 0.01041 0.02915 0.00828
Sn3 -0.00049 0.00506 0.00331
Sn4 -0.00530 0.00907 -0.01756
Pb1 0.00076 -0.01053 0.00298
Pb2 0.00725 0.03036 0.00352
Pb3 -0.00019 -0.01017 0.00360
Pb4 -0.00534 0.00871 -0.01663
Pb5 -0.02389 -0.09498 0.00851

Pb5 moved by -0.00437 -0.01435 0.00002; energy -94918.715456
B1 -0.01382 0.00441 0.01930
B2 0.01401 -0.00317 -0.03146
B3 0.01396 -0.00515 -0.02710
B4 -0.01926 0.00493 0.01471
B5 0.00166 0.00032 0.00170
B6 0.00010 -0.00008 0.00356
O1 0.00458 0.00301 -0.00067
O2 0.00148 0.00292 0.01627
O3 -0.00203 0.00158 0.00177
O4 -0.00694 -0.00036 0.00742
O5 -0.00164 0.00091 -0.00094
O6 -0.00023 -0.00015 -0.00134
O7 0.00142 0.00624 0.01717
O8 0.01056 -0.00517 0.00412
O9 -0.00182 0.00024 0.00008
O10 -0.00014 0.00101 -0.00014
O11 -0.00978 -0.00184 0.00703
O12 -0.00541 -0.01056 0.00142
O13 0.00070 -0.00259 -0.00326
O14 0.00094 -0.00247 -0.00376
O15 -0.00556 0.00264 -0.01009
O16 0.00521 -0.00700 -0.01269
O17 -0.01258 -0.01283 0.00742
O18 0.00867 -0.00535 -0.01133
Sn1 0.00129 -0.00557 -0.00270
Sn2 -0.01088 -0.02819 -0.00851
Sn3 0.00042 -0.00553 -0.00348
Sn4 0.00562 -0.00754 0.01766
Pb1 -0.00079 0.00877 -0.00206
Pb2 -0.00751 -0.02904 -0.00435
Pb3 -0.00009 0.01043 -0.00264
Pb4 0.00409 -0.00823 0.01655
Pb5 0.02380 0.09337 -0.00964

Pb5 moved by 0.00278 0.00257 0.01451; energy -94918.715436
B1 -0.00227 -0.00722 -0.01455
B2 -0.00575 0.01084 0.02669
B3 -0.00813 0.00823 0.02260
B4 -0.01567 -0.00758 -0.00583
B5 0.00126 0.00159 0.01095
B6 -0.00047 0.00106 0.01346
O1 -0.00244 0.00938 0.02326
O2 -0.00155 -0.00470 -0.01365
O3 -0.00019 -0.00094 0.01396
O4 0.00822 -0.00510 -0.00326
O5 -0.00227 0.00330 -0.00878
O6 0.00235 -0.00152 -0.00875
O7 -0.00101 -0.00573 -0.01301
O8 0.01224 0.00421 0.02817
O9 -0.00232 0.00302 -0.00791
O10 0.00285 -0.00002 -0.00671
O11 0.00950 -0.00680 -0.00350
O12 -0.00005 0.00074 0.00868
O13 -0.00151 -0.00058 -0.00878
O14 -0.00120 -0.00066 -0.01026
O15 0.00045 0.00328 0.00385
O16 -0.00092 0.00628 -0.00425
O17 -0.00747 -0.00629 0.02590
O18 0.00414 0.00244 -0.00704
Sn1 0.00063 0.00144 0.00923
Sn2 0.01006 0.01278 -0.01616
Sn3 -0.00026 0.00057 0.00813
Sn4 -0.00087 -0.00932 0.01332
Pb1 0.00019 0.00052 0.01345
Pb2 0.00815 0.00847 -0.02266
Pb3 0.00033 0.00027 0.01480
Pb4 0.00126 -0.01105 0.01653
Pb5 -0.00730 -0.01093 -0.09792

Pb5 moved by -0.00278 -0.00257 -0.01451; energy -94918.715458
B1 0.00274 0.00716 0.01719
B2 0.00588 -0.01112 -0.02591
B3 0.00770 -0.00938 -0.02320
B4 0.01609 0.00682 0.00268
B5 -0.00004 -0.00188 -0.01211
B6 -0.00123 -0.00153 -0.01054
O1 0.00172 -0.00905 -0.02369
O2 0.00079 0.00451 0.01328
O3 -0.00016 -0.00085 -0.01526
O4 -0.00857 0.00536 0.00303
O5 0.00201 -0.00191 0.00656
O6 -0.00213 0.00096 0.00770
O7 0.00110 0.00631 0.01342
O8 -0.01189 -0.00370 -0.02539
O9 0.00155 -0.00241 0.00760
O10 -0.00240 0.00150 0.00788
O11 -0.00969 0.00658 0.00280
O12 0.00080 0.00066 -0.00749
O13 0.00178 0.00038 0.00965
O14 0.00180 0.00114 0.00936
O15 0.00000 -0.00410 -0.00423
O16 0.00109 -0.00688 0.00282
O17 0.00820 0.00672 -0.02700
O18 -0.00390 -0.00324 0.00864
Sn1 0.00056 -0.00161 -0.00834
Sn2 -0.01044 -0.01169 0.01623
Sn3 0.00018 -0.00105 -0.00829
Sn4 0.00101 0.01069 -0.01329
Pb1 -0.00022 -0.00234 -0.01258
Pb2 -0.00851 -0.00726 0.02161
Pb3 -0.00060 0.00003 -0.01376
Pb4 -0.00247 0.01171 -0.01665
Pb5 0.00725 0.00946 0.09726
```

The force constants are Φ(iα, jβ) = −ΔF(jβ)/Δu(iα), with the forces at rest taken off. In the first cell the force on B1 changes by -0.71366 eV/Å along its shift, so its spring that way is 0.71366/0.015 = 47.577 eV/Å² from this one sense. The two senses are averaged, and symmetry supplies the other atoms.

An exact Φ is symmetric, and each row sums to zero over the atoms, since moving the whole crystal costs nothing. The raw one is asymmetric by 0.0021 eV/Å² in root mean square and 0.024 at most, and its sums miss zero by up to 0.00058. Both faults were taken out. That repair, weighted by the masses and applied to a mode's eigenvector, measures the mode's noise, which is taken as no less than the root-mean-square asymmetry divided by the mode's mean mass, weighted by the squared displacements. For the lowest mode its size is 0.00036 eV/Å²/amu, which is worth 521.47 × √0.00036 = 9.9 cm⁻¹. A mode whose frequency is under its own noise can't be told from zero.

Each site's own block of Φ gives the springs that hold it when all other atoms stand still, and the frequencies at which it would rattle alone:

| Site | Atoms | Principal springs (eV/Å²) | Lone frequencies (cm⁻¹) |
| --- | --- | --- | --- |
| B1 | 1 | 16.61 45.40 47.90 | 646 1069 1098 |
| B2 | 1 | 16.83 45.30 49.17 | 651 1067 1112 |
| B3 | 1 | 16.45 45.53 48.43 | 643 1070 1104 |
| B4 | 1 | 16.58 45.59 48.64 | 646 1071 1106 |
| B5 | 1 | 16.82 46.57 48.12 | 650 1082 1100 |
| B6 | 1 | 16.82 46.21 48.08 | 650 1078 1100 |
| O1 | 1 | 3.73 13.34 39.22 | 252 476 816 |
| O2 | 1 | 4.50 11.55 39.79 | 277 443 822 |
| O3 | 1 | 3.77 13.91 38.22 | 253 486 806 |
| O4 | 1 | 4.49 12.56 37.74 | 276 462 801 |
| O5 | 1 | 3.40 11.12 41.73 | 240 435 842 |
| O6 | 1 | 4.71 10.17 38.89 | 283 416 813 |
| O7 | 1 | 3.55 10.74 42.66 | 246 427 852 |
| O8 | 1 | 3.81 10.78 39.72 | 255 428 822 |
| O9 | 1 | 3.91 11.96 40.33 | 258 451 828 |
| O10 | 1 | 3.83 11.02 41.97 | 255 433 845 |
| O11 | 1 | 3.78 13.28 35.72 | 254 475 779 |
| O12 | 1 | 3.19 11.86 40.19 | 233 449 826 |
| O13 | 1 | 4.53 12.36 39.19 | 277 458 816 |
| O14 | 1 | 4.18 11.94 38.43 | 266 450 808 |
| O15 | 1 | 2.87 9.24 44.38 | 221 396 868 |
| O16 | 1 | 5.79 9.59 37.14 | 314 404 794 |
| O17 | 1 | 3.98 14.10 36.29 | 260 489 785 |
| O18 | 1 | 3.43 12.74 37.97 | 241 465 803 |
| Sn1 | 1 | 10.53 12.74 16.53 | 155 171 195 |
| Sn2 | 1 | 12.18 13.25 16.66 | 167 174 195 |
| Sn3 | 1 | 12.00 12.97 17.20 | 166 172 199 |
| Sn4 | 1 | 10.29 13.75 16.41 | 154 178 194 |
| Pb1 | 1 | 4.44 6.00 6.42 | 76 89 92 |
| Pb2 | 1 | 7.87 8.89 12.42 | 102 108 128 |
| Pb3 | 1 | 4.03 5.00 6.45 | 73 81 92 |
| Pb4 | 1 | 7.89 9.06 12.25 | 102 109 127 |
| Pb5 | 1 | 4.40 6.14 7.31 | 76 90 98 |

#### The modes

Dividing Φ by the square roots of the two masses gives the dynamical matrix, whose eigenvalues are the squared frequencies. Three are the crystal's rigid translations, which leaves 96 optical modes. The matrix was first split by the point group's representations, so that each mode has a label however close two frequencies lie. By symmetry the optical modes are 96A, allowed in both Raman and infrared spectra.

For the highest mode the eigenvalue is 6.3089 eV/Å²/amu, and 521.47 × √6.3089 = 1309.8 cm⁻¹. These are transverse frequencies, without the field of a long polar wave. The number of atoms that take part is the inverse of the sum of the squares of their shares of the kinetic energy.

| Mode | cm⁻¹ | THz | Symmetry | Allowed in | Atoms taking part | Kinetic energy and motion |
| --- | --- | --- | --- | --- | --- | --- |
| 1 | 18.0 | 0.54 | A | Raman and infrared | 12.2 | O 52%, Pb 36% |
| 2 | 28.8 | 0.86 | A | Raman and infrared | 15.3 | O 40%, Pb 34%, Sn 24% |
| 3 | 35.2 | 1.05 | A | Raman and infrared | 8.8 | Pb 63%, Sn 18%, O 17% |
| 4 | 37.2 | 1.12 | A | Raman and infrared | 7.5 | Pb 66%, Sn 17% |
| 5 | 40.7 | 1.22 | A | Raman and infrared | 11.1 | Pb 47%, Sn 27%, O 24% |
| 6 | 44.9 | 1.35 | A | Raman and infrared | 12.6 | Pb 41%, O 34%, Sn 23% |
| 7 | 51.6 | 1.55 | A | Raman and infrared | 8.4 | Pb 51%, O 33% |
| 8 | 53.8 | 1.61 | A | Raman and infrared | 9.5 | Pb 49%, O 28%, Sn 21% |
| 9 | 55.4 | 1.66 | A | Raman and infrared | 4.8 | Pb 60%, Sn 20%, O 17% |
| 10 | 61.6 | 1.85 | A | Raman and infrared | 14.5 | Pb 34%, O 32%, Sn 31% |
| 11 | 63.4 | 1.90 | A | Raman and infrared | 9.0 | Pb 51%, Sn 24%, O 22% |
| 12 | 64.3 | 1.93 | A | Raman and infrared | 10.9 | Sn 38%, O 30%, Pb 29% |
| 13 | 66.3 | 1.99 | A | Raman and infrared | 9.1 | Sn 45%, Pb 32%, O 20% |
| 14 | 71.2 | 2.13 | A | Raman and infrared | 11.2 | Sn 42%, Pb 34%, O 22% |
| 15 | 73.0 | 2.19 | A | Raman and infrared | 12.4 | Sn 36%, Pb 33%, O 27% |
| 16 | 78.5 | 2.35 | A | Raman and infrared | 10.5 | Pb 50%, O 24%, Sn 23% |
| 17 | 80.0 | 2.40 | A | Raman and infrared | 9.3 | Sn 40%, Pb 40%, O 18% |
| 18 | 82.5 | 2.47 | A | Raman and infrared | 8.7 | Pb 45%, Sn 36%, O 18% |
| 19 | 85.7 | 2.57 | A | Raman and infrared | 8.9 | Pb 55%, O 23%, Sn 21% |
| 20 | 88.1 | 2.64 | A | Raman and infrared | 11.0 | Sn 41%, O 34%, Pb 20% |
| 21 | 90.6 | 2.71 | A | Raman and infrared | 12.7 | Pb 42%, O 32%, Sn 24% |
| 22 | 92.5 | 2.77 | A | Raman and infrared | 8.8 | Pb 42%, Sn 34%, O 22% |
| 23 | 94.2 | 2.82 | A | Raman and infrared | 12.6 | Pb 41%, O 29%, Sn 27% |
| 24 | 98.5 | 2.95 | A | Raman and infrared | 13.6 | Pb 39%, O 39%, Sn 18% |
| 25 | 103.4 | 3.10 | A | Raman and infrared | 11.9 | Pb 45%, Sn 31%, O 22% |
| 26 | 106.9 | 3.20 | A | Raman and infrared | 12.9 | Pb 42%, O 42% |
| 27 | 110.0 | 3.30 | A | Raman and infrared | 13.8 | O 56%, Pb 20%, Sn 20% |
| 28 | 114.2 | 3.43 | A | Raman and infrared | 13.0 | O 57%, Pb 24%, Sn 15% |
| 29 | 118.6 | 3.56 | A | Raman and infrared | 13.7 | O 45%, Pb 32%, Sn 20% |
| 30 | 125.0 | 3.75 | A | Raman and infrared | 15.6 | O 50%, Sn 26%, Pb 21% |
| 31 | 131.2 | 3.93 | A | Raman and infrared | 14.8 | O 69%, Pb 15% |
| 32 | 136.4 | 4.09 | A | Raman and infrared | 15.8 | O 77% |
| 33 | 138.7 | 4.16 | A | Raman and infrared | 15.5 | O 70%, Sn 22% |
| 34 | 147.3 | 4.42 | A | Raman and infrared | 10.9 | O 78% |
| 35 | 151.2 | 4.53 | A | Raman and infrared | 15.2 | O 74% |
| 36 | 155.1 | 4.65 | A | Raman and infrared | 10.4 | O 82% |
| 37 | 159.0 | 4.77 | A | Raman and infrared | 14.6 | O 75% |
| 38 | 177.3 | 5.32 | A | Raman and infrared | 13.7 | O 80%; turns BO₃ groups |
| 39 | 182.3 | 5.46 | A | Raman and infrared | 12.8 | O 81% |
| 40 | 196.1 | 5.88 | A | Raman and infrared | 8.7 | O 77% |
| 41 | 208.8 | 6.26 | A | Raman and infrared | 11.4 | O 81% |
| 42 | 211.4 | 6.34 | A | Raman and infrared | 16.8 | O 82% |
| 43 | 273.9 | 8.21 | A | Raman and infrared | 9.6 | O 79% |
| 44 | 276.0 | 8.27 | A | Raman and infrared | 14.0 | O 77% |
| 45 | 279.5 | 8.38 | A | Raman and infrared | 8.0 | O 80% |
| 46 | 297.6 | 8.92 | A | Raman and infrared | 9.1 | O 80% |
| 47 | 305.3 | 9.15 | A | Raman and infrared | 13.8 | O 74%, Sn 17% |
| 48 | 312.2 | 9.36 | A | Raman and infrared | 16.5 | O 72%, Sn 18% |
| 49 | 314.1 | 9.42 | A | Raman and infrared | 15.7 | O 76% |
| 50 | 322.6 | 9.67 | A | Raman and infrared | 15.8 | O 76% |
| 51 | 331.7 | 9.94 | A | Raman and infrared | 19.4 | O 77% |
| 52 | 341.5 | 10.24 | A | Raman and infrared | 9.2 | O 79% |
| 53 | 350.0 | 10.49 | A | Raman and infrared | 12.8 | O 77% |
| 54 | 354.0 | 10.61 | A | Raman and infrared | 12.7 | O 80% |
| 55 | 359.5 | 10.78 | A | Raman and infrared | 10.7 | O 77% |
| 56 | 365.9 | 10.97 | A | Raman and infrared | 14.0 | O 75%, B 15% |
| 57 | 368.1 | 11.04 | A | Raman and infrared | 11.6 | O 79% |
| 58 | 381.5 | 11.44 | A | Raman and infrared | 11.2 | O 73% |
| 59 | 386.3 | 11.58 | A | Raman and infrared | 15.9 | O 79% |
| 60 | 416.7 | 12.49 | A | Raman and infrared | 25.6 | O 66%, B 21% |
| 61 | 570.9 | 17.12 | A | Raman and infrared | 6.1 | O 88%; bends BO₃ groups |
| 62 | 575.3 | 17.25 | A | Raman and infrared | 7.3 | O 91%; bends BO₃ groups |
| 63 | 580.2 | 17.39 | A | Raman and infrared | 7.9 | O 90%; bends BO₃ groups |
| 64 | 590.4 | 17.70 | A | Raman and infrared | 3.9 | O 91%; bends BO₃ groups |
| 65 | 596.8 | 17.89 | A | Raman and infrared | 3.9 | O 90%; bends BO₃ groups |
| 66 | 607.6 | 18.22 | A | Raman and infrared | 7.2 | O 89%; bends BO₃ groups |
| 67 | 611.1 | 18.32 | A | Raman and infrared | 6.3 | O 89%; bends BO₃ groups |
| 68 | 615.9 | 18.46 | A | Raman and infrared | 8.5 | O 90%; bends BO₃ groups |
| 69 | 618.9 | 18.55 | A | Raman and infrared | 4.1 | O 89%; bends BO₃ groups |
| 70 | 625.9 | 18.76 | A | Raman and infrared | 6.8 | O 89%; bends BO₃ groups |
| 71 | 629.2 | 18.86 | A | Raman and infrared | 7.9 | O 89%; bends BO₃ groups |
| 72 | 636.2 | 19.07 | A | Raman and infrared | 8.3 | O 87%; bends BO₃ groups |
| 73 | 719.3 | 21.56 | A | Raman and infrared | 2.6 | B 76%, O 24%; bends BO₃ groups |
| 74 | 719.9 | 21.58 | A | Raman and infrared | 2.3 | B 77%, O 23%; bends BO₃ groups |
| 75 | 723.8 | 21.70 | A | Raman and infrared | 3.9 | B 78%, O 22%; bends BO₃ groups |
| 76 | 726.6 | 21.78 | A | Raman and infrared | 4.2 | B 74%, O 25%; bends BO₃ groups |
| 77 | 728.6 | 21.84 | A | Raman and infrared | 5.3 | B 76%, O 24%; bends BO₃ groups |
| 78 | 735.5 | 22.05 | A | Raman and infrared | 7.5 | B 71%, O 29%; bends BO₃ groups |
| 79 | 935.5 | 28.05 | A | Raman and infrared | 3.1 | O 100%; stretches B–O symmetrically |
| 80 | 940.2 | 28.19 | A | Raman and infrared | 3.1 | O 99%; stretches B–O symmetrically |
| 81 | 953.3 | 28.58 | A | Raman and infrared | 3.2 | O 99%; stretches B–O symmetrically |
| 82 | 957.2 | 28.69 | A | Raman and infrared | 3.3 | O 99%; stretches B–O symmetrically |
| 83 | 961.6 | 28.83 | A | Raman and infrared | 3.2 | O 98%; stretches B–O symmetrically |
| 84 | 964.0 | 28.90 | A | Raman and infrared | 3.3 | O 99%; stretches B–O symmetrically |
| 85 | 1200.1 | 35.98 | A | Raman and infrared | 4.3 | B 74%, O 26%; stretches B–O out of phase |
| 86 | 1210.7 | 36.30 | A | Raman and infrared | 4.6 | B 75%, O 25%; stretches B–O out of phase |
| 87 | 1213.0 | 36.36 | A | Raman and infrared | 4.9 | B 75%, O 25%; stretches B–O out of phase |
| 88 | 1218.5 | 36.53 | A | Raman and infrared | 5.1 | B 75%, O 25%; stretches B–O out of phase |
| 89 | 1223.9 | 36.69 | A | Raman and infrared | 3.2 | B 74%, O 26%; stretches B–O out of phase |
| 90 | 1233.1 | 36.97 | A | Raman and infrared | 8.0 | B 74%, O 26%; stretches B–O out of phase |
| 91 | 1236.8 | 37.08 | A | Raman and infrared | 3.4 | B 74%, O 26%; stretches B–O out of phase |
| 92 | 1244.0 | 37.29 | A | Raman and infrared | 5.8 | B 74%, O 26%; stretches B–O out of phase |
| 93 | 1257.3 | 37.69 | A | Raman and infrared | 4.7 | B 73%, O 27%; stretches B–O out of phase |
| 94 | 1262.0 | 37.83 | A | Raman and infrared | 6.0 | B 73%, O 27%; stretches B–O out of phase |
| 95 | 1307.0 | 39.18 | A | Raman and infrared | 7.3 | B 72%, O 28%; stretches B–O out of phase |
| 96 | 1309.8 | 39.27 | A | Raman and infrared | 6.6 | B 72%, O 28%; stretches B–O out of phase |

The eigenvectors of the lowest and highest modes follow, weighted by mass and of unit length, with one partner of any degenerate set:

| Atom | 18 cm⁻¹ (A) | 29 cm⁻¹ (A) | 35 cm⁻¹ (A) | 1307 cm⁻¹ (A) | 1310 cm⁻¹ (A) |
| --- | --- | --- | --- | --- | --- |
| B1 | -0.006 0.068 -0.032 | -0.046 -0.036 0.026 | -0.033 0.077 -0.004 | -0.110 -0.015 -0.268 | 0.055 0.016 0.197 |
| B2 | 0.051 -0.018 -0.024 | 0.043 0.049 0.021 | -0.007 -0.017 -0.004 | 0.017 -0.032 -0.328 | 0.007 0.051 0.473 |
| B3 | 0.068 -0.020 -0.033 | 0.016 0.056 0.027 | -0.021 -0.052 -0.001 | 0.011 -0.012 -0.053 | -0.126 -0.141 -0.445 |
| B4 | 0.040 -0.021 -0.019 | -0.030 -0.003 0.019 | 0.010 0.086 -0.013 | -0.073 -0.052 -0.239 | -0.052 -0.079 -0.411 |
| B5 | 0.026 -0.060 -0.027 | 0.037 -0.002 0.065 | 0.033 -0.025 0.028 | -0.001 0.049 0.453 | 0.019 0.021 0.187 |
| B6 | 0.031 0.031 -0.010 | -0.003 -0.033 0.046 | 0.010 -0.083 0.017 | 0.092 0.026 0.489 | -0.020 0.002 0.005 |
| O1 | 0.110 0.287 -0.096 | -0.044 -0.078 0.034 | 0.001 0.138 -0.022 | 0.032 0.018 0.136 | -0.027 0.001 -0.090 |
| O2 | 0.045 0.076 -0.039 | 0.018 -0.060 0.071 | -0.005 -0.067 0.002 | 0.048 0.013 0.119 | -0.070 -0.041 -0.187 |
| O3 | 0.128 -0.143 0.018 | 0.015 0.130 0.018 | -0.047 0.021 -0.043 | -0.011 0.006 0.022 | -0.069 0.034 0.128 |
| O4 | 0.092 -0.062 -0.059 | 0.017 0.134 0.017 | -0.028 -0.042 0.015 | 0.004 -0.002 0.005 | 0.073 -0.003 0.055 |
| O5 | 0.044 0.033 -0.026 | 0.020 0.202 0.045 | 0.014 -0.099 0.009 | -0.098 0.018 -0.072 | 0.006 -0.001 0.003 |
| O6 | 0.046 -0.044 -0.001 | 0.025 -0.158 0.099 | 0.018 -0.070 0.022 | 0.090 -0.014 -0.130 | 0.002 -0.002 -0.007 |
| O7 | 0.078 0.137 -0.095 | 0.010 -0.070 0.091 | -0.007 -0.155 0.022 | 0.007 -0.007 0.015 | 0.091 0.079 0.224 |
| O8 | 0.121 0.249 -0.139 | -0.009 -0.060 0.025 | 0.018 0.174 -0.038 | 0.056 0.035 0.113 | 0.083 0.037 0.168 |
| O9 | 0.041 -0.028 -0.070 | 0.054 0.241 0.033 | 0.048 -0.035 -0.004 | -0.058 0.008 -0.055 | -0.032 0.004 -0.028 |
| O10 | 0.073 -0.244 0.012 | 0.109 -0.175 0.153 | 0.069 -0.031 0.061 | 0.113 -0.013 -0.153 | 0.046 -0.004 -0.059 |
| O11 | 0.065 -0.019 -0.050 | 0.043 0.132 -0.007 | -0.012 0.013 -0.015 | 0.013 -0.004 0.030 | -0.025 0.007 -0.048 |
| O12 | 0.107 -0.134 -0.006 | 0.077 0.091 0.047 | -0.001 -0.005 -0.003 | -0.071 0.001 0.130 | 0.099 -0.001 -0.178 |
| O13 | 0.010 0.041 -0.038 | -0.003 -0.088 0.110 | -0.003 -0.042 0.052 | -0.054 -0.017 -0.189 | -0.019 -0.020 -0.086 |
| O14 | 0.050 0.106 -0.022 | -0.043 -0.144 0.077 | -0.003 -0.124 0.028 | -0.064 -0.006 -0.230 | -0.003 0.010 0.006 |
| O15 | -0.055 -0.094 0.023 | -0.039 0.069 0.050 | -0.050 0.086 0.031 | 0.092 -0.020 0.055 | -0.058 0.014 -0.038 |
| O16 | -0.058 0.047 -0.078 | -0.072 -0.090 0.034 | -0.067 0.059 -0.017 | -0.040 0.012 0.064 | 0.032 -0.012 -0.055 |
| O17 | 0.057 -0.068 0.034 | -0.040 0.053 0.057 | 0.013 0.079 -0.004 | 0.027 -0.003 0.027 | 0.028 -0.009 0.045 |
| O18 | 0.045 -0.238 -0.002 | -0.073 0.013 0.002 | 0.007 0.051 -0.010 | -0.033 0.012 0.076 | -0.067 0.022 0.151 |
| Sn1 | 0.027 0.052 0.005 | -0.230 -0.079 0.016 | 0.040 -0.213 0.064 | 0.001 0.001 0.009 | 0.001 -0.001 0.000 |
| Sn2 | 0.054 0.151 0.178 | 0.118 0.131 -0.147 | -0.077 0.107 0.161 | -0.001 0.000 -0.003 | -0.001 0.000 -0.007 |
| Sn3 | -0.147 -0.089 0.037 | -0.176 0.017 -0.015 | 0.157 -0.195 -0.087 | 0.001 0.000 0.008 | 0.000 -0.002 0.002 |
| Sn4 | 0.028 0.023 0.006 | -0.244 -0.157 0.098 | -0.075 0.051 -0.055 | 0.000 -0.001 -0.007 | 0.001 -0.001 0.005 |
| Pb1 | -0.054 -0.198 -0.262 | 0.073 -0.008 -0.020 | 0.179 -0.245 0.281 | -0.004 0.000 0.005 | 0.004 0.000 -0.005 |
| Pb2 | 0.030 0.182 0.045 | 0.255 0.185 -0.229 | -0.134 0.289 0.167 | -0.001 0.000 -0.004 | 0.001 0.001 0.006 |
| Pb3 | 0.041 0.105 -0.093 | 0.099 -0.088 -0.226 | 0.032 -0.126 -0.049 | -0.001 -0.001 0.001 | -0.004 0.002 0.006 |
| Pb4 | -0.189 -0.183 0.327 | -0.109 -0.172 -0.041 | 0.129 -0.050 -0.286 | 0.001 -0.002 -0.003 | -0.001 -0.001 -0.008 |
| Pb5 | -0.124 0.022 0.022 | 0.063 0.102 0.239 | -0.229 0.339 -0.205 | 0.004 0.001 -0.006 | 0.001 -0.002 -0.002 |

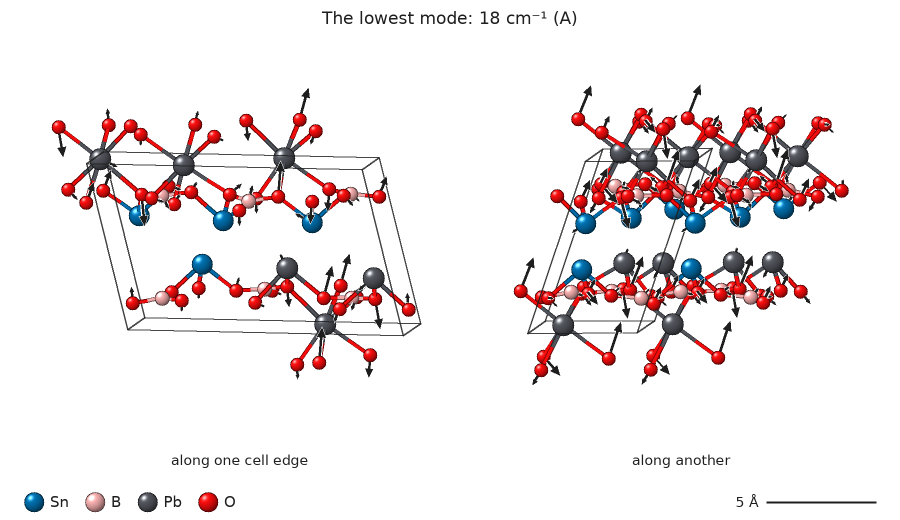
The lowest mode of ordering F2-6 (P1), at 18 cm⁻¹ (A). Its kinetic energy and motion: O 52%, Pb 36%. The arrows give the atoms' displacements, much enlarged and seen along two edges of the cell. Those under 15% of the largest are left out.

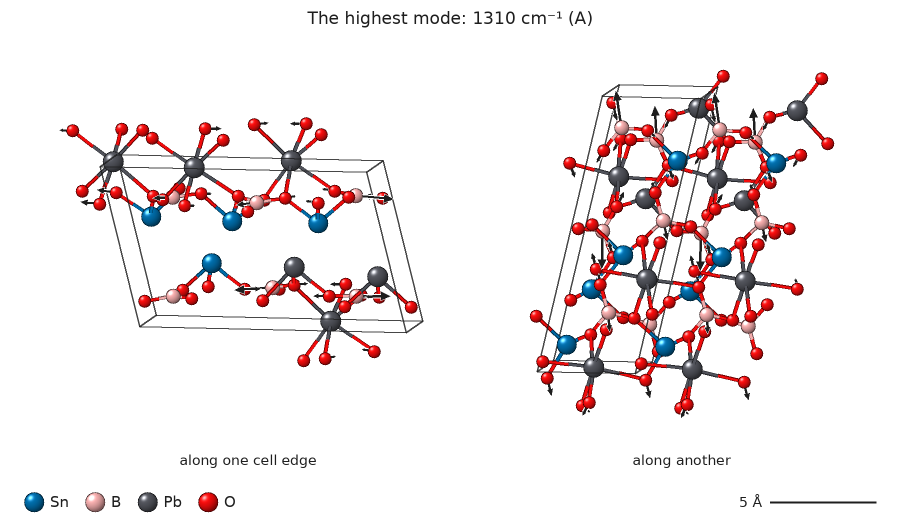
The highest mode of ordering F2-6 (P1), at 1310 cm⁻¹ (A). Its kinetic energy and motion: B 72%, O 28%; stretches B–O out of phase. The arrows give the atoms' displacements, much enlarged and seen along two edges of the cell. Those under 15% of the largest are left out.

#### Convergence and error bars

To test the settings, a mode was frozen in, by 0.03 Å for the atom that moves most, in both senses. The table has its normal coordinate Q in Å √amu, and the returned forces projected on it, in eV/(Å √amu). The frequency is 521.47 times the root of (F₋ − F₊)/2Q.

| Mode | k-mesh | Cutoff (eV) | Q | F₊ | F₋ | cm⁻¹ |
| --- | --- | --- | --- | --- | --- | --- |
| 18 cm⁻¹ (A) | 5×3×2 | 500 | 0.37275 | -0.000558 | 0.000482 | 19.47 |
| 18 cm⁻¹ (A) | 7×5×3 | 500 | 0.37275 | -0.000557 | 0.000481 | 19.45 |
| 18 cm⁻¹ (A) | 5×3×2 | 650 | 0.37275 | -0.000585 | 0.000506 | 19.95 |
| 1310 cm⁻¹ (A) | 5×3×2 | 500 | 0.20407 | -1.270215 | 1.316861 | 1312.88 |
| 1310 cm⁻¹ (A) | 7×5×3 | 500 | 0.20407 | -1.270220 | 1.316864 | 1312.88 |
| 1310 cm⁻¹ (A) | 5×3×2 | 650 | 0.20407 | -1.270465 | 1.317207 | 1313.03 |

So the mode at 18 cm⁻¹ (A) moves by 0.02 for the finer mesh, 0.47 for the higher cutoff, 1.51 for freezing the mode in place of single atoms and 2.54 for the noise in the force constants, which add in quadrature to ±3.0 cm⁻¹.

So the mode at 1310 cm⁻¹ (A) moves by 0.00 for the finer mesh, 0.15 for the higher cutoff, 3.07 for freezing the mode in place of single atoms and 0.16 for the noise in the force constants, which add in quadrature to ±3.1 cm⁻¹.

A frozen mode moves its atoms further than the force constants' step does, so in a stiff bond the change from freezing it is largely that longer step's anharmonicity, and overstates the error.

The error bars are numerical, and rounded up. They leave out the functional's own error, which is usually the larger, and all effects of temperature.

#### Against the learned potential

The search kept no frequencies for this cell, so they can't be compared.

### Ordering F2-1 (P1)

#### The relaxed cell

Frequencies are curvatures of the energy at its minimum, and a low one moves a lot with a small error in the structure. So the cell and the atoms were relaxed again with the settings that give the forces: r²SCAN+rVV10 in our DFT code, with projector-augmented waves up to 500 eV and a mesh of 5×3×2 k-points through Γ. All the runs here are without spin polarisation or spin–orbit coupling. Our DFT code's steps follow, between which the energy can also shift slightly as the basis follows the cell. The aim was forces under 0.004 eV/Å and stresses under 0.01 GPa.

| Step | Energy above the lowest (meV/atom) | Largest force component (eV/Å) | Pressure (GPa) |
| --- | --- | --- | --- |
| 1 | 0.075 | 0.0791 | -0.140 |
| 2 | 0.036 | 0.0295 | 0.035 |
| 3 | 0.012 | 0.0146 | 0.002 |
| 4 | 0.005 | 0.0068 | -0.002 |
| 5 | 0.001 | 0.0117 | -0.002 |
| 6 | 0.000 | 0.0038 | 0.000 |

The volume went from 15.913 to 15.864 Å³ per atom. The total energy at rest is -2876.3248 eV per atom, which compares only with runs of the same build and settings. The space group is P1 and the point group 1. The gap on this mesh is 2.17 eV. The primitive cell that it returned, averaged over that symmetry, has these vectors, as rows in Å. They fix the Cartesian axes x, y and z of every tensor below:

```
 5.0424   0.0095   0.0004
 2.4223   8.0738  -0.0076
 2.4349   2.3642  12.8642
```

| Atom | Fractional coordinates in the primitive cell |
| --- | --- |
| B1 | 0.70129 0.19442 0.54516 |
| B2 | 0.38897 0.80699 0.47872 |
| B3 | 0.01132 0.21303 0.87763 |
| B4 | 0.76297 0.80707 0.81126 |
| B5 | 0.32674 0.21108 0.20986 |
| B6 | 0.09647 0.78461 0.14966 |
| O1 | 0.50093 0.23484 0.62695 |
| O2 | 0.54496 0.81613 0.38222 |
| O3 | 0.89954 0.22160 0.78921 |
| O4 | 0.29615 0.18653 0.87089 |
| O5 | 0.81421 0.79512 0.16415 |
| O6 | 0.23219 0.75504 0.23441 |
| O7 | 0.83918 0.22697 0.97028 |
| O8 | 0.87018 0.83923 0.70706 |
| O9 | 0.60380 0.21139 0.19189 |
| O10 | 0.19823 0.19815 0.12925 |
| O11 | 0.11019 0.80957 0.48695 |
| O12 | 0.50316 0.79807 0.56645 |
| O13 | 0.18078 0.21171 0.30700 |
| O14 | 0.23039 0.81218 0.04933 |
| O15 | 0.97982 0.17901 0.54620 |
| O16 | 0.61120 0.17354 0.45798 |
| O17 | 0.51514 0.76438 0.83513 |
| O18 | 0.90408 0.82815 0.88476 |
| Sn1 | 0.62017 0.64486 0.28146 |
| Sn2 | 0.89720 0.67465 0.60782 |
| Sn3 | 0.82320 0.36262 0.08485 |
| Sn4 | 0.25044 0.65472 0.94718 |
| Pb1 | 0.48218 0.37678 0.75190 |
| Pb2 | 0.55072 0.01081 0.01427 |
| Pb3 | 0.88902 0.00752 0.33573 |
| Pb4 | 0.19639 0.35186 0.42863 |
| Pb5 | 0.21843 0.01427 0.68939 |

#### Displaced cells and force constants

Each atom that symmetry doesn't relate to an earlier one was moved by 0.015 Å, in as many directions as its site's symmetry needs, and in both senses unless symmetry turns one into the other. That takes 198 cells, where there would be 198 without symmetry. Our DFT code returned these energies in eV (at zero smearing) and forces along x, y and z in eV/Å, with the shifts in Å:

```
at rest; energy -94918.716910
B1 -0.00061 -0.00084 0.00026
B2 0.00214 0.00055 -0.00280
B3 -0.00219 0.00113 0.00249
B4 -0.00260 0.00073 -0.00023
B5 -0.00129 -0.00048 -0.00382
B6 -0.00156 0.00032 0.00162
O1 0.00080 -0.00039 -0.00122
O2 -0.00088 0.00104 0.00243
O3 0.00108 0.00017 -0.00024
O4 0.00040 0.00021 -0.00317
O5 0.00018 0.00040 -0.00171
O6 0.00106 0.00062 0.00042
O7 0.00004 0.00035 -0.00203
O8 0.00083 0.00134 0.00076
O9 0.00048 -0.00133 0.00124
O10 0.00116 0.00087 0.00059
O11 0.00180 -0.00038 0.00094
O12 -0.00115 0.00028 0.00093
O13 -0.00015 -0.00029 0.00278
O14 -0.00061 -0.00018 0.00023
O15 -0.00229 -0.00018 0.00082
O16 0.00200 -0.00096 0.00162
O17 0.00162 -0.00047 -0.00099
O18 0.00114 -0.00098 -0.00242
Sn1 -0.00025 -0.00239 -0.00108
Sn2 0.00024 -0.00261 0.00043
Sn3 -0.00071 -0.00152 0.00058
Sn4 0.00023 0.00029 0.00045
Pb1 0.00067 0.00076 0.00222
Pb2 0.00077 -0.00028 0.00348
Pb3 -0.00010 0.00257 -0.00313
Pb4 -0.00154 0.00165 -0.00167
Pb5 -0.00071 -0.00001 0.00022

B1 moved by 0.01500 0.00003 0.00000; energy -94918.711457
B1 -0.73339 0.04714 0.00129
B2 0.00647 -0.00235 -0.00464
B3 0.00149 0.00119 0.00325
B4 -0.00141 0.00186 0.00220
B5 0.00152 -0.00199 -0.00762
B6 -0.00014 0.00029 0.00112
O1 0.14684 -0.05103 -0.11276
O2 -0.00171 0.00014 0.00393
O3 0.00374 -0.00320 -0.00312
O4 -0.00241 -0.00238 -0.00007
O5 -0.00124 -0.00181 0.00003
O6 0.00244 -0.00453 0.00001
O7 -0.00059 0.00064 -0.00208
O8 -0.00050 0.00072 -0.00250
O9 -0.00134 -0.00099 0.00131
O10 0.00186 0.00161 0.00224
O11 0.00302 0.00332 0.00319
O12 -0.00352 0.00141 0.00161
O13 0.00054 0.00304 0.00989
O14 -0.00055 0.00169 0.00111
O15 0.36217 -0.03573 0.00682
O16 0.13514 0.03758 0.10646
O17 0.00059 0.00520 -0.00593
O18 0.00049 -0.00109 -0.00507
Sn1 -0.00185 0.00106 -0.00373
Sn2 -0.00161 -0.00441 0.00110
Sn3 -0.00107 -0.00203 0.00005
Sn4 -0.00072 -0.00323 0.00300
Pb1 -0.00867 -0.00618 -0.00900
Pb2 0.00001 0.00118 0.00305
Pb3 -0.01142 0.01358 0.00066
Pb4 0.06636 0.00714 -0.02074
Pb5 0.03949 -0.00784 0.02495

B1 moved by -0.01500 -0.00003 0.00000; energy -94918.711675
B1 0.69232 -0.04598 -0.00065
B2 -0.00216 0.00341 -0.00099
B3 -0.00582 0.00107 0.00177
B4 -0.00375 -0.00038 -0.00266
B5 -0.00407 0.00102 -0.00006
B6 -0.00298 0.00036 0.00212
O1 -0.14790 0.05450 0.11881
O2 -0.00005 0.00195 0.00093
O3 -0.00159 0.00350 0.00256
O4 0.00318 0.00280 -0.00621
O5 0.00161 0.00262 -0.00345
O6 -0.00032 0.00577 0.00082
O7 0.00065 0.00006 -0.00199
O8 0.00215 0.00194 0.00403
O9 0.00229 -0.00169 0.00116
O10 0.00047 0.00014 -0.00104
O11 0.00060 -0.00404 -0.00129
O12 0.00122 -0.00083 0.00026
O13 -0.00092 -0.00359 -0.00428
O14 -0.00067 -0.00204 -0.00064
O15 -0.32172 0.03084 -0.00476
O16 -0.13412 -0.04233 -0.11195
O17 0.00261 -0.00609 0.00391
O18 0.00179 -0.00087 0.00023
Sn1 0.00134 -0.00586 0.00159
Sn2 0.00209 -0.00081 -0.00023
Sn3 -0.00035 -0.00101 0.00111
Sn4 0.00117 0.00378 -0.00208
Pb1 0.00984 0.00777 0.01343
Pb2 0.00151 -0.00173 0.00391
Pb3 0.01110 -0.00841 -0.00694
Pb4 -0.06895 -0.00329 0.01651
Pb5 -0.04055 0.00746 -0.02393

B1 moved by 0.00431 0.01437 -0.00001; energy -94918.714508
B1 -0.15840 -0.28538 -0.13787
B2 0.00064 0.00021 -0.00557
B3 -0.00308 0.00233 0.00729
B4 -0.00064 0.00043 -0.00138
B5 -0.00017 0.00056 -0.00035
B6 -0.00131 0.00057 0.00546
O1 -0.00477 0.09726 0.04680
O2 -0.00134 0.00031 0.00363
O3 0.00026 -0.00131 -0.00420
O4 0.00061 0.00042 -0.00734
O5 0.00017 0.00082 -0.00381
O6 0.00043 -0.00023 -0.00236
O7 0.00102 -0.00137 -0.00613
O8 0.00434 0.00319 0.00424
O9 0.00082 -0.00054 -0.00209
O10 0.00039 0.00052 -0.00166
O11 0.00317 -0.00343 0.00379
O12 -0.00140 -0.00127 0.00524
O13 -0.00048 0.00011 0.00163
O14 -0.00022 -0.00057 -0.00252
O15 0.06927 0.06390 -0.00169
O16 0.06953 0.11173 0.09148
O17 0.00015 0.00189 -0.00350
O18 0.00126 -0.00021 -0.00356
Sn1 -0.00074 -0.00237 -0.00021
Sn2 0.00050 0.00464 -0.00466
Sn3 -0.00105 -0.00169 0.00399
Sn4 -0.00003 -0.00046 0.00290
Pb1 -0.00082 0.01331 0.01620
Pb2 0.00113 -0.00095 0.00745
Pb3 -0.00303 0.01385 0.00901
Pb4 0.02271 -0.00305 -0.01930
Pb5 0.00108 -0.01324 -0.00092

B1 moved by -0.00431 -0.01437 0.00001; energy -94918.714524
B1 0.16077 0.28559 0.14370
B2 0.00367 0.00089 -0.00012
B3 -0.00127 -0.00007 -0.00233
B4 -0.00462 0.00106 0.00106
B5 -0.00243 -0.00151 -0.00725
B6 -0.00181 0.00007 -0.00222
O1 0.00650 -0.09944 -0.04988
O2 -0.00046 0.00180 0.00130
O3 0.00191 0.00165 0.00373
O4 0.00019 0.00003 0.00108
O5 0.00019 -0.00003 0.00041
O6 0.00171 0.00147 0.00320
O7 -0.00096 0.00208 0.00209
O8 -0.00270 -0.00049 -0.00288
O9 0.00017 -0.00214 0.00456
O10 0.00192 0.00121 0.00282
O11 0.00040 0.00271 -0.00184
O12 -0.00087 0.00187 -0.00340
O13 0.00012 -0.00072 0.00384
O14 -0.00101 0.00021 0.00299
O15 -0.07517 -0.06530 0.00348
O16 -0.06785 -0.11299 -0.09289
O17 0.00315 -0.00285 0.00151
O18 0.00101 -0.00178 -0.00132
Sn1 0.00025 -0.00245 -0.00195
Sn2 -0.00002 -0.01004 0.00555
Sn3 -0.00037 -0.00137 -0.00283
Sn4 0.00050 0.00103 -0.00199
Pb1 0.00206 -0.01192 -0.01161
Pb2 0.00040 0.00042 -0.00051
Pb3 0.00285 -0.00862 -0.01555
Pb4 -0.02562 0.00614 0.01589
Pb5 -0.00260 0.01349 0.00137

B1 moved by 0.00275 0.00267 0.01450; energy -94918.711944
B1 -0.10297 -0.19026 -0.62679
B2 0.00215 0.00047 -0.01520
B3 -0.00364 0.00360 0.01506
B4 -0.00298 0.00089 0.00687
B5 -0.00061 0.00244 0.00740
B6 -0.00184 0.00111 0.01381
O1 -0.10146 0.09751 0.24279
O2 -0.00368 -0.00162 0.00883
O3 -0.00383 0.00000 -0.00911
O4 0.00139 0.00359 -0.01205
O5 0.00098 0.00237 -0.00851
O6 -0.00085 -0.00285 -0.00758
O7 0.00194 -0.00404 -0.01275
O8 0.00561 0.01170 -0.00036
O9 0.00275 0.00112 -0.00703
O10 -0.00081 0.00026 -0.00695
O11 0.00123 -0.00596 0.01065
O12 0.00198 -0.00251 0.01280
O13 0.00170 0.00231 -0.00403
O14 0.00025 -0.00311 -0.00887
O15 0.05361 -0.00679 0.09184
O16 0.12481 0.08635 0.26111
O17 0.00406 0.00028 -0.00522
O18 0.00003 -0.00084 -0.00732
Sn1 -0.00129 -0.00430 0.00091
Sn2 0.00035 0.00081 -0.01156
Sn3 -0.00112 -0.00254 0.00989
Sn4 0.00061 0.00100 0.00609
Pb1 0.00362 0.02284 0.03439
Pb2 0.00161 -0.00181 0.01443
Pb3 -0.00977 0.03238 0.02174
Pb4 0.03389 -0.02203 -0.01557
Pb5 -0.00772 -0.02239 0.00027

B1 moved by -0.00275 -0.00267 -0.01450; energy -94918.711836
B1 0.13877 0.19021 0.64237
B2 0.00211 0.00065 0.00963
B3 -0.00073 -0.00134 -0.01006
B4 -0.00224 0.00056 -0.00729
B5 -0.00202 -0.00340 -0.01503
B6 -0.00129 -0.00047 -0.01058
O1 0.08965 -0.08944 -0.23005
O2 0.00193 0.00370 -0.00401
O3 0.00595 0.00029 0.00859
O4 -0.00058 -0.00317 0.00574
O5 -0.00061 -0.00155 0.00509
O6 0.00296 0.00414 0.00843
O7 -0.00186 0.00473 0.00868
O8 -0.00394 -0.00894 0.00190
O9 -0.00177 -0.00381 0.00953
O10 0.00314 0.00147 0.00812
O11 0.00236 0.00520 -0.00880
O12 -0.00427 0.00309 -0.01096
O13 -0.00214 -0.00292 0.00951
O14 -0.00148 0.00276 0.00934
O15 -0.06053 0.00651 -0.09114
O16 -0.14139 -0.09906 -0.28710
O17 -0.00081 -0.00123 0.00325
O18 0.00225 -0.00112 0.00249
Sn1 0.00082 -0.00053 -0.00302
Sn2 0.00014 -0.00608 0.01238
Sn3 -0.00029 -0.00048 -0.00874
Sn4 -0.00015 -0.00045 -0.00522
Pb1 -0.00250 -0.02083 -0.02962
Pb2 -0.00008 0.00125 -0.00747
Pb3 0.00954 -0.02765 -0.02840
Pb4 -0.03739 0.02574 0.01234
Pb5 0.00643 0.02217 0.00010

B2 moved by 0.01500 0.00003 0.00000; energy -94918.711977
B1 0.00370 -0.00369 0.00002
B2 -0.65360 0.00734 -0.01344
B3 -0.00093 0.00084 0.00270
B4 -0.00100 0.00058 -0.00414
B5 0.00009 0.00090 -0.00436
B6 0.00108 0.00109 0.00012
O1 -0.00056 -0.00051 0.00018
O2 0.11477 -0.00408 -0.10632
O3 0.00280 -0.00525 -0.00140
O4 -0.00052 -0.00142 -0.00200
O5 -0.00257 -0.00026 0.00140
O6 0.00619 -0.00015 0.00169
O7 -0.00010 0.00148 -0.00203
O8 0.00046 0.00456 0.00997
O9 -0.00293 0.00323 -0.00372
O10 0.00042 0.00071 -0.00127
O11 0.29957 -0.01645 -0.01216
O12 0.15191 0.01924 0.13578
O13 -0.00017 -0.00243 0.00154
O14 -0.00153 0.00010 0.00172
O15 -0.00153 0.00381 0.00295
O16 -0.00111 -0.00098 0.00226
O17 -0.00053 -0.00021 -0.00034
O18 0.00212 -0.00069 -0.00071
Sn1 -0.00586 -0.01504 -0.01130
Sn2 0.07176 0.00142 -0.02413
Sn3 -0.00142 -0.00418 0.00221
Sn4 0.00002 -0.00009 -0.00034
Pb1 0.00103 0.00309 -0.00051
Pb2 0.00033 0.00103 0.00269
Pb3 0.02996 -0.00811 0.01863
Pb4 -0.00197 0.00247 0.00055
Pb5 -0.00989 0.01161 0.00375

B2 moved by -0.01500 -0.00003 0.00000; energy -94918.711717
B1 -0.00493 0.00207 0.00056
B2 0.69711 -0.00804 -0.00304
B3 -0.00345 0.00142 0.00229
B4 -0.00423 0.00087 0.00373
B5 -0.00272 -0.00188 -0.00326
B6 -0.00428 -0.00045 0.00310
O1 0.00216 -0.00030 -0.00265
O2 -0.11655 0.00555 0.10617
O3 -0.00063 0.00560 0.00091
O4 0.00132 0.00184 -0.00433
O5 0.00300 0.00105 -0.00492
O6 -0.00406 0.00143 -0.00079
O7 0.00017 -0.00079 -0.00203
O8 0.00130 -0.00185 -0.00850
O9 0.00396 -0.00597 0.00629
O10 0.00192 0.00103 0.00247
O11 -0.33928 0.01698 0.01814
O12 -0.14950 -0.01743 -0.12258
O13 -0.00015 0.00185 0.00399
O14 0.00033 -0.00046 -0.00125
O15 -0.00310 -0.00422 -0.00133
O16 0.00512 -0.00099 0.00096
O17 0.00378 -0.00073 -0.00164
O18 0.00016 -0.00127 -0.00414
Sn1 0.00547 0.01025 0.00923
Sn2 -0.07195 -0.00710 0.02592
Sn3 0.00002 0.00118 -0.00108
Sn4 0.00044 0.00067 0.00125
Pb1 0.00031 -0.00154 0.00493
Pb2 0.00121 -0.00161 0.00427
Pb3 -0.03038 0.01363 -0.02542
Pb4 -0.00111 0.00084 -0.00392
Pb5 0.00854 -0.01165 -0.00332

B2 moved by 0.00431 0.01437 -0.00001; energy -94918.714793
B1 -0.00216 -0.00117 0.00059
B2 -0.18295 -0.24100 -0.06314
B3 -0.00194 0.00153 0.00401
B4 -0.00170 0.00109 0.00029
B5 -0.00007 -0.00063 -0.00425
B6 -0.00132 0.00062 0.00350
O1 0.00120 -0.00121 -0.00102
O2 0.02521 0.08094 0.00099
O3 0.00044 0.00037 -0.00140
O4 0.00016 0.00034 -0.00408
O5 0.00000 0.00041 -0.00265
O6 0.00148 -0.00070 -0.00087
O7 0.00031 0.00041 -0.00307
O8 0.00135 0.00111 0.00348
O9 -0.00103 0.00093 -0.00111
O10 0.00087 0.00133 -0.00032
O11 0.08164 0.06691 -0.00649
O12 0.05485 0.08266 0.06685
O13 0.00188 0.00129 0.00401
O14 -0.00047 -0.00067 -0.00134
O15 -0.00099 -0.00239 0.00120
O16 0.00024 -0.00204 0.00379
O17 0.00136 -0.00025 -0.00206
O18 0.00103 -0.00110 -0.00272
Sn1 -0.00487 0.00447 0.01067
Sn2 0.02461 0.00416 -0.01659
Sn3 -0.00101 -0.00279 0.00205
Sn4 0.00004 0.00051 0.00163
Pb1 0.00093 0.00035 0.00200
Pb2 0.00082 -0.00044 0.00514
Pb3 0.00254 -0.00835 -0.00354
Pb4 -0.00108 0.00844 -0.00418
Pb5 -0.00137 0.00487 0.00863

B2 moved by -0.00431 -0.01437 0.00001; energy -94918.714755
B1 0.00087 -0.00050 0.00003
B2 0.18914 0.24219 0.05433
B3 -0.00243 0.00073 0.00097
B4 -0.00349 0.00036 -0.00079
B5 -0.00249 -0.00036 -0.00346
B6 -0.00181 0.00001 -0.00024
O1 0.00045 0.00041 -0.00152
O2 -0.02836 -0.07861 0.00678
O3 0.00173 -0.00005 0.00091
O4 0.00063 0.00008 -0.00226
O5 0.00037 0.00033 -0.00083
O6 0.00062 0.00192 0.00168
O7 -0.00023 0.00029 -0.00098
O8 0.00035 0.00162 -0.00185
O9 0.00196 -0.00357 0.00358
O10 0.00145 0.00042 0.00152
O11 -0.07831 -0.06645 0.00832
O12 -0.05742 -0.08374 -0.06471
O13 -0.00216 -0.00183 0.00163
O14 -0.00074 0.00032 0.00179
O15 -0.00356 0.00197 0.00037
O16 0.00370 0.00008 -0.00053
O17 0.00185 -0.00068 0.00010
O18 0.00126 -0.00085 -0.00209
Sn1 0.00447 -0.00905 -0.01295
Sn2 -0.02432 -0.00920 0.01750
Sn3 -0.00040 -0.00025 -0.00090
Sn4 0.00043 0.00009 -0.00074
Pb1 0.00041 0.00123 0.00246
Pb2 0.00072 -0.00013 0.00182
Pb3 -0.00263 0.01321 -0.00274
Pb4 -0.00200 -0.00503 0.00077
Pb5 -0.00005 -0.00495 -0.00798

B2 moved by 0.00275 0.00267 0.01450; energy -94918.711349
B1 -0.00208 -0.00352 -0.01139
B2 -0.14555 -0.10178 -0.72068
B3 -0.00254 0.00382 0.01629
B4 -0.00340 0.00191 0.01475
B5 -0.00028 0.00034 0.00368
B6 -0.00335 0.00015 0.01688
O1 -0.00219 0.00062 0.00673
O2 -0.07867 0.03341 0.27862
O3 -0.00026 -0.00466 -0.01045
O4 0.00076 0.00307 -0.01197
O5 0.00244 0.00311 -0.01240
O6 -0.00620 0.00069 -0.00940
O7 0.00168 -0.00478 -0.01355
O8 0.00074 -0.00174 -0.01019
O9 0.00270 -0.00018 -0.00359
O10 0.00004 0.00045 -0.00381
O11 0.03187 -0.00066 0.08971
O12 0.16807 0.05034 0.31216
O13 0.00598 0.01098 0.00247
O14 0.00134 -0.00305 -0.01192
O15 -0.00276 -0.00572 0.01096
O16 0.00350 -0.00006 0.01607
O17 0.00594 0.00231 -0.01006
O18 -0.00170 -0.00110 -0.01206
Sn1 0.00123 0.02687 0.03764
Sn2 0.03622 -0.01382 0.00315
Sn3 -0.00080 0.00053 0.00771
Sn4 -0.00007 -0.00083 0.01097
Pb1 0.00064 -0.00523 0.00731
Pb2 0.00173 -0.00258 0.01598
Pb3 -0.00653 -0.02195 -0.00899
Pb4 -0.00160 0.00391 -0.01769
Pb5 -0.00688 0.02915 0.01708

B2 moved by -0.00275 -0.00267 -0.01450; energy -94918.711477
B1 0.00088 0.00182 0.01192
B2 0.10849 0.10292 0.71026
B3 -0.00183 -0.00156 -0.01129
B4 -0.00178 -0.00045 -0.01523
B5 -0.00230 -0.00130 -0.01134
B6 0.00018 0.00052 -0.01369
O1 0.00377 -0.00142 -0.00914
O2 0.09119 -0.03425 -0.29914
O3 0.00247 0.00492 0.00994
O4 0.00004 -0.00267 0.00564
O5 -0.00204 -0.00235 0.00889
O6 0.00841 0.00060 0.01031
O7 -0.00161 0.00548 0.00948
O8 0.00106 0.00448 0.01184
O9 -0.00175 -0.00248 0.00607
O10 0.00228 0.00129 0.00498
O11 -0.02528 -0.00010 -0.08781
O12 -0.14705 -0.04652 -0.28006
O13 -0.00630 -0.01165 0.00307
O14 -0.00256 0.00269 0.01241
O15 -0.00182 0.00537 -0.00928
O16 0.00049 -0.00186 -0.01284
O17 -0.00272 -0.00324 0.00808
O18 0.00400 -0.00086 0.00724
Sn1 -0.00148 -0.03222 -0.04037
Sn2 -0.03538 0.00826 -0.00218
Sn3 -0.00061 -0.00354 -0.00652
Sn4 0.00053 0.00139 -0.01007
Pb1 0.00068 0.00681 -0.00294
Pb2 -0.00020 0.00202 -0.00902
Pb3 0.00629 0.02728 0.00286
Pb4 -0.00147 -0.00055 0.01439
Pb5 0.00545 -0.02884 -0.01643

B3 moved by 0.01500 0.00003 0.00000; energy -94918.711642
B1 0.00308 -0.00289 -0.00156
B2 0.00339 0.00043 -0.00338
B3 -0.70687 0.06247 0.00370
B4 0.00141 -0.00103 -0.00105
B5 0.00218 -0.00020 -0.00420
B6 0.00000 0.00071 0.00286
O1 0.00041 0.00293 0.00395
O2 -0.00122 0.00233 0.00289
O3 0.15128 0.01477 0.12244
O4 0.35570 -0.05651 -0.01613
O5 -0.00214 0.00583 -0.00756
O6 -0.00051 0.00084 -0.00137
O7 0.12294 -0.02167 -0.10430
O8 0.00170 0.00129 0.00165
O9 -0.00264 -0.00254 0.00493
O10 0.00578 -0.00161 0.00071
O11 0.00091 -0.00154 0.00233
O12 -0.00131 -0.00288 -0.00034
O13 -0.00119 -0.00014 0.00378
O14 -0.00147 -0.00127 -0.00144
O15 -0.00316 -0.00162 0.00025
O16 0.00202 -0.00004 0.00335
O17 0.00116 0.00208 0.00005
O18 -0.00101 -0.00157 -0.00132
Sn1 -0.00085 -0.00549 0.00038
Sn2 -0.00092 -0.00058 -0.00152
Sn3 -0.00892 -0.00943 -0.00914
Sn4 -0.00103 -0.00243 0.00146
Pb1 0.06102 0.01033 -0.01915
Pb2 0.03824 -0.00658 0.02340
Pb3 -0.00041 0.00393 -0.00413
Pb4 -0.00222 0.00111 -0.00247
Pb5 -0.01531 0.01096 0.00094

B3 moved by -0.01500 -0.00003 0.00000; energy -94918.711899
B1 -0.00424 0.00120 0.00207
B2 0.00087 0.00067 -0.00223
B3 0.66427 -0.05262 0.00983
B4 -0.00661 0.00247 0.00058
B5 -0.00469 -0.00075 -0.00342
B6 -0.00309 -0.00006 0.00039
O1 0.00110 -0.00368 -0.00639
O2 -0.00054 -0.00024 0.00198
O3 -0.15360 -0.01558 -0.13390
O4 -0.31211 0.04872 0.00677
O5 0.00247 -0.00497 0.00407
O6 0.00261 0.00040 0.00219
O7 -0.12336 0.02399 0.10605
O8 -0.00003 0.00140 -0.00011
O9 0.00355 -0.00012 -0.00233
O10 -0.00348 0.00331 0.00041
O11 0.00270 0.00077 -0.00044
O12 -0.00099 0.00346 0.00221
O13 0.00087 -0.00045 0.00177
O14 0.00025 0.00089 0.00192
O15 -0.00143 0.00123 0.00136
O16 0.00198 -0.00187 -0.00009
O17 0.00208 -0.00299 -0.00203
O18 0.00329 -0.00039 -0.00349
Sn1 0.00034 0.00067 -0.00252
Sn2 0.00141 -0.00467 0.00238
Sn3 0.00734 0.00644 0.01026
Sn4 0.00149 0.00300 -0.00054
Pb1 -0.05916 -0.00834 0.02273
Pb2 -0.03640 0.00564 -0.01596
Pb3 0.00021 0.00122 -0.00215
Pb4 -0.00086 0.00219 -0.00089
Pb5 0.01378 -0.01094 -0.00049

B3 moved by 0.00431 0.01437 -0.00001; energy -94918.714799
B1 0.00049 -0.00023 0.00197
B2 0.00222 0.00100 -0.00036
B3 -0.14292 -0.25151 -0.08953
B4 -0.00016 0.00065 -0.00073
B5 -0.00206 0.00031 -0.00078
B6 -0.00025 0.00023 0.00227
O1 0.00074 -0.00119 -0.00136
O2 -0.00043 0.00076 0.00060
O3 0.05856 0.08703 0.06496
O4 0.05016 0.06977 -0.00831
O5 -0.00077 0.00232 -0.00426
O6 0.00029 0.00092 -0.00046
O7 0.01518 0.08281 0.02358
O8 0.00022 0.00163 0.00160
O9 0.00097 -0.00173 -0.00159
O10 0.00047 -0.00029 -0.00188
O11 0.00207 0.00037 -0.00073
O12 -0.00203 0.00057 -0.00089
O13 0.00035 -0.00122 0.00006
O14 0.00183 0.00109 0.00084
O15 -0.00246 -0.00004 -0.00092
O16 0.00156 -0.00132 0.00038
O17 0.00052 -0.00198 0.00053
O18 -0.00091 -0.00430 -0.00027
Sn1 -0.00045 -0.00303 0.00066
Sn2 -0.00001 -0.00370 0.00062
Sn3 -0.00298 0.00860 0.01454
Sn4 -0.00087 0.00511 -0.00271
Pb1 0.02076 0.00237 -0.00988
Pb2 0.00490 -0.00787 -0.00029
Pb3 0.00005 0.00209 -0.00049
Pb4 -0.00168 0.00184 0.00059
Pb5 -0.00334 0.00892 0.01225

B3 moved by -0.00431 -0.01437 0.00001; energy -94918.714784
B1 -0.00172 -0.00141 -0.00140
B2 0.00204 0.00010 -0.00525
B3 0.13978 0.25370 0.09690
B4 -0.00509 0.00083 0.00013
B5 -0.00049 -0.00128 -0.00688
B6 -0.00291 0.00042 0.00106
O1 0.00081 0.00037 -0.00116
O2 -0.00134 0.00132 0.00426
O3 -0.05622 -0.08502 -0.06579
O4 -0.05178 -0.06975 0.00227
O5 0.00118 -0.00155 0.00085
O6 0.00183 0.00031 0.00126
O7 -0.01415 -0.08316 -0.02984
O8 0.00141 0.00107 0.00002
O9 -0.00002 -0.00090 0.00418
O10 0.00188 0.00203 0.00309
O11 0.00154 -0.00114 0.00263
O12 -0.00025 0.00001 0.00275
O13 -0.00067 0.00065 0.00552
O14 -0.00306 -0.00147 -0.00047
O15 -0.00210 -0.00036 0.00254
O16 0.00244 -0.00061 0.00285
O17 0.00275 0.00104 -0.00246
O18 0.00328 0.00244 -0.00454
Sn1 -0.00005 -0.00176 -0.00281
Sn2 0.00051 -0.00156 0.00021
Sn3 0.00146 -0.01184 -0.01323
Sn4 0.00135 -0.00462 0.00366
Pb1 -0.01922 -0.00103 0.01419
Pb2 -0.00351 0.00756 0.00730
Pb3 -0.00025 0.00307 -0.00579
Pb4 -0.00140 0.00145 -0.00393
Pb5 0.00199 -0.00892 -0.01212

B3 moved by 0.00275 0.00267 0.01450; energy -94918.711618
B1 0.00076 0.00368 0.01192
B2 0.00249 0.00211 0.01104
B3 -0.09970 -0.13428 -0.68637
B4 -0.00158 0.00008 -0.01359
B5 -0.00373 0.00230 0.01004
B6 -0.00165 0.00072 0.00915
O1 0.00168 -0.00142 -0.00930
O2 0.00124 -0.00336 -0.00843
O3 0.14741 0.04424 0.27894
O4 0.02896 -0.00280 0.08667
O5 0.00204 0.00018 -0.00560
O6 -0.00057 0.00047 -0.00410
O7 -0.09220 0.07158 0.27591
O8 -0.00151 -0.00048 0.00864
O9 0.00314 0.00131 -0.00924
O10 -0.00563 0.00134 -0.00943
O11 0.00335 0.00331 -0.00741
O12 -0.00460 -0.00296 -0.00984
O13 0.00161 -0.00421 -0.00958
O14 0.00536 0.01013 -0.00169
O15 -0.00099 0.00150 -0.00797
O16 -0.00031 -0.00327 -0.00713
O17 -0.00276 -0.00377 0.00913
O18 0.00381 -0.00460 0.01053
Sn1 0.00004 0.00073 0.00536
Sn2 -0.00164 -0.00736 0.00293
Sn3 0.00367 0.02444 0.04122
Sn4 0.00092 0.00310 -0.01149
Pb1 0.03128 -0.01478 -0.00036
Pb2 -0.01006 -0.02303 -0.00246
Pb3 0.00051 0.00051 0.00932
Pb4 -0.00141 0.00090 0.01038
Pb5 -0.00993 0.03368 0.02281

B3 moved by -0.00275 -0.00267 -0.01450; energy -94918.711481
B1 -0.00202 -0.00533 -0.01138
B2 0.00175 -0.00101 -0.01668
B3 0.13618 0.13259 0.69898
B4 -0.00365 0.00138 0.01319
B5 0.00120 -0.00325 -0.01765
B6 -0.00148 -0.00008 -0.00588
O1 -0.00022 0.00060 0.00675
O2 -0.00300 0.00546 0.01331
O3 -0.16810 -0.04731 -0.30984
O4 -0.03144 0.00370 -0.09306
O5 -0.00166 0.00061 0.00221
O6 0.00269 0.00077 0.00494
O7 0.07812 -0.06407 -0.25721
O8 0.00317 0.00317 -0.00716
O9 -0.00219 -0.00395 0.01184
O10 0.00785 0.00035 0.01054
O11 0.00027 -0.00407 0.00929
O12 0.00230 0.00360 0.01175
O13 -0.00192 0.00362 0.01511
O14 -0.00655 -0.01042 0.00217
O15 -0.00358 -0.00189 0.00960
O16 0.00432 0.00134 0.01036
O17 0.00600 0.00284 -0.01115
O18 -0.00152 0.00265 -0.01538
Sn1 -0.00054 -0.00555 -0.00754
Sn2 0.00218 0.00208 -0.00202
Sn3 -0.00532 -0.02693 -0.03946
Sn4 -0.00046 -0.00257 0.01234
Pb1 -0.03025 0.01656 0.00481
Pb2 0.01165 0.02231 0.00927
Pb3 -0.00071 0.00464 -0.01560
Pb4 -0.00167 0.00242 -0.01373
Pb5 0.00859 -0.03425 -0.02273

B4 moved by 0.01500 0.00003 0.00000; energy -94918.711696
B1 0.00055 0.00086 -0.00066
B2 0.00372 0.00100 -0.00404
B3 0.00180 0.00252 0.00258
B4 -0.68738 -0.10623 -0.01010
B5 0.00171 -0.00047 -0.00238
B6 0.00035 0.00020 -0.00061
O1 0.00094 -0.00322 -0.00224
O2 -0.00134 0.00135 0.00319
O3 -0.00020 -0.00202 0.00151
O4 -0.00005 0.00215 -0.00061
O5 -0.00166 0.00087 -0.00186
O6 0.00131 0.00080 0.00161
O7 -0.00106 -0.00086 -0.00146
O8 0.08529 0.00741 -0.06157
O9 -0.00174 -0.00413 0.00290
O10 0.00302 -0.00421 -0.00268
O11 0.00096 0.00073 0.00227
O12 0.00227 0.00054 0.00223
O13 -0.00061 0.00008 0.00220
O14 -0.00385 0.00472 0.00827
O15 -0.00568 0.00230 -0.00341
O16 0.00116 -0.00172 0.00063
O17 0.32415 0.05064 -0.05973
O18 0.19577 0.05439 0.12733
Sn1 -0.00065 -0.00339 -0.00139
Sn2 -0.00731 -0.01166 0.00004
Sn3 -0.00218 0.00251 -0.00118
Sn4 0.07606 -0.00653 -0.01471
Pb1 0.00057 0.00430 0.00382
Pb2 -0.01255 0.00848 0.00822
Pb3 -0.00044 0.00325 -0.00362
Pb4 -0.00195 0.00067 -0.00123
Pb5 0.02905 -0.00531 0.00667

B4 moved by -0.01500 -0.00003 0.00000; energy -94918.711616
B1 -0.00179 -0.00259 0.00119
B2 0.00048 0.00010 -0.00159
B3 -0.00620 -0.00023 0.00246
B4 0.71385 0.11307 -0.01707
B5 -0.00428 -0.00049 -0.00525
B6 -0.00348 0.00043 0.00387
O1 0.00059 0.00241 -0.00018
O2 -0.00040 0.00075 0.00167
O3 0.00238 0.00230 -0.00203
O4 0.00085 -0.00175 -0.00574
O5 0.00202 -0.00005 -0.00156
O6 0.00081 0.00045 -0.00078
O7 0.00114 0.00152 -0.00263
O8 -0.08487 -0.00465 0.06302
O9 0.00268 0.00145 -0.00041
O10 -0.00067 0.00589 0.00383
O11 0.00269 -0.00151 -0.00046
O12 -0.00458 0.00009 -0.00032
O13 0.00031 -0.00066 0.00335
O14 0.00278 -0.00500 -0.00780
O15 0.00119 -0.00271 0.00514
O16 0.00287 -0.00019 0.00264
O17 -0.36216 -0.06225 0.06952
O18 -0.18244 -0.05097 -0.11767
Sn1 0.00015 -0.00140 -0.00075
Sn2 0.00797 0.00648 0.00094
Sn3 0.00078 -0.00547 0.00232
Sn4 -0.07606 0.00645 0.01645
Pb1 0.00078 -0.00276 0.00060
Pb2 0.01411 -0.00898 -0.00121
Pb3 0.00026 0.00186 -0.00265
Pb4 -0.00112 0.00267 -0.00215
Pb5 -0.03062 0.00576 -0.00677

B4 moved by 0.00431 0.01437 -0.00001; energy -94918.714105
B1 0.00081 -0.00099 0.00006
B2 0.00246 0.00108 -0.00203
B3 -0.00273 0.00194 0.00216
B4 -0.30523 -0.29841 -0.03757
B5 -0.00002 -0.00023 -0.00211
B6 -0.00040 0.00064 0.00130
O1 0.00150 -0.00092 -0.00144
O2 -0.00074 0.00067 0.00166
O3 0.00056 -0.00250 0.00222
O4 0.00191 -0.00157 -0.00207
O5 -0.00070 0.00080 -0.00262
O6 0.00099 0.00061 0.00054
O7 0.00000 -0.00043 -0.00200
O8 0.03034 0.08147 -0.01916
O9 -0.00045 -0.00228 0.00132
O10 0.00141 -0.00022 -0.00148
O11 0.00195 0.00063 0.00090
O12 -0.00056 -0.00002 0.00062
O13 -0.00019 -0.00027 0.00178
O14 -0.00321 0.00118 0.00480
O15 -0.00386 0.00237 -0.00243
O16 0.00131 -0.00114 0.00071
O17 0.14794 0.09341 -0.03006
O18 0.09232 0.11282 0.08104
Sn1 -0.00052 -0.00260 -0.00037
Sn2 -0.00380 0.00000 0.01516
Sn3 -0.00136 -0.00046 0.00033
Sn4 0.03755 0.00307 -0.01876
Pb1 0.00063 0.00769 0.00084
Pb2 -0.00375 0.00632 0.01388
Pb3 -0.00017 0.00269 -0.00215
Pb4 -0.00188 0.00079 -0.00068
Pb5 0.00792 -0.00616 -0.00440

B4 moved by -0.00431 -0.01437 0.00001; energy -94918.714097
B1 -0.00201 -0.00072 0.00044
B2 0.00181 0.00001 -0.00353
B3 -0.00168 0.00033 0.00290
B4 0.30555 0.30037 0.02785
B5 -0.00256 -0.00073 -0.00553
B6 -0.00268 -0.00001 0.00190
O1 0.00009 0.00017 -0.00097
O2 -0.00101 0.00142 0.00318
O3 0.00158 0.00282 -0.00268
O4 -0.00108 0.00197 -0.00430
O5 0.00104 0.00001 -0.00079
O6 0.00114 0.00063 0.00032
O7 0.00011 0.00110 -0.00213
O8 -0.02950 -0.07928 0.02309
O9 0.00141 -0.00039 0.00117
O10 0.00091 0.00195 0.00265
O11 0.00165 -0.00146 0.00092
O12 -0.00175 0.00056 0.00119
O13 -0.00011 -0.00030 0.00377
O14 0.00205 -0.00150 -0.00419
O15 -0.00073 -0.00271 0.00405
O16 0.00269 -0.00076 0.00255
O17 -0.15334 -0.09377 0.03042
O18 -0.08626 -0.11567 -0.08132
Sn1 0.00002 -0.00217 -0.00179
Sn2 0.00439 -0.00496 -0.01441
Sn3 -0.00006 -0.00254 0.00085
Sn4 -0.03727 -0.00220 0.01960
Pb1 0.00070 -0.00610 0.00355
Pb2 0.00524 -0.00692 -0.00671
Pb3 -0.00002 0.00243 -0.00411
Pb4 -0.00121 0.00251 -0.00268
Pb5 -0.00913 0.00591 0.00474

B4 moved by 0.00275 0.00267 0.01450; energy -94918.711785
B1 0.00217 -0.00258 0.00709
B2 -0.00143 0.00241 0.01255
B3 -0.00255 0.00124 -0.01076
B4 -0.16504 -0.10815 -0.65440
B5 -0.00085 0.00222 0.00965
B6 -0.00285 0.00121 0.01586
O1 0.00330 0.00857 -0.00256
O2 0.00214 -0.00328 -0.00958
O3 0.00282 0.00043 0.01291
O4 -0.00002 -0.00431 0.00792
O5 0.00248 0.00278 -0.01020
O6 -0.00227 0.00072 -0.00829
O7 -0.00367 -0.00048 0.00501
O8 -0.04203 0.00380 0.28161
O9 0.00165 0.00102 -0.00600
O10 0.00072 -0.00277 -0.01003
O11 0.00479 0.00197 -0.01122
O12 -0.00717 0.00210 -0.00760
O13 0.00054 -0.00405 -0.00857
O14 -0.00025 -0.00151 -0.00938
O15 0.00124 0.00248 -0.00346
O16 0.00113 -0.00167 -0.00269
O17 -0.00101 0.00683 0.08131
O18 0.18146 0.08309 0.23562
Sn1 -0.00002 -0.00125 0.00879
Sn2 0.00887 0.02695 0.04174
Sn3 -0.00296 -0.00615 0.00378
Sn4 0.03458 -0.01981 0.01930
Pb1 0.00067 0.00210 -0.01228
Pb2 -0.00760 0.02623 0.02197
Pb3 0.00072 0.00013 0.00959
Pb4 -0.00140 0.00326 0.00697
Pb5 -0.00813 -0.02354 -0.01465

B4 moved by -0.00275 -0.00267 -0.01450; energy -94918.711775
B1 -0.00337 0.00089 -0.00659
B2 0.00566 -0.00132 -0.01821
B3 -0.00182 0.00101 0.01577
B4 0.12311 0.10067 0.66810
B5 -0.00170 -0.00318 -0.01728
B6 -0.00021 -0.00058 -0.01267
O1 -0.00175 -0.00943 0.00013
O2 -0.00389 0.00538 0.01446
O3 -0.00063 -0.00012 -0.01341
O4 0.00084 0.00475 -0.01422
O5 -0.00214 -0.00197 0.00678
O6 0.00440 0.00053 0.00916
O7 0.00374 0.00117 -0.00904
O8 0.05374 -0.00014 -0.31136
O9 -0.00071 -0.00371 0.00850
O10 0.00164 0.00443 0.01117
O11 -0.00116 -0.00279 0.01301
O12 0.00494 -0.00154 0.00950
O13 -0.00085 0.00347 0.01412
O14 -0.00087 0.00122 0.01003
O15 -0.00585 -0.00282 0.00507
O16 0.00287 -0.00025 0.00593
O17 0.00830 -0.00695 -0.08452
O18 -0.15716 -0.07758 -0.22187
Sn1 -0.00050 -0.00356 -0.01095
Sn2 -0.00827 -0.03269 -0.04165
Sn3 0.00150 0.00319 -0.00266
Sn4 -0.03371 0.02011 -0.01834
Pb1 0.00067 -0.00050 0.01677
Pb2 0.00904 -0.02645 -0.01479
Pb3 -0.00091 0.00501 -0.01587
Pb4 -0.00168 0.00006 -0.01033
Pb5 0.00675 0.02368 0.01527

B5 moved by 0.01500 0.00003 0.00000; energy -94918.711595
B1 0.00222 -0.00049 0.00042
B2 0.00357 0.00140 -0.00218
B3 0.00126 -0.00072 -0.00037
B4 0.00039 0.00115 -0.00043
B5 -0.71387 -0.00777 0.04426
B6 0.00200 0.00094 0.00114
O1 0.00061 -0.00038 0.00010
O2 -0.00142 -0.00148 0.00134
O3 0.00134 0.00090 0.00196
O4 -0.00117 -0.00028 -0.00333
O5 0.00007 0.00282 -0.00056
O6 -0.00052 0.00113 0.00103
O7 -0.00320 0.00504 0.00702
O8 0.00019 0.00219 0.00132
O9 0.35927 -0.01765 -0.04668
O10 0.15784 0.03595 0.10912
O11 -0.00034 0.00393 -0.00515
O12 -0.00243 -0.00003 -0.00041
O13 0.11129 -0.01396 -0.09888
O14 -0.00056 -0.00123 0.00026
O15 -0.00363 -0.00074 0.00365
O16 0.00492 -0.00229 0.00096
O17 -0.00078 -0.00293 0.00142
O18 0.00200 -0.00446 -0.00475
Sn1 -0.00138 -0.00320 0.00052
Sn2 -0.00036 -0.00451 0.00189
Sn3 0.07495 0.00154 -0.02019
Sn4 -0.00147 0.00387 -0.00138
Pb1 0.00007 -0.00027 0.00092
Pb2 -0.01483 0.00703 0.00517
Pb3 0.03475 -0.00196 0.01020
Pb4 -0.00954 -0.00474 -0.00726
Pb5 -0.00121 0.00121 -0.00111

B5 moved by -0.01500 -0.00003 0.00000; energy -94918.711820
B1 -0.00336 -0.00118 0.00013
B2 0.00075 -0.00028 -0.00343
B3 -0.00562 0.00298 0.00533
B4 -0.00560 0.00031 -0.00004
B5 0.67394 0.01078 -0.03346
B6 -0.00509 -0.00032 0.00211
O1 0.00098 -0.00040 -0.00254
O2 -0.00032 0.00355 0.00353
O3 0.00084 -0.00055 -0.00243
O4 0.00198 0.00069 -0.00300
O5 0.00030 -0.00199 -0.00286
O6 0.00262 0.00016 -0.00019
O7 0.00312 -0.00434 -0.01107
O8 0.00147 0.00050 0.00022
O9 -0.31462 0.01383 0.04035
O10 -0.16324 -0.03767 -0.12041
O11 0.00388 -0.00462 0.00693
O12 0.00012 0.00059 0.00225
O13 -0.11058 0.01398 0.10768
O14 -0.00065 0.00088 0.00020
O15 -0.00100 0.00037 -0.00193
O16 -0.00091 0.00030 0.00224
O17 0.00402 0.00199 -0.00339
O18 0.00027 0.00253 -0.00006
Sn1 0.00086 -0.00160 -0.00265
Sn2 0.00083 -0.00075 -0.00102
Sn3 -0.07577 -0.00413 0.02051
Sn4 0.00191 -0.00332 0.00229
Pb1 0.00127 0.00178 0.00350
Pb2 0.01628 -0.00762 0.00176
Pb3 -0.03473 0.00671 -0.01591
Pb4 0.00629 0.00805 0.00383
Pb5 -0.00022 -0.00120 0.00153

B5 moved by 0.00431 0.01437 -0.00001; energy -94918.714559
B1 -0.00123 0.00072 0.00317
B2 0.00385 0.00027 -0.00193
B3 -0.00096 0.00133 0.00425
B4 -0.00174 0.00110 0.00232
B5 -0.20838 -0.26366 -0.07986
B6 -0.00125 0.00115 -0.00132
O1 0.00159 -0.00173 -0.00330
O2 0.00085 0.00193 0.00259
O3 0.00061 0.00008 -0.00128
O4 0.00001 0.00049 -0.00517
O5 0.00114 -0.00058 0.00045
O6 0.00072 -0.00149 0.00360
O7 -0.00202 0.00030 -0.00052
O8 0.00086 0.00116 -0.00110
O9 0.08656 0.06490 -0.01212
O10 0.07235 0.10410 0.07389
O11 0.00092 0.00196 -0.00244
O12 -0.00206 0.00039 -0.00017
O13 0.02051 0.08106 0.01850
O14 -0.00126 -0.00028 0.00161
O15 -0.00205 -0.00003 -0.00150
O16 0.00210 -0.00207 -0.00092
O17 0.00141 -0.00048 -0.00185
O18 0.00086 -0.00148 -0.00485
Sn1 -0.00078 0.00180 -0.00418
Sn2 -0.00012 -0.00333 0.00234
Sn3 0.02838 0.00061 -0.01436
Sn4 -0.00009 -0.00019 0.00074
Pb1 0.00045 0.00066 0.00423
Pb2 -0.00400 0.00815 0.01399
Pb3 0.00664 -0.00513 -0.00740
Pb4 -0.00333 0.00845 0.00995
Pb5 -0.00053 -0.00018 0.00266

B5 moved by -0.00431 -0.01437 0.00001; energy -94918.714576
B1 0.00005 -0.00241 -0.00267
B2 0.00038 0.00086 -0.00359
B3 -0.00346 0.00096 0.00079
B4 -0.00347 0.00036 -0.00280
B5 0.20679 0.26405 0.07872
B6 -0.00188 -0.00049 0.00450
O1 -0.00001 0.00096 0.00087
O2 -0.00260 0.00015 0.00219
O3 0.00156 0.00025 0.00077
O4 0.00082 -0.00008 -0.00118
O5 -0.00078 0.00139 -0.00384
O6 0.00141 0.00276 -0.00279
O7 0.00202 0.00037 -0.00368
O8 0.00079 0.00152 0.00265
O9 -0.08543 -0.06888 0.01464
O10 -0.07226 -0.10126 -0.07605
O11 0.00271 -0.00275 0.00434
O12 -0.00023 0.00016 0.00199
O13 -0.01961 -0.08249 -0.01607
O14 0.00002 -0.00006 -0.00109
O15 -0.00254 -0.00032 0.00320
O16 0.00190 0.00014 0.00419
O17 0.00182 -0.00047 -0.00011
O18 0.00144 -0.00049 0.00004
Sn1 0.00030 -0.00666 0.00207
Sn2 0.00062 -0.00190 -0.00148
Sn3 -0.02964 -0.00398 0.01548
Sn4 0.00057 0.00076 0.00015
Pb1 0.00090 0.00084 0.00020
Pb2 0.00559 -0.00867 -0.00727
Pb3 -0.00705 0.01049 0.00123
Pb4 0.00018 -0.00530 -0.01316
Pb5 -0.00090 0.00019 -0.00224

B5 moved by 0.00275 0.00267 0.01450; energy -94918.711535
B1 -0.00402 0.00410 0.01190
B2 0.00210 0.00037 0.00511
B3 -0.00193 0.00415 0.01580
B4 -0.00069 0.00217 0.01317
B5 -0.07177 -0.14234 -0.69768
B6 -0.00024 0.00137 -0.01363
O1 0.00277 -0.00501 -0.01277
O2 0.00323 0.01115 -0.00095
O3 -0.00161 -0.00098 -0.00888
O4 0.00151 0.00209 -0.01203
O5 -0.00174 -0.00345 0.00983
O6 0.00505 -0.00136 0.01218
O7 -0.00045 0.00000 -0.01015
O8 0.00117 -0.00192 -0.00986
O9 0.00466 0.00018 0.08780
O10 0.13933 0.06572 0.22664
O11 0.00473 -0.00018 -0.00171
O12 -0.00254 -0.00010 -0.00377
O13 -0.09216 0.06352 0.34237
O14 -0.00441 -0.00270 0.00781
O15 -0.00105 0.00300 -0.00955
O16 -0.00203 -0.00009 -0.00719
O17 0.00375 0.00177 -0.00764
O18 -0.00026 -0.00375 -0.01347
Sn1 -0.00039 -0.00087 -0.01346
Sn2 0.00047 -0.00101 0.00600
Sn3 0.03402 -0.02086 0.00785
Sn4 -0.00200 -0.00444 0.00336
Pb1 0.00086 0.00085 0.01362
Pb2 -0.00938 0.02765 0.02474
Pb3 -0.01359 -0.02167 -0.01451
Pb4 0.00649 0.02457 0.03638
Pb5 0.00013 -0.00195 0.01270

B5 moved by -0.00275 -0.00267 -0.01450; energy -94918.711658
B1 0.00282 -0.00576 -0.01135
B2 0.00215 0.00072 -0.01067
B3 -0.00252 -0.00186 -0.01077
B4 -0.00456 -0.00072 -0.01365
B5 0.10967 0.14223 0.68161
B6 -0.00289 -0.00073 0.01690
O1 -0.00119 0.00422 0.01031
O2 -0.00495 -0.00897 0.00580
O3 0.00379 0.00131 0.00836
O4 -0.00068 -0.00168 0.00570
O5 0.00211 0.00424 -0.01327
O6 -0.00294 0.00262 -0.01133
O7 0.00038 0.00064 0.00592
O8 0.00050 0.00459 0.01140
O9 -0.00744 -0.00283 -0.08458
O10 -0.15847 -0.07074 -0.24781
O11 -0.00111 -0.00061 0.00362
O12 0.00025 0.00066 0.00562
O13 0.07719 -0.05833 -0.30675
O14 0.00319 0.00234 -0.00737
O15 -0.00354 -0.00336 0.01124
O16 0.00597 -0.00186 0.01042
O17 -0.00049 -0.00269 0.00564
O18 0.00253 0.00185 0.00868
Sn1 -0.00011 -0.00397 0.01125
Sn2 0.00003 -0.00424 -0.00517
Sn3 -0.03582 0.01808 -0.00670
Sn4 0.00251 0.00497 -0.00241
Pb1 0.00049 0.00068 -0.00919
Pb2 0.01101 -0.02860 -0.01805
Pb3 0.01338 0.02665 0.00806
Pb4 -0.00970 -0.02082 -0.03920
Pb5 -0.00155 0.00194 -0.01225

B6 moved by 0.01500 0.00003 0.00000; energy -94918.711871
B1 0.00082 -0.00100 -0.00025
B2 0.00481 0.00000 -0.00502
B3 -0.00067 0.00205 0.00195
B4 -0.00072 0.00133 -0.00206
B5 0.00224 -0.00120 -0.00298
B6 -0.66437 0.02360 -0.02599
O1 0.00053 0.00036 -0.00071
O2 -0.00387 0.00431 0.00946
O3 -0.00036 -0.00002 -0.00149
O4 -0.00355 0.00410 -0.00840
O5 0.30555 -0.02946 -0.02667
O6 0.17580 -0.00210 0.15262
O7 0.00009 -0.00121 -0.00270
O8 0.00023 0.00146 0.00254
O9 0.00039 0.00144 0.00236
O10 -0.00056 0.00040 0.00111
O11 0.00037 -0.00157 0.00104
O12 -0.00089 0.00055 0.00255
O13 -0.00019 0.00026 0.00268
O14 0.10345 0.00837 -0.09040
O15 -0.00295 -0.00134 0.00224
O16 0.00166 -0.00364 0.00017
O17 -0.00032 -0.00011 0.00154
O18 0.00631 -0.00251 0.00003
Sn1 0.07117 0.00594 -0.02366
Sn2 -0.00022 -0.00318 -0.00033
Sn3 -0.00205 -0.00273 0.00178
Sn4 -0.00849 -0.00925 -0.00504
Pb1 0.00015 -0.00154 0.00241
Pb2 0.02793 -0.00671 0.01769
Pb3 -0.00992 0.00940 -0.00236
Pb4 -0.00144 0.00281 -0.00317
Pb5 -0.00094 0.00118 -0.00094

B6 moved by -0.01500 -0.00003 0.00000; energy -94918.711733
B1 -0.00202 -0.00068 0.00080
B2 -0.00055 0.00110 -0.00055
B3 -0.00375 0.00020 0.00304
B4 -0.00455 0.00010 0.00160
B5 -0.00485 0.00027 -0.00465
B6 0.69828 -0.02628 0.01090
O1 0.00106 -0.00115 -0.00175
O2 0.00221 -0.00217 -0.00460
O3 0.00255 0.00036 0.00103
O4 0.00443 -0.00373 0.00215
O5 -0.34790 0.03434 0.03008
O6 -0.16677 0.00272 -0.13811
O7 -0.00003 0.00191 -0.00136
O8 0.00144 0.00122 -0.00102
O9 0.00058 -0.00414 0.00012
O10 0.00290 0.00132 0.00005
O11 0.00324 0.00082 0.00084
O12 -0.00141 0.00002 -0.00070
O13 -0.00012 -0.00087 0.00286
O14 -0.10537 -0.00869 0.08802
O15 -0.00165 0.00097 -0.00061
O16 0.00235 0.00170 0.00306
O17 0.00361 -0.00086 -0.00361
O18 -0.00403 0.00060 -0.00483
Sn1 -0.07234 -0.01121 0.02249
Sn2 0.00071 -0.00204 0.00119
Sn3 0.00065 -0.00030 -0.00064
Sn4 0.00909 0.00985 0.00607
Pb1 0.00120 0.00309 0.00201
Pb2 -0.02661 0.00648 -0.01114
Pb3 0.00978 -0.00428 -0.00394
Pb4 -0.00165 0.00052 -0.00019
Pb5 -0.00048 -0.00121 0.00139

B6 moved by 0.00431 0.01437 -0.00001; energy -94918.714862
B1 -0.00022 -0.00063 0.00085
B2 0.00366 0.00047 -0.00382
B3 -0.00137 0.00118 0.00267
B4 -0.00217 0.00126 0.00008
B5 0.00033 -0.00005 -0.00270
B6 -0.17205 -0.23315 -0.01109
O1 0.00090 -0.00015 -0.00154
O2 -0.00014 0.00162 0.00669
O3 0.00039 0.00029 -0.00102
O4 -0.00093 0.00210 -0.00534
O5 0.07102 0.06834 -0.01207
O6 0.04575 0.06892 0.03815
O7 0.00124 0.00024 -0.00223
O8 0.00076 0.00106 0.00043
O9 0.00041 -0.00189 0.00129
O10 -0.00043 -0.00250 0.00154
O11 0.00111 -0.00011 0.00038
O12 -0.00118 0.00029 0.00162
O13 -0.00026 -0.00045 0.00269
O14 0.03546 0.08029 -0.02199
O15 -0.00250 -0.00021 0.00061
O16 0.00156 -0.00078 0.00119
O17 0.00158 0.00004 -0.00035
O18 0.00175 -0.00183 -0.00260
Sn1 0.01899 0.00735 -0.01569
Sn2 -0.00001 -0.00246 0.00061
Sn3 -0.00166 0.00325 -0.00059
Sn4 -0.00420 0.00290 0.01323
Pb1 0.00048 -0.00032 0.00287
Pb2 0.00621 -0.00460 0.00161
Pb3 -0.00236 0.00824 0.00603
Pb4 -0.00140 0.00122 -0.00230
Pb5 -0.00072 0.00007 0.00080

B6 moved by -0.00431 -0.01437 0.00001; energy -94918.714863
B1 -0.00097 -0.00105 -0.00032
B2 0.00065 0.00062 -0.00183
B3 -0.00299 0.00106 0.00227
B4 -0.00304 0.00019 -0.00052
B5 -0.00291 -0.00092 -0.00483
B6 0.17057 0.23411 0.01385
O1 0.00069 -0.00062 -0.00091
O2 -0.00159 0.00054 -0.00172
O3 0.00178 0.00007 0.00055
O4 0.00171 -0.00164 -0.00101
O5 -0.06961 -0.06652 0.00844
O6 -0.04525 -0.06877 -0.03910
O7 -0.00115 0.00049 -0.00178
O8 0.00089 0.00163 0.00109
O9 0.00055 -0.00077 0.00116
O10 0.00270 0.00418 -0.00036
O11 0.00246 -0.00063 0.00150
O12 -0.00111 0.00028 0.00026
O13 -0.00002 -0.00017 0.00279
O14 -0.03772 -0.08109 0.02483
O15 -0.00211 -0.00016 0.00103
O16 0.00245 -0.00118 0.00205
O17 0.00164 -0.00105 -0.00169
O18 0.00052 -0.00017 -0.00227
Sn1 -0.01966 -0.01196 0.01364
Sn2 0.00049 -0.00276 0.00023
Sn3 0.00023 -0.00624 0.00171
Sn4 0.00477 -0.00205 -0.01242
Pb1 0.00086 0.00182 0.00156
Pb2 -0.00455 0.00382 0.00530
Pb3 0.00212 -0.00311 -0.01210
Pb4 -0.00169 0.00214 -0.00104
Pb5 -0.00070 -0.00009 -0.00035

B6 moved by 0.00275 0.00267 0.01450; energy -94918.711456
B1 -0.00082 0.00322 0.01185
B2 0.00134 0.00280 0.01184
B3 -0.00064 0.00152 0.00969
B4 -0.00447 0.00126 0.01419
B5 -0.00099 -0.00331 -0.01818
B6 -0.15983 -0.04634 -0.71603
O1 0.00250 -0.00570 -0.01294
O2 -0.00122 -0.00213 -0.00721
O3 -0.00006 -0.00037 -0.00462
O4 0.00227 0.00132 -0.00755
O5 0.01128 0.00235 0.08503
O6 0.19144 0.00737 0.30820
O7 0.00550 0.01072 -0.00327
O8 0.00227 -0.00162 -0.01153
O9 -0.00254 -0.00490 0.01277
O10 0.00338 0.00144 0.01242
O11 0.00466 0.00155 -0.00779
O12 -0.00440 -0.00058 -0.00816
O13 -0.00449 -0.00002 0.01122
O14 -0.06375 0.01137 0.27437
O15 -0.00139 0.00322 -0.00747
O16 -0.00011 -0.00593 -0.01054
O17 0.00560 0.00062 -0.01170
O18 -0.00530 0.00022 -0.01162
Sn1 0.03063 -0.01086 0.00747
Sn2 0.00008 -0.00248 0.01070
Sn3 0.00085 -0.00068 -0.01130
Sn4 0.00522 0.03082 0.04333
Pb1 0.00088 0.00328 0.01117
Pb2 -0.01036 -0.02274 -0.00332
Pb3 -0.00544 0.03200 0.01181
Pb4 -0.00205 -0.00537 0.00471
Pb5 -0.00001 -0.00208 0.01244

B6 moved by -0.00275 -0.00267 -0.01450; energy -94918.711447
B1 -0.00035 -0.00489 -0.01132
B2 0.00298 -0.00171 -0.01747
B3 -0.00373 0.00074 -0.00473
B4 -0.00079 0.00018 -0.01467
B5 -0.00159 0.00235 0.01053
B6 0.11615 0.04947 0.72004
O1 -0.00091 0.00492 0.01048
O2 -0.00046 0.00433 0.01220
O3 0.00223 0.00072 0.00413
O4 -0.00148 -0.00087 0.00119
O5 -0.00749 -0.00171 -0.08903
O6 -0.16538 -0.00852 -0.28008
O7 -0.00546 -0.01010 -0.00079
O8 -0.00061 0.00431 0.01308
O9 0.00352 0.00223 -0.01025
O10 -0.00104 0.00031 -0.01126
O11 -0.00109 -0.00231 0.00966
O12 0.00211 0.00114 0.01003
O13 0.00417 -0.00061 -0.00565
O14 0.07521 -0.01116 -0.30109
O15 -0.00322 -0.00361 0.00912
O16 0.00414 0.00391 0.01374
O17 -0.00235 -0.00163 0.00963
O18 0.00766 -0.00216 0.00684
Sn1 -0.03080 0.00568 -0.00945
Sn2 0.00040 -0.00276 -0.00985
Sn3 -0.00227 -0.00231 0.01252
Sn4 -0.00461 -0.03084 -0.04320
Pb1 0.00046 -0.00175 -0.00673
Pb2 0.01189 0.02228 0.01043
Pb3 0.00517 -0.02646 -0.01792
Pb4 -0.00107 0.00876 -0.00812
Pb5 -0.00140 0.00207 -0.01200

O1 moved by 0.01500 0.00003 0.00000; energy -94918.715186
B1 0.14793 -0.05317 -0.12147
B2 0.00077 0.00135 -0.00575
B3 -0.00255 0.00119 0.00349
B4 -0.00243 0.00141 0.00223
B5 -0.00149 0.00042 -0.00189
B6 -0.00183 0.00051 0.00341
O1 -0.23130 0.06137 0.16338
O2 -0.00119 0.00102 0.00414
O3 0.00459 0.00169 0.00307
O4 0.00047 -0.00248 -0.00629
O5 0.00064 0.00127 -0.00316
O6 0.00065 0.00103 -0.00064
O7 0.00037 -0.00020 -0.00322
O8 0.01067 0.00666 0.00180
O9 0.00102 -0.00119 0.00015
O10 0.00093 0.00034 -0.00079
O11 0.00117 -0.00235 0.00298
O12 -0.00043 0.00059 0.00518
O13 0.00039 0.00067 0.00061
O14 -0.00030 -0.00040 -0.00134
O15 0.08926 -0.02766 -0.04898
O16 -0.01646 -0.00085 0.00528
O17 0.00165 0.00071 -0.00445
O18 0.00110 -0.00042 -0.00541
Sn1 0.00003 -0.00385 -0.00040
Sn2 0.00112 -0.00365 -0.00344
Sn3 -0.00070 -0.00148 0.00188
Sn4 0.00003 -0.00081 0.00412
Pb1 0.01457 0.01461 0.01349
Pb2 0.00081 0.00002 0.00557
Pb3 -0.00005 0.00501 -0.00082
Pb4 -0.01006 -0.00802 0.00010
Pb5 -0.00939 0.00665 -0.01284

O1 moved by -0.01500 -0.00003 0.00000; energy -94918.715176
B1 -0.14682 0.04696 0.11290
B2 0.00350 -0.00024 0.00019
B3 -0.00188 0.00106 0.00142
B4 -0.00276 0.00004 -0.00272
B5 -0.00112 -0.00137 -0.00571
B6 -0.00130 0.00013 -0.00012
O1 0.23008 -0.05657 -0.15652
O2 -0.00056 0.00107 0.00068
O3 -0.00246 -0.00133 -0.00339
O4 0.00041 0.00294 0.00004
O5 -0.00026 -0.00046 -0.00027
O6 0.00146 0.00025 0.00146
O7 -0.00029 0.00091 -0.00081
O8 -0.00915 -0.00402 -0.00025
O9 -0.00004 -0.00147 0.00233
O10 0.00138 0.00141 0.00195
O11 0.00242 0.00159 -0.00112
O12 -0.00186 -0.00006 -0.00338
O13 -0.00070 -0.00131 0.00487
O14 -0.00093 -0.00002 0.00177
O15 -0.09220 0.02640 0.04911
O16 0.02049 -0.00068 -0.00119
O17 0.00159 -0.00172 0.00255
O18 0.00119 -0.00157 0.00065
Sn1 -0.00053 -0.00095 -0.00172
Sn2 -0.00064 -0.00156 0.00429
Sn3 -0.00071 -0.00158 -0.00071
Sn4 0.00044 0.00147 -0.00329
Pb1 -0.01377 -0.01311 -0.00904
Pb2 0.00073 -0.00058 0.00138
Pb3 -0.00009 0.00005 -0.00547
Pb4 0.00684 0.01136 -0.00330
Pb5 0.00759 -0.00704 0.01347

O1 moved by 0.00431 0.01437 -0.00001; energy -94918.715878
B1 -0.00886 0.09886 0.04776
B2 0.00165 -0.00001 -0.00243
B3 0.00091 -0.00060 0.00150
B4 -0.00523 0.00119 0.00984
B5 -0.00132 -0.00159 -0.00764
B6 -0.00091 0.00038 -0.00331
O1 -0.00847 -0.14155 -0.14467
O2 -0.00029 0.00186 0.00261
O3 0.00518 -0.01190 -0.00262
O4 -0.00396 -0.00816 -0.00069
O5 -0.00044 -0.00039 0.00076
O6 0.00158 0.00156 0.00337
O7 -0.00045 0.00150 -0.00020
O8 0.01207 0.01826 -0.00273
O9 -0.00047 -0.00235 0.00418
O10 0.00229 0.00020 0.00290
O11 0.00254 0.00164 -0.00050
O12 -0.00338 0.00487 0.00091
O13 -0.00064 -0.00045 0.00521
O14 -0.00023 0.00354 0.00399
O15 -0.00493 -0.02633 0.00396
O16 -0.00206 -0.00130 0.06005
O17 0.00382 0.00485 -0.00755
O18 0.00032 0.00027 -0.00912
Sn1 -0.00043 -0.00229 -0.00257
Sn2 -0.00065 -0.01380 -0.00071
Sn3 -0.00061 -0.00037 -0.00279
Sn4 -0.00033 -0.00632 0.00588
Pb1 0.01794 0.06128 0.04192
Pb2 -0.00051 0.00214 0.00172
Pb3 0.00180 -0.00394 -0.00828
Pb4 -0.00485 0.01050 -0.00287
Pb5 -0.00107 0.00844 0.00213

O1 moved by -0.00431 -0.01437 0.00001; energy -94918.715897
B1 0.00760 -0.09941 -0.04678
B2 0.00263 0.00109 -0.00306
B3 -0.00523 0.00282 0.00345
B4 0.00006 0.00025 -0.01033
B5 -0.00124 0.00060 -0.00012
B6 -0.00221 0.00026 0.00645
O1 0.01100 0.13753 0.13793
O2 -0.00145 0.00024 0.00219
O3 -0.00298 0.01223 0.00210
O4 0.00467 0.00845 -0.00551
O5 0.00080 0.00116 -0.00411
O6 0.00055 -0.00030 -0.00247
O7 0.00051 -0.00078 -0.00378
O8 -0.01051 -0.01576 0.00426
O9 0.00140 -0.00033 -0.00163
O10 0.00005 0.00155 -0.00165
O11 0.00108 -0.00234 0.00230
O12 0.00103 -0.00423 0.00087
O13 0.00033 -0.00009 0.00046
O14 -0.00100 -0.00386 -0.00343
O15 -0.00066 0.02625 -0.00193
O16 0.00624 0.00009 -0.05676
O17 -0.00060 -0.00579 0.00559
O18 0.00196 -0.00225 0.00435
Sn1 -0.00007 -0.00247 0.00039
Sn2 0.00113 0.00855 0.00167
Sn3 -0.00080 -0.00267 0.00385
Sn4 0.00077 0.00685 -0.00508
Pb1 -0.01590 -0.05766 -0.03450
Pb2 0.00203 -0.00268 0.00514
Pb3 -0.00195 0.00893 0.00189
Pb4 0.00170 -0.00698 -0.00072
Pb5 -0.00094 -0.00928 -0.00104

O1 moved by 0.00275 0.00267 0.01450; energy -94918.713883
B1 -0.08816 0.08937 0.22865
B2 0.00324 0.00040 0.00454
B3 0.00340 -0.00080 -0.00624
B4 -0.00410 0.00098 0.00089
B5 -0.00003 -0.00308 -0.01563
B6 -0.00096 -0.00013 -0.01079
O1 0.11657 -0.20520 -0.39871
O2 0.00087 0.00269 -0.00151
O3 0.00711 -0.00489 0.00506
O4 -0.00236 -0.00337 0.00711
O5 -0.00097 -0.00213 0.00536
O6 0.00266 0.00318 0.00830
O7 -0.00253 0.00410 0.00658
O8 -0.00200 -0.00343 -0.00309
O9 -0.00239 -0.00371 0.00863
O10 0.00343 0.00084 0.00835
O11 0.00355 0.00440 -0.00567
O12 -0.00345 0.00146 -0.00702
O13 -0.00107 0.00254 0.01241
O14 -0.00113 0.00440 0.00961
O15 -0.04291 0.01082 -0.00900
O16 -0.00014 0.05114 0.11729
O17 0.00124 0.00279 -0.00166
O18 0.00120 -0.00053 -0.00305
Sn1 0.00059 -0.00027 -0.00450
Sn2 -0.00038 -0.00656 0.00829
Sn3 -0.00060 -0.00032 -0.00815
Sn4 -0.00036 -0.00409 -0.00045
Pb1 0.01833 0.05472 0.05635
Pb2 -0.00092 0.00280 -0.00628
Pb3 0.00469 -0.01402 -0.01502
Pb4 -0.01468 0.01465 -0.01408
Pb5 0.00225 0.00124 0.02343

O1 moved by -0.00275 -0.00267 -0.01450; energy -94918.713858
B1 0.10123 -0.09994 -0.24346
B2 0.00104 0.00069 -0.01022
B3 -0.00766 0.00304 0.01120
B4 -0.00116 0.00050 -0.00114
B5 -0.00253 0.00210 0.00791
B6 -0.00215 0.00077 0.01399
O1 -0.13031 0.21060 0.41005
O2 -0.00265 -0.00060 0.00642
O3 -0.00483 0.00511 -0.00544
O4 0.00314 0.00379 -0.01319
O5 0.00132 0.00289 -0.00873
O6 -0.00050 -0.00200 -0.00744
O7 0.00258 -0.00337 -0.01058
O8 0.00382 0.00629 0.00452
O9 0.00333 0.00104 -0.00612
O10 -0.00109 0.00091 -0.00714
O11 0.00007 -0.00514 0.00759
O12 0.00117 -0.00088 0.00892
O13 0.00077 -0.00306 -0.00676
O14 -0.00009 -0.00472 -0.00911
O15 0.03756 -0.01102 0.01150
O16 0.00447 -0.05484 -0.11727
O17 0.00203 -0.00361 -0.00044
O18 0.00109 -0.00143 -0.00191
Sn1 -0.00110 -0.00449 0.00230
Sn2 0.00087 0.00124 -0.00748
Sn3 -0.00082 -0.00273 0.00926
Sn4 0.00081 0.00450 0.00135
Pb1 -0.01578 -0.04904 -0.04814
Pb2 0.00242 -0.00328 0.01319
Pb3 -0.00497 0.01925 0.00873
Pb4 0.01168 -0.01125 0.01035
Pb5 -0.00376 -0.00132 -0.02271

O2 moved by 0.01500 0.00003 0.00000; energy -94918.715453
B1 -0.00144 -0.00106 -0.00246
B2 0.11793 -0.00567 -0.10802
B3 -0.00253 0.00171 0.00463
B4 -0.00307 0.00101 0.00292
B5 -0.00186 0.00151 0.00019
B6 -0.00460 0.00199 0.00149
O1 0.00048 0.00032 0.00055
O2 -0.19342 -0.00683 0.15823
O3 0.00057 0.00064 -0.00159
O4 0.00078 0.00106 -0.00484
O5 0.00250 -0.00476 -0.00629
O6 0.00578 0.00444 0.00681
O7 0.00039 -0.00036 -0.00396
O8 0.00110 0.00018 -0.00378
O9 0.00153 -0.00189 -0.00092
O10 0.00088 0.00126 -0.00188
O11 0.08044 -0.00615 -0.06282
O12 -0.01715 0.00173 0.01400
O13 0.01048 0.00985 0.00179
O14 0.00018 -0.00055 -0.00038
O15 -0.00278 -0.00190 0.00289
O16 0.00124 -0.00053 0.00515
O17 0.00280 -0.00023 -0.00249
O18 0.00055 -0.00120 -0.00440
Sn1 0.01183 0.00797 0.00266
Sn2 -0.00794 -0.00783 0.00733
Sn3 -0.00066 -0.00268 0.00345
Sn4 0.00014 -0.00004 0.00199
Pb1 0.00043 -0.00116 0.00347
Pb2 0.00096 0.00008 0.00589
Pb3 -0.00384 0.00730 -0.01415
Pb4 -0.00151 0.00004 -0.00625
Pb5 -0.00020 0.00177 0.00080

O2 moved by -0.01500 -0.00003 0.00000; energy -94918.715480
B1 0.00022 -0.00063 0.00295
B2 -0.11341 0.00772 0.10834
B3 -0.00184 0.00055 0.00035
B4 -0.00213 0.00045 -0.00337
B5 -0.00074 -0.00244 -0.00780
B6 0.00147 -0.00135 0.00176
O1 0.00111 -0.00109 -0.00296
O2 0.19160 0.00694 -0.15999
O3 0.00160 -0.00032 0.00109
O4 0.00002 -0.00063 -0.00150
O5 -0.00215 0.00546 0.00267
O6 -0.00365 -0.00330 -0.00613
O7 -0.00031 0.00109 -0.00009
O8 0.00055 0.00252 0.00535
O9 -0.00057 -0.00074 0.00334
O10 0.00143 0.00050 0.00300
O11 -0.07823 0.00564 0.06656
O12 0.01465 -0.00136 -0.01300
O13 -0.01061 -0.01025 0.00375
O14 -0.00140 0.00019 0.00081
O15 -0.00180 0.00153 -0.00122
O16 0.00275 -0.00134 -0.00184
O17 0.00043 -0.00071 0.00051
O18 0.00175 -0.00077 -0.00044
Sn1 -0.01179 -0.01219 -0.00455
Sn2 0.00860 0.00257 -0.00652
Sn3 -0.00075 -0.00043 -0.00222
Sn4 0.00032 0.00064 -0.00108
Pb1 0.00091 0.00268 0.00094
Pb2 0.00057 -0.00064 0.00109
Pb3 0.00421 -0.00185 0.00765
Pb4 -0.00155 0.00324 0.00288
Pb5 -0.00126 -0.00170 -0.00034

O2 moved by 0.00431 0.01437 -0.00001; energy -94918.715880
B1 -0.00172 -0.00139 -0.00295
B2 0.03147 0.07986 -0.01619
B3 -0.00106 0.00066 -0.00131
B4 -0.00245 0.00035 -0.00351
B5 -0.00387 0.00172 0.00746
B6 0.00064 0.00043 -0.00209
O1 0.00066 0.00064 0.00080
O2 -0.06379 -0.12445 -0.05225
O3 0.00187 0.00005 0.00226
O4 -0.00019 -0.00069 -0.00094
O5 -0.00304 -0.00872 0.00032
O6 0.00850 -0.00975 0.00299
O7 -0.00002 0.00460 0.00144
O8 0.00078 0.00235 0.00274
O9 0.00283 0.00183 -0.00465
O10 -0.00090 0.00165 -0.00581
O11 0.01282 -0.02574 -0.00787
O12 -0.00186 -0.02035 0.03059
O13 0.00873 0.02091 -0.00416
O14 -0.00153 0.00067 0.00346
O15 -0.00059 0.00123 0.00111
O16 0.00157 0.00503 0.00402
O17 0.00057 -0.00117 0.00143
O18 0.00225 -0.00173 -0.00057
Sn1 0.01359 0.09120 0.04340
Sn2 -0.00380 -0.00306 -0.00013
Sn3 -0.00080 -0.01004 0.00542
Sn4 0.00023 0.00105 -0.00248
Pb1 0.00052 0.00161 -0.00019
Pb2 -0.00040 0.00262 0.00283
Pb3 0.00084 0.00033 -0.00097
Pb4 -0.00160 -0.00993 -0.00117
Pb5 -0.00022 -0.00176 -0.00304

O2 moved by -0.00431 -0.01437 0.00001; energy -94918.715841
B1 0.00049 -0.00029 0.00338
B2 -0.02571 -0.07860 0.00764
B3 -0.00333 0.00163 0.00640
B4 -0.00276 0.00112 0.00318
B5 0.00127 -0.00266 -0.01507
B6 -0.00381 0.00026 0.00539
O1 0.00090 -0.00141 -0.00318
O2 0.05986 0.13084 0.06622
O3 0.00029 0.00026 -0.00283
O4 0.00100 0.00114 -0.00547
O5 0.00349 0.00962 -0.00388
O6 -0.00643 0.01101 -0.00219
O7 0.00011 -0.00396 -0.00560
O8 0.00088 0.00029 -0.00133
O9 -0.00184 -0.00452 0.00713
O10 0.00323 0.00010 0.00695
O11 -0.00845 0.02516 0.00927
O12 -0.00053 0.02047 -0.02946
O13 -0.00899 -0.02129 0.00972
O14 0.00032 -0.00106 -0.00306
O15 -0.00400 -0.00163 0.00059
O16 0.00251 -0.00691 -0.00069
O17 0.00270 0.00024 -0.00348
O18 0.00001 -0.00023 -0.00433
Sn1 -0.01467 -0.10089 -0.05022
Sn2 0.00436 -0.00231 0.00120
Sn3 -0.00060 0.00707 -0.00416
Sn4 0.00023 -0.00049 0.00347
Pb1 0.00082 -0.00015 0.00466
Pb2 0.00194 -0.00319 0.00421
Pb3 -0.00061 0.00528 -0.00567
Pb4 -0.00147 0.01319 -0.00232
Pb5 -0.00122 0.00190 0.00353

O2 moved by 0.00275 0.00267 0.01450; energy -94918.713387
B1 0.00053 -0.00020 0.00538
B2 -0.08809 0.04404 0.29669
B3 -0.00158 -0.00088 -0.00856
B4 -0.00190 -0.00030 -0.01242
B5 -0.00288 0.00066 -0.00456
B6 0.00518 0.00274 -0.01049
O1 0.00242 -0.00041 -0.00489
O2 0.12491 -0.12869 -0.49169
O3 0.00219 0.00310 0.00793
O4 -0.00004 -0.00272 0.00446
O5 -0.00501 0.00146 0.01231
O6 0.01245 -0.00002 0.01087
O7 -0.00138 0.00528 0.00727
O8 0.00062 0.00458 0.01124
O9 -0.00137 0.00063 0.00049
O10 0.00103 0.00113 0.00012
O11 -0.05058 0.00086 0.00909
O12 0.01103 0.01360 0.12117
O13 -0.00244 -0.00311 -0.00062
O14 -0.00419 0.00185 0.01125
O15 -0.00043 0.00440 -0.00503
O16 0.00187 0.00084 -0.00648
O17 -0.00215 -0.00248 0.00651
O18 0.00379 -0.00110 0.00542
Sn1 0.00775 0.05924 0.04689
Sn2 -0.01389 0.00777 -0.01530
Sn3 -0.00088 -0.00653 -0.00189
Sn4 0.00052 0.00067 -0.00867
Pb1 0.00129 0.00515 -0.00305
Pb2 -0.00070 0.00394 -0.00667
Pb3 0.00066 0.00266 0.02097
Pb4 -0.00133 -0.00298 0.01002
Pb5 0.00260 -0.01519 -0.00773

O2 moved by -0.00275 -0.00267 -0.01450; energy -94918.713414
B1 -0.00175 -0.00144 -0.00477
B2 0.07742 -0.04003 -0.27727
B3 -0.00279 0.00314 0.01349
B4 -0.00331 0.00176 0.01195
B5 0.00033 -0.00170 -0.00323
B6 -0.00845 -0.00212 0.01372
O1 -0.00080 -0.00038 0.00238
O2 -0.11085 0.13343 0.47287
O3 -0.00003 -0.00271 -0.00838
O4 0.00084 0.00315 -0.01078
O5 0.00548 -0.00086 -0.01619
O6 -0.01058 0.00109 -0.01027
O7 0.00146 -0.00455 -0.01127
O8 0.00104 -0.00192 -0.00973
O9 0.00232 -0.00329 0.00206
O10 0.00129 0.00064 0.00114
O11 0.05428 -0.00169 -0.00795
O12 -0.01315 -0.01262 -0.11570
O13 0.00196 0.00229 0.00625
O14 0.00302 -0.00221 -0.01083
O15 -0.00416 -0.00476 0.00661
O16 0.00213 -0.00277 0.00966
O17 0.00538 0.00153 -0.00846
O18 -0.00150 -0.00087 -0.01023
Sn1 -0.00893 -0.06936 -0.05267
Sn2 0.01416 -0.01299 0.01630
Sn3 -0.00053 0.00354 0.00303
Sn4 -0.00005 -0.00005 0.00956
Pb1 0.00005 -0.00361 0.00749
Pb2 0.00225 -0.00457 0.01363
Pb3 -0.00084 0.00257 -0.02727
Pb4 -0.00174 0.00635 -0.01328
Pb5 -0.00395 0.01500 0.00813

O3 moved by 0.01500 0.00003 0.00000; energy -94918.714616
B1 0.00200 -0.00247 -0.00493
B2 0.00382 -0.00062 -0.00433
B3 0.15254 0.01636 0.13983
B4 -0.00389 0.00059 0.00181
B5 -0.00106 -0.00105 -0.00655
B6 -0.00302 0.00003 0.00077
O1 0.00423 0.00271 0.00357
O2 -0.00139 0.00201 0.00350
O3 -0.30743 0.04612 -0.21667
O4 0.11695 -0.00280 0.05100
O5 0.00143 -0.00203 0.00171
O6 0.00193 0.00069 0.00170
O7 -0.01686 0.00207 0.00561
O8 -0.00108 -0.00027 0.00018
O9 0.00034 -0.00107 0.00281
O10 0.00110 0.00179 0.00228
O11 0.00061 -0.00148 0.00275
O12 0.00255 -0.00791 -0.00032
O13 -0.00024 0.00079 0.00532
O14 -0.00195 -0.00347 -0.00021
O15 -0.00523 0.00228 0.00261
O16 0.00209 0.00028 0.00440
O17 0.00210 -0.00182 -0.00147
O18 0.00042 0.00020 -0.00537
Sn1 0.00011 -0.00193 -0.00296
Sn2 0.00076 0.00281 -0.00034
Sn3 -0.00105 -0.00464 -0.00318
Sn4 0.00062 0.00300 0.00220
Pb1 0.04483 -0.05287 0.02574
Pb2 -0.00365 0.00676 -0.00156
Pb3 -0.00032 0.00224 -0.00551
Pb4 -0.00198 0.00132 -0.00423
Pb5 0.01073 -0.00762 -0.00015

O3 moved by -0.01500 -0.00003 0.00000; energy -94918.714594
B1 -0.00332 0.00086 0.00558
B2 0.00040 0.00174 -0.00128
B3 -0.15238 -0.01264 -0.12306
B4 -0.00130 0.00088 -0.00231
B5 -0.00156 0.00009 -0.00107
B6 -0.00011 0.00061 0.00248
O1 -0.00281 -0.00366 -0.00625
O2 -0.00036 0.00006 0.00136
O3 0.30747 -0.04965 0.20546
O4 -0.11409 0.00295 -0.05529
O5 -0.00104 0.00279 -0.00509
O6 0.00020 0.00055 -0.00086
O7 0.01670 -0.00175 -0.01095
O8 0.00269 0.00294 0.00134
O9 0.00065 -0.00158 -0.00037
O10 0.00118 -0.00003 -0.00112
O11 0.00302 0.00072 -0.00088
O12 -0.00489 0.00869 0.00225
O13 -0.00005 -0.00139 0.00020
O14 0.00074 0.00315 0.00067
O15 0.00073 -0.00266 -0.00098
O16 0.00192 -0.00223 -0.00123
O17 0.00113 0.00091 -0.00053
O18 0.00190 -0.00212 0.00054
Sn1 -0.00061 -0.00283 0.00080
Sn2 -0.00021 -0.00816 0.00125
Sn3 -0.00030 0.00173 0.00447
Sn4 -0.00017 -0.00247 -0.00131
Pb1 -0.04744 0.05769 -0.02270
Pb2 0.00504 -0.00731 0.00842
Pb3 0.00013 0.00290 -0.00073
Pb4 -0.00108 0.00199 0.00092
Pb5 -0.01217 0.00720 0.00025

O3 moved by 0.00431 0.01437 -0.00001; energy -94918.716207
B1 -0.00304 -0.00183 -0.00066
B2 -0.00257 0.00197 -0.00729
B3 0.05573 0.08609 0.06759
B4 -0.00502 -0.00135 0.00137
B5 -0.00054 -0.00093 -0.00578
B6 -0.00215 0.00041 0.00085
O1 0.00327 -0.01195 -0.00278
O2 -0.00056 0.00108 0.00554
O3 -0.04067 -0.08564 -0.11348
O4 0.02511 -0.03003 0.01191
O5 0.00058 -0.00076 -0.00005
O6 0.00161 0.00066 0.00119
O7 -0.00337 -0.01521 0.02980
O8 0.00098 0.00662 0.00058
O9 -0.00008 -0.00095 0.00318
O10 0.00235 0.00098 0.00198
O11 0.00476 0.00161 0.00013
O12 -0.00466 0.01551 0.00881
O13 -0.00072 -0.00018 0.00446
O14 -0.00124 -0.00142 0.00008
O15 0.00013 -0.00330 0.00424
O16 0.00289 -0.00070 0.00326
O17 0.00314 0.00267 -0.00512
O18 0.00129 0.00592 -0.00730
Sn1 -0.00014 -0.00265 -0.00233
Sn2 0.00198 -0.01197 -0.00117
Sn3 -0.00216 -0.00732 -0.00413
Sn4 0.00137 -0.00341 0.00384
Pb1 -0.03069 0.03337 0.00374
Pb2 -0.00172 0.00535 0.00562
Pb3 0.00022 0.00234 -0.00538
Pb4 -0.00106 0.00385 -0.00417
Pb5 -0.00500 0.01115 0.00147

O3 moved by -0.00431 -0.01437 0.00001; energy -94918.716174
B1 0.00183 0.00016 0.00122
B2 0.00684 -0.00088 0.00174
B3 -0.06036 -0.08558 -0.06246
B4 -0.00014 0.00281 -0.00186
B5 -0.00206 -0.00002 -0.00181
B6 -0.00095 0.00024 0.00241
O1 -0.00169 0.01122 0.00027
O2 -0.00119 0.00100 -0.00073
O3 0.04356 0.08963 0.11429
O4 -0.02487 0.03022 -0.01840
O5 -0.00022 0.00158 -0.00340
O6 0.00051 0.00059 -0.00037
O7 0.00326 0.01530 -0.03440
O8 0.00072 -0.00398 0.00095
O9 0.00106 -0.00171 -0.00073
O10 -0.00005 0.00076 -0.00084
O11 -0.00115 -0.00237 0.00173
O12 0.00237 -0.01504 -0.00701
O13 0.00043 -0.00041 0.00105
O14 0.00003 0.00108 0.00039
O15 -0.00474 0.00296 -0.00265
O16 0.00111 -0.00123 -0.00005
O17 0.00005 -0.00361 0.00317
O18 0.00098 -0.00806 0.00259
Sn1 -0.00037 -0.00212 0.00021
Sn2 -0.00148 0.00678 0.00205
Sn3 0.00077 0.00440 0.00541
Sn4 -0.00093 0.00401 -0.00301
Pb1 0.03181 -0.03200 0.00045
Pb2 0.00327 -0.00607 0.00137
Pb3 -0.00041 0.00279 -0.00084
Pb4 -0.00202 -0.00057 0.00087
Pb5 0.00403 -0.01189 -0.00160

O3 moved by 0.00275 0.00267 0.01450; energy -94918.713113
B1 -0.00343 -0.00442 -0.00835
B2 0.00036 -0.00020 -0.01374
B3 0.16401 0.04972 0.31224
B4 -0.00153 0.00231 0.01283
B5 0.00103 -0.00233 -0.01329
B6 -0.00308 -0.00013 -0.00270
O1 0.00472 -0.00540 0.00436
O2 -0.00220 0.00417 0.01105
O3 -0.26301 -0.06572 -0.46820
O4 0.08045 -0.00159 0.00317
O5 0.00070 -0.00212 0.00367
O6 0.00279 0.00081 0.00398
O7 0.00915 0.03246 0.11829
O8 0.00208 0.00284 -0.00671
O9 -0.00167 -0.00209 0.00874
O10 0.00487 0.00194 0.00753
O11 0.00169 -0.00224 0.00630
O12 0.00064 0.00729 0.01170
O13 -0.00157 0.00227 0.01145
O14 -0.00396 -0.00618 0.00078
O15 -0.00356 0.00036 0.00901
O16 0.00389 0.00074 0.00800
O17 0.00263 0.00257 -0.01045
O18 -0.00153 -0.00336 -0.01112
Sn1 -0.00001 -0.00420 -0.00653
Sn2 0.00234 -0.00247 -0.00011
Sn3 -0.00491 -0.01727 -0.01706
Sn4 -0.00111 0.00010 0.00689
Pb1 0.00951 -0.01416 0.03422
Pb2 0.00549 0.01574 -0.00523
Pb3 -0.00053 0.00347 -0.01230
Pb4 -0.00120 0.00333 -0.01125
Pb5 -0.00304 0.00373 0.01284

O3 moved by -0.00275 -0.00267 -0.01450; energy -94918.713297
B1 0.00226 0.00275 0.00885
B2 0.00388 0.00127 0.00799
B3 -0.14543 -0.04419 -0.27728
B4 -0.00370 -0.00084 -0.01326
B5 -0.00358 0.00136 0.00559
B6 -0.00004 0.00077 0.00594
O1 -0.00338 0.00469 -0.00689
O2 0.00042 -0.00204 -0.00610
O3 0.24090 0.06286 0.43503
O4 -0.07861 0.00191 -0.00987
O5 -0.00034 0.00294 -0.00708
O6 -0.00067 0.00043 -0.00313
O7 -0.00886 -0.03093 -0.11878
O8 -0.00041 -0.00020 0.00819
O9 0.00261 -0.00058 -0.00615
O10 -0.00248 -0.00022 -0.00630
O11 0.00190 0.00144 -0.00434
O12 -0.00289 -0.00676 -0.00974
O13 0.00125 -0.00283 -0.00583
O14 0.00272 0.00578 -0.00033
O15 -0.00101 -0.00083 -0.00751
O16 0.00011 -0.00267 -0.00474
O17 0.00065 -0.00353 0.00844
O18 0.00381 0.00148 0.00622
Sn1 -0.00050 -0.00064 0.00433
Sn2 -0.00177 -0.00264 0.00098
Sn3 0.00343 0.01411 0.01809
Sn4 0.00159 0.00045 -0.00592
Pb1 -0.00834 0.01564 -0.02974
Pb2 -0.00388 -0.01622 0.01229
Pb3 0.00034 0.00172 0.00596
Pb4 -0.00190 -0.00006 0.00788
Pb5 0.00194 -0.00442 -0.01277

O4 moved by 0.01500 0.00003 0.00000; energy -94918.713012
B1 -0.00341 0.00022 0.00162
B2 0.00122 0.00058 -0.00225
B3 0.31057 -0.04166 -0.01923
B4 -0.00301 0.00243 -0.00090
B5 -0.00286 -0.00043 -0.00241
B6 -0.00552 0.00014 0.00435
O1 0.00081 -0.00491 -0.00324
O2 -0.00050 0.00031 0.00204
O3 0.11551 -0.00819 0.06077
O4 -0.51304 0.05942 0.02258
O5 0.00531 -0.00630 0.00465
O6 0.00244 0.00050 0.00087
O7 0.07241 -0.02547 -0.06313
O8 0.00065 0.00275 0.00170
O9 0.00195 0.00009 -0.00161
O10 -0.00250 0.00448 -0.00065
O11 0.00263 0.00103 -0.00053
O12 -0.00117 0.00288 0.00158
O13 0.00057 -0.00070 0.00134
O14 -0.00014 0.00053 -0.00292
O15 -0.00102 -0.00067 0.00203
O16 0.00218 -0.00128 0.00078
O17 0.00109 -0.00044 -0.00026
O18 0.00274 -0.00123 -0.00241
Sn1 0.00083 -0.00003 -0.00262
Sn2 0.00107 -0.00536 0.00084
Sn3 0.00453 0.00745 0.01465
Sn4 0.00015 0.00129 0.00039
Pb1 0.00213 0.02841 -0.01721
Pb2 0.00193 -0.00983 0.01046
Pb3 0.00006 0.00094 -0.00214
Pb4 -0.00096 0.00256 -0.00121
Pb5 0.00335 -0.00954 -0.00794

O4 moved by -0.01500 -0.00003 0.00000; energy -94918.712777
B1 0.00220 -0.00191 -0.00110
B2 0.00307 0.00052 -0.00335
B3 -0.35726 0.05191 0.02741
B4 -0.00212 -0.00095 0.00046
B5 0.00029 -0.00053 -0.00526
B6 0.00244 0.00050 -0.00111
O1 0.00073 0.00415 0.00080
O2 -0.00127 0.00179 0.00283
O3 -0.11555 0.00895 -0.06317
O4 0.55854 -0.06850 -0.03115
O5 -0.00496 0.00716 -0.00812
O6 -0.00033 0.00074 -0.00004
O7 -0.07352 0.02682 0.06065
O8 0.00102 -0.00008 -0.00019
O9 -0.00100 -0.00277 0.00414
O10 0.00483 -0.00274 0.00183
O11 0.00096 -0.00182 0.00244
O12 -0.00114 -0.00230 0.00026
O13 -0.00088 0.00012 0.00423
O14 -0.00114 -0.00093 0.00337
O15 -0.00356 0.00028 -0.00037
O16 0.00183 -0.00063 0.00247
O17 0.00213 -0.00046 -0.00173
O18 -0.00044 -0.00076 -0.00240
Sn1 -0.00135 -0.00478 0.00047
Sn2 -0.00062 0.00013 0.00001
Sn3 -0.00605 -0.01053 -0.01358
Sn4 0.00027 -0.00074 0.00056
Pb1 0.00012 -0.02618 0.02063
Pb2 0.00006 0.00904 -0.00300
Pb3 -0.00026 0.00421 -0.00415
Pb4 -0.00212 0.00074 -0.00216
Pb5 -0.00491 0.00954 0.00833

O4 moved by 0.00431 0.01437 -0.00001; energy -94918.716262
B1 -0.00388 0.00042 0.00432
B2 0.00030 0.00117 0.00042
B3 0.04441 0.07267 -0.01365
B4 -0.00089 -0.00113 -0.00485
B5 -0.00221 -0.00004 -0.00151
B6 0.00107 0.00102 0.00263
O1 -0.00180 -0.00927 -0.00347
O2 0.00005 -0.00034 -0.00056
O3 0.03192 -0.03150 0.02190
O4 -0.09480 -0.06257 0.03768
O5 -0.00223 0.00587 -0.00781
O6 -0.00057 0.00034 -0.00173
O7 -0.00090 -0.02826 -0.00154
O8 0.00152 0.00494 0.00449
O9 0.00040 -0.00225 -0.00028
O10 0.00252 -0.00177 0.00017
O11 0.00385 0.00258 -0.00281
O12 -0.00244 0.00400 -0.00003
O13 0.00001 -0.00086 0.00090
O14 -0.00069 0.00394 0.00044
O15 0.00051 -0.00221 0.00211
O16 0.00233 -0.00125 -0.00067
O17 0.00223 0.00615 0.00097
O18 0.00128 0.00135 -0.00086
Sn1 -0.00104 -0.00296 0.00219
Sn2 0.00202 -0.00926 0.00072
Sn3 0.00151 -0.00043 -0.00053
Sn4 -0.00006 -0.00673 0.00056
Pb1 0.01704 0.04795 -0.03203
Pb2 0.00293 0.00583 0.00250
Pb3 0.00033 0.00243 -0.00013
Pb4 -0.00088 0.00224 0.00026
Pb5 -0.00383 -0.00206 -0.00978

O4 moved by -0.00431 -0.01437 0.00001; energy -94918.716268
B1 0.00269 -0.00209 -0.00377
B2 0.00396 -0.00006 -0.00596
B3 -0.04633 -0.07020 0.01843
B4 -0.00438 0.00257 0.00439
B5 -0.00038 -0.00092 -0.00609
B6 -0.00414 -0.00038 0.00058
O1 0.00333 0.00840 0.00105
O2 -0.00180 0.00241 0.00537
O3 -0.02897 0.03201 -0.02204
O4 0.09032 0.06135 -0.04159
O5 0.00254 -0.00503 0.00433
O6 0.00267 0.00090 0.00256
O7 0.00179 0.02887 -0.00297
O8 0.00012 -0.00226 -0.00294
O9 0.00057 -0.00042 0.00273
O10 -0.00022 0.00350 0.00098
O11 -0.00024 -0.00332 0.00464
O12 0.00015 -0.00343 0.00185
O13 -0.00031 0.00026 0.00461
O14 -0.00048 -0.00424 0.00012
O15 -0.00512 0.00189 -0.00051
O16 0.00166 -0.00067 0.00390
O17 0.00102 -0.00718 -0.00295
O18 0.00098 -0.00328 -0.00392
Sn1 0.00053 -0.00183 -0.00431
Sn2 -0.00155 0.00399 0.00018
Sn3 -0.00288 -0.00245 0.00180
Sn4 0.00056 0.00735 0.00031
Pb1 -0.01440 -0.04489 0.03420
Pb2 -0.00143 -0.00652 0.00448
Pb3 -0.00052 0.00270 -0.00609
Pb4 -0.00220 0.00106 -0.00357
Pb5 0.00248 0.00189 0.01022

O4 moved by 0.00275 0.00267 0.01450; energy -94918.715718
B1 0.00139 -0.00561 -0.00733
B2 0.00281 -0.00060 -0.01093
B3 0.03957 0.00622 0.08909
B4 0.00016 0.00100 0.00936
B5 -0.00186 -0.00237 -0.01169
B6 -0.00670 -0.00023 -0.00111
O1 -0.00269 0.00076 0.00814
O2 -0.00229 0.00347 0.00925
O3 0.07274 -0.00689 0.00881
O4 -0.06182 0.02927 -0.15521
O5 0.00481 -0.00859 0.01072
O6 0.00433 0.00073 0.00470
O7 -0.04598 0.01193 0.00160
O8 0.00327 0.00245 -0.00526
O9 0.00075 -0.00076 0.00545
O10 0.00228 0.00319 0.00672
O11 0.00019 -0.00313 0.00649
O12 0.00035 0.00081 0.00623
O13 -0.00048 0.00210 0.00980
O14 -0.00332 -0.00568 -0.00078
O15 -0.00376 -0.00206 0.00620
O16 0.00334 0.00155 0.00808
O17 0.00353 0.00109 -0.00748
O18 -0.00065 -0.00310 -0.01232
Sn1 0.00113 -0.00127 -0.00783
Sn2 0.00025 0.00121 -0.00144
Sn3 0.00038 -0.00925 -0.00609
Sn4 -0.00119 0.00221 0.00822
Pb1 -0.01369 -0.01307 0.03007
Pb2 0.00924 0.00007 0.02353
Pb3 -0.00038 0.00221 -0.01091
Pb4 -0.00186 0.00238 -0.00888
Pb5 -0.00384 -0.01005 -0.00518

O4 moved by -0.00275 -0.00267 -0.01450; energy -94918.715814
B1 -0.00262 0.00396 0.00785
B2 0.00147 0.00170 0.00533
B3 -0.04168 -0.00426 -0.08357
B4 -0.00533 0.00047 -0.00981
B5 -0.00080 0.00141 0.00403
B6 0.00356 0.00088 0.00437
O1 0.00438 -0.00151 -0.01073
O2 0.00052 -0.00139 -0.00439
O3 -0.07129 0.00734 -0.00905
O4 0.05960 -0.02853 0.14799
O5 -0.00441 0.00932 -0.01404
O6 -0.00220 0.00050 -0.00385
O7 0.04603 -0.01127 -0.00620
O8 -0.00166 0.00020 0.00678
O9 0.00024 -0.00190 -0.00299
O10 0.00005 -0.00142 -0.00543
O11 0.00340 0.00235 -0.00460
O12 -0.00263 -0.00025 -0.00438
O13 0.00019 -0.00268 -0.00422
O14 0.00212 0.00532 0.00123
O15 -0.00083 0.00171 -0.00458
O16 0.00066 -0.00348 -0.00485
O17 -0.00031 -0.00203 0.00552
O18 0.00296 0.00110 0.00746
Sn1 -0.00163 -0.00349 0.00566
Sn2 0.00022 -0.00642 0.00231
Sn3 -0.00171 0.00628 0.00739
Sn4 0.00164 -0.00162 -0.00733
Pb1 0.01566 0.01537 -0.02591
Pb2 -0.00705 -0.00147 -0.01569
Pb3 0.00019 0.00293 0.00463
Pb4 -0.00122 0.00092 0.00554
Pb5 0.00246 0.00997 0.00553

O5 moved by 0.01500 0.00003 0.00000; energy -94918.712702
B1 -0.00205 -0.00041 0.00129
B2 -0.00064 0.00120 -0.00006
B3 -0.00451 0.00081 0.00491
B4 -0.00445 0.00037 0.00260
B5 -0.00144 0.00054 -0.00600
B6 0.34620 -0.02599 -0.04945
O1 0.00126 -0.00118 -0.00236
O2 0.00147 -0.00307 -0.00265
O3 0.00232 0.00022 0.00004
O4 0.00556 -0.00383 0.00138
O5 -0.56888 0.01387 0.09843
O6 0.13342 -0.01085 0.05844
O7 0.00032 0.00158 -0.00347
O8 0.00154 0.00094 -0.00173
O9 -0.00045 -0.00158 0.00230
O10 0.00167 0.00144 0.00104
O11 0.00315 -0.00063 0.00110
O12 -0.00147 0.00010 -0.00098
O13 -0.00041 0.00060 0.00460
O14 0.06616 -0.01002 -0.06909
O15 -0.00133 0.00139 -0.00124
O16 0.00149 0.00172 0.00200
O17 0.00319 -0.00039 -0.00459
O18 -0.00173 0.00152 -0.00400
Sn1 0.01619 0.03374 -0.04623
Sn2 0.00067 -0.00196 0.00178
Sn3 -0.00016 -0.00092 0.00028
Sn4 0.00576 0.01137 0.01296
Pb1 0.00131 0.00274 0.00255
Pb2 -0.00466 -0.00661 0.00353
Pb3 0.00280 -0.00384 -0.00883
Pb4 -0.00187 -0.00143 -0.00071
Pb5 -0.00045 -0.00144 0.00215

O5 moved by -0.01500 -0.00003 0.00000; energy -94918.712917
B1 0.00081 -0.00125 -0.00075
B2 0.00494 -0.00009 -0.00552
B3 0.00008 0.00146 0.00011
B4 -0.00077 0.00108 -0.00302
B5 -0.00121 -0.00153 -0.00167
B6 -0.30725 0.02275 0.04588
O1 0.00034 0.00039 -0.00011
O2 -0.00318 0.00518 0.00756
O3 -0.00013 0.00013 -0.00053
O4 -0.00471 0.00420 -0.00765
O5 0.52516 -0.00717 -0.09740
O6 -0.12901 0.01159 -0.05583
O7 -0.00020 -0.00083 -0.00060
O8 0.00012 0.00174 0.00323
O9 0.00142 -0.00112 0.00021
O10 0.00067 0.00031 0.00013
O11 0.00045 -0.00012 0.00077
O12 -0.00083 0.00046 0.00284
O13 0.00009 -0.00119 0.00097
O14 -0.06627 0.00946 0.06779
O15 -0.00325 -0.00173 0.00283
O16 0.00253 -0.00365 0.00123
O17 0.00006 -0.00056 0.00256
O18 0.00400 -0.00348 -0.00085
Sn1 -0.01818 -0.03992 0.04645
Sn2 -0.00019 -0.00326 -0.00092
Sn3 -0.00122 -0.00212 0.00081
Sn4 -0.00518 -0.01070 -0.01197
Pb1 0.00005 -0.00120 0.00189
Pb2 0.00595 0.00607 0.00330
Pb3 -0.00290 0.00896 0.00258
Pb4 -0.00123 0.00473 -0.00262
Pb5 -0.00096 0.00140 -0.00169

O5 moved by 0.00431 0.01437 -0.00001; energy -94918.716069
B1 -0.00314 0.00035 0.00269
B2 0.00069 0.00097 0.00078
B3 0.00231 0.00142 0.00193
B4 -0.00269 0.00089 0.00279
B5 0.00101 -0.00185 -0.00839
B6 0.06096 0.06955 -0.01842
O1 0.00176 -0.00164 -0.00399
O2 -0.00506 -0.00781 0.00441
O3 -0.00087 -0.00029 -0.00214
O4 -0.00458 0.00645 -0.01088
O5 -0.14446 -0.07346 0.08056
O6 0.03341 -0.03010 0.02088
O7 0.00063 0.00477 0.00029
O8 0.00090 0.00084 -0.00149
O9 0.00072 0.00583 0.00247
O10 0.00067 0.00363 0.00288
O11 0.00313 -0.00168 0.00167
O12 -0.00131 0.00053 -0.00047
O13 -0.00023 0.00324 0.00695
O14 0.01544 -0.02793 -0.01578
O15 -0.00008 0.00284 -0.00325
O16 0.00004 0.00371 0.00127
O17 0.00159 -0.00103 -0.00268
O18 0.00208 -0.00341 -0.00396
Sn1 0.03408 0.05979 -0.06540
Sn2 0.00052 -0.00207 0.00190
Sn3 -0.00035 -0.00729 0.00057
Sn4 0.00350 0.00449 0.00124
Pb1 -0.00022 -0.00018 0.00601
Pb2 0.00317 -0.00142 0.00534
Pb3 -0.00186 -0.00295 -0.01237
Pb4 -0.00163 -0.00594 0.00070
Pb5 -0.00013 -0.00022 0.00391

O5 moved by -0.00431 -0.01437 0.00001; energy -94918.716038
B1 0.00193 -0.00202 -0.00219
B2 0.00355 0.00013 -0.00636
B3 -0.00672 0.00084 0.00306
B4 -0.00252 0.00057 -0.00328
B5 -0.00353 0.00091 0.00075
B6 -0.06522 -0.06965 0.02161
O1 -0.00017 0.00087 0.00157
O2 0.00335 0.00997 0.00040
O3 0.00304 0.00064 0.00166
O4 0.00540 -0.00601 0.00455
O5 0.14939 0.07670 -0.08719
O6 -0.03217 0.03116 -0.02034
O7 -0.00062 -0.00417 -0.00437
O8 0.00075 0.00184 0.00304
O9 0.00022 -0.00840 0.00003
O10 0.00168 -0.00192 -0.00174
O11 0.00049 0.00088 0.00024
O12 -0.00098 0.00004 0.00233
O13 -0.00007 -0.00379 -0.00141
O14 -0.01727 0.02720 0.01665
O15 -0.00451 -0.00322 0.00491
O16 0.00394 -0.00560 0.00201
O17 0.00164 0.00009 0.00072
O18 0.00023 0.00146 -0.00084
Sn1 -0.03653 -0.06579 0.06667
Sn2 -0.00003 -0.00316 -0.00107
Sn3 -0.00110 0.00421 0.00058
Sn4 -0.00306 -0.00408 -0.00044
Pb1 0.00157 0.00170 -0.00160
Pb2 -0.00160 0.00099 0.00158
Pb3 0.00163 0.00814 0.00605
Pb4 -0.00142 0.00927 -0.00407
Pb5 -0.00129 0.00021 -0.00350

O5 moved by 0.00275 0.00267 0.01450; energy -94918.715681
B1 0.00043 -0.00320 -0.00579
B2 0.00458 -0.00113 -0.01269
B3 -0.00727 0.00025 0.00001
B4 -0.00298 -0.00017 -0.00761
B5 0.00021 0.00124 0.00606
B6 0.02380 0.00811 0.08431
O1 -0.00036 0.00216 0.00490
O2 -0.00579 0.00230 0.01675
O3 0.00417 0.00081 0.00407
O4 0.00631 -0.00711 0.00862
O5 -0.00126 0.04451 -0.17579
O6 0.06159 -0.00541 -0.00220
O7 -0.00374 -0.00492 -0.00231
O8 0.00060 0.00311 0.00685
O9 0.00234 0.00118 -0.00582
O10 0.00021 -0.00230 -0.00836
O11 -0.00121 -0.00183 0.00599
O12 0.00077 0.00112 0.00726
O13 0.00300 -0.00020 -0.00382
O14 -0.05457 0.00246 0.01818
O15 -0.00343 -0.00263 0.00594
O16 0.00271 -0.00001 0.00666
O17 0.00077 -0.00046 0.00303
O18 0.00191 0.00050 0.00189
Sn1 -0.03277 -0.03567 0.06010
Sn2 0.00004 -0.00230 -0.00501
Sn3 -0.00167 -0.00009 0.00773
Sn4 0.00136 -0.00791 -0.00772
Pb1 0.00165 0.00235 -0.00458
Pb2 0.00283 0.00656 0.01017
Pb3 -0.00209 -0.00704 -0.00459
Pb4 -0.00099 0.00623 -0.00520
Pb5 -0.00113 -0.00049 -0.00703

O5 moved by -0.00275 -0.00267 -0.01450; energy -94918.715727
B1 -0.00164 0.00153 0.00631
B2 -0.00030 0.00224 0.00705
B3 0.00289 0.00202 0.00495
B4 -0.00219 0.00164 0.00714
B5 -0.00282 -0.00220 -0.01369
B6 -0.02956 -0.00724 -0.08114
O1 0.00196 -0.00293 -0.00734
O2 0.00385 -0.00020 -0.01156
O3 -0.00200 -0.00046 -0.00455
O4 -0.00554 0.00757 -0.01504
O5 0.00603 -0.04269 0.17151
O6 -0.05934 0.00658 0.00258
O7 0.00381 0.00558 -0.00173
O8 0.00104 -0.00043 -0.00532
O9 -0.00136 -0.00386 0.00830
O10 0.00209 0.00407 0.00956
O11 0.00478 0.00105 -0.00408
O12 -0.00305 -0.00055 -0.00537
O13 -0.00327 -0.00035 0.00937
O14 0.05381 -0.00270 -0.01743
O15 -0.00115 0.00226 -0.00431
O16 0.00128 -0.00189 -0.00341
O17 0.00245 -0.00049 -0.00498
O18 0.00038 -0.00246 -0.00674
Sn1 0.03044 0.02920 -0.06103
Sn2 0.00044 -0.00291 0.00584
Sn3 0.00026 -0.00294 -0.00656
Sn4 -0.00097 0.00841 0.00853
Pb1 -0.00031 -0.00084 0.00901
Pb2 -0.00151 -0.00671 -0.00353
Pb3 0.00188 0.01217 -0.00163
Pb4 -0.00207 -0.00293 0.00184
Pb5 -0.00029 0.00047 0.00746

O6 moved by 0.01500 0.00003 0.00000; energy -94918.714071
B1 0.00079 -0.00192 -0.00176
B2 0.00734 -0.00056 -0.01121
B3 -0.00375 0.00080 0.00116
B4 -0.00234 0.00057 -0.00372
B5 -0.00287 -0.00038 0.00061
B6 0.16614 -0.00297 0.14690
O1 0.00039 0.00027 0.00036
O2 0.00396 0.00756 0.01250
O3 0.00195 0.00049 0.00132
O4 0.00177 -0.00188 0.00031
O5 0.13027 -0.00455 0.03599
O6 -0.37970 0.07007 -0.25919
O7 -0.00130 -0.00247 -0.00210
O8 0.00061 0.00219 0.00370
O9 0.00142 -0.00166 -0.00042
O10 0.00075 0.00044 -0.00249
O11 -0.00121 0.00060 0.00250
O12 -0.00051 0.00081 0.00576
O13 -0.00024 -0.00352 0.00061
O14 -0.01383 0.00155 0.02231
O15 -0.00276 -0.00088 0.00257
O16 0.00566 -0.00746 0.00029
O17 0.00083 -0.00046 0.00120
O18 0.00160 -0.00057 -0.00043
Sn1 0.08829 -0.06644 0.05280
Sn2 -0.00047 -0.00261 -0.00231
Sn3 -0.00049 0.00035 0.00301
Sn4 -0.00034 -0.00449 -0.00525
Pb1 0.00094 0.00105 -0.00045
Pb2 -0.00139 0.00695 -0.00035
Pb3 0.00231 0.00295 0.00200
Pb4 -0.00298 0.00653 -0.00334
Pb5 -0.00084 -0.00037 -0.00286

O6 moved by -0.01500 -0.00003 0.00000; energy -94918.714038
B1 -0.00196 0.00024 0.00231
B2 -0.00291 0.00165 0.00543
B3 -0.00063 0.00148 0.00382
B4 -0.00284 0.00089 0.00322
B5 0.00026 -0.00060 -0.00820
B6 -0.17648 0.00424 -0.15819
O1 0.00120 -0.00105 -0.00282
O2 -0.00545 -0.00518 -0.00720
O3 0.00021 -0.00014 -0.00181
O4 -0.00101 0.00233 -0.00669
O5 -0.13215 0.00574 -0.04132
O6 0.38202 -0.06565 0.27121
O7 0.00138 0.00313 -0.00196
O8 0.00103 0.00050 -0.00214
O9 -0.00044 -0.00102 0.00295
O10 0.00157 0.00128 0.00367
O11 0.00473 -0.00137 -0.00063
O12 -0.00178 -0.00024 -0.00381
O13 -0.00006 0.00292 0.00493
O14 0.01310 -0.00177 -0.02054
O15 -0.00184 0.00052 -0.00094
O16 -0.00161 0.00536 0.00285
O17 0.00238 -0.00049 -0.00314
O18 0.00074 -0.00141 -0.00436
Sn1 -0.08041 0.05723 -0.05139
Sn2 0.00094 -0.00262 0.00314
Sn3 -0.00091 -0.00337 -0.00187
Sn4 0.00075 0.00490 0.00603
Pb1 0.00040 0.00045 0.00488
Pb2 0.00306 -0.00753 0.00742
Pb3 -0.00256 0.00234 -0.00810
Pb4 -0.00017 -0.00315 -0.00004
Pb5 -0.00058 0.00036 0.00328

O6 moved by 0.00431 0.01437 -0.00001; energy -94918.716500
B1 -0.00514 -0.00052 -0.00299
B2 0.00285 -0.00085 -0.00481
B3 -0.00244 0.00128 0.00188
B4 -0.00236 0.00062 -0.00117
B5 -0.00128 -0.00271 -0.00419
B6 0.04583 0.06944 0.04171
O1 0.00105 0.00063 0.00161
O2 0.00423 -0.00864 0.00616
O3 0.00140 0.00028 0.00039
O4 0.00069 -0.00065 -0.00197
O5 0.02745 -0.02841 0.01058
O6 -0.04385 -0.04539 -0.05782
O7 -0.00004 0.00050 -0.00178
O8 0.00066 0.00137 0.00160
O9 0.00009 0.00121 -0.00283
O10 0.00032 0.00444 -0.00186
O11 0.00249 -0.00194 0.00304
O12 -0.00059 0.00064 0.00326
O13 0.00154 0.00422 0.00269
O14 -0.00526 -0.02318 0.00541
O15 0.00046 0.00134 0.00003
O16 -0.00184 0.01309 0.01125
O17 0.00136 -0.00043 -0.00030
O18 0.00156 -0.00120 -0.00195
Sn1 -0.02748 0.02846 -0.00592
Sn2 0.00035 -0.00127 -0.00124
Sn3 -0.00054 -0.00541 0.00192
Sn4 -0.00069 -0.00125 -0.00218
Pb1 0.00070 0.00082 0.00151
Pb2 -0.00193 0.00229 0.00631
Pb3 0.00003 -0.00158 -0.00828
Pb4 0.00066 -0.00671 0.00066
Pb5 -0.00029 -0.00050 -0.00071

O6 moved by -0.00431 -0.01437 0.00001; energy -94918.716486
B1 0.00392 -0.00116 0.00346
B2 0.00142 0.00194 -0.00082
B3 -0.00197 0.00099 0.00310
B4 -0.00284 0.00084 0.00066
B5 -0.00132 0.00176 -0.00342
B6 -0.04746 -0.06758 -0.03656
O1 0.00054 -0.00138 -0.00398
O2 -0.00591 0.01069 -0.00120
O3 0.00078 0.00007 -0.00086
O4 0.00012 0.00105 -0.00433
O5 -0.02646 0.02936 -0.01390
O6 0.04442 0.04435 0.05562
O7 0.00009 0.00016 -0.00228
O8 0.00098 0.00132 -0.00003
O9 0.00090 -0.00387 0.00526
O10 0.00200 -0.00264 0.00296
O11 0.00112 0.00114 -0.00113
O12 -0.00169 -0.00008 -0.00139
O13 -0.00185 -0.00481 0.00285
O14 0.00420 0.02301 -0.00410
O15 -0.00505 -0.00173 0.00164
O16 0.00581 -0.01484 -0.00786
O17 0.00186 -0.00051 -0.00164
O18 0.00076 -0.00076 -0.00284
Sn1 0.02630 -0.03280 0.00383
Sn2 0.00014 -0.00395 0.00206
Sn3 -0.00087 0.00236 -0.00070
Sn4 0.00112 0.00166 0.00296
Pb1 0.00065 0.00068 0.00288
Pb2 0.00345 -0.00268 0.00065
Pb3 -0.00029 0.00690 0.00206
Pb4 -0.00375 0.01000 -0.00405
Pb5 -0.00112 0.00050 0.00110

O6 moved by 0.00275 0.00267 0.01450; energy -94918.713361
B1 -0.00164 -0.00360 -0.00798
B2 0.00413 -0.00151 -0.01401
B3 -0.00416 0.00075 -0.00191
B4 -0.00139 0.00045 -0.00971
B5 -0.00090 0.00217 0.00773
B6 0.15818 0.01080 0.28344
O1 -0.00022 0.00313 0.00692
O2 0.00714 0.00084 0.01373
O3 0.00249 0.00066 0.00331
O4 0.00109 -0.00252 0.00212
O5 0.07696 -0.00129 -0.00781
O6 -0.30132 0.01917 -0.43127
O7 -0.00282 -0.00484 -0.00135
O8 -0.00010 0.00321 0.00888
O9 0.00102 0.00143 -0.00833
O10 -0.00126 -0.00108 -0.00692
O11 -0.00054 -0.00005 0.00686
O12 0.00095 0.00096 0.00843
O13 0.00379 -0.00094 -0.00422
O14 0.01798 0.00490 0.11064
O15 -0.00210 -0.00176 0.00570
O16 0.00362 0.00401 0.01210
O17 -0.00095 -0.00056 0.00563
O18 0.00515 -0.00044 0.00439
Sn1 0.03665 -0.03046 0.04536
Sn2 0.00025 -0.00203 -0.00708
Sn3 -0.00208 -0.00206 0.00728
Sn4 -0.00349 -0.01677 -0.01537
Pb1 0.00077 -0.00011 -0.00420
Pb2 0.00520 0.01516 -0.00245
Pb3 -0.00003 -0.00317 0.00191
Pb4 -0.00136 0.00485 -0.00377
Pb5 -0.00101 0.00072 -0.00806

O6 moved by -0.00275 -0.00267 -0.01450; energy -94918.713179
B1 0.00045 0.00195 0.00862
B2 0.00012 0.00261 0.00846
B3 -0.00023 0.00150 0.00692
B4 -0.00385 0.00101 0.00932
B5 -0.00167 -0.00315 -0.01544
B6 -0.18522 -0.00779 -0.30691
O1 0.00182 -0.00394 -0.00945
O2 -0.00848 0.00128 -0.00868
O3 -0.00032 -0.00031 -0.00381
O4 -0.00027 0.00294 -0.00846
O5 -0.07755 0.00230 0.00487
O6 0.32719 -0.02040 0.46132
O7 0.00291 0.00557 -0.00270
O8 0.00176 -0.00054 -0.00742
O9 -0.00010 -0.00409 0.01085
O10 0.00359 0.00279 0.00816
O11 0.00415 -0.00064 -0.00493
O12 -0.00325 -0.00040 -0.00658
O13 -0.00411 0.00038 0.00982
O14 -0.01974 -0.00505 -0.11355
O15 -0.00250 0.00141 -0.00412
O16 0.00037 -0.00592 -0.00893
O17 0.00422 -0.00040 -0.00768
O18 -0.00293 -0.00150 -0.00929
Sn1 -0.03577 0.02500 -0.04746
Sn2 0.00025 -0.00318 0.00796
Sn3 0.00066 -0.00094 -0.00619
Sn4 0.00401 0.01752 0.01639
Pb1 0.00058 0.00166 0.00869
Pb2 -0.00371 -0.01579 0.00930
Pb3 -0.00025 0.00848 -0.00809
Pb4 -0.00175 -0.00162 0.00047
Pb5 -0.00040 -0.00077 0.00858

O7 moved by 0.01500 0.00003 0.00000; energy -94918.715400
B1 -0.00124 0.00038 0.00212
B2 0.00199 0.00087 -0.00114
B3 0.12100 -0.02141 -0.10779
B4 -0.00371 0.00101 -0.00387
B5 -0.00445 -0.00165 -0.00346
B6 -0.00151 0.00155 0.00705
O1 0.00113 -0.00100 -0.00383
O2 -0.00053 0.00086 0.00093
O3 -0.01563 0.00187 0.01242
O4 0.07397 -0.02355 -0.06104
O5 0.00045 0.00096 -0.00574
O6 -0.00027 0.00094 -0.00234
O7 -0.20143 0.01708 0.14191
O8 0.00028 0.00120 0.00304
O9 0.00157 -0.00569 -0.00484
O10 0.00810 0.00270 0.00732
O11 0.00218 0.00036 -0.00043
O12 -0.00146 0.00050 -0.00009
O13 0.00071 -0.00024 0.00231
O14 0.00985 0.00832 -0.00277
O15 -0.00183 0.00016 -0.00011
O16 0.00181 -0.00175 0.00000
O17 0.00062 -0.00123 0.00162
O18 0.00124 -0.00083 0.00165
Sn1 -0.00031 -0.00398 0.00205
Sn2 0.00026 -0.00411 0.00080
Sn3 0.01762 0.02038 0.01564
Sn4 0.00126 -0.00206 -0.00299
Pb1 -0.00638 -0.00645 0.00569
Pb2 -0.00480 0.00804 -0.00458
Pb3 0.00025 0.00293 -0.00103
Pb4 -0.00147 0.00163 -0.00016
Pb5 0.00070 0.00223 0.00165

O7 moved by -0.01500 -0.00003 0.00000; energy -94918.715399
B1 0.00000 -0.00205 -0.00159
B2 0.00226 0.00022 -0.00445
B3 -0.12531 0.02178 0.10631
B4 -0.00150 0.00047 0.00347
B5 0.00185 0.00068 -0.00422
B6 -0.00162 -0.00092 -0.00385
O1 0.00047 0.00020 0.00135
O2 -0.00123 0.00119 0.00392
O3 0.01793 -0.00125 -0.01213
O4 -0.07194 0.02325 0.05312
O5 -0.00007 -0.00020 0.00240
O6 0.00242 0.00028 0.00321
O7 0.20146 -0.01336 -0.13928
O8 0.00138 0.00147 -0.00155
O9 -0.00056 0.00306 0.00755
O10 -0.00576 -0.00092 -0.00597
O11 0.00142 -0.00114 0.00232
O12 -0.00083 0.00008 0.00195
O13 -0.00102 -0.00032 0.00329
O14 -0.01122 -0.00877 0.00328
O15 -0.00275 -0.00052 0.00175
O16 0.00219 -0.00016 0.00325
O17 0.00262 0.00028 -0.00363
O18 0.00105 -0.00114 -0.00653
Sn1 -0.00019 -0.00074 -0.00425
Sn2 0.00024 -0.00110 0.00007
Sn3 -0.01978 -0.02348 -0.01450
Sn4 -0.00082 0.00267 0.00390
Pb1 0.00759 0.00798 -0.00119
Pb2 0.00584 -0.00910 0.01171
Pb3 -0.00044 0.00222 -0.00527
Pb4 -0.00161 0.00165 -0.00320
Pb5 -0.00206 -0.00233 -0.00123

O7 moved by 0.00431 0.01437 -0.00001; energy -94918.715895
B1 -0.00050 -0.00231 -0.00331
B2 0.00318 0.00037 -0.00760
B3 0.01073 0.08482 0.02730
B4 -0.00405 0.00037 -0.00175
B5 0.00230 -0.00221 -0.00463
B6 -0.00303 0.00099 0.01368
O1 0.00035 0.00075 0.00163
O2 -0.00149 0.00551 0.00620
O3 -0.00183 -0.01486 0.03737
O4 -0.00399 -0.02745 0.00075
O5 0.00139 0.00469 -0.00903
O6 -0.00200 0.00169 -0.00517
O7 -0.04243 -0.12969 -0.12410
O8 0.00142 0.00167 0.00170
O9 -0.00495 -0.01013 0.00235
O10 0.00567 -0.01200 -0.00236
O11 0.00071 -0.00161 0.00355
O12 -0.00010 0.00021 0.00381
O13 -0.00094 0.00061 0.00461
O14 0.01198 0.01925 -0.00650
O15 -0.00282 -0.00077 0.00366
O16 0.00307 -0.00117 0.00395
O17 0.00333 0.00208 -0.00163
O18 -0.00068 0.00386 -0.00133
Sn1 -0.00015 -0.01102 0.00253
Sn2 0.00011 -0.00164 -0.00140
Sn3 0.02742 0.08530 0.06031
Sn4 -0.00097 -0.01155 0.00049
Pb1 -0.00144 0.00537 -0.00022
Pb2 0.00192 0.00545 0.00896
Pb3 -0.00083 0.00477 -0.00464
Pb4 -0.00169 0.00265 -0.00544
Pb5 0.00029 -0.00402 -0.00374

O7 moved by -0.00431 -0.01437 0.00001; energy -94918.715900
B1 -0.00071 0.00060 0.00374
B2 0.00108 0.00072 0.00190
B3 -0.01623 -0.08186 -0.02019
B4 -0.00114 0.00107 0.00142
B5 -0.00486 0.00122 -0.00304
B6 -0.00007 -0.00038 -0.01051
O1 0.00123 -0.00151 -0.00399
O2 -0.00029 -0.00337 -0.00126
O3 0.00412 0.01585 -0.03731
O4 0.00394 0.02810 -0.00659
O5 -0.00104 -0.00387 0.00565
O6 0.00414 -0.00044 0.00606
O7 0.04402 0.12654 0.11188
O8 0.00026 0.00103 -0.00024
O9 0.00581 0.00736 0.00026
O10 -0.00334 0.01373 0.00351
O11 0.00287 0.00082 -0.00160
O12 -0.00218 0.00039 -0.00188
O13 0.00064 -0.00118 0.00101
O14 -0.01335 -0.01985 0.00698
O15 -0.00178 0.00039 -0.00196
O16 0.00095 -0.00073 -0.00063
O17 -0.00007 -0.00299 -0.00043
O18 0.00289 -0.00581 -0.00359
Sn1 -0.00037 0.00617 -0.00480
Sn2 0.00038 -0.00356 0.00223
Sn3 -0.02757 -0.08499 -0.05447
Sn4 0.00140 0.01217 0.00053
Pb1 0.00272 -0.00363 0.00447
Pb2 -0.00104 -0.00685 -0.00155
Pb3 0.00063 0.00037 -0.00171
Pb4 -0.00140 0.00067 0.00200
Pb5 -0.00168 0.00382 0.00410

O7 moved by 0.00275 0.00267 0.01450; energy -94918.713305
B1 -0.00069 -0.00510 -0.01010
B2 0.00231 -0.00051 -0.01477
B3 -0.07836 0.06823 0.25704
B4 -0.00245 0.00060 0.00588
B5 0.00779 -0.00200 -0.01342
B6 -0.00249 0.00059 0.00356
O1 -0.00042 0.00192 0.00738
O2 -0.00283 0.00596 0.01178
O3 0.00630 0.02724 0.11798
O4 -0.05085 0.01076 0.00232
O5 -0.00095 0.00405 -0.00419
O6 0.00023 0.00113 -0.00039
O7 0.09376 -0.18157 -0.47706
O8 0.00251 0.00306 -0.00255
O9 -0.00529 -0.00166 0.01706
O10 0.01224 -0.00329 0.00941
O11 0.00029 -0.00393 0.00858
O12 0.00131 0.00274 0.00975
O13 -0.00392 0.00272 0.01338
O14 -0.00153 -0.00224 -0.00332
O15 -0.00351 -0.00185 0.00878
O16 0.00421 0.00091 0.00964
O17 0.00531 0.00335 -0.00768
O18 0.00000 0.00132 -0.00917
Sn1 -0.00045 -0.00895 -0.00302
Sn2 0.00138 0.00049 -0.00335
Sn3 0.02418 0.07378 0.07799
Sn4 -0.00038 -0.00484 0.00861
Pb1 -0.01072 0.01572 -0.01083
Pb2 0.00332 -0.00048 0.02790
Pb3 -0.00129 0.00659 -0.01389
Pb4 -0.00175 0.00211 -0.01252
Pb5 0.00271 -0.01686 -0.01081

O7 moved by -0.00275 -0.00267 -0.01450; energy -94918.713286
B1 -0.00049 0.00342 0.01062
B2 0.00196 0.00161 0.00919
B3 0.08881 -0.07278 -0.27454
B4 -0.00276 0.00085 -0.00645
B5 -0.01022 0.00102 0.00578
B6 -0.00066 0.00009 -0.00012
O1 0.00200 -0.00267 -0.00979
O2 0.00107 -0.00389 -0.00695
O3 -0.00412 -0.02776 -0.12207
O4 0.05143 -0.01027 -0.00782
O5 0.00133 -0.00322 0.00066
O6 0.00186 0.00010 0.00113
O7 -0.11089 0.18315 0.49169
O8 -0.00087 -0.00039 0.00415
O9 0.00616 -0.00088 -0.01404
O10 -0.00961 0.00500 -0.00797
O11 0.00331 0.00315 -0.00668
O12 -0.00360 -0.00221 -0.00792
O13 0.00356 -0.00328 -0.00777
O14 0.00051 0.00210 0.00367
O15 -0.00108 0.00148 -0.00717
O16 -0.00021 -0.00282 -0.00638
O17 -0.00208 -0.00429 0.00575
O18 0.00231 -0.00329 0.00442
Sn1 -0.00006 0.00407 0.00087
Sn2 -0.00090 -0.00571 0.00418
Sn3 -0.02351 -0.07048 -0.07095
Sn4 0.00084 0.00535 -0.00778
Pb1 0.01221 -0.01416 0.01508
Pb2 -0.00183 -0.00009 -0.02078
Pb3 0.00109 -0.00137 0.00757
Pb4 -0.00134 0.00116 0.00916
Pb5 -0.00422 0.01701 0.01126

O8 moved by 0.01500 0.00003 0.00000; energy -94918.715717
B1 -0.00193 0.00327 0.00475
B2 0.00172 0.00120 -0.00299
B3 -0.00133 0.00025 0.00004
B4 0.08325 0.00667 -0.06619
B5 -0.00193 -0.00025 -0.00339
B6 -0.00217 0.00044 0.00321
O1 0.01078 0.00855 -0.00779
O2 -0.00060 0.00091 0.00217
O3 -0.00082 0.00092 0.00131
O4 0.00023 0.00102 -0.00070
O5 0.00089 0.00026 -0.00205
O6 0.00085 0.00051 -0.00049
O7 -0.00052 0.00112 -0.00030
O8 -0.16023 -0.05609 0.09006
O9 0.00120 -0.00035 0.00037
O10 0.00074 0.00199 0.00082
O11 0.00195 -0.00560 -0.00175
O12 0.00400 0.00346 0.00565
O13 0.00012 -0.00026 0.00236
O14 0.00017 -0.00169 -0.00278
O15 -0.00051 -0.00146 -0.00005
O16 0.00107 -0.00161 -0.00083
O17 0.05915 0.01277 -0.07224
O18 -0.00672 0.00354 0.03311
Sn1 -0.00015 -0.00226 -0.00065
Sn2 0.01764 0.02014 0.01093
Sn3 -0.00051 -0.00364 0.00073
Sn4 -0.01196 -0.00028 0.00613
Pb1 0.00017 -0.00244 -0.00029
Pb2 0.00218 0.00002 0.00236
Pb3 -0.00014 0.00302 -0.00198
Pb4 -0.00146 -0.00002 0.00066
Pb5 0.00485 0.00587 -0.00018

O8 moved by -0.01500 -0.00003 0.00000; energy -94918.715704
B1 0.00073 -0.00489 -0.00417
B2 0.00255 -0.00010 -0.00257
B3 -0.00306 0.00202 0.00488
B4 -0.08692 -0.00493 0.06668
B5 -0.00065 -0.00070 -0.00423
B6 -0.00096 0.00021 0.00007
O1 -0.00903 -0.00914 0.00524
O2 -0.00115 0.00117 0.00264
O3 0.00296 -0.00051 -0.00172
O4 0.00059 -0.00058 -0.00557
O5 -0.00052 0.00054 -0.00139
O6 0.00127 0.00073 0.00131
O7 0.00058 -0.00042 -0.00372
O8 0.15952 0.05801 -0.09005
O9 -0.00024 -0.00231 0.00210
O10 0.00159 -0.00027 0.00033
O11 0.00163 0.00476 0.00345
O12 -0.00631 -0.00302 -0.00402
O13 -0.00041 -0.00030 0.00319
O14 -0.00142 0.00135 0.00324
O15 -0.00407 0.00114 0.00158
O16 0.00290 -0.00031 0.00403
O17 -0.05644 -0.01399 0.07180
O18 0.00857 -0.00560 -0.03842
Sn1 -0.00036 -0.00252 -0.00148
Sn2 -0.01652 -0.02510 -0.01015
Sn3 -0.00091 0.00059 0.00043
Sn4 0.01252 0.00074 -0.00511
Pb1 0.00117 0.00389 0.00469
Pb2 -0.00069 -0.00050 0.00463
Pb3 -0.00006 0.00212 -0.00425
Pb4 -0.00163 0.00326 -0.00395
Pb5 -0.00525 -0.00533 0.00051

O8 moved by 0.00431 0.01437 -0.00001; energy -94918.715665
B1 -0.00157 0.00236 0.01153
B2 0.00506 -0.00043 -0.00628
B3 -0.00199 0.00117 -0.00010
B4 0.02799 0.08147 -0.03434
B5 -0.00067 -0.00083 -0.00694
B6 -0.00163 0.00004 -0.00075
O1 0.00874 0.01772 -0.01172
O2 -0.00192 0.00236 0.00550
O3 -0.00097 0.00613 0.00096
O4 0.00170 0.00363 -0.00216
O5 0.00001 -0.00002 0.00006
O6 0.00180 0.00037 0.00186
O7 -0.00027 0.00093 0.00016
O8 -0.09982 -0.14451 -0.02781
O9 0.00010 -0.00199 0.00297
O10 0.00171 0.00104 0.00296
O11 -0.00257 -0.00872 0.00342
O12 0.00345 -0.01071 0.00083
O13 0.00010 0.00202 0.00584
O14 0.00010 0.00001 0.00085
O15 0.00045 0.00379 -0.00658
O16 -0.00156 -0.00198 -0.00411
O17 0.02869 -0.01851 -0.03143
O18 0.01045 -0.01970 0.03527
Sn1 -0.00033 -0.00326 -0.00391
Sn2 0.02784 0.10118 0.05302
Sn3 -0.00056 -0.00132 -0.00116
Sn4 -0.00766 -0.00048 0.00272
Pb1 0.00010 -0.01165 0.00383
Pb2 0.00174 -0.00125 0.00013
Pb3 -0.00110 0.00583 -0.00453
Pb4 -0.00208 -0.00573 0.00176
Pb5 0.00471 0.00102 0.00817

O8 moved by -0.00431 -0.01437 0.00001; energy -94918.715604
B1 0.00036 -0.00403 -0.01096
B2 -0.00083 0.00156 0.00070
B3 -0.00239 0.00109 0.00500
B4 -0.03228 -0.07913 0.03146
B5 -0.00192 -0.00011 -0.00060
B6 -0.00151 0.00062 0.00411
O1 -0.00712 -0.01830 0.00924
O2 0.00017 -0.00030 -0.00070
O3 0.00320 -0.00580 -0.00139
O4 -0.00089 -0.00321 -0.00410
O5 0.00037 0.00083 -0.00353
O6 0.00030 0.00087 -0.00109
O7 0.00032 -0.00023 -0.00417
O8 0.10097 0.15056 0.03780
O9 0.00088 -0.00065 -0.00055
O10 0.00062 0.00068 -0.00186
O11 0.00626 0.00802 -0.00166
O12 -0.00578 0.01130 0.00104
O13 -0.00040 -0.00265 -0.00038
O14 -0.00132 -0.00038 -0.00048
O15 -0.00497 -0.00416 0.00819
O16 0.00557 0.00005 0.00734
O17 -0.02504 0.01814 0.02920
O18 -0.00830 0.01721 -0.04064
Sn1 -0.00017 -0.00152 0.00183
Sn2 -0.02887 -0.11154 -0.05731
Sn3 -0.00086 -0.00177 0.00235
Sn4 0.00812 0.00093 -0.00159
Pb1 0.00126 0.01309 0.00048
Pb2 -0.00025 0.00082 0.00688
Pb3 0.00092 -0.00070 -0.00165
Pb4 -0.00100 0.00910 -0.00501
Pb5 -0.00542 -0.00042 -0.00792

O8 moved by 0.00275 0.00267 0.01450; energy -94918.713092
B1 -0.00412 0.00476 0.00148
B2 0.01149 0.00044 -0.01620
B3 -0.00120 0.00158 0.00941
B4 -0.05176 0.01280 0.30893
B5 -0.00072 -0.00259 -0.01473
B6 0.00007 -0.00058 -0.01110
O1 0.00447 0.00017 -0.00722
O2 -0.00543 0.00466 0.01366
O3 -0.00010 0.00132 -0.00722
O4 0.00152 0.00442 -0.00955
O5 -0.00216 -0.00126 0.00542
O6 0.00400 0.00054 0.00820
O7 0.00215 0.00086 -0.00527
O8 0.05495 -0.08957 -0.52606
O9 -0.00107 -0.00460 0.00833
O10 0.00174 0.00320 0.00887
O11 -0.00302 0.00160 0.01832
O12 0.00673 -0.00275 0.00935
O13 -0.00099 0.00303 0.01216
O14 -0.00050 0.00205 0.01095
O15 -0.00583 -0.00156 -0.00053
O16 0.00085 -0.00193 0.00098
O17 -0.06003 -0.01684 0.02864
O18 0.03384 0.01297 0.11269
Sn1 -0.00051 -0.00443 -0.01018
Sn2 0.01774 0.06560 0.05698
Sn3 0.00054 0.00277 -0.00328
Sn4 -0.00766 0.01372 -0.01629
Pb1 0.00021 -0.00356 0.01321
Pb2 0.00501 -0.01334 -0.00472
Pb3 -0.00161 0.00752 -0.01455
Pb4 -0.00170 -0.00269 -0.00597
Pb5 0.00310 0.00169 0.02532

O8 moved by -0.00275 -0.00267 -0.01450; energy -94918.713181
B1 0.00292 -0.00656 -0.00111
B2 -0.00737 0.00064 0.01057
B3 -0.00320 0.00069 -0.00430
B4 0.03596 -0.01244 -0.27864
B5 -0.00187 0.00162 0.00704
B6 -0.00319 0.00122 0.01433
O1 -0.00303 -0.00113 0.00494
O2 0.00372 -0.00258 -0.00882
O3 0.00229 -0.00104 0.00664
O4 -0.00072 -0.00401 0.00312
O5 0.00252 0.00205 -0.00881
O6 -0.00187 0.00070 -0.00735
O7 -0.00204 -0.00018 0.00114
O8 -0.04121 0.09935 0.49849
O9 0.00203 0.00194 -0.00584
O10 0.00056 -0.00143 -0.00765
O11 0.00670 -0.00256 -0.01692
O12 -0.00923 0.00315 -0.00766
O13 0.00069 -0.00358 -0.00655
O14 -0.00069 -0.00242 -0.01048
O15 0.00123 0.00124 0.00223
O16 0.00317 0.00007 0.00234
O17 0.06287 0.01574 -0.03108
O18 -0.03068 -0.01452 -0.11404
Sn1 0.00001 -0.00033 0.00802
Sn2 -0.01894 -0.07659 -0.06007
Sn3 -0.00194 -0.00578 0.00444
Sn4 0.00791 -0.01311 0.01727
Pb1 0.00116 0.00518 -0.00871
Pb2 -0.00340 0.01264 0.01165
Pb3 0.00144 -0.00245 0.00828
Pb4 -0.00139 0.00603 0.00256
Pb5 -0.00441 -0.00159 -0.02503

O9 moved by 0.01500 0.00003 0.00000; energy -94918.712751
B1 -0.00241 0.00005 0.00277
B2 -0.00129 0.00003 0.00025
B3 -0.00530 0.00257 0.00556
B4 -0.00480 0.00043 0.00146
B5 0.31414 -0.01094 -0.05503
B6 -0.00163 0.00029 -0.00149
O1 0.00132 -0.00152 -0.00406
O2 0.00015 0.00314 -0.00007
O3 0.00093 -0.00037 -0.00233
O4 0.00188 -0.00033 -0.00307
O5 -0.00076 0.00098 0.00028
O6 0.00198 -0.00007 0.00095
O7 0.00106 -0.00562 -0.00705
O8 0.00154 0.00072 -0.00086
O9 -0.54795 -0.02485 0.11877
O10 0.12909 0.00682 0.04806
O11 0.00622 -0.00526 0.00716
O12 -0.00018 0.00062 0.00055
O13 0.06984 -0.01166 -0.06886
O14 -0.00127 0.00200 0.00287
O15 -0.00155 0.00084 -0.00262
O16 0.00008 0.00160 -0.00033
O17 0.00394 0.00221 -0.00384
O18 0.00024 0.00175 -0.00213
Sn1 0.00028 -0.00221 -0.00241
Sn2 0.00127 -0.00136 -0.00006
Sn3 0.02584 0.04916 -0.04830
Sn4 0.00163 -0.00476 0.00127
Pb1 0.00123 0.00218 0.00425
Pb2 0.00503 -0.00735 -0.00460
Pb3 -0.00434 -0.00805 -0.00151
Pb4 0.00409 0.01055 0.01156
Pb5 -0.00029 -0.00159 0.00286

O9 moved by -0.01500 -0.00003 0.00000; energy -94918.712516
B1 0.00122 -0.00173 -0.00227
B2 0.00558 0.00107 -0.00586
B3 0.00090 -0.00033 -0.00060
B4 -0.00037 0.00104 -0.00193
B5 -0.35978 0.01109 0.05602
B6 -0.00144 0.00038 0.00474
O1 0.00026 0.00075 0.00164
O2 -0.00195 -0.00111 0.00492
O3 0.00125 0.00072 0.00184
O4 -0.00107 0.00074 -0.00324
O5 0.00111 -0.00014 -0.00371
O6 0.00012 0.00133 -0.00012
O7 -0.00108 0.00630 0.00299
O8 0.00010 0.00197 0.00241
O9 0.59302 0.01919 -0.12241
O10 -0.12901 -0.00533 -0.04844
O11 -0.00262 0.00451 -0.00531
O12 -0.00212 -0.00006 0.00131
O13 -0.07121 0.01137 0.07619
O14 0.00005 -0.00238 -0.00242
O15 -0.00304 -0.00121 0.00429
O16 0.00392 -0.00352 0.00359
O17 -0.00075 -0.00319 0.00190
O18 0.00204 -0.00371 -0.00271
Sn1 -0.00080 -0.00257 0.00032
Sn2 -0.00079 -0.00388 0.00091
Sn3 -0.02491 -0.05023 0.04653
Sn4 -0.00122 0.00536 -0.00036
Pb1 0.00012 -0.00068 0.00016
Pb2 -0.00363 0.00680 0.01152
Pb3 0.00451 0.01312 -0.00450
Pb4 -0.00728 -0.00730 -0.01496
Pb5 -0.00113 0.00160 -0.00244

O9 moved by 0.00431 0.01437 -0.00001; energy -94918.715926
B1 -0.00080 0.00013 0.00327
B2 0.00557 0.00132 -0.00179
B3 -0.00423 0.00148 0.00622
B4 -0.00591 0.00050 0.00316
B5 0.08012 0.06831 -0.02843
B6 0.00105 -0.00107 -0.00308
O1 0.00109 -0.00178 -0.00425
O2 -0.00111 0.00504 0.00316
O3 0.00128 0.00032 -0.00170
O4 0.00219 -0.00125 -0.00261
O5 -0.00030 0.00769 0.00008
O6 0.00102 0.00308 0.00291
O7 -0.00387 -0.00889 -0.00169
O8 0.00198 0.00020 -0.00297
O9 -0.18611 -0.08057 0.07707
O10 0.05484 -0.02676 0.02762
O11 -0.00073 0.00520 -0.00690
O12 -0.00288 -0.00036 -0.00122
O13 0.01139 -0.03027 -0.00844
O14 -0.00107 0.00366 0.00459
O15 -0.00267 -0.00017 -0.00101
O16 0.00351 -0.00458 -0.00071
O17 0.00570 0.00373 -0.00571
O18 -0.00057 0.00282 -0.00299
Sn1 0.00025 -0.00869 -0.00194
Sn2 -0.00078 -0.00298 0.00418
Sn3 0.03848 0.06672 -0.05868
Sn4 0.00261 -0.00845 0.00129
Pb1 0.00110 0.00219 0.00456
Pb2 -0.00160 -0.00549 -0.00713
Pb3 0.00024 0.00462 0.00034
Pb4 0.00060 0.00486 -0.00049
Pb5 -0.00038 -0.00057 0.00332

O9 moved by -0.00431 -0.01437 0.00001; energy -94918.715981
B1 -0.00042 -0.00179 -0.00270
B2 -0.00127 -0.00023 -0.00382
B3 -0.00013 0.00077 -0.00124
B4 0.00070 0.00096 -0.00357
B5 -0.08282 -0.06818 0.02108
B6 -0.00424 0.00168 0.00630
O1 0.00051 0.00098 0.00176
O2 -0.00060 -0.00288 0.00173
O3 0.00089 0.00003 0.00121
O4 -0.00141 0.00171 -0.00375
O5 0.00070 -0.00699 -0.00351
O6 0.00110 -0.00180 -0.00203
O7 0.00385 0.00951 -0.00232
O8 -0.00032 0.00247 0.00446
O9 0.18348 0.07462 -0.07123
O10 -0.05211 0.02899 -0.02635
O11 0.00430 -0.00596 0.00876
O12 0.00058 0.00092 0.00307
O13 -0.01093 0.03002 0.01343
O14 -0.00016 -0.00402 -0.00410
O15 -0.00193 -0.00019 0.00261
O16 0.00047 0.00264 0.00392
O17 -0.00244 -0.00465 0.00369
O18 0.00287 -0.00479 -0.00186
Sn1 -0.00072 0.00393 -0.00022
Sn2 0.00127 -0.00224 -0.00330
Sn3 -0.03729 -0.06817 0.05646
Sn4 -0.00219 0.00899 -0.00036
Pb1 0.00024 -0.00066 -0.00009
Pb2 0.00321 0.00484 0.01412
Pb3 -0.00051 0.00036 -0.00655
Pb4 -0.00365 -0.00141 -0.00275
Pb5 -0.00103 0.00055 -0.00284

O9 moved by 0.00275 0.00267 0.01450; energy -94918.715873
B1 -0.00081 -0.00393 -0.00653
B2 -0.00252 -0.00030 -0.00595
B3 0.00054 -0.00258 -0.00688
B4 -0.00190 0.00024 -0.00686
B5 0.01695 0.00982 0.07863
B6 0.00001 -0.00019 0.01170
O1 -0.00014 0.00247 0.00482
O2 -0.00283 -0.00326 0.00281
O3 0.00263 0.00164 0.00608
O4 -0.00184 -0.00080 0.00180
O5 0.00097 0.00276 -0.00853
O6 -0.00044 -0.00264 -0.00768
O7 -0.00644 0.00073 0.01336
O8 0.00029 0.00308 0.00673
O9 0.00659 0.02100 -0.14936
O10 0.06004 0.00455 -0.00369
O11 0.00485 -0.00750 0.01274
O12 0.00158 0.00108 0.00486
O13 -0.05568 0.00380 0.01893
O14 0.00216 0.00088 -0.00577
O15 -0.00179 -0.00080 0.00495
O16 0.00260 0.00124 0.00713
O17 -0.00076 -0.00268 0.00339
O18 0.00169 -0.00049 0.00184
Sn1 -0.00081 -0.00037 0.00578
Sn2 0.00161 -0.00172 -0.00538
Sn3 -0.02791 -0.02249 0.04133
Sn4 0.00006 0.00401 -0.00088
Pb1 0.00033 0.00129 -0.00395
Pb2 -0.00183 -0.01051 -0.00097
Pb3 0.00471 0.00759 0.00272
Pb4 -0.00095 -0.00543 -0.01078
Pb5 -0.00096 -0.00049 -0.00638

O9 moved by -0.00275 -0.00267 -0.01450; energy -94918.715844
B1 -0.00044 0.00225 0.00706
B2 0.00678 0.00139 0.00037
B3 -0.00493 0.00486 0.01189
B4 -0.00330 0.00122 0.00641
B5 -0.01667 -0.01093 -0.08643
B6 -0.00311 0.00083 -0.00847
O1 0.00173 -0.00324 -0.00727
O2 0.00109 0.00538 0.00203
O3 -0.00047 -0.00131 -0.00660
O4 0.00267 0.00124 -0.00817
O5 -0.00062 -0.00195 0.00513
O6 0.00258 0.00385 0.00851
O7 0.00672 -0.00005 -0.01778
O8 0.00136 -0.00041 -0.00521
O9 -0.00981 -0.02407 0.15216
O10 -0.05781 -0.00292 0.00529
O11 -0.00123 0.00670 -0.01080
O12 -0.00387 -0.00052 -0.00301
O13 0.05493 -0.00440 -0.01371
O14 -0.00342 -0.00126 0.00626
O15 -0.00279 0.00044 -0.00335
O16 0.00144 -0.00317 -0.00383
O17 0.00399 0.00173 -0.00538
O18 0.00061 -0.00148 -0.00667
Sn1 0.00031 -0.00441 -0.00794
Sn2 -0.00112 -0.00349 0.00623
Sn3 0.02776 0.02055 -0.04051
Sn4 0.00037 -0.00342 0.00180
Pb1 0.00102 0.00022 0.00841
Pb2 0.00342 0.00997 0.00787
Pb3 -0.00466 -0.00286 -0.00865
Pb4 -0.00206 0.00878 0.00752
Pb5 -0.00045 0.00048 0.00684

O10 moved by 0.01500 0.00003 0.00000; energy -94918.714405
B1 0.00008 -0.00185 -0.00173
B2 0.00138 0.00047 -0.00380
B3 0.00237 -0.00097 -0.00489
B4 -0.00080 0.00044 -0.00102
B5 0.16311 0.02899 0.12119
B6 -0.00329 -0.00079 0.00444
O1 0.00057 0.00085 0.00092
O2 -0.00115 -0.00103 0.00273
O3 0.00105 0.00143 0.00329
O4 -0.00323 0.00274 -0.00178
O5 0.00068 -0.00026 -0.00268
O6 0.00065 -0.00012 -0.00189
O7 0.00681 0.00288 0.00726
O8 0.00041 0.00203 0.00135
O9 0.13068 0.01607 0.03539
O10 -0.33597 0.00628 -0.21254
O11 0.00192 -0.00150 0.00299
O12 -0.00068 0.00048 0.00186
O13 -0.01400 0.00797 0.02438
O14 -0.00112 -0.00095 0.00048
O15 -0.00258 -0.00046 0.00243
O16 0.00243 -0.00149 0.00287
O17 0.00049 -0.00161 0.00012
O18 0.00595 -0.00927 -0.00425
Sn1 0.00036 0.00018 0.00149
Sn2 0.00048 -0.00233 -0.00064
Sn3 0.04054 -0.05806 0.03392
Sn4 -0.00020 0.00632 -0.00229
Pb1 0.00013 0.00033 -0.00013
Pb2 0.00829 -0.00399 0.00436
Pb3 -0.00157 0.00921 -0.00528
Pb4 -0.00284 -0.00145 -0.00690
Pb5 -0.00093 -0.00051 -0.00163

O10 moved by -0.01500 -0.00003 0.00000; energy -94918.714394
B1 -0.00131 0.00018 0.00225
B2 0.00288 0.00062 -0.00180
B3 -0.00689 0.00329 0.01002
B4 -0.00447 0.00102 0.00053
B5 -0.15804 -0.02639 -0.11573
B6 0.00017 0.00144 -0.00120
O1 0.00102 -0.00163 -0.00338
O2 -0.00062 0.00313 0.00213
O3 0.00113 -0.00110 -0.00387
O4 0.00411 -0.00231 -0.00455
O5 -0.00033 0.00108 -0.00078
O6 0.00148 0.00138 0.00271
O7 -0.00705 -0.00234 -0.01174
O8 0.00126 0.00064 0.00021
O9 -0.12739 -0.01816 -0.03140
O10 0.33357 -0.01219 0.20257
O11 0.00171 0.00070 -0.00104
O12 -0.00160 0.00009 0.00001
O13 0.01321 -0.00885 -0.01983
O14 -0.00014 0.00056 -0.00003
O15 -0.00200 0.00010 -0.00082
O16 0.00155 -0.00041 0.00038
O17 0.00277 0.00068 -0.00210
O18 -0.00370 0.00744 -0.00049
Sn1 -0.00087 -0.00499 -0.00364
Sn2 0.00001 -0.00288 0.00147
Sn3 -0.04638 0.05909 -0.03465
Sn4 0.00074 -0.00582 0.00326
Pb1 0.00123 0.00119 0.00458
Pb2 -0.00660 0.00312 0.00234
Pb3 0.00125 -0.00403 -0.00110
Pb4 -0.00020 0.00484 0.00363
Pb5 -0.00048 0.00050 0.00208

O10 moved by 0.00431 0.01437 -0.00001; energy -94918.715960
B1 0.00029 -0.00168 -0.00092
B2 0.00177 0.00102 -0.00356
B3 -0.00321 0.00006 0.00137
B4 -0.00691 0.00101 -0.00314
B5 0.08080 0.09890 0.07554
B6 -0.00247 -0.00319 0.00365
O1 0.00023 -0.00056 -0.00047
O2 -0.00060 0.00111 0.00257
O3 0.00194 0.00039 0.00171
O4 0.00281 -0.00272 -0.00049
O5 0.00085 0.00280 -0.00570
O6 0.00053 0.00404 -0.00272
O7 0.00377 -0.01225 -0.00130
O8 0.00179 0.00139 0.00302
O9 0.04337 -0.02627 0.01889
O10 -0.08644 -0.10729 -0.12868
O11 0.00167 -0.00094 0.00190
O12 -0.00087 0.00044 0.00156
O13 0.00041 -0.01401 0.03811
O14 0.00008 0.00580 0.00069
O15 -0.00251 -0.00029 0.00259
O16 0.00304 -0.00248 0.00190
O17 0.00438 0.00180 -0.00176
O18 -0.00511 0.01412 0.00390
Sn1 0.00017 -0.00696 0.00052
Sn2 0.00034 -0.00307 -0.00031
Sn3 -0.03865 0.04739 -0.00275
Sn4 0.00074 -0.01023 0.00137
Pb1 0.00099 0.00303 0.00042
Pb2 0.00315 0.00221 0.00039
Pb3 -0.00245 0.00979 0.00042
Pb4 -0.00328 -0.00333 -0.00670
Pb5 -0.00061 -0.00006 -0.00202

O10 moved by -0.00431 -0.01437 0.00001; energy -94918.715913
B1 -0.00152 0.00002 0.00147
B2 0.00251 0.00007 -0.00203
B3 -0.00116 0.00219 0.00360
B4 0.00170 0.00044 0.00272
B5 -0.08130 -0.10123 -0.07985
B6 -0.00061 0.00387 -0.00042
O1 0.00137 -0.00022 -0.00200
O2 -0.00117 0.00096 0.00229
O3 0.00023 -0.00004 -0.00220
O4 -0.00202 0.00317 -0.00587
O5 -0.00051 -0.00202 0.00229
O6 0.00159 -0.00286 0.00361
O7 -0.00371 0.01301 -0.00279
O8 -0.00013 0.00128 -0.00152
O9 -0.04242 0.02315 -0.01638
O10 0.08742 0.11185 0.12753
O11 0.00194 0.00017 -0.00002
O12 -0.00142 0.00012 0.00029
O13 -0.00090 0.01284 -0.03294
O14 -0.00128 -0.00622 -0.00027
O15 -0.00208 -0.00007 -0.00099
O16 0.00095 0.00059 0.00134
O17 -0.00113 -0.00275 -0.00023
O18 0.00741 -0.01613 -0.00877
Sn1 -0.00070 0.00222 -0.00272
Sn2 0.00014 -0.00214 0.00117
Sn3 0.03647 -0.05043 0.00354
Sn4 -0.00025 0.01084 -0.00045
Pb1 0.00035 -0.00151 0.00403
Pb2 -0.00144 -0.00311 0.00634
Pb3 0.00226 -0.00481 -0.00671
Pb4 0.00023 0.00671 0.00345
Pb5 -0.00080 0.00004 0.00248

O10 moved by 0.00275 0.00267 0.01450; energy -94918.713558
B1 0.00127 -0.00388 -0.00757
B2 0.00017 0.00024 -0.00705
B3 -0.00162 -0.00190 -0.00823
B4 -0.00632 -0.00041 -0.01073
B5 0.15652 0.06763 0.24527
B6 -0.00146 0.00034 0.01398
O1 -0.00068 0.00246 0.00673
O2 -0.00321 -0.00496 0.00347
O3 0.00288 0.00131 0.00701
O4 -0.00082 -0.00008 0.00378
O5 0.00083 0.00294 -0.01203
O6 -0.00207 -0.00036 -0.00719
O7 0.00786 -0.00650 0.00760
O8 0.00118 0.00383 0.00908
O9 0.07215 0.00959 -0.00721
O10 -0.27040 -0.09148 -0.40036
O11 0.00188 -0.00305 0.00609
O12 0.00039 0.00092 0.00443
O13 0.02219 0.03354 0.12049
O14 0.00237 0.00215 -0.00611
O15 -0.00278 -0.00184 0.00784
O16 0.00421 0.00116 0.00821
O17 0.00163 -0.00071 0.00272
O18 0.00026 0.00620 0.00864
Sn1 -0.00081 -0.00163 0.00600
Sn2 0.00067 -0.00375 -0.00427
Sn3 0.00999 -0.02014 0.03836
Sn4 0.00280 -0.00035 -0.00007
Pb1 0.00060 0.00204 -0.00639
Pb2 0.00085 -0.00048 0.01400
Pb3 0.00696 0.01791 -0.00938
Pb4 -0.00635 -0.01145 -0.01826
Pb5 -0.00113 0.00072 -0.00883

O10 moved by -0.00275 -0.00267 -0.01450; energy -94918.713673
B1 -0.00243 0.00219 0.00805
B2 0.00411 0.00087 0.00145
B3 -0.00274 0.00417 0.01320
B4 0.00109 0.00185 0.01015
B5 -0.13741 -0.06214 -0.23116
B6 -0.00169 0.00030 -0.01070
O1 0.00226 -0.00321 -0.00912
O2 0.00145 0.00702 0.00137
O3 -0.00071 -0.00097 -0.00751
O4 0.00164 0.00044 -0.01019
O5 -0.00044 -0.00216 0.00859
O6 0.00418 0.00165 0.00797
O7 -0.00820 0.00728 -0.01189
O8 0.00047 -0.00112 -0.00747
O9 -0.07048 -0.01218 0.00908
O10 0.25017 0.08601 0.37743
O11 0.00170 0.00231 -0.00424
O12 -0.00268 -0.00036 -0.00257
O13 -0.02179 -0.03309 -0.11127
O14 -0.00358 -0.00256 0.00654
O15 -0.00183 0.00145 -0.00613
O16 -0.00015 -0.00313 -0.00494
O17 0.00158 -0.00026 -0.00463
O18 0.00208 -0.00823 -0.01341
Sn1 0.00033 -0.00318 -0.00808
Sn2 -0.00019 -0.00152 0.00510
Sn3 -0.01191 0.01733 -0.03724
Sn4 -0.00229 0.00107 0.00094
Pb1 0.00073 -0.00057 0.01079
Pb2 0.00098 -0.00052 -0.00741
Pb3 -0.00710 -0.01271 0.00332
Pb4 0.00318 0.01464 0.01476
Pb5 -0.00030 -0.00069 0.00920

O11 moved by 0.01500 0.00003 0.00000; energy -94918.712749
B1 0.00056 0.00024 -0.00077
B2 0.34285 -0.01210 -0.03339
B3 -0.00310 0.00168 0.00416
B4 -0.00345 0.00116 0.00294
B5 -0.00343 -0.00079 -0.00033
B6 -0.00301 0.00005 0.00493
O1 0.00017 0.00057 0.00053
O2 0.07920 -0.01190 -0.06542
O3 -0.00013 0.00364 -0.00076
O4 0.00124 0.00211 -0.00535
O5 0.00154 0.00137 -0.00526
O6 -0.00192 0.00223 -0.00174
O7 0.00042 -0.00091 -0.00345
O8 0.00101 -0.00332 -0.00342
O9 0.00494 -0.00532 0.00431
O10 0.00128 0.00070 0.00069
O11 -0.56435 -0.00823 0.07675
O12 0.11934 0.00060 0.06079
O13 0.00046 0.00131 0.00047
O14 0.00017 -0.00080 -0.00255
O15 -0.00397 0.00034 0.00218
O16 0.00344 -0.00193 0.00287
O17 0.00301 -0.00121 -0.00205
O18 0.00015 -0.00104 -0.00416
Sn1 0.00302 0.00941 0.01244
Sn2 0.02122 0.03467 -0.04603
Sn3 -0.00001 0.00045 0.00030
Sn4 0.00025 0.00070 0.00224
Pb1 -0.00010 -0.00301 0.00347
Pb2 0.00120 -0.00177 0.00558
Pb3 -0.00152 -0.00434 -0.00060
Pb4 -0.00210 0.00153 -0.00339
Pb5 0.00161 -0.00609 -0.00601

O11 moved by -0.01500 -0.00003 0.00000; energy -94918.712916
B1 -0.00186 -0.00191 0.00128
B2 -0.29601 0.01194 0.02386
B3 -0.00130 0.00059 0.00083
B4 -0.00172 0.00031 -0.00339
B5 0.00078 -0.00019 -0.00727
B6 -0.00013 0.00059 -0.00166
O1 0.00144 -0.00134 -0.00297
O2 -0.07950 0.01372 0.06837
O3 0.00230 -0.00327 0.00027
O4 -0.00042 -0.00166 -0.00101
O5 -0.00116 -0.00057 0.00181
O6 0.00402 -0.00097 0.00258
O7 -0.00034 0.00159 -0.00062
O8 0.00069 0.00604 0.00497
O9 -0.00390 0.00256 -0.00173
O10 0.00107 0.00105 0.00049
O11 0.52361 0.01015 -0.07339
O12 -0.11964 -0.00007 -0.05714
O13 -0.00070 -0.00183 0.00507
O14 -0.00139 0.00044 0.00299
O15 -0.00063 -0.00079 -0.00056
O16 0.00055 0.00008 0.00034
O17 0.00023 0.00026 0.00007
O18 0.00213 -0.00093 -0.00066
Sn1 -0.00340 -0.01409 -0.01446
Sn2 -0.02241 -0.04117 0.04953
Sn3 -0.00138 -0.00346 0.00084
Sn4 0.00021 -0.00011 -0.00133
Pb1 0.00144 0.00451 0.00099
Pb2 0.00034 0.00118 0.00139
Pb3 0.00102 0.00957 -0.00591
Pb4 -0.00096 0.00177 -0.00001
Pb5 -0.00294 0.00600 0.00644

O11 moved by 0.00431 0.01437 -0.00001; energy -94918.716043
B1 0.00331 -0.00466 -0.00548
B2 0.07768 0.06802 -0.02162
B3 -0.00356 0.00238 0.00664
B4 -0.00179 0.00157 0.00273
B5 0.00218 0.00056 -0.00358
B6 -0.00312 0.00085 0.00459
O1 -0.00129 0.00245 0.00390
O2 0.01606 -0.02656 -0.00992
O3 -0.00032 0.00346 -0.00244
O4 0.00200 0.00328 -0.00722
O5 0.00032 -0.00052 -0.00388
O6 0.00116 -0.00074 0.00024
O7 0.00087 -0.00144 -0.00581
O8 -0.00404 -0.00686 0.00377
O9 -0.00293 0.00452 -0.00532
O10 0.00014 0.00057 -0.00180
O11 -0.16173 -0.07176 0.06747
O12 0.04080 -0.02760 0.02842
O13 0.00038 0.00254 0.00437
O14 -0.00021 -0.00094 -0.00202
O15 -0.00167 0.00929 0.00391
O16 0.00028 0.00303 0.00380
O17 0.00257 -0.00154 -0.00250
O18 0.00037 -0.00077 -0.00402
Sn1 0.00248 0.00058 0.00006
Sn2 0.03246 0.05320 -0.05957
Sn3 -0.00181 -0.00273 0.00478
Sn4 -0.00003 0.00028 0.00277
Pb1 -0.00012 -0.00636 0.00469
Pb2 0.00131 -0.00030 0.00751
Pb3 0.00244 0.00373 -0.00363
Pb4 -0.00186 -0.00532 -0.00356
Pb5 -0.00233 -0.00222 -0.00730

O11 moved by -0.00431 -0.01437 0.00001; energy -94918.716024
B1 -0.00444 0.00299 0.00600
B2 -0.07328 -0.06804 0.01569
B3 -0.00082 -0.00012 -0.00166
B4 -0.00344 -0.00013 -0.00316
B5 -0.00480 -0.00152 -0.00404
B6 -0.00001 -0.00020 -0.00136
O1 0.00286 -0.00322 -0.00634
O2 -0.01845 0.02832 0.01517
O3 0.00249 -0.00314 0.00196
O4 -0.00120 -0.00288 0.00091
O5 0.00004 0.00133 0.00047
O6 0.00098 0.00199 0.00060
O7 -0.00080 0.00215 0.00177
O8 0.00576 0.00960 -0.00230
O9 0.00392 -0.00719 0.00781
O10 0.00219 0.00116 0.00297
O11 0.16799 0.07326 -0.06800
O12 -0.04371 0.02782 -0.02673
O13 -0.00074 -0.00321 0.00111
O14 -0.00101 0.00059 0.00250
O15 -0.00294 -0.00948 -0.00220
O16 0.00372 -0.00498 -0.00059
O17 0.00067 0.00060 0.00054
O18 0.00192 -0.00119 -0.00083
Sn1 -0.00299 -0.00551 -0.00230
Sn2 -0.03356 -0.05909 0.06311
Sn3 0.00040 -0.00031 -0.00364
Sn4 0.00050 0.00030 -0.00188
Pb1 0.00148 0.00791 -0.00029
Pb2 0.00022 -0.00025 -0.00057
Pb3 -0.00258 0.00153 -0.00267
Pb4 -0.00123 0.00861 0.00025
Pb5 0.00088 0.00228 0.00772

O11 moved by 0.00275 0.00267 0.01450; energy -94918.715577
B1 0.00242 0.00079 0.00798
B2 0.04181 0.00859 0.08180
B3 -0.00122 -0.00067 -0.00473
B4 -0.00123 0.00054 -0.01159
B5 -0.00674 -0.00200 -0.00460
B6 -0.00192 -0.00022 -0.00603
O1 0.00232 -0.00175 -0.00668
O2 -0.04988 0.00447 0.01015
O3 0.00243 -0.00010 0.00451
O4 -0.00062 -0.00230 0.00222
O5 0.00053 0.00103 0.00232
O6 0.00221 0.00222 0.00537
O7 -0.00109 0.00286 0.00441
O8 -0.00267 0.00256 0.01846
O9 0.00643 -0.01043 0.01278
O10 0.00293 0.00118 0.00488
O11 -0.02462 0.03185 -0.18616
O12 0.06569 0.00060 0.00514
O13 -0.00417 -0.00586 0.00007
O14 -0.00101 0.00156 0.00649
O15 -0.00154 0.00446 -0.00520
O16 0.00042 -0.00399 -0.00833
O17 -0.00268 -0.00175 0.00482
O18 0.00341 -0.00040 0.00437
Sn1 0.00095 -0.00980 -0.00663
Sn2 -0.03526 -0.03248 0.06260
Sn3 0.00106 0.00095 -0.00648
Sn4 0.00041 0.00121 -0.00535
Pb1 0.00126 0.00582 -0.00148
Pb2 0.00038 -0.00083 -0.00405
Pb3 0.00458 0.00802 0.01439
Pb4 -0.00244 0.00287 0.00733
Pb5 -0.00216 -0.00899 -0.00279

O11 moved by -0.00275 -0.00267 -0.01450; energy -94918.715539
B1 -0.00366 -0.00247 -0.00745
B2 -0.03971 -0.00747 -0.08806
B3 -0.00317 0.00294 0.00973
B4 -0.00396 0.00095 0.01108
B5 0.00419 0.00104 -0.00308
B6 -0.00116 0.00086 0.00927
O1 -0.00072 0.00098 0.00424
O2 0.04827 -0.00231 -0.00485
O3 -0.00026 0.00044 -0.00500
O4 0.00143 0.00273 -0.00856
O5 -0.00019 -0.00024 -0.00571
O6 -0.00008 -0.00100 -0.00461
O7 0.00117 -0.00216 -0.00848
O8 0.00415 0.00016 -0.01655
O9 -0.00553 0.00784 -0.01039
O10 -0.00061 0.00056 -0.00371
O11 0.03256 -0.03181 0.18770
O12 -0.06747 0.00000 -0.00355
O13 0.00385 0.00525 0.00552
O14 -0.00022 -0.00191 -0.00603
O15 -0.00304 -0.00484 0.00681
O16 0.00358 0.00210 0.01161
O17 0.00588 0.00079 -0.00677
O18 -0.00111 -0.00156 -0.00917
Sn1 -0.00150 0.00492 0.00434
Sn2 0.03364 0.02558 -0.06027
Sn3 -0.00249 -0.00401 0.00766
Sn4 0.00005 -0.00062 0.00624
Pb1 0.00010 -0.00429 0.00590
Pb2 0.00115 0.00027 0.01100
Pb3 -0.00520 -0.00215 -0.02144
Pb4 -0.00063 0.00044 -0.01068
Pb5 0.00071 0.00897 0.00327

O12 moved by 0.01500 0.00003 0.00000; energy -94918.714363
B1 -0.00297 -0.00042 0.00387
B2 0.15041 0.01356 0.12287
B3 -0.00234 0.00024 -0.00087
B4 0.00087 0.00032 -0.00718
B5 -0.00257 -0.00105 -0.00493
B6 -0.00129 0.00021 -0.00179
O1 0.00152 -0.00290 -0.00328
O2 -0.01663 0.00525 0.01787
O3 0.00485 -0.00469 0.00173
O4 0.00039 -0.00114 -0.00138
O5 -0.00015 0.00033 0.00037
O6 0.00172 0.00101 0.00241
O7 -0.00028 0.00153 0.00035
O8 0.00613 0.00469 0.00767
O9 0.00144 -0.00342 0.00425
O10 0.00162 0.00103 0.00206
O11 0.12031 0.00783 0.04474
O12 -0.33870 0.03771 -0.22745
O13 -0.00182 -0.00328 0.00217
O14 -0.00090 0.00063 0.00304
O15 -0.00105 -0.00117 -0.00191
O16 0.00223 -0.00052 -0.00214
O17 -0.00054 0.00020 0.00110
O18 0.00234 -0.00043 0.00160
Sn1 -0.00061 -0.00654 -0.00614
Sn2 0.07741 -0.06857 0.04565
Sn3 -0.00032 -0.00111 -0.00177
Sn4 0.00001 0.00050 -0.00203
Pb1 0.00005 0.00478 0.00052
Pb2 0.00069 -0.00037 0.00047
Pb3 -0.00256 0.01085 -0.00755
Pb4 -0.00097 0.00383 0.00167
Pb5 0.00171 0.00112 0.00400

O12 moved by -0.01500 -0.00003 0.00000; energy -94918.714404
B1 0.00175 -0.00129 -0.00331
B2 -0.15105 -0.01384 -0.14058
B3 -0.00201 0.00201 0.00589
B4 -0.00599 0.00115 0.00649
B5 -0.00002 0.00010 -0.00273
B6 -0.00181 0.00044 0.00500
O1 0.00008 0.00212 0.00084
O2 0.01518 -0.00285 -0.01174
O3 -0.00257 0.00482 -0.00229
O4 0.00040 0.00155 -0.00495
O5 0.00049 0.00047 -0.00374
O6 0.00045 0.00023 -0.00155
O7 0.00036 -0.00083 -0.00443
O8 -0.00418 -0.00182 -0.00567
O9 -0.00050 0.00078 -0.00179
O10 0.00070 0.00072 -0.00089
O11 -0.11864 -0.00870 -0.04475
O12 0.33518 -0.03148 0.23882
O13 0.00151 0.00266 0.00338
O14 -0.00033 -0.00098 -0.00254
O15 -0.00353 0.00083 0.00355
O16 0.00174 -0.00139 0.00537
O17 0.00368 -0.00114 -0.00302
O18 -0.00002 -0.00151 -0.00633
Sn1 0.00008 0.00159 0.00387
Sn2 -0.06953 0.05885 -0.04197
Sn3 -0.00109 -0.00194 0.00294
Sn4 0.00045 0.00009 0.00290
Pb1 0.00122 -0.00319 0.00385
Pb2 0.00084 -0.00019 0.00647
Pb3 0.00248 -0.00574 0.00140
Pb4 -0.00210 -0.00048 -0.00499
Pb5 -0.00320 -0.00103 -0.00350

O12 moved by 0.00431 0.01437 -0.00001; energy -94918.716249
B1 -0.00022 -0.00260 -0.00133
B2 0.06281 0.08335 0.06494
B3 -0.00527 0.00207 -0.00139
B4 -0.00141 0.00026 -0.00036
B5 -0.00196 -0.00044 -0.00450
B6 -0.00123 0.00022 -0.00026
O1 0.00129 0.00334 -0.00153
O2 -0.00389 -0.01841 0.02346
O3 -0.00585 0.01654 0.00557
O4 0.00287 0.00280 -0.00313
O5 -0.00008 0.00067 -0.00029
O6 0.00176 0.00094 0.00154
O7 0.00014 0.00054 0.00112
O8 0.00547 -0.00967 0.00139
O9 0.00109 -0.00268 0.00299
O10 0.00148 0.00102 0.00160
O11 0.03661 -0.02565 0.01915
O12 -0.06463 -0.07326 -0.10375
O13 -0.00071 -0.00145 0.00265
O14 -0.00100 -0.00023 0.00173
O15 -0.00290 0.00182 -0.00212
O16 0.00335 0.00451 -0.00320
O17 0.00204 -0.00302 0.00046
O18 0.00033 -0.00162 0.00039
Sn1 -0.00081 -0.00713 -0.00509
Sn2 -0.03323 0.03415 -0.00292
Sn3 -0.00053 -0.00157 -0.00087
Sn4 0.00018 0.00191 -0.00152
Pb1 0.00279 -0.00760 0.00508
Pb2 0.00106 -0.00044 0.00132
Pb3 -0.00261 0.00931 -0.00169
Pb4 -0.00098 -0.00324 0.00077
Pb5 0.00405 -0.00446 -0.00022

O12 moved by -0.00431 -0.01437 0.00001; energy -94918.716268
B1 -0.00101 0.00094 0.00188
B2 -0.05835 -0.08040 -0.07074
B3 0.00090 0.00019 0.00631
B4 -0.00380 0.00120 -0.00010
B5 -0.00064 -0.00052 -0.00317
B6 -0.00188 0.00043 0.00344
O1 0.00029 -0.00413 -0.00093
O2 0.00225 0.02098 -0.01787
O3 0.00797 -0.01604 -0.00600
O4 -0.00207 -0.00237 -0.00316
O5 0.00044 0.00012 -0.00307
O6 0.00040 0.00030 -0.00066
O7 -0.00008 0.00017 -0.00511
O8 -0.00373 0.01233 0.00020
O9 -0.00012 -0.00001 -0.00047
O10 0.00085 0.00072 -0.00040
O11 -0.03267 0.02522 -0.01725
O12 0.06204 0.07026 0.10466
O13 0.00039 0.00084 0.00290
O14 -0.00024 -0.00012 -0.00121
O15 -0.00169 -0.00217 0.00372
O16 0.00070 -0.00632 0.00632
O17 0.00120 0.00205 -0.00242
O18 0.00195 -0.00036 -0.00519
Sn1 0.00030 0.00219 0.00283
Sn2 0.03338 -0.03889 0.00393
Sn3 -0.00088 -0.00148 0.00199
Sn4 0.00028 -0.00132 0.00238
Pb1 -0.00146 0.00911 -0.00067
Pb2 0.00047 -0.00011 0.00557
Pb3 0.00242 -0.00400 -0.00459
Pb4 -0.00209 0.00650 -0.00404
Pb5 -0.00551 0.00468 0.00092

O12 moved by 0.00275 0.00267 0.01450; energy -94918.713237
B1 -0.00018 0.00307 0.01141
B2 0.14640 0.04519 0.27918
B3 -0.00401 -0.00027 -0.00890
B4 -0.00071 -0.00008 -0.00976
B5 -0.00287 -0.00127 -0.00839
B6 0.00009 0.00049 -0.00855
O1 0.00513 -0.00123 -0.01006
O2 0.00934 0.02423 0.11752
O3 -0.00102 0.01103 0.01050
O4 0.00150 -0.00060 0.00243
O5 -0.00174 -0.00041 0.00560
O6 0.00586 0.00170 0.00730
O7 -0.00097 0.00369 0.00726
O8 0.00722 -0.00181 0.00968
O9 0.00037 -0.00391 0.00633
O10 0.00217 0.00129 0.00422
O11 0.08016 0.00674 0.00188
O12 -0.27030 -0.04496 -0.44176
O13 -0.00366 -0.00631 0.00290
O14 -0.00213 0.00148 0.00846
O15 -0.00220 0.00121 -0.00896
O16 -0.00008 -0.00537 -0.00683
O17 -0.00104 -0.00239 0.00488
O18 0.00260 -0.00107 0.00516
Sn1 -0.00216 -0.02103 -0.01773
Sn2 0.02528 -0.02693 0.04452
Sn3 -0.00036 -0.00246 -0.00518
Sn4 0.00038 0.00175 -0.00715
Pb1 0.00146 0.00184 0.00209
Pb2 0.00032 0.00105 -0.00560
Pb3 0.00427 0.01884 -0.01012
Pb4 -0.00201 0.00224 0.00670
Pb5 0.00291 -0.00576 0.01098

O12 moved by -0.00275 -0.00267 -0.01450; energy -94918.713034
B1 -0.00101 -0.00475 -0.01091
B2 -0.16549 -0.04727 -0.31448
B3 -0.00037 0.00257 0.01399
B4 -0.00452 0.00153 0.00939
B5 0.00028 0.00029 0.00078
B6 -0.00324 0.00015 0.01188
O1 -0.00353 0.00049 0.00764
O2 -0.01139 -0.02258 -0.11621
O3 0.00310 -0.01051 -0.01101
O4 -0.00069 0.00106 -0.00883
O5 0.00214 0.00121 -0.00910
O6 -0.00381 -0.00046 -0.00653
O7 0.00106 -0.00304 -0.01139
O8 -0.00517 0.00442 -0.00806
O9 0.00062 0.00124 -0.00385
O10 0.00015 0.00045 -0.00306
O11 -0.07768 -0.00745 0.00036
O12 0.29181 0.04884 0.47602
O13 0.00338 0.00577 0.00267
O14 0.00092 -0.00186 -0.00806
O15 -0.00241 -0.00159 0.01060
O16 0.00407 0.00338 0.01017
O17 0.00430 0.00148 -0.00684
O18 -0.00032 -0.00090 -0.01001
Sn1 0.00169 0.01643 0.01571
Sn2 -0.02398 0.02136 -0.04378
Sn3 -0.00105 -0.00055 0.00638
Sn4 0.00010 -0.00115 0.00809
Pb1 -0.00012 -0.00043 0.00241
Pb2 0.00122 -0.00164 0.01263
Pb3 -0.00450 -0.01379 0.00375
Pb4 -0.00109 0.00110 -0.01015
Pb5 -0.00445 0.00616 -0.01020

O13 moved by 0.01500 0.00003 0.00000; energy -94918.715487
B1 0.00013 -0.00139 0.00217
B2 0.00211 0.00266 0.00316
B3 -0.00322 0.00197 0.00433
B4 -0.00307 0.00083 0.00055
B5 0.10900 -0.01323 -0.11175
B6 -0.00160 0.00020 -0.00280
O1 0.00133 -0.00104 -0.00213
O2 0.00959 0.00712 -0.00295
O3 0.00100 -0.00040 -0.00157
O4 0.00113 0.00016 -0.00363
O5 -0.00006 0.00040 0.00155
O6 0.00097 0.00242 0.00416
O7 0.00092 -0.00075 -0.00587
O8 0.00109 0.00151 -0.00017
O9 0.07149 -0.01112 -0.06839
O10 -0.01226 0.00574 0.02546
O11 0.00239 0.00001 -0.00336
O12 -0.00280 0.00020 -0.00238
O13 -0.18934 -0.01278 0.14097
O14 -0.00143 -0.00007 0.00296
O15 -0.00300 -0.00322 -0.00177
O16 0.00675 -0.00003 0.00349
O17 0.00233 0.00033 -0.00195
O18 0.00091 -0.00039 -0.00259
Sn1 -0.00008 -0.00567 -0.00470
Sn2 0.00013 -0.00425 0.00432
Sn3 -0.01177 -0.00771 0.00645
Sn4 0.00040 -0.00170 0.00043
Pb1 0.00079 0.00078 0.00307
Pb2 0.00246 0.00158 0.00367
Pb3 0.00022 0.01462 -0.00539
Pb4 0.01426 0.02252 0.01300
Pb5 -0.00076 0.00068 0.00165

O13 moved by -0.01500 -0.00003 0.00000; energy -94918.715484
B1 -0.00134 -0.00032 -0.00173
B2 0.00215 -0.00159 -0.00881
B3 -0.00117 0.00029 0.00063
B4 -0.00215 0.00063 -0.00102
B5 -0.11288 0.01136 0.10002
B6 -0.00154 0.00044 0.00611
O1 0.00023 0.00031 -0.00027
O2 -0.01151 -0.00512 0.00786
O3 0.00118 0.00075 0.00109
O4 -0.00032 0.00027 -0.00269
O5 0.00043 0.00040 -0.00502
O6 0.00117 -0.00121 -0.00338
O7 -0.00082 0.00142 0.00178
O8 0.00056 0.00114 0.00172
O9 -0.06956 0.00814 0.06916
O10 0.01493 -0.00378 -0.02356
O11 0.00122 -0.00081 0.00533
O12 0.00054 0.00036 0.00427
O13 0.19054 0.01389 -0.13108
O14 0.00022 -0.00029 -0.00253
O15 -0.00155 0.00286 0.00356
O16 -0.00277 -0.00187 -0.00005
O17 0.00091 -0.00128 -0.00001
O18 0.00137 -0.00156 -0.00221
Sn1 -0.00042 0.00092 0.00258
Sn2 0.00037 -0.00092 -0.00353
Sn3 0.01020 0.00473 -0.00530
Sn4 0.00007 0.00229 0.00048
Pb1 0.00055 0.00073 0.00134
Pb2 -0.00087 -0.00222 0.00325
Pb3 -0.00123 -0.01025 -0.00068
Pb4 -0.01783 -0.01904 -0.01605
Pb5 -0.00066 -0.00069 -0.00126

O13 moved by 0.00431 0.01437 -0.00001; energy -94918.715949
B1 0.00280 -0.00153 0.00292
B2 0.00009 0.00332 0.01007
B3 -0.00233 0.00038 -0.00075
B4 -0.00238 0.00066 -0.00382
B5 0.01656 0.08206 0.01394
B6 -0.00103 -0.00002 0.00064
O1 0.00191 -0.00104 0.00123
O2 0.01167 0.02088 -0.00692
O3 0.00211 -0.00019 0.00177
O4 0.00021 -0.00025 -0.00075
O5 0.00097 0.00366 -0.00149
O6 -0.00208 0.00661 0.00040
O7 0.00032 0.00093 -0.00028
O8 0.00092 0.00374 0.00337
O9 0.00941 -0.03101 -0.00717
O10 0.00538 -0.01327 0.04208
O11 0.00345 0.00217 -0.00653
O12 -0.00446 -0.00003 -0.00539
O13 -0.06640 -0.11390 -0.08831
O14 -0.00049 -0.00007 0.00125
O15 -0.00697 -0.00722 0.00202
O16 0.00324 -0.01205 -0.00333
O17 0.00070 -0.00124 0.00092
O18 0.00181 -0.00095 0.00000
Sn1 -0.00172 -0.01458 -0.00215
Sn2 0.00026 -0.00819 0.00627
Sn3 -0.00531 0.00049 0.00102
Sn4 0.00030 0.00097 -0.00117
Pb1 0.00041 0.00029 -0.00147
Pb2 0.00213 -0.00280 0.00002
Pb3 0.00730 0.01498 0.00590
Pb4 0.02268 0.06431 0.03746
Pb5 -0.00145 0.00290 -0.00173

O13 moved by -0.00431 -0.01437 0.00001; energy -94918.715965
B1 -0.00396 -0.00015 -0.00238
B2 0.00421 -0.00227 -0.01575
B3 -0.00204 0.00185 0.00561
B4 -0.00283 0.00079 0.00326
B5 -0.02033 -0.08246 -0.01863
B6 -0.00210 0.00065 0.00273
O1 -0.00030 0.00027 -0.00358
O2 -0.01357 -0.01905 0.01185
O3 0.00008 0.00054 -0.00217
O4 0.00058 0.00066 -0.00551
O5 -0.00059 -0.00284 -0.00202
O6 0.00415 -0.00532 0.00036
O7 -0.00026 -0.00021 -0.00366
O8 0.00073 -0.00102 -0.00175
O9 -0.00931 0.02819 0.01026
O10 -0.00292 0.01566 -0.04050
O11 0.00011 -0.00290 0.00842
O12 0.00218 0.00061 0.00729
O13 0.06818 0.11139 0.08670
O14 -0.00071 -0.00028 -0.00085
O15 0.00227 0.00674 -0.00028
O16 0.00081 0.01010 0.00652
O17 0.00251 0.00026 -0.00284
O18 0.00048 -0.00099 -0.00474
Sn1 0.00120 0.00985 0.00012
Sn2 0.00023 0.00292 -0.00550
Sn3 0.00389 -0.00328 -0.00011
Sn4 0.00018 -0.00034 0.00205
Pb1 0.00093 0.00123 0.00581
Pb2 -0.00056 0.00208 0.00685
Pb3 -0.00861 -0.01096 -0.01180
Pb4 -0.02467 -0.05883 -0.03781
Pb5 0.00003 -0.00290 0.00207

O13 moved by 0.00275 0.00267 0.01450; energy -94918.713181
B1 0.00704 -0.00422 -0.00646
B2 0.00053 0.00293 0.00014
B3 -0.00137 -0.00195 -0.00984
B4 -0.00317 -0.00012 -0.01187
B5 -0.07609 0.05818 0.30521
B6 -0.00155 0.00023 0.00924
O1 -0.00101 0.00243 0.00854
O2 0.00201 -0.00108 -0.00215
O3 0.00374 0.00102 0.00795
O4 -0.00093 -0.00133 0.00475
O5 0.00205 0.00470 -0.00879
O6 -0.00161 0.00252 -0.00577
O7 -0.00029 0.00231 0.00812
O8 0.00047 0.00508 0.00995
O9 -0.05876 0.00194 0.01884
O10 0.02126 0.02792 0.11605
O11 -0.00002 0.00246 -0.00379
O12 -0.00259 0.00025 -0.00053
O13 0.08631 -0.15015 -0.50146
O14 0.00177 0.00144 -0.00326
O15 -0.00424 -0.00237 0.01326
O16 0.00532 -0.00639 0.00620
O17 -0.00095 -0.00324 0.00561
O18 0.00231 0.00105 0.00648
Sn1 -0.00035 -0.00619 0.00580
Sn2 -0.00002 -0.00734 0.00060
Sn3 -0.01093 0.01527 -0.01470
Sn4 0.00143 0.00401 -0.00343
Pb1 0.00028 0.00007 -0.00843
Pb2 0.00552 -0.01471 -0.00728
Pb3 0.00551 0.00688 0.02309
Pb4 0.02063 0.05427 0.04882
Pb5 -0.00229 0.00410 -0.01089

O13 moved by -0.00275 -0.00267 -0.01450; energy -94918.712976
B1 -0.00812 0.00254 0.00702
B2 0.00367 -0.00177 -0.00548
B3 -0.00300 0.00421 0.01480
B4 -0.00202 0.00158 0.01141
B5 0.08883 -0.06479 -0.34290
B6 -0.00156 0.00042 -0.00613
O1 0.00258 -0.00322 -0.01095
O2 -0.00354 0.00339 0.00677
O3 -0.00156 -0.00067 -0.00842
O4 0.00173 0.00175 -0.01109
O5 -0.00168 -0.00387 0.00546
O6 0.00374 -0.00124 0.00669
O7 0.00033 -0.00156 -0.01212
O8 0.00118 -0.00239 -0.00842
O9 0.05977 -0.00465 -0.01559
O10 -0.01938 -0.02712 -0.11847
O11 0.00366 -0.00321 0.00556
O12 0.00025 0.00029 0.00225
O13 -0.10359 0.15202 0.53593
O14 -0.00301 -0.00181 0.00380
O15 -0.00036 0.00205 -0.01136
O16 -0.00123 0.00438 -0.00291
O17 0.00417 0.00227 -0.00756
O18 0.00000 -0.00305 -0.01132
Sn1 -0.00016 0.00128 -0.00803
Sn2 0.00052 0.00200 0.00028
Sn3 0.00974 -0.01830 0.01565
Sn4 -0.00097 -0.00343 0.00429
Pb1 0.00106 0.00142 0.01284
Pb2 -0.00410 0.01429 0.01424
Pb3 -0.00579 -0.00183 -0.02902
Pb4 -0.02201 -0.04696 -0.04852
Pb5 0.00085 -0.00404 0.01130

O14 moved by 0.01500 0.00003 0.00000; energy -94918.715540
B1 -0.00054 -0.00044 0.00107
B2 0.00120 0.00097 -0.00068
B3 -0.00306 0.00397 0.00835
B4 -0.00591 -0.00103 0.00104
B5 -0.00126 -0.00117 -0.00767
B6 0.10335 0.00737 -0.08910
O1 0.00111 -0.00007 -0.00187
O2 -0.00010 -0.00016 -0.00122
O3 -0.00028 -0.00009 -0.00343
O4 0.00090 -0.00002 -0.00608
O5 0.06586 -0.00241 -0.06887
O6 -0.01255 -0.00035 0.02227
O7 0.01065 0.01053 -0.00697
O8 0.00162 0.00184 0.00060
O9 -0.00017 -0.00159 0.00432
O10 0.00066 0.00176 0.00363
O11 0.00258 -0.00020 0.00035
O12 -0.00143 -0.00004 -0.00055
O13 -0.00098 0.00007 0.00536
O14 -0.18216 -0.03618 0.12005
O15 -0.00210 0.00049 -0.00032
O16 0.00186 -0.00075 0.00113
O17 0.00139 -0.00622 -0.00549
O18 0.00725 0.00037 0.00211
Sn1 -0.00891 -0.00832 0.00479
Sn2 0.00027 -0.00266 0.00134
Sn3 -0.00039 -0.00474 -0.00211
Sn4 0.02132 0.02888 0.01521
Pb1 0.00064 -0.00160 0.00474
Pb2 0.00059 0.00644 0.00030
Pb3 0.00092 0.00466 -0.00329
Pb4 -0.00179 0.00014 -0.00124
Pb5 -0.00055 0.00054 0.00217

O14 moved by -0.01500 -0.00003 0.00000; energy -94918.715565
B1 -0.00066 -0.00123 -0.00053
B2 0.00307 0.00013 -0.00489
B3 -0.00132 -0.00167 -0.00331
B4 0.00069 0.00247 -0.00148
B5 -0.00134 0.00020 -0.00003
B6 -0.10549 -0.00650 0.09614
O1 0.00048 -0.00069 -0.00058
O2 -0.00169 0.00225 0.00609
O3 0.00242 0.00044 0.00289
O4 -0.00011 0.00049 -0.00034
O5 -0.06654 0.00341 0.06722
O6 0.01437 0.00150 -0.02221
O7 -0.01042 -0.00967 0.00286
O8 0.00004 0.00083 0.00088
O9 0.00114 -0.00106 -0.00180
O10 0.00165 0.00001 -0.00239
O11 0.00102 -0.00057 0.00152
O12 -0.00087 0.00059 0.00238
O13 0.00067 -0.00065 0.00023
O14 0.17971 0.03488 -0.12377
O15 -0.00249 -0.00085 0.00193
O16 0.00214 -0.00118 0.00209
O17 0.00186 0.00520 0.00330
O18 -0.00496 -0.00243 -0.00709
Sn1 0.00858 0.00350 -0.00693
Sn2 0.00021 -0.00255 -0.00047
Sn3 -0.00101 0.00165 0.00325
Sn4 -0.02016 -0.02819 -0.01441
Pb1 0.00070 0.00306 -0.00026
Pb2 0.00158 -0.00651 0.00649
Pb3 -0.00114 0.00055 -0.00297
Pb4 -0.00129 0.00315 -0.00211
Pb5 -0.00087 -0.00056 -0.00170

O14 moved by 0.00431 0.01437 -0.00001; energy -94918.715784
B1 0.00119 -0.00163 -0.00252
B2 0.00213 0.00010 -0.00491
B3 -0.00348 0.00357 0.01427
B4 0.00109 0.00017 -0.00207
B5 -0.00231 -0.00049 -0.00732
B6 0.03715 0.08097 -0.03122
O1 0.00070 0.00342 0.00239
O2 -0.00100 0.00165 0.00321
O3 -0.00247 -0.00021 -0.00643
O4 0.00126 0.00400 -0.01029
O5 0.01033 -0.02505 -0.01268
O6 -0.00125 -0.02331 0.01524
O7 0.01126 0.02045 -0.01027
O8 -0.00040 0.00211 0.00306
O9 0.00238 0.00179 0.00224
O10 0.00032 0.00737 0.00282
O11 0.00145 -0.00091 0.00267
O12 -0.00047 -0.00010 0.00202
O13 -0.00030 -0.00011 0.00513
O14 -0.08702 -0.12990 -0.02668
O15 -0.00309 -0.00083 0.00242
O16 0.00251 -0.00090 0.00394
O17 -0.00495 -0.00831 0.00105
O18 0.00495 -0.01398 -0.00519
Sn1 -0.00280 -0.00422 -0.00094
Sn2 0.00022 -0.00267 -0.00186
Sn3 -0.00204 -0.01411 0.00019
Sn4 0.03385 0.10126 0.05679
Pb1 0.00031 -0.00773 0.00421
Pb2 0.00343 0.00012 0.01074
Pb3 0.00035 0.00235 -0.00625
Pb4 -0.00183 0.00252 -0.00395
Pb5 -0.00147 0.00258 0.00018

O14 moved by -0.00431 -0.01437 0.00001; energy -94918.715780
B1 -0.00242 -0.00001 0.00314
B2 0.00212 0.00101 -0.00057
B3 -0.00090 -0.00127 -0.00923
B4 -0.00631 0.00129 0.00164
B5 -0.00031 -0.00048 -0.00044
B6 -0.03907 -0.07948 0.03197
O1 0.00089 -0.00426 -0.00494
O2 -0.00075 0.00040 0.00153
O3 0.00464 0.00054 0.00591
O4 -0.00042 -0.00360 0.00393
O5 -0.00929 0.02615 0.00876
O6 0.00326 0.02434 -0.01524
O7 -0.01109 -0.01953 0.00621
O8 0.00205 0.00056 -0.00158
O9 -0.00142 -0.00447 0.00032
O10 0.00207 -0.00558 -0.00157
O11 0.00218 0.00015 -0.00085
O12 -0.00185 0.00065 -0.00024
O13 -0.00003 -0.00047 0.00050
O14 0.08480 0.13272 0.03638
O15 -0.00148 0.00049 -0.00085
O16 0.00148 -0.00104 -0.00078
O17 0.00829 0.00742 -0.00310
O18 -0.00265 0.01205 0.00039
Sn1 0.00237 -0.00072 -0.00101
Sn2 0.00027 -0.00257 0.00278
Sn3 0.00068 0.01098 0.00084
Sn4 -0.03513 -0.10563 -0.06117
Pb1 0.00103 0.00931 0.00034
Pb2 -0.00129 -0.00003 -0.00406
Pb3 -0.00054 0.00293 0.00000
Pb4 -0.00125 0.00072 0.00065
Pb5 0.00007 -0.00258 0.00034

O14 moved by 0.00275 0.00267 0.01450; energy -94918.713210
B1 0.00060 -0.00399 -0.00888
B2 0.00345 -0.00151 -0.01500
B3 -0.00415 0.00306 0.00351
B4 0.00535 0.00258 -0.01200
B5 -0.00145 0.00081 0.00243
B6 -0.07406 0.01841 0.30077
O1 -0.00069 0.00459 0.00827
O2 -0.00137 0.00448 0.01262
O3 -0.00017 0.00006 -0.00111
O4 -0.00242 0.00198 -0.00546
O5 -0.05568 -0.00125 0.01685
O6 0.01982 -0.00537 0.11628
O7 0.00047 -0.00068 -0.00598
O8 -0.00218 0.00311 0.01213
O9 0.00331 0.00283 -0.00539
O10 0.00118 0.00259 -0.00510
O11 -0.00085 -0.00192 0.00824
O12 0.00164 0.00086 0.00858
O13 0.00238 0.00004 -0.00058
O14 0.08597 -0.09311 -0.51292
O15 -0.00336 -0.00340 0.00798
O16 0.00359 0.00176 0.01054
O17 -0.00483 0.00200 0.01392
O18 0.01237 -0.00437 0.00676
Sn1 -0.01376 0.00912 -0.01627
Sn2 0.00037 -0.00332 -0.00870
Sn3 -0.00151 -0.00626 0.00871
Sn4 0.02337 0.07208 0.06406
Pb1 0.00029 -0.00514 -0.00256
Pb2 0.00366 0.00009 0.02596
Pb3 0.00146 -0.01089 -0.01042
Pb4 -0.00104 0.00668 -0.00784
Pb5 -0.00176 0.00407 -0.00940

O14 moved by -0.00275 -0.00267 -0.01450; energy -94918.713304
B1 -0.00179 0.00230 0.00937
B2 0.00081 0.00260 0.00938
B3 -0.00019 -0.00087 0.00131
B4 -0.01069 -0.00115 0.01150
B5 -0.00115 -0.00175 -0.00997
B6 0.05779 -0.01812 -0.27081
O1 0.00228 -0.00533 -0.01068
O2 -0.00036 -0.00238 -0.00776
O3 0.00236 0.00032 0.00071
O4 0.00322 -0.00151 -0.00082
O5 0.05586 0.00197 -0.02090
O6 -0.01729 0.00632 -0.11201
O7 -0.00058 0.00116 0.00205
O8 0.00389 -0.00042 -0.01065
O9 -0.00233 -0.00549 0.00779
O10 0.00113 -0.00085 0.00619
O11 0.00444 0.00116 -0.00633
O12 -0.00393 -0.00029 -0.00671
O13 -0.00266 -0.00064 0.00606
O14 -0.07175 0.10015 0.48916
O15 -0.00124 0.00304 -0.00634
O16 0.00042 -0.00367 -0.00725
O17 0.00816 -0.00319 -0.01630
O18 -0.01041 0.00232 -0.01189
Sn1 0.01303 -0.01394 0.01420
Sn2 0.00011 -0.00187 0.00955
Sn3 0.00010 0.00330 -0.00747
Sn4 -0.02484 -0.07766 -0.06769
Pb1 0.00105 0.00670 0.00695
Pb2 -0.00214 -0.00063 -0.01912
Pb3 -0.00161 0.01588 0.00414
Pb4 -0.00204 -0.00332 0.00449
Pb5 0.00035 -0.00415 0.00984

O15 moved by 0.01500 0.00003 0.00000; energy -94918.712806
B1 0.31911 -0.02557 -0.00055
B2 0.00297 0.00165 -0.00365
B3 -0.00305 0.00120 0.00399
B4 -0.00601 0.00015 0.00421
B5 -0.00261 0.00017 -0.00241
B6 -0.00220 0.00031 0.00270
O1 0.09071 -0.02950 -0.05379
O2 -0.00139 0.00296 0.00411
O3 -0.00190 0.00360 -0.00165
O4 0.00166 0.00276 -0.00539
O5 0.00113 0.00241 -0.00344
O6 0.00059 0.00364 0.00015
O7 0.00050 -0.00034 -0.00325
O8 0.00257 0.00363 -0.00367
O9 0.00123 -0.00194 0.00173
O10 0.00087 0.00074 0.00017
O11 0.00013 0.00085 0.00184
O12 0.00010 -0.00073 0.00099
O13 -0.00090 -0.00492 0.00177
O14 -0.00042 -0.00108 -0.00074
O15 -0.53758 0.02506 0.00410
O16 0.10330 0.00458 0.06040
O17 0.00622 -0.00621 0.00265
O18 0.00057 -0.00115 -0.00186
Sn1 0.00070 -0.00602 -0.00051
Sn2 -0.00018 -0.00281 0.00035
Sn3 -0.00045 -0.00059 0.00100
Sn4 0.00129 0.00238 -0.00126
Pb1 0.00477 0.00880 0.01567
Pb2 0.00116 -0.00194 0.00432
Pb3 0.00371 -0.00576 -0.01203
Pb4 0.00843 0.03655 -0.02938
Pb5 0.00498 -0.01288 0.01343

O15 moved by -0.01500 -0.00003 0.00000; energy -94918.712642
B1 -0.36479 0.02824 0.00066
B2 0.00139 -0.00055 -0.00195
B3 -0.00131 0.00106 0.00100
B4 0.00085 0.00133 -0.00465
B5 0.00003 -0.00115 -0.00525
B6 -0.00090 0.00033 0.00055
O1 -0.09076 0.02961 0.05290
O2 -0.00039 -0.00090 0.00075
O3 0.00406 -0.00326 0.00112
O4 -0.00086 -0.00235 -0.00093
O5 -0.00078 -0.00164 0.00004
O6 0.00153 -0.00240 0.00067
O7 -0.00043 0.00103 -0.00081
O8 -0.00098 -0.00096 0.00515
O9 -0.00027 -0.00073 0.00076
O10 0.00146 0.00101 0.00100
O11 0.00348 -0.00152 0.00007
O12 -0.00239 0.00127 0.00088
O13 0.00054 0.00433 0.00381
O14 -0.00081 0.00073 0.00121
O15 0.57946 -0.03118 -0.00096
O16 -0.10116 -0.00663 -0.05897
O17 -0.00299 0.00532 -0.00469
O18 0.00169 -0.00083 -0.00298
Sn1 -0.00126 0.00124 -0.00163
Sn2 0.00063 -0.00244 0.00052
Sn3 -0.00096 -0.00246 0.00016
Sn4 -0.00085 -0.00181 0.00218
Pb1 -0.00355 -0.00731 -0.01132
Pb2 0.00037 0.00139 0.00263
Pb3 -0.00401 0.01095 0.00575
Pb4 -0.01022 -0.03229 0.02455
Pb5 -0.00581 0.01255 -0.01225

O15 moved by 0.00431 0.01437 -0.00001; energy -94918.716103
B1 0.06617 0.06608 -0.01414
B2 0.00617 -0.00249 -0.00866
B3 -0.00381 0.00173 0.00478
B4 -0.00117 0.00238 0.00285
B5 -0.00220 0.00002 -0.00020
B6 -0.00286 0.00063 0.00550
O1 0.00151 -0.02745 0.00238
O2 -0.00267 0.00354 0.00741
O3 0.00259 -0.00269 0.00019
O4 0.00031 -0.00097 -0.00526
O5 0.00195 0.00358 -0.00541
O6 0.00025 0.00324 -0.00144
O7 0.00050 -0.00054 -0.00399
O8 0.00009 0.00634 -0.00238
O9 0.00168 -0.00179 0.00063
O10 0.00080 0.00080 -0.00112
O11 0.00184 0.00909 0.00399
O12 -0.00174 0.00230 0.00212
O13 -0.00329 -0.00777 0.00197
O14 0.00009 -0.00130 -0.00323
O15 -0.13760 -0.07079 0.03353
O16 0.04607 -0.02687 0.03220
O17 0.00131 0.00370 -0.00575
O18 0.00039 -0.00147 -0.00544
Sn1 0.00176 -0.00842 -0.00062
Sn2 -0.00013 -0.00986 0.00041
Sn3 -0.00062 -0.00095 0.00214
Sn4 -0.00048 -0.00079 0.00429
Pb1 0.00253 0.00120 0.00061
Pb2 0.00114 -0.00045 0.00670
Pb3 -0.00124 0.00060 -0.01127
Pb4 0.01998 0.05031 -0.04018
Pb5 0.00067 0.00904 -0.00261

O15 moved by -0.00431 -0.01437 0.00001; energy -94918.716144
B1 -0.06606 -0.06678 0.01472
B2 -0.00198 0.00356 0.00305
B3 -0.00058 0.00054 0.00024
B4 -0.00400 -0.00093 -0.00337
B5 -0.00038 -0.00098 -0.00742
B6 -0.00027 0.00001 -0.00220
O1 0.00095 0.02658 -0.00519
O2 0.00092 -0.00143 -0.00255
O3 -0.00044 0.00302 -0.00070
O4 0.00049 0.00140 -0.00111
O5 -0.00157 -0.00275 0.00195
O6 0.00186 -0.00196 0.00225
O7 -0.00042 0.00122 -0.00010
O8 0.00158 -0.00367 0.00405
O9 -0.00072 -0.00087 0.00184
O10 0.00152 0.00094 0.00228
O11 0.00176 -0.01003 -0.00215
O12 -0.00054 -0.00170 -0.00022
O13 0.00292 0.00710 0.00361
O14 -0.00131 0.00093 0.00366
O15 0.12899 0.06819 -0.02962
O16 -0.04166 0.02530 -0.02884
O17 0.00187 -0.00461 0.00374
O18 0.00190 -0.00049 0.00061
Sn1 -0.00228 0.00358 -0.00149
Sn2 0.00066 0.00467 0.00042
Sn3 -0.00079 -0.00208 -0.00096
Sn4 0.00094 0.00137 -0.00336
Pb1 -0.00115 0.00043 0.00391
Pb2 0.00040 -0.00012 0.00029
Pb3 0.00109 0.00443 0.00496
Pb4 -0.02158 -0.04576 0.03462
Pb5 -0.00212 -0.00912 0.00306

O15 moved by 0.00275 0.00267 0.01450; energy -94918.715661
B1 0.06216 0.00385 0.08940
B2 0.00508 -0.00007 0.00578
B3 -0.00317 -0.00034 -0.00530
B4 -0.00693 -0.00108 -0.00219
B5 0.00106 -0.00350 -0.01329
B6 -0.00050 -0.00026 -0.00598
O1 -0.03460 0.00795 -0.01219
O2 0.00071 0.00141 -0.00257
O3 0.00273 0.00309 0.00713
O4 0.00173 0.00132 0.00115
O5 -0.00133 -0.00228 0.00354
O6 0.00255 0.00018 0.00488
O7 -0.00072 0.00322 0.00505
O8 0.00016 -0.00468 -0.00032
O9 -0.00253 -0.00232 0.00613
O10 0.00263 0.00218 0.00666
O11 0.00291 0.00424 -0.00512
O12 -0.00373 -0.00166 -0.00775
O13 -0.00335 -0.00032 0.01483
O14 -0.00155 0.00148 0.00648
O15 -0.09835 0.02178 -0.15844
O16 0.07472 0.00246 0.01450
O17 0.00488 -0.00888 0.00842
O18 0.00218 -0.00063 0.00247
Sn1 -0.00116 0.00125 -0.00308
Sn2 -0.00087 -0.00047 0.00850
Sn3 -0.00071 -0.00109 -0.00499
Sn4 0.00170 0.00246 -0.00665
Pb1 0.00287 -0.00568 -0.00141
Pb2 0.00051 -0.00052 -0.00389
Pb3 -0.00132 -0.00747 -0.01016
Pb4 -0.01894 -0.01124 0.03034
Pb5 0.01122 -0.00439 0.02808

O15 moved by -0.00275 -0.00267 -0.01450; energy -94918.715663
B1 -0.06205 -0.00541 -0.08755
B2 -0.00077 0.00115 -0.01136
B3 -0.00127 0.00262 0.01026
B4 0.00169 0.00253 0.00174
B5 -0.00367 0.00253 0.00565
B6 -0.00261 0.00090 0.00920
O1 0.03665 -0.00878 0.00912
O2 -0.00248 0.00067 0.00742
O3 -0.00052 -0.00268 -0.00745
O4 -0.00089 -0.00087 -0.00749
O5 0.00169 0.00307 -0.00694
O6 -0.00043 0.00107 -0.00404
O7 0.00080 -0.00252 -0.00907
O8 0.00153 0.00732 0.00183
O9 0.00351 -0.00035 -0.00364
O10 -0.00031 -0.00044 -0.00549
O11 0.00068 -0.00497 0.00701
O12 0.00144 0.00219 0.00956
O13 0.00315 -0.00025 -0.00948
O14 0.00032 -0.00184 -0.00600
O15 0.09099 -0.02175 0.15805
O16 -0.07175 -0.00453 -0.01116
O17 -0.00161 0.00785 -0.01032
O18 0.00011 -0.00134 -0.00728
Sn1 0.00063 -0.00604 0.00094
Sn2 0.00134 -0.00474 -0.00763
Sn3 -0.00070 -0.00195 0.00614
Sn4 -0.00122 -0.00186 0.00752
Pb1 -0.00144 0.00724 0.00599
Pb2 0.00102 -0.00004 0.01083
Pb3 0.00117 0.01259 0.00383
Pb4 0.01663 0.01536 -0.03394
Pb5 -0.01166 0.00326 -0.02627

O16 moved by 0.01500 0.00003 0.00000; energy -94918.714949
B1 0.13545 0.03240 0.11115
B2 -0.00098 -0.00031 -0.00050
B3 -0.00218 0.00067 0.00018
B4 -0.00346 0.00026 -0.00088
B5 0.00159 -0.00123 -0.00828
B6 -0.00193 -0.00003 -0.00047
O1 -0.01771 0.00057 -0.00076
O2 -0.00164 0.00077 0.00247
O3 0.00116 0.00109 0.00154
O4 0.00058 0.00052 -0.00187
O5 -0.00032 -0.00145 -0.00053
O6 0.00465 -0.00432 0.00237
O7 -0.00015 0.00151 0.00008
O8 -0.00008 -0.00209 0.00037
O9 -0.00140 0.00081 0.00179
O10 0.00158 0.00181 0.00256
O11 0.00324 -0.00261 -0.00057
O12 -0.00088 0.00160 -0.00151
O13 0.00454 -0.00050 0.00513
O14 -0.00075 0.00040 0.00181
O15 0.10079 0.01512 0.05536
O16 -0.26363 0.00378 -0.17271
O17 0.00221 -0.00251 0.00136
O18 0.00133 -0.00094 -0.00107
Sn1 0.00118 0.00169 -0.00240
Sn2 0.00099 0.00062 0.00126
Sn3 -0.00094 -0.00216 -0.00059
Sn4 0.00050 0.00103 -0.00135
Pb1 0.00053 -0.00198 -0.00030
Pb2 0.00070 -0.00032 0.00167
Pb3 0.01044 -0.00523 -0.00806
Pb4 0.02954 -0.04621 0.01776
Pb5 -0.00495 0.00726 -0.00496

O16 moved by -0.01500 -0.00003 0.00000; energy -94918.714895
B1 -0.13386 -0.03093 -0.10135
B2 0.00525 0.00144 -0.00512
B3 -0.00223 0.00160 0.00482
B4 -0.00175 0.00120 0.00042
B5 -0.00424 0.00032 0.00080
B6 -0.00123 0.00069 0.00368
O1 0.01924 -0.00186 -0.00277
O2 -0.00014 0.00127 0.00235
O3 0.00099 -0.00072 -0.00202
O4 0.00024 -0.00008 -0.00448
O5 0.00071 0.00228 -0.00289
O6 -0.00261 0.00579 -0.00149
O7 0.00023 -0.00083 -0.00415
O8 0.00175 0.00481 0.00116
O9 0.00244 -0.00350 0.00064
O10 0.00072 -0.00011 -0.00144
O11 0.00035 0.00184 0.00244
O12 -0.00138 -0.00103 0.00337
O13 -0.00499 -0.00015 0.00011
O14 -0.00047 -0.00077 -0.00133
O15 -0.10363 -0.01516 -0.05190
O16 0.26644 -0.01151 0.16714
O17 0.00104 0.00153 -0.00331
O18 0.00095 -0.00102 -0.00375
Sn1 -0.00163 -0.00658 0.00034
Sn2 -0.00050 -0.00591 -0.00042
Sn3 -0.00047 -0.00086 0.00177
Sn4 -0.00004 -0.00044 0.00224
Pb1 0.00086 0.00358 0.00483
Pb2 0.00084 -0.00024 0.00529
Pb3 -0.01080 0.01019 0.00165
Pb4 -0.03550 0.05244 -0.02195
Pb5 0.00343 -0.00727 0.00531

O16 moved by 0.00431 0.01437 -0.00001; energy -94918.715751
B1 0.07712 0.10874 0.09872
B2 0.00127 -0.00076 -0.00107
B3 -0.00131 0.00038 -0.00048
B4 -0.00358 0.00063 -0.00098
B5 -0.00169 -0.00143 -0.00387
B6 -0.00423 0.00119 -0.00351
O1 -0.00470 -0.00107 0.05156
O2 -0.00072 0.00678 0.00307
O3 0.00230 0.00034 0.00173
O4 0.00014 0.00011 -0.00022
O5 0.00260 0.00374 -0.00165
O6 -0.00406 0.01496 0.00415
O7 -0.00078 0.00069 0.00055
O8 -0.00005 -0.00047 -0.00007
O9 0.00239 -0.00504 0.00390
O10 0.00077 -0.00022 0.00361
O11 0.00126 0.00323 -0.00310
O12 -0.00068 0.00589 -0.00509
O13 0.00212 -0.01166 0.00006
O14 -0.00045 -0.00001 0.00331
O15 0.03232 -0.02377 0.02376
O16 -0.06714 -0.14060 -0.18089
O17 0.00203 -0.00168 0.00078
O18 0.00135 -0.00089 -0.00114
Sn1 0.00094 -0.01179 -0.00190
Sn2 0.00138 -0.00811 0.00644
Sn3 -0.00054 0.00118 -0.00293
Sn4 0.00043 -0.00002 -0.00142
Pb1 -0.00101 -0.00666 -0.00390
Pb2 0.00087 -0.00043 -0.00031
Pb3 -0.00228 0.01786 0.00762
Pb4 -0.03343 0.03991 0.00262
Pb5 -0.00263 0.00898 0.00065

O16 moved by -0.00431 -0.01437 0.00001; energy -94918.715751
B1 -0.07615 -0.11123 -0.09358
B2 0.00305 0.00187 -0.00454
B3 -0.00308 0.00189 0.00550
B4 -0.00162 0.00083 0.00053
B5 -0.00089 0.00046 -0.00377
B6 0.00108 -0.00053 0.00678
O1 0.00610 -0.00042 -0.05397
O2 -0.00103 -0.00478 0.00174
O3 -0.00014 0.00001 -0.00224
O4 0.00067 0.00033 -0.00613
O5 -0.00223 -0.00295 -0.00179
O6 0.00618 -0.01374 -0.00330
O7 0.00086 0.00000 -0.00463
O8 0.00171 0.00315 0.00160
O9 -0.00143 0.00240 -0.00145
O10 0.00155 0.00198 -0.00247
O11 0.00236 -0.00406 0.00499
O12 -0.00164 -0.00545 0.00706
O13 -0.00242 0.01112 0.00547
O14 -0.00077 -0.00037 -0.00287
O15 -0.03714 0.02293 -0.02210
O16 0.06966 0.14131 0.18050
O17 0.00120 0.00074 -0.00277
O18 0.00094 -0.00108 -0.00370
Sn1 -0.00142 0.00703 -0.00023
Sn2 -0.00091 0.00295 -0.00567
Sn3 -0.00087 -0.00424 0.00412
Sn4 0.00003 0.00061 0.00234
Pb1 0.00237 0.00823 0.00843
Pb2 0.00067 -0.00012 0.00731
Pb3 0.00249 -0.01333 -0.01472
Pb4 0.02961 -0.03642 -0.00626
Pb5 0.00123 -0.00913 -0.00017

O16 moved by 0.00275 0.00267 0.01450; energy -94918.713109
B1 0.14731 0.09068 0.28913
B2 0.00218 0.00220 0.01178
B3 -0.00034 -0.00083 -0.00712
B4 -0.00387 0.00001 -0.00445
B5 -0.00159 -0.00316 -0.01268
B6 -0.00350 0.00040 -0.01152
O1 0.00036 0.05877 0.11634
O2 0.00242 0.00340 -0.00641
O3 0.00406 0.00116 0.00606
O4 -0.00045 -0.00184 0.00458
O5 0.00092 0.00027 0.00355
O6 -0.00062 0.01257 0.01030
O7 -0.00172 0.00337 0.00654
O8 -0.00181 -0.00454 0.00123
O9 -0.00130 -0.00353 0.00795
O10 0.00235 0.00072 0.00777
O11 0.00311 0.00184 -0.01052
O12 -0.00464 -0.00218 -0.00768
O13 0.00249 -0.00785 0.00783
O14 -0.00107 0.00249 0.00956
O15 0.07560 0.01104 0.01130
O16 -0.22057 -0.16517 -0.46016
O17 0.00115 -0.00259 0.00382
O18 0.00197 -0.00069 0.00186
Sn1 0.00195 -0.00475 -0.00063
Sn2 -0.00105 -0.00183 0.00701
Sn3 -0.00037 0.00090 -0.00808
Sn4 0.00031 -0.00089 -0.00523
Pb1 -0.00353 -0.01240 -0.01471
Pb2 0.00016 0.00067 -0.00646
Pb3 -0.00471 0.01507 0.02616
Pb4 0.00019 -0.00819 0.03284
Pb5 0.00459 0.01487 -0.00997

O16 moved by -0.00275 -0.00267 -0.01450; energy -94918.713233
B1 -0.12760 -0.08195 -0.25981
B2 0.00208 -0.00111 -0.01740
B3 -0.00401 0.00309 0.01206
B4 -0.00134 0.00145 0.00402
B5 -0.00097 0.00220 0.00501
B6 0.00038 0.00022 0.01467
O1 0.00113 -0.05779 -0.11555
O2 -0.00419 -0.00138 0.01125
O3 -0.00185 -0.00085 -0.00654
O4 0.00123 0.00224 -0.01085
O5 -0.00058 0.00048 -0.00690
O6 0.00284 -0.01149 -0.00941
O7 0.00179 -0.00264 -0.01056
O8 0.00344 0.00718 0.00025
O9 0.00227 0.00081 -0.00551
O10 -0.00002 0.00102 -0.00659
O11 0.00049 -0.00261 0.01244
O12 0.00236 0.00283 0.00948
O13 -0.00303 0.00737 -0.00231
O14 -0.00016 -0.00280 -0.00902
O15 -0.07916 -0.01126 -0.00998
O16 0.20218 0.15267 0.43292
O17 0.00209 0.00167 -0.00580
O18 0.00031 -0.00127 -0.00670
Sn1 -0.00241 0.00010 -0.00154
Sn2 0.00156 -0.00342 -0.00610
Sn3 -0.00106 -0.00397 0.00923
Sn4 0.00014 0.00142 0.00610
Pb1 0.00480 0.01384 0.01904
Pb2 0.00136 -0.00119 0.01337
Pb3 0.00519 -0.01138 -0.03369
Pb4 -0.00332 0.01134 -0.03616
Pb5 -0.00593 -0.01482 0.01055

O17 moved by 0.01500 0.00003 0.00000; energy -94918.712549
B1 -0.00161 -0.00210 0.00321
B2 -0.00002 0.00094 0.00203
B3 -0.00267 0.00008 -0.00176
B4 0.36088 0.06078 -0.08593
B5 -0.00372 0.00003 -0.00127
B6 -0.00351 0.00088 0.00600
O1 0.00083 0.00194 -0.00206
O2 0.00030 -0.00043 -0.00143
O3 0.00157 0.00165 0.00041
O4 -0.00011 0.00101 -0.00123
O5 0.00175 -0.00009 -0.00278
O6 0.00029 0.00058 -0.00210
O7 -0.00097 0.00244 0.00160
O8 0.05896 0.01213 -0.07654
O9 0.00284 0.00223 -0.00232
O10 0.00001 0.00410 0.00025
O11 0.00319 0.00017 -0.00386
O12 -0.00325 0.00135 -0.00164
O13 0.00056 -0.00145 0.00021
O14 -0.00080 -0.00701 -0.00517
O15 0.00232 -0.00185 0.00361
O16 0.00259 -0.00070 0.00098
O17 -0.58983 -0.13820 0.17781
O18 0.12964 0.02371 0.04325
Sn1 0.00010 -0.00091 0.00162
Sn2 0.00580 0.00963 0.01387
Sn3 0.00024 -0.00779 0.00129
Sn4 0.03802 0.04690 -0.06503
Pb1 0.00138 -0.00040 -0.00015
Pb2 0.00490 -0.00588 -0.00426
Pb3 0.00045 0.00095 0.00063
Pb4 -0.00102 0.00285 0.00016
Pb5 -0.00912 -0.00754 0.00059

O17 moved by -0.01500 -0.00003 0.00000; energy -94918.712700
B1 0.00038 0.00041 -0.00267
B2 0.00428 0.00015 -0.00761
B3 -0.00176 0.00215 0.00675
B4 -0.32548 -0.04876 0.07384
B5 0.00110 -0.00098 -0.00638
B6 0.00041 -0.00024 -0.00276
O1 0.00077 -0.00268 -0.00039
O2 -0.00206 0.00252 0.00628
O3 0.00061 -0.00130 -0.00092
O4 0.00093 -0.00061 -0.00511
O5 -0.00138 0.00090 -0.00064
O6 0.00184 0.00065 0.00295
O7 0.00105 -0.00174 -0.00567
O8 -0.05664 -0.00906 0.07640
O9 -0.00185 -0.00487 0.00479
O10 0.00231 -0.00235 0.00095
O11 0.00041 -0.00097 0.00573
O12 0.00097 -0.00078 0.00349
O13 -0.00086 0.00087 0.00535
O14 -0.00034 0.00672 0.00564
O15 -0.00687 0.00146 -0.00193
O16 0.00143 -0.00121 0.00227
O17 0.55316 0.12707 -0.17178
O18 -0.12547 -0.02467 -0.04693
Sn1 -0.00060 -0.00387 -0.00378
Sn2 -0.00520 -0.01477 -0.01302
Sn3 -0.00160 0.00476 -0.00015
Sn4 -0.04101 -0.04819 0.07016
Pb1 -0.00003 0.00187 0.00453
Pb2 -0.00327 0.00532 0.01124
Pb3 -0.00064 0.00418 -0.00689
Pb4 -0.00206 0.00046 -0.00351
Pb5 0.00748 0.00754 -0.00023

O17 moved by 0.00431 0.01437 -0.00001; energy -94918.715488
B1 0.00450 -0.00045 0.00070
B2 0.00176 0.00080 0.00126
B3 0.00014 -0.00139 -0.00205
B4 0.15386 0.09353 -0.04211
B5 -0.00435 0.00037 -0.00057
B6 -0.00178 0.00091 0.00387
O1 0.00194 0.00520 0.00056
O2 -0.00031 -0.00016 -0.00056
O3 -0.00008 0.00411 0.00257
O4 0.00023 0.00714 -0.00227
O5 0.00072 -0.00033 -0.00191
O6 0.00085 0.00064 -0.00040
O7 -0.00099 0.00370 0.00244
O8 0.03023 -0.01813 -0.03566
O9 0.00374 0.00310 -0.00307
O10 -0.00027 0.00439 -0.00001
O11 0.00150 -0.00107 -0.00140
O12 -0.00110 -0.00213 -0.00134
O13 0.00082 -0.00161 -0.00065
O14 -0.00609 -0.00834 0.00339
O15 -0.00651 0.00516 -0.00671
O16 0.00024 -0.00152 -0.00020
O17 -0.29266 -0.11003 0.10594
O18 0.07323 -0.01720 0.02913
Sn1 -0.00011 -0.00086 0.00085
Sn2 0.00437 0.00572 0.00399
Sn3 0.00079 -0.00965 0.00134
Sn4 0.03700 0.05425 -0.05757
Pb1 0.00058 -0.00622 -0.00011
Pb2 0.00009 -0.00710 -0.00625
Pb3 0.00028 0.00199 0.00070
Pb4 -0.00251 0.00061 0.00240
Pb5 -0.00014 -0.00544 0.00370

O17 moved by -0.00431 -0.01437 0.00001; energy -94918.715488
B1 -0.00574 -0.00122 -0.00017
B2 0.00250 0.00029 -0.00688
B3 -0.00447 0.00369 0.00705
B4 -0.15061 -0.09269 0.03904
B5 0.00176 -0.00134 -0.00709
B6 -0.00136 -0.00029 -0.00061
O1 -0.00039 -0.00608 -0.00303
O2 -0.00146 0.00225 0.00544
O3 0.00227 -0.00382 -0.00307
O4 0.00054 -0.00665 -0.00403
O5 -0.00035 0.00113 -0.00150
O6 0.00127 0.00060 0.00123
O7 0.00105 -0.00301 -0.00649
O8 -0.02881 0.02013 0.03734
O9 -0.00277 -0.00578 0.00557
O10 0.00259 -0.00267 0.00119
O11 0.00211 0.00031 0.00330
O12 -0.00118 0.00271 0.00322
O13 -0.00113 0.00103 0.00622
O14 0.00494 0.00804 -0.00297
O15 0.00192 -0.00551 0.00832
O16 0.00377 -0.00040 0.00344
O17 0.28906 0.11107 -0.10741
O18 -0.07069 0.01459 -0.03387
Sn1 -0.00039 -0.00394 -0.00302
Sn2 -0.00388 -0.01109 -0.00324
Sn3 -0.00215 0.00664 -0.00022
Sn4 -0.03829 -0.05381 0.06056
Pb1 0.00076 0.00777 0.00456
Pb2 0.00138 0.00659 0.01319
Pb3 -0.00047 0.00316 -0.00698
Pb4 -0.00057 0.00269 -0.00576
Pb5 -0.00123 0.00558 -0.00332

O17 moved by 0.00275 0.00267 0.01450; energy -94918.715846
B1 -0.00454 -0.00203 -0.00242
B2 0.00243 -0.00064 -0.01039
B3 -0.00083 0.00175 0.01085
B4 0.00623 0.01302 0.07904
B5 0.00016 -0.00185 -0.00969
B6 0.00064 0.00043 -0.00855
O1 -0.00236 -0.00467 0.00007
O2 -0.00209 0.00356 0.00861
O3 0.00047 -0.00295 -0.00825
O4 0.00102 0.00334 -0.00972
O5 -0.00299 -0.00048 0.00292
O6 0.00303 0.00067 0.00621
O7 0.00227 -0.00013 -0.00769
O8 -0.05548 -0.01036 0.02896
O9 -0.00139 -0.00397 0.00562
O10 0.00183 0.00084 0.00411
O11 0.00089 -0.00166 0.00611
O12 0.00057 0.00084 0.00549
O13 -0.00082 0.00151 0.00818
O14 -0.00601 0.00084 0.01557
O15 0.00107 -0.00526 0.00955
O16 0.00401 0.00009 0.00539
O17 0.04490 0.01937 -0.15804
O18 0.05025 0.01091 -0.01504
Sn1 -0.00068 -0.00290 -0.00606
Sn2 0.00158 -0.00966 -0.00975
Sn3 -0.00086 0.00292 -0.00021
Sn4 -0.04130 -0.01845 0.05054
Pb1 0.00016 0.00026 0.00888
Pb2 -0.00067 -0.00997 0.00136
Pb3 -0.00048 0.00266 -0.00971
Pb4 -0.00083 0.00294 -0.00756
Pb5 -0.00020 0.00902 0.00562

O17 moved by -0.00275 -0.00267 -0.01450; energy -94918.715867
B1 0.00333 0.00036 0.00291
B2 0.00187 0.00174 0.00476
B3 -0.00357 0.00053 -0.00581
B4 -0.01452 -0.01218 -0.07901
B5 -0.00274 0.00088 0.00202
B6 -0.00375 0.00023 0.01172
O1 0.00395 0.00388 -0.00250
O2 0.00031 -0.00147 -0.00373
O3 0.00168 0.00330 0.00776
O4 -0.00021 -0.00294 0.00336
O5 0.00331 0.00127 -0.00630
O6 -0.00089 0.00057 -0.00533
O7 -0.00217 0.00083 0.00360
O8 0.05783 0.01334 -0.02732
O9 0.00234 0.00128 -0.00311
O10 0.00051 0.00087 -0.00292
O11 0.00269 0.00090 -0.00420
O12 -0.00287 -0.00026 -0.00365
O13 0.00052 -0.00208 -0.00260
O14 0.00461 -0.00111 -0.01479
O15 -0.00568 0.00489 -0.00794
O16 -0.00001 -0.00200 -0.00213
O17 -0.03661 -0.01906 0.15513
O18 -0.04823 -0.01277 0.00959
Sn1 0.00017 -0.00189 0.00387
Sn2 -0.00117 0.00432 0.01050
Sn3 -0.00052 -0.00591 0.00136
Sn4 0.03976 0.01776 -0.04875
Pb1 0.00118 0.00126 -0.00443
Pb2 0.00214 0.00938 0.00568
Pb3 0.00029 0.00248 0.00340
Pb4 -0.00225 0.00036 0.00418
Pb5 -0.00130 -0.00880 -0.00533

O18 moved by 0.01500 0.00003 0.00000; energy -94918.714331
B1 -0.00125 -0.00050 -0.00082
B2 0.00313 0.00013 -0.00585
B3 -0.00433 -0.00043 0.00594
B4 0.18110 0.03505 0.12474
B5 -0.00041 -0.00104 -0.00530
B6 0.00366 -0.00060 -0.00594
O1 0.00077 -0.00123 -0.00102
O2 -0.00149 0.00240 0.00503
O3 0.00034 0.00055 -0.00293
O4 0.00200 -0.00010 -0.00526
O5 -0.00271 0.00222 -0.00071
O6 0.00150 0.00091 0.00450
O7 0.00014 -0.00152 -0.00288
O8 -0.00653 0.01349 0.03372
O9 -0.00042 -0.00286 0.00225
O10 0.00600 -0.00714 0.00017
O11 0.00080 -0.00089 0.00356
O12 0.00005 -0.00092 0.00244
O13 -0.00038 0.00047 0.00386
O14 0.00563 0.00200 0.01068
O15 -0.00287 -0.00079 0.00208
O16 0.00218 -0.00081 0.00241
O17 0.12805 0.03569 0.01857
O18 -0.34352 -0.02809 -0.22551
Sn1 -0.00093 -0.00321 -0.00302
Sn2 -0.00117 -0.00709 -0.00616
Sn3 -0.00022 0.00421 -0.00152
Sn4 0.02947 -0.05124 0.04321
Pb1 0.00090 0.00174 0.00484
Pb2 0.00367 0.00078 0.00623
Pb3 -0.00031 0.00264 -0.00536
Pb4 -0.00151 0.00154 -0.00323
Pb5 -0.00134 0.00464 0.00129

O18 moved by -0.01500 -0.00003 0.00000; energy -94918.714253
B1 0.00004 -0.00115 0.00136
B2 0.00116 0.00097 0.00026
B3 -0.00003 0.00266 -0.00094
B4 -0.19720 -0.03878 -0.14037
B5 -0.00213 0.00009 -0.00228
B6 -0.00668 0.00124 0.00907
O1 0.00085 0.00046 -0.00145
O2 -0.00028 -0.00031 -0.00018
O3 0.00181 -0.00024 0.00246
O4 -0.00119 0.00054 -0.00102
O5 0.00302 -0.00142 -0.00271
O6 0.00063 0.00033 -0.00359
O7 -0.00005 0.00225 -0.00115
O8 0.00879 -0.01066 -0.03152
O9 0.00137 0.00018 0.00024
O10 -0.00364 0.00876 0.00091
O11 0.00279 0.00013 -0.00167
O12 -0.00232 0.00148 -0.00058
O13 0.00008 -0.00105 0.00166
O14 -0.00658 -0.00223 -0.00977
O15 -0.00175 0.00045 -0.00049
O16 0.00181 -0.00112 0.00082
O17 -0.12702 -0.03805 -0.02152
O18 0.35450 0.03583 0.23363
Sn1 0.00042 -0.00158 0.00086
Sn2 0.00163 0.00177 0.00698
Sn3 -0.00127 -0.00721 0.00262
Sn4 -0.02551 0.04846 -0.04026
Pb1 0.00044 -0.00019 -0.00041
Pb2 -0.00227 -0.00117 0.00082
Pb3 0.00012 0.00249 -0.00089
Pb4 -0.00157 0.00176 -0.00010
Pb5 0.00005 -0.00470 -0.00078

O18 moved by 0.00431 0.01437 -0.00001; energy -94918.715709
B1 -0.00090 0.00008 -0.00003
B2 0.00270 0.00022 -0.00381
B3 -0.00339 -0.00254 0.00056
B4 0.09992 0.11108 0.08697
B5 -0.00439 -0.00013 -0.00648
B6 -0.00157 -0.00032 0.00102
O1 0.00134 0.00047 -0.00102
O2 -0.00126 0.00074 0.00322
O3 0.00199 0.00702 -0.00488
O4 0.00064 0.00251 -0.00623
O5 0.00177 -0.00224 0.00017
O6 0.00158 0.00036 0.00209
O7 0.00019 0.00461 -0.00087
O8 0.00313 -0.01474 0.02670
O9 0.00284 0.00125 0.00097
O10 -0.00549 0.01614 0.00592
O11 0.00146 -0.00030 0.00224
O12 -0.00028 -0.00086 0.00132
O13 0.00034 -0.00022 0.00505
O14 0.00252 -0.01300 0.00209
O15 -0.00261 -0.00080 0.00164
O16 0.00209 -0.00083 0.00211
O17 0.06111 -0.01248 0.01622
O18 -0.12761 -0.12859 -0.12353
Sn1 -0.00007 -0.00057 -0.00246
Sn2 -0.00097 -0.00794 -0.00470
Sn3 -0.00058 -0.01113 0.00182
Sn4 -0.03665 0.05040 -0.00795
Pb1 0.00158 -0.00529 0.00358
Pb2 0.00640 -0.00390 -0.00087
Pb3 0.00006 0.00268 -0.00465
Pb4 -0.00149 0.00123 -0.00219
Pb5 -0.00437 0.00706 0.00598

O18 moved by -0.00431 -0.01437 0.00001; energy -94918.715735
B1 -0.00031 -0.00174 0.00056
B2 0.00158 0.00088 -0.00181
B3 -0.00104 0.00476 0.00440
B4 -0.10889 -0.10837 -0.09217
B5 0.00181 -0.00083 -0.00118
B6 -0.00156 0.00097 0.00225
O1 0.00026 -0.00124 -0.00143
O2 -0.00051 0.00135 0.00165
O3 0.00022 -0.00651 0.00430
O4 0.00018 -0.00206 -0.00009
O5 -0.00139 0.00302 -0.00358
O6 0.00054 0.00087 -0.00125
O7 -0.00014 -0.00389 -0.00315
O8 -0.00123 0.01788 -0.02465
O9 -0.00187 -0.00391 0.00152
O10 0.00780 -0.01434 -0.00473
O11 0.00213 -0.00047 -0.00033
O12 -0.00199 0.00141 0.00054
O13 -0.00064 -0.00036 0.00052
O14 -0.00372 0.01261 -0.00156
O15 -0.00199 0.00044 -0.00001
O16 0.00191 -0.00109 0.00113
O17 -0.05849 0.01204 -0.01840
O18 0.13317 0.12410 0.12254
Sn1 -0.00043 -0.00421 0.00030
Sn2 0.00144 0.00261 0.00548
Sn3 -0.00086 0.00808 -0.00068
Sn4 0.03803 -0.04981 0.00931
Pb1 -0.00022 0.00676 0.00089
Pb2 -0.00494 0.00352 0.00792
Pb3 -0.00026 0.00247 -0.00164
Pb4 -0.00159 0.00206 -0.00116
Pb5 0.00298 -0.00696 -0.00549

O18 moved by 0.00275 0.00267 0.01450; energy -94918.713722
B1 -0.00331 -0.00101 -0.00428
B2 0.00401 -0.00039 -0.01316
B3 -0.00163 0.00211 0.01500
B4 0.14864 0.06898 0.22222
B5 -0.00402 -0.00228 -0.01479
B6 0.00147 -0.00080 -0.00898
O1 -0.00204 -0.00626 -0.00008
O2 -0.00294 0.00363 0.01062
O3 -0.00170 -0.00271 -0.00878
O4 0.00064 0.00213 -0.01419
O5 -0.00143 -0.00094 0.00359
O6 0.00311 0.00049 0.00777
O7 0.00404 0.00086 -0.00945
O8 0.03420 0.02765 0.10964
O9 0.00109 -0.00168 0.00562
O10 -0.00130 0.00968 0.01162
O11 -0.00006 -0.00153 0.00877
O12 0.00295 0.00160 0.00772
O13 -0.00028 0.00227 0.01180
O14 0.00542 -0.00646 0.01131
O15 -0.00186 -0.00360 0.00651
O16 0.00334 -0.00001 0.00568
O17 0.07259 0.02072 -0.01883
O18 -0.27897 -0.08247 -0.36503
Sn1 -0.00062 -0.00226 -0.00806
Sn2 -0.00314 -0.01890 -0.01459
Sn3 0.00227 -0.00114 0.00020
Sn4 0.01364 -0.02551 0.04253
Pb1 0.00000 0.00075 0.01039
Pb2 0.00290 -0.00426 0.01390
Pb3 -0.00034 0.00372 -0.01232
Pb4 -0.00140 0.00130 -0.00857
Pb5 0.00473 0.01632 -0.00378

O18 moved by -0.00275 -0.00267 -0.01450; energy -94918.713665
B1 0.00209 -0.00070 0.00483
B2 0.00022 0.00149 0.00763
B3 -0.00273 0.00016 -0.01002
B4 -0.17620 -0.07479 -0.24102
B5 0.00143 0.00134 0.00722
B6 -0.00458 0.00144 0.01222
O1 0.00362 0.00549 -0.00236
O2 0.00120 -0.00157 -0.00582
O3 0.00386 0.00297 0.00836
O4 0.00015 -0.00170 0.00784
O5 0.00178 0.00178 -0.00699
O6 -0.00099 0.00074 -0.00691
O7 -0.00396 -0.00012 0.00542
O8 -0.03369 -0.02558 -0.11173
O9 -0.00011 -0.00095 -0.00318
O10 0.00357 -0.00782 -0.01045
O11 0.00369 0.00076 -0.00697
O12 -0.00532 -0.00102 -0.00592
O13 -0.00002 -0.00287 -0.00630
O14 -0.00623 0.00601 -0.01051
O15 -0.00269 0.00322 -0.00486
O16 0.00067 -0.00191 -0.00244
O17 -0.06978 -0.02173 0.01756
O18 0.30394 0.08886 0.38048
Sn1 0.00012 -0.00249 0.00593
Sn2 0.00369 0.01384 0.01553
Sn3 -0.00373 -0.00201 0.00099
Sn4 -0.01207 0.02526 -0.04126
Pb1 0.00132 0.00081 -0.00603
Pb2 -0.00159 0.00402 -0.00657
Pb3 0.00015 0.00138 0.00611
Pb4 -0.00168 0.00203 0.00525
Pb5 -0.00613 -0.01636 0.00398

Sn1 moved by 0.01500 0.00003 0.00000; energy -94918.715521
B1 -0.00218 -0.00087 -0.00051
B2 -0.00340 -0.00264 0.00016
B3 -0.00279 0.00110 0.00291
B4 -0.00300 0.00057 0.00012
B5 -0.00241 -0.00071 -0.00370
B6 0.06978 -0.00070 0.01965
O1 0.00108 -0.00066 -0.00035
O2 0.01075 0.01229 0.00672
O3 0.00145 0.00019 -0.00006
O4 0.00150 -0.00093 -0.00173
O5 0.01794 0.03290 -0.04476
O6 0.08102 -0.05051 0.02984
O7 -0.00003 0.00047 -0.00225
O8 0.00093 0.00122 0.00050
O9 0.00102 -0.00100 0.00051
O10 0.00178 0.00112 -0.00016
O11 0.00496 0.00150 0.00123
O12 -0.00148 -0.00020 -0.00086
O13 0.00001 -0.00187 0.00293
O14 -0.00927 -0.00028 -0.01182
O15 -0.00134 0.00161 -0.00060
O16 0.00342 -0.00019 0.00343
O17 0.00197 -0.00043 -0.00149
O18 0.00047 -0.00059 -0.00273
Sn1 -0.18360 0.00699 0.00407
Sn2 0.00151 -0.00215 0.00039
Sn3 -0.00071 -0.00152 0.00083
Sn4 0.00186 0.00134 0.00154
Pb1 0.00075 0.00104 0.00188
Pb2 -0.00509 0.00180 0.00171
Pb3 0.01014 -0.00113 -0.00660
Pb4 0.00358 0.00221 -0.00109
Pb5 -0.00059 0.00004 0.00034

Sn1 moved by -0.01500 -0.00003 0.00000; energy -94918.715486
B1 0.00100 -0.00079 0.00107
B2 0.00796 0.00367 -0.00608
B3 -0.00159 0.00116 0.00205
B4 -0.00220 0.00089 -0.00060
B5 -0.00017 -0.00027 -0.00393
B6 -0.07375 0.00194 -0.01716
O1 0.00052 -0.00012 -0.00210
O2 -0.01287 -0.01052 -0.00210
O3 0.00072 0.00017 -0.00042
O4 -0.00070 0.00136 -0.00460
O5 -0.01645 -0.03065 0.03891
O6 -0.08764 0.05613 -0.03275
O7 0.00010 0.00023 -0.00179
O8 0.00072 0.00146 0.00105
O9 -0.00006 -0.00167 0.00199
O10 0.00054 0.00061 0.00135
O11 -0.00150 -0.00229 0.00065
O12 -0.00078 0.00077 0.00288
O13 -0.00032 0.00133 0.00262
O14 0.00825 -0.00011 0.01250
O15 -0.00328 -0.00200 0.00227
O16 0.00060 -0.00176 -0.00025
O17 0.00126 -0.00052 -0.00046
O18 0.00183 -0.00138 -0.00208
Sn1 0.19166 -0.01779 0.00064
Sn2 -0.00106 -0.00306 0.00045
Sn3 -0.00071 -0.00150 0.00035
Sn4 -0.00141 -0.00077 -0.00068
Pb1 0.00060 0.00048 0.00254
Pb2 0.00668 -0.00237 0.00526
Pb3 -0.01044 0.00647 0.00046
Pb4 -0.00666 0.00098 -0.00210
Pb5 -0.00082 -0.00007 0.00008

Sn1 moved by 0.00431 0.01437 -0.00001; energy -94918.715165
B1 0.00225 -0.00180 -0.00227
B2 -0.01160 0.01012 0.02770
B3 -0.00528 0.00137 0.00618
B4 -0.00367 0.00076 0.00117
B5 -0.00242 0.00393 -0.00293
B6 0.02731 0.00715 -0.00407
O1 -0.00051 0.00004 0.00129
O2 0.01225 0.10031 0.05093
O3 0.00163 -0.00022 -0.00193
O4 0.00297 -0.00135 -0.00186
O5 0.04143 0.06249 -0.06402
O6 -0.03378 0.03343 -0.01568
O7 -0.00152 -0.00768 -0.00670
O8 0.00098 0.00040 -0.00118
O9 0.00081 -0.00759 0.00416
O10 0.00381 -0.00435 0.00165
O11 0.01397 -0.00016 -0.00833
O12 -0.00512 -0.00339 -0.01674
O13 -0.00323 -0.01204 0.00176
O14 -0.00876 -0.00029 0.00909
O15 -0.00548 -0.00462 0.00558
O16 0.00641 -0.01136 0.00094
O17 0.00312 0.00064 -0.00210
O18 0.00017 0.00118 -0.00261
Sn1 -0.04364 -0.22862 0.02967
Sn2 0.00208 -0.00716 0.00805
Sn3 -0.00069 0.01092 0.00163
Sn4 0.00072 -0.00650 -0.00131
Pb1 0.00087 -0.00048 0.00151
Pb2 -0.00107 0.00883 -0.00722
Pb3 0.00873 0.03294 -0.00173
Pb4 -0.00096 0.01802 -0.01053
Pb5 -0.00178 0.00508 -0.00009

Sn1 moved by -0.00431 -0.01437 0.00001; energy -94918.715274
B1 -0.00347 0.00014 0.00282
B2 0.01591 -0.00887 -0.03328
B3 0.00096 0.00088 -0.00129
B4 -0.00153 0.00070 -0.00164
B5 -0.00022 -0.00487 -0.00475
B6 -0.03037 -0.00647 0.00749
O1 0.00211 -0.00083 -0.00374
O2 -0.01347 -0.09254 -0.04101
O3 0.00055 0.00057 0.00149
O4 -0.00221 0.00180 -0.00449
O5 -0.03888 -0.06018 0.05690
O6 0.03634 -0.03270 0.01670
O7 0.00160 0.00852 0.00275
O8 0.00067 0.00229 0.00273
O9 0.00013 0.00494 -0.00168
O10 -0.00151 0.00616 -0.00047
O11 -0.01035 -0.00057 0.01019
O12 0.00284 0.00390 0.01864
O13 0.00293 0.01142 0.00375
O14 0.00760 -0.00016 -0.00894
O15 0.00090 0.00425 -0.00395
O16 -0.00236 0.00939 0.00230
O17 0.00009 -0.00161 0.00013
O18 0.00212 -0.00317 -0.00221
Sn1 0.03973 0.21696 -0.03352
Sn2 -0.00159 0.00191 -0.00725
Sn3 -0.00069 -0.01403 -0.00044
Sn4 -0.00024 0.00722 0.00229
Pb1 0.00047 0.00201 0.00289
Pb2 0.00260 -0.00957 0.01423
Pb3 -0.00879 -0.02785 -0.00443
Pb4 -0.00223 -0.01453 0.00727
Pb5 0.00037 -0.00511 0.00051

Sn1 moved by 0.00275 0.00267 0.01450; energy -94918.715483
B1 -0.00287 0.00064 0.00183
B2 -0.01109 0.01711 0.04160
B3 -0.00146 0.00252 0.00921
B4 -0.00317 0.00153 0.00988
B5 -0.00009 -0.00332 -0.01563
B6 -0.00931 -0.00659 0.01726
O1 0.00123 -0.00204 -0.00385
O2 0.00671 0.06936 0.05391
O3 -0.00059 -0.00064 -0.00550
O4 -0.00047 0.00350 -0.00990
O5 -0.03387 -0.03634 0.05966
O6 0.05522 -0.01974 0.04213
O7 0.00277 0.00159 -0.00600
O8 0.00128 -0.00189 -0.00828
O9 -0.00069 -0.00291 0.00888
O10 0.00420 0.00086 0.00709
O11 0.01755 -0.00284 -0.00822
O12 -0.00678 -0.00305 -0.01794
O13 -0.00424 -0.00275 0.01023
O14 0.00246 -0.00192 -0.01574
O15 -0.00221 -0.00050 -0.00065
O16 0.00168 -0.00322 0.00254
O17 0.00455 0.00091 -0.00695
O18 -0.00101 -0.00136 -0.00899
Sn1 -0.03131 -0.01517 -0.18719
Sn2 0.00233 -0.00499 0.01225
Sn3 0.00005 0.00370 -0.00180
Sn4 0.00019 0.00458 0.01033
Pb1 0.00031 -0.00103 0.00821
Pb2 0.00224 -0.01390 0.01712
Pb3 0.00799 0.01404 -0.02208
Pb4 -0.00072 -0.00003 -0.00078
Pb5 -0.00088 0.00389 0.00738

Sn1 moved by -0.00275 -0.00267 -0.01450; energy -94918.715549
B1 0.00163 -0.00230 -0.00132
B2 0.01539 -0.01548 -0.04681
B3 -0.00295 -0.00024 -0.00417
B4 -0.00204 -0.00007 -0.01029
B5 -0.00247 0.00236 0.00797
B6 0.00597 0.00744 -0.01371
O1 0.00036 0.00126 0.00141
O2 -0.00793 -0.06189 -0.04554
O3 0.00275 0.00099 0.00498
O4 0.00129 -0.00307 0.00354
O5 0.03623 0.03903 -0.06470
O6 -0.05440 0.02183 -0.04110
O7 -0.00272 -0.00100 0.00187
O8 0.00038 0.00455 0.00977
O9 0.00168 0.00026 -0.00640
O10 -0.00190 0.00094 -0.00591
O11 -0.01383 0.00203 0.01004
O12 0.00445 0.00355 0.01977
O13 0.00391 0.00218 -0.00464
O14 -0.00358 0.00149 0.01608
O15 -0.00237 0.00013 0.00228
O16 0.00233 0.00131 0.00074
O17 -0.00131 -0.00185 0.00495
O18 0.00329 -0.00060 0.00414
Sn1 0.02950 0.00174 0.18270
Sn2 -0.00184 -0.00025 -0.01131
Sn3 -0.00147 -0.00672 0.00290
Sn4 0.00028 -0.00403 -0.00941
Pb1 0.00104 0.00254 -0.00376
Pb2 -0.00067 0.01341 -0.01016
Pb3 -0.00816 -0.00896 0.01562
Pb4 -0.00230 0.00330 -0.00260
Pb5 -0.00053 -0.00387 -0.00692

Sn2 moved by 0.01500 0.00003 0.00000; energy -94918.715546
B1 -0.00246 -0.00001 0.00059
B2 0.07357 0.00483 0.01942
B3 -0.00334 0.00120 0.00073
B4 -0.01017 -0.00125 0.01032
B5 -0.00189 -0.00069 -0.00345
B6 -0.00203 0.00020 0.00156
O1 0.00167 -0.00159 -0.00182
O2 -0.00907 -0.00074 -0.01005
O3 0.00160 0.00179 0.00146
O4 0.00123 0.00180 -0.00359
O5 0.00061 0.00055 -0.00202
O6 0.00036 0.00095 0.00050
O7 0.00005 0.00021 -0.00083
O8 0.01768 0.02608 0.01214
O9 0.00151 -0.00271 0.00272
O10 0.00139 0.00091 0.00099
O11 0.02432 0.02831 -0.04538
O12 0.06844 -0.05425 0.02147
O13 -0.00027 -0.00025 0.00251
O14 -0.00058 -0.00021 0.00037
O15 -0.00269 -0.00049 -0.00019
O16 0.00274 -0.00001 -0.00003
O17 0.00706 0.00218 -0.00111
O18 -0.00023 -0.00183 -0.00549
Sn1 0.00103 -0.00089 0.00053
Sn2 -0.18093 -0.00313 0.00597
Sn3 -0.00062 -0.00129 -0.00026
Sn4 0.00177 0.00042 -0.00016
Pb1 0.00546 0.00149 0.00302
Pb2 0.00067 -0.00006 0.00317
Pb3 -0.00651 0.00636 -0.00641
Pb4 -0.00148 0.00013 -0.00147
Pb5 0.01110 -0.00804 -0.00521

Sn2 moved by -0.01500 -0.00003 0.00000; energy -94918.715502
B1 0.00126 -0.00169 -0.00003
B2 -0.07012 -0.00321 -0.02590
B3 -0.00103 0.00106 0.00428
B4 0.00513 0.00268 -0.01115
B5 -0.00070 -0.00027 -0.00421
B6 -0.00109 0.00044 0.00167
O1 -0.00008 0.00084 -0.00062
O2 0.00748 0.00284 0.01513
O3 0.00062 -0.00150 -0.00201
O4 -0.00045 -0.00140 -0.00273
O5 -0.00025 0.00024 -0.00138
O6 0.00177 0.00030 0.00035
O7 0.00003 0.00049 -0.00324
O8 -0.01647 -0.02329 -0.01049
O9 -0.00056 0.00005 -0.00023
O10 0.00093 0.00084 0.00020
O11 -0.01934 -0.02765 0.04453
O12 -0.07846 0.05926 -0.02253
O13 -0.00003 -0.00033 0.00305
O14 -0.00064 -0.00015 0.00011
O15 -0.00188 0.00013 0.00182
O16 0.00124 -0.00193 0.00329
O17 -0.00397 -0.00315 -0.00086
O18 0.00258 -0.00013 0.00080
Sn1 -0.00154 -0.00393 -0.00272
Sn2 0.18885 -0.00859 0.00096
Sn3 -0.00080 -0.00175 0.00141
Sn4 -0.00133 0.00017 0.00105
Pb1 -0.00413 -0.00009 0.00155
Pb2 0.00086 -0.00051 0.00378
Pb3 0.00637 -0.00125 0.00018
Pb4 -0.00162 0.00319 -0.00187
Pb5 -0.01262 0.00827 0.00582

Sn2 moved by 0.00431 0.01437 -0.00001; energy -94918.715078
B1 -0.00290 0.00730 0.00263
B2 0.02692 0.00718 -0.00894
B3 -0.00057 -0.00050 -0.00273
B4 -0.01351 0.00532 0.03309
B5 -0.00324 -0.00072 -0.00178
B6 -0.00224 0.00060 0.00179
O1 0.00008 -0.01162 -0.00309
O2 -0.00821 0.00161 0.00970
O3 0.00651 -0.01031 0.00134
O4 -0.00197 -0.00515 0.00204
O5 0.00092 0.00080 -0.00168
O6 0.00086 0.00205 0.00076
O7 -0.00140 0.00169 0.00139
O8 0.02804 0.11124 0.05470
O9 0.00197 -0.00245 0.00244
O10 0.00150 0.00034 -0.00034
O11 0.04521 0.05332 -0.05746
O12 -0.04112 0.03856 -0.01517
O13 -0.00177 -0.00532 -0.00065
O14 -0.00066 -0.00022 -0.00042
O15 -0.00260 -0.00749 0.00400
O16 0.00536 -0.00713 0.00255
O17 0.01488 0.00522 -0.01104
O18 -0.00347 -0.00526 -0.01796
Sn1 0.00057 -0.00657 -0.00215
Sn2 -0.05174 -0.23819 0.01377
Sn3 -0.00061 -0.00240 -0.00114
Sn4 0.00068 -0.00455 0.00561
Pb1 0.00210 0.01750 -0.00687
Pb2 -0.00059 0.00419 0.00273
Pb3 -0.00108 0.01012 -0.01420
Pb4 -0.00203 0.01405 0.00302
Pb5 0.00409 0.02678 0.00405

Sn2 moved by -0.00431 -0.01437 0.00001; energy -94918.715187
B1 0.00165 -0.00891 -0.00216
B2 -0.02255 -0.00605 0.00346
B3 -0.00383 0.00278 0.00777
B4 0.00828 -0.00375 -0.03345
B5 0.00071 -0.00025 -0.00593
B6 -0.00088 0.00004 0.00147
O1 0.00152 0.01083 0.00062
O2 0.00652 0.00038 -0.00511
O3 -0.00431 0.01064 -0.00185
O4 0.00278 0.00559 -0.00840
O5 -0.00056 -0.00001 -0.00174
O6 0.00126 -0.00082 0.00006
O7 0.00149 -0.00102 -0.00548
O8 -0.02472 -0.10266 -0.04765
O9 -0.00104 -0.00019 0.00002
O10 0.00083 0.00141 0.00154
O11 -0.03985 -0.05326 0.05634
O12 0.03886 -0.03846 0.01712
O13 0.00148 0.00483 0.00628
O14 -0.00056 -0.00014 0.00088
O15 -0.00204 0.00711 -0.00235
O16 -0.00135 0.00525 0.00075
O17 -0.01160 -0.00610 0.00906
O18 0.00579 0.00325 0.01315
Sn1 -0.00107 0.00190 0.00008
Sn2 0.04855 0.22658 -0.01567
Sn3 -0.00081 -0.00062 0.00230
Sn4 -0.00021 0.00513 -0.00474
Pb1 -0.00088 -0.01585 0.01140
Pb2 0.00212 -0.00477 0.00425
Pb3 0.00090 -0.00520 0.00797
Pb4 -0.00103 -0.01080 -0.00648
Pb5 -0.00542 -0.02689 -0.00351

Sn2 moved by 0.00275 0.00267 0.01450; energy -94918.715417
B1 -0.00061 -0.00461 -0.01039
B2 -0.00826 -0.00753 0.00823
B3 -0.00393 0.00161 0.00397
B4 -0.00599 0.01673 0.04660
B5 -0.00035 0.00097 0.00169
B6 -0.00249 0.00078 0.01201
O1 -0.00298 -0.00269 0.00699
O2 0.00347 -0.00182 -0.01447
O3 0.00139 -0.00295 0.00015
O4 0.00048 -0.00042 -0.00423
O5 0.00168 0.00160 -0.00763
O6 -0.00170 0.00005 -0.00637
O7 0.00012 -0.00136 -0.00471
O8 0.01879 0.07998 0.06059
O9 0.00043 0.00220 -0.00479
O10 0.00023 0.00033 -0.00397
O11 -0.03245 -0.03399 0.06259
O12 0.04291 -0.01575 0.04003
O13 0.00330 0.00353 0.00061
O14 0.00027 -0.00282 -0.00870
O15 -0.00247 -0.00154 0.00937
O16 0.00354 0.00390 0.00691
O17 0.01786 0.00065 -0.01547
O18 -0.00626 -0.00517 -0.01898
Sn1 0.00002 0.00475 0.00930
Sn2 -0.03225 -0.03578 -0.19400
Sn3 -0.00146 -0.00354 0.00520
Sn4 -0.00103 -0.00377 0.01219
Pb1 0.00143 -0.00050 0.00215
Pb2 0.00053 0.00312 0.01065
Pb3 0.00082 -0.01390 0.01360
Pb4 -0.00141 0.00515 -0.00346
Pb5 0.00638 0.01279 -0.01564

Sn2 moved by -0.00275 -0.00267 -0.01450; energy -94918.715441
B1 -0.00059 0.00289 0.01087
B2 0.01228 0.00887 -0.01349
B3 -0.00047 0.00066 0.00099
B4 0.00096 -0.01465 -0.04654
B5 -0.00227 -0.00192 -0.00927
B6 -0.00065 -0.00013 -0.00872
O1 0.00453 0.00194 -0.00939
O2 -0.00507 0.00382 0.01921
O3 0.00079 0.00329 -0.00061
O4 0.00034 0.00086 -0.00210
O5 -0.00131 -0.00079 0.00419
O6 0.00382 0.00120 0.00720
O7 -0.00005 0.00205 0.00066
O8 -0.01562 -0.07148 -0.05518
O9 0.00055 -0.00485 0.00725
O10 0.00208 0.00141 0.00510
O11 0.03837 0.03503 -0.06265
O12 -0.04603 0.01696 -0.03789
O13 -0.00364 -0.00420 0.00485
O14 -0.00149 0.00244 0.00913
O15 -0.00210 0.00119 -0.00770
O16 0.00050 -0.00582 -0.00364
O17 -0.01449 -0.00161 0.01337
O18 0.00851 0.00313 0.01413
Sn1 -0.00052 -0.00957 -0.01145
Sn2 0.02943 0.02173 0.19226
Sn3 0.00005 0.00048 -0.00402
Sn4 0.00145 0.00430 -0.01119
Pb1 -0.00004 0.00199 0.00224
Pb2 0.00101 -0.00364 -0.00367
Pb3 -0.00096 0.01915 -0.01988
Pb4 -0.00164 -0.00187 0.00006
Pb5 -0.00775 -0.01284 0.01587

Sn3 moved by 0.01500 0.00003 0.00000; energy -94918.715671
B1 -0.00097 -0.00108 -0.00005
B2 0.00142 0.00044 -0.00273
B3 -0.01047 0.00134 0.00884
B4 -0.00407 0.00048 -0.00223
B5 0.07431 0.00690 0.01692
B6 -0.00292 -0.00024 0.00362
O1 0.00080 -0.00029 -0.00113
O2 -0.00084 0.00091 0.00226
O3 0.00070 -0.00127 -0.00434
O4 0.00577 0.00091 -0.00324
O5 0.00071 0.00062 -0.00285
O6 0.00127 0.00073 -0.00107
O7 0.01898 0.02353 0.01488
O8 0.00101 0.00144 0.00202
O9 0.02488 0.02965 -0.03687
O10 0.04688 -0.05334 0.01431
O11 0.00249 -0.00174 0.00290
O12 -0.00076 0.00035 0.00119
O13 -0.01121 -0.00178 -0.00555
O14 -0.00032 -0.00176 -0.00041
O15 -0.00204 -0.00017 0.00076
O16 0.00176 -0.00071 0.00198
O17 0.00251 0.00076 -0.00154
O18 0.00168 -0.00102 0.00061
Sn1 -0.00025 -0.00238 -0.00029
Sn2 0.00033 -0.00254 -0.00039
Sn3 -0.16502 -0.00689 0.00060
Sn4 0.00481 0.00134 -0.00129
Pb1 0.00201 0.00043 0.00253
Pb2 0.01538 -0.00266 -0.00177
Pb3 -0.00775 0.00591 -0.00565
Pb4 -0.00024 0.00142 -0.00189
Pb5 -0.00085 0.00073 -0.00010

Sn3 moved by -0.01500 -0.00003 0.00000; energy -94918.715709
B1 -0.00025 -0.00058 0.00059
B2 0.00286 0.00065 -0.00286
B3 0.00583 0.00103 -0.00358
B4 -0.00113 0.00097 0.00175
B5 -0.07637 -0.00852 -0.02387
B6 -0.00022 0.00089 -0.00033
O1 0.00079 -0.00049 -0.00133
O2 -0.00092 0.00118 0.00260
O3 0.00145 0.00159 0.00369
O4 -0.00484 -0.00049 -0.00310
O5 -0.00035 0.00018 -0.00058
O6 0.00085 0.00053 0.00189
O7 -0.01842 -0.02300 -0.01905
O8 0.00062 0.00125 -0.00045
O9 -0.02593 -0.03438 0.04219
O10 -0.04002 0.05102 -0.01105
O11 0.00111 0.00098 -0.00102
O12 -0.00153 0.00022 0.00065
O13 0.01077 0.00124 0.01104
O14 -0.00093 0.00130 0.00083
O15 -0.00255 -0.00019 0.00087
O16 0.00224 -0.00122 0.00127
O17 0.00070 -0.00174 -0.00040
O18 0.00061 -0.00095 -0.00540
Sn1 -0.00025 -0.00243 -0.00188
Sn2 0.00015 -0.00270 0.00124
Sn3 0.16029 0.01079 -0.00471
Sn4 -0.00431 -0.00061 0.00204
Pb1 -0.00064 0.00107 0.00191
Pb2 -0.01372 0.00195 0.00863
Pb3 0.00752 -0.00073 -0.00066
Pb4 -0.00283 0.00189 -0.00144
Pb5 -0.00057 -0.00071 0.00054

Sn3 moved by 0.00431 0.01437 -0.00001; energy -94918.715089
B1 -0.00119 -0.00092 -0.00076
B2 -0.00066 0.00002 -0.00016
B3 -0.01220 0.01363 0.02880
B4 0.00082 0.00055 -0.00615
B5 0.02302 0.00312 -0.01807
B6 -0.00310 0.00525 0.00232
O1 0.00084 0.00078 -0.00021
O2 -0.00193 -0.00729 -0.00092
O3 -0.00206 -0.00518 -0.01548
O4 0.01052 -0.00118 -0.01220
O5 0.00094 -0.00545 0.00035
O6 0.00291 -0.00379 -0.00010
O7 0.02557 0.08389 0.05319
O8 -0.00116 0.00221 0.00561
O9 0.05386 0.06011 -0.04842
O10 -0.04199 0.05149 -0.01565
O11 0.00389 -0.00256 0.00394
O12 -0.00064 0.00013 0.00000
O13 -0.00930 0.00302 0.01760
O14 -0.00357 -0.01224 -0.00197
O15 -0.00132 0.00012 0.00101
O16 0.00130 0.00202 0.00373
O17 -0.00415 -0.00647 0.00553
O18 0.00678 -0.01224 -0.00010
Sn1 -0.00030 0.01012 0.00202
Sn2 0.00050 -0.00356 -0.00167
Sn3 -0.05376 -0.23443 0.01005
Sn4 0.00184 0.02020 -0.00493
Pb1 0.00157 -0.00673 0.00721
Pb2 0.00792 0.03072 0.00818
Pb3 -0.00223 0.01394 -0.01870
Pb4 -0.00138 -0.00489 -0.00426
Pb5 -0.00134 0.00558 0.00021

Sn3 moved by -0.00431 -0.01437 0.00001; energy -94918.715104
B1 -0.00002 -0.00075 0.00129
B2 0.00488 0.00108 -0.00537
B3 0.00770 -0.01147 -0.02382
B4 -0.00598 0.00091 0.00566
B5 -0.02574 -0.00425 0.01034
B6 0.00002 -0.00462 0.00099
O1 0.00075 -0.00156 -0.00223
O2 0.00017 0.00926 0.00571
O3 0.00423 0.00555 0.01489
O4 -0.00972 0.00157 0.00588
O5 -0.00053 0.00626 -0.00377
O6 -0.00079 0.00500 0.00092
O7 -0.02686 -0.08716 -0.06232
O8 0.00279 0.00048 -0.00404
O9 -0.05579 -0.06462 0.05454
O10 0.04543 -0.04999 0.01714
O11 -0.00025 0.00178 -0.00204
O12 -0.00166 0.00043 0.00182
O13 0.00895 -0.00350 -0.01180
O14 0.00233 0.01189 0.00244
O15 -0.00326 -0.00048 0.00062
O16 0.00270 -0.00393 -0.00048
O17 0.00732 0.00549 -0.00747
O18 -0.00451 0.01028 -0.00474
Sn1 -0.00024 -0.01486 -0.00418
Sn2 0.00000 -0.00169 0.00252
Sn3 0.05587 0.23763 -0.00773
Sn4 -0.00133 -0.01971 0.00580
Pb1 -0.00022 0.00824 -0.00272
Pb2 -0.00652 -0.03119 -0.00129
Pb3 0.00205 -0.00863 0.01238
Pb4 -0.00172 0.00809 0.00084
Pb5 -0.00008 -0.00556 0.00023

Sn3 moved by 0.00275 0.00267 0.01450; energy -94918.715540
B1 -0.00128 0.00272 0.00877
B2 0.00312 0.00146 0.00430
B3 -0.01459 0.02010 0.04696
B4 -0.00385 0.00091 0.00194
B5 -0.00653 -0.00809 0.00869
B6 -0.00085 -0.00036 -0.00984
O1 0.00206 -0.00389 -0.00927
O2 0.00167 0.00354 -0.00190
O3 -0.00321 -0.00470 -0.01977
O4 0.01655 -0.00519 -0.01316
O5 0.00012 -0.00060 0.00571
O6 0.00380 0.00042 0.00631
O7 0.02082 0.06963 0.06980
O8 0.00064 -0.00031 -0.00175
O9 -0.03252 -0.03050 0.04463
O10 0.03205 -0.00984 0.03302
O11 0.00200 0.00336 -0.00605
O12 -0.00327 -0.00051 -0.00440
O13 0.00234 -0.00097 -0.01154
O14 -0.00370 -0.00216 0.00824
O15 -0.00168 0.00131 -0.00506
O16 0.00071 -0.00360 -0.00579
O17 0.00136 -0.00083 -0.00090
O18 0.00025 -0.00121 -0.00198
Sn1 -0.00003 0.00092 -0.00293
Sn2 -0.00050 -0.00426 0.00496
Sn3 -0.02782 -0.03407 -0.17624
Sn4 -0.00026 -0.00060 -0.00011
Pb1 0.00248 -0.00362 0.01436
Pb2 0.01150 0.01229 -0.01766
Pb3 0.00043 -0.01205 0.01310
Pb4 -0.00115 0.00623 0.00931
Pb5 -0.00066 0.00443 0.00826

Sn3 moved by -0.00275 -0.00267 -0.01450; energy -94918.715497
B1 0.00008 -0.00440 -0.00826
B2 0.00116 -0.00036 -0.00994
B3 0.01004 -0.01836 -0.04244
B4 -0.00135 0.00054 -0.00235
B5 0.00420 0.00685 -0.01670
B6 -0.00228 0.00101 0.01310
O1 -0.00047 0.00313 0.00684
O2 -0.00342 -0.00139 0.00680
O3 0.00543 0.00511 0.01929
O4 -0.01591 0.00571 0.00692
O5 0.00023 0.00136 -0.00911
O6 -0.00166 0.00078 -0.00547
O7 -0.02273 -0.07548 -0.07976
O8 0.00102 0.00299 0.00325
O9 0.03210 0.02673 -0.04151
O10 -0.02932 0.01107 -0.03206
O11 0.00159 -0.00413 0.00796
O12 0.00099 0.00107 0.00628
O13 -0.00279 0.00051 0.01725
O14 0.00250 0.00179 -0.00778
O15 -0.00291 -0.00168 0.00670
O16 0.00330 0.00168 0.00904
O17 0.00187 -0.00010 -0.00111
O18 0.00204 -0.00076 -0.00290
Sn1 -0.00048 -0.00567 0.00085
Sn2 0.00099 -0.00095 -0.00412
Sn3 0.02960 0.03973 0.18321
Sn4 0.00071 0.00112 0.00104
Pb1 -0.00114 0.00517 -0.01001
Pb2 -0.01002 -0.01279 0.02484
Pb3 -0.00066 0.01708 -0.01938
Pb4 -0.00194 -0.00290 -0.01265
Pb5 -0.00076 -0.00448 -0.00783

Sn4 moved by 0.01500 0.00003 0.00000; energy -94918.715709
B1 -0.00156 -0.00083 0.00084
B2 0.00192 0.00041 -0.00304
B3 -0.00345 0.00036 0.00359
B4 0.07322 0.01724 0.01734
B5 -0.00300 -0.00031 -0.00586
B6 -0.01025 -0.00174 0.00861
O1 0.00059 -0.00091 -0.00170
O2 -0.00097 0.00107 0.00274
O3 0.00148 0.00124 -0.00190
O4 0.00034 -0.00010 -0.00455
O5 0.00560 0.00218 -0.00188
O6 0.00053 -0.00017 -0.00317
O7 0.00109 -0.00119 -0.00255
O8 -0.01133 -0.00324 -0.00413
O9 0.00191 0.00076 0.00042
O10 0.00071 0.00150 0.00317
O11 0.00182 -0.00067 0.00118
O12 -0.00136 0.00030 0.00111
O13 0.00002 -0.00028 0.00398
O14 0.01990 0.02994 0.01594
O15 -0.00122 -0.00125 0.00232
O16 0.00227 -0.00084 0.00164
O17 0.04276 0.02800 -0.05752
O18 0.02694 -0.04650 0.01317
Sn1 0.00137 -0.00239 -0.00143
Sn2 0.00179 -0.00262 -0.00115
Sn3 0.00384 -0.00126 -0.00079
Sn4 -0.16021 -0.02301 0.01781
Pb1 0.00007 -0.00038 0.00312
Pb2 0.01362 -0.00385 -0.00156
Pb3 -0.00010 0.00313 -0.00361
Pb4 -0.00144 0.00157 -0.00215
Pb5 -0.00693 0.00383 0.00003

Sn4 moved by -0.01500 -0.00003 0.00000; energy -94918.715698
B1 0.00034 -0.00084 -0.00031
B2 0.00235 0.00069 -0.00255
B3 -0.00091 0.00189 0.00139
B4 -0.07880 -0.01531 -0.01846
B5 0.00037 -0.00063 -0.00175
B6 0.00735 0.00232 -0.00575
O1 0.00100 0.00013 -0.00075
O2 -0.00078 0.00102 0.00212
O3 0.00069 -0.00090 0.00143
O4 0.00046 0.00054 -0.00177
O5 -0.00537 -0.00139 -0.00152
O6 0.00164 0.00140 0.00416
O7 -0.00099 0.00196 -0.00145
O8 0.01314 0.00592 0.00561
O9 -0.00091 -0.00337 0.00202
O10 0.00163 0.00024 -0.00204
O11 0.00177 -0.00010 0.00071
O12 -0.00093 0.00027 0.00074
O13 -0.00030 -0.00032 0.00155
O14 -0.02157 -0.03005 -0.01530
O15 -0.00337 0.00088 -0.00069
O16 0.00173 -0.00108 0.00161
O17 -0.03634 -0.02701 0.05150
O18 -0.02803 0.04780 -0.02029
Sn1 -0.00190 -0.00238 -0.00074
Sn2 -0.00131 -0.00260 0.00201
Sn3 -0.00527 -0.00191 0.00206
Sn4 0.16146 0.01761 -0.01007
Pb1 0.00127 0.00195 0.00134
Pb2 -0.01219 0.00342 0.00861
Pb3 -0.00009 0.00197 -0.00265
Pb4 -0.00164 0.00175 -0.00119
Pb5 0.00552 -0.00387 0.00042

Sn4 moved by 0.00431 0.01437 -0.00001; energy -94918.715051
B1 -0.00421 -0.00058 0.00171
B2 0.00171 0.00083 -0.00395
B3 -0.00519 0.00657 0.00504
B4 0.01310 0.00993 -0.01446
B5 0.00165 -0.00194 -0.00942
B6 -0.01322 0.00503 0.03495
O1 -0.00035 -0.00676 -0.00424
O2 -0.00123 0.00192 0.00278
O3 0.00383 -0.00400 -0.00055
O4 0.00135 -0.00722 -0.00050
O5 0.01233 0.00204 -0.01203
O6 -0.00358 0.00025 -0.01670
O7 -0.00190 -0.01128 -0.00475
O8 -0.00314 -0.00054 0.01273
O9 -0.00392 -0.00798 0.00692
O10 0.00687 -0.01123 0.00178
O11 0.00220 -0.00059 0.00186
O12 -0.00102 0.00184 0.00209
O13 -0.00201 0.00094 0.00693
O14 0.03342 0.10653 0.05899
O15 0.00001 -0.00216 0.00331
O16 0.00278 -0.00144 0.00046
O17 0.05940 0.04794 -0.05181
O18 -0.03942 0.05010 -0.02583
Sn1 0.00124 -0.00955 0.00417
Sn2 0.00082 -0.00746 -0.00311
Sn3 0.00147 0.01830 -0.00444
Sn4 -0.06644 -0.24053 0.01034
Pb1 0.00060 0.01266 0.00908
Pb2 0.00618 0.03035 0.00763
Pb3 -0.00064 0.00770 -0.00444
Pb4 -0.00132 0.00070 -0.00360
Pb5 -0.00137 0.00965 -0.01091

Sn4 moved by -0.00431 -0.01437 0.00001; energy -94918.715076
B1 0.00306 -0.00111 -0.00122
B2 0.00256 0.00027 -0.00162
B3 0.00076 -0.00429 -0.00014
B4 -0.01818 -0.00842 0.01411
B5 -0.00428 0.00100 0.00183
B6 0.01013 -0.00428 -0.03167
O1 0.00193 0.00607 0.00183
O2 -0.00053 0.00017 0.00207
O3 -0.00165 0.00439 0.00011
O4 -0.00059 0.00763 -0.00580
O5 -0.01193 -0.00119 0.00861
O6 0.00572 0.00094 0.01757
O7 0.00198 0.01198 0.00071
O8 0.00488 0.00318 -0.01146
O9 0.00493 0.00535 -0.00447
O10 -0.00454 0.01297 -0.00062
O11 0.00140 -0.00018 0.00000
O12 -0.00128 -0.00128 -0.00025
O13 0.00173 -0.00154 -0.00141
O14 -0.03278 -0.10120 -0.05282
O15 -0.00463 0.00182 -0.00170
O16 0.00121 -0.00047 0.00281
O17 -0.05431 -0.04860 0.04751
O18 0.04048 -0.05164 0.02046
Sn1 -0.00174 0.00476 -0.00637
Sn2 -0.00032 0.00232 0.00406
Sn3 -0.00295 -0.02124 0.00565
Sn4 0.06409 0.23455 -0.01224
Pb1 0.00079 -0.01116 -0.00474
Pb2 -0.00454 -0.03099 -0.00060
Pb3 0.00045 -0.00259 -0.00181
Pb4 -0.00177 0.00262 0.00025
Pb5 -0.00007 -0.00984 0.01138

Sn4 moved by 0.00275 0.00267 0.01450; energy -94918.715393
B1 0.00103 0.00096 0.00551
B2 0.00125 0.00202 0.00738
B3 -0.00193 -0.00149 -0.00836
B4 -0.00498 -0.01017 0.02393
B5 -0.00275 0.00011 -0.00207
B6 -0.01022 0.01583 0.05061
O1 0.00412 0.00276 -0.00429
O2 0.00054 -0.00226 -0.00625
O3 0.00335 0.00250 0.00503
O4 0.00050 -0.00104 0.00491
O5 0.01526 -0.00186 -0.01359
O6 -0.00534 -0.00056 -0.01793
O7 -0.00354 -0.00100 0.00607
O8 0.00397 0.00091 -0.01561
O9 0.00064 -0.00170 0.00060
O10 -0.00053 0.00044 0.00085
O11 0.00360 0.00137 -0.00532
O12 -0.00353 -0.00069 -0.00578
O13 -0.00050 -0.00168 0.00015
O14 0.02336 0.08144 0.06787
O15 -0.00339 0.00367 -0.00610
O16 0.00045 -0.00242 -0.00370
O17 -0.04687 -0.02738 0.05152
O18 0.03718 -0.01791 0.03350
Sn1 0.00131 -0.00587 0.00996
Sn2 -0.00004 0.00189 0.01038
Sn3 -0.00129 -0.00275 0.00008
Sn4 -0.02088 -0.04374 -0.19877
Pb1 0.00103 0.00689 0.00328
Pb2 0.01025 0.01113 -0.01667
Pb3 0.00014 0.00643 0.00408
Pb4 -0.00202 -0.00059 0.00449
Pb5 -0.00016 -0.01523 0.01426

Sn4 moved by -0.00275 -0.00267 -0.01450; energy -94918.715404
B1 -0.00228 -0.00261 -0.00493
B2 0.00301 -0.00092 -0.01294
B3 -0.00245 0.00374 0.01330
B4 -0.00043 0.01187 -0.02421
B5 0.00014 -0.00106 -0.00560
B6 0.00720 -0.01459 -0.04681
O1 -0.00256 -0.00364 0.00175
O2 -0.00229 0.00433 0.01107
O3 -0.00115 -0.00214 -0.00550
O4 0.00032 0.00149 -0.01123
O5 -0.01478 0.00263 0.01009
O6 0.00743 0.00172 0.01871
O7 0.00358 0.00174 -0.01008
O8 -0.00224 0.00172 0.01700
O9 0.00035 -0.00096 0.00190
O10 0.00285 0.00131 0.00035
O11 0.00000 -0.00213 0.00718
O12 0.00123 0.00125 0.00761
O13 0.00020 0.00110 0.00541
O14 -0.02276 -0.07550 -0.06295
O15 -0.00118 -0.00403 0.00772
O16 0.00355 0.00049 0.00690
O17 0.05236 0.02757 -0.05464
O18 -0.03589 0.01705 -0.03842
Sn1 -0.00181 0.00104 -0.01202
Sn2 0.00054 -0.00713 -0.00950
Sn3 -0.00009 -0.00028 0.00105
Sn4 0.01811 0.03522 0.19626
Pb1 0.00035 -0.00544 0.00104
Pb2 -0.00867 -0.01175 0.02343
Pb3 -0.00033 -0.00125 -0.01032
Pb4 -0.00106 0.00389 -0.00781
Pb5 -0.00124 0.01530 -0.01381

Pb1 moved by 0.01500 0.00003 0.00000; energy -94918.716000
B1 -0.01001 0.00053 0.00510
B2 0.00252 0.00070 -0.00293
B3 0.05822 0.00370 0.02277
B4 -0.00271 0.00074 -0.00019
B5 -0.00190 -0.00053 -0.00350
B6 -0.00209 0.00028 0.00195
O1 0.01515 0.01307 0.01129
O2 -0.00113 0.00097 0.00314
O3 0.04942 -0.04788 0.00951
O4 0.00108 0.01593 -0.02100
O5 0.00082 -0.00073 -0.00060
O6 0.00133 0.00057 0.00048
O7 -0.00701 0.00028 -0.01264
O8 0.00032 0.00082 0.00042
O9 0.00104 -0.00104 0.00073
O10 0.00061 0.00137 0.00054
O11 0.00101 -0.00102 0.00184
O12 -0.00171 0.00267 0.00143
O13 -0.00003 -0.00060 0.00241
O14 -0.00064 -0.00055 -0.00008
O15 0.00194 0.00049 0.00213
O16 0.00183 -0.00272 -0.00244
O17 0.00234 -0.00079 -0.00160
O18 0.00137 -0.00011 -0.00331
Sn1 -0.00018 -0.00221 -0.00151
Sn2 0.00503 -0.00237 0.00019
Sn3 0.00062 -0.00098 0.00212
Sn4 -0.00036 0.00036 0.00090
Pb1 -0.12280 0.01658 -0.00868
Pb2 -0.00595 0.00173 0.00104
Pb3 -0.00041 0.00323 -0.00306
Pb4 0.00033 0.00184 -0.00103
Pb5 0.01196 -0.00434 -0.00540

Pb1 moved by -0.01500 -0.00003 0.00000; energy -94918.716003
B1 0.00853 -0.00208 -0.00435
B2 0.00179 0.00038 -0.00267
B3 -0.06196 -0.00203 -0.01699
B4 -0.00251 0.00073 -0.00023
B5 -0.00069 -0.00043 -0.00414
B6 -0.00103 0.00036 0.00129
O1 -0.01320 -0.01400 -0.01382
O2 -0.00064 0.00112 0.00173
O3 -0.04282 0.04496 -0.00854
O4 -0.00097 -0.01640 0.01574
O5 -0.00046 0.00152 -0.00281
O6 0.00079 0.00067 0.00036
O7 0.00699 0.00043 0.00835
O8 0.00132 0.00178 0.00106
O9 -0.00007 -0.00162 0.00175
O10 0.00171 0.00037 0.00064
O11 0.00256 0.00021 0.00010
O12 -0.00055 -0.00209 0.00044
O13 -0.00027 0.00002 0.00315
O14 -0.00057 0.00021 0.00056
O15 -0.00642 -0.00085 -0.00047
O16 0.00217 0.00075 0.00553
O17 0.00093 -0.00015 -0.00039
O18 0.00091 -0.00182 -0.00155
Sn1 -0.00033 -0.00258 -0.00065
Sn2 -0.00456 -0.00267 0.00054
Sn3 -0.00202 -0.00203 -0.00092
Sn4 0.00083 0.00015 -0.00002
Pb1 0.11951 -0.01011 0.01023
Pb2 0.00741 -0.00228 0.00590
Pb3 0.00020 0.00194 -0.00321
Pb4 -0.00337 0.00144 -0.00230
Pb5 -0.01322 0.00407 0.00569

Pb1 moved by 0.00431 0.01437 -0.00001; energy -94918.715658
B1 -0.01003 0.01414 0.02179
B2 0.00447 -0.00052 -0.00905
B3 0.02396 0.00090 -0.00891
B4 0.00078 0.00662 -0.00062
B5 -0.00245 -0.00029 -0.00351
B6 -0.00395 -0.00009 0.00472
O1 0.01759 0.05763 0.03924
O2 -0.00280 0.00247 0.00708
O3 -0.03834 0.03540 -0.01124
O4 0.02593 0.04248 -0.03324
O5 0.00227 -0.00144 0.00012
O6 0.00143 0.00059 -0.00050
O7 -0.00891 0.00699 0.00999
O8 -0.00233 -0.01025 -0.00098
O9 0.00202 -0.00023 0.00119
O10 0.00059 0.00342 0.00152
O11 -0.00203 -0.00663 0.00802
O12 0.00252 -0.00854 0.00322
O13 -0.00009 -0.00086 0.00210
O14 -0.00285 -0.00820 -0.00389
O15 0.00661 -0.00195 -0.00630
O16 -0.00069 -0.00812 -0.01084
O17 0.00075 -0.00725 -0.00025
O18 0.00213 -0.00707 -0.00174
Sn1 0.00005 -0.00367 -0.00278
Sn2 0.00238 0.01387 -0.00405
Sn3 -0.00062 -0.00884 -0.00198
Sn4 -0.00110 0.01260 0.00469
Pb1 -0.01993 -0.16842 0.00118
Pb2 -0.00252 0.01061 -0.01063
Pb3 -0.00124 0.00793 -0.00359
Pb4 -0.00008 -0.00355 0.00576
Pb5 0.00648 0.03025 0.00349

Pb1 moved by -0.00431 -0.01437 0.00001; energy -94918.715605
B1 0.00868 -0.01585 -0.02125
B2 -0.00018 0.00161 0.00338
B3 -0.02849 0.00124 0.01372
B4 -0.00590 -0.00515 0.00020
B5 -0.00014 -0.00067 -0.00414
B6 0.00079 0.00073 -0.00141
O1 -0.01686 -0.06113 -0.04520
O2 0.00102 -0.00036 -0.00217
O3 0.04117 -0.03505 0.01092
O4 -0.02683 -0.04396 0.02962
O5 -0.00187 0.00222 -0.00352
O6 0.00069 0.00065 0.00131
O7 0.00897 -0.00616 -0.01379
O8 0.00397 0.01295 0.00253
O9 -0.00103 -0.00242 0.00130
O10 0.00174 -0.00166 -0.00032
O11 0.00560 0.00582 -0.00608
O12 -0.00481 0.00909 -0.00135
O13 -0.00021 0.00027 0.00346
O14 0.00161 0.00773 0.00429
O15 -0.01120 0.00153 0.00795
O16 0.00470 0.00618 0.01395
O17 0.00249 0.00626 -0.00175
O18 0.00013 0.00504 -0.00312
Sn1 -0.00054 -0.00112 0.00062
Sn2 -0.00183 -0.01913 0.00484
Sn3 -0.00080 0.00567 0.00304
Sn4 0.00152 -0.01195 -0.00371
Pb1 0.02358 0.17463 0.00402
Pb2 0.00403 -0.01100 0.01752
Pb3 0.00104 -0.00274 -0.00269
Pb4 -0.00299 0.00684 -0.00906
Pb5 -0.00803 -0.03011 -0.00308

Pb1 moved by 0.00275 0.00267 0.01450; energy -94918.715941
B1 -0.01446 0.01923 0.03553
B2 -0.00001 0.00094 0.00158
B3 -0.00967 -0.00473 0.00513
B4 -0.00045 -0.00003 -0.01478
B5 -0.00284 0.00197 0.00746
B6 -0.00187 0.00085 0.01102
O1 0.01604 0.04558 0.04994
O2 -0.00003 -0.00153 -0.00163
O3 0.02319 -0.00479 0.02732
O4 -0.01316 -0.01802 0.02548
O5 0.00096 0.00365 -0.00876
O6 -0.00141 0.00068 -0.00570
O7 0.00074 -0.00176 -0.01410
O8 -0.00223 0.00156 0.01136
O9 0.00281 0.00066 -0.00570
O10 -0.00129 0.00026 -0.00720
O11 0.00220 0.00055 -0.00197
O12 -0.00216 0.00235 0.00091
O13 0.00072 -0.00436 -0.00746
O14 0.00139 -0.00045 -0.00598
O15 0.01286 -0.00596 -0.00545
O16 -0.00097 -0.00798 -0.01658
O17 -0.00072 -0.00343 0.00648
O18 0.00391 -0.00142 0.00523
Sn1 -0.00051 -0.00319 0.00470
Sn2 0.00196 -0.00900 0.00117
Sn3 -0.00022 0.00216 0.01155
Sn4 0.00077 0.00936 0.00105
Pb1 -0.02721 -0.02526 -0.12545
Pb2 0.00243 -0.01283 0.01784
Pb3 -0.00028 0.00573 0.00629
Pb4 0.00125 -0.00058 0.01314
Pb5 0.00827 0.00977 -0.02242

Pb1 moved by -0.00275 -0.00267 -0.01450; energy -94918.715843
B1 0.01318 -0.02133 -0.03542
B2 0.00429 0.00017 -0.00713
B3 0.00550 0.00675 -0.00056
B4 -0.00479 0.00149 0.01433
B5 0.00026 -0.00293 -0.01513
B6 -0.00124 -0.00021 -0.00781
O1 -0.01571 -0.05072 -0.05636
O2 -0.00172 0.00361 0.00644
O3 -0.02086 0.00486 -0.02798
O4 0.01329 0.01760 -0.03127
O5 -0.00060 -0.00287 0.00537
O6 0.00354 0.00055 0.00656
O7 -0.00081 0.00258 0.01016
O8 0.00389 0.00113 -0.00985
O9 -0.00185 -0.00332 0.00820
O10 0.00361 0.00149 0.00838
O11 0.00142 -0.00129 0.00381
O12 -0.00014 -0.00178 0.00089
O13 -0.00102 0.00380 0.01304
O14 -0.00260 0.00014 0.00649
O15 -0.01765 0.00570 0.00714
O16 0.00502 0.00611 0.01985
O17 0.00394 0.00250 -0.00843
O18 -0.00159 -0.00061 -0.01004
Sn1 0.00001 -0.00157 -0.00687
Sn2 -0.00151 0.00373 -0.00024
Sn3 -0.00118 -0.00516 -0.01037
Sn4 -0.00030 -0.00865 -0.00008
Pb1 0.03056 0.03255 0.13383
Pb2 -0.00094 0.01218 -0.01090
Pb3 0.00009 -0.00063 -0.01257
Pb4 -0.00434 0.00390 -0.01659
Pb5 -0.00975 -0.00977 0.02311

Pb2 moved by 0.01500 0.00003 0.00000; energy -94918.716469
B1 -0.00135 -0.00023 0.00117
B2 0.00170 0.00073 -0.00176
B3 0.03527 -0.00558 -0.01490
B4 -0.01589 0.00008 -0.00608
B5 -0.01686 -0.00087 -0.01137
B6 0.02558 -0.00238 -0.01432
O1 0.00084 -0.00172 -0.00271
O2 -0.00068 -0.00024 0.00110
O3 -0.00327 -0.00111 0.00574
O4 0.00107 0.00239 0.00447
O5 -0.00498 0.00443 0.00086
O6 -0.00116 -0.00152 0.00580
O7 -0.00485 0.00374 0.00098
O8 0.00225 0.00195 0.00469
O9 0.00484 -0.00514 -0.00160
O10 0.00847 0.00122 -0.00081
O11 0.00223 0.00005 0.00038
O12 -0.00123 0.00061 0.00042
O13 0.00152 0.00061 0.00726
O14 -0.00163 0.00220 0.00292
O15 -0.00191 0.00009 0.00043
O16 0.00193 -0.00084 0.00099
O17 0.00568 -0.00240 -0.00288
O18 0.00422 0.00394 -0.00163
Sn1 -0.00612 -0.00250 0.00152
Sn2 0.00015 -0.00399 0.00046
Sn3 0.01388 0.00184 0.00848
Sn4 0.01307 0.00196 0.00738
Pb1 -0.00602 -0.00066 0.00547
Pb2 -0.05946 -0.00118 0.00189
Pb3 0.00241 0.00298 -0.00306
Pb4 -0.00178 0.00060 -0.00141
Pb5 0.00207 0.00090 0.00012

Pb2 moved by -0.01500 -0.00003 0.00000; energy -94918.716444
B1 0.00014 -0.00144 -0.00064
B2 0.00257 0.00036 -0.00384
B3 -0.03937 0.00810 0.01926
B4 0.01073 0.00147 0.00573
B5 0.01421 -0.00019 0.00359
B6 -0.02895 0.00279 0.01815
O1 0.00076 0.00095 0.00026
O2 -0.00108 0.00231 0.00375
O3 0.00539 0.00147 -0.00613
O4 -0.00077 -0.00163 -0.01130
O5 0.00566 -0.00374 -0.00417
O6 0.00326 0.00275 -0.00510
O7 0.00577 -0.00257 -0.00521
O8 -0.00061 0.00073 -0.00319
O9 -0.00380 0.00250 0.00410
O10 -0.00641 0.00088 0.00220
O11 0.00137 -0.00082 0.00151
O12 -0.00107 -0.00005 0.00143
O13 -0.00181 -0.00119 -0.00166
O14 -0.00065 -0.00303 -0.00232
O15 -0.00268 -0.00045 0.00121
O16 0.00207 -0.00108 0.00225
O17 -0.00248 0.00143 0.00091
O18 -0.00171 -0.00610 -0.00330
Sn1 0.00564 -0.00223 -0.00371
Sn2 0.00034 -0.00123 0.00040
Sn3 -0.01520 -0.00465 -0.00712
Sn4 -0.01272 -0.00164 -0.00668
Pb1 0.00733 0.00213 -0.00100
Pb2 0.06144 0.00022 0.00546
Pb3 -0.00260 0.00218 -0.00320
Pb4 -0.00130 0.00269 -0.00195
Pb5 -0.00348 -0.00093 0.00031

Pb2 moved by 0.00431 0.01437 -0.00001; energy -94918.716303
B1 0.00057 -0.00176 -0.00105
B2 0.00328 0.00006 -0.00492
B3 0.00286 -0.00683 -0.02278
B4 0.00199 0.00466 0.02173
B5 0.00116 0.00577 0.01942
B6 -0.00015 -0.00274 -0.02361
O1 0.00109 0.00156 0.00088
O2 -0.00049 0.00347 0.00569
O3 0.00654 0.00352 0.01536
O4 -0.00849 0.00976 -0.00015
O5 -0.00735 0.00215 0.00667
O6 0.00736 0.00042 0.01588
O7 0.00723 0.00547 -0.00373
O8 0.00147 0.00040 -0.01078
O9 -0.00504 -0.00553 -0.00789
O10 -0.00027 0.00491 0.00034
O11 0.00051 0.00014 0.00043
O12 -0.00125 0.00024 0.00216
O13 0.00217 -0.00304 -0.01009
O14 0.00498 -0.00165 0.00057
O15 -0.00377 0.00020 0.00071
O16 0.00194 -0.00107 0.00240
O17 -0.00256 -0.00626 -0.00908
O18 0.00301 -0.00373 -0.00586
Sn1 0.00006 0.00618 -0.01579
Sn2 0.00043 0.00140 0.00292
Sn3 0.00131 0.03113 0.00992
Sn4 0.00033 0.03244 0.00862
Pb1 0.00062 0.01055 -0.01148
Pb2 -0.01711 -0.07940 0.01088
Pb3 -0.00028 -0.00772 0.00070
Pb4 -0.00111 0.00600 0.00010
Pb5 -0.00102 -0.01070 0.00183

Pb2 moved by -0.00431 -0.01437 0.00001; energy -94918.716307
B1 -0.00179 0.00010 0.00160
B2 0.00099 0.00103 -0.00066
B3 -0.00688 0.00903 0.02750
B4 -0.00705 -0.00320 -0.02231
B5 -0.00390 -0.00668 -0.02694
B6 -0.00318 0.00340 0.02702
O1 0.00050 -0.00234 -0.00334
O2 -0.00127 -0.00140 -0.00084
O3 -0.00442 -0.00315 -0.01580
O4 0.00909 -0.00917 -0.00634
O5 0.00785 -0.00145 -0.00998
O6 -0.00523 0.00082 -0.01512
O7 -0.00614 -0.00371 -0.00061
O8 0.00015 0.00229 0.01234
O9 0.00600 0.00292 0.01030
O10 0.00229 -0.00256 0.00125
O11 0.00309 -0.00090 0.00144
O12 -0.00104 0.00032 -0.00031
O13 -0.00244 0.00244 0.01563
O14 -0.00716 0.00044 0.00009
O15 -0.00081 -0.00057 0.00091
O16 0.00206 -0.00086 0.00083
O17 0.00578 0.00532 0.00721
O18 -0.00057 0.00136 0.00077
Sn1 -0.00052 -0.01094 0.01367
Sn2 0.00006 -0.00664 -0.00207
Sn3 -0.00253 -0.03397 -0.00867
Sn4 -0.00001 -0.03202 -0.00779
Pb1 0.00065 -0.00910 0.01592
Pb2 0.01869 0.07832 -0.00395
Pb3 0.00010 0.01283 -0.00696
Pb4 -0.00197 -0.00270 -0.00343
Pb5 -0.00040 0.01074 -0.00136

Pb2 moved by 0.00275 0.00267 0.01450; energy -94918.716332
B1 -0.00091 0.00323 0.01040
B2 0.00152 0.00240 0.00924
B3 0.02249 -0.01071 -0.01196
B4 0.00111 0.01029 0.01887
B5 -0.00133 0.01105 0.01879
B6 0.01631 -0.00667 -0.01375
O1 0.00289 -0.00256 -0.01072
O2 0.00154 -0.00006 -0.00748
O3 -0.00333 0.00416 -0.00513
O4 0.00499 -0.00027 0.01669
O5 -0.00169 0.00294 0.00697
O6 -0.00180 0.00431 -0.00185
O7 -0.00729 0.00931 0.02248
O8 0.00003 -0.00183 -0.00829
O9 -0.00779 -0.01107 -0.00219
O10 0.00273 -0.00138 0.01173
O11 0.00363 0.00325 -0.00778
O12 -0.00408 -0.00096 -0.00725
O13 0.00073 -0.00421 -0.00917
O14 -0.00256 0.00832 0.02225
O15 -0.00171 0.00291 -0.00731
O16 0.00024 -0.00431 -0.00729
O17 -0.00607 -0.00930 -0.00211
O18 0.00458 -0.00626 0.00750
Sn1 -0.00267 -0.01118 0.01241
Sn2 -0.00003 -0.00273 0.00824
Sn3 -0.00347 0.01120 -0.01826
Sn4 -0.00301 0.01213 -0.01716
Pb1 -0.00252 -0.01104 0.01737
Pb2 -0.01176 -0.00742 -0.07962
Pb3 0.00052 0.00279 0.01144
Pb4 -0.00140 0.00182 0.00858
Pb5 0.00010 0.00184 0.01436

Pb2 moved by -0.00275 -0.00267 -0.01450; energy -94918.716225
B1 -0.00031 -0.00490 -0.00987
B2 0.00275 -0.00130 -0.01483
B3 -0.02710 0.01312 0.01722
B4 -0.00618 -0.00909 -0.01948
B5 -0.00148 -0.01170 -0.02626
B6 -0.01923 0.00724 0.01665
O1 -0.00130 0.00176 0.00826
O2 -0.00330 0.00218 0.01233
O3 0.00543 -0.00391 0.00457
O4 -0.00502 0.00159 -0.02435
O5 0.00228 -0.00252 -0.00976
O6 0.00397 -0.00302 0.00278
O7 0.00740 -0.00860 -0.02659
O8 0.00160 0.00453 0.00980
O9 0.00868 0.00828 0.00473
O10 -0.00068 0.00377 -0.00997
O11 -0.00004 -0.00400 0.00965
O12 0.00178 0.00153 0.00909
O13 -0.00099 0.00361 0.01475
O14 0.00135 -0.00876 -0.02167
O15 -0.00288 -0.00328 0.00896
O16 0.00377 0.00237 0.01053
O17 0.00938 0.00847 0.00010
O18 -0.00210 0.00380 -0.01289
Sn1 0.00215 0.00629 -0.01453
Sn2 0.00052 -0.00251 -0.00738
Sn3 0.00212 -0.01424 0.01918
Sn4 0.00344 -0.01150 0.01829
Pb1 0.00387 0.01268 -0.01298
Pb2 0.01404 0.00612 0.08720
Pb3 -0.00069 0.00234 -0.01765
Pb4 -0.00168 0.00150 -0.01193
Pb5 -0.00153 -0.00184 -0.01396

Pb3 moved by 0.01500 0.00003 0.00000; energy -94918.716428
B1 -0.01193 -0.00055 -0.00769
B2 0.03211 -0.00594 -0.01365
B3 -0.00250 0.00138 0.00312
B4 -0.00295 0.00076 0.00067
B5 0.03356 -0.00363 -0.02410
B6 -0.01138 0.00098 -0.00200
O1 0.00082 0.00158 0.00344
O2 -0.00533 0.00287 0.00369
O3 0.00086 0.00057 -0.00072
O4 0.00056 0.00061 -0.00356
O5 0.00298 -0.00231 -0.00383
O6 0.00354 0.00000 0.00014
O7 0.00039 -0.00051 -0.00315
O8 0.00078 0.00030 -0.00060
O9 -0.00413 0.00049 0.00650
O10 -0.00019 -0.00113 0.00858
O11 0.00071 0.00252 0.00583
O12 -0.00363 -0.00158 0.00623
O13 0.00120 0.00822 0.00693
O14 0.00042 -0.00002 0.00156
O15 0.00159 -0.00257 -0.00079
O16 0.01260 -0.00645 -0.00433
O17 0.00216 -0.00024 -0.00153
O18 0.00093 -0.00075 -0.00266
Sn1 0.00999 0.00358 0.00412
Sn2 -0.00615 -0.00168 0.00234
Sn3 -0.00834 -0.00147 0.00256
Sn4 0.00023 -0.00026 0.00081
Pb1 0.00037 -0.00034 0.00227
Pb2 0.00327 -0.00126 0.00379
Pb3 -0.06434 0.00465 0.00107
Pb4 0.01072 0.00226 0.00487
Pb5 0.00110 -0.00010 0.00010

Pb3 moved by -0.01500 -0.00003 0.00000; energy -94918.716433
B1 0.01054 -0.00120 0.00802
B2 -0.02822 0.00683 0.00877
B3 -0.00188 0.00088 0.00184
B4 -0.00225 0.00070 -0.00114
B5 -0.03591 0.00299 0.01581
B6 0.00830 -0.00026 0.00536
O1 0.00078 -0.00230 -0.00576
O2 0.00270 -0.00105 0.00133
O3 0.00131 -0.00023 0.00024
O4 0.00024 -0.00019 -0.00276
O5 -0.00270 0.00307 0.00040
O6 -0.00134 0.00114 0.00065
O7 -0.00031 0.00122 -0.00089
O8 0.00086 0.00238 0.00214
O9 0.00476 -0.00297 -0.00426
O10 0.00259 0.00291 -0.00729
O11 0.00328 -0.00350 -0.00369
O12 0.00137 0.00213 -0.00453
O13 -0.00027 -0.00802 -0.00151
O14 -0.00165 -0.00033 -0.00112
O15 -0.00610 0.00218 0.00241
O16 -0.00863 0.00485 0.00777
O17 0.00108 -0.00071 -0.00044
O18 0.00136 -0.00121 -0.00216
Sn1 -0.01055 -0.00866 -0.00648
Sn2 0.00671 -0.00349 -0.00154
Sn3 0.00691 -0.00162 -0.00137
Sn4 0.00023 0.00085 0.00009
Pb1 0.00097 0.00184 0.00213
Pb2 -0.00174 0.00068 0.00313
Pb3 0.06370 -0.00024 -0.00749
Pb4 -0.01363 0.00123 -0.00799
Pb5 -0.00251 0.00011 0.00033

Pb3 moved by 0.00431 0.01437 -0.00001; energy -94918.716222
B1 0.00658 0.00738 0.02424
B2 0.00027 -0.00892 -0.02692
B3 -0.00098 0.00032 0.00053
B4 -0.00204 0.00066 -0.00252
B5 0.00471 -0.00803 -0.03161
B6 0.00215 0.00421 0.02740
O1 0.00320 -0.00698 -0.01546
O2 0.00205 -0.00252 0.00273
O3 0.00071 0.00016 0.00058
O4 -0.00112 0.00066 -0.00339
O5 -0.00510 -0.00410 -0.00994
O6 0.00210 -0.00403 -0.00474
O7 0.00047 0.00220 0.00115
O8 0.00124 0.00418 0.00467
O9 -0.01104 0.00443 0.00883
O10 0.00711 0.00574 0.01585
O11 -0.00515 0.00349 0.00811
O12 0.00608 0.00403 0.01631
O13 0.01264 0.01209 0.00420
O14 0.00164 -0.00102 -0.01277
O15 -0.00917 -0.00037 -0.00818
O16 -0.00261 0.01578 0.01163
O17 0.00022 -0.00053 -0.00073
O18 0.00116 -0.00083 -0.00135
Sn1 -0.00105 0.03074 0.00675
Sn2 0.00206 0.00422 -0.01728
Sn3 0.00023 0.00879 -0.01578
Sn4 0.00078 0.00509 0.00331
Pb1 0.00119 0.00560 0.00430
Pb2 0.00188 -0.01091 0.00561
Pb3 -0.01616 -0.09374 -0.00864
Pb4 -0.00372 0.03178 0.00909
Pb5 -0.00032 -0.00958 0.00400

Pb3 moved by -0.00431 -0.01437 0.00001; energy -94918.716156
B1 -0.00796 -0.00898 -0.02368
B2 0.00376 0.01009 0.02150
B3 -0.00340 0.00195 0.00444
B4 -0.00317 0.00080 0.00204
B5 -0.00697 0.00702 0.02369
B6 -0.00527 -0.00360 -0.02448
O1 -0.00159 0.00621 0.01309
O2 -0.00444 0.00394 0.00228
O3 0.00147 0.00019 -0.00106
O4 0.00193 -0.00024 -0.00293
O5 0.00550 0.00486 0.00662
O6 0.00011 0.00494 0.00547
O7 -0.00040 -0.00150 -0.00521
O8 0.00041 -0.00151 -0.00312
O9 0.01180 -0.00691 -0.00653
O10 -0.00475 -0.00392 -0.01466
O11 0.00892 -0.00445 -0.00605
O12 -0.00836 -0.00347 -0.01452
O13 -0.01157 -0.01137 0.00115
O14 -0.00289 0.00068 0.01337
O15 0.00460 0.00003 0.00974
O16 0.00613 -0.01660 -0.00727
O17 0.00301 -0.00041 -0.00124
O18 0.00114 -0.00114 -0.00347
Sn1 0.00044 -0.03576 -0.00893
Sn2 -0.00151 -0.00942 0.01814
Sn3 -0.00170 -0.01191 0.01695
Sn4 -0.00032 -0.00455 -0.00245
Pb1 0.00015 -0.00409 0.00012
Pb2 -0.00036 0.01043 0.00134
Pb3 0.01559 0.09752 0.00154
Pb4 0.00079 -0.02838 -0.01231
Pb5 -0.00108 0.00955 -0.00357

Pb3 moved by 0.00275 0.00267 0.01450; energy -94918.716102
B1 0.00285 0.01221 0.02608
B2 0.02716 -0.00893 -0.01758
B3 -0.00298 0.00399 0.01430
B4 -0.00302 0.00187 0.01207
B5 0.01683 -0.01040 -0.02349
B6 -0.00133 0.00992 0.01898
O1 0.00352 -0.00719 -0.01447
O2 -0.01134 0.00621 0.02773
O3 -0.00132 -0.00139 -0.00855
O4 0.00111 0.00304 -0.01170
O5 -0.00592 -0.00837 -0.00258
O6 0.00644 -0.00706 0.00461
O7 0.00221 -0.00154 -0.01232
O8 0.00200 -0.00005 -0.00998
O9 -0.00090 0.00316 0.00791
O10 0.00002 0.00566 -0.00237
O11 0.00317 -0.00090 0.02117
O12 -0.00443 0.00354 -0.00210
O13 -0.00010 0.01261 0.02824
O14 -0.00022 -0.00341 -0.00870
O15 -0.01171 -0.00622 -0.00540
O16 -0.00251 0.01492 0.03184
O17 0.00506 0.00233 -0.00876
O18 -0.00104 -0.00180 -0.01090
Sn1 -0.00250 0.00696 -0.01745
Sn2 -0.00343 -0.01152 0.01665
Sn3 -0.00390 -0.01447 0.01721
Sn4 -0.00013 -0.00008 0.00853
Pb1 0.00080 0.00106 0.01211
Pb2 0.00135 0.00148 0.01770
Pb3 -0.00696 -0.02190 -0.10373
Pb4 -0.00843 0.01589 -0.01864
Pb5 -0.00038 0.00035 0.01358

Pb3 moved by -0.00275 -0.00267 -0.01450; energy -94918.716190
B1 -0.00424 -0.01356 -0.02536
B2 -0.02265 0.00987 0.01171
B3 -0.00141 -0.00173 -0.00933
B4 -0.00219 -0.00041 -0.01254
B5 -0.01963 0.00956 0.01630
B6 -0.00164 -0.00958 -0.01584
O1 -0.00189 0.00640 0.01209
O2 0.00960 -0.00422 -0.02287
O3 0.00350 0.00173 0.00807
O4 -0.00030 -0.00264 0.00539
O5 0.00632 0.00927 -0.00090
O6 -0.00436 0.00811 -0.00404
O7 -0.00214 0.00221 0.00827
O8 -0.00034 0.00276 0.01152
O9 0.00161 -0.00548 -0.00605
O10 0.00224 -0.00400 0.00341
O11 0.00097 -0.00066 -0.01802
O12 0.00221 -0.00288 0.00403
O13 -0.00017 -0.01313 -0.02288
O14 -0.00103 0.00310 0.00916
O15 0.00702 0.00571 0.00700
O16 0.00580 -0.01507 -0.02705
O17 -0.00183 -0.00327 0.00679
O18 0.00333 -0.00016 0.00607
Sn1 0.00194 -0.01169 0.01555
Sn2 0.00392 0.00616 -0.01573
Sn3 0.00249 0.01159 -0.01612
Sn4 0.00059 0.00063 -0.00764
Pb1 0.00055 0.00048 -0.00769
Pb2 0.00016 -0.00203 -0.01082
Pb3 0.00722 0.02586 0.09557
Pb4 0.00536 -0.01256 0.01506
Pb5 -0.00101 -0.00038 -0.01310

Pb4 moved by 0.01500 0.00003 0.00000; energy -94918.715956
B1 0.06734 0.00379 0.02381
B2 0.00168 0.00117 -0.00289
B3 -0.00288 0.00119 0.00275
B4 -0.00302 0.00050 0.00003
B5 -0.00931 0.00012 0.00612
B6 -0.00142 0.00043 0.00106
O1 -0.00769 -0.00126 -0.01317
O2 -0.00086 0.00090 0.00262
O3 0.00064 0.00081 0.00009
O4 0.00099 0.00073 -0.00371
O5 -0.00016 0.00035 -0.00105
O6 -0.00033 0.00334 0.00040
O7 0.00011 0.00017 -0.00222
O8 0.00092 0.00076 0.00071
O9 0.00623 -0.00082 0.00062
O10 -0.00018 -0.00059 -0.00392
O11 0.00124 -0.00055 0.00015
O12 -0.00058 0.00069 0.00026
O13 0.01603 0.01953 0.01800
O14 -0.00087 -0.00040 0.00086
O15 0.00650 0.01817 -0.02210
O16 0.03611 -0.04502 0.00555
O17 0.00214 -0.00165 -0.00013
O18 0.00117 -0.00094 -0.00228
Sn1 0.00484 -0.00315 -0.00114
Sn2 0.00033 -0.00316 0.00063
Sn3 0.00060 -0.00176 0.00080
Sn4 0.00033 0.00049 -0.00011
Pb1 0.00253 0.00174 0.00460
Pb2 0.00052 0.00026 0.00358
Pb3 0.01216 -0.00350 -0.01153
Pb4 -0.12612 0.00491 -0.00430
Pb5 -0.00898 0.00271 -0.00409

Pb4 moved by -0.01500 -0.00003 0.00000; energy -94918.716017
B1 -0.06796 -0.00610 -0.02238
B2 0.00254 -0.00007 -0.00269
B3 -0.00151 0.00107 0.00224
B4 -0.00218 0.00096 -0.00051
B5 0.00655 -0.00102 -0.01351
B6 -0.00163 0.00020 0.00219
O1 0.00924 0.00049 0.01051
O2 -0.00090 0.00109 0.00218
O3 0.00153 -0.00047 -0.00058
O4 -0.00018 -0.00031 -0.00263
O5 0.00049 0.00040 -0.00232
O6 0.00247 -0.00207 0.00044
O7 -0.00004 0.00053 -0.00183
O8 0.00075 0.00196 0.00086
O9 -0.00517 -0.00185 0.00185
O10 0.00247 0.00231 0.00496
O11 0.00238 -0.00020 0.00173
O12 -0.00171 -0.00011 0.00157
O13 -0.01606 -0.02054 -0.01282
O14 -0.00037 0.00005 -0.00038
O15 -0.01221 -0.01973 0.02525
O16 -0.02891 0.04019 -0.00144
O17 0.00109 0.00070 -0.00184
O18 0.00112 -0.00102 -0.00254
Sn1 -0.00541 -0.00146 -0.00114
Sn2 0.00019 -0.00213 0.00022
Sn3 -0.00199 -0.00131 0.00037
Sn4 0.00013 0.00009 0.00100
Pb1 -0.00117 -0.00018 -0.00012
Pb2 0.00100 -0.00079 0.00338
Pb3 -0.01223 0.00842 0.00510
Pb4 0.12018 0.00361 -0.00160
Pb5 0.00750 -0.00271 0.00449

Pb4 moved by 0.00431 0.01437 -0.00001; energy -94918.715591
B1 0.02377 -0.00557 -0.01662
B2 0.00280 0.00722 -0.00192
B3 -0.00290 0.00149 0.00183
B4 -0.00369 0.00009 0.00174
B5 -0.00974 0.00837 0.02101
B6 -0.00043 -0.00044 -0.00563
O1 -0.01093 0.01097 0.00797
O2 -0.00240 -0.01008 0.00020
O3 0.00064 0.00268 0.00119
O4 0.00144 0.00069 -0.00281
O5 -0.00286 -0.00634 0.00483
O6 0.00532 -0.00836 0.00455
O7 0.00005 0.00130 -0.00178
O8 -0.00072 -0.00585 -0.00203
O9 0.01065 -0.00063 -0.00768
O10 -0.00223 -0.00366 -0.01232
O11 0.00156 -0.00738 0.00319
O12 0.00109 -0.00511 0.00190
O13 0.02358 0.05971 0.04153
O14 -0.00214 0.00111 0.00542
O15 0.03235 0.04264 -0.03111
O16 -0.03539 0.03890 -0.00763
O17 0.00292 -0.00221 0.00059
O18 0.00104 -0.00135 -0.00265
Sn1 0.00181 0.01345 -0.00582
Sn2 -0.00124 0.01016 0.00190
Sn3 -0.00055 -0.00801 0.00640
Sn4 0.00017 -0.00059 -0.00175
Pb1 0.00140 -0.00429 0.00155
Pb2 -0.00032 0.00454 0.00299
Pb3 0.00380 0.03088 0.00298
Pb4 -0.03482 -0.17347 0.00384
Pb5 -0.00403 0.00915 -0.01583

Pb4 moved by -0.00431 -0.01437 0.00001; energy -94918.715531
B1 -0.02516 0.00380 0.01703
B2 0.00152 -0.00615 -0.00363
B3 -0.00148 0.00077 0.00314
B4 -0.00154 0.00136 -0.00215
B5 0.00709 -0.00940 -0.02861
B6 -0.00269 0.00108 0.00881
O1 0.01253 -0.01161 -0.01017
O2 0.00061 0.01218 0.00468
O3 0.00154 -0.00231 -0.00165
O4 -0.00063 -0.00026 -0.00351
O5 0.00320 0.00710 -0.00819
O6 -0.00318 0.00957 -0.00367
O7 0.00002 -0.00060 -0.00227
O8 0.00235 0.00840 0.00351
O9 -0.00968 -0.00206 0.01016
O10 0.00452 0.00543 0.01338
O11 0.00209 0.00657 -0.00132
O12 -0.00338 0.00563 -0.00007
O13 -0.02521 -0.06300 -0.03951
O14 0.00090 -0.00145 -0.00490
O15 -0.03885 -0.04455 0.03539
O16 0.04055 -0.04127 0.01109
O17 0.00034 0.00124 -0.00255
O18 0.00124 -0.00062 -0.00219
Sn1 -0.00225 -0.01828 0.00361
Sn2 0.00170 -0.01527 -0.00101
Sn3 -0.00086 0.00495 -0.00518
Sn4 0.00029 0.00116 0.00264
Pb1 -0.00006 0.00568 0.00279
Pb2 0.00184 -0.00506 0.00396
Pb3 -0.00406 -0.02555 -0.00928
Pb4 0.03412 0.18146 -0.00649
Pb5 0.00260 -0.00897 0.01620

Pb4 moved by 0.00275 0.00267 0.01450; energy -94918.715907
B1 -0.00512 -0.01362 -0.00840
B2 0.00436 -0.00129 -0.01853
B3 -0.00318 0.00373 0.01414
B4 -0.00241 0.00146 0.00855
B5 -0.00936 0.01433 0.03820
B6 -0.00278 0.00001 0.00697
O1 -0.00093 0.00007 -0.01326
O2 -0.00558 0.00089 0.01417
O3 -0.00154 -0.00108 -0.00870
O4 0.00113 0.00216 -0.01080
O5 0.00051 0.00129 -0.00453
O6 0.00006 0.00218 -0.00120
O7 0.00153 -0.00371 -0.01236
O8 0.00279 0.00271 -0.00493
O9 0.01586 -0.00382 -0.01151
O10 -0.00469 -0.00374 -0.01725
O11 0.00004 -0.00313 0.01084
O12 0.00256 0.00079 0.00858
O13 0.01959 0.04543 0.05016
O14 -0.00049 -0.00244 -0.00455
O15 -0.02095 -0.01996 0.03444
O16 0.01836 -0.00033 0.03139
O17 0.00369 0.00264 -0.00744
O18 -0.00038 -0.00112 -0.00904
Sn1 0.00127 -0.00871 0.00058
Sn2 0.00016 0.00446 -0.00194
Sn3 -0.00071 -0.00522 0.01312
Sn4 -0.00023 -0.00164 0.00654
Pb1 0.00166 0.00731 0.01585
Pb2 0.00079 0.00237 0.01330
Pb3 0.00838 0.01594 -0.02263
Pb4 -0.02376 -0.02291 -0.12712
Pb5 -0.00062 -0.01505 0.01734

Pb4 moved by -0.00275 -0.00267 -0.01450; energy -94918.715929
B1 0.00424 0.01159 0.00839
B2 -0.00011 0.00240 0.01292
B3 -0.00120 -0.00147 -0.00916
B4 -0.00279 -0.00001 -0.00904
B5 0.00660 -0.01575 -0.04628
B6 -0.00034 0.00065 -0.00365
O1 0.00232 -0.00070 0.01094
O2 0.00382 0.00120 -0.00933
O3 0.00371 0.00143 0.00821
O4 -0.00032 -0.00173 0.00446
O5 -0.00012 -0.00046 0.00106
O6 0.00205 -0.00091 0.00197
O7 -0.00146 0.00441 0.00831
O8 -0.00112 0.00002 0.00651
O9 -0.01505 0.00123 0.01412
O10 0.00706 0.00555 0.01844
O11 0.00355 0.00235 -0.00894
O12 -0.00484 -0.00026 -0.00670
O13 -0.02162 -0.05022 -0.04847
O14 -0.00072 0.00207 0.00497
O15 0.01547 0.01878 -0.03223
O16 -0.01438 -0.00166 -0.02825
O17 -0.00047 -0.00359 0.00548
O18 0.00268 -0.00085 0.00423
Sn1 -0.00181 0.00389 -0.00266
Sn2 0.00032 -0.00959 0.00281
Sn3 -0.00068 0.00223 -0.01204
Sn4 0.00069 0.00223 -0.00564
Pb1 -0.00030 -0.00572 -0.01135
Pb2 0.00074 -0.00297 -0.00633
Pb3 -0.00865 -0.01082 0.01660
Pb4 0.02360 0.03178 0.12759
Pb5 -0.00087 0.01488 -0.01688

Pb5 moved by 0.01500 0.00003 0.00000; energy -94918.716368
B1 0.03960 -0.01082 -0.01314
B2 -0.00700 0.00265 -0.00770
B3 -0.01679 0.00268 -0.00467
B4 0.02714 0.00050 -0.01321
B5 -0.00179 -0.00014 -0.00292
B6 -0.00179 0.00038 0.00238
O1 -0.00735 0.00228 0.00294
O2 -0.00035 0.00140 0.00560
O3 0.01247 -0.00772 -0.00335
O4 0.00458 -0.00432 -0.00639
O5 0.00044 0.00093 -0.00229
O6 0.00093 0.00109 0.00004
O7 0.00143 0.00096 0.00120
O8 0.00519 0.00486 0.00302
O9 0.00090 -0.00112 0.00086
O10 0.00094 0.00104 0.00017
O11 0.00404 -0.00274 -0.00054
O12 0.00137 0.00449 0.00348
O13 -0.00019 -0.00104 0.00131
O14 -0.00045 -0.00104 -0.00073
O15 0.00278 -0.00009 0.01126
O16 -0.00221 -0.00170 0.00806
O17 -0.00656 0.00258 0.00059
O18 0.00036 -0.00463 0.00396
Sn1 -0.00013 -0.00354 -0.00106
Sn2 0.01201 -0.00130 0.00512
Sn3 -0.00085 -0.00214 0.00077
Sn4 -0.00599 0.00152 0.00192
Pb1 0.01330 0.00473 0.00855
Pb2 0.00354 -0.00144 0.00402
Pb3 0.00171 0.00240 -0.00312
Pb4 -0.00981 0.00064 0.00019
Pb5 -0.07146 0.00864 -0.00633

Pb5 moved by -0.01500 -0.00003 0.00000; energy -94918.716383
B1 -0.04045 0.00942 0.01301
B2 0.01139 -0.00150 0.00221
B3 0.01226 -0.00050 0.00943
B4 -0.03251 0.00065 0.01354
B5 -0.00080 -0.00082 -0.00472
B6 -0.00134 0.00026 0.00088
O1 0.00961 -0.00271 -0.00557
O2 -0.00142 0.00068 -0.00078
O3 -0.01043 0.00853 0.00312
O4 -0.00366 0.00475 0.00006
O5 -0.00007 -0.00013 -0.00113
O6 0.00120 0.00015 0.00080
O7 -0.00134 -0.00025 -0.00515
O8 -0.00493 -0.00271 -0.00145
O9 0.00007 -0.00155 0.00163
O10 0.00139 0.00070 0.00101
O11 -0.00050 0.00198 0.00246
O12 -0.00353 -0.00400 -0.00162
O13 -0.00010 0.00047 0.00425
O14 -0.00078 0.00066 0.00119
O15 -0.00797 0.00018 -0.01039
O16 0.00614 -0.00023 -0.00473
O17 0.01008 -0.00353 -0.00261
O18 0.00173 0.00259 -0.00891
Sn1 -0.00037 -0.00124 -0.00109
Sn2 -0.01167 -0.00424 -0.00452
Sn3 -0.00057 -0.00092 0.00036
Sn4 0.00645 -0.00090 -0.00105
Pb1 -0.01185 -0.00301 -0.00393
Pb2 -0.00201 0.00091 0.00294
Pb3 -0.00190 0.00273 -0.00315
Pb4 0.00666 0.00259 -0.00349
Pb5 0.07122 -0.00905 0.00741

Pb5 moved by 0.00431 0.01437 -0.00001; energy -94918.716227
B1 0.00377 -0.01497 -0.02222
B2 0.01062 0.00271 0.02196
B3 0.00406 0.00743 0.03111
B4 0.00058 -0.00372 -0.02553
B5 -0.00028 -0.00092 -0.00561
B6 -0.00048 0.00007 -0.00039
O1 0.00533 0.00773 -0.00145
O2 0.00093 -0.00118 -0.01143
O3 -0.00300 0.01205 0.00204
O4 -0.00754 -0.00027 -0.01244
O5 -0.00111 0.00075 -0.00212
O6 0.00068 0.00036 0.00119
O7 0.00264 -0.00409 -0.01745
O8 0.00720 0.00114 0.00218
O9 -0.00092 -0.00138 0.00097
O10 0.00061 0.00102 0.00125
O11 -0.00332 -0.00159 -0.00713
O12 0.00063 -0.00362 -0.00371
O13 0.00048 0.00220 0.00576
O14 -0.00004 0.00200 0.00349
O15 -0.01308 0.01259 -0.00001
O16 0.00772 0.00581 0.01558
O17 -0.00793 -0.00300 0.01031
O18 0.00537 0.00361 0.01372
Sn1 -0.00018 0.00234 0.00181
Sn2 -0.00423 0.02692 0.01062
Sn3 -0.00007 0.00367 0.00393
Sn4 0.00212 0.00928 -0.01651
Pb1 0.00029 0.03336 0.00876
Pb2 0.00247 -0.01161 0.00729
Pb3 0.00034 -0.00698 -0.00101
Pb4 -0.00137 0.00960 -0.01798
Pb5 -0.01228 -0.09135 0.00303

Pb5 moved by -0.00431 -0.01437 0.00001; energy -94918.716237
B1 -0.00458 0.01320 0.02252
B2 -0.00635 -0.00165 -0.02776
B3 -0.00853 -0.00507 -0.02595
B4 -0.00598 0.00525 0.02524
B5 -0.00231 -0.00004 -0.00201
B6 -0.00265 0.00057 0.00365
O1 -0.00291 -0.00748 -0.00137
O2 -0.00271 0.00329 0.01637
O3 0.00467 -0.01058 -0.00182
O4 0.00834 0.00081 0.00606
O5 0.00147 0.00006 -0.00130
O6 0.00145 0.00088 -0.00035
O7 -0.00255 0.00474 0.01338
O8 -0.00644 0.00075 -0.00060
O9 0.00190 -0.00129 0.00151
O10 0.00171 0.00072 -0.00008
O11 0.00694 0.00080 0.00912
O12 -0.00284 0.00369 0.00525
O13 -0.00078 -0.00278 -0.00023
O14 -0.00118 -0.00237 -0.00302
O15 0.00825 -0.01280 0.00144
O16 -0.00377 -0.00772 -0.01231
O17 0.01128 0.00191 -0.01220
O18 -0.00315 -0.00566 -0.01857
Sn1 -0.00032 -0.00716 -0.00398
Sn2 0.00467 -0.03228 -0.00980
Sn3 -0.00134 -0.00671 -0.00277
Sn4 -0.00164 -0.00868 0.01745
Pb1 0.00122 -0.03164 -0.00422
Pb2 -0.00093 0.01102 -0.00033
Pb3 -0.00054 0.01219 -0.00525
Pb4 -0.00181 -0.00640 0.01464
Pb5 0.01141 0.09042 -0.00269

Pb5 moved by 0.00275 0.00267 0.01450; energy -94918.716182
B1 0.02888 -0.01289 -0.00834
B2 0.00595 0.00848 0.01585
B3 -0.00237 0.01484 0.02738
B4 0.00846 -0.00673 -0.02186
B5 -0.00245 0.00235 0.00815
B6 -0.00252 0.00122 0.01361
O1 -0.01220 0.00684 0.02379
O2 0.00008 -0.00281 -0.00714
O3 0.00154 0.00323 0.01253
O4 -0.00842 -0.00828 -0.00772
O5 0.00183 0.00371 -0.01005
O6 -0.00200 0.00060 -0.00725
O7 0.00212 -0.00479 -0.01495
O8 0.00242 0.01005 0.02513
O9 0.00283 0.00102 -0.00638
O10 -0.00076 -0.00083 -0.00770
O11 -0.00482 -0.00663 -0.00158
O12 0.00316 -0.00178 0.01037
O13 0.00137 -0.00229 -0.00779
O14 0.00139 -0.00052 -0.00915
O15 0.00824 -0.00383 0.02720
O16 -0.00249 0.00204 -0.00467
O17 -0.00081 0.00280 0.00627
O18 0.00285 0.00494 -0.00357
Sn1 -0.00010 -0.00201 0.00665
Sn2 -0.00440 0.00848 -0.01267
Sn3 -0.00092 -0.00053 0.00931
Sn4 -0.00039 -0.00914 0.01364
Pb1 -0.00313 0.01219 -0.01854
Pb2 0.00136 -0.00089 0.01817
Pb3 0.00010 0.00465 0.00990
Pb4 -0.00668 -0.01182 0.01615
Pb5 -0.01812 -0.01168 -0.09474

Pb5 moved by -0.00275 -0.00267 -0.01450; energy -94918.716174
B1 -0.03035 0.01146 0.00909
B2 -0.00161 -0.00763 -0.02159
B3 -0.00227 -0.01214 -0.02220
B4 -0.01353 0.00811 0.02099
B5 -0.00014 -0.00331 -0.01579
B6 -0.00060 -0.00057 -0.01036
O1 0.01394 -0.00752 -0.02627
O2 -0.00186 0.00492 0.01198
O3 0.00038 -0.00210 -0.01244
O4 0.00916 0.00858 0.00144
O5 -0.00147 -0.00290 0.00662
O6 0.00412 0.00064 0.00808
O7 -0.00200 0.00546 0.01092
O8 -0.00071 -0.00749 -0.02343
O9 -0.00187 -0.00369 0.00887
O10 0.00309 0.00256 0.00888
O11 0.00850 0.00599 0.00347
O12 -0.00538 0.00178 -0.00905
O13 -0.00168 0.00169 0.01334
O14 -0.00261 0.00020 0.00961
O15 -0.01407 0.00466 -0.02742
O16 0.00641 -0.00408 0.00785
O17 0.00413 -0.00395 -0.00786
O18 -0.00053 -0.00682 -0.00107
Sn1 -0.00040 -0.00280 -0.00880
Sn2 0.00486 -0.01367 0.01377
Sn3 -0.00050 -0.00248 -0.00815
Sn4 0.00086 0.00960 -0.01271
Pb1 0.00452 -0.01066 0.02273
Pb2 0.00020 0.00031 -0.01113
Pb3 -0.00030 0.00050 -0.01620
Pb4 0.00362 0.01529 -0.01955
Pb5 0.01808 0.01008 0.09641
```

The force constants are Φ(iα, jβ) = −ΔF(jβ)/Δu(iα), with the forces at rest taken off. In the first cell the force on B1 changes by -0.73270 eV/Å along its shift, so its spring that way is 0.73270/0.015 = 48.847 eV/Å² from this one sense. The two senses are averaged, and symmetry supplies the other atoms.

An exact Φ is symmetric, and each row sums to zero over the atoms, since moving the whole crystal costs nothing. The raw one is asymmetric by 0.0019 eV/Å² in root mean square and 0.028 at most, and its sums miss zero by up to 0.00057. Both faults were taken out. That repair, weighted by the masses and applied to a mode's eigenvector, measures the mode's noise, which is taken as no less than the root-mean-square asymmetry divided by the mode's mean mass, weighted by the squared displacements. For the lowest mode its size is 0.000238 eV/Å²/amu, which is worth 521.47 × √0.000238 = 8.0 cm⁻¹. A mode whose frequency is under its own noise can't be told from zero.

Each site's own block of Φ gives the springs that hold it when all other atoms stand still, and the frequencies at which it would rattle alone:

| Site | Atoms | Principal springs (eV/Å²) | Lone frequencies (cm⁻¹) |
| --- | --- | --- | --- |
| B1 | 1 | 16.66 45.26 48.40 | 647 1067 1103 |
| B2 | 1 | 16.46 45.02 49.05 | 644 1064 1111 |
| B3 | 1 | 16.81 46.00 48.18 | 650 1076 1101 |
| B4 | 1 | 16.69 45.36 48.50 | 648 1068 1105 |
| B5 | 1 | 16.81 44.65 49.87 | 650 1060 1120 |
| B6 | 1 | 16.66 45.17 49.54 | 647 1066 1116 |
| O1 | 1 | 3.37 10.54 39.89 | 239 423 823 |
| O2 | 1 | 4.67 11.07 39.77 | 282 434 822 |
| O3 | 1 | 3.33 13.31 38.71 | 238 476 811 |
| O4 | 1 | 4.15 11.96 36.41 | 265 451 787 |
| O5 | 1 | 3.63 13.97 38.22 | 248 487 806 |
| O6 | 1 | 3.08 9.80 44.67 | 229 408 871 |
| O7 | 1 | 4.02 11.22 40.57 | 261 437 830 |
| O8 | 1 | 4.44 13.61 37.44 | 275 481 798 |
| O9 | 1 | 4.02 10.92 40.47 | 261 431 829 |
| O10 | 1 | 4.41 12.07 36.97 | 274 453 793 |
| O11 | 1 | 3.86 14.28 37.41 | 256 493 797 |
| O12 | 1 | 3.65 11.57 41.16 | 249 443 836 |
| O13 | 1 | 3.47 11.66 40.98 | 243 445 835 |
| O14 | 1 | 5.02 12.42 38.28 | 292 459 807 |
| O15 | 1 | 4.61 12.02 37.35 | 280 452 797 |
| O16 | 1 | 3.51 14.43 36.67 | 244 495 789 |
| O17 | 1 | 2.70 9.07 45.08 | 214 393 875 |
| O18 | 1 | 6.05 8.86 38.59 | 321 388 810 |
| Sn1 | 1 | 11.62 12.74 17.08 | 163 171 198 |
| Sn2 | 1 | 12.27 13.27 16.55 | 168 174 195 |
| Sn3 | 1 | 10.78 12.45 16.40 | 157 169 194 |
| Sn4 | 1 | 10.24 13.88 16.62 | 153 178 195 |
| Pb1 | 1 | 7.59 9.11 12.42 | 100 109 128 |
| Pb2 | 1 | 4.02 5.09 6.23 | 73 82 90 |
| Pb3 | 1 | 4.23 6.33 7.26 | 75 91 98 |
| Pb4 | 1 | 8.20 8.81 12.41 | 104 107 128 |
| Pb5 | 1 | 4.51 6.21 7.11 | 77 90 97 |

#### The modes

Dividing Φ by the square roots of the two masses gives the dynamical matrix, whose eigenvalues are the squared frequencies. Three are the crystal's rigid translations, which leaves 96 optical modes. The matrix was first split by the point group's representations, so that each mode has a label however close two frequencies lie. By symmetry the optical modes are 96A, allowed in both Raman and infrared spectra.

For the highest mode the eigenvalue is 6.3865 eV/Å²/amu, and 521.47 × √6.3865 = 1317.8 cm⁻¹. These are transverse frequencies, without the field of a long polar wave. The number of atoms that take part is the inverse of the sum of the squares of their shares of the kinetic energy.

| Mode | cm⁻¹ | THz | Symmetry | Allowed in | Atoms taking part | Kinetic energy and motion |
| --- | --- | --- | --- | --- | --- | --- |
| 1 | 31.8 | 0.95 | A | Raman and infrared | 10.1 | Pb 62%, O 20%, Sn 17% |
| 2 | 32.5 | 0.97 | A | Raman and infrared | 10.3 | Pb 54%, Sn 23%, O 20% |
| 3 | 38.7 | 1.16 | A | Raman and infrared | 10.7 | Pb 52%, Sn 25%, O 21% |
| 4 | 39.2 | 1.17 | A | Raman and infrared | 9.2 | Pb 49%, Sn 32%, O 17% |
| 5 | 42.5 | 1.27 | A | Raman and infrared | 14.8 | O 41%, Pb 38%, Sn 18% |
| 6 | 51.6 | 1.55 | A | Raman and infrared | 10.0 | Pb 61%, Sn 20%, O 17% |
| 7 | 53.4 | 1.60 | A | Raman and infrared | 11.2 | O 44%, Pb 33%, Sn 20% |
| 8 | 54.1 | 1.62 | A | Raman and infrared | 12.2 | Pb 45%, Sn 31%, O 22% |
| 9 | 58.0 | 1.74 | A | Raman and infrared | 8.8 | Pb 54%, O 33% |
| 10 | 61.9 | 1.86 | A | Raman and infrared | 9.1 | Pb 50%, Sn 24%, O 23% |
| 11 | 63.1 | 1.89 | A | Raman and infrared | 12.0 | Pb 49%, O 27%, Sn 21% |
| 12 | 64.6 | 1.94 | A | Raman and infrared | 12.4 | Sn 43%, O 33%, Pb 21% |
| 13 | 66.4 | 1.99 | A | Raman and infrared | 9.2 | Sn 47%, Pb 27%, O 23% |
| 14 | 72.6 | 2.18 | A | Raman and infrared | 10.8 | Sn 50%, O 27%, Pb 20% |
| 15 | 73.6 | 2.21 | A | Raman and infrared | 12.3 | Pb 50%, Sn 28%, O 19% |
| 16 | 76.4 | 2.29 | A | Raman and infrared | 11.1 | Pb 48%, O 27%, Sn 22% |
| 17 | 80.9 | 2.43 | A | Raman and infrared | 9.9 | Pb 52%, Sn 32% |
| 18 | 82.4 | 2.47 | A | Raman and infrared | 11.5 | Pb 53%, O 23%, Sn 22% |
| 19 | 84.1 | 2.52 | A | Raman and infrared | 8.6 | Pb 48%, Sn 33%, O 18% |
| 20 | 86.9 | 2.61 | A | Raman and infrared | 12.3 | O 41%, Sn 34%, Pb 21% |
| 21 | 92.9 | 2.78 | A | Raman and infrared | 11.8 | Pb 40%, Sn 34%, O 22% |
| 22 | 94.9 | 2.84 | A | Raman and infrared | 12.5 | Pb 40%, O 35%, Sn 22% |
| 23 | 96.1 | 2.88 | A | Raman and infrared | 15.9 | O 36%, Sn 31%, Pb 30% |
| 24 | 101.1 | 3.03 | A | Raman and infrared | 13.4 | Pb 41%, O 39%, Sn 16% |
| 25 | 105.1 | 3.15 | A | Raman and infrared | 14.1 | Sn 36%, O 34%, Pb 27% |
| 26 | 108.6 | 3.26 | A | Raman and infrared | 17.5 | O 57%, Sn 20%, Pb 19% |
| 27 | 112.8 | 3.38 | A | Raman and infrared | 11.3 | Pb 50%, O 36% |
| 28 | 113.7 | 3.41 | A | Raman and infrared | 11.7 | Pb 43%, O 36%, Sn 19% |
| 29 | 119.0 | 3.57 | A | Raman and infrared | 13.4 | O 58%, Pb 22%, Sn 16% |
| 30 | 121.9 | 3.65 | A | Raman and infrared | 11.5 | O 49%, Pb 24%, Sn 24% |
| 31 | 134.0 | 4.02 | A | Raman and infrared | 19.0 | O 73%, Sn 15% |
| 32 | 137.2 | 4.11 | A | Raman and infrared | 16.9 | O 69%, Sn 17% |
| 33 | 140.4 | 4.21 | A | Raman and infrared | 14.6 | O 77%, Sn 16% |
| 34 | 144.0 | 4.32 | A | Raman and infrared | 12.6 | O 80% |
| 35 | 155.1 | 4.65 | A | Raman and infrared | 11.4 | O 75% |
| 36 | 159.7 | 4.79 | A | Raman and infrared | 6.2 | O 82% |
| 37 | 163.6 | 4.90 | A | Raman and infrared | 9.6 | O 74% |
| 38 | 176.6 | 5.29 | A | Raman and infrared | 15.6 | O 80%; turns BO₃ groups |
| 39 | 183.6 | 5.51 | A | Raman and infrared | 13.9 | O 81% |
| 40 | 197.9 | 5.93 | A | Raman and infrared | 9.7 | O 78% |
| 41 | 208.7 | 6.26 | A | Raman and infrared | 11.3 | O 83% |
| 42 | 212.2 | 6.36 | A | Raman and infrared | 12.4 | O 82% |
| 43 | 266.3 | 7.98 | A | Raman and infrared | 5.1 | O 80% |
| 44 | 279.9 | 8.39 | A | Raman and infrared | 11.1 | O 77% |
| 45 | 283.3 | 8.49 | A | Raman and infrared | 6.5 | O 80% |
| 46 | 295.0 | 8.84 | A | Raman and infrared | 8.2 | O 74%, Sn 17% |
| 47 | 304.0 | 9.11 | A | Raman and infrared | 16.4 | O 76% |
| 48 | 309.3 | 9.27 | A | Raman and infrared | 14.5 | O 74% |
| 49 | 314.1 | 9.42 | A | Raman and infrared | 18.7 | O 74% |
| 50 | 322.2 | 9.66 | A | Raman and infrared | 16.1 | O 77% |
| 51 | 332.6 | 9.97 | A | Raman and infrared | 16.2 | O 77% |
| 52 | 338.3 | 10.14 | A | Raman and infrared | 12.2 | O 81% |
| 53 | 343.5 | 10.30 | A | Raman and infrared | 13.9 | O 76% |
| 54 | 349.1 | 10.47 | A | Raman and infrared | 12.6 | O 78% |
| 55 | 355.5 | 10.66 | A | Raman and infrared | 15.5 | O 79% |
| 56 | 364.3 | 10.92 | A | Raman and infrared | 17.5 | O 74%, B 15% |
| 57 | 374.4 | 11.22 | A | Raman and infrared | 11.3 | O 78% |
| 58 | 391.9 | 11.75 | A | Raman and infrared | 10.4 | O 75% |
| 59 | 394.8 | 11.84 | A | Raman and infrared | 10.4 | O 79% |
| 60 | 417.7 | 12.52 | A | Raman and infrared | 24.7 | O 66%, B 21% |
| 61 | 566.0 | 16.97 | A | Raman and infrared | 5.2 | O 88%; bends BO₃ groups |
| 62 | 569.6 | 17.08 | A | Raman and infrared | 5.6 | O 92%; bends BO₃ groups |
| 63 | 571.9 | 17.15 | A | Raman and infrared | 4.6 | O 92%; bends BO₃ groups |
| 64 | 591.3 | 17.73 | A | Raman and infrared | 4.6 | O 90%; bends BO₃ groups |
| 65 | 595.2 | 17.84 | A | Raman and infrared | 5.7 | O 88%; bends BO₃ groups |
| 66 | 600.2 | 17.99 | A | Raman and infrared | 5.2 | O 88%; bends BO₃ groups |
| 67 | 613.4 | 18.39 | A | Raman and infrared | 4.5 | O 89%; bends BO₃ groups |
| 68 | 624.7 | 18.73 | A | Raman and infrared | 11.4 | O 89%; bends BO₃ groups |
| 69 | 626.4 | 18.78 | A | Raman and infrared | 11.1 | O 91%; bends BO₃ groups |
| 70 | 628.7 | 18.85 | A | Raman and infrared | 5.9 | O 87%; bends BO₃ groups |
| 71 | 633.4 | 18.99 | A | Raman and infrared | 8.3 | O 90%; bends BO₃ groups |
| 72 | 635.9 | 19.06 | A | Raman and infrared | 6.6 | O 90%; bends BO₃ groups |
| 73 | 719.2 | 21.56 | A | Raman and infrared | 2.3 | B 77%, O 23%; bends BO₃ groups |
| 74 | 720.4 | 21.60 | A | Raman and infrared | 2.9 | B 77%, O 23%; bends BO₃ groups |
| 75 | 722.6 | 21.66 | A | Raman and infrared | 3.1 | B 77%, O 23%; bends BO₃ groups |
| 76 | 726.7 | 21.79 | A | Raman and infrared | 3.5 | B 75%, O 25%; bends BO₃ groups |
| 77 | 728.7 | 21.85 | A | Raman and infrared | 4.8 | B 76%, O 24%; bends BO₃ groups |
| 78 | 734.8 | 22.03 | A | Raman and infrared | 8.6 | B 70%, O 29%; bends BO₃ groups |
| 79 | 935.7 | 28.05 | A | Raman and infrared | 3.1 | O 100%; stretches B–O symmetrically |
| 80 | 941.7 | 28.23 | A | Raman and infrared | 3.1 | O 100%; stretches B–O symmetrically |
| 81 | 951.2 | 28.52 | A | Raman and infrared | 4.2 | O 99%; stretches B–O symmetrically |
| 82 | 952.7 | 28.56 | A | Raman and infrared | 4.3 | O 99%; stretches B–O symmetrically |
| 83 | 959.3 | 28.76 | A | Raman and infrared | 3.4 | O 99%; stretches B–O symmetrically |
| 84 | 962.2 | 28.84 | A | Raman and infrared | 3.3 | O 98%; stretches B–O symmetrically |
| 85 | 1195.4 | 35.84 | A | Raman and infrared | 7.7 | B 74%, O 26%; stretches B–O out of phase |
| 86 | 1199.7 | 35.97 | A | Raman and infrared | 5.3 | B 74%, O 26%; stretches B–O out of phase |
| 87 | 1213.2 | 36.37 | A | Raman and infrared | 6.5 | B 74%, O 26%; stretches B–O out of phase |
| 88 | 1214.1 | 36.40 | A | Raman and infrared | 6.2 | B 74%, O 26%; stretches B–O out of phase |
| 89 | 1224.0 | 36.69 | A | Raman and infrared | 6.1 | B 74%, O 26%; stretches B–O out of phase |
| 90 | 1225.8 | 36.75 | A | Raman and infrared | 2.9 | B 74%, O 25%; stretches B–O out of phase |
| 91 | 1238.9 | 37.14 | A | Raman and infrared | 6.1 | B 75%, O 25%; stretches B–O out of phase |
| 92 | 1255.8 | 37.65 | A | Raman and infrared | 4.0 | B 74%, O 26%; stretches B–O out of phase |
| 93 | 1260.8 | 37.80 | A | Raman and infrared | 2.2 | B 73%, O 27%; stretches B–O out of phase |
| 94 | 1268.8 | 38.04 | A | Raman and infrared | 5.2 | B 73%, O 27%; stretches B–O out of phase |
| 95 | 1304.8 | 39.12 | A | Raman and infrared | 6.1 | B 72%, O 28%; stretches B–O out of phase |
| 96 | 1317.8 | 39.51 | A | Raman and infrared | 5.6 | B 72%, O 28%; stretches B–O out of phase |

The eigenvectors of the lowest and highest modes follow, weighted by mass and of unit length, with one partner of any degenerate set:

| Atom | 32 cm⁻¹ (A) | 32 cm⁻¹ (A) | 39 cm⁻¹ (A) | 1305 cm⁻¹ (A) | 1318 cm⁻¹ (A) |
| --- | --- | --- | --- | --- | --- |
| B1 | 0.038 -0.040 0.027 | 0.020 -0.043 -0.022 | -0.041 -0.018 0.014 | -0.020 0.081 0.215 | -0.092 0.084 0.194 |
| B2 | -0.019 0.000 0.010 | -0.018 0.113 -0.027 | 0.003 -0.042 -0.004 | -0.003 0.068 0.552 | 0.003 0.025 0.220 |
| B3 | -0.009 0.078 0.003 | -0.030 -0.005 0.009 | -0.006 0.019 -0.002 | 0.059 -0.103 -0.447 | 0.001 0.028 0.137 |
| B4 | 0.035 -0.035 0.002 | 0.008 -0.078 0.010 | -0.022 -0.070 0.005 | 0.052 -0.008 -0.264 | -0.039 0.003 0.165 |
| B5 | 0.007 -0.020 0.021 | 0.027 0.054 -0.006 | 0.009 0.005 -0.022 | -0.127 0.037 0.193 | 0.201 -0.094 -0.482 |
| B6 | 0.033 0.043 -0.010 | -0.013 -0.028 0.005 | 0.000 0.105 -0.036 | -0.008 0.000 -0.110 | -0.081 -0.001 -0.527 |
| O1 | 0.009 -0.057 0.014 | -0.002 -0.102 -0.017 | -0.022 -0.060 0.051 | 0.045 -0.034 -0.087 | 0.052 -0.050 -0.102 |
| O2 | 0.038 -0.149 0.064 | -0.056 0.229 -0.064 | -0.014 0.059 -0.027 | 0.082 -0.036 -0.226 | 0.031 -0.004 -0.087 |
| O3 | -0.008 0.118 0.002 | -0.055 0.022 0.021 | -0.044 -0.165 0.043 | 0.084 0.022 0.154 | -0.028 -0.007 -0.053 |
| O4 | -0.011 0.079 0.004 | -0.040 -0.016 -0.019 | -0.007 0.056 0.002 | -0.048 0.000 0.049 | 0.010 0.001 -0.015 |
| O5 | 0.046 0.092 0.011 | -0.017 0.032 -0.008 | 0.001 0.101 -0.025 | -0.008 -0.002 0.013 | -0.026 -0.013 0.055 |
| O6 | 0.053 0.017 -0.021 | -0.038 -0.080 0.017 | 0.009 0.115 -0.052 | 0.034 -0.001 0.042 | 0.156 -0.013 0.214 |
| O7 | -0.002 0.074 0.014 | -0.002 -0.042 0.040 | -0.009 0.173 -0.047 | -0.075 0.061 0.195 | 0.023 -0.005 -0.052 |
| O8 | 0.012 -0.030 -0.006 | 0.007 -0.076 0.012 | -0.003 -0.116 0.010 | -0.026 -0.001 0.117 | 0.015 -0.006 -0.078 |
| O9 | 0.002 0.090 -0.010 | 0.038 0.042 0.031 | 0.014 -0.035 -0.011 | 0.066 0.001 -0.028 | -0.124 -0.006 0.069 |
| O10 | -0.009 0.024 0.026 | 0.054 -0.027 -0.005 | 0.021 0.000 -0.037 | -0.017 -0.005 -0.028 | 0.056 0.022 0.101 |
| O11 | -0.025 0.022 -0.035 | -0.019 0.046 -0.005 | 0.004 -0.078 0.009 | 0.035 0.011 -0.060 | 0.017 0.004 -0.021 |
| O12 | -0.049 0.120 0.022 | 0.002 0.122 -0.047 | 0.012 -0.133 -0.001 | -0.121 -0.020 -0.199 | -0.048 -0.008 -0.082 |
| O13 | 0.052 -0.194 0.078 | -0.018 0.189 -0.055 | -0.018 0.062 -0.051 | 0.035 -0.035 -0.116 | -0.090 0.047 0.251 |
| O14 | 0.029 0.049 -0.017 | -0.005 -0.057 0.009 | -0.018 0.157 -0.052 | -0.009 0.010 0.045 | -0.057 0.004 0.191 |
| O15 | 0.047 -0.048 0.085 | 0.023 -0.069 0.004 | -0.051 -0.051 -0.013 | 0.016 0.005 -0.028 | 0.038 0.002 -0.029 |
| O16 | 0.095 -0.018 -0.005 | 0.053 0.032 -0.073 | -0.068 0.029 0.011 | -0.036 -0.030 -0.086 | -0.025 -0.019 -0.062 |
| O17 | 0.067 -0.112 0.032 | 0.011 -0.101 0.009 | -0.049 -0.026 -0.022 | -0.074 -0.022 0.051 | 0.048 0.013 -0.035 |
| O18 | 0.057 0.021 -0.031 | 0.011 -0.095 0.010 | -0.041 -0.106 0.018 | 0.052 0.013 0.078 | -0.034 -0.008 -0.047 |
| Sn1 | 0.113 -0.110 -0.162 | 0.068 0.262 0.185 | -0.036 0.205 -0.151 | 0.000 -0.002 -0.002 | 0.001 0.001 -0.010 |
| Sn2 | -0.181 0.090 -0.146 | -0.146 0.026 -0.162 | 0.061 -0.303 0.002 | -0.002 -0.001 0.007 | -0.001 -0.001 0.004 |
| Sn3 | 0.057 0.189 0.022 | 0.130 -0.044 -0.005 | 0.082 0.151 0.133 | 0.001 0.000 0.000 | 0.000 -0.002 -0.006 |
| Sn4 | 0.058 0.017 0.105 | 0.053 -0.223 0.072 | 0.066 0.061 0.190 | 0.002 0.003 -0.006 | 0.000 0.002 0.006 |
| Pb1 | -0.159 0.151 -0.214 | -0.270 -0.145 -0.176 | 0.198 -0.146 -0.037 | 0.001 -0.001 -0.005 | -0.001 0.001 0.004 |
| Pb2 | 0.064 0.288 -0.097 | -0.047 -0.164 -0.070 | 0.203 0.316 -0.186 | -0.004 -0.002 -0.006 | -0.001 0.000 -0.001 |
| Pb3 | -0.135 -0.187 -0.147 | 0.276 0.273 -0.227 | -0.019 0.093 0.124 | 0.004 0.003 0.007 | -0.004 0.002 -0.004 |
| Pb4 | 0.101 -0.401 0.109 | 0.111 0.156 0.231 | -0.280 0.045 0.045 | -0.002 0.000 0.007 | 0.001 0.001 0.006 |
| Pb5 | -0.038 -0.026 0.412 | -0.131 -0.153 0.218 | -0.142 -0.390 -0.014 | 0.000 -0.001 -0.001 | 0.004 -0.002 0.006 |

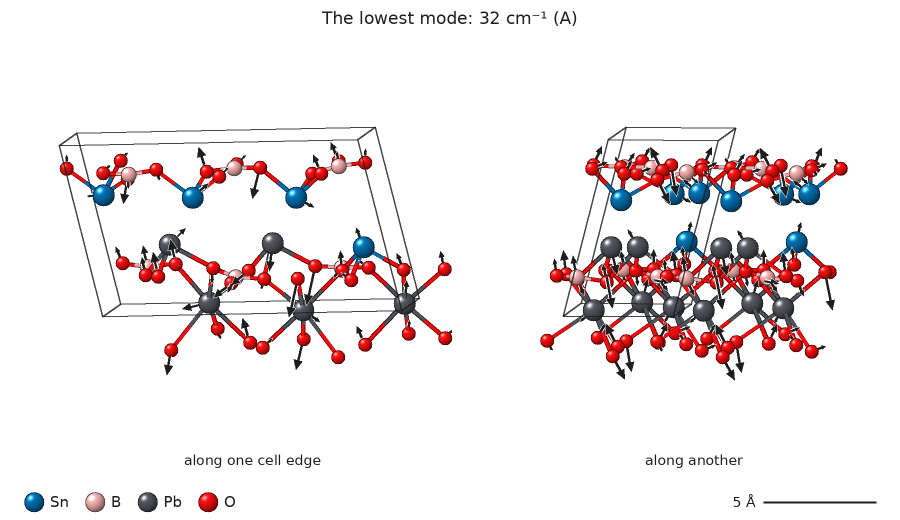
The lowest mode of ordering F2-1 (P1), at 32 cm⁻¹ (A). Its kinetic energy and motion: Pb 62%, O 20%, Sn 17%. The arrows give the atoms' displacements, much enlarged and seen along two edges of the cell. Those under 15% of the largest are left out.

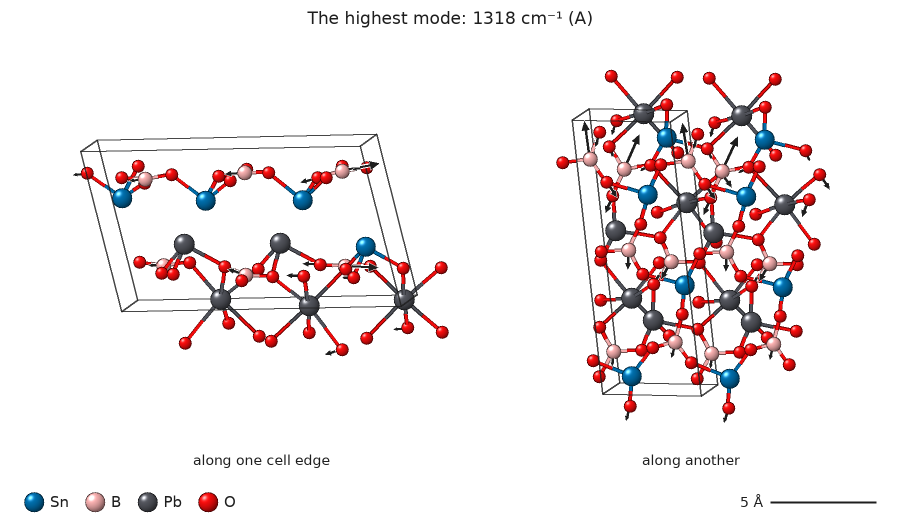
The highest mode of ordering F2-1 (P1), at 1318 cm⁻¹ (A). Its kinetic energy and motion: B 72%, O 28%; stretches B–O out of phase. The arrows give the atoms' displacements, much enlarged and seen along two edges of the cell. Those under 15% of the largest are left out.

#### Convergence and error bars

To test the settings, a mode was frozen in, by 0.03 Å for the atom that moves most, in both senses. The table has its normal coordinate Q in Å √amu, and the returned forces projected on it, in eV/(Å √amu). The frequency is 521.47 times the root of (F₋ − F₊)/2Q.

| Mode | k-mesh | Cutoff (eV) | Q | F₊ | F₋ | cm⁻¹ |
| --- | --- | --- | --- | --- | --- | --- |
| 96 cm⁻¹ (A) | 5×3×2 | 500 | 0.42846 | -0.014416 | 0.014730 | 96.17 |
| 96 cm⁻¹ (A) | 7×5×3 | 500 | 0.42846 | -0.014412 | 0.014733 | 96.17 |
| 96 cm⁻¹ (A) | 5×3×2 | 650 | 0.42846 | -0.014521 | 0.014612 | 96.15 |
| 1318 cm⁻¹ (A) | 5×3×2 | 500 | 0.18482 | -1.232818 | 1.139243 | 1321.00 |
| 1318 cm⁻¹ (A) | 7×5×3 | 500 | 0.18482 | -1.232826 | 1.139249 | 1321.01 |
| 1318 cm⁻¹ (A) | 5×3×2 | 650 | 0.18482 | -1.233018 | 1.139551 | 1321.14 |

So the mode at 96 cm⁻¹ (A) moves by 0.00 for the finer mesh, 0.02 for the higher cutoff, 0.10 for freezing the mode in place of single atoms and 0.36 for the noise in the force constants, which add in quadrature to ±0.4 cm⁻¹.

So the mode at 1318 cm⁻¹ (A) moves by 0.00 for the finer mesh, 0.14 for the higher cutoff, 3.16 for freezing the mode in place of single atoms and 0.12 for the noise in the force constants, which add in quadrature to ±3.2 cm⁻¹.

A frozen mode moves its atoms further than the force constants' step does, so in a stiff bond the change from freezing it is largely that longer step's anharmonicity, and overstates the error.

The error bars are numerical, and rounded up. They leave out the functional's own error, which is usually the larger, and all effects of temperature.

#### Against the learned potential

The search for structures calculated the same modes in its learned interatomic potential, which is neither PET-MAD nor PET-OMat, and returned the frequencies in the last column.

| Place | DFT (cm⁻¹) | Potential (cm⁻¹) |
| --- | --- | --- |
| 1 | 32 | 32 |
| 2 | 32 | 33 |
| 3 | 39 | 39 |
| 4 | 39 | 40 |
| 5 | 42 | 50 |
| 6 | 52 | 53 |
| 7 | 53 | 54 |
| 8 | 54 | 55 |
| 9 | 58 | 59 |
| 10 | 62 | 61 |
| 11 | 63 | 63 |
| 12 | 65 | 64 |
| 13 | 66 | 67 |
| 14 | 73 | 73 |
| 15 | 74 | 74 |
| 16 | 76 | 76 |
| 17 | 81 | 80 |
| 18 | 82 | 81 |
| 19 | 84 | 83 |
| 20 | 87 | 86 |
| 21 | 93 | 92 |
| 22 | 95 | 94 |
| 23 | 96 | 97 |
| 24 | 101 | 101 |
| 25 | 105 | 105 |
| 26 | 109 | 110 |
| 27 | 113 | 114 |
| 28 | 114 | 117 |
| 29 | 119 | 121 |
| 30 | 122 | 123 |
| 31 | 134 | 135 |
| 32 | 137 | 139 |
| 33 | 140 | 140 |
| 34 | 144 | 144 |
| 35 | 155 | 159 |
| 36 | 160 | 164 |
| 37 | 164 | 169 |
| 38 | 177 | 183 |
| 39 | 184 | 188 |
| 40 | 198 | 200 |
| 41 | 209 | 212 |
| 42 | 212 | 217 |
| 43 | 266 | 266 |
| 44 | 280 | 281 |
| 45 | 283 | 284 |
| 46 | 295 | 292 |
| 47 | 304 | 305 |
| 48 | 309 | 311 |
| 49 | 314 | 317 |
| 50 | 322 | 327 |
| 51 | 333 | 336 |
| 52 | 338 | 341 |
| 53 | 343 | 348 |
| 54 | 349 | 352 |
| 55 | 356 | 358 |
| 56 | 364 | 371 |
| 57 | 374 | 380 |
| 58 | 392 | 400 |
| 59 | 395 | 401 |
| 60 | 418 | 427 |
| 61 | 566 | 567 |
| 62 | 570 | 571 |
| 63 | 572 | 576 |
| 64 | 591 | 598 |
| 65 | 595 | 600 |
| 66 | 600 | 603 |
| 67 | 613 | 622 |
| 68 | 625 | 633 |
| 69 | 626 | 636 |
| 70 | 629 | 638 |
| 71 | 633 | 642 |
| 72 | 636 | 644 |
| 73 | 719 | 732 |
| 74 | 720 | 733 |
| 75 | 723 | 736 |
| 76 | 727 | 739 |
| 77 | 729 | 742 |
| 78 | 735 | 750 |
| 79 | 936 | 939 |
| 80 | 942 | 944 |
| 81 | 951 | 954 |
| 82 | 953 | 956 |
| 83 | 959 | 962 |
| 84 | 962 | 965 |
| 85 | 1195 | 1195 |
| 86 | 1200 | 1200 |
| 87 | 1213 | 1212 |
| 88 | 1214 | 1215 |
| 89 | 1224 | 1219 |
| 90 | 1226 | 1228 |
| 91 | 1239 | 1243 |
| 92 | 1256 | 1262 |
| 93 | 1261 | 1270 |
| 94 | 1269 | 1277 |
| 95 | 1305 | 1314 |
| 96 | 1318 | 1327 |

Paired in order of frequency, the learned potential's 96 optical modes differ from DFT's by 5 cm⁻¹ in root mean square, and by 15 at most. Above 100 cm⁻¹ the potential is 0.9% higher at the median. Its lowest is 32 cm⁻¹ and its highest 1327. Each method is on its own relaxed cell.

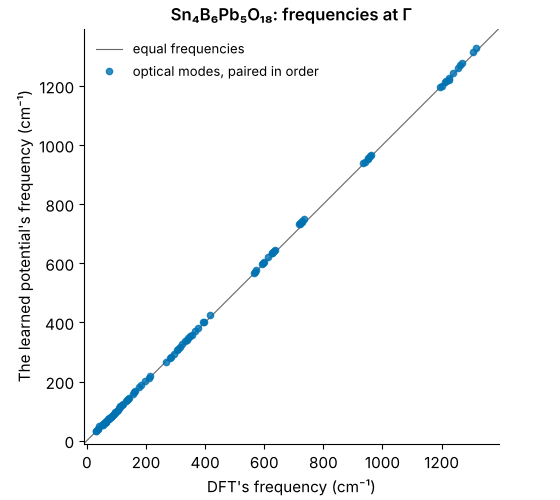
The optical frequencies at Γ of ordering F2-1 (P1), in the learned potential against DFT, paired in order of frequency and not by symmetry. An imaginary frequency is drawn as negative.

### Ordering F2-13 (P1)

#### The relaxed cell

Frequencies are curvatures of the energy at its minimum, and a low one moves a lot with a small error in the structure. So the cell and the atoms were relaxed again with the settings that give the forces: r²SCAN+rVV10 in our DFT code, with projector-augmented waves up to 500 eV and a mesh of 5×3×2 k-points through Γ. All the runs here are without spin polarisation or spin–orbit coupling. Our DFT code's steps follow, between which the energy can also shift slightly as the basis follows the cell. The aim was forces under 0.004 eV/Å and stresses under 0.01 GPa.

| Step | Energy above the lowest (meV/atom) | Largest force component (eV/Å) | Pressure (GPa) |
| --- | --- | --- | --- |
| 1 | 0.118 | 0.0891 | -0.205 |
| 2 | 0.103 | 0.1213 | 0.093 |
| 3 | 0.022 | 0.0347 | -0.020 |
| 4 | 0.007 | 0.0080 | -0.012 |
| 5 | 0.003 | 0.0054 | -0.006 |
| 6 | 0.001 | 0.0032 | 0.001 |
| 7 | 0.000 | 0.0044 | 0.001 |
| 8 | 0.000 | 0.0033 | -0.001 |

The volume went from 15.776 to 15.684 Å³ per atom. The total energy at rest is -2876.3240 eV per atom, which compares only with runs of the same build and settings. The space group is P1 and the point group 1. The gap on this mesh is 2.05 eV. The primitive cell that it returned, averaged over that symmetry, has these vectors, as rows in Å. They fix the Cartesian axes x, y and z of every tensor below:

```
 5.0561   0.0010  -0.0013
 2.5186   7.9572  -0.0036
 2.4736   2.3769  12.8642
```

| Atom | Fractional coordinates in the primitive cell |
| --- | --- |
| B1 | 0.67644 0.20848 0.54395 |
| B2 | 0.40270 0.78756 0.47913 |
| B3 | 0.03080 0.20371 0.87823 |
| B4 | 0.73602 0.81966 0.81253 |
| B5 | 0.31283 0.21735 0.20918 |
| B6 | 0.11778 0.79589 0.14787 |
| O1 | 0.49862 0.24453 0.63119 |
| O2 | 0.58255 0.79266 0.38766 |
| O3 | 0.93504 0.20844 0.78686 |
| O4 | 0.31402 0.17431 0.87833 |
| O5 | 0.85477 0.77507 0.17224 |
| O6 | 0.26661 0.80375 0.22207 |
| O7 | 0.83982 0.23176 0.96493 |
| O8 | 0.86681 0.84613 0.71216 |
| O9 | 0.58664 0.22012 0.18532 |
| O10 | 0.16823 0.21070 0.13277 |
| O11 | 0.11989 0.81378 0.47711 |
| O12 | 0.49579 0.75486 0.57384 |
| O13 | 0.18980 0.20439 0.31119 |
| O14 | 0.22656 0.82508 0.04390 |
| O15 | 0.95681 0.19966 0.53295 |
| O16 | 0.56639 0.17582 0.46457 |
| O17 | 0.47657 0.78989 0.82762 |
| O18 | 0.86097 0.82729 0.89453 |
| Sn1 | 0.62175 0.63602 0.28105 |
| Sn2 | 0.80302 0.37432 0.07939 |
| Sn3 | 0.23690 0.66498 0.94417 |
| Sn4 | 0.18508 0.34333 0.42247 |
| Pb1 | 0.50465 0.36447 0.76330 |
| Pb2 | 0.55107 0.00670 0.02585 |
| Pb3 | 0.93533 0.64992 0.60965 |
| Pb4 | 0.88074 0.00289 0.33592 |
| Pb5 | 0.22937 0.00566 0.67692 |

#### Displaced cells and force constants

Each atom that symmetry doesn't relate to an earlier one was moved by 0.015 Å, in as many directions as its site's symmetry needs, and in both senses unless symmetry turns one into the other. That takes 198 cells, where there would be 198 without symmetry. Our DFT code returned these energies in eV (at zero smearing) and forces along x, y and z in eV/Å, with the shifts in Å:

```
at rest; energy -94918.693554
B1 0.00006 -0.00074 0.00055
B2 0.00169 -0.00013 0.00285
B3 -0.00065 -0.00053 -0.00228
B4 -0.00264 0.00042 -0.00205
B5 -0.00104 -0.00010 0.00086
B6 -0.00121 0.00049 0.00028
O1 0.00022 0.00090 0.00122
O2 0.00044 0.00011 -0.00076
O3 0.00147 0.00101 0.00273
O4 -0.00146 -0.00021 0.00114
O5 0.00158 -0.00017 -0.00008
O6 -0.00070 0.00074 -0.00110
O7 -0.00006 -0.00021 -0.00011
O8 0.00021 -0.00155 0.00052
O9 -0.00069 -0.00060 0.00052
O10 0.00080 -0.00059 0.00018
O11 0.00018 0.00119 -0.00107
O12 -0.00031 -0.00109 -0.00197
O13 -0.00031 -0.00096 -0.00158
O14 0.00028 0.00034 0.00115
O15 -0.00037 0.00041 -0.00120
O16 0.00089 0.00025 -0.00087
O17 0.00073 -0.00117 0.00163
O18 0.00026 -0.00022 0.00076
Sn1 0.00047 -0.00116 0.00055
Sn2 0.00012 0.00195 0.00021
Sn3 0.00086 -0.00135 -0.00331
Sn4 -0.00113 0.00026 0.00169
Pb1 0.00102 0.00162 -0.00169
Pb2 0.00034 -0.00057 -0.00055
Pb3 -0.00169 0.00046 0.00188
Pb4 -0.00017 0.00052 0.00043
Pb5 0.00083 0.00071 -0.00053

B1 moved by 0.01500 0.00000 0.00000; energy -94918.688243
B1 -0.71463 0.02573 0.04506
B2 0.00556 -0.00109 0.00231
B3 0.00274 -0.00043 -0.00178
B4 -0.00133 0.00182 -0.00019
B5 0.00096 -0.00133 -0.00409
B6 0.00138 0.00062 -0.00011
O1 0.12955 -0.04609 -0.11022
O2 -0.00052 -0.00104 -0.00021
O3 0.00389 -0.00161 0.00051
O4 -0.00368 -0.00183 0.00417
O5 -0.00063 -0.00307 0.00214
O6 0.00141 -0.00390 -0.00262
O7 -0.00031 0.00011 0.00072
O8 -0.00126 -0.00293 -0.00182
O9 -0.00286 -0.00029 0.00171
O10 0.00196 -0.00005 0.00245
O11 0.00130 0.00462 0.00097
O12 -0.00153 -0.00040 -0.00155
O13 -0.00183 0.00354 0.00905
O14 0.00012 0.00204 0.00199
O15 0.34661 -0.02988 -0.02871
O16 0.14441 0.04963 0.09636
O17 -0.00120 0.00438 -0.00468
O18 -0.00113 -0.00080 -0.00144
Sn1 -0.00119 0.00307 -0.00221
Sn2 -0.00024 0.00134 -0.00125
Sn3 -0.00014 -0.00435 -0.00103
Sn4 0.07813 0.00211 -0.01909
Pb1 -0.00698 -0.00281 -0.01066
Pb2 -0.00042 0.00072 -0.00163
Pb3 -0.00185 -0.00016 0.00382
Pb4 -0.01349 0.00953 0.00416
Pb5 0.03721 -0.00721 0.01788

B1 moved by -0.01500 0.00000 0.00000; energy -94918.688431
B1 0.67685 -0.02191 -0.03304
B2 -0.00213 0.00081 0.00340
B3 -0.00399 -0.00064 -0.00276
B4 -0.00390 -0.00096 -0.00393
B5 -0.00301 0.00113 0.00577
B6 -0.00381 0.00036 0.00065
O1 -0.12916 0.05042 0.11830
O2 0.00139 0.00126 -0.00130
O3 -0.00095 0.00357 0.00491
O4 0.00070 0.00139 -0.00181
O5 0.00381 0.00274 -0.00230
O6 -0.00282 0.00540 0.00043
O7 0.00019 -0.00055 -0.00096
O8 0.00167 -0.00019 0.00290
O9 0.00144 -0.00092 -0.00066
O10 -0.00034 -0.00112 -0.00206
O11 -0.00091 -0.00220 -0.00312
O12 0.00088 -0.00173 -0.00241
O13 0.00110 -0.00545 -0.01218
O14 0.00044 -0.00135 0.00033
O15 -0.30383 0.02736 0.02088
O16 -0.14871 -0.05374 -0.10877
O17 0.00264 -0.00663 0.00785
O18 0.00162 0.00035 0.00295
Sn1 0.00211 -0.00540 0.00332
Sn2 0.00047 0.00254 0.00166
Sn3 0.00185 0.00161 -0.00558
Sn4 -0.07977 -0.00118 0.02154
Pb1 0.00886 0.00609 0.00726
Pb2 0.00110 -0.00184 0.00050
Pb3 -0.00154 0.00106 -0.00002
Pb4 0.01308 -0.00850 -0.00332
Pb5 -0.03530 0.00822 -0.01844

B1 moved by 0.00453 0.01430 -0.00001; energy -94918.691045
B1 -0.18447 -0.29094 -0.13683
B2 0.00024 0.00087 -0.00228
B3 -0.00194 0.00107 0.00247
B4 -0.00012 0.00009 -0.00217
B5 -0.00065 0.00071 0.00459
B6 -0.00035 0.00099 0.00444
O1 -0.00484 0.09735 0.05748
O2 -0.00083 -0.00070 0.00145
O3 0.00086 0.00047 -0.00135
O4 -0.00097 0.00057 -0.00345
O5 0.00143 -0.00024 -0.00192
O6 -0.00066 -0.00050 -0.00454
O7 0.00114 -0.00220 -0.00398
O8 0.00279 -0.00022 0.00233
O9 -0.00025 0.00008 -0.00228
O10 0.00008 -0.00066 -0.00218
O11 0.00231 -0.00135 0.00266
O12 0.00031 -0.00282 0.00317
O13 -0.00229 -0.00048 -0.00218
O14 0.00033 -0.00023 -0.00187
O15 0.07528 0.06213 -0.00880
O16 0.08049 0.12137 0.08456
O17 -0.00064 0.00107 -0.00156
O18 -0.00040 0.00003 -0.00008
Sn1 0.00008 -0.00143 0.00112
Sn2 -0.00005 0.00184 0.00351
Sn3 0.00045 -0.00172 -0.00111
Sn4 0.03119 -0.00450 -0.01301
Pb1 0.00140 0.01335 0.01397
Pb2 0.00074 -0.00134 0.00356
Pb3 -0.00153 0.00681 -0.00262
Pb4 -0.00477 0.01175 0.01151
Pb5 0.00562 -0.01125 -0.00461

B1 moved by -0.00453 -0.01430 0.00001; energy -94918.691042
B1 0.18968 0.29278 0.14516
B2 0.00317 -0.00113 0.00794
B3 0.00067 -0.00215 -0.00706
B4 -0.00523 0.00078 -0.00183
B5 -0.00145 -0.00090 -0.00281
B6 -0.00208 -0.00001 -0.00391
O1 0.00541 -0.09714 -0.05586
O2 0.00166 0.00095 -0.00290
O3 0.00209 0.00152 0.00686
O4 -0.00198 -0.00099 0.00581
O5 0.00174 -0.00011 0.00178
O6 -0.00073 0.00197 0.00237
O7 -0.00126 0.00178 0.00377
O8 -0.00237 -0.00287 -0.00138
O9 -0.00114 -0.00129 0.00331
O10 0.00153 -0.00052 0.00252
O11 -0.00195 0.00377 -0.00478
O12 -0.00096 0.00065 -0.00719
O13 0.00160 -0.00146 -0.00116
O14 0.00022 0.00090 0.00420
O15 -0.07651 -0.06237 0.00655
O16 -0.08324 -0.12130 -0.09277
O17 0.00218 -0.00341 0.00482
O18 0.00090 -0.00049 0.00154
Sn1 0.00089 -0.00090 -0.00003
Sn2 0.00028 0.00202 -0.00309
Sn3 0.00128 -0.00100 -0.00551
Sn4 -0.03334 0.00472 0.01640
Pb1 0.00054 -0.01027 -0.01724
Pb2 -0.00006 0.00023 -0.00469
Pb3 -0.00183 -0.00603 0.00643
Pb4 0.00445 -0.01064 -0.01086
Pb5 -0.00412 0.01290 0.00359

B1 moved by 0.00279 0.00268 0.01449; energy -94918.688559
B1 -0.06780 -0.20810 -0.63710
B2 0.00183 0.00154 -0.01090
B3 -0.00338 0.00272 0.00945
B4 -0.00311 0.00026 0.00547
B5 -0.00152 0.00218 0.01306
B6 -0.00027 0.00202 0.01244
O1 -0.10439 0.11243 0.29886
O2 -0.00354 -0.00213 0.00550
O3 -0.00323 0.00308 -0.00554
O4 0.00012 0.00347 -0.00853
O5 0.00302 0.00126 -0.00649
O6 -0.00143 -0.00197 -0.01011
O7 0.00200 -0.00506 -0.01064
O8 0.00431 0.00763 -0.00286
O9 0.00187 0.00119 -0.00712
O10 -0.00154 -0.00069 -0.00750
O11 0.00078 -0.00437 0.00954
O12 0.00329 -0.00312 0.01014
O13 -0.00067 0.00015 -0.00940
O14 0.00028 -0.00285 -0.00822
O15 0.02060 -0.00087 0.08476
O16 0.12391 0.08792 0.21578
O17 0.00378 -0.00149 -0.00101
O18 -0.00092 -0.00043 -0.00373
Sn1 -0.00080 -0.00459 0.00318
Sn2 0.00012 0.00174 0.00941
Sn3 0.00145 -0.00004 0.00148
Sn4 0.03664 -0.02164 0.00393
Pb1 0.00687 0.02174 0.03483
Pb2 0.00124 -0.00239 0.01076
Pb3 -0.00265 0.00448 -0.01127
Pb4 -0.01002 0.02693 0.02109
Pb5 -0.00680 -0.02102 -0.00925

B1 moved by -0.00279 -0.00268 -0.01449; energy -94918.688514
B1 0.10693 0.20580 0.63780
B2 0.00156 -0.00178 0.01662
B3 0.00206 -0.00379 -0.01400
B4 -0.00219 0.00057 -0.00955
B5 -0.00059 -0.00238 -0.01129
B6 -0.00218 -0.00104 -0.01190
O1 0.09002 -0.09956 -0.27447
O2 0.00443 0.00235 -0.00705
O3 0.00612 -0.00112 0.01099
O4 -0.00304 -0.00390 0.01084
O5 0.00016 -0.00158 0.00632
O6 0.00002 0.00349 0.00793
O7 -0.00211 0.00462 0.01040
O8 -0.00387 -0.01063 0.00392
O9 -0.00325 -0.00240 0.00816
O10 0.00315 -0.00049 0.00784
O11 -0.00043 0.00675 -0.01173
O12 -0.00394 0.00098 -0.01410
O13 -0.00007 -0.00211 0.00608
O14 0.00029 0.00353 0.01054
O15 -0.02484 0.00184 -0.08704
O16 -0.14210 -0.09816 -0.23916
O17 -0.00229 -0.00085 0.00429
O18 0.00144 -0.00001 0.00526
Sn1 0.00178 0.00222 -0.00203
Sn2 0.00011 0.00216 -0.00899
Sn3 0.00028 -0.00270 -0.00813
Sn4 -0.03936 0.02250 -0.00053
Pb1 -0.00499 -0.01800 -0.03775
Pb2 -0.00055 0.00126 -0.01186
Pb3 -0.00072 -0.00363 0.01500
Pb4 0.00970 -0.02620 -0.02046
Pb5 0.00850 0.02226 0.00803

B2 moved by 0.01500 0.00000 0.00000; energy -94918.688696
B1 0.00389 -0.00347 0.00048
B2 -0.64304 0.05482 0.00468
B3 0.00007 -0.00093 -0.00353
B4 -0.00031 0.00004 -0.00569
B5 0.00033 0.00080 0.00134
B6 0.00186 0.00129 -0.00087
O1 -0.00071 0.00092 0.00236
O2 0.14126 -0.00864 -0.12349
O3 0.00267 -0.00361 0.00239
O4 -0.00164 -0.00081 0.00216
O5 -0.00189 -0.00084 0.00391
O6 0.00503 -0.00143 0.00004
O7 -0.00021 0.00133 0.00063
O8 0.00067 0.00131 0.00649
O9 -0.00320 0.00422 -0.00452
O10 -0.00018 -0.00061 -0.00175
O11 0.29814 -0.03970 0.00895
O12 0.13000 -0.00450 0.11903
O13 -0.00142 -0.00333 -0.00388
O14 -0.00075 0.00042 0.00286
O15 -0.00001 0.00484 0.00028
O16 -0.00189 0.00066 -0.00062
O17 -0.00114 -0.00146 0.00205
O18 0.00082 -0.00031 0.00284
Sn1 -0.00911 -0.01386 -0.01228
Sn2 -0.00071 -0.00146 0.00162
Sn3 0.00051 -0.00133 -0.00439
Sn4 -0.00245 -0.00140 0.00329
Pb1 0.00120 0.00238 -0.00342
Pb2 0.00005 0.00079 -0.00159
Pb3 0.05506 0.01077 -0.02410
Pb4 0.03394 -0.00794 0.02342
Pb5 -0.00681 0.01105 0.00133

B2 moved by -0.01500 0.00000 0.00000; energy -94918.688448
B1 -0.00380 0.00203 0.00066
B2 0.68589 -0.06044 0.00261
B3 -0.00136 -0.00014 -0.00103
B4 -0.00501 0.00079 0.00163
B5 -0.00243 -0.00101 0.00039
B6 -0.00436 -0.00032 0.00140
O1 0.00117 0.00083 0.00002
O2 -0.13821 0.00761 0.11356
O3 0.00027 0.00565 0.00309
O4 -0.00132 0.00037 0.00015
O5 0.00512 0.00048 -0.00417
O6 -0.00640 0.00295 -0.00217
O7 0.00010 -0.00176 -0.00086
O8 -0.00023 -0.00442 -0.00545
O9 0.00182 -0.00546 0.00562
O10 0.00181 -0.00057 0.00213
O11 -0.33994 0.04928 -0.01197
O12 -0.12947 0.00199 -0.11582
O13 0.00082 0.00143 0.00069
O14 0.00133 0.00026 -0.00053
O15 -0.00076 -0.00406 -0.00271
O16 0.00368 -0.00015 -0.00114
O17 0.00265 -0.00086 0.00123
O18 -0.00032 -0.00013 -0.00135
Sn1 0.01018 0.01150 0.01342
Sn2 0.00095 0.00537 -0.00122
Sn3 0.00123 -0.00137 -0.00224
Sn4 0.00019 0.00191 0.00010
Pb1 0.00085 0.00090 0.00003
Pb2 0.00064 -0.00194 0.00048
Pb3 -0.05904 -0.01032 0.02886
Pb4 -0.03457 0.00933 -0.02298
Pb5 0.00855 -0.00972 -0.00243

B2 moved by 0.00453 0.01430 -0.00001; energy -94918.691584
B1 0.00029 -0.00028 0.00217
B2 -0.14316 -0.23050 -0.02827
B3 -0.00096 -0.00018 -0.00196
B4 -0.00172 0.00060 -0.00221
B5 -0.00013 -0.00022 0.00047
B6 -0.00097 0.00093 0.00148
O1 0.00060 0.00020 0.00115
O2 0.03269 0.07878 -0.00351
O3 0.00088 0.00177 0.00300
O4 -0.00110 0.00030 0.00036
O5 0.00146 -0.00034 -0.00037
O6 -0.00020 -0.00061 -0.00201
O7 0.00017 0.00005 -0.00043
O8 0.00119 -0.00145 0.00212
O9 -0.00187 0.00123 -0.00141
O10 0.00056 -0.00006 -0.00059
O11 0.06023 0.06870 -0.00514
O12 0.03573 0.07216 0.02978
O13 0.00156 -0.00073 -0.00062
O14 0.00022 -0.00009 0.00018
O15 -0.00012 -0.00086 -0.00124
O16 -0.00149 -0.00232 0.00026
O17 0.00040 -0.00098 0.00100
O18 0.00018 -0.00044 0.00087
Sn1 -0.00490 0.00431 0.01154
Sn2 -0.00014 0.00060 0.00133
Sn3 0.00071 -0.00097 -0.00276
Sn4 -0.00156 0.00621 -0.00015
Pb1 0.00114 0.00049 -0.00202
Pb2 0.00041 -0.00059 0.00055
Pb3 0.01591 0.00473 -0.01123
Pb4 0.00328 -0.00574 -0.00051
Pb5 0.00073 0.00531 0.00820

B2 moved by -0.00453 -0.01430 0.00001; energy -94918.691572
B1 -0.00021 -0.00119 -0.00094
B2 0.14777 0.23005 0.03361
B3 -0.00033 -0.00089 -0.00260
B4 -0.00355 0.00023 -0.00193
B5 -0.00191 0.00000 0.00117
B6 -0.00148 0.00004 -0.00091
O1 -0.00010 0.00154 0.00115
O2 -0.03342 -0.07836 0.00465
O3 0.00207 0.00021 0.00247
O4 -0.00186 -0.00074 0.00193
O5 0.00172 -0.00006 0.00014
O6 -0.00123 0.00206 -0.00022
O7 -0.00028 -0.00047 0.00020
O8 -0.00077 -0.00159 -0.00099
O9 0.00042 -0.00240 0.00244
O10 0.00106 -0.00109 0.00099
O11 -0.05801 -0.06566 0.00292
O12 -0.03775 -0.07507 -0.03608
O13 -0.00214 -0.00117 -0.00247
O14 0.00035 0.00076 0.00212
O15 -0.00063 0.00166 -0.00121
O16 0.00320 0.00275 -0.00198
O17 0.00106 -0.00133 0.00227
O18 0.00033 0.00000 0.00066
Sn1 0.00595 -0.00640 -0.01058
Sn2 0.00037 0.00327 -0.00091
Sn3 0.00102 -0.00172 -0.00387
Sn4 -0.00070 -0.00560 0.00349
Pb1 0.00091 0.00282 -0.00134
Pb2 0.00027 -0.00056 -0.00165
Pb3 -0.01952 -0.00371 0.01514
Pb4 -0.00353 0.00654 0.00134
Pb5 0.00091 -0.00393 -0.00903

B2 moved by 0.00279 0.00268 0.01449; energy -94918.688069
B1 0.00008 -0.00604 -0.01192
B2 -0.12924 -0.06496 -0.72717
B3 -0.00124 0.00222 0.01004
B4 -0.00265 0.00178 0.01180
B5 -0.00089 0.00082 0.00819
B6 -0.00188 0.00130 0.01384
O1 -0.00353 0.00325 0.00928
O2 -0.08719 0.03848 0.24433
O3 0.00009 -0.00480 -0.00727
O4 -0.00022 0.00336 -0.00738
O5 0.00419 0.00166 -0.00978
O6 -0.00689 0.00059 -0.01065
O7 0.00178 -0.00556 -0.01129
O8 0.00157 -0.00425 -0.00864
O9 0.00117 -0.00033 -0.00416
O10 -0.00048 -0.00036 -0.00449
O11 0.05386 -0.00521 0.09288
O12 0.14694 0.00409 0.35141
O13 0.00579 0.00915 -0.00223
O14 0.00119 -0.00259 -0.01045
O15 -0.00321 -0.00318 0.00929
O16 0.00289 0.00050 0.01123
O17 0.00382 0.00148 -0.00693
O18 -0.00289 -0.00079 -0.00820
Sn1 0.00174 0.02761 0.04051
Sn2 0.00044 0.00406 0.00735
Sn3 0.00051 -0.00229 0.00649
Sn4 -0.00022 0.00248 -0.01033
Pb1 0.00090 -0.00496 0.00454
Pb2 0.00102 -0.00244 0.01163
Pb3 0.02610 -0.00556 -0.00663
Pb4 -0.00944 -0.02181 -0.00042
Pb5 -0.00406 0.03230 0.01510

B2 moved by -0.00279 -0.00268 -0.01449; energy -94918.688090
B1 0.00005 0.00454 0.01299
B2 0.09547 0.07023 0.71583
B3 -0.00004 -0.00329 -0.01458
B4 -0.00262 -0.00095 -0.01590
B5 -0.00118 -0.00102 -0.00646
B6 -0.00061 -0.00032 -0.01330
O1 0.00395 -0.00151 -0.00683
O2 0.10233 -0.04098 -0.26522
O3 0.00289 0.00671 0.01271
O4 -0.00274 -0.00381 0.00967
O5 -0.00099 -0.00203 0.00951
O6 0.00558 0.00094 0.00851
O7 -0.00190 0.00512 0.01103
O8 -0.00107 0.00121 0.00976
O9 -0.00259 -0.00086 0.00517
O10 0.00209 -0.00081 0.00485
O11 -0.05146 0.00752 -0.09440
O12 -0.12722 -0.00860 -0.31938
O13 -0.00641 -0.01113 -0.00098
O14 -0.00062 0.00326 0.01278
O15 0.00245 0.00401 -0.01164
O16 -0.00110 0.00003 -0.01295
O17 -0.00234 -0.00379 0.01018
O18 0.00340 0.00035 0.00971
Sn1 -0.00056 -0.03054 -0.04002
Sn2 -0.00021 -0.00016 -0.00689
Sn3 0.00121 -0.00043 -0.01312
Sn4 -0.00204 -0.00194 0.01376
Pb1 0.00113 0.00827 -0.00797
Pb2 -0.00032 0.00131 -0.01273
Pb3 -0.02926 0.00613 0.01045
Pb4 0.00902 0.02299 0.00142
Pb5 0.00570 -0.03048 -0.01595

B3 moved by 0.01500 0.00000 0.00000; energy -94918.688292
B1 0.00345 -0.00319 -0.00248
B2 0.00240 -0.00069 0.00218
B3 -0.70758 0.07655 -0.00330
B4 0.00284 -0.00318 -0.00408
B5 0.00219 0.00026 0.00069
B6 0.00026 0.00152 0.00181
O1 0.00103 0.00349 0.00702
O2 0.00044 0.00189 -0.00005
O3 0.13473 0.01971 0.11349
O4 0.35038 -0.06121 0.00605
O5 -0.00017 0.00512 -0.00519
O6 -0.00163 0.00081 -0.00344
O7 0.13744 -0.03517 -0.11007
O8 -0.00027 -0.00164 0.00242
O9 -0.00445 -0.00250 0.00415
O10 0.00550 -0.00304 0.00020
O11 -0.00034 0.00036 0.00012
O12 -0.00009 -0.00606 -0.00198
O13 -0.00133 -0.00084 -0.00071
O14 -0.00095 -0.00047 -0.00183
O15 -0.00189 0.00013 -0.00143
O16 0.00138 0.00119 0.00068
O17 0.00071 0.00262 0.00333
O18 -0.00339 0.00059 0.00131
Sn1 -0.00050 -0.00493 0.00242
Sn2 -0.00769 -0.00725 -0.01229
Sn3 -0.00064 -0.00390 -0.00162
Sn4 -0.00167 0.00014 0.00118
Pb1 0.06554 0.01120 -0.02275
Pb2 0.03616 -0.00786 0.02333
Pb3 -0.00160 0.00173 -0.00055
Pb4 -0.00055 0.00192 0.00005
Pb5 -0.00967 0.01267 0.00131

B3 moved by -0.01500 0.00000 0.00000; energy -94918.688505
B1 -0.00328 0.00168 0.00355
B2 0.00097 0.00043 0.00350
B3 0.66759 -0.07135 0.00017
B4 -0.00809 0.00399 -0.00007
B5 -0.00419 -0.00045 0.00106
B6 -0.00266 -0.00052 -0.00126
O1 -0.00065 -0.00166 -0.00457
O2 0.00043 -0.00165 -0.00145
O3 -0.13451 -0.01890 -0.11688
O4 -0.31055 0.05231 -0.00369
O5 0.00331 -0.00540 0.00498
O6 0.00022 0.00067 0.00123
O7 -0.13938 0.03777 0.11757
O8 0.00068 -0.00146 -0.00133
O9 0.00299 0.00130 -0.00302
O10 -0.00391 0.00183 0.00010
O11 0.00074 0.00202 -0.00228
O12 -0.00055 0.00389 -0.00198
O13 0.00071 -0.00110 -0.00249
O14 0.00151 0.00113 0.00413
O15 0.00111 0.00068 -0.00099
O16 0.00041 -0.00068 -0.00238
O17 0.00078 -0.00491 -0.00006
O18 0.00389 -0.00102 0.00023
Sn1 0.00143 0.00258 -0.00131
Sn2 0.00776 0.01120 0.01269
Sn3 0.00237 0.00120 -0.00497
Sn4 -0.00060 0.00037 0.00221
Pb1 -0.06299 -0.00741 0.01845
Pb2 -0.03516 0.00640 -0.02395
Pb3 -0.00178 -0.00086 0.00433
Pb4 0.00022 -0.00087 0.00082
Pb5 0.01123 -0.01121 -0.00236

B3 moved by 0.00453 0.01430 -0.00001; energy -94918.691398
B1 0.00117 0.00012 0.00256
B2 0.00153 0.00018 0.00535
B3 -0.13677 -0.25733 -0.10833
B4 -0.00203 -0.00032 -0.00259
B5 -0.00170 0.00044 0.00432
B6 0.00011 0.00035 -0.00032
O1 0.00024 0.00014 0.00071
O2 0.00103 -0.00020 -0.00267
O3 0.05730 0.09208 0.07301
O4 0.05097 0.06534 -0.00222
O5 0.00044 0.00161 -0.00219
O6 -0.00079 0.00141 -0.00201
O7 0.00776 0.08701 0.03534
O8 -0.00039 -0.00157 0.00114
O9 -0.00004 -0.00110 -0.00278
O10 -0.00016 -0.00185 -0.00257
O11 0.00030 0.00204 -0.00311
O12 -0.00115 -0.00119 -0.00383
O13 0.00012 -0.00192 -0.00477
O14 0.00338 0.00187 0.00340
O15 -0.00026 0.00077 -0.00340
O16 0.00036 -0.00006 -0.00218
O17 0.00073 -0.00302 0.00304
O18 -0.00175 -0.00245 0.00354
Sn1 0.00030 -0.00189 0.00244
Sn2 -0.00234 0.01437 0.01449
Sn3 0.00048 0.00498 -0.00701
Sn4 -0.00133 0.00032 0.00403
Pb1 0.02258 0.00236 -0.01686
Pb2 0.00211 -0.01046 -0.00235
Pb3 -0.00150 -0.00031 0.00268
Pb4 0.00000 -0.00010 0.00337
Pb5 -0.00069 0.00837 0.00978

B3 moved by -0.00453 -0.01430 0.00001; energy -94918.691416
B1 -0.00106 -0.00157 -0.00141
B2 0.00185 -0.00044 0.00034
B3 0.13707 0.25653 0.10626
B4 -0.00325 0.00118 -0.00167
B5 -0.00033 -0.00064 -0.00260
B6 -0.00258 0.00066 0.00099
O1 0.00018 0.00162 0.00163
O2 -0.00017 0.00042 0.00116
O3 -0.05442 -0.08851 -0.06844
O4 -0.05623 -0.06621 0.00466
O5 0.00279 -0.00197 0.00203
O6 -0.00063 0.00005 -0.00022
O7 -0.00715 -0.08874 -0.03721
O8 0.00076 -0.00151 0.00003
O9 -0.00139 -0.00006 0.00392
O10 0.00180 0.00069 0.00296
O11 0.00009 0.00034 0.00097
O12 0.00050 -0.00097 -0.00014
O13 -0.00075 0.00000 0.00161
O14 -0.00285 -0.00121 -0.00121
O15 -0.00049 0.00003 0.00099
O16 0.00142 0.00056 0.00044
O17 0.00075 0.00071 0.00029
O18 0.00234 0.00209 -0.00202
Sn1 0.00065 -0.00043 -0.00134
Sn2 0.00244 -0.01067 -0.01390
Sn3 0.00126 -0.00783 0.00045
Sn4 -0.00094 0.00018 -0.00063
Pb1 -0.02032 0.00068 0.01337
Pb2 -0.00152 0.00958 0.00126
Pb3 -0.00188 0.00116 0.00107
Pb4 -0.00034 0.00117 -0.00251
Pb5 0.00239 -0.00691 -0.01111

B3 moved by 0.00279 0.00268 0.01449; energy -94918.688342
B1 0.00116 0.00379 0.01131
B2 0.00054 0.00057 0.01562
B3 -0.09779 -0.14955 -0.66689
B4 -0.00195 -0.00064 -0.01546
B5 -0.00204 0.00160 0.01417
B6 -0.00149 0.00107 0.00741
O1 0.00168 0.00065 -0.00635
O2 0.00255 -0.00406 -0.01083
O3 0.12985 0.05485 0.28516
O4 0.04506 -0.00810 0.09194
O5 0.00361 -0.00003 -0.00445
O6 -0.00188 0.00086 -0.00587
O7 -0.09895 0.08322 0.25672
O8 -0.00275 -0.00408 0.00826
O9 0.00195 0.00190 -0.00895
O10 -0.00564 -0.00094 -0.00919
O11 0.00087 0.00468 -0.00961
O12 -0.00333 -0.00590 -0.01135
O13 0.00078 -0.00448 -0.01339
O14 0.00622 0.01097 0.00053
O15 0.00205 0.00257 -0.00966
O16 -0.00131 -0.00088 -0.00866
O17 -0.00215 -0.00500 0.01117
O18 0.00279 -0.00273 0.01360
Sn1 0.00111 0.00101 0.00713
Sn2 0.00229 0.02808 0.03795
Sn3 0.00130 0.00095 -0.01499
Sn4 -0.00130 -0.00138 0.01160
Pb1 0.03273 -0.01493 -0.01472
Pb2 -0.00771 -0.02214 -0.00160
Pb3 -0.00163 -0.00303 0.00668
Pb4 0.00042 -0.00138 0.01205
Pb5 -0.00700 0.03248 0.02066

B3 moved by -0.00279 -0.00268 -0.01449; energy -94918.688309
B1 -0.00108 -0.00526 -0.01020
B2 0.00283 -0.00083 -0.00997
B3 0.13500 0.14493 0.67726
B4 -0.00336 0.00149 0.01141
B5 0.00003 -0.00180 -0.01241
B6 -0.00095 -0.00010 -0.00683
O1 -0.00137 0.00111 0.00868
O2 -0.00168 0.00430 0.00935
O3 -0.14825 -0.05777 -0.31225
O4 -0.05056 0.00802 -0.09030
O5 -0.00042 -0.00031 0.00431
O6 0.00048 0.00063 0.00368
O7 0.08492 -0.07576 -0.23880
O8 0.00317 0.00098 -0.00724
O9 -0.00337 -0.00308 0.01009
O10 0.00717 -0.00030 0.00950
O11 -0.00047 -0.00229 0.00745
O12 0.00268 0.00381 0.00742
O13 -0.00139 0.00255 0.01019
O14 -0.00564 -0.01023 0.00180
O15 -0.00280 -0.00178 0.00726
O16 0.00310 0.00137 0.00693
O17 0.00364 0.00267 -0.00795
O18 -0.00227 0.00229 -0.01211
Sn1 -0.00017 -0.00336 -0.00606
Sn2 -0.00232 -0.02362 -0.03704
Sn3 0.00042 -0.00370 0.00830
Sn4 -0.00096 0.00192 -0.00821
Pb1 -0.03104 0.01848 0.01146
Pb2 0.00851 0.02084 0.00039
Pb3 -0.00173 0.00389 -0.00286
Pb4 -0.00076 0.00243 -0.01119
Pb5 0.00867 -0.03153 -0.02206

B4 moved by 0.01500 0.00000 0.00000; energy -94918.688582
B1 0.00132 0.00151 -0.00059
B2 0.00401 0.00009 0.00232
B3 0.00480 -0.00160 -0.00236
B4 -0.65439 -0.05947 -0.01021
B5 0.00127 0.00007 0.00179
B6 0.00031 0.00016 -0.00341
O1 0.00095 -0.00095 -0.00014
O2 -0.00010 0.00055 -0.00031
O3 -0.00037 -0.00091 0.00388
O4 -0.00118 0.00318 0.00434
O5 -0.00036 0.00028 0.00037
O6 0.00027 0.00126 0.00026
O7 -0.00162 -0.00115 0.00116
O8 0.10201 0.00326 -0.08946
O9 -0.00262 -0.00356 0.00186
O10 0.00279 -0.00542 -0.00196
O11 -0.00115 0.00150 0.00075
O12 0.00222 -0.00230 -0.00288
O13 -0.00059 -0.00011 -0.00185
O14 -0.00106 0.00490 0.01070
O15 -0.00451 0.00410 -0.00600
O16 0.00022 -0.00036 -0.00255
O17 0.29923 0.02589 -0.03025
O18 0.16560 0.03414 0.12809
Sn1 0.00023 -0.00188 0.00012
Sn2 -0.00122 0.00578 -0.00261
Sn3 0.07359 -0.00412 -0.02391
Sn4 -0.00180 -0.00156 0.00354
Pb1 0.00012 0.00514 0.00021
Pb2 -0.01261 0.01077 0.00526
Pb3 -0.00839 -0.01042 -0.00270
Pb4 -0.00065 0.00148 0.00000
Pb5 0.03370 -0.01024 0.01655

B4 moved by -0.01500 0.00000 0.00000; energy -94918.688480
B1 -0.00124 -0.00303 0.00170
B2 -0.00069 -0.00034 0.00334
B3 -0.00613 0.00058 -0.00214
B4 0.68531 0.06459 -0.01154
B5 -0.00334 -0.00028 -0.00006
B6 -0.00275 0.00082 0.00401
O1 -0.00054 0.00272 0.00255
O2 0.00098 -0.00032 -0.00119
O3 0.00332 0.00287 0.00157
O4 -0.00179 -0.00366 -0.00207
O5 0.00354 -0.00060 -0.00053
O6 -0.00168 0.00022 -0.00247
O7 0.00151 0.00069 -0.00143
O8 -0.10247 -0.00639 0.08792
O9 0.00121 0.00235 -0.00082
O10 -0.00116 0.00422 0.00233
O11 0.00159 0.00087 -0.00296
O12 -0.00287 0.00018 -0.00105
O13 -0.00002 -0.00182 -0.00134
O14 0.00177 -0.00418 -0.00845
O15 0.00383 -0.00335 0.00369
O16 0.00158 0.00087 0.00085
O17 -0.33971 -0.03538 0.04088
O18 -0.15797 -0.03155 -0.11401
Sn1 0.00072 -0.00044 0.00099
Sn2 0.00147 -0.00184 0.00303
Sn3 -0.07244 0.00083 0.01809
Sn4 -0.00045 0.00213 -0.00018
Pb1 0.00193 -0.00189 -0.00360
Pb2 0.01335 -0.01187 -0.00631
Pb3 0.00512 0.01137 0.00656
Pb4 0.00032 -0.00045 0.00088
Pb5 -0.03228 0.01209 -0.01825

B4 moved by 0.00453 0.01430 -0.00001; energy -94918.691039
B1 0.00178 -0.00084 -0.00009
B2 0.00204 0.00023 0.00406
B3 -0.00246 -0.00053 -0.00273
B4 -0.26063 -0.26830 -0.04392
B5 -0.00010 0.00023 0.00242
B6 -0.00023 0.00077 -0.00013
O1 0.00145 0.00237 0.00178
O2 0.00064 -0.00032 -0.00185
O3 0.00097 -0.00100 0.00532
O4 0.00095 -0.00271 0.00199
O5 0.00089 0.00012 -0.00089
O6 -0.00056 0.00074 -0.00109
O7 0.00042 -0.00113 -0.00023
O8 0.03408 0.07969 -0.02057
O9 -0.00136 -0.00145 0.00032
O10 0.00058 -0.00089 -0.00146
O11 0.00000 0.00168 -0.00142
O12 0.00016 -0.00251 -0.00323
O13 -0.00027 -0.00070 -0.00255
O14 -0.00088 0.00142 0.00553
O15 -0.00257 0.00366 -0.00476
O16 0.00034 0.00047 -0.00209
O17 0.12309 0.08023 -0.01469
O18 0.06955 0.09691 0.07938
Sn1 0.00027 -0.00114 0.00142
Sn2 -0.00041 0.00288 -0.00010
Sn3 0.03410 0.00365 -0.02382
Sn4 -0.00165 -0.00126 0.00362
Pb1 0.00138 0.00933 -0.00419
Pb2 -0.00233 0.00510 0.00988
Pb3 -0.00618 0.00316 0.01220
Pb4 -0.00026 0.00072 0.00174
Pb5 0.00723 -0.01060 0.00014

B4 moved by -0.00453 -0.01430 0.00001; energy -94918.691039
B1 -0.00164 -0.00068 0.00114
B2 0.00134 -0.00050 0.00166
B3 0.00107 -0.00053 -0.00176
B4 0.26114 0.26989 0.03333
B5 -0.00196 -0.00043 -0.00068
B6 -0.00218 0.00021 0.00064
O1 -0.00099 -0.00055 0.00070
O2 0.00024 0.00055 0.00032
O3 0.00194 0.00299 0.00018
O4 -0.00382 0.00220 0.00024
O5 0.00226 -0.00044 0.00074
O6 -0.00083 0.00075 -0.00109
O7 -0.00047 0.00066 -0.00009
O8 -0.03486 -0.08324 0.02432
O9 -0.00004 0.00025 0.00070
O10 0.00102 -0.00029 0.00181
O11 0.00037 0.00066 -0.00077
O12 -0.00079 0.00033 -0.00074
O13 -0.00034 -0.00123 -0.00063
O14 0.00152 -0.00070 -0.00309
O15 0.00180 -0.00282 0.00235
O16 0.00144 0.00004 0.00038
O17 -0.12792 -0.08157 0.01896
O18 -0.06741 -0.09874 -0.07505
Sn1 0.00067 -0.00117 -0.00032
Sn2 0.00063 0.00106 0.00054
Sn3 -0.03263 -0.00611 0.01718
Sn4 -0.00061 0.00178 -0.00023
Pb1 0.00066 -0.00597 0.00074
Pb2 0.00301 -0.00634 -0.01078
Pb3 0.00288 -0.00214 -0.00860
Pb4 -0.00007 0.00031 -0.00086
Pb5 -0.00542 0.01174 -0.00125

B4 moved by 0.00279 0.00268 0.01449; energy -94918.688222
B1 0.00236 -0.00121 0.00757
B2 -0.00148 0.00095 0.01734
B3 -0.00221 -0.00055 -0.01547
B4 -0.15737 -0.10086 -0.68530
B5 -0.00065 0.00231 0.01535
B6 -0.00211 0.00203 0.01434
O1 0.00454 0.01178 0.00127
O2 0.00313 -0.00413 -0.01221
O3 0.00337 0.00220 0.01686
O4 -0.00080 -0.00612 0.01141
O5 0.00507 0.00223 -0.00879
O6 -0.00338 0.00095 -0.01033
O7 -0.00296 -0.00080 0.00705
O8 -0.06324 0.00848 0.28921
O9 0.00075 0.00081 -0.00721
O10 -0.00038 -0.00319 -0.00980
O11 0.00142 0.00440 -0.01158
O12 -0.00431 -0.00083 -0.01033
O13 0.00005 -0.00519 -0.01330
O14 0.00005 -0.00037 -0.00884
O15 0.00241 0.00310 -0.00658
O16 -0.00037 0.00005 -0.00529
O17 0.02286 0.00479 0.08510
O18 0.16624 0.07195 0.26621
Sn1 0.00068 -0.00139 0.01091
Sn2 -0.00151 -0.00250 0.00295
Sn3 0.03964 -0.02166 0.00615
Sn4 -0.00109 0.00089 0.00869
Pb1 0.00098 0.00219 -0.01772
Pb2 -0.00807 0.02689 0.02215
Pb3 0.00226 0.02808 0.03471
Pb4 0.00067 -0.00139 0.01342
Pb5 -0.00651 -0.02391 -0.00796

B4 moved by -0.00279 -0.00268 -0.01449; energy -94918.688316
B1 -0.00223 -0.00029 -0.00650
B2 0.00485 -0.00121 -0.01168
B3 0.00093 -0.00054 0.01092
B4 0.11264 0.09525 0.68546
B5 -0.00139 -0.00251 -0.01361
B6 -0.00028 -0.00105 -0.01383
O1 -0.00412 -0.01009 0.00114
O2 -0.00226 0.00437 0.01071
O3 -0.00043 -0.00022 -0.01139
O4 -0.00213 0.00570 -0.00908
O5 -0.00191 -0.00256 0.00863
O6 0.00199 0.00054 0.00815
O7 0.00284 0.00035 -0.00726
O8 0.07652 -0.01150 -0.31671
O9 -0.00218 -0.00204 0.00826
O10 0.00202 0.00196 0.01015
O11 -0.00102 -0.00205 0.00937
O12 0.00371 -0.00133 0.00638
O13 -0.00065 0.00326 0.01011
O14 0.00066 0.00111 0.01131
O15 -0.00318 -0.00226 0.00416
O16 0.00216 0.00046 0.00356
O17 -0.01802 -0.00659 -0.08213
O18 -0.14318 -0.06632 -0.24024
Sn1 0.00026 -0.00094 -0.00981
Sn2 0.00169 0.00646 -0.00258
Sn3 -0.03752 0.01864 -0.01271
Sn4 -0.00118 -0.00034 -0.00527
Pb1 0.00106 0.00113 0.01440
Pb2 0.00870 -0.02768 -0.02294
Pb3 -0.00549 -0.02764 -0.03142
Pb4 -0.00100 0.00242 -0.01256
Pb5 0.00817 0.02552 0.00700

B5 moved by 0.01500 0.00000 0.00000; energy -94918.688134
B1 0.00208 -0.00094 -0.00028
B2 0.00309 0.00037 0.00264
B3 0.00254 -0.00227 -0.00365
B4 -0.00035 0.00067 -0.00218
B5 -0.72746 -0.01621 0.02763
B6 0.00284 0.00141 0.00059
O1 -0.00026 0.00127 0.00275
O2 0.00008 -0.00183 -0.00129
O3 0.00155 0.00182 0.00447
O4 -0.00230 -0.00139 0.00076
O5 0.00084 0.00094 0.00084
O6 -0.00223 -0.00056 0.00019
O7 -0.00452 0.00408 0.00702
O8 -0.00036 -0.00090 0.00104
O9 0.36913 -0.01652 -0.06629
O10 0.18345 0.03368 0.12215
O11 -0.00261 0.00525 -0.00643
O12 -0.00155 -0.00114 -0.00298
O13 0.09232 -0.00256 -0.07735
O14 0.00152 0.00008 0.00067
O15 -0.00188 0.00027 0.00108
O16 0.00494 -0.00009 0.00107
O17 -0.00079 -0.00320 0.00362
O18 -0.00046 -0.00221 -0.00143
Sn1 -0.00082 -0.00207 0.00156
Sn2 0.07687 0.00417 -0.01694
Sn3 -0.00057 0.00099 -0.00484
Sn4 -0.00757 -0.00616 -0.00158
Pb1 0.00043 0.00070 -0.00261
Pb2 -0.01648 0.00534 -0.00004
Pb3 -0.00209 -0.00142 0.00204
Pb4 0.03013 -0.00332 0.00960
Pb5 0.00049 0.00174 -0.00182

B5 moved by -0.01500 0.00000 0.00000; energy -94918.688335
B1 -0.00189 -0.00053 0.00138
B2 0.00033 -0.00062 0.00306
B3 -0.00384 0.00119 -0.00092
B4 -0.00496 0.00018 -0.00196
B5 0.69145 0.02045 0.00064
B6 -0.00526 -0.00046 -0.00003
O1 0.00070 0.00051 -0.00033
O2 0.00083 0.00206 -0.00022
O3 0.00140 0.00020 0.00101
O4 -0.00064 0.00094 0.00154
O5 0.00233 -0.00125 -0.00101
O6 0.00079 0.00208 -0.00238
O7 0.00426 -0.00454 -0.00732
O8 0.00076 -0.00219 0.00006
O9 -0.32716 0.01430 0.05557
O10 -0.19287 -0.03832 -0.13686
O11 0.00292 -0.00280 0.00417
O12 0.00087 -0.00104 -0.00102
O13 -0.09158 0.00067 0.07498
O14 -0.00094 0.00061 0.00165
O15 0.00106 0.00055 -0.00336
O16 -0.00313 0.00053 -0.00284
O17 0.00228 0.00087 -0.00036
O18 0.00095 0.00182 0.00299
Sn1 0.00176 -0.00028 -0.00044
Sn2 -0.07612 0.00014 0.01652
Sn3 0.00229 -0.00374 -0.00178
Sn4 0.00512 0.00667 0.00485
Pb1 0.00161 0.00254 -0.00078
Pb2 0.01710 -0.00652 -0.00109
Pb3 -0.00130 0.00228 0.00174
Pb4 -0.03027 0.00400 -0.00822
Pb5 0.00117 -0.00031 0.00073

B5 moved by 0.00453 0.01430 -0.00001; energy -94918.691183
B1 -0.00050 0.00037 0.00253
B2 0.00296 -0.00036 0.00362
B3 0.00062 -0.00061 -0.00113
B4 -0.00178 0.00077 0.00019
B5 -0.23193 -0.25752 -0.05938
B6 0.00153 0.00112 -0.00047
O1 0.00065 -0.00004 -0.00045
O2 0.00167 0.00029 -0.00103
O3 0.00120 0.00100 0.00219
O4 -0.00180 -0.00019 -0.00022
O5 0.00112 -0.00136 0.00143
O6 -0.00204 -0.00289 0.00119
O7 -0.00209 -0.00024 0.00196
O8 0.00036 -0.00163 -0.00092
O9 0.09323 0.06646 -0.01840
O10 0.08366 0.09700 0.07348
O11 -0.00084 0.00362 -0.00407
O12 -0.00121 -0.00101 -0.00305
O13 0.02696 0.07608 -0.00130
O14 0.00000 0.00079 0.00173
O15 0.00001 0.00033 -0.00276
O16 0.00081 -0.00042 -0.00215
O17 0.00048 -0.00117 0.00093
O18 -0.00063 -0.00016 -0.00145
Sn1 -0.00100 0.00373 -0.00196
Sn2 0.02886 0.00684 -0.01342
Sn3 0.00056 -0.00204 -0.00330
Sn4 -0.00298 0.00670 0.01538
Pb1 0.00082 0.00162 -0.00008
Pb2 -0.00534 0.00797 0.01063
Pb3 -0.00191 -0.00019 0.00324
Pb4 0.00763 -0.00542 -0.00424
Pb5 0.00092 0.00055 0.00127

B5 moved by -0.00453 -0.01430 0.00001; energy -94918.691192
B1 0.00064 -0.00187 -0.00147
B2 0.00039 0.00011 0.00213
B3 -0.00198 -0.00043 -0.00337
B4 -0.00351 0.00006 -0.00432
B5 0.23061 0.25777 0.06704
B6 -0.00401 -0.00012 0.00091
O1 -0.00022 0.00184 0.00288
O2 -0.00081 -0.00008 -0.00053
O3 0.00175 0.00101 0.00327
O4 -0.00111 -0.00026 0.00251
O5 0.00209 0.00102 -0.00156
O6 0.00069 0.00445 -0.00339
O7 0.00192 -0.00024 -0.00235
O8 0.00004 -0.00148 0.00201
O9 -0.09424 -0.06915 0.01935
O10 -0.08408 -0.09656 -0.07592
O11 0.00125 -0.00126 0.00193
O12 0.00057 -0.00117 -0.00095
O13 -0.02663 -0.07827 -0.00485
O14 0.00054 -0.00010 0.00066
O15 -0.00078 0.00053 0.00046
O16 0.00101 0.00093 0.00046
O17 0.00100 -0.00117 0.00234
O18 0.00115 -0.00028 0.00298
Sn1 0.00197 -0.00612 0.00312
Sn2 -0.02849 -0.00326 0.01377
Sn3 0.00118 -0.00069 -0.00334
Sn4 0.00062 -0.00641 -0.01187
Pb1 0.00123 0.00160 -0.00330
Pb2 0.00612 -0.00909 -0.01200
Pb3 -0.00147 0.00110 0.00052
Pb4 -0.00817 0.00668 0.00522
Pb5 0.00074 0.00088 -0.00235

B5 moved by 0.00279 0.00268 0.01449; energy -94918.688242
B1 -0.00453 0.00472 0.01296
B2 0.00257 -0.00061 0.01031
B3 -0.00021 0.00281 0.01044
B4 -0.00130 0.00181 0.01241
B5 -0.10374 -0.11852 -0.69297
B6 -0.00005 0.00065 -0.01410
O1 0.00216 -0.00434 -0.01178
O2 0.00500 0.00983 -0.00315
O3 -0.00068 -0.00110 -0.00581
O4 -0.00018 0.00146 -0.00712
O5 -0.00202 -0.00330 0.01138
O6 0.00270 -0.00219 0.01175
O7 -0.00063 -0.00134 -0.00825
O8 0.00178 -0.00509 -0.01102
O9 -0.01537 0.00381 0.08875
O10 0.16369 0.05717 0.22692
O11 0.00274 0.00148 -0.00413
O12 -0.00163 -0.00163 -0.00670
O13 -0.06475 0.03594 0.32375
O14 -0.00300 -0.00167 0.00860
O15 0.00275 0.00289 -0.01291
O16 -0.00555 0.00090 -0.01001
O17 0.00273 0.00230 -0.00621
O18 -0.00276 -0.00283 -0.01134
Sn1 0.00056 0.00095 -0.01209
Sn2 0.03238 -0.01627 0.01496
Sn3 -0.00134 -0.00683 -0.00015
Sn4 0.00826 0.02663 0.04542
Pb1 0.00135 0.00230 0.01060
Pb2 -0.00860 0.02938 0.02010
Pb3 -0.00178 0.00416 0.01007
Pb4 -0.01231 -0.02189 -0.01295
Pb5 0.00183 -0.00156 0.01223

B5 moved by -0.00279 -0.00268 -0.01449; energy -94918.688250
B1 0.00469 -0.00617 -0.01182
B2 0.00080 0.00035 -0.00457
B3 -0.00117 -0.00385 -0.01496
B4 -0.00402 -0.00098 -0.01654
B5 0.14067 0.11979 0.68128
B6 -0.00241 0.00034 0.01468
O1 -0.00172 0.00611 0.01416
O2 -0.00407 -0.00951 0.00162
O3 0.00364 0.00310 0.01126
O4 -0.00274 -0.00189 0.00941
O5 0.00518 0.00298 -0.01157
O6 -0.00411 0.00369 -0.01395
O7 0.00040 0.00083 0.00783
O8 -0.00136 0.00199 0.01210
O9 0.01016 -0.00492 -0.08634
O10 -0.18495 -0.06329 -0.24691
O11 -0.00233 0.00087 0.00200
O12 0.00098 -0.00054 0.00270
O13 0.05240 -0.03463 -0.29475
O14 0.00356 0.00235 -0.00631
O15 -0.00353 -0.00204 0.01064
O16 0.00726 -0.00044 0.00825
O17 -0.00123 -0.00461 0.00946
O18 0.00326 0.00246 0.01290
Sn1 0.00040 -0.00334 0.01312
Sn2 -0.03255 0.02042 -0.01460
Sn3 0.00312 0.00406 -0.00643
Sn4 -0.01067 -0.02565 -0.04128
Pb1 0.00071 0.00096 -0.01397
Pb2 0.00943 -0.03097 -0.02146
Pb3 -0.00160 -0.00328 -0.00631
Pb4 0.01195 0.02281 0.01364
Pb5 -0.00017 0.00297 -0.01329

B6 moved by 0.01500 0.00000 0.00000; energy -94918.688170
B1 0.00267 -0.00066 0.00103
B2 0.00480 -0.00085 0.00173
B3 0.00079 0.00040 -0.00302
B4 -0.00115 0.00095 -0.00340
B5 0.00301 0.00154 0.00103
B6 -0.71133 -0.06046 -0.01682
O1 -0.00014 0.00123 0.00117
O2 -0.00396 0.00456 0.00612
O3 0.00029 0.00080 0.00190
O4 -0.00461 0.00240 -0.00348
O5 0.33598 0.01451 -0.06037
O6 0.20725 0.04336 0.14395
O7 -0.00015 -0.00224 -0.00059
O8 -0.00028 -0.00151 0.00154
O9 -0.00161 0.00050 0.00179
O10 -0.00083 -0.00223 0.00170
O11 -0.00096 0.00027 -0.00204
O12 -0.00044 -0.00080 -0.00066
O13 -0.00003 -0.00121 -0.00194
O14 0.08685 0.00663 -0.06374
O15 -0.00205 -0.00163 0.00065
O16 0.00072 -0.00250 -0.00370
O17 -0.00017 -0.00036 0.00332
O18 0.00401 -0.00027 0.00279
Sn1 0.07609 -0.00279 -0.01375
Sn2 -0.00129 0.00212 0.00096
Sn3 -0.00716 -0.00923 -0.00358
Sn4 -0.00233 0.00313 0.00036
Pb1 0.00059 0.00021 -0.00149
Pb2 0.03226 -0.00350 0.00549
Pb3 -0.00219 -0.00043 0.00148
Pb4 -0.01513 0.00653 0.00297
Pb5 0.00052 0.00151 -0.00139

B6 moved by -0.01500 0.00000 0.00000; energy -94918.688042
B1 -0.00253 -0.00082 0.00009
B2 -0.00142 0.00058 0.00398
B3 -0.00213 -0.00150 -0.00154
B4 -0.00421 -0.00013 -0.00072
B5 -0.00510 -0.00171 0.00073
B6 0.74190 0.06173 -0.01140
O1 0.00059 0.00053 0.00122
O2 0.00498 -0.00427 -0.00758
O3 0.00269 0.00122 0.00360
O4 0.00176 -0.00287 0.00587
O5 -0.37672 -0.01919 0.07260
O6 -0.19629 -0.03791 -0.13009
O7 -0.00001 0.00179 0.00037
O8 0.00070 -0.00159 -0.00047
O9 0.00020 -0.00173 -0.00075
O10 0.00247 0.00102 -0.00135
O11 0.00134 0.00213 -0.00012
O12 -0.00021 -0.00137 -0.00333
O13 -0.00059 -0.00074 -0.00127
O14 -0.08755 -0.00587 0.06592
O15 0.00127 0.00243 -0.00304
O16 0.00109 0.00295 0.00193
O17 0.00171 -0.00200 -0.00016
O18 -0.00352 -0.00010 -0.00124
Sn1 -0.07561 -0.00003 0.01564
Sn2 0.00152 0.00178 -0.00055
Sn3 0.00909 0.00659 -0.00289
Sn4 0.00008 -0.00255 0.00302
Pb1 0.00147 0.00307 -0.00190
Pb2 -0.03176 0.00276 -0.00716
Pb3 -0.00119 0.00133 0.00229
Pb4 0.01484 -0.00543 -0.00206
Pb5 0.00115 -0.00013 0.00034

B6 moved by 0.00453 0.01430 -0.00001; energy -94918.691006
B1 0.00097 -0.00025 0.00209
B2 0.00343 -0.00016 0.00309
B3 0.00077 -0.00073 -0.00205
B4 -0.00250 0.00096 -0.00093
B5 0.00110 0.00072 0.00089
B6 -0.27720 -0.26850 -0.04200
O1 0.00027 0.00072 0.00012
O2 -0.00188 0.00059 0.00299
O3 0.00060 0.00098 0.00175
O4 -0.00280 0.00224 -0.00210
O5 0.12489 0.07635 -0.02649
O6 0.08979 0.09908 0.07778
O7 0.00062 -0.00082 -0.00031
O8 0.00037 -0.00201 -0.00050
O9 -0.00083 -0.00156 0.00152
O10 -0.00048 -0.00432 0.00218
O11 -0.00055 0.00127 -0.00243
O12 -0.00065 -0.00107 -0.00196
O13 -0.00057 -0.00076 -0.00147
O14 0.03221 0.07932 -0.01543
O15 -0.00088 0.00007 -0.00139
O16 0.00040 0.00002 -0.00276
O17 0.00103 -0.00034 0.00161
O18 0.00066 -0.00057 0.00043
Sn1 0.03168 0.00523 -0.01500
Sn2 -0.00097 0.00732 -0.00197
Sn3 -0.00253 0.00190 0.01165
Sn4 -0.00151 0.00009 0.00155
Pb1 0.00071 0.00077 -0.00047
Pb2 0.01086 -0.00540 -0.00538
Pb3 -0.00200 0.00048 0.00287
Pb4 -0.00582 0.00761 0.01152
Pb5 0.00082 0.00077 0.00062

B6 moved by -0.00453 -0.01430 0.00001; energy -94918.691000
B1 -0.00085 -0.00123 -0.00099
B2 0.00001 -0.00012 0.00255
B3 -0.00205 -0.00037 -0.00254
B4 -0.00280 -0.00013 -0.00314
B5 -0.00313 -0.00093 0.00095
B6 0.27701 0.26949 0.03596
O1 0.00018 0.00108 0.00232
O2 0.00282 -0.00031 -0.00436
O3 0.00233 0.00105 0.00373
O4 -0.00014 -0.00263 0.00437
O5 -0.12547 -0.07498 0.02734
O6 -0.08892 -0.09931 -0.07697
O7 -0.00074 0.00042 0.00013
O8 0.00005 -0.00109 0.00153
O9 -0.00057 0.00037 -0.00051
O10 0.00203 0.00308 -0.00183
O11 0.00087 0.00113 0.00029
O12 0.00002 -0.00111 -0.00195
O13 -0.00002 -0.00119 -0.00177
O14 -0.03249 -0.07897 0.02029
O15 0.00013 0.00075 -0.00102
O16 0.00137 0.00047 0.00102
O17 0.00042 -0.00206 0.00158
O18 -0.00016 0.00011 0.00107
Sn1 -0.03089 -0.00725 0.01612
Sn2 0.00117 -0.00337 0.00234
Sn3 0.00436 -0.00435 -0.01839
Sn4 -0.00077 0.00047 0.00185
Pb1 0.00133 0.00246 -0.00290
Pb2 -0.00995 0.00403 0.00416
Pb3 -0.00139 0.00044 0.00089
Pb4 0.00540 -0.00660 -0.01043
Pb5 0.00085 0.00062 -0.00168

B6 moved by 0.00279 0.00268 0.01449; energy -94918.688288
B1 0.00023 0.00371 0.01233
B2 0.00136 0.00132 0.01622
B3 0.00130 -0.00158 0.00470
B4 -0.00602 0.00133 0.01259
B5 0.00019 -0.00053 -0.01343
B6 -0.16903 -0.09937 -0.67524
O1 0.00095 -0.00428 -0.01091
O2 0.00087 -0.00053 -0.00866
O3 0.00108 -0.00016 -0.00130
O4 0.00181 0.00171 -0.00214
O5 -0.00711 0.00390 0.08518
O6 0.19712 0.06566 0.25029
O7 0.00302 0.00876 -0.00179
O8 0.00287 -0.00462 -0.01111
O9 -0.00383 -0.00310 0.01203
O10 0.00370 -0.00240 0.01236
O11 0.00145 0.00320 -0.01003
O12 -0.00315 -0.00184 -0.01079
O13 -0.00401 -0.00216 0.00589
O14 -0.04287 0.00993 0.28667
O15 0.00099 0.00321 -0.00836
O16 -0.00048 -0.00390 -0.01278
O17 0.00421 0.00050 -0.01017
O18 -0.00581 0.00134 -0.00734
Sn1 0.03298 -0.01976 0.01779
Sn2 0.00054 0.00304 -0.01155
Sn3 0.01063 0.03024 0.03861
Sn4 -0.00301 -0.00517 0.00504
Pb1 0.00129 0.00412 0.00716
Pb2 -0.01202 -0.02235 -0.01665
Pb3 -0.00201 0.00183 0.01266
Pb4 -0.00891 0.02922 0.02121
Pb5 0.00169 -0.00128 0.01151

B6 moved by -0.00279 -0.00268 -0.01449; energy -94918.688257
B1 -0.00006 -0.00519 -0.01123
B2 0.00210 -0.00160 -0.01057
B3 -0.00258 0.00050 -0.00929
B4 0.00069 -0.00051 -0.01674
B5 -0.00224 0.00034 0.01515
B6 0.12834 0.09506 0.68965
O1 -0.00051 0.00606 0.01331
O2 0.00010 0.00085 0.00734
O3 0.00186 0.00219 0.00679
O4 -0.00478 -0.00210 0.00439
O5 0.01426 -0.00394 -0.08672
O6 -0.17508 -0.05919 -0.23298
O7 -0.00318 -0.00928 0.00157
O8 -0.00245 0.00153 0.01220
O9 0.00243 0.00190 -0.01098
O10 -0.00208 0.00121 -0.01199
O11 -0.00110 -0.00082 0.00786
O12 0.00249 -0.00033 0.00683
O13 0.00340 0.00022 -0.00906
O14 0.05376 -0.00896 -0.31610
O15 -0.00178 -0.00241 0.00598
O16 0.00228 0.00433 0.01102
O17 -0.00270 -0.00289 0.01331
O18 0.00638 -0.00177 0.00888
Sn1 -0.03165 0.01717 -0.01663
Sn2 -0.00032 0.00091 0.01204
Sn3 -0.00881 -0.03347 -0.04601
Sn4 0.00070 0.00577 -0.00170
Pb1 0.00075 -0.00087 -0.01053
Pb2 0.01275 0.02134 0.01574
Pb3 -0.00139 -0.00095 -0.00889
Pb4 0.00843 -0.02776 -0.02010
Pb5 -0.00002 0.00268 -0.01258

O1 moved by 0.01500 0.00000 0.00000; energy -94918.692046
B1 0.12930 -0.04858 -0.11939
B2 0.00075 0.00053 -0.00094
B3 0.00018 -0.00078 -0.00087
B4 -0.00190 0.00146 0.00207
B5 -0.00152 0.00051 0.00286
B6 -0.00159 0.00066 0.00108
O1 -0.20118 0.04696 0.15032
O2 -0.00019 0.00025 0.00135
O3 0.00504 0.00350 0.00485
O4 -0.00216 -0.00327 -0.00105
O5 0.00216 0.00062 -0.00099
O6 -0.00103 0.00136 -0.00140
O7 0.00012 -0.00075 -0.00135
O8 0.00992 0.00182 -0.00208
O9 0.00004 -0.00068 -0.00032
O10 0.00051 -0.00102 -0.00102
O11 0.00008 -0.00049 0.00122
O12 0.00017 0.00138 0.00258
O13 0.00027 -0.00101 -0.00530
O14 0.00051 0.00038 0.00027
O15 0.07857 -0.02270 -0.06119
O16 -0.01537 0.00673 0.01604
O17 0.00115 -0.00049 -0.00226
O18 -0.00089 -0.00018 -0.00173
Sn1 0.00071 -0.00288 0.00089
Sn2 0.00028 0.00212 0.00115
Sn3 0.00047 -0.00233 0.00019
Sn4 -0.01238 -0.00778 0.00689
Pb1 0.01615 0.01802 0.01490
Pb2 0.00025 -0.00025 0.00097
Pb3 -0.00176 -0.00052 -0.00162
Pb4 0.00084 0.00225 0.00121
Pb5 -0.00748 0.00518 -0.00734

O1 moved by -0.01500 0.00000 0.00000; energy -94918.692041
B1 -0.12942 0.04421 0.11409
B2 0.00263 -0.00079 0.00668
B3 -0.00151 -0.00032 -0.00379
B4 -0.00339 -0.00064 -0.00622
B5 -0.00056 -0.00071 -0.00112
B6 -0.00085 0.00033 -0.00051
O1 0.20144 -0.04160 -0.14117
O2 0.00108 -0.00002 -0.00291
O3 -0.00214 -0.00149 0.00079
O4 -0.00071 0.00285 0.00346
O5 0.00103 -0.00096 0.00083
O6 -0.00039 0.00015 -0.00079
O7 -0.00025 0.00035 0.00117
O8 -0.00965 -0.00494 0.00318
O9 -0.00141 -0.00051 0.00134
O10 0.00108 -0.00014 0.00137
O11 0.00027 0.00289 -0.00341
O12 -0.00080 -0.00359 -0.00658
O13 -0.00088 -0.00097 0.00206
O14 0.00004 0.00024 0.00202
O15 -0.07805 0.02283 0.05719
O16 0.01741 -0.00590 -0.01702
O17 0.00032 -0.00190 0.00561
O18 0.00143 -0.00028 0.00331
Sn1 0.00024 0.00055 0.00024
Sn2 -0.00005 0.00175 -0.00073
Sn3 0.00127 -0.00032 -0.00688
Sn4 0.00997 0.00837 -0.00342
Pb1 -0.01471 -0.01467 -0.01809
Pb2 0.00044 -0.00088 -0.00210
Pb3 -0.00163 0.00141 0.00541
Pb4 -0.00111 -0.00127 -0.00037
Pb5 0.00886 -0.00403 0.00638

O1 moved by 0.00453 0.01430 -0.00001; energy -94918.692565
B1 -0.00684 0.09769 0.05808
B2 0.00145 -0.00062 0.00422
B3 0.00209 -0.00214 -0.00226
B4 -0.00415 0.00273 0.00991
B5 -0.00081 -0.00098 -0.00362
B6 -0.00099 0.00025 -0.00463
O1 -0.01805 -0.13401 -0.15807
O2 0.00126 0.00069 -0.00069
O3 0.00430 -0.00926 -0.00046
O4 -0.00640 -0.00813 0.00342
O5 0.00076 -0.00084 0.00248
O6 -0.00045 0.00176 0.00218
O7 0.00025 0.00062 0.00237
O8 0.01300 0.01453 -0.00683
O9 -0.00172 -0.00140 0.00335
O10 0.00209 -0.00123 0.00294
O11 0.00045 0.00301 -0.00316
O12 -0.00362 0.00577 -0.00199
O13 0.00002 -0.00073 0.00154
O14 0.00090 0.00365 0.00485
O15 -0.00314 -0.02587 -0.00054
O16 0.00497 0.00307 0.06035
O17 0.00261 0.00309 -0.00645
O18 -0.00260 -0.00045 -0.00509
Sn1 0.00040 -0.00059 -0.00100
Sn2 -0.00001 0.00237 -0.00372
Sn3 -0.00004 -0.00727 0.00221
Sn4 -0.00691 0.00684 -0.00082
Pb1 0.02199 0.05648 0.04086
Pb2 -0.00072 0.00189 -0.00302
Pb3 -0.00171 -0.00996 0.00193
Pb4 0.00228 -0.00530 -0.00422
Pb5 -0.00065 0.00431 0.00587

O1 moved by -0.00453 -0.01430 0.00001; energy -94918.692548
B1 0.00695 -0.09793 -0.05647
B2 0.00194 0.00034 0.00160
B3 -0.00332 0.00104 -0.00231
B4 -0.00111 -0.00193 -0.01409
B5 -0.00124 0.00076 0.00522
B6 -0.00144 0.00073 0.00510
O1 0.01924 0.13319 0.15671
O2 -0.00036 -0.00046 -0.00089
O3 -0.00130 0.01124 0.00587
O4 0.00335 0.00757 -0.00098
O5 0.00240 0.00047 -0.00257
O6 -0.00095 -0.00026 -0.00432
O7 -0.00037 -0.00102 -0.00253
O8 -0.01278 -0.01785 0.00796
O9 0.00029 0.00019 -0.00225
O10 -0.00047 0.00006 -0.00250
O11 -0.00007 -0.00058 0.00092
O12 0.00295 -0.00787 -0.00207
O13 -0.00063 -0.00116 -0.00458
O14 -0.00034 -0.00295 -0.00245
O15 0.00140 0.02691 -0.00130
O16 -0.00302 -0.00194 -0.06231
O17 -0.00116 -0.00540 0.00973
O18 0.00312 0.00000 0.00666
Sn1 0.00055 -0.00168 0.00208
Sn2 0.00023 0.00151 0.00405
Sn3 0.00176 0.00453 -0.00893
Sn4 0.00464 -0.00611 0.00391
Pb1 -0.01926 -0.05181 -0.04152
Pb2 0.00139 -0.00300 0.00181
Pb3 -0.00167 0.01087 0.00196
Pb4 -0.00257 0.00621 0.00499
Pb5 0.00185 -0.00367 -0.00649

O1 moved by 0.00279 0.00268 0.01449; energy -94918.690059
B1 -0.08733 0.09868 0.27594
B2 0.00266 -0.00048 0.01045
B3 0.00563 -0.00312 -0.01027
B4 -0.00416 0.00197 0.00100
B5 0.00044 -0.00236 -0.01261
B6 -0.00124 -0.00065 -0.01245
O1 0.10314 -0.21859 -0.46021
O2 0.00306 0.00162 -0.00404
O3 0.00580 -0.00622 0.00694
O4 -0.00430 -0.00417 0.01221
O5 -0.00052 -0.00248 0.00717
O6 0.00009 0.00311 0.00770
O7 -0.00207 0.00373 0.00912
O8 0.00114 -0.00483 -0.00374
O9 -0.00386 -0.00250 0.00821
O10 0.00375 -0.00104 0.00852
O11 0.00097 0.00576 -0.00810
O12 -0.00288 -0.00054 -0.00956
O13 0.00017 0.00191 0.00988
O14 0.00060 0.00535 0.01105
O15 -0.05272 0.01219 0.00240
O16 0.01448 0.05287 0.11210
O17 -0.00037 0.00320 -0.00237
O18 -0.00110 -0.00019 -0.00081
Sn1 0.00126 0.00214 -0.00389
Sn2 -0.00019 0.00222 -0.00950
Sn3 -0.00012 -0.00656 -0.00263
Sn4 -0.01359 0.01400 -0.01491
Pb1 0.02535 0.05615 0.06020
Pb2 -0.00144 0.00310 -0.01130
Pb3 -0.00217 -0.00165 0.01192
Pb4 0.00563 -0.01472 -0.01099
Pb5 0.00391 0.00209 0.02256

O1 moved by -0.00279 -0.00268 -0.01449; energy -94918.689931
B1 0.10298 -0.11129 -0.29702
B2 0.00074 0.00023 -0.00486
B3 -0.00681 0.00203 0.00570
B4 -0.00118 -0.00108 -0.00484
B5 -0.00249 0.00214 0.01425
B6 -0.00117 0.00163 0.01297
O1 -0.11973 0.22897 0.48225
O2 -0.00221 -0.00139 0.00258
O3 -0.00278 0.00810 -0.00142
O4 0.00134 0.00372 -0.00967
O5 0.00367 0.00210 -0.00728
O6 -0.00144 -0.00169 -0.00988
O7 0.00194 -0.00414 -0.00927
O8 -0.00050 0.00191 0.00459
O9 0.00245 0.00130 -0.00713
O10 -0.00212 -0.00013 -0.00812
O11 -0.00058 -0.00337 0.00600
O12 0.00225 -0.00160 0.00568
O13 -0.00079 -0.00376 -0.01293
O14 -0.00004 -0.00464 -0.00870
O15 0.05153 -0.01131 -0.00387
O16 -0.01284 -0.05425 -0.11709
O17 0.00188 -0.00543 0.00547
O18 0.00157 -0.00028 0.00220
Sn1 -0.00032 -0.00443 0.00493
Sn2 0.00041 0.00164 0.00985
Sn3 0.00184 0.00368 -0.00398
Sn4 0.01151 -0.01346 0.01799
Pb1 -0.02152 -0.04863 -0.05886
Pb2 0.00209 -0.00415 0.01013
Pb3 -0.00123 0.00250 -0.00816
Pb4 -0.00607 0.01588 0.01185
Pb5 -0.00237 -0.00081 -0.02334

O2 moved by 0.01500 0.00000 0.00000; energy -94918.691841
B1 -0.00090 -0.00176 -0.00322
B2 0.14049 -0.00900 -0.11561
B3 -0.00064 0.00009 -0.00022
B4 -0.00317 0.00079 0.00076
B5 -0.00142 0.00133 0.00539
B6 -0.00569 -0.00055 0.00174
O1 -0.00041 0.00195 0.00388
O2 -0.22844 -0.00125 0.16572
O3 0.00107 0.00114 0.00127
O4 -0.00125 0.00067 -0.00064
O5 0.00338 -0.00551 -0.00714
O6 0.00617 0.00251 0.00455
O7 0.00043 -0.00042 -0.00195
O8 0.00047 -0.00255 -0.00263
O9 -0.00014 -0.00009 -0.00317
O10 0.00019 0.00006 -0.00311
O11 0.08579 -0.01438 -0.05587
O12 -0.01826 -0.00261 -0.00108
O13 0.01030 0.00820 -0.00267
O14 0.00152 0.00045 0.00022
O15 -0.00124 -0.00144 0.00177
O16 0.00100 0.00104 0.00365
O17 0.00165 -0.00099 0.00041
O18 -0.00020 -0.00060 -0.00125
Sn1 0.01854 0.01995 0.01253
Sn2 0.00002 -0.00017 0.00383
Sn3 0.00084 -0.00135 -0.00162
Sn4 -0.00012 -0.00151 -0.00214
Pb1 0.00066 -0.00024 -0.00074
Pb2 0.00065 -0.00020 0.00231
Pb3 -0.00699 -0.00570 0.00567
Pb4 -0.00552 0.00846 -0.01061
Pb5 0.00121 0.00366 -0.00004

O2 moved by -0.01500 0.00000 0.00000; energy -94918.691817
B1 0.00101 0.00025 0.00428
B2 -0.13901 0.01024 0.13052
B3 -0.00065 -0.00116 -0.00436
B4 -0.00210 0.00004 -0.00489
B5 -0.00067 -0.00151 -0.00362
B6 0.00326 0.00154 -0.00118
O1 0.00086 -0.00016 -0.00144
O2 0.23140 -0.00122 -0.17678
O3 0.00188 0.00085 0.00422
O4 -0.00170 -0.00109 0.00293
O5 -0.00024 0.00511 0.00676
O6 -0.00756 -0.00110 -0.00689
O7 -0.00054 0.00003 0.00172
O8 -0.00007 -0.00053 0.00375
O9 -0.00128 -0.00107 0.00414
O10 0.00142 -0.00121 0.00342
O11 -0.08708 0.01736 0.05545
O12 0.01765 0.00025 -0.00375
O13 -0.01075 -0.01001 -0.00055
O14 -0.00095 0.00021 0.00207
O15 0.00048 0.00227 -0.00414
O16 0.00078 -0.00051 -0.00533
O17 -0.00017 -0.00135 0.00285
O18 0.00071 0.00015 0.00277
Sn1 -0.01692 -0.02208 -0.01133
Sn2 0.00021 0.00397 -0.00336
Sn3 0.00089 -0.00133 -0.00501
Sn4 -0.00212 0.00200 0.00555
Pb1 0.00139 0.00347 -0.00266
Pb2 0.00003 -0.00094 -0.00340
Pb3 0.00372 0.00665 -0.00203
Pb4 0.00570 -0.00694 0.01127
Pb5 0.00043 -0.00218 -0.00102

O2 moved by 0.00453 0.01430 -0.00001; energy -94918.692540
B1 -0.00134 -0.00153 -0.00256
B2 0.03702 0.07806 -0.01000
B3 0.00103 -0.00118 -0.00589
B4 -0.00239 -0.00003 -0.00531
B5 -0.00302 0.00112 0.01200
B6 0.00163 -0.00069 -0.00058
O1 0.00015 0.00175 0.00341
O2 -0.07020 -0.11933 -0.05043
O3 0.00217 0.00068 0.00499
O4 -0.00249 -0.00100 0.00301
O5 -0.00336 -0.00818 0.00062
O6 0.00506 -0.01189 -0.00284
O7 -0.00017 0.00475 0.00344
O8 -0.00020 -0.00051 0.00266
O9 0.00125 0.00329 -0.00610
O10 -0.00121 0.00060 -0.00632
O11 0.00702 -0.02630 -0.00321
O12 -0.00699 -0.02452 0.01494
O13 0.01055 0.01914 -0.00704
O14 -0.00062 0.00104 0.00282
O15 0.00134 0.00205 -0.00077
O16 0.00044 0.00626 0.00146
O17 -0.00016 -0.00198 0.00390
O18 0.00143 -0.00118 0.00245
Sn1 0.02614 0.08857 0.05132
Sn2 -0.00025 -0.00714 0.00468
Sn3 0.00092 0.00008 -0.00568
Sn4 -0.00190 -0.01130 0.00089
Pb1 0.00076 0.00261 -0.00427
Pb2 -0.00055 0.00169 -0.00046
Pb3 -0.00295 0.00128 -0.00034
Pb4 -0.00011 0.00430 0.00287
Pb5 0.00099 -0.00051 -0.00366

O2 moved by -0.00453 -0.01430 0.00001; energy -94918.692520
B1 0.00143 0.00003 0.00354
B2 -0.03192 -0.07817 0.01302
B3 -0.00234 0.00013 0.00143
B4 -0.00290 0.00088 0.00131
B5 0.00092 -0.00129 -0.01022
B6 -0.00408 0.00171 0.00119
O1 0.00028 0.00004 -0.00092
O2 0.06878 0.12308 0.05809
O3 0.00076 0.00131 0.00041
O4 -0.00044 0.00059 -0.00079
O5 0.00663 0.00793 -0.00088
O6 -0.00645 0.01339 0.00066
O7 0.00006 -0.00525 -0.00378
O8 0.00062 -0.00263 -0.00168
O9 -0.00264 -0.00451 0.00712
O10 0.00282 -0.00176 0.00663
O11 -0.00577 0.02871 0.00063
O12 0.00635 0.02201 -0.01977
O13 -0.01106 -0.02085 0.00385
O14 0.00119 -0.00040 -0.00056
O15 -0.00212 -0.00126 -0.00156
O16 0.00143 -0.00570 -0.00310
O17 0.00167 -0.00033 -0.00071
O18 -0.00094 0.00073 -0.00101
Sn1 -0.02645 -0.09529 -0.05511
Sn2 0.00050 0.01108 -0.00414
Sn3 0.00081 -0.00280 -0.00087
Sn4 -0.00032 0.01176 0.00239
Pb1 0.00128 0.00058 0.00094
Pb2 0.00124 -0.00283 -0.00056
Pb3 -0.00035 -0.00051 0.00427
Pb4 0.00039 -0.00252 -0.00246
Pb5 0.00066 0.00208 0.00263

O2 moved by 0.00279 0.00268 0.01449; energy -94918.690248
B1 0.00020 0.00104 0.00532
B2 -0.09586 0.04690 0.26516
B3 0.00034 -0.00273 -0.01253
B4 -0.00225 -0.00085 -0.01362
B5 -0.00196 0.00020 0.00119
B6 0.00528 0.00176 -0.00927
O1 0.00219 0.00063 -0.00167
O2 0.13170 -0.12835 -0.45927
O3 0.00268 0.00400 0.01079
O4 -0.00256 -0.00333 0.00835
O5 -0.00454 0.00077 0.01366
O6 0.01133 -0.00160 0.00843
O7 -0.00160 0.00544 0.00915
O8 -0.00135 0.00137 0.00925
O9 -0.00180 0.00246 -0.00065
O10 0.00054 -0.00048 -0.00050
O11 -0.04400 0.00565 -0.00277
O12 -0.00672 0.00609 0.11494
O13 -0.00354 -0.00423 -0.00546
O14 -0.00248 0.00216 0.01150
O15 0.00255 0.00454 -0.00711
O16 0.00108 0.00244 -0.00726
O17 -0.00211 -0.00321 0.00885
O18 0.00314 -0.00017 0.00821
Sn1 0.01917 0.06572 0.06063
Sn2 -0.00044 -0.00377 -0.00214
Sn3 0.00121 -0.00068 -0.01187
Sn4 -0.00110 -0.00457 0.01012
Pb1 0.00154 0.00590 -0.00770
Pb2 -0.00077 0.00305 -0.00998
Pb3 -0.01310 0.00940 -0.01010
Pb4 0.00043 -0.00097 0.02439
Pb5 0.00280 -0.01458 -0.00802

O2 moved by -0.00279 -0.00268 -0.01449; energy -94918.690326
B1 -0.00009 -0.00248 -0.00415
B2 0.08439 -0.04430 -0.24046
B3 -0.00163 0.00166 0.00795
B4 -0.00304 0.00169 0.00951
B5 -0.00008 -0.00044 0.00040
B6 -0.00786 -0.00078 0.00982
O1 -0.00173 0.00114 0.00403
O2 -0.11389 0.13217 0.44155
O3 0.00025 -0.00195 -0.00530
O4 -0.00039 0.00291 -0.00606
O5 0.00784 -0.00129 -0.01431
O6 -0.01308 0.00305 -0.01095
O7 0.00148 -0.00585 -0.00935
O8 0.00175 -0.00448 -0.00821
O9 0.00040 -0.00366 0.00176
O10 0.00107 -0.00068 0.00094
O11 0.04477 -0.00338 -0.00022
O12 0.00566 -0.00819 -0.11551
O13 0.00278 0.00213 0.00234
O14 0.00310 -0.00150 -0.00926
O15 -0.00329 -0.00372 0.00466
O16 0.00067 -0.00192 0.00547
O17 0.00358 0.00087 -0.00557
O18 -0.00262 -0.00028 -0.00669
Sn1 -0.01977 -0.07403 -0.06419
Sn2 0.00068 0.00772 0.00257
Sn3 0.00052 -0.00199 0.00526
Sn4 -0.00116 0.00514 -0.00665
Pb1 0.00050 -0.00262 0.00434
Pb2 0.00146 -0.00426 0.00890
Pb3 0.00962 -0.00854 0.01404
Pb4 -0.00077 0.00202 -0.02363
Pb5 -0.00109 0.01583 0.00695

O3 moved by 0.01500 0.00000 0.00000; energy -94918.691476
B1 0.00244 -0.00211 -0.00442
B2 0.00286 -0.00112 0.00134
B3 0.13534 0.01627 0.11718
B4 -0.00449 0.00050 0.00023
B5 -0.00097 -0.00042 -0.00131
B6 -0.00242 -0.00003 0.00021
O1 0.00376 0.00264 0.00448
O2 0.00002 0.00097 0.00043
O3 -0.27853 0.04324 -0.18601
O4 0.10440 0.00025 0.06026
O5 0.00277 -0.00240 0.00262
O6 -0.00049 0.00074 0.00013
O7 -0.01841 0.00000 0.00174
O8 -0.00086 -0.00166 0.00088
O9 -0.00064 0.00004 0.00172
O10 0.00045 0.00054 0.00139
O11 -0.00034 0.00010 0.00098
O12 0.00278 -0.00800 -0.00183
O13 -0.00030 -0.00019 0.00035
O14 -0.00124 -0.00358 0.00011
O15 -0.00272 0.00230 0.00012
O16 0.00152 0.00145 0.00112
O17 0.00100 -0.00236 0.00067
O18 0.00033 0.00084 -0.00205
Sn1 0.00082 -0.00043 -0.00126
Sn2 -0.00014 -0.00128 -0.00257
Sn3 0.00128 0.00217 -0.00219
Sn4 -0.00134 0.00014 0.00033
Pb1 0.04979 -0.05460 0.01680
Pb2 -0.00360 0.00653 -0.00679
Pb3 -0.00293 0.00339 0.00001
Pb4 -0.00036 0.00041 -0.00163
Pb5 0.01023 -0.00436 -0.00307

O3 moved by -0.01500 0.00000 0.00000; energy -94918.691431
B1 -0.00240 0.00071 0.00567
B2 0.00047 0.00089 0.00433
B3 -0.13393 -0.01583 -0.11216
B4 -0.00079 0.00035 -0.00438
B5 -0.00112 0.00021 0.00307
B6 -0.00002 0.00102 0.00036
O1 -0.00342 -0.00096 -0.00235
O2 0.00084 -0.00076 -0.00193
O3 0.28169 -0.04554 0.18245
O4 -0.10560 -0.00090 -0.05595
O5 0.00042 0.00203 -0.00276
O6 -0.00091 0.00074 -0.00232
O7 0.01821 -0.00088 -0.00323
O8 0.00122 -0.00147 0.00018
O9 -0.00074 -0.00123 -0.00073
O10 0.00113 -0.00169 -0.00104
O11 0.00076 0.00229 -0.00316
O12 -0.00348 0.00606 -0.00209
O13 -0.00030 -0.00176 -0.00357
O14 0.00182 0.00430 0.00221
O15 0.00204 -0.00151 -0.00257
O16 0.00026 -0.00100 -0.00290
O17 0.00048 0.00006 0.00256
O18 0.00022 -0.00127 0.00356
Sn1 0.00013 -0.00187 0.00236
Sn2 0.00042 0.00530 0.00313
Sn3 0.00044 -0.00494 -0.00446
Sn4 -0.00091 0.00038 0.00309
Pb1 -0.05202 0.06135 -0.02113
Pb2 0.00416 -0.00767 0.00560
Pb3 -0.00037 -0.00258 0.00382
Pb4 0.00003 0.00064 0.00252
Pb5 -0.00870 0.00551 0.00182

O3 moved by 0.00453 0.01430 -0.00001; energy -94918.692811
B1 -0.00167 -0.00091 0.00153
B2 -0.00237 0.00174 -0.00281
B3 0.05834 0.08795 0.06889
B4 -0.00498 -0.00099 0.00041
B5 -0.00024 -0.00045 -0.00194
B6 -0.00177 0.00036 -0.00086
O1 0.00368 -0.00955 -0.00328
O2 0.00046 0.00001 0.00255
O3 -0.04041 -0.09197 -0.12838
O4 0.02192 -0.02919 0.01921
O5 0.00187 -0.00136 0.00179
O6 -0.00032 0.00068 0.00016
O7 -0.00580 -0.01223 0.03791
O8 -0.00006 0.00364 -0.00036
O9 -0.00156 -0.00013 0.00291
O10 0.00215 -0.00026 0.00215
O11 0.00320 0.00274 -0.00195
O12 -0.00304 0.01392 0.00472
O13 -0.00076 -0.00053 0.00099
O14 -0.00056 -0.00103 0.00106
O15 0.00207 -0.00297 0.00097
O16 0.00061 -0.00066 0.00106
O17 0.00239 0.00121 -0.00256
O18 0.00129 0.00581 -0.00513
Sn1 0.00051 -0.00115 -0.00132
Sn2 -0.00115 -0.00481 -0.00509
Sn3 0.00190 -0.00596 0.00083
Sn4 -0.00090 0.00199 -0.00134
Pb1 -0.03201 0.03625 0.00278
Pb2 -0.00150 0.00582 -0.00010
Pb3 0.00080 -0.00756 0.00261
Pb4 0.00027 0.00018 -0.00237
Pb5 -0.00233 0.00943 0.00497

O3 moved by -0.00453 -0.01430 0.00001; energy -94918.692751
B1 0.00180 -0.00058 -0.00043
B2 0.00573 -0.00200 0.00854
B3 -0.05960 -0.09068 -0.07274
B4 -0.00026 0.00182 -0.00457
B5 -0.00184 0.00025 0.00373
B6 -0.00065 0.00063 0.00144
O1 -0.00324 0.01137 0.00565
O2 0.00042 0.00021 -0.00410
O3 0.04388 0.09762 0.13448
O4 -0.02540 0.02848 -0.01707
O5 0.00130 0.00104 -0.00198
O6 -0.00109 0.00080 -0.00238
O7 0.00550 0.01111 -0.03857
O8 0.00048 -0.00681 0.00143
O9 0.00016 -0.00106 -0.00191
O10 -0.00057 -0.00091 -0.00182
O11 -0.00280 -0.00035 -0.00023
O12 0.00239 -0.01618 -0.00872
O13 0.00016 -0.00141 -0.00423
O14 0.00113 0.00171 0.00126
O15 -0.00285 0.00382 -0.00341
O16 0.00118 0.00117 -0.00282
O17 -0.00094 -0.00356 0.00585
O18 -0.00082 -0.00639 0.00678
Sn1 0.00043 -0.00116 0.00246
Sn2 0.00140 0.00881 0.00563
Sn3 -0.00019 0.00330 -0.00754
Sn4 -0.00136 -0.00149 0.00478
Pb1 0.03384 -0.03316 -0.00638
Pb2 0.00221 -0.00710 -0.00096
Pb3 -0.00416 0.00848 0.00121
Pb4 -0.00060 0.00086 0.00329
Pb5 0.00436 -0.00867 -0.00666

O3 moved by 0.00279 0.00268 0.01449; energy -94918.689718
B1 -0.00206 -0.00445 -0.00716
B2 0.00075 0.00045 -0.00847
B3 0.15025 0.05728 0.31245
B4 -0.00221 0.00242 0.01220
B5 0.00081 -0.00129 -0.00863
B6 -0.00230 -0.00035 -0.00369
O1 0.00319 -0.00461 0.00530
O2 -0.00105 0.00301 0.00787
O3 -0.23253 -0.09043 -0.47798
O4 0.07959 0.00021 0.01472
O5 0.00161 -0.00228 0.00487
O6 0.00023 0.00079 0.00280
O7 0.00096 0.04170 0.12033
O8 0.00228 0.00071 -0.00800
O9 -0.00322 -0.00108 0.00782
O10 0.00460 0.00041 0.00672
O11 0.00094 -0.00068 0.00442
O12 0.00078 0.00997 0.00837
O13 -0.00138 0.00138 0.00710
O14 -0.00320 -0.00578 0.00118
O15 -0.00214 -0.00057 0.00584
O16 0.00238 0.00082 0.00516
O17 0.00187 0.00143 -0.00858
O18 -0.00249 -0.00342 -0.00770
Sn1 0.00037 -0.00245 -0.00526
Sn2 -0.00357 -0.01456 -0.01740
Sn3 -0.00050 -0.00066 0.00250
Sn4 -0.00068 0.00246 -0.00676
Pb1 0.00525 -0.00925 0.03231
Pb2 0.00451 0.01405 -0.01005
Pb3 -0.00070 -0.00010 0.00061
Pb4 -0.00051 0.00138 -0.00864
Pb5 -0.00180 0.00349 0.01571

O3 moved by -0.00279 -0.00268 -0.01449; energy -94918.689819
B1 0.00222 0.00296 0.00822
B2 0.00263 -0.00073 0.01403
B3 -0.13005 -0.05362 -0.28488
B4 -0.00309 -0.00159 -0.01632
B5 -0.00285 0.00108 0.01030
B6 -0.00014 0.00133 0.00426
O1 -0.00296 0.00650 -0.00292
O2 0.00190 -0.00274 -0.00930
O3 0.21248 0.08790 0.44865
O4 -0.08134 -0.00072 -0.01264
O5 0.00156 0.00196 -0.00503
O6 -0.00163 0.00069 -0.00500
O7 -0.00113 -0.04102 -0.11709
O8 -0.00186 -0.00386 0.00905
O9 0.00177 -0.00012 -0.00670
O10 -0.00293 -0.00160 -0.00631
O11 -0.00056 0.00303 -0.00649
O12 -0.00138 -0.01221 -0.01228
O13 0.00077 -0.00329 -0.01023
O14 0.00372 0.00639 0.00110
O15 0.00138 0.00131 -0.00833
O16 -0.00059 -0.00033 -0.00687
O17 -0.00036 -0.00378 0.01185
O18 0.00300 0.00306 0.00914
Sn1 0.00057 0.00009 0.00632
Sn2 0.00374 0.01832 0.01770
Sn3 0.00225 -0.00205 -0.00906
Sn4 -0.00161 -0.00195 0.01015
Pb1 -0.00307 0.01222 -0.03560
Pb2 -0.00374 -0.01510 0.00902
Pb3 -0.00268 0.00108 0.00312
Pb4 0.00016 -0.00029 0.00944
Pb5 0.00382 -0.00294 -0.01734

O4 moved by 0.01500 0.00000 0.00000; energy -94918.689631
B1 -0.00213 0.00047 0.00238
B2 0.00154 0.00031 0.00410
B3 0.30871 -0.04473 -0.00729
B4 -0.00228 0.00282 -0.00187
B5 -0.00185 -0.00020 0.00236
B6 -0.00437 0.00011 0.00438
O1 -0.00052 -0.00398 -0.00065
O2 0.00066 -0.00103 -0.00173
O3 0.10549 -0.00720 0.06641
O4 -0.51448 0.05951 0.00221
O5 0.00624 -0.00587 0.00403
O6 -0.00084 0.00034 -0.00040
O7 0.08037 -0.03185 -0.05469
O8 -0.00009 -0.00058 0.00114
O9 0.00095 0.00147 -0.00210
O10 -0.00277 0.00212 -0.00152
O11 0.00048 0.00230 -0.00260
O12 -0.00052 0.00260 -0.00296
O13 0.00028 -0.00130 -0.00308
O14 0.00131 0.00223 -0.00268
O15 0.00073 -0.00003 -0.00066
O16 0.00061 0.00000 -0.00158
O17 -0.00052 -0.00021 0.00253
O18 0.00297 -0.00250 0.00121
Sn1 0.00153 0.00153 -0.00089
Sn2 0.00434 0.01142 0.01475
Sn3 0.00006 -0.00114 -0.00408
Sn4 -0.00073 0.00073 0.00201
Pb1 0.00865 0.03401 -0.02294
Pb2 0.00455 -0.00996 0.00836
Pb3 -0.00226 -0.00157 0.00288
Pb4 0.00002 -0.00116 0.00117
Pb5 0.00390 -0.00866 -0.00820

O4 moved by -0.01500 0.00000 0.00000; energy -94918.689453
B1 0.00225 -0.00198 -0.00130
B2 0.00185 -0.00058 0.00160
B3 -0.35225 0.05186 0.00279
B4 -0.00289 -0.00197 -0.00224
B5 -0.00020 -0.00001 -0.00064
B6 0.00199 0.00089 -0.00382
O1 0.00093 0.00578 0.00308
O2 0.00021 0.00127 0.00022
O3 -0.10450 0.00960 -0.06287
O4 0.55586 -0.06996 0.00120
O5 -0.00309 0.00559 -0.00425
O6 -0.00058 0.00112 -0.00180
O7 -0.08188 0.03231 0.05599
O8 0.00050 -0.00253 -0.00008
O9 -0.00237 -0.00268 0.00316
O10 0.00438 -0.00330 0.00186
O11 -0.00012 0.00007 0.00046
O12 -0.00012 -0.00478 -0.00099
O13 -0.00089 -0.00063 -0.00009
O14 -0.00081 -0.00157 0.00495
O15 -0.00148 0.00084 -0.00174
O16 0.00118 0.00051 -0.00014
O17 0.00199 -0.00204 0.00074
O18 -0.00243 0.00200 0.00034
Sn1 -0.00061 -0.00387 0.00200
Sn2 -0.00423 -0.00758 -0.01445
Sn3 0.00162 -0.00159 -0.00250
Sn4 -0.00153 -0.00020 0.00137
Pb1 -0.00556 -0.02992 0.01835
Pb2 -0.00338 0.00858 -0.00888
Pb3 -0.00112 0.00247 0.00088
Pb4 -0.00036 0.00221 -0.00031
Pb5 -0.00235 0.01011 0.00711

O4 moved by 0.00453 0.01430 -0.00001; energy -94918.692815
B1 -0.00214 0.00090 0.00482
B2 0.00108 0.00070 0.00677
B3 0.04605 0.06792 -0.01674
B4 0.00067 -0.00236 -0.00782
B5 -0.00240 0.00026 0.00313
B6 0.00036 0.00201 0.00258
O1 -0.00295 -0.00755 -0.00140
O2 0.00135 -0.00131 -0.00413
O3 0.03404 -0.03045 0.02810
O4 -0.10386 -0.07025 0.03953
O5 0.00058 0.00393 -0.00489
O6 -0.00157 0.00033 -0.00384
O7 -0.00074 -0.02667 0.00173
O8 -0.00078 0.00029 0.00466
O9 -0.00066 -0.00211 -0.00125
O10 0.00151 -0.00233 0.00019
O11 0.00107 0.00341 -0.00475
O12 -0.00130 0.00237 -0.00497
O13 -0.00006 -0.00141 -0.00335
O14 0.00005 0.00488 -0.00136
O15 0.00160 -0.00041 -0.00156
O16 0.00053 -0.00017 -0.00334
O17 0.00119 0.00897 0.00486
O18 -0.00090 0.00254 0.00167
Sn1 -0.00014 -0.00205 0.00407
Sn2 0.00221 0.00238 -0.00114
Sn3 0.00031 -0.00925 -0.00344
Sn4 -0.00077 0.00010 0.00321
Pb1 0.02514 0.05439 -0.03952
Pb2 0.00366 0.00588 -0.00048
Pb3 -0.00201 -0.00431 0.00366
Pb4 0.00016 0.00050 0.00377
Pb5 -0.00129 -0.00113 -0.00877

O4 moved by -0.00453 -0.01430 0.00001; energy -94918.692851
B1 0.00226 -0.00238 -0.00370
B2 0.00230 -0.00096 -0.00102
B3 -0.04500 -0.06874 0.01213
B4 -0.00603 0.00317 0.00370
B5 0.00032 -0.00046 -0.00136
B6 -0.00274 -0.00104 -0.00208
O1 0.00332 0.00926 0.00385
O2 -0.00046 0.00151 0.00255
O3 -0.03040 0.03263 -0.02233
O4 0.09555 0.06816 -0.03478
O5 0.00252 -0.00422 0.00468
O6 0.00017 0.00115 0.00164
O7 0.00143 0.02609 -0.00231
O8 0.00120 -0.00337 -0.00360
O9 -0.00072 0.00091 0.00225
O10 0.00007 0.00114 0.00014
O11 -0.00071 -0.00100 0.00254
O12 0.00067 -0.00451 0.00100
O13 -0.00054 -0.00053 0.00014
O14 0.00055 -0.00421 0.00381
O15 -0.00235 0.00124 -0.00087
O16 0.00124 0.00067 0.00158
O17 0.00028 -0.01148 -0.00163
O18 0.00144 -0.00295 -0.00008
Sn1 0.00108 -0.00028 -0.00293
Sn2 -0.00195 0.00167 0.00167
Sn3 0.00146 0.00658 -0.00323
Sn4 -0.00150 0.00043 0.00020
Pb1 -0.02152 -0.04949 0.03371
Pb2 -0.00302 -0.00710 -0.00067
Pb3 -0.00140 0.00517 0.00016
Pb4 -0.00049 0.00054 -0.00286
Pb5 0.00301 0.00242 0.00770

O4 moved by 0.00279 0.00268 0.01449; energy -94918.692340
B1 0.00225 -0.00588 -0.00763
B2 0.00253 -0.00103 -0.00478
B3 0.05599 0.00105 0.08606
B4 0.00115 0.00012 0.00657
B5 -0.00181 -0.00131 -0.00649
B6 -0.00587 -0.00113 -0.00081
O1 -0.00259 0.00163 0.01122
O2 -0.00110 0.00217 0.00558
O3 0.07669 -0.00532 0.01862
O4 -0.09004 0.03279 -0.15738
O5 0.00613 -0.00884 0.01039
O6 0.00080 0.00083 0.00358
O7 -0.03864 0.01047 -0.00571
O8 0.00185 -0.00031 -0.00453
O9 -0.00009 0.00128 0.00424
O10 0.00147 0.00201 0.00562
O11 -0.00053 -0.00126 0.00453
O12 0.00134 -0.00099 0.00349
O13 -0.00028 0.00110 0.00494
O14 -0.00196 -0.00571 -0.00067
O15 -0.00307 -0.00073 0.00359
O16 0.00236 0.00227 0.00500
O17 0.00208 0.00221 -0.00434
O18 -0.00196 -0.00242 -0.00864
Sn1 0.00188 0.00108 -0.00654
Sn2 0.00152 -0.00547 -0.00366
Sn3 -0.00061 0.00133 0.00461
Sn4 -0.00132 0.00128 -0.00403
Pb1 -0.01537 -0.01305 0.02853
Pb2 0.01045 -0.00216 0.02459
Pb3 -0.00147 0.00322 -0.00181
Pb4 -0.00035 0.00009 -0.00725
Pb5 -0.00141 -0.00933 -0.00689

O4 moved by -0.00279 -0.00268 -0.01449; energy -94918.692327
B1 -0.00215 0.00441 0.00871
B2 0.00086 0.00076 0.01046
B3 -0.05576 -0.00222 -0.08950
B4 -0.00638 0.00071 -0.01066
B5 -0.00033 0.00111 0.00820
B6 0.00341 0.00211 0.00138
O1 0.00313 0.00019 -0.00895
O2 0.00196 -0.00195 -0.00707
O3 -0.07480 0.00743 -0.01308
O4 0.08461 -0.03287 0.15791
O5 -0.00291 0.00841 -0.01045
O6 -0.00220 0.00065 -0.00576
O7 0.03884 -0.01099 0.00485
O8 -0.00147 -0.00280 0.00559
O9 -0.00129 -0.00245 -0.00323
O10 0.00013 -0.00313 -0.00513
O11 0.00090 0.00363 -0.00666
O12 -0.00198 -0.00118 -0.00745
O13 -0.00031 -0.00302 -0.00810
O14 0.00254 0.00636 0.00297
O15 0.00232 0.00155 -0.00599
O16 -0.00057 -0.00177 -0.00672
O17 -0.00061 -0.00452 0.00760
O18 0.00248 0.00191 0.01010
Sn1 -0.00092 -0.00336 0.00761
Sn2 -0.00121 0.00942 0.00425
Sn3 0.00231 -0.00403 -0.01123
Sn4 -0.00094 -0.00076 0.00742
Pb1 0.01804 0.01701 -0.03205
Pb2 -0.00893 0.00005 -0.02446
Pb3 -0.00192 -0.00231 0.00558
Pb4 0.00002 0.00096 0.00809
Pb5 0.00312 0.01069 0.00577

O5 moved by 0.01500 0.00000 0.00000; energy -94918.689045
B1 -0.00218 -0.00019 0.00236
B2 -0.00180 0.00084 0.00602
B3 -0.00240 -0.00122 0.00028
B4 -0.00460 0.00031 0.00197
B5 -0.00180 -0.00040 -0.00267
B6 0.37678 0.02142 -0.08902
O1 0.00079 -0.00016 -0.00090
O2 0.00229 -0.00567 -0.00642
O3 0.00265 0.00094 0.00255
O4 0.00320 -0.00271 0.00540
O5 -0.61027 -0.07781 0.17150
O6 0.13982 0.01243 0.04555
O7 0.00012 0.00184 -0.00109
O8 0.00118 -0.00230 -0.00269
O9 -0.00089 0.00023 0.00233
O10 0.00168 0.00035 0.00044
O11 0.00168 0.00087 -0.00098
O12 -0.00038 -0.00141 -0.00437
O13 -0.00098 0.00085 0.00135
O14 0.05828 0.00155 -0.07511
O15 0.00146 0.00305 -0.00423
O16 0.00033 0.00283 -0.00082
O17 0.00205 -0.00100 -0.00273
O18 -0.00196 0.00117 -0.00151
Sn1 0.02905 0.04709 -0.05604
Sn2 0.00107 0.00191 -0.00067
Sn3 0.00733 0.01105 0.00946
Sn4 -0.00030 -0.00491 0.00243
Pb1 0.00163 0.00331 -0.00043
Pb2 -0.00854 -0.00904 -0.00101
Pb3 -0.00127 0.00185 0.00403
Pb4 0.00471 -0.00629 -0.00744
Pb5 0.00130 -0.00079 0.00248

O5 moved by -0.01500 0.00000 0.00000; energy -94918.689215
B1 0.00226 -0.00128 -0.00126
B2 0.00521 -0.00110 -0.00032
B3 0.00107 0.00014 -0.00482
B4 -0.00070 0.00052 -0.00605
B5 -0.00031 0.00016 0.00440
B6 -0.33595 -0.01618 0.07733
O1 -0.00034 0.00193 0.00329
O2 -0.00133 0.00595 0.00495
O3 0.00030 0.00108 0.00293
O4 -0.00612 0.00227 -0.00308
O5 0.56979 0.07451 -0.16239
O6 -0.13892 -0.01043 -0.04641
O7 -0.00021 -0.00223 0.00084
O8 -0.00077 -0.00080 0.00375
O9 -0.00050 -0.00143 -0.00128
O10 -0.00004 -0.00153 -0.00008
O11 -0.00130 0.00154 -0.00119
O12 -0.00028 -0.00077 0.00040
O13 0.00036 -0.00279 -0.00453
O14 -0.05702 -0.00076 0.07576
O15 -0.00221 -0.00221 0.00181
O16 0.00148 -0.00235 -0.00090
O17 -0.00056 -0.00135 0.00596
O18 0.00246 -0.00162 0.00300
Sn1 -0.03088 -0.05145 0.06054
Sn2 -0.00083 0.00196 0.00103
Sn3 -0.00548 -0.01368 -0.01606
Sn4 -0.00192 0.00545 0.00096
Pb1 0.00042 -0.00006 -0.00293
Pb2 0.00897 0.00791 -0.00021
Pb3 -0.00211 -0.00094 -0.00025
Pb4 -0.00493 0.00735 0.00836
Pb5 0.00038 0.00218 -0.00352

O5 moved by 0.00453 0.01430 -0.00001; energy -94918.692373
B1 -0.00338 0.00023 0.00286
B2 -0.00001 0.00022 0.00574
B3 0.00383 -0.00053 -0.00238
B4 -0.00281 0.00054 0.00139
B5 -0.00020 -0.00168 -0.00321
B6 0.12395 0.07598 -0.03770
O1 0.00115 -0.00032 -0.00165
O2 -0.00403 -0.00805 0.00068
O3 -0.00028 0.00046 0.00110
O4 -0.00553 0.00484 -0.00611
O5 -0.24909 -0.08598 0.10174
O6 0.06161 -0.02517 0.02668
O7 0.00085 0.00498 0.00165
O8 0.00052 -0.00229 -0.00210
O9 -0.00035 0.00551 0.00140
O10 0.00002 0.00260 0.00255
O11 0.00165 -0.00056 0.00012
O12 -0.00006 -0.00105 -0.00286
O13 0.00041 0.00315 0.00233
O14 0.02246 -0.02501 -0.02701
O15 0.00270 0.00429 -0.00540
O16 -0.00078 0.00455 -0.00056
O17 0.00048 -0.00167 -0.00048
O18 0.00096 -0.00306 -0.00147
Sn1 0.03931 0.06094 -0.05970
Sn2 0.00086 -0.00401 -0.00007
Sn3 0.00494 0.00571 -0.00121
Sn4 0.00068 -0.00841 0.00246
Pb1 0.00019 0.00087 0.00189
Pb2 0.00147 -0.00280 0.00309
Pb3 -0.00140 0.00209 0.00379
Pb4 -0.00145 -0.00646 -0.01039
Pb5 0.00137 0.00012 0.00282

O5 moved by -0.00453 -0.01430 0.00001; energy -94918.692346
B1 0.00350 -0.00172 -0.00180
B2 0.00337 -0.00049 -0.00005
B3 -0.00516 -0.00053 -0.00219
B4 -0.00247 0.00030 -0.00554
B5 -0.00183 0.00152 0.00496
B6 -0.12269 -0.07653 0.03694
O1 -0.00070 0.00212 0.00411
O2 0.00500 0.00836 -0.00225
O3 0.00323 0.00156 0.00438
O4 0.00260 -0.00526 0.00840
O5 0.25167 0.08937 -0.10377
O6 -0.06325 0.02603 -0.02895
O7 -0.00102 -0.00552 -0.00189
O8 -0.00012 -0.00081 0.00320
O9 -0.00107 -0.00667 -0.00036
O10 0.00160 -0.00382 -0.00221
O11 -0.00126 0.00291 -0.00224
O12 -0.00056 -0.00112 -0.00109
O13 -0.00100 -0.00506 -0.00553
O14 -0.02240 0.02505 0.02971
O15 -0.00346 -0.00349 0.00303
O16 0.00254 -0.00403 -0.00114
O17 0.00100 -0.00066 0.00377
O18 -0.00042 0.00265 0.00302
Sn1 -0.04079 -0.06430 0.06394
Sn2 -0.00066 0.00789 0.00048
Sn3 -0.00323 -0.00860 -0.00553
Sn4 -0.00290 0.00896 0.00091
Pb1 0.00186 0.00237 -0.00530
Pb2 -0.00072 0.00183 -0.00425
Pb3 -0.00198 -0.00119 -0.00005
Pb4 0.00105 0.00758 0.01124
Pb5 0.00029 0.00129 -0.00392

O5 moved by 0.00279 0.00268 0.01449; energy -94918.692520
B1 0.00127 -0.00305 -0.00514
B2 0.00483 -0.00144 -0.00634
B3 -0.00495 -0.00121 -0.00531
B4 -0.00248 -0.00054 -0.00952
B5 -0.00009 0.00080 0.01074
B6 0.00234 0.01016 0.08245
O1 -0.00040 0.00337 0.00727
O2 -0.00700 0.00074 0.01370
O3 0.00389 0.00199 0.00666
O4 0.00237 -0.00571 0.01109
O5 0.04179 0.02703 -0.15586
O6 0.05015 0.00680 -0.01378
O7 -0.00312 -0.00449 0.00097
O8 -0.00075 0.00031 0.00652
O9 0.00104 0.00102 -0.00668
O10 0.00026 -0.00334 -0.00800
O11 -0.00209 -0.00018 0.00372
O12 0.00116 -0.00035 0.00443
O13 0.00282 -0.00012 -0.00796
O14 -0.05803 -0.00451 0.03030
O15 -0.00195 -0.00189 0.00323
O16 0.00101 0.00169 0.00374
O17 -0.00020 -0.00188 0.00631
O18 0.00159 0.00082 0.00479
Sn1 -0.03322 -0.02307 0.04539
Sn2 -0.00020 0.00296 0.00663
Sn3 0.00167 -0.00960 -0.01312
Sn4 -0.00116 0.00412 0.00036
Pb1 0.00177 0.00267 -0.00797
Pb2 0.00169 0.00624 0.00442
Pb3 -0.00190 -0.00002 -0.00389
Pb4 -0.00249 -0.00972 -0.00204
Pb5 0.00040 0.00039 -0.00713

O5 moved by -0.00279 -0.00268 -0.01449; energy -94918.692513
B1 -0.00116 0.00156 0.00621
B2 -0.00143 0.00117 0.01199
B3 0.00365 0.00014 0.00072
B4 -0.00277 0.00139 0.00538
B5 -0.00199 -0.00100 -0.00897
B6 -0.00782 -0.00930 -0.08124
O1 0.00085 -0.00157 -0.00483
O2 0.00766 -0.00046 -0.01487
O3 -0.00096 0.00004 -0.00118
O4 -0.00532 0.00528 -0.00884
O5 -0.03410 -0.02663 0.15499
O6 -0.05184 -0.00524 0.01096
O7 0.00300 0.00404 -0.00119
O8 0.00115 -0.00342 -0.00544
O9 -0.00243 -0.00223 0.00769
O10 0.00132 0.00219 0.00836
O11 0.00243 0.00255 -0.00584
O12 -0.00179 -0.00182 -0.00834
O13 -0.00339 -0.00178 0.00475
O14 0.05937 0.00539 -0.02793
O15 0.00119 0.00270 -0.00561
O16 0.00076 -0.00118 -0.00545
O17 0.00167 -0.00045 -0.00302
O18 -0.00107 -0.00125 -0.00328
Sn1 0.03269 0.01955 -0.04375
Sn2 0.00042 0.00093 -0.00619
Sn3 -0.00002 0.00681 0.00641
Sn4 -0.00107 -0.00358 0.00302
Pb1 0.00028 0.00056 0.00458
Pb2 -0.00113 -0.00709 -0.00573
Pb3 -0.00148 0.00093 0.00763
Pb4 0.00210 0.01076 0.00299
Pb5 0.00127 0.00101 0.00603

O6 moved by 0.01500 0.00000 0.00000; energy -94918.690658
B1 0.00219 -0.00137 -0.00047
B2 0.00748 -0.00142 -0.00451
B3 -0.00157 -0.00032 -0.00335
B4 -0.00166 0.00025 -0.00499
B5 -0.00254 -0.00106 0.00486
B6 0.19445 0.02857 0.13996
O1 -0.00009 0.00125 0.00198
O2 0.00744 0.00406 0.01004
O3 0.00168 0.00135 0.00359
O4 -0.00162 -0.00108 0.00286
O5 0.13968 0.02076 0.02138
O6 -0.38382 0.00836 -0.24521
O7 -0.00023 -0.00156 0.00002
O8 -0.00031 -0.00054 0.00303
O9 0.00027 -0.00116 -0.00050
O10 -0.00022 -0.00101 -0.00267
O11 -0.00323 0.00305 -0.00013
O12 -0.00071 -0.00049 0.00201
O13 -0.00063 -0.00314 -0.00259
O14 -0.00670 0.01040 0.03514
O15 -0.00148 -0.00050 -0.00003
O16 0.00531 -0.00882 -0.00366
O17 -0.00026 -0.00140 0.00407
O18 0.00129 -0.00115 0.00198
Sn1 0.04319 -0.06289 0.04667
Sn2 0.00058 0.00362 0.00258
Sn3 -0.00075 -0.00669 -0.00982
Sn4 -0.00172 0.00651 -0.00030
Pb1 0.00112 0.00141 -0.00346
Pb2 -0.00023 0.00463 -0.00022
Pb3 -0.00223 -0.00037 -0.00059
Pb4 0.00479 0.00028 0.00511
Pb5 0.00055 0.00047 -0.00277

O6 moved by -0.01500 0.00000 0.00000; energy -94918.690631
B1 -0.00204 -0.00010 0.00160
B2 -0.00395 0.00113 0.01011
B3 0.00027 -0.00074 -0.00120
B4 -0.00361 0.00059 0.00088
B5 0.00048 0.00084 -0.00311
B6 -0.20914 -0.03144 -0.15619
O1 0.00054 0.00053 0.00042
O2 -0.00628 -0.00366 -0.01115
O3 0.00124 0.00067 0.00186
O4 -0.00135 0.00067 -0.00062
O5 -0.13905 -0.02201 -0.02271
O6 0.39200 0.00154 0.25725
O7 0.00013 0.00112 -0.00027
O8 0.00072 -0.00256 -0.00197
O9 -0.00166 -0.00006 0.00158
O10 0.00182 -0.00021 0.00306
O11 0.00355 -0.00067 -0.00206
O12 0.00006 -0.00169 -0.00590
O13 0.00005 0.00123 -0.00058
O14 0.00791 -0.00958 -0.03207
O15 0.00071 0.00131 -0.00237
O16 -0.00353 0.00923 0.00185
O17 0.00173 -0.00093 -0.00079
O18 -0.00074 0.00070 -0.00045
Sn1 -0.03798 0.05661 -0.04311
Sn2 -0.00036 0.00029 -0.00219
Sn3 0.00245 0.00387 0.00316
Sn4 -0.00062 -0.00593 0.00364
Pb1 0.00092 0.00182 0.00010
Pb2 0.00107 -0.00581 -0.00080
Pb3 -0.00117 0.00127 0.00435
Pb4 -0.00529 0.00102 -0.00404
Pb5 0.00111 0.00094 0.00171

O6 moved by 0.00453 0.01430 -0.00001; energy -94918.692573
B1 -0.00373 -0.00077 -0.00164
B2 0.00132 -0.00119 0.00100
B3 -0.00087 0.00019 -0.00262
B4 -0.00184 0.00020 -0.00281
B5 -0.00277 -0.00368 0.00000
B6 0.09718 0.09749 0.08130
O1 0.00071 0.00183 0.00356
O2 0.00423 -0.01192 0.00228
O3 0.00154 0.00105 0.00306
O4 -0.00189 -0.00077 0.00188
O5 0.05443 -0.02251 0.01575
O6 -0.11357 -0.10224 -0.11299
O7 0.00053 0.00075 -0.00008
O8 -0.00021 -0.00175 0.00106
O9 0.00026 0.00155 -0.00280
O10 0.00021 0.00698 -0.00390
O11 0.00159 -0.00095 0.00143
O12 0.00037 -0.00085 -0.00010
O13 -0.00009 0.00376 -0.00057
O14 0.00101 -0.01730 0.02408
O15 0.00195 0.00213 -0.00183
O16 -0.00342 0.01417 0.00655
O17 0.00030 -0.00105 0.00273
O18 0.00133 -0.00175 0.00067
Sn1 -0.03787 0.04583 -0.00766
Sn2 0.00099 -0.00292 0.00181
Sn3 -0.00083 -0.00580 -0.00789
Sn4 -0.00048 -0.00907 0.00177
Pb1 0.00106 0.00144 -0.00212
Pb2 -0.00316 0.00505 0.00512
Pb3 -0.00145 0.00221 0.00062
Pb4 0.00215 -0.00066 -0.00608
Pb5 0.00107 0.00051 -0.00159

O6 moved by -0.00453 -0.01430 0.00001; energy -94918.692572
B1 0.00385 -0.00071 0.00272
B2 0.00205 0.00093 0.00470
B3 -0.00044 -0.00125 -0.00193
B4 -0.00342 0.00063 -0.00131
B5 0.00066 0.00344 0.00172
B6 -0.10182 -0.09449 -0.08383
O1 -0.00025 -0.00004 -0.00113
O2 -0.00335 0.01211 -0.00372
O3 0.00140 0.00097 0.00242
O4 -0.00107 0.00034 0.00040
O5 -0.05144 0.02269 -0.01600
O6 0.11372 0.10027 0.11289
O7 -0.00064 -0.00119 -0.00016
O8 0.00061 -0.00135 0.00002
O9 -0.00164 -0.00274 0.00383
O10 0.00141 -0.00797 0.00418
O11 -0.00119 0.00331 -0.00357
O12 -0.00102 -0.00132 -0.00389
O13 -0.00054 -0.00567 -0.00259
O14 -0.00019 0.01840 -0.02117
O15 -0.00272 -0.00131 -0.00055
O16 0.00520 -0.01360 -0.00823
O17 0.00118 -0.00127 0.00056
O18 -0.00079 0.00129 0.00085
Sn1 0.03952 -0.04800 0.00915
Sn2 -0.00073 0.00677 -0.00137
Sn3 0.00253 0.00297 0.00118
Sn4 -0.00181 0.00957 0.00160
Pb1 0.00099 0.00178 -0.00126
Pb2 0.00387 -0.00606 -0.00619
Pb3 -0.00193 -0.00131 0.00314
Pb4 -0.00259 0.00192 0.00703
Pb5 0.00060 0.00090 0.00050

O6 moved by 0.00279 0.00268 0.01449; energy -94918.690302
B1 -0.00185 -0.00385 -0.00812
B2 0.00342 -0.00175 -0.00800
B3 -0.00308 -0.00058 -0.00677
B4 -0.00107 -0.00007 -0.01196
B5 -0.00029 0.00104 0.01346
B6 0.16427 0.05667 0.23473
O1 -0.00001 0.00449 0.00992
O2 0.00778 -0.00517 0.01062
O3 0.00270 0.00198 0.00641
O4 -0.00087 -0.00343 0.00661
O5 0.07370 0.01246 -0.01742
O6 -0.30310 -0.05280 -0.37514
O7 -0.00273 -0.00568 0.00096
O8 -0.00151 0.00039 0.00846
O9 0.00002 0.00168 -0.00938
O10 -0.00220 -0.00268 -0.00785
O11 -0.00146 0.00144 0.00587
O12 0.00133 -0.00041 0.00545
O13 0.00246 -0.00044 -0.00810
O14 0.03444 0.02146 0.11036
O15 -0.00020 -0.00050 0.00280
O16 0.00135 0.00611 0.01014
O17 -0.00130 -0.00176 0.00883
O18 0.00407 0.00124 0.00761
Sn1 0.02094 -0.03024 0.04228
Sn2 -0.00093 0.00209 0.00740
Sn3 -0.00326 -0.01837 -0.01810
Sn4 0.00094 0.00161 0.00055
Pb1 0.00115 0.00095 -0.00843
Pb2 0.00660 0.01476 -0.00524
Pb3 -0.00150 0.00048 -0.00600
Pb4 -0.00029 -0.00229 0.00688
Pb5 0.00050 0.00119 -0.00885

O6 moved by -0.00279 -0.00268 -0.01449; energy -94918.690204
B1 0.00198 0.00240 0.00931
B2 -0.00004 0.00148 0.01369
B3 0.00176 -0.00052 0.00224
B4 -0.00425 0.00091 0.00791
B5 -0.00174 -0.00124 -0.01175
B6 -0.19039 -0.06047 -0.25337
O1 0.00046 -0.00273 -0.00759
O2 -0.00647 0.00536 -0.01181
O3 0.00024 0.00004 -0.00094
O4 -0.00203 0.00299 -0.00430
O5 -0.07099 -0.01284 0.01798
O6 0.32570 0.06003 0.39422
O7 0.00260 0.00527 -0.00118
O8 0.00194 -0.00350 -0.00746
O9 -0.00146 -0.00286 0.01044
O10 0.00382 0.00142 0.00827
O11 0.00181 0.00101 -0.00792
O12 -0.00196 -0.00177 -0.00939
O13 -0.00308 -0.00145 0.00496
O14 -0.03506 -0.02123 -0.11169
O15 -0.00054 0.00135 -0.00525
O16 0.00042 -0.00558 -0.01193
O17 0.00280 -0.00058 -0.00566
O18 -0.00364 -0.00165 -0.00614
Sn1 -0.01884 0.02705 -0.04088
Sn2 0.00114 0.00185 -0.00705
Sn3 0.00506 0.01583 0.01158
Sn4 -0.00326 -0.00119 0.00286
Pb1 0.00091 0.00234 0.00510
Pb2 -0.00594 -0.01592 0.00390
Pb3 -0.00187 0.00046 0.00978
Pb4 -0.00023 0.00357 -0.00579
Pb5 0.00117 0.00018 0.00785

O7 moved by 0.01500 0.00000 0.00000; energy -94918.691924
B1 -0.00021 0.00060 0.00248
B2 0.00153 0.00016 0.00474
B3 0.13848 -0.03826 -0.12144
B4 -0.00421 0.00139 -0.00491
B5 -0.00543 -0.00082 0.00130
B6 -0.00128 0.00123 0.00335
O1 0.00041 0.00114 -0.00098
O2 0.00092 -0.00018 -0.00241
O3 -0.01683 0.00102 0.00773
O4 0.08039 -0.02752 -0.05034
O5 0.00176 0.00073 -0.00342
O6 -0.00088 0.00140 -0.00392
O7 -0.21751 0.04583 0.16029
O8 -0.00013 -0.00191 0.00221
O9 0.00119 -0.00499 -0.00573
O10 0.00740 0.00135 0.00653
O11 0.00038 0.00196 -0.00272
O12 -0.00075 -0.00083 -0.00336
O13 0.00086 -0.00095 -0.00206
O14 0.01039 0.00721 0.00164
O15 0.00020 0.00065 -0.00228
O16 0.00062 -0.00038 -0.00228
O17 -0.00015 -0.00293 0.00383
O18 0.00091 -0.00028 0.00492
Sn1 0.00036 -0.00260 0.00369
Sn2 0.01701 0.01933 0.01198
Sn3 0.00193 -0.00305 -0.00692
Sn4 -0.00109 0.00014 0.00307
Pb1 -0.00644 -0.00706 -0.00026
Pb2 -0.00953 0.00440 -0.01188
Pb3 -0.00178 -0.00065 0.00303
Pb4 0.00011 0.00082 0.00272
Pb5 0.00134 0.00304 0.00139

O7 moved by -0.01500 0.00000 0.00000; energy -94918.691934
B1 0.00029 -0.00207 -0.00136
B2 0.00184 -0.00042 0.00098
B3 -0.13835 0.03389 0.10853
B4 -0.00107 -0.00053 0.00085
B5 0.00335 0.00060 0.00041
B6 -0.00114 -0.00025 -0.00282
O1 0.00004 0.00061 0.00334
O2 -0.00005 0.00036 0.00087
O3 0.01980 0.00131 -0.00148
O4 -0.08187 0.02618 0.05114
O5 0.00143 -0.00112 0.00333
O6 -0.00052 0.00006 0.00178
O7 0.21569 -0.04179 -0.15186
O8 0.00054 -0.00120 -0.00119
O9 -0.00254 0.00384 0.00698
O10 -0.00580 -0.00249 -0.00604
O11 0.00000 0.00042 0.00057
O12 0.00012 -0.00132 -0.00060
O13 -0.00147 -0.00097 -0.00109
O14 -0.00998 -0.00661 0.00068
O15 -0.00094 0.00018 -0.00012
O16 0.00115 0.00089 0.00054
O17 0.00162 0.00059 -0.00060
O18 -0.00038 -0.00019 -0.00344
Sn1 0.00059 0.00036 -0.00263
Sn2 -0.01750 -0.01563 -0.01173
Sn3 -0.00024 0.00037 0.00028
Sn4 -0.00117 0.00036 0.00032
Pb1 0.00835 0.01031 -0.00297
Pb2 0.00991 -0.00584 0.01092
Pb3 -0.00160 0.00156 0.00075
Pb4 -0.00044 0.00022 -0.00187
Pb5 0.00037 -0.00171 -0.00247

O7 moved by 0.00453 0.01430 -0.00001; energy -94918.692523
B1 0.00030 -0.00245 -0.00336
B2 0.00312 -0.00025 -0.00215
B3 0.00600 0.08793 0.03044
B4 -0.00398 0.00008 -0.00315
B5 0.00177 -0.00164 -0.00064
B6 -0.00313 0.00070 0.01046
O1 -0.00024 0.00197 0.00440
O2 0.00036 0.00512 0.00347
O3 -0.00355 -0.01049 0.04720
O4 -0.00801 -0.02486 0.00558
O5 0.00357 0.00475 -0.00652
O6 -0.00204 0.00231 -0.00733
O7 -0.02313 -0.13728 -0.13415
O8 0.00078 -0.00081 0.00131
O9 -0.00575 -0.00945 0.00201
O10 0.00628 -0.01255 -0.00188
O11 -0.00056 0.00017 0.00156
O12 0.00052 -0.00076 0.00135
O13 -0.00107 0.00002 0.00047
O14 0.01103 0.01834 -0.00314
O15 -0.00151 -0.00048 0.00184
O16 0.00212 -0.00032 0.00148
O17 0.00234 0.00082 0.00065
O18 -0.00137 0.00487 0.00145
Sn1 -0.00027 -0.01018 0.00426
Sn2 0.02334 0.08649 0.05575
Sn3 0.00027 -0.01289 -0.00290
Sn4 -0.00104 0.00215 -0.00151
Pb1 -0.00206 0.00830 -0.00465
Pb2 -0.00294 0.00114 0.00363
Pb3 -0.00173 0.00095 -0.00059
Pb4 -0.00121 0.00262 -0.00054
Pb5 0.00181 -0.00432 -0.00480

O7 moved by -0.00453 -0.01430 0.00001; energy -94918.692550
B1 -0.00017 0.00092 0.00436
B2 0.00027 -0.00002 0.00774
B3 -0.00814 -0.08807 -0.03348
B4 -0.00128 0.00074 -0.00084
B5 -0.00380 0.00140 0.00232
B6 0.00074 0.00026 -0.00995
O1 0.00069 -0.00016 -0.00190
O2 0.00049 -0.00485 -0.00488
O3 0.00663 0.01321 -0.04128
O4 0.00414 0.02474 -0.00289
O5 -0.00041 -0.00507 0.00639
O6 0.00063 -0.00084 0.00520
O7 0.02431 0.13234 0.12668
O8 -0.00035 -0.00227 -0.00030
O9 0.00423 0.00815 -0.00084
O10 -0.00466 0.01137 0.00223
O11 0.00094 0.00218 -0.00364
O12 -0.00114 -0.00138 -0.00524
O13 0.00046 -0.00192 -0.00359
O14 -0.01058 -0.01788 0.00544
O15 0.00072 0.00129 -0.00418
O16 -0.00032 0.00084 -0.00313
O17 -0.00084 -0.00310 0.00253
O18 0.00180 -0.00530 -0.00003
Sn1 0.00119 0.00780 -0.00328
Sn2 -0.02215 -0.07922 -0.05079
Sn3 0.00143 0.01022 -0.00361
Sn4 -0.00123 -0.00161 0.00482
Pb1 0.00403 -0.00486 0.00110
Pb2 0.00325 -0.00287 -0.00426
Pb3 -0.00165 -0.00002 0.00432
Pb4 0.00087 -0.00157 0.00132
Pb5 -0.00012 0.00555 0.00365

O7 moved by 0.00279 0.00268 0.01449; energy -94918.690223
B1 0.00089 -0.00508 -0.00984
B2 0.00265 -0.00067 -0.00903
B3 -0.08422 0.07909 0.23552
B4 -0.00184 0.00001 0.00431
B5 0.00592 -0.00050 -0.00873
B6 -0.00207 0.00057 0.00109
O1 -0.00105 0.00402 0.01045
O2 -0.00129 0.00524 0.00862
O3 0.00071 0.03623 0.12107
O4 -0.04586 0.01072 -0.00270
O5 0.00106 0.00299 -0.00090
O6 -0.00084 0.00111 -0.00164
O7 0.11017 -0.19877 -0.44201
O8 0.00184 0.00055 -0.00305
O9 -0.00737 -0.00132 0.01444
O10 0.01219 -0.00302 0.00916
O11 -0.00026 -0.00205 0.00664
O12 0.00191 0.00213 0.00691
O13 -0.00336 0.00184 0.00923
O14 -0.00324 -0.00363 -0.00293
O15 -0.00303 -0.00163 0.00626
O16 0.00316 0.00106 0.00671
O17 0.00378 0.00299 -0.00477
O18 -0.00147 0.00234 -0.00707
Sn1 -0.00041 -0.00710 -0.00186
Sn2 0.02023 0.07245 0.07051
Sn3 0.00054 -0.00599 0.00568
Sn4 -0.00116 0.00181 -0.00743
Pb1 -0.01162 0.01513 -0.01404
Pb2 0.00241 -0.00054 0.02333
Pb3 -0.00099 0.00245 -0.00361
Pb4 -0.00132 0.00410 -0.00936
Pb5 0.00393 -0.01654 -0.01098

O7 moved by -0.00279 -0.00268 -0.01449; energy -94918.690170
B1 -0.00075 0.00358 0.01091
B2 0.00073 0.00040 0.01473
B3 0.09758 -0.08809 -0.25812
B4 -0.00343 0.00082 -0.00852
B5 -0.00784 0.00028 0.01044
B6 -0.00039 0.00045 -0.00037
O1 0.00150 -0.00219 -0.00797
O2 0.00216 -0.00501 -0.01014
O3 0.00251 -0.03539 -0.11916
O4 0.04240 -0.01100 0.00584
O5 0.00213 -0.00328 0.00064
O6 -0.00057 0.00036 -0.00065
O7 -0.12671 0.20087 0.45644
O8 -0.00144 -0.00365 0.00417
O9 0.00583 0.00024 -0.01290
O10 -0.01024 0.00183 -0.00850
O11 0.00063 0.00441 -0.00877
O12 -0.00253 -0.00436 -0.01088
O13 0.00269 -0.00374 -0.01233
O14 0.00395 0.00448 0.00518
O15 0.00227 0.00245 -0.00867
O16 -0.00137 -0.00054 -0.00843
O17 -0.00230 -0.00532 0.00808
O18 0.00201 -0.00278 0.00865
Sn1 0.00134 0.00467 0.00295
Sn2 -0.01842 -0.06249 -0.06466
Sn3 0.00119 0.00322 -0.01235
Sn4 -0.00111 -0.00131 0.01080
Pb1 0.01378 -0.01183 0.01040
Pb2 -0.00179 -0.00064 -0.02426
Pb3 -0.00239 -0.00155 0.00734
Pb4 0.00098 -0.00297 0.01019
Pb5 -0.00233 0.01810 0.00992

O8 moved by 0.01500 0.00000 0.00000; energy -94918.692203
B1 -0.00140 0.00246 0.00450
B2 0.00215 0.00075 0.00400
B3 -0.00113 -0.00099 -0.00520
B4 0.10010 0.00437 -0.09275
B5 -0.00159 0.00025 0.00254
B6 -0.00170 0.00082 0.00308
O1 0.01008 0.01142 -0.00177
O2 0.00071 -0.00040 -0.00234
O3 0.00043 0.00109 0.00512
O4 -0.00176 -0.00117 0.00312
O5 0.00256 -0.00014 -0.00126
O6 -0.00121 0.00047 -0.00275
O7 -0.00040 0.00048 0.00154
O8 -0.18056 -0.03881 0.14136
O9 0.00010 0.00052 -0.00092
O10 0.00029 0.00029 -0.00056
O11 0.00032 -0.00249 -0.00311
O12 0.00148 0.00006 -0.00056
O13 -0.00008 -0.00125 -0.00310
O14 0.00062 -0.00105 -0.00308
O15 0.00137 -0.00084 -0.00221
O16 0.00058 0.00073 -0.00357
O17 0.07511 0.00862 -0.06834
O18 -0.01358 0.00231 0.02431
Sn1 0.00057 -0.00094 0.00194
Sn2 0.00029 -0.00032 0.00099
Sn3 -0.00979 -0.00444 0.00402
Sn4 -0.00082 -0.00123 0.00504
Pb1 0.00070 -0.00052 -0.00620
Pb2 0.00139 0.00020 -0.00041
Pb3 0.00801 0.01067 0.00368
Pb4 -0.00027 0.00086 0.00258
Pb5 0.00748 0.00823 -0.00967

O8 moved by -0.01500 0.00000 0.00000; energy -94918.692204
B1 0.00153 -0.00389 -0.00336
B2 0.00125 -0.00102 0.00176
B3 -0.00019 -0.00008 0.00058
B4 -0.10440 -0.00316 0.09226
B5 -0.00047 -0.00044 -0.00079
B6 -0.00072 0.00017 -0.00250
O1 -0.00948 -0.00943 0.00414
O2 0.00017 0.00062 0.00079
O3 0.00251 0.00099 0.00044
O4 -0.00117 0.00073 -0.00078
O5 0.00061 -0.00020 0.00109
O6 -0.00019 0.00101 0.00053
O7 0.00027 -0.00092 -0.00173
O8 0.17942 0.03472 -0.14440
O9 -0.00152 -0.00172 0.00194
O10 0.00133 -0.00149 0.00091
O11 0.00002 0.00480 0.00085
O12 -0.00206 -0.00233 -0.00358
O13 -0.00051 -0.00066 -0.00010
O14 -0.00008 0.00175 0.00541
O15 -0.00213 0.00173 -0.00030
O16 0.00118 -0.00020 0.00178
O17 -0.07466 -0.01122 0.07345
O18 0.01373 -0.00291 -0.02365
Sn1 0.00037 -0.00137 -0.00081
Sn2 -0.00006 0.00420 -0.00058
Sn3 0.01168 0.00164 -0.01061
Sn4 -0.00145 0.00168 -0.00155
Pb1 0.00135 0.00373 0.00278
Pb2 -0.00076 -0.00123 -0.00064
Pb3 -0.01102 -0.00949 0.00008
Pb4 -0.00006 0.00019 -0.00167
Pb5 -0.00447 -0.00622 0.00825

O8 moved by 0.00453 0.01430 -0.00001; energy -94918.692520
B1 -0.00168 0.00195 0.01068
B2 0.00453 -0.00065 0.00015
B3 -0.00089 -0.00067 -0.00568
B4 0.03340 0.08190 -0.03713
B5 -0.00060 -0.00026 -0.00213
B6 -0.00133 0.00012 -0.00177
O1 0.00638 0.01928 -0.00641
O2 -0.00043 0.00131 0.00154
O3 0.00110 0.00629 0.00478
O4 -0.00062 0.00102 0.00254
O5 0.00118 -0.00067 0.00160
O6 0.00009 0.00016 0.00019
O7 -0.00051 0.00084 0.00239
O8 -0.09009 -0.11434 0.00332
O9 -0.00117 -0.00107 0.00213
O10 0.00153 -0.00073 0.00208
O11 -0.00271 -0.00627 0.00183
O12 0.00359 -0.01086 -0.00187
O13 -0.00011 0.00177 0.00083
O14 0.00061 0.00059 0.00154
O15 0.00224 0.00317 -0.00709
O16 -0.00166 0.00094 -0.00698
O17 0.02994 -0.02156 -0.02383
O18 0.00393 -0.02074 0.03206
Sn1 0.00041 -0.00119 -0.00179
Sn2 0.00007 0.00191 -0.00150
Sn3 -0.00531 -0.00297 -0.00011
Sn4 -0.00157 -0.00589 0.00889
Pb1 0.00076 -0.00913 -0.00278
Pb2 0.00102 -0.00135 -0.00388
Pb3 0.01045 0.06512 0.02616
Pb4 -0.00139 0.00355 -0.00038
Pb5 0.00884 0.00843 0.00063

O8 moved by -0.00453 -0.01430 0.00001; energy -94918.692556
B1 0.00181 -0.00344 -0.00957
B2 -0.00120 0.00041 0.00561
B3 -0.00044 -0.00039 0.00102
B4 -0.03755 -0.08039 0.03048
B5 -0.00148 0.00007 0.00398
B6 -0.00111 0.00088 0.00245
O1 -0.00596 -0.01736 0.00887
O2 0.00133 -0.00112 -0.00315
O3 0.00192 -0.00425 0.00076
O4 -0.00230 -0.00148 -0.00018
O5 0.00202 0.00034 -0.00183
O6 -0.00152 0.00132 -0.00247
O7 0.00037 -0.00126 -0.00256
O8 0.08871 0.11311 0.00427
O9 -0.00020 -0.00010 -0.00117
O10 0.00006 -0.00046 -0.00180
O11 0.00313 0.00877 -0.00410
O12 -0.00424 0.00870 -0.00209
O13 -0.00051 -0.00374 -0.00411
O14 -0.00006 0.00006 0.00067
O15 -0.00293 -0.00235 0.00470
O16 0.00345 -0.00043 0.00522
O17 -0.02801 0.01979 0.02685
O18 -0.00355 0.01987 -0.03127
Sn1 0.00054 -0.00113 0.00299
Sn2 0.00015 0.00193 0.00195
Sn3 0.00707 0.00012 -0.00630
Sn4 -0.00068 0.00647 -0.00544
Pb1 0.00130 0.01232 -0.00072
Pb2 -0.00038 0.00035 0.00285
Pb3 -0.01443 -0.06763 -0.02516
Pb4 0.00107 -0.00253 0.00134
Pb5 -0.00637 -0.00644 -0.00211

O8 moved by 0.00279 0.00268 0.01449; energy -94918.690140
B1 -0.00271 0.00272 -0.00056
B2 0.00800 -0.00038 -0.00779
B3 0.00105 -0.00063 0.00417
B4 -0.07540 0.02047 0.31247
B5 -0.00056 -0.00173 -0.01086
B6 -0.00033 -0.00088 -0.01135
O1 0.00002 -0.00117 -0.00299
O2 -0.00276 0.00345 0.00822
O3 0.00159 0.00096 -0.00502
O4 -0.00076 0.00389 -0.00430
O5 -0.00148 -0.00197 0.00698
O6 0.00179 0.00036 0.00648
O7 0.00148 0.00035 -0.00346
O8 0.10529 -0.07036 -0.48295
O9 -0.00244 -0.00269 0.00746
O10 0.00159 0.00135 0.00796
O11 -0.00184 0.00071 0.00974
O12 0.00380 -0.00476 0.00344
O13 -0.00061 0.00340 0.00800
O14 0.00056 0.00220 0.01089
O15 -0.00369 0.00046 -0.00139
O16 0.00076 0.00033 -0.00132
O17 -0.05639 -0.00974 0.01648
O18 0.02117 0.01149 0.11975
Sn1 0.00031 -0.00121 -0.00813
Sn2 0.00092 0.00555 -0.00330
Sn3 -0.01047 0.01187 -0.01827
Sn4 -0.00138 -0.00338 0.00025
Pb1 0.00095 -0.00096 0.00957
Pb2 0.00504 -0.01426 -0.01064
Pb3 0.00385 0.03748 0.02702
Pb4 -0.00166 0.00401 -0.01005
Pb5 0.00434 0.00305 0.02352

O8 moved by -0.00279 -0.00268 -0.01449; energy -94918.690258
B1 0.00288 -0.00432 0.00151
B2 -0.00473 0.00011 0.01346
B3 -0.00237 -0.00043 -0.00863
B4 0.05663 -0.01982 -0.28824
B5 -0.00152 0.00152 0.01255
B6 -0.00210 0.00186 0.01191
O1 0.00027 0.00267 0.00553
O2 0.00366 -0.00322 -0.00973
O3 0.00135 0.00101 0.01043
O4 -0.00219 -0.00433 0.00652
O5 0.00465 0.00162 -0.00713
O6 -0.00320 0.00112 -0.00867
O7 -0.00157 -0.00080 0.00316
O8 -0.09104 0.07038 0.45478
O9 0.00103 0.00152 -0.00642
O10 0.00001 -0.00248 -0.00756
O11 0.00225 0.00156 -0.01210
O12 -0.00446 0.00253 -0.00746
O13 0.00001 -0.00532 -0.01116
O14 0.00001 -0.00156 -0.00861
O15 0.00292 0.00038 -0.00097
O16 0.00103 0.00021 -0.00032
O17 0.05782 0.00736 -0.01390
O18 -0.02018 -0.01157 -0.11473
Sn1 0.00064 -0.00108 0.00923
Sn2 -0.00068 -0.00165 0.00375
Sn3 0.01197 -0.01455 0.01181
Sn4 -0.00089 0.00399 0.00312
Pb1 0.00112 0.00429 -0.01288
Pb2 -0.00426 0.01298 0.00950
Pb3 -0.00773 -0.03943 -0.02499
Pb4 0.00135 -0.00303 0.01092
Pb5 -0.00265 -0.00151 -0.02471

O9 moved by 0.01500 0.00000 0.00000; energy -94918.689304
B1 -0.00208 0.00041 0.00339
B2 -0.00080 -0.00054 0.00534
B3 -0.00439 0.00134 0.00084
B4 -0.00454 0.00033 -0.00016
B5 0.32574 -0.01128 -0.07143
B6 -0.00210 0.00066 -0.00281
O1 0.00095 -0.00038 -0.00195
O2 0.00098 0.00195 -0.00235
O3 0.00153 0.00009 0.00032
O4 0.00019 -0.00072 0.00155
O5 0.00139 0.00028 0.00167
O6 0.00026 0.00144 -0.00064
O7 0.00176 -0.00606 -0.00624
O8 0.00101 -0.00231 -0.00127
O9 -0.55883 -0.02887 0.14533
O10 0.14083 0.00396 0.04717
O11 0.00473 -0.00310 0.00396
O12 0.00083 -0.00110 -0.00217
O13 0.05700 -0.01051 -0.07522
O14 -0.00019 0.00241 0.00358
O15 0.00077 0.00103 -0.00523
O16 -0.00170 0.00208 -0.00302
O17 0.00252 0.00138 -0.00122
O18 -0.00036 0.00256 0.00107
Sn1 0.00115 -0.00082 -0.00055
Sn2 0.02532 0.05219 -0.05113
Sn3 0.00203 -0.00604 -0.00237
Sn4 0.00522 0.01045 0.01554
Pb1 0.00171 0.00294 0.00055
Pb2 0.00520 -0.00801 -0.00830
Pb3 -0.00114 0.00220 0.00262
Pb4 -0.00622 -0.00718 0.00077
Pb5 0.00126 -0.00079 0.00235

O9 moved by -0.01500 0.00000 0.00000; energy -94918.689106
B1 0.00221 -0.00189 -0.00232
B2 0.00421 0.00027 0.00034
B3 0.00305 -0.00243 -0.00540
B4 -0.00071 0.00051 -0.00397
B5 -0.37059 0.01208 0.08483
B6 -0.00028 0.00036 0.00339
O1 -0.00051 0.00218 0.00440
O2 -0.00014 -0.00177 0.00083
O3 0.00142 0.00193 0.00515
O4 -0.00311 0.00026 0.00077
O5 0.00177 -0.00061 -0.00185
O6 -0.00168 0.00005 -0.00156
O7 -0.00197 0.00560 0.00598
O8 -0.00061 -0.00079 0.00235
O9 0.60118 0.02474 -0.15328
O10 -0.14174 -0.00531 -0.04831
O11 -0.00438 0.00551 -0.00615
O12 -0.00147 -0.00108 -0.00179
O13 -0.05833 0.00877 0.07370
O14 0.00078 -0.00173 -0.00129
O15 -0.00153 -0.00021 0.00287
O16 0.00350 -0.00158 0.00132
O17 -0.00107 -0.00374 0.00451
O18 0.00085 -0.00297 0.00046
Sn1 -0.00023 -0.00150 0.00172
Sn2 -0.02265 -0.04625 0.04861
Sn3 -0.00034 0.00332 -0.00424
Sn4 -0.00759 -0.00999 -0.01221
Pb1 0.00034 0.00029 -0.00394
Pb2 -0.00465 0.00685 0.00714
Pb3 -0.00225 -0.00131 0.00113
Pb4 0.00614 0.00820 0.00024
Pb5 0.00040 0.00221 -0.00344

O9 moved by 0.00453 0.01430 -0.00001; energy -94918.692530
B1 -0.00030 0.00020 0.00304
B2 0.00557 0.00010 0.00291
B3 -0.00357 0.00008 0.00146
B4 -0.00604 0.00043 0.00049
B5 0.08895 0.06944 -0.02874
B6 -0.00045 -0.00078 -0.00310
O1 0.00037 -0.00028 -0.00149
O2 0.00110 0.00448 0.00101
O3 0.00209 0.00100 0.00136
O4 0.00099 -0.00247 0.00309
O5 0.00233 0.00579 0.00083
O6 -0.00095 0.00329 0.00097
O7 -0.00375 -0.00948 -0.00053
O8 0.00152 -0.00261 -0.00217
O9 -0.20281 -0.07887 0.08746
O10 0.05681 -0.02954 0.02596
O11 -0.00343 0.00680 -0.00821
O12 -0.00216 -0.00145 -0.00376
O13 0.01221 -0.02978 -0.01896
O14 0.00192 0.00532 0.00449
O15 -0.00060 0.00018 -0.00301
O16 0.00187 -0.00260 -0.00295
O17 0.00401 0.00284 -0.00270
O18 -0.00173 0.00508 0.00136
Sn1 0.00093 -0.00715 0.00003
Sn2 0.04052 0.07035 -0.06069
Sn3 0.00339 -0.01028 -0.00227
Sn4 0.00183 0.00453 0.00363
Pb1 0.00161 0.00317 0.00031
Pb2 -0.00235 -0.00703 -0.01149
Pb3 -0.00254 0.00024 0.00501
Pb4 0.00135 -0.00109 0.00430
Pb5 0.00132 0.00006 0.00233

O9 moved by -0.00453 -0.01430 0.00001; energy -94918.692576
B1 0.00040 -0.00167 -0.00190
B2 -0.00215 -0.00037 0.00279
B3 0.00229 -0.00116 -0.00602
B4 0.00076 0.00041 -0.00454
B5 -0.09139 -0.06843 0.03086
B6 -0.00203 0.00173 0.00363
O1 0.00008 0.00205 0.00387
O2 -0.00017 -0.00416 -0.00251
O3 0.00084 0.00102 0.00410
O4 -0.00396 0.00209 -0.00085
O5 0.00086 -0.00617 -0.00098
O6 -0.00048 -0.00177 -0.00314
O7 0.00354 0.00897 0.00034
O8 -0.00110 -0.00051 0.00318
O9 0.19799 0.07399 -0.08301
O10 -0.05474 0.02889 -0.02547
O11 0.00378 -0.00442 0.00603
O12 0.00152 -0.00073 -0.00021
O13 -0.01213 0.02823 0.01520
O14 -0.00140 -0.00467 -0.00214
O15 -0.00016 0.00064 0.00057
O16 -0.00011 0.00308 0.00119
O17 -0.00253 -0.00515 0.00591
O18 0.00227 -0.00555 0.00011
Sn1 0.00005 0.00486 0.00108
Sn2 -0.03756 -0.06477 0.05756
Sn3 -0.00170 0.00755 -0.00433
Sn4 -0.00405 -0.00384 -0.00010
Pb1 0.00044 0.00008 -0.00365
Pb2 0.00311 0.00577 0.01040
Pb3 -0.00085 0.00067 -0.00121
Pb4 -0.00176 0.00198 -0.00339
Pb5 0.00035 0.00133 -0.00335

O9 moved by 0.00279 0.00268 0.01449; energy -94918.692522
B1 0.00084 -0.00362 -0.00588
B2 -0.00281 -0.00054 -0.00045
B3 0.00178 -0.00466 -0.01051
B4 -0.00223 -0.00019 -0.00920
B5 0.00356 0.01066 0.08380
B6 0.00005 0.00092 0.01038
O1 -0.00045 0.00360 0.00754
O2 -0.00290 -0.00440 -0.00013
O3 0.00278 0.00295 0.00880
O4 -0.00332 -0.00167 0.00595
O5 0.00344 0.00135 -0.00726
O6 -0.00162 -0.00175 -0.00981
O7 -0.00653 0.00069 0.01307
O8 -0.00083 0.00026 0.00660
O9 0.02888 0.02216 -0.15234
O10 0.05401 0.00172 -0.00963
O11 0.00455 -0.00592 0.01040
O12 0.00278 -0.00054 0.00233
O13 -0.05883 0.00226 0.02643
O14 0.00392 0.00194 -0.00506
O15 -0.00081 0.00002 0.00330
O16 0.00176 0.00199 0.00341
O17 -0.00096 -0.00359 0.00627
O18 0.00066 0.00126 0.00586
Sn1 0.00013 0.00014 0.00752
Sn2 -0.02734 -0.01978 0.03977
Sn3 0.00091 0.00170 -0.00483
Sn4 -0.00157 -0.00752 -0.00853
Pb1 0.00063 0.00197 -0.00827
Pb2 -0.00258 -0.01023 -0.00293
Pb3 -0.00063 0.00066 -0.00418
Pb4 0.00232 0.00776 0.00480
Pb5 0.00045 0.00038 -0.00723

O9 moved by -0.00279 -0.00268 -0.01449; energy -94918.692515
B1 -0.00076 0.00213 0.00699
B2 0.00619 0.00028 0.00617
B3 -0.00309 0.00361 0.00599
B4 -0.00305 0.00103 0.00511
B5 -0.00279 -0.01109 -0.08276
B6 -0.00246 0.00006 -0.00986
O1 0.00091 -0.00183 -0.00515
O2 0.00378 0.00466 -0.00139
O3 0.00016 -0.00095 -0.00336
O4 0.00040 0.00125 -0.00369
O5 -0.00027 -0.00168 0.00712
O6 0.00023 0.00321 0.00761
O7 0.00663 -0.00114 -0.01364
O8 0.00123 -0.00337 -0.00555
O9 -0.03426 -0.02372 0.15396
O10 -0.05218 -0.00295 0.01059
O11 -0.00414 0.00827 -0.01248
O12 -0.00343 -0.00163 -0.00632
O13 0.05747 -0.00427 -0.02971
O14 -0.00342 -0.00131 0.00740
O15 0.00006 0.00080 -0.00573
O16 0.00003 -0.00150 -0.00513
O17 0.00244 0.00126 -0.00302
O18 -0.00013 -0.00173 -0.00438
Sn1 0.00082 -0.00245 -0.00644
Sn2 0.02874 0.02472 -0.03969
Sn3 0.00079 -0.00439 -0.00179
Sn4 -0.00062 0.00811 0.01202
Pb1 0.00143 0.00126 0.00492
Pb2 0.00333 0.00906 0.00172
Pb3 -0.00275 0.00026 0.00796
Pb4 -0.00249 -0.00702 -0.00368
Pb5 0.00122 0.00102 0.00619

O10 moved by 0.01500 0.00000 0.00000; energy -94918.690688
B1 0.00119 -0.00186 -0.00189
B2 0.00069 -0.00008 0.00169
B3 0.00397 -0.00303 -0.00929
B4 -0.00069 -0.00044 -0.00354
B5 0.19261 0.03019 0.14752
B6 -0.00287 -0.00029 0.00371
O1 -0.00006 0.00233 0.00404
O2 -0.00018 -0.00180 -0.00056
O3 0.00114 0.00253 0.00637
O4 -0.00500 0.00167 0.00219
O5 0.00244 -0.00126 -0.00061
O6 -0.00172 0.00047 -0.00397
O7 0.00641 0.00335 0.00935
O8 -0.00031 -0.00062 0.00128
O9 0.14189 0.01347 0.02645
O10 -0.38431 0.01089 -0.24466
O11 0.00054 -0.00004 0.00127
O12 0.00027 -0.00089 -0.00080
O13 -0.00963 0.00822 0.02863
O14 -0.00043 -0.00094 0.00044
O15 -0.00115 0.00015 0.00095
O16 0.00166 -0.00005 0.00054
O17 -0.00046 -0.00201 0.00288
O18 0.00477 -0.00955 -0.00184
Sn1 0.00128 0.00096 0.00297
Sn2 0.04417 -0.05853 0.04114
Sn3 0.00035 0.00507 -0.00527
Sn4 -0.00290 -0.00390 -0.00486
Pb1 0.00025 0.00096 -0.00459
Pb2 0.00830 -0.00162 0.00406
Pb3 -0.00145 0.00023 0.00011
Pb4 -0.00129 0.00614 -0.00085
Pb5 0.00055 0.00029 -0.00287

O10 moved by -0.01500 0.00000 0.00000; energy -94918.690704
B1 -0.00110 0.00039 0.00299
B2 0.00268 -0.00019 0.00400
B3 -0.00543 0.00202 0.00484
B4 -0.00464 0.00127 -0.00060
B5 -0.18375 -0.02690 -0.12999
B6 0.00043 0.00130 -0.00318
O1 0.00051 -0.00054 -0.00163
O2 0.00104 0.00204 -0.00095
O3 0.00182 -0.00054 -0.00098
O4 0.00213 -0.00210 0.00013
O5 0.00072 0.00095 0.00041
O6 0.00032 0.00108 0.00175
O7 -0.00680 -0.00396 -0.00997
O8 0.00073 -0.00249 -0.00020
O9 -0.14068 -0.01412 -0.02407
O10 0.37787 -0.01986 0.23170
O11 -0.00014 0.00238 -0.00336
O12 -0.00089 -0.00128 -0.00314
O13 0.00842 -0.01036 -0.03269
O14 0.00095 0.00158 0.00186
O15 0.00041 0.00068 -0.00338
O16 0.00010 0.00056 -0.00229
O17 0.00195 -0.00031 0.00038
O18 -0.00426 0.00921 0.00343
Sn1 -0.00033 -0.00331 -0.00184
Sn2 -0.04860 0.06663 -0.04314
Sn3 0.00146 -0.00785 -0.00129
Sn4 0.00067 0.00452 0.00832
Pb1 0.00182 0.00229 0.00124
Pb2 -0.00742 0.00015 -0.00543
Pb3 -0.00193 0.00069 0.00364
Pb4 0.00082 -0.00505 0.00163
Pb5 0.00112 0.00113 0.00181

O10 moved by 0.00453 0.01430 -0.00001; energy -94918.692622
B1 0.00090 -0.00131 -0.00033
B2 0.00138 0.00040 0.00263
B3 -0.00155 -0.00184 -0.00418
B4 -0.00664 0.00131 -0.00435
B5 0.09090 0.09351 0.08092
B6 -0.00324 -0.00294 0.00042
O1 -0.00028 0.00081 0.00178
O2 0.00086 0.00052 -0.00090
O3 0.00242 0.00146 0.00463
O4 0.00004 -0.00218 0.00396
O5 0.00272 0.00242 -0.00367
O6 -0.00139 0.00816 -0.00526
O7 0.00375 -0.01163 0.00234
O8 0.00090 -0.00168 0.00253
O9 0.04631 -0.02728 0.01527
O10 -0.10001 -0.09780 -0.11449
O11 0.00009 0.00063 -0.00034
O12 -0.00013 -0.00100 -0.00169
O13 0.00115 -0.01630 0.02650
O14 0.00058 0.00590 0.00218
O15 -0.00079 0.00058 0.00014
O16 0.00217 -0.00094 -0.00063
O17 0.00334 0.00057 0.00093
O18 -0.00414 0.01395 0.00776
Sn1 0.00140 -0.00581 0.00243
Sn2 -0.03887 0.04810 -0.00621
Sn3 0.00143 -0.01122 -0.00363
Sn4 -0.00298 -0.00474 -0.00321
Pb1 0.00135 0.00376 -0.00337
Pb2 0.00219 -0.00188 -0.00694
Pb3 -0.00161 0.00004 0.00141
Pb4 -0.00327 0.00592 0.00530
Pb5 0.00102 0.00051 -0.00193

O10 moved by -0.00453 -0.01430 0.00001; energy -94918.692617
B1 -0.00081 -0.00016 0.00144
B2 0.00202 -0.00067 0.00306
B3 0.00026 0.00076 -0.00038
B4 0.00135 -0.00048 0.00026
B5 -0.09106 -0.09556 -0.07633
B6 0.00085 0.00396 0.00013
O1 0.00073 0.00097 0.00062
O2 0.00001 -0.00030 -0.00061
O3 0.00051 0.00056 0.00084
O4 -0.00299 0.00178 -0.00169
O5 0.00041 -0.00276 0.00352
O6 -0.00001 -0.00685 0.00317
O7 -0.00389 0.01124 -0.00263
O8 -0.00049 -0.00143 -0.00150
O9 -0.04775 0.02562 -0.01421
O10 0.10039 0.10005 0.11296
O11 0.00029 0.00175 -0.00182
O12 -0.00050 -0.00117 -0.00227
O13 -0.00198 0.01386 -0.03019
O14 0.00001 -0.00528 0.00010
O15 0.00004 0.00024 -0.00256
O16 -0.00041 0.00146 -0.00111
O17 -0.00186 -0.00290 0.00232
O18 0.00466 -0.01445 -0.00628
Sn1 -0.00048 0.00352 -0.00136
Sn2 0.03849 -0.04438 0.00628
Sn3 0.00033 0.00853 -0.00298
Sn4 0.00074 0.00536 0.00669
Pb1 0.00070 -0.00052 0.00001
Pb2 -0.00137 0.00048 0.00570
Pb3 -0.00178 0.00088 0.00237
Pb4 0.00293 -0.00501 -0.00445
Pb5 0.00065 0.00089 0.00089

O10 moved by 0.00279 0.00268 0.01449; energy -94918.690250
B1 0.00257 -0.00408 -0.00749
B2 -0.00037 -0.00023 -0.00162
B3 -0.00016 -0.00391 -0.01238
B4 -0.00523 -0.00053 -0.01213
B5 0.17723 0.05994 0.24969
B6 -0.00035 0.00131 0.01237
O1 -0.00107 0.00421 0.00968
O2 -0.00271 -0.00563 0.00015
O3 0.00277 0.00293 0.00954
O4 -0.00326 0.00017 0.00735
O5 0.00218 0.00249 -0.00950
O6 -0.00374 -0.00107 -0.00922
O7 0.00739 -0.00586 0.00985
O8 -0.00045 0.00075 0.00854
O9 0.07275 0.00771 -0.01492
O10 -0.30937 -0.06264 -0.38973
O11 0.00103 -0.00164 0.00428
O12 0.00144 -0.00057 0.00180
O13 0.03052 0.02546 0.11274
O14 0.00221 0.00177 -0.00483
O15 -0.00218 -0.00054 0.00575
O16 0.00441 0.00224 0.00608
O17 0.00059 -0.00231 0.00583
O18 0.00190 0.00454 0.01139
Sn1 -0.00023 -0.00118 0.00778
Sn2 0.01860 -0.02358 0.03987
Sn3 0.00305 -0.00056 -0.00419
Sn4 -0.00576 -0.01450 -0.01509
Pb1 0.00083 0.00231 -0.01051
Pb2 0.00055 -0.00269 0.00698
Pb3 -0.00129 -0.00137 -0.00416
Pb4 0.00581 0.01573 -0.00489
Pb5 0.00036 0.00133 -0.00900

O10 moved by -0.00279 -0.00268 -0.01449; energy -94918.690377
B1 -0.00241 0.00257 0.00853
B2 0.00376 -0.00002 0.00730
B3 -0.00114 0.00287 0.00782
B4 -0.00009 0.00136 0.00789
B5 -0.15623 -0.05543 -0.22804
B6 -0.00211 -0.00033 -0.01178
O1 0.00150 -0.00239 -0.00720
O2 0.00359 0.00584 -0.00168
O3 0.00016 -0.00092 -0.00409
O4 0.00035 -0.00067 -0.00515
O5 0.00103 -0.00284 0.00931
O6 0.00232 0.00264 0.00696
O7 -0.00792 0.00548 -0.01038
O8 0.00084 -0.00383 -0.00739
O9 -0.07362 -0.00887 0.01523
O10 0.28742 0.05580 0.36799
O11 -0.00068 0.00404 -0.00645
O12 -0.00208 -0.00160 -0.00576
O13 -0.03012 -0.02671 -0.11231
O14 -0.00164 -0.00116 0.00710
O15 0.00140 0.00135 -0.00806
O16 -0.00254 -0.00177 -0.00775
O17 0.00088 -0.00005 -0.00251
O18 -0.00134 -0.00502 -0.00978
Sn1 0.00120 -0.00119 -0.00661
Sn2 -0.01931 0.02808 -0.03963
Sn3 -0.00125 -0.00203 -0.00245
Sn4 0.00343 0.01489 0.01835
Pb1 0.00120 0.00088 0.00712
Pb2 0.00033 0.00129 -0.00832
Pb3 -0.00210 0.00223 0.00788
Pb4 -0.00610 -0.01464 0.00595
Pb5 0.00130 0.00013 0.00787

O11 moved by 0.01500 0.00000 0.00000; energy -94918.689540
B1 0.00112 0.00115 0.00060
B2 0.34154 -0.04248 0.00368
B3 -0.00120 -0.00025 -0.00153
B4 -0.00401 0.00067 -0.00057
B5 -0.00383 -0.00032 0.00407
B6 -0.00238 0.00011 0.00190
O1 0.00013 0.00119 0.00198
O2 0.08769 -0.02084 -0.06035
O3 0.00092 0.00434 0.00300
O4 -0.00115 0.00063 0.00019
O5 0.00308 0.00088 -0.00292
O6 -0.00411 0.00328 -0.00261
O7 0.00014 -0.00107 -0.00047
O8 0.00037 -0.00466 -0.00105
O9 0.00387 -0.00586 0.00514
O10 0.00116 -0.00078 0.00104
O11 -0.54302 0.06348 -0.00086
O12 0.10213 -0.01603 0.06682
O13 0.00039 0.00060 -0.00413
O14 0.00089 0.00012 -0.00050
O15 -0.00188 0.00060 -0.00100
O16 0.00227 -0.00106 -0.00079
O17 0.00160 -0.00174 0.00197
O18 -0.00001 -0.00004 -0.00006
Sn1 0.00490 0.00938 0.01419
Sn2 0.00107 0.00443 -0.00126
Sn3 0.00113 -0.00097 -0.00268
Sn4 -0.00182 0.00083 0.00198
Pb1 0.00034 0.00018 -0.00159
Pb2 0.00049 -0.00206 0.00019
Pb3 0.00355 0.02358 -0.02526
Pb4 0.00189 -0.00981 0.00750
Pb5 0.00276 -0.00745 -0.00658

O11 moved by -0.01500 0.00000 0.00000; energy -94918.689754
B1 -0.00109 -0.00263 0.00050
B2 -0.29658 0.03525 0.00278
B3 -0.00012 -0.00081 -0.00303
B4 -0.00126 0.00017 -0.00353
B5 0.00170 0.00011 -0.00232
B6 -0.00008 0.00087 -0.00133
O1 0.00033 0.00059 0.00044
O2 -0.08519 0.02052 0.05713
O3 0.00202 -0.00231 0.00248
O4 -0.00178 -0.00105 0.00210
O5 0.00011 -0.00121 0.00273
O6 0.00269 -0.00179 0.00042
O7 -0.00026 0.00063 0.00024
O8 0.00006 0.00157 0.00211
O9 -0.00523 0.00458 -0.00402
O10 0.00048 -0.00037 -0.00068
O11 0.49936 -0.05275 -0.00310
O12 -0.10108 0.01332 -0.06888
O13 -0.00094 -0.00248 0.00097
O14 -0.00033 0.00055 0.00281
O15 0.00113 0.00014 -0.00142
O16 -0.00051 0.00162 -0.00098
O17 -0.00013 -0.00059 0.00128
O18 0.00053 -0.00040 0.00159
Sn1 -0.00383 -0.01164 -0.01298
Sn2 -0.00082 -0.00052 0.00166
Sn3 0.00060 -0.00173 -0.00394
Sn4 -0.00039 -0.00030 0.00139
Pb1 0.00170 0.00308 -0.00179
Pb2 0.00020 0.00091 -0.00129
Pb3 -0.00766 -0.02326 0.03022
Pb4 -0.00263 0.01111 -0.00708
Pb5 -0.00101 0.00880 0.00552

O11 moved by 0.00453 0.01430 -0.00001; energy -94918.692899
B1 0.00368 -0.00376 -0.00489
B2 0.05447 0.06849 -0.01014
B3 -0.00160 0.00065 0.00133
B4 -0.00277 0.00090 0.00144
B5 0.00195 0.00106 0.00119
B6 -0.00245 0.00073 0.00285
O1 -0.00143 0.00329 0.00583
O2 0.01104 -0.02892 -0.00674
O3 0.00026 0.00388 0.00085
O4 -0.00032 0.00190 -0.00210
O5 0.00172 -0.00149 -0.00191
O6 0.00006 -0.00118 -0.00118
O7 0.00073 -0.00171 -0.00332
O8 -0.00320 -0.00887 0.00149
O9 -0.00341 0.00472 -0.00557
O10 -0.00025 -0.00085 -0.00210
O11 -0.09931 -0.06087 0.05407
O12 0.01993 -0.03110 0.01785
O13 -0.00032 0.00331 -0.00070
O14 0.00042 -0.00019 -0.00079
O15 -0.00001 0.00967 0.00085
O16 -0.00023 0.00381 0.00066
O17 0.00189 -0.00199 0.00093
O18 -0.00030 0.00001 -0.00108
Sn1 0.00363 0.00098 0.00022
Sn2 -0.00088 0.00068 0.00404
Sn3 0.00087 -0.00142 -0.00139
Sn4 -0.00139 -0.00666 0.00230
Pb1 0.00038 -0.00321 -0.00022
Pb2 0.00084 -0.00031 0.00309
Pb3 0.01683 0.04292 -0.04473
Pb4 0.00024 0.00685 -0.00371
Pb5 -0.00104 -0.00136 -0.00840

O11 moved by -0.00453 -0.01430 0.00001; energy -94918.692850
B1 -0.00349 0.00228 0.00598
B2 -0.05304 -0.06926 0.01573
B3 0.00030 -0.00173 -0.00591
B4 -0.00253 -0.00008 -0.00556
B5 -0.00406 -0.00126 0.00059
B6 0.00002 0.00025 -0.00231
O1 0.00185 -0.00150 -0.00341
O2 -0.01093 0.02901 0.00558
O3 0.00268 -0.00187 0.00464
O4 -0.00263 -0.00234 0.00441
O5 0.00146 0.00115 0.00177
O6 -0.00144 0.00268 -0.00100
O7 -0.00085 0.00128 0.00310
O8 0.00365 0.00585 -0.00042
O9 0.00205 -0.00594 0.00664
O10 0.00186 -0.00033 0.00247
O11 0.10420 0.06459 -0.05804
O12 -0.02138 0.02885 -0.02221
O13 -0.00034 -0.00529 -0.00260
O14 0.00013 0.00086 0.00313
O15 -0.00078 -0.00869 -0.00319
O16 0.00203 -0.00333 -0.00243
O17 -0.00040 -0.00035 0.00235
O18 0.00081 -0.00046 0.00260
Sn1 -0.00270 -0.00345 0.00080
Sn2 0.00111 0.00321 -0.00365
Sn3 0.00087 -0.00129 -0.00526
Sn4 -0.00091 0.00713 0.00110
Pb1 0.00169 0.00647 -0.00318
Pb2 -0.00015 -0.00082 -0.00422
Pb3 -0.02116 -0.04277 0.05067
Pb4 -0.00058 -0.00571 0.00451
Pb5 0.00266 0.00284 0.00731

O11 moved by 0.00279 0.00268 0.01449; energy -94918.692139
B1 0.00283 0.00208 0.00920
B2 0.06251 0.00050 0.09293
B3 0.00026 -0.00271 -0.00980
B4 -0.00104 -0.00035 -0.01186
B5 -0.00594 -0.00133 -0.00050
B6 -0.00249 -0.00060 -0.00758
O1 0.00215 -0.00140 -0.00480
O2 -0.04025 0.00714 -0.00293
O3 0.00318 0.00046 0.00776
O4 -0.00269 -0.00293 0.00688
O5 0.00189 0.00088 0.00377
O6 -0.00006 0.00293 0.00492
O7 -0.00147 0.00253 0.00666
O8 -0.00237 0.00027 0.01120
O9 0.00424 -0.00900 0.01204
O10 0.00289 -0.00062 0.00479
O11 -0.08386 0.05367 -0.18805
O12 0.07679 -0.01214 0.01474
O13 -0.00322 -0.00597 -0.00364
O14 0.00052 0.00231 0.00777
O15 0.00133 0.00453 -0.00787
O16 -0.00099 -0.00286 -0.01092
O17 -0.00243 -0.00231 0.00658
O18 0.00222 0.00042 0.00735
Sn1 0.00243 -0.00908 -0.00451
Sn2 0.00167 0.00434 -0.00719
Sn3 0.00089 -0.00071 -0.00899
Sn4 -0.00242 0.00185 0.00964
Pb1 0.00163 0.00661 -0.00553
Pb2 -0.00005 -0.00106 -0.00880
Pb3 -0.02622 -0.02724 0.05635
Pb4 0.00926 -0.00156 0.02391
Pb5 -0.00115 -0.00866 -0.00355

O11 moved by -0.00279 -0.00268 -0.01449; energy -94918.692157
B1 -0.00275 -0.00357 -0.00812
B2 -0.06014 -0.00080 -0.08843
B3 -0.00156 0.00165 0.00526
B4 -0.00423 0.00120 0.00775
B5 0.00389 0.00113 0.00221
B6 0.00013 0.00159 0.00816
O1 -0.00169 0.00318 0.00721
O2 0.04084 -0.00683 0.00200
O3 -0.00023 0.00153 -0.00230
O4 -0.00025 0.00251 -0.00460
O5 0.00125 -0.00123 -0.00390
O6 -0.00133 -0.00149 -0.00725
O7 0.00136 -0.00296 -0.00691
O8 0.00270 -0.00339 -0.00999
O9 -0.00569 0.00787 -0.01109
O10 -0.00128 -0.00055 -0.00444
O11 0.08673 -0.05064 0.18639
O12 -0.07634 0.00973 -0.01876
O13 0.00259 0.00404 0.00047
O14 0.00003 -0.00165 -0.00548
O15 -0.00208 -0.00373 0.00546
O16 0.00276 0.00342 0.00924
O17 0.00390 -0.00003 -0.00332
O18 -0.00171 -0.00086 -0.00583
Sn1 -0.00156 0.00669 0.00546
Sn2 -0.00145 -0.00048 0.00763
Sn3 0.00084 -0.00198 0.00237
Sn4 0.00018 -0.00133 -0.00624
Pb1 0.00043 -0.00335 0.00214
Pb2 0.00073 -0.00007 0.00771
Pb3 0.02146 0.02667 -0.05128
Pb4 -0.01030 0.00364 -0.02405
Pb5 0.00279 0.01010 0.00252

O12 moved by 0.01500 0.00000 0.00000; energy -94918.691531
B1 -0.00116 0.00030 0.00437
B2 0.13063 -0.00250 0.11573
B3 -0.00040 -0.00148 -0.00526
B4 -0.00006 0.00011 -0.00673
B5 -0.00224 -0.00065 -0.00017
B6 -0.00132 0.00018 -0.00259
O1 0.00070 -0.00273 -0.00087
O2 -0.01750 -0.00111 -0.00279
O3 0.00465 -0.00295 0.00391
O4 -0.00167 -0.00119 0.00309
O5 0.00152 0.00011 0.00144
O6 -0.00106 0.00158 0.00055
O7 -0.00050 0.00081 0.00209
O8 0.00202 0.00209 0.00394
O9 0.00046 -0.00287 0.00392
O10 0.00138 -0.00058 0.00188
O11 0.10101 -0.00899 0.05943
O12 -0.26990 0.05133 -0.19884
O13 -0.00155 -0.00346 -0.00187
O14 0.00028 0.00103 0.00348
O15 0.00027 0.00046 -0.00385
O16 0.00073 -0.00001 -0.00421
O17 -0.00070 0.00007 0.00293
O18 0.00096 -0.00010 0.00396
Sn1 0.00079 -0.00350 -0.00263
Sn2 0.00049 0.00259 -0.00231
Sn3 0.00056 -0.00115 -0.00535
Sn4 -0.00112 0.00190 0.00382
Pb1 0.00059 0.00478 -0.00262
Pb2 0.00024 -0.00079 -0.00350
Pb3 0.05290 -0.04338 0.03239
Pb4 -0.00428 0.00838 -0.00626
Pb5 0.00331 0.00172 0.00292

O12 moved by -0.01500 0.00000 0.00000; energy -94918.691554
B1 0.00125 -0.00179 -0.00320
B2 -0.12886 0.00245 -0.11820
B3 -0.00086 0.00039 0.00070
B4 -0.00515 0.00073 0.00243
B5 0.00018 0.00045 0.00187
B6 -0.00109 0.00081 0.00309
O1 -0.00026 0.00444 0.00328
O2 0.01840 0.00155 0.00271
O3 -0.00160 0.00473 0.00147
O4 -0.00128 0.00075 -0.00078
O5 0.00162 -0.00046 -0.00154
O6 -0.00029 -0.00011 -0.00271
O7 0.00038 -0.00122 -0.00233
O8 -0.00152 -0.00500 -0.00261
O9 -0.00188 0.00171 -0.00290
O10 0.00023 -0.00059 -0.00151
O11 -0.10216 0.01196 -0.06386
O12 0.26657 -0.05183 0.20200
O13 0.00091 0.00148 -0.00131
O14 0.00027 -0.00034 -0.00112
O15 -0.00100 0.00036 0.00145
O16 0.00104 0.00050 0.00246
O17 0.00208 -0.00238 0.00039
O18 -0.00042 -0.00034 -0.00234
Sn1 0.00009 0.00099 0.00356
Sn2 -0.00026 0.00128 0.00272
Sn3 0.00116 -0.00155 -0.00132
Sn4 -0.00113 -0.00135 -0.00041
Pb1 0.00139 -0.00144 -0.00080
Pb2 0.00045 -0.00035 0.00236
Pb3 -0.05066 0.04167 -0.02690
Pb4 0.00410 -0.00731 0.00721
Pb5 -0.00167 -0.00020 -0.00385

O12 moved by 0.00453 0.01430 -0.00001; energy -94918.693113
B1 0.00033 -0.00235 -0.00009
B2 0.03830 0.07409 0.03242
B3 -0.00533 0.00057 -0.00735
B4 -0.00305 -0.00072 -0.00277
B5 -0.00146 -0.00018 0.00000
B6 -0.00097 0.00033 -0.00140
O1 0.00274 0.00586 -0.00048
O2 -0.00630 -0.02297 0.01034
O3 -0.00432 0.01714 0.01223
O4 0.00198 0.00181 0.00073
O5 0.00127 0.00005 0.00115
O6 -0.00023 0.00105 -0.00003
O7 0.00004 0.00033 0.00370
O8 0.00190 -0.01065 -0.00040
O9 -0.00036 -0.00166 0.00218
O10 0.00118 -0.00056 0.00118
O11 0.01718 -0.02744 0.01426
O12 -0.03268 -0.05060 -0.06036
O13 -0.00087 -0.00188 -0.00157
O14 0.00001 0.00033 0.00254
O15 -0.00072 0.00218 -0.00511
O16 0.00088 0.00372 -0.00391
O17 0.00184 -0.00398 0.00403
O18 0.00051 -0.00004 0.00277
Sn1 -0.00020 -0.00401 -0.00253
Sn2 0.00018 0.00188 -0.00124
Sn3 0.00122 0.00005 -0.00542
Sn4 -0.00077 -0.00332 0.00402
Pb1 0.00354 -0.00591 0.00149
Pb2 0.00076 -0.00077 -0.00243
Pb3 -0.01825 0.02213 0.00165
Pb4 -0.00198 0.00458 0.00096
Pb5 0.00364 0.00092 -0.00057

O12 moved by -0.00453 -0.01430 0.00001; energy -94918.693158
B1 -0.00022 0.00090 0.00122
B2 -0.03371 -0.07361 -0.02417
B3 0.00402 -0.00164 0.00271
B4 -0.00222 0.00155 -0.00136
B5 -0.00063 -0.00003 0.00171
B6 -0.00145 0.00066 0.00188
O1 -0.00229 -0.00410 0.00287
O2 0.00725 0.02350 -0.01097
O3 0.00719 -0.01489 -0.00663
O4 -0.00493 -0.00226 0.00160
O5 0.00190 -0.00038 -0.00125
O6 -0.00114 0.00044 -0.00211
O7 -0.00017 -0.00074 -0.00385
O8 -0.00144 0.00749 0.00151
O9 -0.00104 0.00044 -0.00110
O10 0.00045 -0.00061 -0.00078
O11 -0.01611 0.02998 -0.01617
O12 0.03072 0.04640 0.05226
O13 0.00024 -0.00010 -0.00162
O14 0.00054 0.00035 -0.00017
O15 -0.00002 -0.00136 0.00266
O16 0.00092 -0.00315 0.00209
O17 -0.00035 0.00161 -0.00073
O18 0.00001 -0.00041 -0.00122
Sn1 0.00113 0.00151 0.00350
Sn2 0.00005 0.00199 0.00162
Sn3 0.00051 -0.00274 -0.00125
Sn4 -0.00149 0.00382 -0.00055
Pb1 -0.00148 0.00914 -0.00492
Pb2 -0.00008 -0.00035 0.00125
Pb3 0.01429 -0.02101 0.00230
Pb4 0.00164 -0.00335 -0.00014
Pb5 -0.00205 0.00095 -0.00019

O12 moved by 0.00279 0.00268 0.01449; energy -94918.689722
B1 0.00038 0.00420 0.01199
B2 0.12887 0.01207 0.31950
B3 -0.00149 -0.00231 -0.01259
B4 -0.00330 -0.00084 -0.01073
B5 -0.00222 -0.00096 -0.00379
B6 0.00009 0.00000 -0.00934
O1 0.00518 0.00002 -0.00757
O2 -0.00174 0.01279 0.11109
O3 0.00091 0.01031 0.01369
O4 -0.00182 -0.00267 0.00745
O5 -0.00077 -0.00025 0.00717
O6 0.00314 0.00162 0.00584
O7 -0.00143 0.00377 0.00930
O8 0.00232 -0.00315 0.00600
O9 -0.00066 -0.00282 0.00594
O10 0.00207 -0.00065 0.00414
O11 0.08136 -0.00578 0.01398
O12 -0.22447 -0.00095 -0.47640
O13 -0.00370 -0.00657 -0.00118
O14 -0.00060 0.00220 0.00948
O15 0.00026 0.00261 -0.01130
O16 -0.00138 -0.00289 -0.00896
O17 -0.00095 -0.00202 0.00790
O18 0.00243 0.00012 0.00728
Sn1 -0.00301 -0.01867 -0.01624
Sn2 0.00024 0.00096 -0.00596
Sn3 0.00139 -0.00021 -0.01092
Sn4 -0.00232 -0.00031 0.00853
Pb1 0.00166 0.00442 -0.00291
Pb2 -0.00017 0.00059 -0.00989
Pb3 0.01205 -0.01582 0.03990
Pb4 0.00390 0.01649 -0.00829
Pb5 0.00378 -0.00529 0.00688

O12 moved by -0.00279 -0.00268 -0.01449; energy -94918.689583
B1 -0.00024 -0.00571 -0.01096
B2 -0.14593 -0.01001 -0.34947
B3 0.00020 0.00127 0.00814
B4 -0.00202 0.00166 0.00672
B5 0.00015 0.00075 0.00554
B6 -0.00255 0.00099 0.00997
O1 -0.00475 0.00180 0.01003
O2 0.00283 -0.01261 -0.11578
O3 0.00199 -0.00824 -0.00826
O4 -0.00113 0.00225 -0.00520
O5 0.00397 -0.00010 -0.00741
O6 -0.00459 -0.00013 -0.00809
O7 0.00132 -0.00423 -0.00961
O8 -0.00169 0.00001 -0.00496
O9 -0.00073 0.00163 -0.00493
O10 -0.00047 -0.00052 -0.00381
O11 -0.08226 0.00856 -0.01613
O12 0.24493 -0.00430 0.51106
O13 0.00312 0.00469 -0.00198
O14 0.00117 -0.00155 -0.00723
O15 -0.00106 -0.00178 0.00892
O16 0.00316 0.00336 0.00729
O17 0.00244 -0.00023 -0.00460
O18 -0.00192 -0.00056 -0.00580
Sn1 0.00401 0.01649 0.01746
Sn2 0.00000 0.00296 0.00643
Sn3 0.00035 -0.00249 0.00433
Sn4 0.00004 0.00085 -0.00521
Pb1 0.00037 -0.00123 -0.00041
Pb2 0.00086 -0.00175 0.00886
Pb3 -0.01504 0.01662 -0.03630
Pb4 -0.00430 -0.01554 0.00910
Pb5 -0.00220 0.00709 -0.00774

O13 moved by 0.01500 0.00000 0.00000; energy -94918.692309
B1 -0.00140 -0.00234 0.00079
B2 0.00058 0.00215 0.00892
B3 -0.00167 0.00024 -0.00112
B4 -0.00293 0.00055 -0.00167
B5 0.09006 -0.00131 -0.07788
B6 -0.00094 0.00012 -0.00351
O1 0.00079 0.00106 0.00158
O2 0.01088 0.00805 -0.00748
O3 0.00148 0.00053 0.00172
O4 -0.00089 -0.00015 0.00105
O5 0.00092 0.00077 0.00306
O6 -0.00104 0.00108 0.00174
O7 0.00113 -0.00140 -0.00327
O8 0.00041 -0.00142 0.00016
O9 0.05728 -0.00622 -0.07052
O10 -0.00802 0.00399 0.03269
O11 0.00086 0.00097 -0.00413
O12 -0.00154 -0.00129 -0.00523
O13 -0.16521 -0.03223 0.09372
O14 -0.00051 0.00048 0.00362
O15 -0.00057 -0.00404 -0.00488
O16 0.00703 0.00265 0.00485
O17 0.00114 -0.00059 0.00097
O18 0.00027 0.00018 0.00080
Sn1 0.00098 -0.00476 -0.00179
Sn2 -0.01149 -0.00291 0.00552
Sn3 0.00102 -0.00287 -0.00348
Sn4 0.01872 0.02742 0.01993
Pb1 0.00110 0.00147 -0.00127
Pb2 0.00254 0.00090 -0.00091
Pb3 -0.00168 -0.00147 0.00404
Pb4 -0.00025 0.00888 0.00151
Pb5 0.00099 0.00146 0.00043

O13 moved by -0.01500 0.00000 0.00000; energy -94918.692307
B1 0.00153 0.00082 0.00026
B2 0.00281 -0.00244 -0.00328
B3 0.00036 -0.00132 -0.00347
B4 -0.00236 0.00028 -0.00246
B5 -0.09386 0.00074 0.07798
B6 -0.00150 0.00087 0.00413
O1 -0.00036 0.00076 0.00088
O2 -0.01017 -0.00796 0.00605
O3 0.00147 0.00150 0.00377
O4 -0.00206 -0.00028 0.00126
O5 0.00226 -0.00112 -0.00328
O6 -0.00036 0.00039 -0.00400
O7 -0.00121 0.00096 0.00302
O8 -0.00002 -0.00170 0.00093
O9 -0.05805 0.00482 0.07001
O10 0.01003 -0.00502 -0.03181
O11 -0.00048 0.00138 0.00206
O12 0.00092 -0.00089 0.00129
O13 0.16690 0.03131 -0.09496
O14 0.00108 0.00019 -0.00135
O15 -0.00020 0.00489 0.00273
O16 -0.00519 -0.00209 -0.00637
O17 0.00034 -0.00175 0.00231
O18 0.00025 -0.00062 0.00074
Sn1 -0.00003 0.00249 0.00292
Sn2 0.01158 0.00687 -0.00518
Sn3 0.00071 0.00020 -0.00315
Sn4 -0.02168 -0.02687 -0.01630
Pb1 0.00095 0.00176 -0.00214
Pb2 -0.00181 -0.00211 -0.00023
Pb3 -0.00170 0.00242 -0.00032
Pb4 -0.00084 -0.00843 -0.00051
Pb5 0.00068 -0.00005 -0.00154

O13 moved by 0.00453 0.01430 -0.00001; energy -94918.692445
B1 0.00391 -0.00209 0.00108
B2 -0.00090 0.00148 0.01492
B3 -0.00083 -0.00132 -0.00528
B4 -0.00191 0.00046 -0.00631
B5 0.02466 0.07719 -0.00059
B6 -0.00135 0.00066 -0.00200
O1 0.00039 0.00117 0.00411
O2 0.01222 0.01965 -0.01076
O3 0.00223 0.00107 0.00459
O4 -0.00162 -0.00054 0.00330
O5 0.00313 0.00367 0.00066
O6 -0.00292 0.00622 -0.00037
O7 0.00030 0.00041 0.00155
O8 -0.00002 0.00136 0.00429
O9 0.00716 -0.02847 -0.01058
O10 0.00702 -0.01682 0.03743
O11 0.00184 0.00498 -0.00793
O12 -0.00305 -0.00128 -0.00802
O13 -0.08020 -0.12908 -0.08998
O14 0.00045 0.00037 0.00272
O15 -0.00590 -0.00804 0.00008
O16 0.00294 -0.01015 -0.00457
O17 -0.00025 -0.00229 0.00388
O18 0.00128 -0.00040 0.00348
Sn1 -0.00135 -0.01324 0.00126
Sn2 -0.00476 0.00305 -0.00008
Sn3 0.00089 -0.00048 -0.00518
Sn4 0.03224 0.09425 0.06526
Pb1 0.00076 0.00082 -0.00537
Pb2 0.00158 -0.00243 -0.00405
Pb3 -0.00157 -0.00747 0.00324
Pb4 0.00366 0.00379 0.01165
Pb5 0.00000 0.00350 -0.00244

O13 moved by -0.00453 -0.01430 0.00001; energy -94918.692487
B1 -0.00377 0.00059 0.00001
B2 0.00430 -0.00178 -0.00929
B3 -0.00046 0.00021 0.00061
B4 -0.00337 0.00037 0.00209
B5 -0.02780 -0.07753 0.00523
B6 -0.00107 0.00032 0.00268
O1 0.00007 0.00063 -0.00162
O2 -0.01147 -0.01967 0.00931
O3 0.00073 0.00096 0.00096
O4 -0.00134 0.00010 -0.00095
O5 0.00006 -0.00400 -0.00091
O6 0.00145 -0.00473 -0.00191
O7 -0.00043 -0.00082 -0.00168
O8 0.00041 -0.00442 -0.00313
O9 -0.00933 0.02705 0.01224
O10 -0.00525 0.01622 -0.03660
O11 -0.00149 -0.00256 0.00579
O12 0.00241 -0.00087 0.00409
O13 0.08070 0.12431 0.07777
O14 0.00014 0.00031 -0.00047
O15 0.00503 0.00877 -0.00236
O16 -0.00112 0.01062 0.00282
O17 0.00172 -0.00007 -0.00056
O18 -0.00076 -0.00002 -0.00188
Sn1 0.00226 0.01101 -0.00005
Sn2 0.00500 0.00107 0.00027
Sn3 0.00085 -0.00218 -0.00147
Sn4 -0.03292 -0.09015 -0.05696
Pb1 0.00128 0.00242 0.00190
Pb2 -0.00087 0.00114 0.00288
Pb3 -0.00182 0.00830 0.00043
Pb4 -0.00477 -0.00352 -0.01056
Pb5 0.00166 -0.00209 0.00129

O13 moved by 0.00279 0.00268 0.01449; energy -94918.689526
B1 0.01091 -0.00498 -0.00832
B2 -0.00118 0.00214 0.00551
B3 0.00004 -0.00408 -0.01398
B4 -0.00279 -0.00046 -0.01427
B5 -0.05184 0.03794 0.29312
B6 -0.00153 0.00073 0.00677
O1 -0.00326 0.00522 0.01313
O2 0.00309 -0.00026 -0.00637
O3 0.00351 0.00300 0.01086
O4 -0.00285 -0.00158 0.00856
O5 0.00462 0.00377 -0.00694
O6 -0.00211 0.00314 -0.00711
O7 -0.00033 0.00197 0.01025
O8 -0.00126 0.00196 0.01047
O9 -0.06343 -0.00103 0.03044
O10 0.03004 0.01602 0.11277
O11 -0.00188 0.00360 -0.00470
O12 -0.00127 -0.00105 -0.00314
O13 0.04694 -0.14449 -0.53230
O14 0.00263 0.00197 -0.00173
O15 -0.00546 0.00076 0.01664
O16 0.01005 -0.00241 0.00751
O17 -0.00136 -0.00491 0.00916
O18 0.00252 0.00166 0.01018
Sn1 0.00043 -0.00593 0.00901
Sn2 -0.00903 0.01966 -0.01640
Sn3 0.00204 0.00256 -0.00749
Sn4 0.02740 0.07803 0.07963
Pb1 0.00054 0.00012 -0.01312
Pb2 0.00362 -0.01477 -0.01066
Pb3 -0.00149 -0.00628 -0.00253
Pb4 0.00369 0.00249 0.02730
Pb5 -0.00095 0.00545 -0.01225

O13 moved by -0.00279 -0.00268 -0.01449; energy -94918.689460
B1 -0.01066 0.00347 0.00944
B2 0.00451 -0.00234 0.00040
B3 -0.00134 0.00302 0.00944
B4 -0.00249 0.00130 0.01019
B5 0.06213 -0.04126 -0.32319
B6 -0.00090 0.00025 -0.00635
O1 0.00365 -0.00341 -0.01067
O2 -0.00203 0.00070 0.00465
O3 -0.00057 -0.00098 -0.00539
O4 -0.00007 0.00114 -0.00629
O5 -0.00145 -0.00409 0.00688
O6 0.00074 -0.00165 0.00502
O7 0.00017 -0.00238 -0.01048
O8 0.00167 -0.00508 -0.00944
O9 0.06243 -0.00017 -0.02890
O10 -0.02923 -0.01775 -0.11592
O11 0.00228 -0.00124 0.00247
O12 0.00061 -0.00114 -0.00093
O13 -0.06252 0.13946 0.55729
O14 -0.00208 -0.00130 0.00413
O15 0.00463 0.00020 -0.01853
O16 -0.00797 0.00293 -0.00900
O17 0.00284 0.00257 -0.00590
O18 -0.00201 -0.00212 -0.00870
Sn1 0.00051 0.00351 -0.00799
Sn2 0.00950 -0.01578 0.01673
Sn3 -0.00031 -0.00530 0.00085
Sn4 -0.02710 -0.07106 -0.07044
Pb1 0.00150 0.00309 0.00975
Pb2 -0.00302 0.01378 0.00957
Pb3 -0.00189 0.00712 0.00633
Pb4 -0.00411 -0.00152 -0.02622
Pb5 0.00260 -0.00398 0.01117

O14 moved by 0.01500 0.00000 0.00000; energy -94918.692287
B1 -0.00010 -0.00063 0.00056
B2 0.00065 0.00013 0.00395
B3 -0.00187 0.00315 0.00345
B4 -0.00405 -0.00039 -0.00192
B5 0.00019 -0.00077 -0.00268
B6 0.08679 0.00693 -0.06702
O1 0.00047 0.00147 0.00138
O2 0.00165 -0.00122 -0.00363
O3 -0.00008 0.00061 -0.00050
O4 -0.00041 -0.00079 -0.00133
O5 0.05894 0.00505 -0.07211
O6 -0.00823 0.00363 0.03545
O7 0.01020 0.00798 -0.00734
O8 0.00056 -0.00131 0.00068
O9 -0.00119 0.00131 0.00409
O10 0.00011 -0.00005 0.00225
O11 0.00081 0.00115 -0.00094
O12 -0.00032 -0.00137 -0.00287
O13 -0.00110 -0.00055 0.00094
O14 -0.16957 -0.05465 0.08532
O15 -0.00002 0.00109 -0.00185
O16 0.00086 0.00092 -0.00039
O17 0.00018 -0.00623 -0.00189
O18 0.00708 0.00125 0.00576
Sn1 -0.01157 -0.00422 0.00587
Sn2 -0.00005 -0.00238 -0.00153
Sn3 0.02250 0.02848 0.01195
Sn4 -0.00105 -0.00146 0.00140
Pb1 0.00101 -0.00088 0.00074
Pb2 0.00673 0.01026 -0.00007
Pb3 -0.00161 0.00060 0.00222
Pb4 0.00164 0.00162 -0.00058
Pb5 0.00087 0.00127 0.00061

O14 moved by -0.01500 0.00000 0.00000; energy -94918.692291
B1 0.00023 -0.00085 0.00055
B2 0.00273 -0.00039 0.00178
B3 0.00058 -0.00417 -0.00795
B4 -0.00122 0.00123 -0.00215
B5 -0.00226 0.00057 0.00434
B6 -0.08762 -0.00570 0.06855
O1 -0.00001 0.00032 0.00102
O2 -0.00082 0.00146 0.00213
O3 0.00299 0.00141 0.00593
O4 -0.00253 0.00040 0.00352
O5 -0.05636 -0.00545 0.07354
O6 0.00638 -0.00226 -0.03812
O7 -0.01016 -0.00824 0.00701
O8 -0.00014 -0.00180 0.00033
O9 -0.00022 -0.00248 -0.00299
O10 0.00149 -0.00108 -0.00181
O11 -0.00042 0.00123 -0.00123
O12 -0.00033 -0.00081 -0.00113
O13 0.00049 -0.00138 -0.00409
O14 0.16762 0.05447 -0.08435
O15 -0.00076 -0.00026 -0.00057
O16 0.00092 -0.00043 -0.00136
O17 0.00130 0.00385 0.00493
O18 -0.00663 -0.00181 -0.00447
Sn1 0.01264 0.00180 -0.00467
Sn2 0.00028 0.00620 0.00192
Sn3 -0.02012 -0.03122 -0.01885
Sn4 -0.00121 0.00196 0.00199
Pb1 0.00103 0.00406 -0.00406
Pb2 -0.00487 -0.01058 -0.00119
Pb3 -0.00177 0.00032 0.00157
Pb4 -0.00202 -0.00050 0.00149
Pb5 0.00080 0.00012 -0.00163

O14 moved by 0.00453 0.01430 -0.00001; energy -94918.692304
B1 0.00162 -0.00177 -0.00266
B2 0.00144 -0.00050 0.00042
B3 -0.00178 0.00236 0.00974
B4 0.00124 -0.00013 -0.00351
B5 -0.00093 0.00022 -0.00229
B6 0.03154 0.08001 -0.02768
O1 0.00036 0.00432 0.00550
O2 0.00092 0.00039 -0.00002
O3 -0.00274 0.00069 -0.00349
O4 0.00069 0.00357 -0.00663
O5 0.02040 -0.02370 -0.02269
O6 0.00654 -0.01948 0.03274
O7 0.00963 0.01836 -0.01053
O8 -0.00102 -0.00079 0.00254
O9 0.00112 0.00435 0.00204
O10 -0.00056 0.00555 0.00141
O11 0.00018 0.00073 0.00101
O12 0.00032 -0.00138 -0.00053
O13 -0.00042 -0.00086 0.00079
O14 -0.10295 -0.14216 -0.03984
O15 -0.00120 -0.00027 0.00062
O16 0.00156 0.00055 0.00192
O17 -0.00492 -0.00854 0.00377
O18 0.00337 -0.01188 -0.00232
Sn1 -0.00562 -0.00194 0.00170
Sn2 -0.00135 -0.01109 0.00124
Sn3 0.03620 0.10045 0.05294
Sn4 -0.00128 0.00096 -0.00031
Pb1 0.00050 -0.00647 0.00101
Pb2 0.00796 0.00548 0.00845
Pb3 -0.00167 0.00002 -0.00081
Pb4 0.00090 -0.00027 -0.00305
Pb5 -0.00003 0.00325 -0.00150

O14 moved by -0.00453 -0.01430 0.00001; energy -94918.692276
B1 -0.00151 0.00032 0.00384
B2 0.00193 0.00025 0.00539
B3 0.00047 -0.00340 -0.01425
B4 -0.00656 0.00098 -0.00058
B5 -0.00116 -0.00042 0.00391
B6 -0.03302 -0.07832 0.02558
O1 0.00008 -0.00260 -0.00321
O2 -0.00005 -0.00017 -0.00158
O3 0.00569 0.00131 0.00894
O4 -0.00357 -0.00401 0.00890
O5 -0.01665 0.02388 0.02210
O6 -0.00810 0.02046 -0.03553
O7 -0.00968 -0.01859 0.01025
O8 0.00143 -0.00232 -0.00152
O9 -0.00254 -0.00554 -0.00093
O10 0.00226 -0.00670 -0.00097
O11 0.00022 0.00167 -0.00323
O12 -0.00099 -0.00079 -0.00353
O13 -0.00021 -0.00108 -0.00392
O14 0.10291 0.14620 0.05125
O15 0.00045 0.00112 -0.00308
O16 0.00023 -0.00007 -0.00372
O17 0.00651 0.00628 -0.00062
O18 -0.00289 0.01147 0.00386
Sn1 0.00657 -0.00056 -0.00038
Sn2 0.00163 0.01488 -0.00093
Sn3 -0.03648 -0.10823 -0.06491
Sn4 -0.00099 -0.00050 0.00373
Pb1 0.00155 0.00978 -0.00427
Pb2 -0.00627 -0.00578 -0.00978
Pb3 -0.00171 0.00089 0.00466
Pb4 -0.00126 0.00145 0.00398
Pb5 0.00171 -0.00185 0.00051

O14 moved by 0.00279 0.00268 0.01449; energy -94918.689606
B1 0.00114 -0.00426 -0.00900
B2 0.00315 -0.00168 -0.00915
B3 -0.00389 0.00367 -0.00007
B4 0.00708 0.00163 -0.01445
B5 -0.00134 0.00057 0.00732
B6 -0.05212 0.01777 0.31525
O1 -0.00056 0.00560 0.01137
O2 -0.00018 0.00200 0.00922
O3 -0.00052 0.00114 0.00140
O4 -0.00463 -0.00101 -0.00144
O5 -0.06060 -0.00965 0.03027
O6 0.03269 0.01022 0.11426
O7 0.00345 -0.00030 -0.00622
O8 -0.00405 0.00037 0.01114
O9 0.00193 0.00317 -0.00596
O10 -0.00024 0.00188 -0.00545
O11 -0.00133 -0.00038 0.00656
O12 0.00203 -0.00050 0.00599
O13 0.00199 -0.00004 -0.00442
O14 0.04777 -0.10264 -0.54062
O15 -0.00201 -0.00279 0.00566
O16 0.00207 0.00291 0.00820
O17 -0.00460 0.00187 0.01947
O18 0.00905 -0.00370 0.00852
Sn1 -0.00828 0.01485 -0.01538
Sn2 -0.00010 -0.00311 0.00837
Sn3 0.02511 0.06853 0.05912
Sn4 -0.00026 0.00471 -0.00251
Pb1 0.00078 -0.00395 -0.00620
Pb2 0.00538 0.00205 0.02665
Pb3 -0.00147 -0.00144 -0.00783
Pb4 0.00319 -0.01247 -0.00904
Pb5 -0.00060 0.00496 -0.01101

O14 moved by -0.00279 -0.00268 -0.01449; energy -94918.689692
B1 -0.00100 0.00276 0.01006
B2 0.00023 0.00141 0.01481
B3 0.00262 -0.00484 -0.00466
B4 -0.01251 -0.00082 0.01030
B5 -0.00075 -0.00077 -0.00545
B6 0.03885 -0.01713 -0.28350
O1 0.00101 -0.00378 -0.00891
O2 0.00109 -0.00176 -0.01071
O3 0.00348 0.00093 0.00416
O4 0.00167 0.00064 0.00378
O5 0.06331 0.00922 -0.03087
O6 -0.03317 -0.00846 -0.11292
O7 -0.00372 -0.00032 0.00616
O8 0.00451 -0.00345 -0.01010
O9 -0.00332 -0.00439 0.00689
O10 0.00184 -0.00308 0.00572
O11 0.00171 0.00277 -0.00868
O12 -0.00267 -0.00167 -0.00995
O13 -0.00257 -0.00190 0.00115
O14 -0.03419 0.11001 0.51379
O15 0.00123 0.00362 -0.00805
O16 -0.00028 -0.00239 -0.00987
O17 0.00618 -0.00441 -0.01671
O18 -0.00884 0.00317 -0.00724
Sn1 0.00899 -0.01716 0.01654
Sn2 0.00035 0.00710 -0.00787
Sn3 -0.02560 -0.07733 -0.07004
Sn4 -0.00200 -0.00416 0.00591
Pb1 0.00127 0.00723 0.00277
Pb2 -0.00460 -0.00313 -0.02792
Pb3 -0.00192 0.00236 0.01158
Pb4 -0.00345 0.01337 0.00987
Pb5 0.00228 -0.00363 0.00996

O15 moved by 0.01500 0.00000 0.00000; energy -94918.689460
B1 0.30385 -0.02229 -0.03153
B2 0.00210 0.00002 -0.00017
B3 -0.00214 0.00006 0.00040
B4 -0.00679 -0.00056 0.00182
B5 -0.00251 0.00077 0.00422
B6 -0.00285 0.00049 0.00203
O1 0.07787 -0.02592 -0.06192
O2 -0.00043 0.00220 0.00204
O3 -0.00091 0.00434 0.00075
O4 -0.00038 0.00150 -0.00216
O5 0.00340 0.00247 -0.00253
O6 -0.00179 0.00353 -0.00123
O7 0.00050 -0.00157 -0.00270
O8 0.00192 0.00059 -0.00363
O9 0.00045 -0.00119 -0.00004
O10 0.00003 -0.00078 -0.00149
O11 -0.00132 0.00211 0.00083
O12 0.00030 -0.00165 -0.00132
O13 -0.00052 -0.00664 -0.00573
O14 0.00065 -0.00064 -0.00040
O15 -0.53848 0.00199 0.08435
O16 0.11895 0.00914 0.04693
O17 0.00608 -0.00703 0.00748
O18 0.00090 0.00036 0.00035
Sn1 0.00160 -0.00626 0.00151
Sn2 0.00039 0.00306 0.00204
Sn3 0.00229 0.00024 -0.00438
Sn4 0.02739 0.04761 -0.04775
Pb1 0.00613 0.00956 0.01319
Pb2 0.00083 -0.00212 0.00173
Pb3 -0.00194 0.00074 0.00034
Pb4 0.00327 -0.00568 -0.00762
Pb5 0.00119 -0.00845 0.00458

O15 moved by -0.01500 0.00000 0.00000; energy -94918.689252
B1 -0.34662 0.02402 0.03792
B2 0.00136 -0.00027 0.00589
B3 0.00086 -0.00113 -0.00498
B4 0.00153 0.00141 -0.00593
B5 0.00042 -0.00099 -0.00252
B6 0.00046 0.00050 -0.00148
O1 -0.07875 0.02848 0.06605
O2 0.00130 -0.00199 -0.00357
O3 0.00385 -0.00232 0.00471
O4 -0.00256 -0.00195 0.00449
O5 -0.00027 -0.00285 0.00241
O6 0.00039 -0.00206 -0.00098
O7 -0.00063 0.00114 0.00249
O8 -0.00158 -0.00373 0.00466
O9 -0.00186 -0.00001 0.00109
O10 0.00159 -0.00039 0.00185
O11 0.00169 0.00035 -0.00297
O12 -0.00095 -0.00053 -0.00265
O13 -0.00016 0.00471 0.00257
O14 -0.00010 0.00133 0.00273
O15 0.58150 -0.00639 -0.08944
O16 -0.11925 -0.00897 -0.05025
O17 -0.00461 0.00473 -0.00426
O18 -0.00040 -0.00081 0.00116
Sn1 -0.00071 0.00397 -0.00041
Sn2 -0.00016 0.00082 -0.00163
Sn3 -0.00057 -0.00296 -0.00225
Sn4 -0.02716 -0.04535 0.04809
Pb1 -0.00419 -0.00637 -0.01665
Pb2 -0.00015 0.00100 -0.00286
Pb3 -0.00145 0.00016 0.00348
Pb4 -0.00372 0.00677 0.00848
Pb5 0.00091 0.00969 -0.00524

O15 moved by 0.00453 0.01430 -0.00001; energy -94918.692654
B1 0.07100 0.06364 -0.01901
B2 0.00601 -0.00271 -0.00196
B3 -0.00137 0.00010 0.00066
B4 -0.00032 0.00223 0.00067
B5 -0.00161 0.00011 0.00435
B6 -0.00366 0.00077 0.00392
O1 0.00259 -0.02684 0.00101
O2 -0.00159 0.00297 0.00410
O3 0.00256 -0.00195 0.00158
O4 -0.00155 -0.00038 -0.00079
O5 0.00465 0.00375 -0.00416
O6 -0.00190 0.00359 -0.00226
O7 0.00034 -0.00159 -0.00280
O8 -0.00048 0.00225 -0.00098
O9 0.00023 -0.00119 -0.00008
O10 0.00031 -0.00039 -0.00126
O11 -0.00003 0.01049 0.00183
O12 -0.00008 0.00052 0.00007
O13 -0.00465 -0.00977 -0.00042
O14 0.00104 -0.00087 -0.00245
O15 -0.16704 -0.07374 0.05268
O16 0.05637 -0.02303 0.02894
O17 -0.00078 0.00402 -0.00515
O18 -0.00128 -0.00110 -0.00220
Sn1 0.00267 -0.00900 0.00158
Sn2 0.00032 0.00296 0.00214
Sn3 -0.00012 -0.00233 0.00074
Sn4 0.03617 0.06181 -0.05563
Pb1 0.00240 0.00286 -0.00142
Pb2 0.00065 -0.00081 0.00288
Pb3 -0.00245 -0.00678 0.00007
Pb4 -0.00172 -0.00312 -0.00888
Pb5 0.00333 0.00353 0.00223

O15 moved by -0.00453 -0.01430 0.00001; energy -94918.692663
B1 -0.07038 -0.06417 0.02034
B2 -0.00270 0.00242 0.00764
B3 0.00006 -0.00117 -0.00518
B4 -0.00492 -0.00140 -0.00481
B5 -0.00045 -0.00031 -0.00262
B6 0.00122 0.00022 -0.00333
O1 -0.00134 0.02862 0.00090
O2 0.00247 -0.00273 -0.00561
O3 0.00036 0.00398 0.00386
O4 -0.00138 -0.00004 0.00306
O5 -0.00146 -0.00406 0.00396
O6 0.00049 -0.00208 0.00005
O7 -0.00045 0.00114 0.00253
O8 0.00093 -0.00535 0.00213
O9 -0.00164 0.00000 0.00111
O10 0.00129 -0.00077 0.00161
O11 0.00042 -0.00827 -0.00402
O12 -0.00055 -0.00265 -0.00399
O13 0.00396 0.00777 -0.00270
O14 -0.00048 0.00152 0.00474
O15 0.16261 0.07224 -0.05198
O16 -0.05436 0.02398 -0.03070
O17 0.00221 -0.00635 0.00839
O18 0.00179 0.00066 0.00373
Sn1 -0.00176 0.00663 -0.00045
Sn2 -0.00009 0.00095 -0.00169
Sn3 0.00184 -0.00037 -0.00734
Sn4 -0.03619 -0.06016 0.05606
Pb1 -0.00032 0.00048 -0.00184
Pb2 0.00004 -0.00034 -0.00396
Pb3 -0.00091 0.00771 0.00367
Pb4 0.00144 0.00410 0.00975
Pb5 -0.00175 -0.00222 -0.00329

O15 moved by 0.00279 0.00268 0.01449; energy -94918.692443
B1 0.03271 0.00797 0.08314
B2 0.00402 -0.00106 0.01183
B3 -0.00122 -0.00249 -0.00940
B4 -0.00744 -0.00149 -0.00512
B5 0.00081 -0.00227 -0.00979
B6 -0.00010 -0.00021 -0.00619
O1 -0.04651 0.01068 0.00339
O2 0.00279 0.00041 -0.00582
O3 0.00270 0.00270 0.00882
O4 -0.00081 -0.00053 0.00513
O5 -0.00052 -0.00244 0.00444
O6 0.00007 0.00063 0.00266
O7 -0.00095 0.00274 0.00609
O8 -0.00060 -0.00624 0.00072
O9 -0.00428 -0.00135 0.00569
O10 0.00270 0.00013 0.00606
O11 0.00015 0.00505 -0.00735
O12 -0.00276 -0.00401 -0.01057
O13 -0.00471 -0.00094 0.01575
O14 -0.00015 0.00205 0.00688
O15 -0.02196 0.01360 -0.15050
O16 0.06160 0.00596 -0.00236
O17 0.00422 -0.00915 0.01308
O18 0.00259 0.00090 0.00505
Sn1 -0.00028 0.00282 -0.00128
Sn2 -0.00003 0.00246 -0.00505
Sn3 0.00250 0.00027 -0.00954
Sn4 -0.02764 -0.01915 0.04405
Pb1 0.00217 -0.00421 -0.00886
Pb2 0.00010 -0.00103 -0.00727
Pb3 -0.00273 0.00231 0.00998
Pb4 -0.00194 -0.00903 -0.00441
Pb5 0.00554 0.00494 0.01075

O15 moved by -0.00279 -0.00268 -0.01449; energy -94918.692483
B1 -0.02998 -0.00961 -0.08161
B2 -0.00061 0.00079 -0.00613
B3 -0.00013 0.00143 0.00484
B4 0.00214 0.00232 0.00101
B5 -0.00288 0.00206 0.01155
B6 -0.00232 0.00120 0.00675
O1 0.04689 -0.00888 -0.00151
O2 -0.00193 -0.00019 0.00431
O3 0.00029 -0.00067 -0.00325
O4 -0.00210 0.00012 -0.00286
O5 0.00369 0.00210 -0.00460
O6 -0.00147 0.00085 -0.00486
O7 0.00083 -0.00316 -0.00632
O8 0.00105 0.00314 0.00034
O9 0.00291 0.00016 -0.00469
O10 -0.00111 -0.00131 -0.00572
O11 0.00021 -0.00265 0.00521
O12 0.00212 0.00180 0.00659
O13 0.00429 -0.00100 -0.01930
O14 0.00071 -0.00139 -0.00456
O15 0.01676 -0.01299 0.14797
O16 -0.06013 -0.00565 0.00096
O17 -0.00272 0.00675 -0.00973
O18 -0.00206 -0.00134 -0.00352
Sn1 0.00120 -0.00514 0.00239
Sn2 0.00026 0.00142 0.00549
Sn3 -0.00076 -0.00296 0.00290
Sn4 0.02679 0.02080 -0.04117
Pb1 -0.00004 0.00749 0.00561
Pb2 0.00059 -0.00011 0.00617
Pb3 -0.00066 -0.00140 -0.00621
Pb4 0.00166 0.01010 0.00523
Pb5 -0.00349 -0.00409 -0.01127

O16 moved by 0.01500 0.00000 0.00000; energy -94918.691261
B1 0.14960 0.04121 0.10801
B2 -0.00109 -0.00169 0.00573
B3 -0.00018 -0.00125 -0.00452
B4 -0.00333 0.00005 -0.00317
B5 0.00296 -0.00146 -0.00618
B6 -0.00143 0.00005 -0.00105
O1 -0.01634 0.01001 0.01624
O2 0.00054 -0.00046 -0.00047
O3 0.00209 0.00053 0.00425
O4 -0.00175 -0.00049 0.00276
O5 0.00103 -0.00172 0.00045
O6 0.00367 -0.00508 -0.00033
O7 -0.00032 0.00114 0.00202
O8 -0.00010 -0.00413 0.00094
O9 -0.00327 0.00126 0.00155
O10 0.00157 0.00051 0.00338
O11 0.00158 -0.00044 -0.00300
O12 -0.00047 -0.00106 -0.00432
O13 0.00565 -0.00082 0.00628
O14 0.00025 0.00104 0.00227
O15 0.11974 0.02112 0.03589
O16 -0.30706 -0.01361 -0.18902
O17 0.00094 -0.00244 0.00377
O18 0.00073 0.00001 0.00186
Sn1 0.00100 0.00378 -0.00212
Sn2 -0.00031 0.00146 -0.00141
Sn3 0.00107 -0.00091 -0.00458
Sn4 0.03989 -0.05369 0.03290
Pb1 -0.00010 -0.00129 -0.00656
Pb2 0.00029 -0.00082 -0.00238
Pb3 -0.00096 0.00351 0.00447
Pb4 0.00622 -0.00209 -0.00036
Pb5 -0.00208 0.00776 -0.00325

O16 moved by -0.01500 0.00000 0.00000; energy -94918.691249
B1 -0.14355 -0.03791 -0.09581
B2 0.00448 0.00147 -0.00004
B3 -0.00115 0.00018 -0.00004
B4 -0.00197 0.00078 -0.00095
B5 -0.00512 0.00130 0.00811
B6 -0.00106 0.00094 0.00156
O1 0.01643 -0.00871 -0.01482
O2 0.00032 0.00064 -0.00107
O3 0.00083 0.00152 0.00123
O4 -0.00117 0.00007 -0.00048
O5 0.00217 0.00140 -0.00061
O6 -0.00516 0.00676 -0.00177
O7 0.00020 -0.00158 -0.00226
O8 0.00050 0.00103 0.00013
O9 0.00195 -0.00247 -0.00056
O10 0.00000 -0.00171 -0.00311
O11 -0.00122 0.00280 0.00081
O12 -0.00015 -0.00112 0.00036
O13 -0.00658 -0.00121 -0.00994
O14 0.00031 -0.00038 0.00008
O15 -0.11843 -0.01966 -0.03680
O16 0.30596 0.00531 0.17797
O17 0.00056 0.00006 -0.00045
O18 -0.00021 -0.00044 -0.00032
Sn1 0.00003 -0.00619 0.00332
Sn2 0.00055 0.00243 0.00186
Sn3 0.00067 -0.00179 -0.00208
Sn4 -0.04650 0.05819 -0.03127
Pb1 0.00219 0.00457 0.00327
Pb2 0.00041 -0.00031 0.00127
Pb3 -0.00243 -0.00264 -0.00073
Pb4 -0.00647 0.00296 0.00109
Pb5 0.00364 -0.00630 0.00205

O16 moved by 0.00453 0.01430 -0.00001; energy -94918.692260
B1 0.09567 0.11703 0.09709
B2 0.00126 -0.00325 0.00437
B3 0.00038 -0.00134 -0.00412
B4 -0.00343 0.00071 -0.00256
B5 -0.00011 -0.00111 -0.00048
B6 -0.00388 0.00095 -0.00378
O1 0.00123 0.00401 0.05754
O2 0.00121 0.00565 0.00025
O3 0.00282 -0.00041 0.00377
O4 -0.00180 -0.00063 0.00373
O5 0.00389 0.00286 0.00036
O6 -0.00797 0.01555 0.00347
O7 -0.00074 -0.00020 0.00149
O8 0.00055 -0.00180 0.00053
O9 0.00025 -0.00342 0.00284
O10 0.00076 -0.00135 0.00339
O11 -0.00066 0.00465 -0.00524
O12 -0.00062 0.00240 -0.00635
O13 0.00379 -0.01198 -0.00018
O14 0.00092 0.00065 0.00395
O15 0.04423 -0.01991 0.01874
O16 -0.10244 -0.14908 -0.17271
O17 0.00095 -0.00163 0.00263
O18 0.00047 0.00008 0.00144
Sn1 0.00080 -0.01101 0.00133
Sn2 0.00015 0.00448 -0.00255
Sn3 0.00099 -0.00225 -0.00427
Sn4 -0.03862 0.04968 -0.00035
Pb1 -0.00125 -0.00512 -0.00910
Pb2 0.00033 -0.00047 -0.00373
Pb3 -0.00115 -0.00567 0.00516
Pb4 0.00451 0.00229 0.00059
Pb5 -0.00246 0.00961 0.00273

O16 moved by -0.00453 -0.01430 0.00001; energy -94918.692243
B1 -0.09120 -0.11834 -0.08953
B2 0.00217 0.00302 0.00134
B3 -0.00169 0.00027 -0.00043
B4 -0.00184 0.00012 -0.00156
B5 -0.00196 0.00089 0.00218
B6 0.00143 0.00003 0.00435
O1 -0.00093 -0.00285 -0.05486
O2 -0.00033 -0.00550 -0.00183
O3 0.00012 0.00245 0.00171
O4 -0.00114 0.00022 -0.00145
O5 -0.00071 -0.00321 -0.00053
O6 0.00658 -0.01410 -0.00567
O7 0.00063 -0.00024 -0.00174
O8 -0.00015 -0.00133 0.00054
O9 -0.00167 0.00224 -0.00181
O10 0.00086 0.00019 -0.00303
O11 0.00105 -0.00232 0.00308
O12 -0.00005 -0.00465 0.00242
O13 -0.00442 0.01010 -0.00304
O14 -0.00036 0.00001 -0.00165
O15 -0.04487 0.02028 -0.02103
O16 0.10043 0.15098 0.16484
O17 0.00054 -0.00070 0.00063
O18 0.00004 -0.00052 0.00007
Sn1 0.00019 0.00872 -0.00022
Sn2 0.00008 -0.00060 0.00298
Sn3 0.00074 -0.00045 -0.00235
Sn4 0.03562 -0.04923 0.00341
Pb1 0.00331 0.00836 0.00580
Pb2 0.00036 -0.00067 0.00264
Pb3 -0.00225 0.00665 -0.00144
Pb4 -0.00469 -0.00154 -0.00002
Pb5 0.00415 -0.00832 -0.00381

O16 moved by 0.00279 0.00268 0.01449; energy -94918.690173
B1 0.14604 0.09025 0.23937
B2 0.00149 0.00013 0.01536
B3 0.00110 -0.00258 -0.01068
B4 -0.00452 -0.00030 -0.00625
B5 0.00155 -0.00239 -0.00945
B6 -0.00446 -0.00055 -0.01188
O1 0.01449 0.06086 0.11635
O2 0.00493 0.00199 -0.00790
O3 0.00378 0.00201 0.00853
O4 -0.00228 -0.00262 0.00828
O5 0.00197 0.00046 0.00463
O6 -0.00410 0.01100 0.00986
O7 -0.00158 0.00274 0.00780
O8 -0.00236 -0.00730 0.00156
O9 -0.00296 -0.00234 0.00602
O10 0.00227 -0.00077 0.00789
O11 0.00031 0.00316 -0.01247
O12 -0.00362 -0.00242 -0.01027
O13 0.00648 -0.00841 0.00785
O14 0.00087 0.00322 0.01030
O15 0.07064 0.01472 -0.00657
O16 -0.24581 -0.15012 -0.39584
O17 0.00063 -0.00329 0.00640
O18 0.00142 0.00058 0.00449
Sn1 0.00268 -0.00297 0.00094
Sn2 -0.00016 0.00359 -0.00759
Sn3 0.00106 -0.00292 -0.00816
Sn4 0.00808 -0.01654 0.03982
Pb1 -0.00350 -0.00880 -0.01964
Pb2 -0.00009 0.00047 -0.01014
Pb3 -0.00203 0.00152 0.01003
Pb4 0.00082 0.00259 0.01831
Pb5 0.00688 0.01503 -0.00696

O16 moved by -0.00279 -0.00268 -0.01449; energy -94918.690333
B1 -0.12561 -0.08149 -0.21715
B2 0.00187 -0.00041 -0.00964
B3 -0.00237 0.00150 0.00608
B4 -0.00076 0.00115 0.00216
B5 -0.00362 0.00219 0.01117
B6 0.00203 0.00151 0.01234
O1 -0.01366 -0.05718 -0.11065
O2 -0.00407 -0.00182 0.00638
O3 -0.00078 -0.00004 -0.00303
O4 -0.00069 0.00215 -0.00593
O5 0.00118 -0.00084 -0.00474
O6 0.00281 -0.00971 -0.01204
O7 0.00146 -0.00315 -0.00799
O8 0.00276 0.00418 -0.00052
O9 0.00156 0.00111 -0.00499
O10 -0.00065 -0.00040 -0.00753
O11 0.00009 -0.00079 0.01034
O12 0.00297 0.00030 0.00624
O13 -0.00749 0.00659 -0.01123
O14 -0.00031 -0.00251 -0.00792
O15 -0.07070 -0.01376 0.00365
O16 0.22655 0.13903 0.37113
O17 0.00084 0.00100 -0.00317
O18 -0.00092 -0.00103 -0.00299
Sn1 -0.00169 0.00082 0.00010
Sn2 0.00037 0.00026 0.00799
Sn3 0.00066 0.00015 0.00152
Sn4 -0.01079 0.01720 -0.03645
Pb1 0.00547 0.01200 0.01613
Pb2 0.00077 -0.00157 0.00898
Pb3 -0.00132 -0.00064 -0.00617
Pb4 -0.00077 -0.00224 -0.01814
Pb5 -0.00518 -0.01359 0.00609

O17 moved by 0.01500 0.00000 0.00000; energy -94918.689380
B1 -0.00189 -0.00162 0.00423
B2 -0.00021 0.00012 0.00636
B3 -0.00073 -0.00054 -0.00527
B4 0.33748 0.03480 -0.05157
B5 -0.00259 0.00011 0.00317
B6 -0.00214 0.00111 0.00393
O1 0.00065 0.00277 -0.00038
O2 0.00135 -0.00114 -0.00365
O3 0.00172 0.00269 0.00352
O4 -0.00271 0.00062 0.00261
O5 0.00289 -0.00086 -0.00118
O6 -0.00170 0.00059 -0.00300
O7 -0.00093 0.00174 0.00283
O8 0.07570 0.00525 -0.07520
O9 0.00111 0.00228 -0.00212
O10 -0.00040 0.00253 -0.00030
O11 0.00105 0.00211 -0.00470
O12 -0.00170 0.00050 -0.00376
O13 0.00010 -0.00213 -0.00362
O14 -0.00024 -0.00546 -0.00324
O15 0.00501 -0.00289 0.00200
O16 0.00108 0.00041 -0.00104
O17 -0.56442 -0.09627 0.12280
O18 0.12015 0.01605 0.05244
Sn1 0.00063 -0.00016 0.00278
Sn2 0.00076 -0.00348 0.00121
Sn3 0.02927 0.04114 -0.05645
Sn4 -0.00035 0.00155 0.00167
Pb1 0.00148 -0.00001 -0.00374
Pb2 0.00414 -0.00645 -0.00835
Pb3 0.00159 0.01186 0.01374
Pb4 0.00035 -0.00098 0.00325
Pb5 -0.00648 -0.00625 0.00101

O17 moved by -0.01500 0.00000 0.00000; energy -94918.689567
B1 0.00195 0.00012 -0.00310
B2 0.00358 -0.00039 -0.00066
B3 -0.00066 -0.00054 0.00071
B4 -0.30149 -0.02692 0.04038
B5 0.00048 -0.00031 -0.00145
B6 -0.00026 -0.00012 -0.00336
O1 -0.00018 -0.00092 0.00279
O2 -0.00048 0.00136 0.00213
O3 0.00121 -0.00065 0.00193
O4 -0.00022 -0.00112 -0.00034
O5 0.00029 0.00052 0.00102
O6 0.00030 0.00088 0.00081
O7 0.00083 -0.00216 -0.00308
O8 -0.07407 -0.00807 0.07431
O9 -0.00248 -0.00344 0.00314
O10 0.00201 -0.00369 0.00068
O11 -0.00068 0.00026 0.00254
O12 0.00106 -0.00266 -0.00020
O13 -0.00070 0.00019 0.00044
O14 0.00088 0.00617 0.00555
O15 -0.00568 0.00363 -0.00431
O16 0.00072 0.00010 -0.00068
O17 0.52401 0.08749 -0.11519
O18 -0.11779 -0.01588 -0.04946
Sn1 0.00031 -0.00215 -0.00169
Sn2 -0.00048 0.00737 -0.00079
Sn3 -0.03006 -0.04541 0.05318
Sn4 -0.00189 -0.00101 0.00170
Pb1 0.00059 0.00321 0.00031
Pb2 -0.00335 0.00526 0.00724
Pb3 -0.00486 -0.01086 -0.00993
Pb4 -0.00068 0.00201 -0.00238
Pb5 0.00781 0.00772 -0.00225

O17 moved by 0.00453 0.01430 -0.00001; energy -94918.692284
B1 0.00471 -0.00042 0.00022
B2 0.00084 0.00021 0.00651
B3 0.00297 -0.00353 -0.00710
B4 0.12572 0.08087 -0.02983
B5 -0.00344 0.00057 0.00522
B6 -0.00073 0.00128 0.00281
O1 0.00100 0.00543 0.00408
O2 0.00088 -0.00114 -0.00350
O3 0.00041 0.00423 0.00525
O4 -0.00099 0.01007 0.00294
O5 0.00215 -0.00094 -0.00105
O6 -0.00123 0.00088 -0.00226
O7 -0.00202 0.00286 0.00474
O8 0.03212 -0.02354 -0.02781
O9 0.00227 0.00348 -0.00373
O10 -0.00036 0.00234 -0.00128
O11 -0.00009 0.00082 -0.00306
O12 0.00044 -0.00377 -0.00305
O13 0.00037 -0.00260 -0.00576
O14 -0.00466 -0.00728 0.00490
O15 -0.00438 0.00638 -0.00830
O16 -0.00024 0.00021 -0.00280
O17 -0.25277 -0.09628 0.08484
O18 0.06096 -0.02116 0.03278
Sn1 0.00056 -0.00017 0.00293
Sn2 0.00173 -0.00599 0.00160
Sn3 0.03253 0.05325 -0.05887
Sn4 -0.00227 -0.00094 0.00597
Pb1 0.00085 -0.00584 -0.00436
Pb2 -0.00056 -0.00475 -0.00900
Pb3 0.00129 0.00600 0.00338
Pb4 0.00021 0.00024 0.00437
Pb5 0.00174 -0.00077 -0.00081

O17 moved by -0.00453 -0.01430 0.00001; energy -94918.692305
B1 -0.00463 -0.00106 0.00088
B2 0.00255 -0.00047 -0.00083
B3 -0.00419 0.00248 0.00255
B4 -0.12488 -0.08106 0.02435
B5 0.00136 -0.00078 -0.00351
B6 -0.00172 -0.00031 -0.00222
O1 -0.00060 -0.00375 -0.00171
O2 0.00000 0.00137 0.00199
O3 0.00255 -0.00228 0.00019
O4 -0.00198 -0.01035 -0.00058
O5 0.00103 0.00060 0.00090
O6 -0.00017 0.00060 0.00005
O7 0.00187 -0.00330 -0.00496
O8 -0.03204 0.01978 0.02907
O9 -0.00367 -0.00469 0.00478
O10 0.00198 -0.00353 0.00165
O11 0.00046 0.00156 0.00092
O12 -0.00106 0.00161 -0.00089
O13 -0.00098 0.00068 0.00260
O14 0.00529 0.00801 -0.00265
O15 0.00364 -0.00556 0.00591
O16 0.00203 0.00028 0.00106
O17 0.25021 0.09652 -0.08263
O18 -0.06053 0.02014 -0.03124
Sn1 0.00038 -0.00215 -0.00185
Sn2 -0.00146 0.00991 -0.00121
Sn3 -0.03256 -0.05642 0.05463
Sn4 0.00001 0.00147 -0.00260
Pb1 0.00117 0.00910 0.00101
Pb2 0.00120 0.00368 0.00789
Pb3 -0.00467 -0.00523 0.00032
Pb4 -0.00054 0.00081 -0.00352
Pb5 -0.00004 0.00232 -0.00036

O17 moved by 0.00279 0.00268 0.01449; energy -94918.692385
B1 -0.00536 -0.00211 -0.00030
B2 0.00169 -0.00081 -0.00451
B3 0.00164 -0.00021 0.00552
B4 0.02653 0.01318 0.07812
B5 0.00023 -0.00127 -0.00599
B6 0.00044 0.00021 -0.01078
O1 -0.00337 -0.00502 -0.00034
O2 -0.00055 0.00243 0.00530
O3 0.00039 -0.00214 -0.00598
O4 -0.00067 0.00481 -0.00504
O5 -0.00236 -0.00123 0.00525
O6 0.00143 0.00111 0.00519
O7 0.00161 -0.00102 -0.00537
O8 -0.05244 -0.00867 0.01483
O9 -0.00268 -0.00295 0.00521
O10 0.00164 -0.00073 0.00398
O11 0.00058 0.00042 0.00313
O12 0.00086 0.00065 0.00320
O13 -0.00077 0.00104 0.00457
O14 -0.00410 0.00148 0.01962
O15 0.00520 -0.00752 0.00976
O16 0.00274 0.00064 0.00308
O17 0.00047 0.01782 -0.16602
O18 0.05958 0.00846 -0.00108
Sn1 0.00025 -0.00081 -0.00488
Sn2 -0.00044 0.00638 -0.00137
Sn3 -0.03482 -0.02123 0.04812
Sn4 0.00034 0.00260 -0.00489
Pb1 0.00059 0.00221 0.00655
Pb2 -0.00100 -0.00981 -0.00458
Pb3 0.00018 -0.00614 -0.00476
Pb4 -0.00039 0.00005 -0.00659
Pb5 0.00258 0.00818 0.01106

O17 moved by -0.00279 -0.00268 -0.01449; energy -94918.692337
B1 0.00550 0.00063 0.00135
B2 0.00172 0.00054 0.01018
B3 -0.00297 -0.00085 -0.01006
B4 -0.03437 -0.01273 -0.08258
B5 -0.00231 0.00107 0.00770
B6 -0.00286 0.00080 0.01127
O1 0.00382 0.00678 0.00278
O2 0.00141 -0.00220 -0.00680
O3 0.00255 0.00417 0.01147
O4 -0.00226 -0.00526 0.00730
O5 0.00548 0.00088 -0.00536
O6 -0.00281 0.00037 -0.00735
O7 -0.00171 0.00059 0.00511
O8 0.05317 0.00571 -0.01339
O9 0.00127 0.00175 -0.00416
O10 -0.00002 -0.00046 -0.00361
O11 -0.00021 0.00196 -0.00526
O12 -0.00152 -0.00281 -0.00722
O13 0.00017 -0.00296 -0.00774
O14 0.00449 -0.00070 -0.01690
O15 -0.00603 0.00838 -0.01223
O16 -0.00096 -0.00013 -0.00480
O17 0.00561 -0.01926 0.16894
O18 -0.05888 -0.00875 0.00218
Sn1 0.00069 -0.00150 0.00595
Sn2 0.00070 -0.00247 0.00179
Sn3 0.03460 0.01716 -0.05376
Sn4 -0.00261 -0.00210 0.00829
Pb1 0.00146 0.00105 -0.00991
Pb2 0.00164 0.00865 0.00354
Pb3 -0.00361 0.00695 0.00843
Pb4 0.00006 0.00099 0.00743
Pb5 -0.00117 -0.00626 -0.01262

O18 moved by 0.01500 0.00000 0.00000; energy -94918.691156
B1 -0.00132 -0.00098 -0.00036
B2 0.00227 -0.00039 -0.00047
B3 -0.00429 -0.00155 0.00123
B4 0.15562 0.01963 0.11622
B5 -0.00171 -0.00081 -0.00195
B6 0.00259 -0.00027 -0.00670
O1 -0.00093 -0.00175 0.00052
O2 -0.00002 0.00151 0.00206
O3 0.00151 0.00209 -0.00031
O4 0.00122 -0.00227 -0.00127
O5 -0.00066 0.00126 0.00148
O6 0.00033 0.00154 0.00259
O7 0.00059 -0.00207 -0.00167
O8 -0.01322 0.00680 0.02347
O9 -0.00132 -0.00251 0.00139
O10 0.00536 -0.00672 0.00207
O11 -0.00009 0.00070 0.00110
O12 0.00037 -0.00105 0.00012
O13 -0.00029 0.00011 0.00053
O14 0.00730 0.00152 0.00913
O15 0.00026 -0.00139 0.00140
O16 0.00137 0.00033 0.00023
O17 0.11869 0.02446 0.03458
O18 -0.31940 0.00553 -0.21430
Sn1 0.00005 -0.00175 -0.00166
Sn2 0.00140 0.00766 -0.00188
Sn3 0.04240 -0.05873 0.03597
Sn4 -0.00088 0.00072 -0.00016
Pb1 0.00185 0.00419 0.00143
Pb2 0.00482 -0.00048 0.00262
Pb3 -0.00220 -0.00366 -0.00307
Pb4 -0.00024 0.00049 -0.00224
Pb5 -0.00143 0.00783 -0.00209

O18 moved by -0.01500 0.00000 0.00000; energy -94918.691129
B1 0.00143 -0.00049 0.00145
B2 0.00114 0.00013 0.00616
B3 0.00300 0.00043 -0.00577
B4 -0.16799 -0.02181 -0.13356
B5 -0.00031 0.00061 0.00374
B6 -0.00494 0.00125 0.00707
O1 0.00139 0.00351 0.00186
O2 0.00089 -0.00127 -0.00356
O3 0.00140 -0.00008 0.00579
O4 -0.00417 0.00189 0.00359
O5 0.00376 -0.00159 -0.00160
O6 -0.00171 -0.00004 -0.00470
O7 -0.00069 0.00166 0.00146
O8 0.01409 -0.00968 -0.02146
O9 -0.00011 0.00130 -0.00036
O10 -0.00366 0.00537 -0.00178
O11 0.00046 0.00168 -0.00324
O12 -0.00100 -0.00114 -0.00411
O13 -0.00031 -0.00203 -0.00375
O14 -0.00641 -0.00072 -0.00633
O15 -0.00105 0.00223 -0.00383
O16 0.00042 0.00018 -0.00197
O17 -0.11922 -0.02770 -0.03267
O18 0.32366 0.00151 0.22692
Sn1 0.00089 -0.00056 0.00275
Sn2 -0.00125 -0.00370 0.00220
Sn3 -0.03616 0.05215 -0.04050
Sn4 -0.00138 -0.00020 0.00357
Pb1 0.00021 -0.00091 -0.00479
Pb2 -0.00424 -0.00052 -0.00364
Pb3 -0.00121 0.00446 0.00680
Pb4 -0.00010 0.00054 0.00312
Pb5 0.00320 -0.00648 0.00115

O18 moved by 0.00453 0.01430 -0.00001; energy -94918.692592
B1 -0.00091 -0.00038 0.00009
B2 0.00178 -0.00040 0.00132
B3 -0.00100 -0.00336 -0.00339
B4 0.07662 0.09544 0.07992
B5 -0.00316 0.00035 -0.00237
B6 -0.00016 -0.00005 -0.00019
O1 -0.00008 -0.00015 0.00108
O2 -0.00006 -0.00030 0.00039
O3 0.00251 0.00719 -0.00269
O4 -0.00281 0.00260 -0.00195
O5 0.00225 -0.00302 0.00176
O6 -0.00128 -0.00027 0.00183
O7 0.00009 0.00434 0.00101
O8 -0.00134 -0.01993 0.02238
O9 0.00175 0.00331 0.00093
O10 -0.00679 0.01464 0.00406
O11 0.00028 0.00122 0.00016
O12 0.00001 -0.00093 -0.00105
O13 0.00008 -0.00095 0.00091
O14 0.00384 -0.01147 0.00209
O15 0.00037 -0.00120 0.00079
O16 0.00125 0.00051 0.00019
O17 0.05170 -0.01853 0.02196
O18 -0.09413 -0.10499 -0.11978
Sn1 0.00051 0.00139 -0.00145
Sn2 0.00008 -0.00812 0.00137
Sn3 -0.03410 0.04263 -0.00670
Sn4 -0.00085 0.00018 0.00026
Pb1 0.00190 -0.00411 0.00095
Pb2 0.00615 -0.00096 -0.00224
Pb3 -0.00218 -0.00391 -0.00158
Pb4 0.00004 0.00029 -0.00205
Pb5 -0.00236 0.00893 0.00197

O18 moved by -0.00453 -0.01430 0.00001; energy -94918.692610
B1 0.00101 -0.00110 0.00099
B2 0.00162 0.00014 0.00433
B3 -0.00034 0.00227 -0.00117
B4 -0.08348 -0.09291 -0.08693
B5 0.00110 -0.00056 0.00406
B6 -0.00227 0.00104 0.00075
O1 0.00052 0.00192 0.00132
O2 0.00092 0.00054 -0.00186
O3 0.00047 -0.00503 0.00806
O4 -0.00015 -0.00299 0.00423
O5 0.00093 0.00266 -0.00191
O6 -0.00013 0.00173 -0.00401
O7 -0.00021 -0.00474 -0.00123
O8 0.00193 0.01729 -0.02067
O9 -0.00316 -0.00450 0.00013
O10 0.00838 -0.01576 -0.00367
O11 0.00010 0.00115 -0.00227
O12 -0.00063 -0.00125 -0.00290
O13 -0.00069 -0.00097 -0.00407
O14 -0.00321 0.01213 0.00029
O15 -0.00114 0.00201 -0.00317
O16 0.00054 0.00000 -0.00190
O17 -0.05049 0.01668 -0.01887
O18 0.09588 0.10126 0.12314
Sn1 0.00043 -0.00370 0.00253
Sn2 0.00011 0.01199 -0.00096
Sn3 0.03634 -0.04512 0.00035
Sn4 -0.00141 0.00033 0.00311
Pb1 0.00017 0.00730 -0.00426
Pb2 -0.00557 0.00010 0.00141
Pb3 -0.00121 0.00470 0.00527
Pb4 -0.00038 0.00077 0.00287
Pb5 0.00405 -0.00740 -0.00301

O18 moved by 0.00279 0.00268 0.01449; energy -94918.690177
B1 -0.00242 -0.00087 -0.00369
B2 0.00378 -0.00076 -0.00707
B3 -0.00065 0.00147 0.01022
B4 0.13915 0.05921 0.24087
B5 -0.00366 -0.00167 -0.01148
B6 0.00142 -0.00065 -0.00900
O1 -0.00241 -0.00481 0.00103
O2 -0.00166 0.00257 0.00717
O3 -0.00105 -0.00293 -0.00555
O4 -0.00096 0.00079 -0.00934
O5 -0.00075 -0.00208 0.00522
O6 0.00050 0.00019 0.00666
O7 0.00409 -0.00012 -0.00864
O8 0.02100 0.02060 0.11387
O9 -0.00001 0.00045 0.00564
O10 -0.00264 0.00950 0.01076
O11 -0.00061 -0.00047 0.00644
O12 0.00284 0.00002 0.00420
O13 -0.00019 0.00187 0.00804
O14 0.00699 -0.00646 0.01023
O15 -0.00052 -0.00300 0.00441
O16 0.00208 0.00068 0.00295
O17 0.07447 0.01571 -0.00413
O18 -0.26084 -0.07209 -0.39805
Sn1 0.00015 0.00012 -0.00696
Sn2 0.00241 0.00102 0.00140
Sn3 0.01423 -0.02289 0.03743
Sn4 -0.00087 -0.00006 -0.00416
Pb1 0.00058 0.00263 0.00662
Pb2 0.00355 -0.00074 0.01420
Pb3 -0.00389 -0.01585 -0.01234
Pb4 -0.00049 0.00173 -0.00944
Pb5 0.00640 0.01687 -0.00751

O18 moved by -0.00279 -0.00268 -0.01449; energy -94918.690002
B1 0.00254 -0.00064 0.00482
B2 -0.00044 0.00049 0.01284
B3 -0.00064 -0.00253 -0.01480
B4 -0.16722 -0.06430 -0.26892
B5 0.00159 0.00150 0.01330
B6 -0.00385 0.00164 0.00958
O1 0.00287 0.00662 0.00140
O2 0.00254 -0.00238 -0.00874
O3 0.00398 0.00486 0.01112
O4 -0.00198 -0.00123 0.01162
O5 0.00392 0.00177 -0.00537
O6 -0.00191 0.00129 -0.00885
O7 -0.00419 -0.00027 0.00841
O8 -0.02126 -0.02418 -0.11642
O9 -0.00138 -0.00161 -0.00466
O10 0.00413 -0.01047 -0.01041
O11 0.00102 0.00286 -0.00867
O12 -0.00354 -0.00218 -0.00822
O13 -0.00041 -0.00383 -0.01130
O14 -0.00600 0.00705 -0.00771
O15 -0.00021 0.00382 -0.00681
O16 -0.00030 -0.00016 -0.00468
O17 -0.07384 -0.01817 0.00795
O18 0.28481 0.07786 0.42560
Sn1 0.00080 -0.00240 0.00809
Sn2 -0.00224 0.00271 -0.00093
Sn3 -0.01168 0.01972 -0.04395
Sn4 -0.00138 0.00061 0.00759
Pb1 0.00144 0.00065 -0.01010
Pb2 -0.00315 0.00022 -0.01465
Pb3 0.00055 0.01694 0.01621
Pb4 0.00017 -0.00072 0.01037
Pb5 -0.00474 -0.01553 0.00628

Sn1 moved by 0.01500 0.00000 0.00000; energy -94918.692352
B1 -0.00161 -0.00063 -0.00048
B2 -0.00779 -0.00282 0.00622
B3 -0.00162 -0.00042 -0.00146
B4 -0.00288 0.00029 -0.00177
B5 -0.00233 -0.00125 0.00140
B6 0.07442 0.00961 0.01719
O1 0.00046 0.00074 0.00202
O2 0.01795 0.02209 0.01188
O3 0.00181 0.00094 0.00258
O4 -0.00039 -0.00120 0.00257
O5 0.03277 0.03341 -0.04763
O6 0.03779 -0.05077 0.02023
O7 -0.00017 -0.00094 -0.00085
O8 0.00031 -0.00165 0.00036
O9 0.00000 -0.00036 -0.00001
O10 0.00161 0.00014 -0.00085
O11 0.00447 0.00312 -0.00022
O12 0.00004 -0.00189 -0.00544
O13 0.00021 -0.00299 -0.00133
O14 -0.01175 -0.00224 -0.00498
O15 0.00078 0.00238 -0.00257
O16 0.00138 0.00041 0.00124
O17 0.00089 -0.00113 0.00137
O18 -0.00016 -0.00004 0.00048
Sn1 -0.16026 -0.01033 0.00705
Sn2 0.00014 0.00255 0.00068
Sn3 0.00231 -0.00165 -0.00416
Sn4 0.00292 -0.00034 0.00151
Pb1 0.00113 0.00177 -0.00186
Pb2 -0.00651 0.00206 -0.00095
Pb3 -0.00013 0.00070 0.00219
Pb4 0.01334 -0.00070 -0.00398
Pb5 0.00090 0.00113 -0.00043

Sn1 moved by -0.01500 0.00000 0.00000; energy -94918.692327
B1 0.00169 -0.00083 0.00160
B2 0.01149 0.00246 -0.00084
B3 0.00032 -0.00065 -0.00310
B4 -0.00240 0.00055 -0.00234
B5 0.00026 0.00104 0.00031
B6 -0.07728 -0.00803 -0.01724
O1 0.00000 0.00103 0.00039
O2 -0.01752 -0.02185 -0.01342
O3 0.00113 0.00108 0.00290
O4 -0.00255 0.00076 -0.00027
O5 -0.02716 -0.03166 0.04419
O6 -0.04335 0.05612 -0.02511
O7 0.00006 0.00052 0.00063
O8 0.00010 -0.00145 0.00071
O9 -0.00140 -0.00084 0.00106
O10 0.00001 -0.00132 0.00122
O11 -0.00424 -0.00076 -0.00195
O12 -0.00067 -0.00027 0.00164
O13 -0.00079 0.00112 -0.00181
O14 0.01247 0.00288 0.00728
O15 -0.00153 -0.00154 0.00013
O16 0.00042 0.00009 -0.00302
O17 0.00058 -0.00121 0.00190
O18 0.00068 -0.00039 0.00104
Sn1 0.16353 0.00146 0.00062
Sn2 0.00010 0.00137 -0.00024
Sn3 -0.00058 -0.00105 -0.00246
Sn4 -0.00518 0.00074 0.00200
Pb1 0.00092 0.00148 -0.00152
Pb2 0.00722 -0.00322 -0.00014
Pb3 -0.00328 0.00022 0.00156
Pb4 -0.01379 0.00188 0.00493
Pb5 0.00078 0.00024 -0.00064

Sn1 moved by 0.00453 0.01430 -0.00001; energy -94918.691710
B1 0.00358 -0.00224 -0.00360
B2 -0.01325 0.00831 0.03320
B3 -0.00449 -0.00010 0.00070
B4 -0.00340 0.00061 -0.00211
B5 -0.00230 0.00475 0.00232
B6 0.02042 0.00988 -0.01365
O1 -0.00133 0.00190 0.00480
O2 0.02647 0.09488 0.05497
O3 0.00226 0.00078 0.00137
O4 0.00141 -0.00220 0.00358
O5 0.05891 0.05803 -0.05451
O6 -0.04594 0.04962 -0.02379
O7 -0.00150 -0.00893 -0.00426
O8 0.00044 -0.00167 0.00041
O9 -0.00019 -0.00663 0.00270
O10 0.00308 -0.00564 0.00047
O11 0.01153 0.00084 -0.01035
O12 -0.00236 -0.00344 -0.01957
O13 -0.00360 -0.01264 -0.00350
O14 -0.00620 -0.00026 0.01548
O15 -0.00490 -0.00526 0.00441
O16 0.00581 -0.01108 -0.00090
O17 0.00173 -0.00048 0.00158
O18 -0.00044 0.00254 0.00152
Sn1 -0.05564 -0.24047 0.02151
Sn2 0.00055 0.01459 0.00284
Sn3 0.00115 -0.00911 -0.00673
Sn4 -0.00060 0.01951 -0.00257
Pb1 0.00125 0.00040 -0.00300
Pb2 -0.00124 0.00995 -0.01353
Pb3 -0.00013 -0.00601 0.00774
Pb4 0.00884 0.03335 0.00383
Pb5 0.00010 0.00620 -0.00136

Sn1 moved by -0.00453 -0.01430 0.00001; energy -94918.691776
B1 -0.00350 0.00078 0.00473
B2 0.01672 -0.00847 -0.02751
B3 0.00325 -0.00099 -0.00533
B4 -0.00188 0.00022 -0.00201
B5 0.00018 -0.00495 -0.00065
B6 -0.02272 -0.00874 0.01435
O1 0.00179 -0.00013 -0.00238
O2 -0.02430 -0.08955 -0.05118
O3 0.00068 0.00125 0.00414
O4 -0.00439 0.00180 -0.00130
O5 -0.05311 -0.05711 0.05102
O6 0.04351 -0.04800 0.02119
O7 0.00138 0.00862 0.00411
O8 -0.00003 -0.00142 0.00067
O9 -0.00124 0.00544 -0.00166
O10 -0.00149 0.00453 -0.00010
O11 -0.01116 0.00159 0.00818
O12 0.00172 0.00122 0.01568
O13 0.00299 0.01067 0.00029
O14 0.00684 0.00083 -0.01345
O15 0.00418 0.00609 -0.00683
O16 -0.00400 0.01155 -0.00083
O17 -0.00027 -0.00188 0.00168
O18 0.00096 -0.00301 0.00000
Sn1 0.05329 0.23140 -0.02204
Sn2 -0.00027 -0.01075 -0.00240
Sn3 0.00060 0.00654 0.00019
Sn4 -0.00172 -0.01884 0.00600
Pb1 0.00079 0.00285 -0.00039
Pb2 0.00191 -0.01126 0.01247
Pb3 -0.00326 0.00690 -0.00403
Pb4 -0.00902 -0.03237 -0.00289
Pb5 0.00157 -0.00482 0.00028

Sn1 moved by 0.00279 0.00268 0.01449; energy -94918.692142
B1 -0.00217 0.00042 0.00247
B2 -0.01474 0.01654 0.04908
B3 0.00029 0.00092 0.00442
B4 -0.00323 0.00146 0.00824
B5 -0.00047 -0.00223 -0.01105
B6 -0.00167 -0.00776 0.02202
O1 0.00027 -0.00059 -0.00216
O2 0.01976 0.07361 0.06402
O3 -0.00009 -0.00041 -0.00277
O4 -0.00217 0.00327 -0.00577
O5 -0.03950 -0.02940 0.04739
O6 0.03903 -0.01872 0.03496
O7 0.00270 0.00086 -0.00454
O8 0.00159 -0.00445 -0.00795
O9 -0.00158 -0.00187 0.00807
O10 0.00365 -0.00022 0.00662
O11 0.01606 -0.00311 -0.00941
O12 -0.00366 -0.00379 -0.02163
O13 -0.00314 -0.00201 0.00678
O14 0.00262 -0.00070 -0.01384
O15 -0.00014 0.00033 -0.00246
O16 -0.00076 -0.00023 0.00004
O17 0.00310 0.00071 -0.00458
O18 -0.00206 -0.00102 -0.00601
Sn1 -0.02870 -0.02959 -0.18528
Sn2 0.00091 0.00736 -0.00109
Sn3 0.00050 0.00222 0.00610
Sn4 -0.00082 -0.00189 0.00163
Pb1 0.00068 0.00006 0.00495
Pb2 0.00119 -0.01404 0.01371
Pb3 0.00044 -0.00201 0.01397
Pb4 0.01117 0.01138 -0.02274
Pb5 0.00098 0.00492 0.00683

Sn1 moved by -0.00279 -0.00268 -0.01449; energy -94918.692159
B1 0.00227 -0.00190 -0.00141
B2 0.01818 -0.01624 -0.04291
B3 -0.00161 -0.00198 -0.00893
B4 -0.00205 -0.00062 -0.01232
B5 -0.00160 0.00203 0.01277
B6 -0.00098 0.00901 -0.02123
O1 0.00017 0.00239 0.00460
O2 -0.01744 -0.06724 -0.06092
O3 0.00303 0.00243 0.00821
O4 -0.00075 -0.00370 0.00803
O5 0.04435 0.03024 -0.04833
O6 -0.04144 0.02127 -0.03718
O7 -0.00283 -0.00138 0.00425
O8 -0.00118 0.00133 0.00898
O9 0.00022 0.00070 -0.00705
O10 -0.00206 -0.00088 -0.00627
O11 -0.01555 0.00543 0.00720
O12 0.00299 0.00153 0.01763
O13 0.00251 0.00011 -0.00994
O14 -0.00198 0.00130 0.01600
O15 -0.00061 0.00048 0.00008
O16 0.00255 0.00073 -0.00174
O17 -0.00162 -0.00304 0.00782
O18 0.00257 0.00058 0.00751
Sn1 0.02745 0.01831 0.18239
Sn2 -0.00068 -0.00351 0.00138
Sn3 0.00124 -0.00495 -0.01269
Sn4 -0.00140 0.00243 0.00175
Pb1 0.00136 0.00317 -0.00831
Pb2 -0.00049 0.01297 -0.01480
Pb3 -0.00381 0.00290 -0.01012
Pb4 -0.01147 -0.01041 0.02341
Pb5 0.00069 -0.00348 -0.00788

Sn2 moved by 0.01500 0.00000 0.00000; energy -94918.692311
B1 -0.00030 -0.00080 0.00064
B2 0.00087 -0.00013 0.00334
B3 -0.00852 -0.00053 0.00173
B4 -0.00398 0.00029 -0.00344
B5 0.07570 0.00544 0.01896
B6 -0.00262 -0.00018 0.00114
O1 0.00039 0.00071 0.00090
O2 0.00034 -0.00025 -0.00125
O3 0.00119 -0.00026 -0.00085
O4 0.00287 0.00061 0.00159
O5 0.00254 0.00032 -0.00068
O6 -0.00024 0.00149 -0.00241
O7 0.01743 0.01818 0.01316
O8 0.00037 -0.00165 0.00136
O9 0.02225 0.03172 -0.03788
O10 0.04952 -0.05793 0.02244
O11 0.00114 -0.00015 0.00061
O12 0.00005 -0.00114 -0.00193
O13 -0.01191 -0.00241 -0.00869
O14 0.00010 -0.00123 0.00121
O15 -0.00011 0.00054 -0.00142
O16 0.00046 0.00043 -0.00109
O17 0.00136 0.00030 0.00066
O18 0.00158 -0.00066 0.00302
Sn1 0.00049 -0.00075 0.00129
Sn2 -0.16629 0.00444 -0.00491
Sn3 0.00597 -0.00107 -0.00346
Sn4 -0.00003 -0.00001 0.00146
Pb1 0.00252 0.00158 -0.00095
Pb2 0.01457 -0.00202 -0.00466
Pb3 -0.00159 0.00064 0.00151
Pb4 -0.00687 0.00324 -0.00084
Pb5 0.00077 0.00123 -0.00054

Sn2 moved by -0.01500 0.00000 0.00000; energy -94918.692324
B1 0.00041 -0.00068 0.00047
B2 0.00252 -0.00013 0.00236
B3 0.00692 -0.00041 -0.00603
B4 -0.00128 0.00054 -0.00070
B5 -0.07730 -0.00632 -0.01662
B6 0.00019 0.00117 -0.00054
O1 0.00006 0.00106 0.00150
O2 0.00053 0.00048 -0.00026
O3 0.00174 0.00224 0.00615
O4 -0.00569 -0.00104 0.00071
O5 0.00064 -0.00066 0.00050
O6 -0.00118 0.00000 0.00019
O7 -0.01709 -0.01861 -0.01335
O8 0.00002 -0.00145 -0.00026
O9 -0.02573 -0.03501 0.04177
O10 -0.04323 0.05260 -0.01941
O11 -0.00076 0.00254 -0.00276
O12 -0.00070 -0.00104 -0.00206
O13 0.01116 0.00053 0.00549
O14 0.00043 0.00180 0.00105
O15 -0.00065 0.00028 -0.00098
O16 0.00132 0.00007 -0.00064
O17 0.00012 -0.00265 0.00263
O18 -0.00107 0.00021 -0.00145
Sn1 0.00045 -0.00160 -0.00020
Sn2 0.16325 0.00632 -0.00067
Sn3 -0.00424 -0.00148 -0.00334
Sn4 -0.00223 0.00053 0.00194
Pb1 -0.00043 0.00164 -0.00241
Pb2 -0.01376 0.00075 0.00348
Pb3 -0.00179 0.00026 0.00225
Pb4 0.00651 -0.00216 0.00168
Pb5 0.00088 0.00021 -0.00052

Sn2 moved by 0.00453 0.01430 -0.00001; energy -94918.691824
B1 -0.00062 -0.00067 0.00046
B2 -0.00184 -0.00044 0.00580
B3 -0.01184 0.01470 0.02324
B4 0.00060 0.00014 -0.00755
B5 0.02391 0.00601 -0.01312
B6 -0.00145 0.00558 0.00061
O1 0.00044 0.00122 0.00131
O2 -0.00156 -0.00854 -0.00467
O3 -0.00175 -0.00518 -0.01292
O4 0.00888 -0.00249 -0.00733
O5 0.00186 -0.00596 0.00184
O6 0.00103 -0.00441 -0.00069
O7 0.02128 0.08089 0.05042
O8 -0.00191 -0.00091 0.00463
O9 0.05196 0.06120 -0.05036
O10 -0.04439 0.04784 -0.01942
O11 0.00284 -0.00123 0.00174
O12 0.00042 -0.00135 -0.00302
O13 -0.00847 0.00113 0.01433
O14 -0.00386 -0.01180 -0.00091
O15 0.00079 0.00112 -0.00109
O16 0.00030 0.00300 0.00030
O17 -0.00427 -0.00705 0.00787
O18 0.00606 -0.01210 0.00173
Sn1 0.00102 0.01148 0.00372
Sn2 -0.04873 -0.22727 0.01783
Sn3 0.00213 0.01838 -0.00794
Sn4 -0.00134 -0.00737 -0.00202
Pb1 0.00261 -0.00537 0.00531
Pb2 0.00927 0.03176 0.00345
Pb3 -0.00136 -0.00042 0.00050
Pb4 -0.00195 0.01174 -0.01328
Pb5 -0.00003 0.00635 -0.00076

Sn2 moved by -0.00453 -0.01430 0.00001; energy -94918.691732
B1 0.00073 -0.00081 0.00064
B2 0.00517 0.00018 -0.00003
B3 0.01040 -0.01587 -0.02780
B4 -0.00585 0.00070 0.00342
B5 -0.02610 -0.00641 0.01472
B6 -0.00092 -0.00460 0.00001
O1 0.00000 0.00056 0.00110
O2 0.00243 0.00866 0.00308
O3 0.00470 0.00721 0.01827
O4 -0.01181 0.00203 0.00964
O5 0.00134 0.00562 -0.00201
O6 -0.00243 0.00583 -0.00152
O7 -0.02245 -0.08538 -0.05556
O8 0.00230 -0.00219 -0.00354
O9 -0.05638 -0.06435 0.05517
O10 0.04695 -0.04905 0.02010
O11 -0.00243 0.00360 -0.00387
O12 -0.00106 -0.00082 -0.00097
O13 0.00781 -0.00294 -0.01724
O14 0.00441 0.01251 0.00324
O15 -0.00153 -0.00029 -0.00132
O16 0.00148 -0.00248 -0.00203
O17 0.00571 0.00469 -0.00459
O18 -0.00558 0.01169 -0.00022
Sn1 -0.00011 -0.01376 -0.00262
Sn2 0.05249 0.23744 -0.01651
Sn3 -0.00033 -0.02124 0.00128
Sn4 -0.00094 0.00777 0.00533
Pb1 -0.00055 0.00862 -0.00862
Pb2 -0.00874 -0.03283 -0.00462
Pb3 -0.00201 0.00132 0.00327
Pb4 0.00163 -0.01053 0.01410
Pb5 0.00169 -0.00490 -0.00030

Sn2 moved by 0.00279 0.00268 0.01449; energy -94918.692213
B1 -0.00151 0.00305 0.00930
B2 0.00231 0.00051 0.01017
B3 -0.01586 0.02030 0.03924
B4 -0.00493 0.00088 -0.00005
B5 -0.00251 -0.00697 0.01990
B6 -0.00072 -0.00106 -0.01104
O1 0.00119 -0.00328 -0.00785
O2 0.00353 0.00187 -0.00518
O3 -0.00191 -0.00485 -0.01682
O4 0.01506 -0.00638 -0.00594
O5 0.00092 -0.00122 0.00678
O6 0.00200 0.00073 0.00543
O7 0.01699 0.06501 0.06488
O8 0.00059 -0.00344 -0.00192
O9 -0.03627 -0.02971 0.04301
O10 0.03935 -0.01828 0.03461
O11 -0.00062 0.00490 -0.00827
O12 -0.00255 -0.00183 -0.00774
O13 0.00180 -0.00254 -0.01669
O14 -0.00217 -0.00052 0.00891
O15 0.00165 0.00194 -0.00707
O16 -0.00085 -0.00152 -0.00773
O17 0.00084 -0.00096 0.00068
O18 -0.00045 -0.00069 0.00243
Sn1 0.00103 0.00380 -0.00048
Sn2 -0.03167 -0.01941 -0.17474
Sn3 0.00160 -0.00299 -0.00352
Sn4 -0.00074 0.00346 0.01150
Pb1 0.00390 -0.00162 0.01220
Pb2 0.01072 0.00866 -0.02382
Pb3 -0.00225 -0.00017 0.00778
Pb4 0.00065 -0.01276 0.01482
Pb5 0.00091 0.00507 0.00723

Sn2 moved by -0.00279 -0.00268 -0.01449; energy -94918.692161
B1 0.00164 -0.00454 -0.00823
B2 0.00109 -0.00078 -0.00451
B3 0.01442 -0.02186 -0.04422
B4 -0.00034 -0.00006 -0.00403
B5 0.00067 0.00650 -0.01847
B6 -0.00172 0.00205 0.01161
O1 -0.00075 0.00509 0.01031
O2 -0.00264 -0.00156 0.00370
O3 0.00490 0.00693 0.02229
O4 -0.01816 0.00604 0.00829
O5 0.00222 0.00086 -0.00693
O6 -0.00338 0.00068 -0.00762
O7 -0.01861 -0.07172 -0.07056
O8 -0.00018 0.00034 0.00296
O9 0.03355 0.02744 -0.04142
O10 -0.03694 0.01625 -0.03434
O11 0.00099 -0.00253 0.00614
O12 0.00192 -0.00035 0.00381
O13 -0.00250 0.00071 0.01367
O14 0.00275 0.00116 -0.00661
O15 -0.00241 -0.00112 0.00468
O16 0.00264 0.00202 0.00602
O17 0.00062 -0.00136 0.00255
O18 0.00096 0.00026 -0.00095
Sn1 -0.00008 -0.00606 0.00171
Sn2 0.03409 0.03197 0.18036
Sn3 0.00009 0.00024 -0.00308
Sn4 -0.00153 -0.00292 -0.00812
Pb1 -0.00187 0.00488 -0.01566
Pb2 -0.01007 -0.00971 0.02293
Pb3 -0.00113 0.00108 -0.00403
Pb4 -0.00100 0.01374 -0.01397
Pb5 0.00076 -0.00369 -0.00830

Sn3 moved by 0.01500 0.00000 0.00000; energy -94918.692354
B1 -0.00094 -0.00086 0.00136
B2 0.00134 -0.00018 0.00256
B3 -0.00214 -0.00048 -0.00155
B4 0.07009 0.01256 0.02128
B5 -0.00248 0.00003 -0.00118
B6 -0.00926 -0.00057 0.01191
O1 -0.00017 0.00007 0.00041
O2 0.00041 0.00018 -0.00040
O3 0.00189 0.00196 0.00107
O4 -0.00225 -0.00057 -0.00014
O5 0.00793 0.00208 -0.00084
O6 -0.00227 -0.00052 -0.00479
O7 0.00104 -0.00113 -0.00046
O8 -0.01044 -0.00465 -0.00841
O9 0.00049 0.00172 -0.00009
O10 0.00026 0.00016 0.00236
O11 0.00045 0.00111 -0.00109
O12 -0.00062 -0.00061 -0.00148
O13 -0.00014 -0.00100 -0.00042
O14 0.02138 0.03190 0.01765
O15 0.00105 -0.00108 0.00048
O16 0.00109 0.00032 -0.00071
O17 0.03156 0.02444 -0.04624
O18 0.03722 -0.04770 0.01461
Sn1 0.00191 -0.00132 -0.00009
Sn2 0.00523 0.00154 0.00014
Sn3 -0.16035 -0.01797 0.00359
Sn4 -0.00099 0.00039 0.00086
Pb1 0.00068 0.00014 -0.00085
Pb2 0.01461 -0.00740 -0.00806
Pb3 -0.00018 0.00090 0.00181
Pb4 -0.00030 0.00091 0.00000
Pb5 -0.00607 0.00561 -0.00329

Sn3 moved by -0.01500 0.00000 0.00000; energy -94918.692312
B1 0.00105 -0.00062 -0.00026
B2 0.00206 -0.00008 0.00314
B3 0.00087 -0.00061 -0.00303
B4 -0.07595 -0.01124 -0.02608
B5 0.00037 -0.00022 0.00294
B6 0.00698 0.00151 -0.01171
O1 0.00063 0.00171 0.00199
O2 0.00046 0.00005 -0.00110
O3 0.00105 0.00005 0.00444
O4 -0.00070 0.00015 0.00245
O5 -0.00488 -0.00243 0.00071
O6 0.00093 0.00200 0.00273
O7 -0.00113 0.00078 0.00028
O8 0.01103 0.00155 0.00952
O9 -0.00187 -0.00286 0.00108
O10 0.00137 -0.00134 -0.00203
O11 -0.00007 0.00128 -0.00107
O12 -0.00002 -0.00156 -0.00250
O13 -0.00045 -0.00094 -0.00281
O14 -0.02123 -0.03083 -0.01499
O15 -0.00181 0.00189 -0.00289
O16 0.00069 0.00018 -0.00102
O17 -0.02779 -0.02507 0.04622
O18 -0.04132 0.05109 -0.01539
Sn1 -0.00098 -0.00098 0.00117
Sn2 -0.00498 0.00218 0.00043
Sn3 0.16513 0.00875 -0.00445
Sn4 -0.00127 0.00014 0.00254
Pb1 0.00135 0.00317 -0.00250
Pb2 -0.01403 0.00644 0.00708
Pb3 -0.00321 0.00001 0.00196
Pb4 -0.00003 0.00011 0.00087
Pb5 0.00777 -0.00426 0.00226

Sn3 moved by 0.00453 0.01430 -0.00001; energy -94918.691691
B1 -0.00305 -0.00025 0.00251
B2 0.00160 0.00022 0.00178
B3 -0.00356 0.00669 -0.00064
B4 0.01709 0.00967 -0.01533
B5 0.00077 -0.00145 -0.00528
B6 -0.01119 0.00576 0.03571
O1 -0.00086 -0.00491 -0.00283
O2 0.00042 0.00158 -0.00026
O3 0.00498 -0.00438 0.00334
O4 -0.00152 -0.00831 0.00483
O5 0.01532 0.00396 -0.01131
O6 -0.00620 -0.00246 -0.01759
O7 -0.00134 -0.01155 -0.00244
O8 -0.00589 -0.00313 0.01141
O9 -0.00479 -0.00739 0.00557
O10 0.00681 -0.01219 0.00257
O11 0.00063 0.00098 -0.00049
O12 -0.00022 0.00039 -0.00100
O13 -0.00171 0.00033 0.00266
O14 0.03627 0.10806 0.05781
O15 0.00155 -0.00149 0.00087
O16 0.00137 -0.00075 -0.00220
O17 0.05189 0.04838 -0.04825
O18 -0.04117 0.04550 -0.01691
Sn1 0.00063 -0.00894 0.00535
Sn2 0.00181 0.02165 -0.00508
Sn3 -0.06276 -0.24084 -0.00191
Sn4 -0.00093 -0.00027 -0.00035
Pb1 0.00062 0.01549 0.00527
Pb2 0.00573 0.02838 0.00508
Pb3 -0.00092 -0.00393 -0.00031
Pb4 -0.00115 0.00530 0.00005
Pb5 -0.00021 0.00991 -0.01264

Sn3 moved by -0.00453 -0.01430 0.00001; energy -94918.691759
B1 0.00324 -0.00126 -0.00148
B2 0.00178 -0.00049 0.00394
B3 0.00221 -0.00770 -0.00397
B4 -0.02226 -0.00877 0.01131
B5 -0.00287 0.00126 0.00706
B6 0.00877 -0.00466 -0.03510
O1 0.00130 0.00679 0.00531
O2 0.00045 -0.00135 -0.00125
O3 -0.00205 0.00646 0.00218
O4 -0.00149 0.00787 -0.00253
O5 -0.01211 -0.00424 0.01114
O6 0.00483 0.00389 0.01545
O7 0.00124 0.01111 0.00218
O8 0.00639 -0.00001 -0.01060
O9 0.00342 0.00623 -0.00457
O10 -0.00519 0.01101 -0.00221
O11 -0.00025 0.00140 -0.00167
O12 -0.00043 -0.00257 -0.00299
O13 0.00112 -0.00227 -0.00589
O14 -0.03352 -0.10154 -0.04975
O15 -0.00236 0.00233 -0.00329
O16 0.00042 0.00127 0.00051
O17 -0.04853 -0.05010 0.04886
O18 0.04082 -0.04588 0.01819
Sn1 0.00032 0.00663 -0.00431
Sn2 -0.00165 -0.01766 0.00556
Sn3 0.06094 0.23146 -0.00759
Sn4 -0.00134 0.00080 0.00375
Pb1 0.00147 -0.01231 -0.00876
Pb2 -0.00495 -0.02963 -0.00610
Pb3 -0.00245 0.00493 0.00415
Pb4 0.00082 -0.00429 0.00083
Pb5 0.00188 -0.00872 0.01162

Sn3 moved by 0.00279 0.00268 0.01449; energy -94918.691999
B1 0.00153 0.00088 0.00515
B2 0.00058 0.00083 0.01246
B3 0.00023 -0.00349 -0.01306
B4 -0.00990 -0.01055 0.01463
B5 -0.00236 0.00016 0.00276
B6 -0.00436 0.01699 0.04823
O1 0.00337 0.00420 -0.00053
O2 0.00206 -0.00257 -0.00897
O3 0.00330 0.00402 0.00749
O4 -0.00233 -0.00162 0.00972
O5 0.01737 -0.00084 -0.01416
O6 -0.00823 -0.00268 -0.01784
O7 -0.00366 -0.00097 0.00884
O8 0.00479 -0.00138 -0.01520
O9 -0.00041 -0.00081 -0.00043
O10 -0.00007 -0.00238 0.00038
O11 0.00092 0.00291 -0.00710
O12 -0.00229 -0.00225 -0.00872
O13 -0.00071 -0.00256 -0.00444
O14 0.02552 0.08215 0.06703
O15 -0.00085 0.00428 -0.00744
O16 -0.00020 -0.00053 -0.00561
O17 -0.03787 -0.02883 0.05453
O18 0.03423 -0.01293 0.03587
Sn1 -0.00014 -0.00591 0.01157
Sn2 0.00107 0.00092 -0.00016
Sn3 -0.02986 -0.05011 -0.19709
Sn4 -0.00178 -0.00209 0.00648
Pb1 0.00071 0.00816 -0.00039
Pb2 0.00975 0.01159 -0.01952
Pb3 -0.00179 0.00638 0.01162
Pb4 -0.00015 0.00400 0.00818
Pb5 0.00155 -0.01500 0.01570

Sn3 moved by -0.00279 -0.00268 -0.01449; energy -94918.692124
B1 -0.00144 -0.00235 -0.00400
B2 0.00279 -0.00109 -0.00674
B3 -0.00153 0.00239 0.00845
B4 0.00442 0.01162 -0.01847
B5 0.00028 -0.00035 -0.00106
B6 0.00212 -0.01538 -0.04716
O1 -0.00295 -0.00252 0.00284
O2 -0.00119 0.00278 0.00743
O3 -0.00032 -0.00200 -0.00199
O4 -0.00060 0.00123 -0.00741
O5 -0.01407 0.00047 0.01389
O6 0.00680 0.00408 0.01563
O7 0.00351 0.00059 -0.00903
O8 -0.00427 -0.00179 0.01613
O9 -0.00098 -0.00037 0.00148
O10 0.00168 0.00121 0.00002
O11 -0.00053 -0.00052 0.00493
O12 0.00165 0.00008 0.00473
O13 0.00010 0.00063 0.00126
O14 -0.02286 -0.07528 -0.06043
O15 0.00011 -0.00346 0.00502
O16 0.00198 0.00102 0.00384
O17 0.04152 0.02780 -0.05264
O18 -0.03444 0.01321 -0.03425
Sn1 0.00106 0.00354 -0.01038
Sn2 -0.00078 0.00295 0.00056
Sn3 0.02771 0.03864 0.18722
Sn4 -0.00048 0.00259 -0.00307
Pb1 0.00138 -0.00505 -0.00311
Pb2 -0.00900 -0.01279 0.01820
Pb3 -0.00159 -0.00549 -0.00783
Pb4 -0.00018 -0.00292 -0.00729
Pb5 0.00015 0.01652 -0.01678

Sn4 moved by 0.01500 0.00000 0.00000; energy -94918.692275
B1 0.07930 0.00780 0.02346
B2 0.00036 -0.00016 0.00406
B3 -0.00119 -0.00057 -0.00234
B4 -0.00331 0.00009 -0.00182
B5 -0.00746 0.00005 0.01202
B6 -0.00241 0.00048 -0.00143
O1 -0.01101 -0.00161 -0.00922
O2 0.00142 -0.00108 -0.00073
O3 0.00126 0.00131 0.00320
O4 -0.00107 0.00004 0.00082
O5 0.00238 0.00143 -0.00056
O6 -0.00125 0.00161 0.00104
O7 -0.00002 -0.00013 -0.00017
O8 0.00052 -0.00212 0.00033
O9 0.00576 0.00046 -0.00142
O10 -0.00101 -0.00198 -0.00405
O11 -0.00052 0.00115 -0.00229
O12 -0.00032 -0.00070 -0.00329
O13 0.02012 0.02663 0.01737
O14 0.00035 0.00016 0.00209
O15 0.02582 0.02877 -0.03857
O16 0.04633 -0.05436 0.01129
O17 0.00151 -0.00261 0.00328
O18 0.00051 -0.00001 0.00093
Sn1 0.00452 -0.00178 0.00014
Sn2 0.00123 0.00137 0.00052
Sn3 0.00101 -0.00119 -0.00405
Sn4 -0.16987 -0.00521 -0.00119
Pb1 0.00256 0.00179 -0.00056
Pb2 0.00024 0.00001 -0.00061
Pb3 -0.00197 0.00040 0.00278
Pb4 0.01435 -0.00490 -0.00700
Pb5 -0.00809 0.00485 -0.00404

Sn4 moved by -0.01500 0.00000 0.00000; energy -94918.692325
B1 -0.07861 -0.00993 -0.02154
B2 0.00300 -0.00010 0.00165
B3 -0.00012 -0.00050 -0.00221
B4 -0.00196 0.00075 -0.00230
B5 0.00522 -0.00020 -0.00996
B6 0.00000 0.00050 0.00196
O1 0.01134 0.00342 0.01152
O2 -0.00058 0.00121 -0.00082
O3 0.00169 0.00070 0.00227
O4 -0.00187 -0.00047 0.00146
O5 0.00077 -0.00181 0.00044
O6 -0.00015 -0.00013 -0.00320
O7 -0.00009 -0.00031 -0.00008
O8 -0.00011 -0.00098 0.00075
O9 -0.00705 -0.00165 0.00242
O10 0.00256 0.00080 0.00426
O11 0.00091 0.00121 0.00012
O12 -0.00033 -0.00146 -0.00070
O13 -0.02028 -0.02893 -0.02093
O14 0.00019 0.00051 0.00026
O15 -0.02875 -0.02988 0.03915
O16 -0.04004 0.05089 -0.01111
O17 -0.00003 0.00028 -0.00002
O18 0.00000 -0.00044 0.00058
Sn1 -0.00358 -0.00041 0.00084
Sn2 -0.00098 0.00249 -0.00007
Sn3 0.00072 -0.00152 -0.00258
Sn4 0.16447 0.01273 -0.00052
Pb1 -0.00050 0.00146 -0.00279
Pb2 0.00044 -0.00111 -0.00049
Pb3 -0.00140 0.00047 0.00096
Pb4 -0.01457 0.00580 0.00775
Pb5 0.00970 -0.00340 0.00291

Sn4 moved by 0.00453 0.01430 -0.00001; energy -94918.691758
B1 0.02537 -0.00325 -0.01383
B2 -0.00026 0.00625 0.00456
B3 -0.00092 -0.00044 -0.00394
B4 -0.00462 -0.00065 -0.00085
B5 -0.00909 0.00837 0.02954
B6 0.00115 -0.00056 -0.00598
O1 -0.01086 0.00913 0.01156
O2 -0.00094 -0.01123 -0.00318
O3 0.00130 0.00288 0.00476
O4 -0.00091 -0.00044 0.00204
O5 -0.00313 -0.00682 0.00586
O6 0.00507 -0.01019 0.00186
O7 -0.00016 0.00173 0.00109
O8 -0.00109 -0.00750 -0.00185
O9 0.01095 0.00081 -0.00984
O10 -0.00376 -0.00477 -0.01413
O11 0.00054 -0.00588 0.00131
O12 0.00121 -0.00504 -0.00253
O13 0.03079 0.08932 0.05452
O14 -0.00133 0.00154 0.00592
O15 0.05090 0.05555 -0.04824
O16 -0.03887 0.05059 -0.01602
O17 0.00221 -0.00320 0.00452
O18 0.00077 -0.00037 0.00043
Sn1 0.00119 0.01792 -0.00518
Sn2 0.00020 -0.00572 0.00490
Sn3 0.00103 -0.00188 -0.00577
Sn4 -0.05832 -0.23138 0.00422
Pb1 0.00146 -0.00156 -0.00348
Pb2 -0.00046 0.00422 -0.00134
Pb3 -0.00203 0.01327 0.00848
Pb4 0.00444 0.02883 0.00631
Pb5 -0.00180 0.01047 -0.01573

Sn4 moved by -0.00453 -0.01430 0.00001; energy -94918.691727
B1 -0.02542 0.00162 0.01485
B2 0.00370 -0.00655 0.00123
B3 -0.00038 -0.00063 -0.00064
B4 -0.00069 0.00148 -0.00323
B5 0.00696 -0.00870 -0.02784
B6 -0.00354 0.00155 0.00649
O1 0.01128 -0.00718 -0.00893
O2 0.00181 0.01146 0.00166
O3 0.00165 -0.00086 0.00073
O4 -0.00202 0.00001 0.00027
O5 0.00625 0.00644 -0.00597
O6 -0.00647 0.01167 -0.00404
O7 0.00003 -0.00215 -0.00130
O8 0.00150 0.00433 0.00288
O9 -0.01237 -0.00203 0.01088
O10 0.00534 0.00364 0.01441
O11 -0.00012 0.00828 -0.00350
O12 -0.00187 0.00285 -0.00149
O13 -0.03317 -0.09546 -0.06303
O14 0.00188 -0.00085 -0.00355
O15 -0.05417 -0.05607 0.04906
O16 0.04171 -0.05031 0.01455
O17 -0.00071 0.00085 -0.00123
O18 -0.00026 -0.00007 0.00108
Sn1 -0.00021 -0.02034 0.00625
Sn2 0.00004 0.00960 -0.00443
Sn3 0.00070 -0.00084 -0.00087
Sn4 0.05968 0.23776 0.00098
Pb1 0.00057 0.00472 0.00002
Pb2 0.00114 -0.00532 0.00021
Pb3 -0.00139 -0.01233 -0.00459
Pb4 -0.00488 -0.02767 -0.00552
Pb5 0.00346 -0.00888 0.01463

Sn4 moved by 0.00279 0.00268 0.01449; energy -94918.692171
B1 -0.00443 -0.00893 0.00817
B2 0.00268 -0.00126 -0.00859
B3 -0.00126 0.00200 0.00694
B4 -0.00129 0.00157 0.00455
B5 -0.00656 0.01605 0.04863
B6 -0.00221 0.00055 0.00249
O1 0.00158 -0.00182 -0.01484
O2 -0.00340 -0.00175 0.00782
O3 0.00008 -0.00128 -0.00453
O4 -0.00101 0.00120 -0.00478
O5 0.00152 -0.00064 -0.00062
O6 -0.00160 -0.00049 -0.00122
O7 0.00126 -0.00347 -0.00860
O8 0.00319 0.00357 -0.00310
O9 0.01564 -0.00252 -0.01402
O10 -0.00663 -0.00452 -0.01796
O11 0.00045 0.00037 0.00700
O12 0.00201 -0.00011 0.00391
O13 0.02463 0.07307 0.07022
O14 -0.00029 -0.00143 -0.00165
O15 -0.03409 -0.02783 0.04436
O16 0.03010 -0.00900 0.03196
O17 0.00109 0.00261 -0.00501
O18 -0.00142 -0.00109 -0.00463
Sn1 0.00087 -0.00196 0.00022
Sn2 0.00006 -0.00318 0.01161
Sn3 0.00010 -0.00324 0.00140
Sn4 -0.03219 -0.03883 -0.17759
Pb1 0.00178 0.00803 0.01053
Pb2 0.00045 0.00328 0.00755
Pb3 -0.00156 0.00331 0.00088
Pb4 0.00918 0.01397 -0.01855
Pb5 0.00130 -0.01620 0.01745

Sn4 moved by -0.00279 -0.00268 -0.01449; energy -94918.692089
B1 0.00490 0.00707 -0.00750
B2 0.00069 0.00102 0.01430
B3 -0.00004 -0.00307 -0.01150
B4 -0.00397 -0.00073 -0.00871
B5 0.00428 -0.01681 -0.04738
B6 -0.00021 0.00044 -0.00187
O1 -0.00134 0.00374 0.01735
O2 0.00428 0.00196 -0.00934
O3 0.00287 0.00331 0.01000
O4 -0.00194 -0.00163 0.00707
O5 0.00165 0.00031 0.00042
O6 0.00019 0.00200 -0.00103
O7 -0.00137 0.00304 0.00837
O8 -0.00277 -0.00658 0.00424
O9 -0.01720 0.00139 0.01520
O10 0.00828 0.00343 0.01833
O11 -0.00006 0.00198 -0.00916
O12 -0.00266 -0.00208 -0.00789
O13 -0.02766 -0.08160 -0.07923
O14 0.00086 0.00210 0.00393
O15 0.03173 0.02754 -0.04590
O16 -0.02796 0.00910 -0.03388
O17 0.00038 -0.00495 0.00828
O18 0.00193 0.00065 0.00617
Sn1 0.00003 -0.00041 0.00090
Sn2 0.00020 0.00712 -0.01127
Sn3 0.00163 0.00055 -0.00803
Sn4 0.03389 0.04807 0.18656
Pb1 0.00027 -0.00473 -0.01385
Pb2 0.00024 -0.00446 -0.00865
Pb3 -0.00183 -0.00234 0.00295
Pb4 -0.00958 -0.01289 0.01962
Pb5 0.00031 0.01745 -0.01850

Pb1 moved by 0.01500 0.00000 0.00000; energy -94918.692515
B1 -0.00796 0.00227 0.00776
B2 0.00190 -0.00007 0.00270
B3 0.06394 0.00131 0.01841
B4 -0.00356 0.00108 -0.00204
B5 -0.00163 -0.00013 0.00132
B6 -0.00165 0.00031 0.00067
O1 0.01585 0.01750 0.01923
O2 0.00006 -0.00004 -0.00012
O3 0.05472 -0.05141 0.00712
O4 0.00522 0.02146 -0.02100
O5 0.00219 -0.00124 0.00077
O6 -0.00060 0.00075 -0.00100
O7 -0.00748 -0.00109 -0.01183
O8 -0.00012 -0.00176 0.00053
O9 -0.00002 -0.00020 -0.00011
O10 0.00002 0.00000 0.00003
O11 -0.00050 0.00071 -0.00022
O12 -0.00072 0.00172 -0.00176
O13 -0.00023 -0.00126 -0.00205
O14 0.00027 -0.00020 0.00102
O15 0.00482 0.00020 -0.00100
O16 -0.00026 -0.00181 -0.00497
O17 0.00120 -0.00147 0.00115
O18 0.00108 0.00044 0.00002
Sn1 0.00058 -0.00095 0.00014
Sn2 0.00160 0.00316 0.00273
Sn3 0.00055 -0.00173 -0.00355
Sn4 0.00042 0.00023 0.00219
Pb1 -0.14027 0.01455 -0.00722
Pb2 -0.00655 0.00165 -0.00416
Pb3 0.00630 0.00017 0.00160
Pb4 -0.00051 0.00113 0.00046
Pb5 0.01137 -0.00531 -0.00684

Pb1 moved by -0.01500 0.00000 0.00000; energy -94918.692509
B1 0.00787 -0.00365 -0.00646
B2 0.00155 -0.00020 0.00304
B3 -0.06461 -0.00302 -0.02205
B4 -0.00176 -0.00024 -0.00207
B5 -0.00045 -0.00007 0.00042
B6 -0.00077 0.00068 -0.00012
O1 -0.01500 -0.01601 -0.01708
O2 0.00079 0.00027 -0.00140
O3 -0.04708 0.04993 -0.00065
O4 -0.00899 -0.02299 0.02456
O5 0.00098 0.00090 -0.00094
O6 -0.00080 0.00073 -0.00120
O7 0.00732 0.00062 0.01129
O8 0.00052 -0.00139 0.00052
O9 -0.00138 -0.00099 0.00113
O10 0.00159 -0.00118 0.00033
O11 0.00086 0.00165 -0.00191
O12 0.00007 -0.00380 -0.00224
O13 -0.00037 -0.00067 -0.00115
O14 0.00030 0.00090 0.00132
O15 -0.00549 0.00061 -0.00139
O16 0.00203 0.00226 0.00311
O17 0.00030 -0.00084 0.00210
O18 -0.00056 -0.00085 0.00147
Sn1 0.00037 -0.00137 0.00097
Sn2 -0.00135 0.00079 -0.00223
Sn3 0.00121 -0.00105 -0.00311
Sn4 -0.00265 0.00027 0.00122
Pb1 0.13747 -0.00578 0.00144
Pb2 0.00717 -0.00279 0.00304
Pb3 -0.00968 0.00091 0.00199
Pb4 0.00016 -0.00007 0.00042
Pb5 -0.00959 0.00643 0.00560

Pb1 moved by 0.00453 0.01430 -0.00001; energy -94918.692286
B1 -0.00663 0.01331 0.02069
B2 0.00245 -0.00151 -0.00364
B3 0.02750 -0.00191 -0.01408
B4 0.00048 0.00720 -0.00338
B5 -0.00209 0.00018 0.00178
B6 -0.00273 0.00002 0.00323
O1 0.01999 0.05418 0.04460
O2 -0.00146 0.00165 0.00372
O3 -0.03807 0.03791 -0.00565
O4 0.03014 0.04777 -0.03278
O5 0.00339 -0.00176 0.00115
O6 -0.00087 0.00063 -0.00171
O7 -0.01057 0.00880 0.00972
O8 -0.00194 -0.01167 0.00022
O9 0.00077 0.00068 0.00023
O10 -0.00006 0.00195 0.00054
O11 -0.00139 -0.00336 0.00518
O12 0.00252 -0.00873 0.00188
O13 -0.00042 -0.00181 -0.00303
O14 -0.00210 -0.00728 -0.00263
O15 0.00878 -0.00089 -0.00816
O16 -0.00225 -0.00623 -0.01080
O17 -0.00064 -0.00827 0.00364
O18 0.00293 -0.00653 0.00223
Sn1 0.00064 -0.00237 -0.00090
Sn2 0.00052 -0.00477 -0.00101
Sn3 -0.00070 0.01296 0.00080
Sn4 -0.00050 -0.00294 0.00873
Pb1 -0.02990 -0.16889 -0.00223
Pb2 -0.00275 0.00898 -0.01499
Pb3 0.00163 0.01049 -0.00622
Pb4 -0.00134 0.00497 -0.00024
Pb5 0.00467 0.02722 0.00308

Pb1 moved by -0.00453 -0.01430 0.00001; energy -94918.692208
B1 0.00662 -0.01478 -0.01954
B2 0.00093 0.00123 0.00928
B3 -0.02903 0.00072 0.00935
B4 -0.00568 -0.00638 -0.00072
B5 0.00002 -0.00038 -0.00004
B6 0.00027 0.00096 -0.00260
O1 -0.02049 -0.05436 -0.04547
O2 0.00230 -0.00141 -0.00518
O3 0.04173 -0.03590 0.01126
O4 -0.03510 -0.05023 0.03803
O5 -0.00019 0.00140 -0.00130
O6 -0.00054 0.00084 -0.00052
O7 0.01046 -0.00909 -0.00969
O8 0.00231 0.00861 0.00090
O9 -0.00216 -0.00185 0.00080
O10 0.00168 -0.00309 -0.00017
O11 0.00178 0.00572 -0.00731
O12 -0.00317 0.00654 -0.00582
O13 -0.00019 -0.00013 -0.00017
O14 0.00262 0.00782 0.00487
O15 -0.00951 0.00166 0.00574
O16 0.00403 0.00671 0.00891
O17 0.00215 0.00588 -0.00038
O18 -0.00243 0.00603 -0.00074
Sn1 0.00031 0.00004 0.00200
Sn2 -0.00031 0.00849 0.00133
Sn3 0.00239 -0.01555 -0.00735
Sn4 -0.00175 0.00344 -0.00526
Pb1 0.03456 0.17617 -0.00089
Pb2 0.00342 -0.00995 0.01382
Pb3 -0.00490 -0.00971 0.00992
Pb4 0.00099 -0.00388 0.00111
Pb5 -0.00308 -0.02558 -0.00420

Pb1 moved by 0.00279 0.00268 0.01449; energy -94918.692474
B1 -0.01093 0.02063 0.03951
B2 0.00020 -0.00018 0.00818
B3 -0.00680 -0.00967 -0.00973
B4 -0.00036 -0.00131 -0.01814
B5 -0.00219 0.00186 0.01318
B6 -0.00135 0.00155 0.00944
O1 0.02107 0.04775 0.05919
O2 0.00097 -0.00256 -0.00551
O3 0.01887 0.00017 0.03221
O4 -0.01474 -0.01934 0.03164
O5 0.00320 0.00265 -0.00683
O6 -0.00243 0.00082 -0.00764
O7 -0.00178 -0.00192 -0.01159
O8 -0.00456 -0.00314 0.01246
O9 0.00183 0.00101 -0.00687
O10 -0.00228 -0.00086 -0.00789
O11 -0.00009 0.00176 -0.00395
O12 -0.00073 0.00138 -0.00301
O13 0.00010 -0.00497 -0.01271
O14 0.00217 0.00082 -0.00482
O15 0.01631 -0.00416 -0.01162
O16 -0.00456 -0.00726 -0.01907
O17 -0.00143 -0.00462 0.01094
O18 0.00388 0.00035 0.00842
Sn1 0.00036 -0.00262 0.00711
Sn2 0.00110 0.00773 0.01287
Sn3 0.00133 0.00820 -0.00259
Sn4 0.00027 -0.00244 0.01540
Pb1 -0.02573 -0.02605 -0.13697
Pb2 0.00104 -0.01386 0.01511
Pb3 0.00013 -0.00773 0.00261
Pb4 -0.00063 0.00333 0.01018
Pb5 0.00780 0.01264 -0.01952

Pb1 moved by -0.00279 -0.00268 -0.01449; energy -94918.692476
B1 0.01090 -0.02254 -0.03891
B2 0.00319 -0.00006 -0.00244
B3 0.00580 0.00832 0.00462
B4 -0.00496 0.00216 0.01405
B5 0.00012 -0.00207 -0.01148
B6 -0.00107 -0.00057 -0.00893
O1 -0.02244 -0.05041 -0.06174
O2 -0.00009 0.00278 0.00397
O3 -0.01598 0.00172 -0.02692
O4 0.01108 0.01811 -0.02884
O5 -0.00004 -0.00300 0.00670
O6 0.00104 0.00065 0.00546
O7 0.00145 0.00162 0.01149
O8 0.00499 0.00005 -0.01142
O9 -0.00324 -0.00220 0.00791
O10 0.00389 -0.00031 0.00826
O11 0.00050 0.00065 0.00174
O12 0.00006 -0.00353 -0.00105
O13 -0.00070 0.00306 0.00956
O14 -0.00158 -0.00009 0.00720
O15 -0.01729 0.00508 0.00934
O16 0.00642 0.00781 0.01737
O17 0.00289 0.00230 -0.00767
O18 -0.00335 -0.00085 -0.00689
Sn1 0.00059 0.00032 -0.00603
Sn2 -0.00085 -0.00378 -0.01240
Sn3 0.00040 -0.01076 -0.00395
Sn4 -0.00252 0.00298 -0.01210
Pb1 0.03070 0.03485 0.13869
Pb2 -0.00042 0.01262 -0.01624
Pb3 -0.00358 0.00865 0.00125
Pb4 0.00030 -0.00232 -0.00932
Pb5 -0.00620 -0.01123 0.01872

Pb2 moved by 0.01500 0.00000 0.00000; energy -94918.693052
B1 -0.00070 -0.00008 0.00150
B2 0.00140 0.00003 0.00357
B3 0.03516 -0.00982 -0.01610
B4 -0.01555 0.00176 -0.00840
B5 -0.01783 -0.00086 -0.00518
B6 0.03070 0.00111 -0.01845
O1 0.00014 -0.00018 -0.00041
O2 0.00074 -0.00093 -0.00178
O3 -0.00244 0.00030 0.00793
O4 0.00222 0.00222 0.00969
O5 -0.00702 0.00373 0.00234
O6 -0.00143 -0.00278 0.00610
O7 -0.00948 -0.00028 0.00389
O8 0.00127 -0.00116 0.00503
O9 0.00427 -0.00498 -0.00266
O10 0.00853 -0.00102 -0.00100
O11 0.00034 0.00166 -0.00160
O12 -0.00043 -0.00061 -0.00259
O13 0.00188 -0.00036 0.00133
O14 0.00529 0.00560 0.00419
O15 0.00011 0.00058 -0.00158
O16 0.00083 0.00026 -0.00130
O17 0.00446 -0.00327 -0.00005
O18 0.00489 0.00438 0.00242
Sn1 -0.00639 -0.00061 0.00263
Sn2 0.01431 0.00704 0.00743
Sn3 0.01509 -0.00043 0.00331
Sn4 -0.00123 -0.00056 0.00197
Pb1 -0.00586 0.00053 0.00060
Pb2 -0.06699 -0.00192 -0.00497
Pb3 -0.00191 -0.00073 0.00198
Pb4 0.00283 0.00014 0.00069
Pb5 0.00283 0.00125 -0.00055

Pb2 moved by -0.01500 0.00000 0.00000; energy -94918.693034
B1 0.00081 -0.00140 -0.00039
B2 0.00198 -0.00030 0.00214
B3 -0.03613 0.00894 0.01093
B4 0.01041 -0.00085 0.00444
B5 0.01575 0.00055 0.00676
B6 -0.03330 -0.00044 0.01978
O1 0.00032 0.00197 0.00281
O2 0.00012 0.00114 0.00026
O3 0.00531 0.00174 -0.00238
O4 -0.00572 -0.00228 -0.00800
O5 0.01049 -0.00411 -0.00249
O6 -0.00014 0.00418 -0.00842
O7 0.00994 0.00007 -0.00425
O8 -0.00088 -0.00196 -0.00403
O9 -0.00559 0.00385 0.00373
O10 -0.00719 0.00022 0.00157
O11 0.00005 0.00072 -0.00056
O12 -0.00022 -0.00156 -0.00140
O13 -0.00247 -0.00157 -0.00448
O14 -0.00632 -0.00566 -0.00181
O15 -0.00087 0.00025 -0.00082
O16 0.00096 0.00025 -0.00044
O17 -0.00303 0.00095 0.00334
O18 -0.00418 -0.00505 -0.00102
Sn1 0.00733 -0.00166 -0.00155
Sn2 -0.01402 -0.00291 -0.00682
Sn3 -0.01355 -0.00258 -0.01021
Sn4 -0.00104 0.00106 0.00142
Pb1 0.00786 0.00264 -0.00392
Pb2 0.06917 0.00106 0.00427
Pb3 -0.00147 0.00165 0.00180
Pb4 -0.00317 0.00094 0.00020
Pb5 -0.00116 0.00014 -0.00051

Pb2 moved by 0.00453 0.01430 -0.00001; energy -94918.692912
B1 0.00105 -0.00171 -0.00098
B2 0.00291 -0.00051 0.00104
B3 0.00348 -0.01129 -0.02492
B4 0.00430 0.00312 0.02037
B5 -0.00053 0.00647 0.02659
B6 0.00532 -0.00303 -0.02567
O1 0.00050 0.00292 0.00380
O2 0.00088 0.00195 0.00208
O3 0.00704 0.00512 0.01660
O4 -0.00921 0.00982 0.00265
O5 -0.00906 0.00120 0.00880
O6 0.00406 0.00363 0.01453
O7 0.00222 0.00058 0.00001
O8 0.00119 -0.00249 -0.01147
O9 -0.00629 -0.00604 -0.00785
O10 0.00224 -0.00144 -0.00170
O11 -0.00118 0.00204 -0.00158
O12 -0.00057 -0.00108 -0.00095
O13 0.00181 -0.00304 -0.01468
O14 0.01130 0.00401 0.00229
O15 -0.00172 0.00070 -0.00153
O16 0.00063 0.00043 0.00003
O17 -0.00372 -0.00425 -0.00642
O18 0.00174 0.00038 0.00064
Sn1 0.00093 0.00883 -0.01444
Sn2 0.00318 0.03629 0.00568
Sn3 -0.00148 0.03001 0.00625
Sn4 -0.00063 0.00462 0.00465
Pb1 0.00102 0.01006 -0.01611
Pb2 -0.02124 -0.08242 0.00350
Pb3 -0.00166 0.00416 0.00358
Pb4 0.00079 -0.01048 0.00361
Pb5 0.00072 -0.00855 0.00158

Pb2 moved by -0.00453 -0.01430 0.00001; energy -94918.692924
B1 -0.00094 0.00024 0.00209
B2 0.00048 0.00024 0.00466
B3 -0.00441 0.01011 0.02011
B4 -0.00945 -0.00230 -0.02456
B5 -0.00172 -0.00660 -0.02465
B6 -0.00802 0.00405 0.02642
O1 -0.00004 -0.00114 -0.00141
O2 -0.00001 -0.00173 -0.00359
O3 -0.00416 -0.00309 -0.01107
O4 0.00608 -0.01011 -0.00048
O5 0.01238 -0.00165 -0.00882
O6 -0.00551 -0.00223 -0.01674
O7 -0.00169 -0.00023 -0.00048
O8 -0.00082 -0.00060 0.01253
O9 0.00490 0.00494 0.00884
O10 -0.00082 0.00075 0.00234
O11 0.00157 0.00035 -0.00058
O12 -0.00008 -0.00109 -0.00304
O13 -0.00237 0.00108 0.01144
O14 -0.01207 -0.00435 0.00012
O15 0.00096 0.00012 -0.00088
O16 0.00115 0.00007 -0.00176
O17 0.00519 0.00191 0.00977
O18 -0.00104 -0.00140 0.00037
Sn1 0.00005 -0.01110 0.01556
Sn2 -0.00273 -0.03213 -0.00518
Sn3 0.00308 -0.03282 -0.01294
Sn4 -0.00163 -0.00409 -0.00124
Pb1 0.00095 -0.00689 0.01273
Pb2 0.02265 0.08147 -0.00440
Pb3 -0.00173 -0.00326 0.00019
Pb4 -0.00112 0.01147 -0.00274
Pb5 0.00095 0.00999 -0.00262

Pb2 moved by 0.00279 0.00268 0.01449; energy -94918.692848
B1 -0.00089 0.00368 0.01106
B2 0.00089 0.00126 0.01472
B3 0.02741 -0.01272 -0.01185
B4 0.00262 0.00966 0.02108
B5 -0.00272 0.01253 0.02357
B6 0.01036 -0.00688 -0.02343
O1 0.00174 -0.00180 -0.00899
O2 0.00332 -0.00048 -0.01018
O3 -0.00400 0.00397 -0.00285
O4 0.00543 -0.00009 0.02510
O5 -0.00190 0.00434 0.00655
O6 0.00042 0.00652 -0.00282
O7 -0.01189 0.00738 0.02498
O8 0.00062 -0.00511 -0.01060
O9 -0.00860 -0.01096 -0.00067
O10 0.00665 -0.00853 0.00808
O11 0.00066 0.00489 -0.01028
O12 -0.00322 -0.00200 -0.01053
O13 0.00006 -0.00470 -0.01308
O14 0.00374 0.01085 0.02735
O15 0.00165 0.00324 -0.00896
O16 -0.00093 -0.00239 -0.00949
O17 -0.00709 -0.00813 -0.00158
O18 0.00426 -0.00266 0.01493
Sn1 -0.00072 -0.01233 0.01477
Sn2 -0.00140 0.01431 -0.02159
Sn3 -0.00504 0.01266 -0.01944
Sn4 -0.00111 0.00022 0.01054
Pb1 -0.00332 -0.01036 0.01473
Pb2 -0.01665 -0.01102 -0.09128
Pb3 -0.00197 0.00169 0.01128
Pb4 0.00034 0.00100 0.01600
Pb5 0.00129 0.00197 0.01285

Pb2 moved by -0.00279 -0.00268 -0.01449; energy -94918.692857
B1 0.00099 -0.00516 -0.00995
B2 0.00251 -0.00152 -0.00901
B3 -0.02897 0.01184 0.00750
B4 -0.00778 -0.00911 -0.02539
B5 0.00038 -0.01237 -0.02166
B6 -0.01263 0.00780 0.02351
O1 -0.00129 0.00356 0.01137
O2 -0.00244 0.00075 0.00866
O3 0.00687 -0.00205 0.00827
O4 -0.00943 0.00068 -0.02456
O5 0.00516 -0.00489 -0.00626
O6 -0.00176 -0.00497 0.00079
O7 0.01192 -0.00771 -0.02524
O8 -0.00024 0.00204 0.01164
O9 0.00715 0.00969 0.00183
O10 -0.00514 0.00775 -0.00728
O11 -0.00029 -0.00249 0.00810
O12 0.00256 -0.00017 0.00654
O13 -0.00063 0.00274 0.00991
O14 -0.00322 -0.01032 -0.02484
O15 -0.00241 -0.00243 0.00657
O16 0.00272 0.00288 0.00775
O17 0.00866 0.00593 0.00484
O18 -0.00349 0.00139 -0.01430
Sn1 0.00166 0.00989 -0.01363
Sn2 0.00170 -0.01044 0.02175
Sn3 0.00675 -0.01533 0.01307
Sn4 -0.00115 0.00032 -0.00714
Pb1 0.00539 0.01373 -0.01814
Pb2 0.01815 0.00927 0.09179
Pb3 -0.00141 -0.00080 -0.00750
Pb4 -0.00065 0.00004 -0.01506
Pb5 0.00037 -0.00055 -0.01395

Pb3 moved by 0.01500 0.00000 0.00000; energy -94918.692587
B1 -0.00009 -0.00055 -0.00044
B2 0.05832 0.00067 0.01985
B3 -0.00058 -0.00036 -0.00228
B4 -0.00929 -0.00221 0.00356
B5 -0.00143 -0.00021 0.00086
B6 -0.00171 0.00033 0.00008
O1 0.00017 0.00089 0.00072
O2 -0.00487 0.00045 -0.01134
O3 0.00020 0.00397 0.00344
O4 -0.00203 -0.00035 0.00150
O5 0.00200 0.00000 -0.00040
O6 -0.00123 0.00116 -0.00087
O7 -0.00014 -0.00023 0.00062
O8 0.00959 0.00850 0.00285
O9 -0.00015 -0.00165 0.00170
O10 0.00105 -0.00057 0.00056
O11 0.00611 0.01973 -0.03087
O12 0.04830 -0.03329 0.00746
O13 -0.00030 -0.00085 -0.00142
O14 0.00036 0.00033 0.00139
O15 -0.00063 -0.00033 -0.00209
O16 0.00163 0.00058 -0.00143
O17 0.00390 0.00093 0.00258
O18 -0.00023 -0.00057 -0.00131
Sn1 0.00204 -0.00005 0.00220
Sn2 0.00022 0.00225 -0.00045
Sn3 0.00236 -0.00102 -0.00377
Sn4 -0.00142 0.00005 0.00195
Pb1 0.00901 0.00243 -0.00139
Pb2 0.00013 -0.00047 -0.00083
Pb3 -0.12611 0.00335 0.01433
Pb4 -0.00624 0.00295 -0.00258
Pb5 0.01108 -0.00584 -0.00420

Pb3 moved by -0.01500 0.00000 0.00000; energy -94918.692605
B1 0.00022 -0.00097 0.00156
B2 -0.05580 -0.00041 -0.01529
B3 -0.00075 -0.00070 -0.00229
B4 0.00423 0.00301 -0.00801
B5 -0.00064 0.00000 0.00087
B6 -0.00071 0.00065 0.00047
O1 0.00030 0.00091 0.00169
O2 0.00586 -0.00021 0.01021
O3 0.00275 -0.00204 0.00201
O4 -0.00088 -0.00007 0.00077
O5 0.00116 -0.00034 0.00026
O6 -0.00016 0.00032 -0.00131
O7 0.00003 -0.00020 -0.00087
O8 -0.00944 -0.01159 -0.00177
O9 -0.00125 0.00047 -0.00067
O10 0.00056 -0.00060 -0.00020
O11 -0.00512 -0.01658 0.02737
O12 -0.05523 0.03362 -0.01305
O13 -0.00032 -0.00110 -0.00177
O14 0.00020 0.00034 0.00094
O15 -0.00013 0.00114 -0.00031
O16 0.00015 -0.00010 -0.00029
O17 -0.00257 -0.00328 0.00068
O18 0.00077 0.00013 0.00297
Sn1 -0.00112 -0.00233 -0.00116
Sn2 0.00001 0.00163 0.00087
Sn3 -0.00067 -0.00167 -0.00287
Sn4 -0.00085 0.00054 0.00147
Pb1 -0.00697 0.00062 -0.00182
Pb2 0.00057 -0.00069 -0.00029
Pb3 0.12936 -0.00622 -0.00699
Pb4 0.00599 -0.00192 0.00347
Pb5 -0.00955 0.00761 0.00334

Pb3 moved by 0.00453 0.01430 -0.00001; energy -94918.692347
B1 -0.00060 0.00594 0.00312
B2 0.02898 0.00106 0.00036
B3 0.00061 -0.00160 -0.00570
B4 -0.01507 0.00563 0.02808
B5 -0.00289 -0.00022 0.00485
B6 -0.00220 0.00073 0.00170
O1 -0.00070 -0.00924 0.00104
O2 -0.00704 0.00292 0.00532
O3 0.00395 -0.00701 0.00346
O4 -0.00357 -0.00438 0.00511
O5 0.00304 0.00109 -0.00113
O6 -0.00165 0.00286 -0.00125
O7 -0.00113 0.00059 0.00211
O8 0.01303 0.06687 0.02722
O9 0.00111 -0.00165 0.00088
O10 0.00067 -0.00094 -0.00136
O11 0.02485 0.04298 -0.04870
O12 -0.02515 0.02311 -0.01347
O13 -0.00214 -0.00816 -0.00640
O14 0.00044 -0.00014 -0.00058
O15 -0.00019 -0.00714 0.00167
O16 0.00405 -0.00670 0.00079
O17 0.01256 0.00168 -0.00703
O18 -0.00376 -0.00344 -0.01473
Sn1 0.00118 -0.00726 -0.00015
Sn2 0.00032 0.00111 -0.00047
Sn3 0.00175 -0.00582 0.00315
Sn4 -0.00125 0.01295 0.00217
Pb1 0.00302 0.01217 -0.01147
Pb2 -0.00086 0.00352 0.00006
Pb3 -0.03684 -0.15793 0.03209
Pb4 -0.00230 0.00867 -0.01103
Pb5 0.00780 0.02773 0.00027

Pb3 moved by -0.00453 -0.01430 0.00001; energy -94918.692377
B1 0.00065 -0.00740 -0.00206
B2 -0.02557 -0.00133 0.00553
B3 -0.00191 0.00055 0.00119
B4 0.00976 -0.00468 -0.03215
B5 0.00087 0.00002 -0.00320
B6 -0.00023 0.00025 -0.00114
O1 0.00117 0.01100 0.00134
O2 0.00797 -0.00281 -0.00712
O3 -0.00098 0.00902 0.00199
O4 0.00062 0.00396 -0.00284
O5 0.00012 -0.00145 0.00097
O6 0.00024 -0.00141 -0.00096
O7 0.00103 -0.00104 -0.00238
O8 -0.01193 -0.06587 -0.02295
O9 -0.00256 0.00048 0.00014
O10 0.00095 -0.00023 0.00175
O11 -0.02319 -0.03953 0.04391
O12 0.02470 -0.02550 0.00951
O13 0.00157 0.00636 0.00330
O14 0.00012 0.00081 0.00290
O15 -0.00060 0.00797 -0.00405
O16 -0.00226 0.00727 -0.00248
O17 -0.01104 -0.00395 0.01027
O18 0.00429 0.00294 0.01627
Sn1 -0.00023 0.00511 0.00135
Sn2 -0.00010 0.00277 0.00090
Sn3 -0.00001 0.00311 -0.00981
Sn4 -0.00100 -0.01253 0.00118
Pb1 -0.00108 -0.00880 0.00819
Pb2 0.00155 -0.00468 -0.00116
Pb3 0.03112 0.15381 -0.02912
Pb4 0.00200 -0.00783 0.01198
Pb5 -0.00602 -0.02643 -0.00126

Pb3 moved by 0.00279 0.00268 0.01449; energy -94918.692587
B1 0.00178 -0.00463 -0.01161
B2 -0.01152 -0.00502 0.00219
B3 -0.00277 0.00084 0.00199
B4 -0.01028 0.01327 0.03624
B5 -0.00130 0.00120 0.00956
B6 -0.00185 0.00165 0.01117
O1 -0.00336 0.00004 0.01163
O2 0.00214 -0.00287 -0.01315
O3 -0.00007 0.00118 0.00186
O4 -0.00098 0.00044 -0.00220
O5 0.00398 0.00138 -0.00672
O6 -0.00334 0.00067 -0.00844
O7 0.00083 -0.00290 -0.00475
O8 0.00572 0.03912 0.02738
O9 0.00044 0.00199 -0.00602
O10 -0.00090 -0.00060 -0.00577
O11 -0.02063 -0.02776 0.05196
O12 0.03006 -0.01005 0.03160
O13 0.00145 -0.00158 -0.00748
O14 0.00063 -0.00264 -0.00839
O15 -0.00187 -0.00244 0.00784
O16 0.00408 0.00156 0.00651
O17 0.01487 -0.00246 -0.00832
O18 -0.00535 -0.00286 -0.01544
Sn1 0.00111 0.00368 0.01152
Sn2 -0.00019 0.00053 0.00622
Sn3 0.00115 -0.00440 0.00804
Sn4 -0.00032 0.00892 -0.00058
Pb1 0.00230 -0.00443 -0.00134
Pb2 0.00018 0.00193 0.00860
Pb3 -0.01508 -0.00307 -0.13185
Pb4 0.00151 -0.01268 0.01572
Pb5 0.00760 0.01200 -0.01796

Pb3 moved by -0.00279 -0.00268 -0.01449; energy -94918.692548
B1 -0.00165 0.00317 0.01274
B2 0.01468 0.00493 0.00391
B3 0.00145 -0.00192 -0.00660
B4 0.00505 -0.01194 -0.03996
B5 -0.00078 -0.00140 -0.00778
B6 -0.00058 -0.00066 -0.01059
O1 0.00380 0.00170 -0.00919
O2 -0.00110 0.00301 0.01158
O3 0.00303 0.00083 0.00367
O4 -0.00198 -0.00090 0.00452
O5 -0.00080 -0.00172 0.00655
O6 0.00194 0.00081 0.00623
O7 -0.00095 0.00248 0.00454
O8 -0.00489 -0.03925 -0.02455
O9 -0.00184 -0.00318 0.00704
O10 0.00250 -0.00057 0.00611
O11 0.02250 0.03178 -0.05583
O12 -0.03125 0.00825 -0.03540
O13 -0.00207 -0.00040 0.00424
O14 -0.00007 0.00329 0.01068
O15 0.00114 0.00326 -0.01026
O16 -0.00232 -0.00102 -0.00825
O17 -0.01325 0.00008 0.01150
O18 0.00583 0.00236 0.01691
Sn1 -0.00018 -0.00605 -0.01044
Sn2 0.00042 0.00334 -0.00578
Sn3 0.00057 0.00166 -0.01458
Sn4 -0.00195 -0.00848 0.00393
Pb1 -0.00017 0.00766 -0.00215
Pb2 0.00051 -0.00303 -0.00969
Pb3 0.01008 -0.00136 0.13506
Pb4 -0.00178 0.01383 -0.01487
Pb5 -0.00587 -0.01057 0.01670

Pb4 moved by 0.01500 0.00000 0.00000; energy -94918.693070
B1 -0.01329 -0.00142 -0.00705
B2 0.03574 -0.00752 -0.01165
B3 -0.00103 -0.00024 -0.00166
B4 -0.00312 0.00047 -0.00112
B5 0.02924 -0.00124 -0.01760
B6 -0.01621 -0.00060 -0.00554
O1 0.00121 0.00314 0.00669
O2 -0.00559 0.00141 0.00078
O3 0.00128 0.00153 0.00234
O4 -0.00128 0.00006 0.00087
O5 0.00638 -0.00303 -0.00287
O6 0.00445 0.00151 -0.00234
O7 0.00022 -0.00139 -0.00114
O8 0.00009 -0.00281 -0.00076
O9 -0.00703 0.00303 0.00350
O10 -0.00019 -0.00347 0.00714
O11 0.00269 0.00072 0.00891
O12 -0.00446 -0.00166 0.00312
O13 0.00057 0.00364 0.00154
O14 0.00211 0.00089 0.00413
O15 0.00315 -0.00236 -0.00324
O16 0.00713 0.00320 -0.00171
O17 0.00126 -0.00094 0.00126
O18 0.00018 0.00002 0.00039
Sn1 0.01401 0.00379 0.00863
Sn2 -0.00657 0.00217 0.00231
Sn3 0.00073 -0.00233 -0.00309
Sn4 0.01341 0.00070 0.00870
Pb1 0.00069 0.00050 -0.00191
Pb2 0.00334 -0.00053 -0.00065
Pb3 -0.00778 0.00017 0.00479
Pb4 -0.06436 0.00148 -0.00178
Pb5 0.00304 0.00110 -0.00102

Pb4 moved by -0.01500 0.00000 0.00000; energy -94918.693078
B1 0.01328 -0.00015 0.00801
B2 -0.03274 0.00703 0.01794
B3 -0.00027 -0.00083 -0.00291
B4 -0.00216 0.00036 -0.00301
B5 -0.03115 0.00131 0.01865
B6 0.01377 0.00168 0.00621
O1 -0.00074 -0.00132 -0.00420
O2 0.00562 -0.00161 -0.00206
O3 0.00166 0.00049 0.00314
O4 -0.00165 -0.00050 0.00143
O5 -0.00327 0.00264 0.00269
O6 -0.00563 -0.00028 -0.00001
O7 -0.00034 0.00097 0.00092
O8 0.00031 -0.00030 0.00183
O9 0.00535 -0.00414 -0.00253
O10 0.00191 0.00235 -0.00668
O11 -0.00186 0.00129 -0.01055
O12 0.00392 -0.00053 -0.00718
O13 -0.00003 -0.00502 -0.00479
O14 -0.00156 -0.00021 -0.00183
O15 -0.00384 0.00317 0.00081
O16 -0.00556 -0.00244 0.00012
O17 0.00021 -0.00140 0.00201
O18 0.00033 -0.00046 0.00114
Sn1 -0.01312 -0.00638 -0.00772
Sn2 0.00680 0.00168 -0.00186
Sn3 0.00100 -0.00036 -0.00353
Sn4 -0.01551 0.00007 -0.00505
Pb1 0.00135 0.00273 -0.00149
Pb2 -0.00265 -0.00063 -0.00049
Pb3 0.00444 0.00079 -0.00107
Pb4 0.06350 -0.00031 0.00212
Pb5 -0.00137 0.00032 -0.00005

Pb4 moved by 0.00453 0.01430 -0.00001; energy -94918.692922
B1 0.00457 0.00758 0.02130
B2 0.00362 -0.00585 -0.02137
B3 0.00056 -0.00150 -0.00403
B4 -0.00187 0.00035 -0.00382
B5 0.00472 -0.00546 -0.02520
B6 0.00005 0.00544 0.02444
O1 0.00221 -0.00473 -0.01140
O2 0.00561 0.00118 -0.00325
O3 0.00131 0.00086 0.00352
O4 -0.00302 0.00036 0.00086
O5 -0.00347 -0.00602 -0.00882
O6 0.00055 -0.00038 -0.00418
O7 0.00031 0.00144 0.00264
O8 0.00049 0.00101 0.00302
O9 -0.00997 0.00133 0.00994
O10 0.00584 0.00235 0.01555
O11 -0.00898 0.01047 -0.00042
O12 0.00592 0.00035 0.01361
O13 0.00857 0.00185 -0.00050
O14 0.00182 -0.00068 -0.01064
O15 -0.00526 -0.00215 -0.00984
O16 0.00027 0.00407 0.00146
O17 -0.00054 -0.00092 0.00130
O18 0.00021 -0.00038 0.00191
Sn1 0.00323 0.03351 0.00783
Sn2 0.00064 0.01232 -0.01464
Sn3 0.00120 0.00302 -0.00078
Sn4 -0.00179 0.03028 0.01254
Pb1 0.00150 0.00554 0.00014
Pb2 0.00087 -0.01139 0.00197
Pb3 -0.00118 0.00789 -0.01215
Pb4 -0.01865 -0.08292 0.00595
Pb5 0.00067 -0.00883 0.00305

Pb4 moved by -0.00453 -0.01430 0.00001; energy -94918.692909
B1 -0.00460 -0.00901 -0.02012
B2 -0.00056 0.00561 0.02727
B3 -0.00186 0.00043 -0.00053
B4 -0.00341 0.00049 -0.00030
B5 -0.00652 0.00521 0.02666
B6 -0.00231 -0.00449 -0.02406
O1 -0.00173 0.00650 0.01382
O2 -0.00571 -0.00190 0.00209
O3 0.00164 0.00116 0.00196
O4 0.00008 -0.00079 0.00144
O5 0.00663 0.00561 0.00873
O6 -0.00179 0.00143 0.00174
O7 -0.00043 -0.00186 -0.00288
O8 -0.00008 -0.00411 -0.00193
O9 0.00842 -0.00241 -0.00898
O10 -0.00419 -0.00345 -0.01514
O11 0.00960 -0.00824 -0.00150
O12 -0.00651 -0.00252 -0.01764
O13 -0.00811 -0.00284 -0.00280
O14 -0.00130 0.00136 0.01300
O15 0.00450 0.00298 0.00734
O16 0.00126 -0.00298 -0.00267
O17 0.00201 -0.00140 0.00196
O18 0.00030 -0.00006 -0.00039
Sn1 -0.00249 -0.03606 -0.00681
Sn2 -0.00046 -0.00847 0.01505
Sn3 0.00053 -0.00573 -0.00586
Sn4 -0.00032 -0.02964 -0.00905
Pb1 0.00055 -0.00228 -0.00351
Pb2 -0.00019 0.01030 -0.00307
Pb3 -0.00213 -0.00694 0.01592
Pb4 0.01819 0.08391 -0.00565
Pb5 0.00101 0.01019 -0.00411

Pb4 moved by 0.00279 0.00268 0.01449; energy -94918.692853
B1 0.00273 0.01105 0.02173
B2 0.02904 -0.01026 -0.00748
B3 -0.00085 0.00242 0.00858
B4 -0.00298 0.00187 0.01053
B5 0.01243 -0.00874 -0.01966
B6 -0.00040 0.01148 0.02224
O1 0.00151 -0.00479 -0.01108
O2 -0.00983 0.00661 0.02385
O3 -0.00058 -0.00120 -0.00540
O4 -0.00102 0.00305 -0.00732
O5 -0.00634 -0.01012 -0.00159
O6 0.00463 -0.00752 0.00497
O7 0.00226 -0.00172 -0.00963
O8 0.00229 -0.00274 -0.00976
O9 -0.00303 0.00414 0.00593
O10 0.00039 0.00486 -0.00229
O11 0.00624 -0.00406 0.02487
O12 -0.00617 0.00176 -0.00628
O13 0.00229 0.01104 0.02348
O14 -0.00021 -0.00302 -0.00933
O15 -0.00867 -0.00748 -0.00510
O16 0.00071 0.00232 0.01817
O17 0.00328 0.00205 -0.00659
O18 -0.00236 -0.00189 -0.00817
Sn1 -0.00158 0.01079 -0.02001
Sn2 -0.00185 -0.00949 0.01479
Sn3 0.00049 -0.00093 0.00505
Sn4 -0.00652 0.01415 -0.01476
Pb1 0.00109 0.00154 0.00849
Pb2 0.00106 0.00056 0.01477
Pb3 -0.00531 -0.00899 0.01750
Pb4 -0.01402 -0.00834 -0.09321
Pb5 0.00127 0.00161 0.01272

Pb4 moved by -0.00279 -0.00268 -0.01449; energy -94918.692846
B1 -0.00278 -0.01229 -0.02048
B2 -0.02544 0.00984 0.01295
B3 -0.00047 -0.00350 -0.01316
B4 -0.00230 -0.00103 -0.01466
B5 -0.01469 0.00863 0.02185
B6 -0.00183 -0.01081 -0.02187
O1 -0.00102 0.00657 0.01356
O2 0.01064 -0.00648 -0.02538
O3 0.00353 0.00321 0.01088
O4 -0.00191 -0.00350 0.00964
O5 0.00957 0.00988 0.00135
O6 -0.00595 0.00867 -0.00756
O7 -0.00238 0.00126 0.00941
O8 -0.00188 -0.00033 0.01083
O9 0.00151 -0.00512 -0.00537
O10 0.00118 -0.00611 0.00252
O11 -0.00500 0.00531 -0.02547
O12 0.00562 -0.00386 0.00241
O13 -0.00286 -0.01286 -0.02687
O14 0.00074 0.00372 0.01164
O15 0.00782 0.00816 0.00270
O16 0.00065 -0.00082 -0.01890
O17 -0.00182 -0.00437 0.00985
O18 0.00287 0.00146 0.00970
Sn1 0.00247 -0.01307 0.02139
Sn2 0.00209 0.01352 -0.01443
Sn3 0.00124 -0.00180 -0.01169
Sn4 0.00429 -0.01364 0.01790
Pb1 0.00096 0.00173 -0.01189
Pb2 -0.00040 -0.00170 -0.01596
Pb3 0.00193 0.00977 -0.01369
Pb4 0.01323 0.00978 0.09254
Pb5 0.00042 -0.00022 -0.01375

Pb5 moved by 0.01500 0.00000 0.00000; energy -94918.693092
B1 0.03642 -0.00697 -0.01347
B2 -0.00592 0.00223 -0.00108
B3 -0.01118 0.00113 -0.00880
B4 0.03016 -0.00353 -0.01487
B5 -0.00138 0.00010 0.00192
B6 -0.00153 0.00058 0.00121
O1 -0.00766 0.00230 0.00577
O2 0.00083 0.00016 0.00113
O3 0.01092 -0.00535 -0.00071
O4 0.00171 -0.00347 -0.00120
O5 0.00204 0.00025 -0.00069
O6 -0.00098 0.00107 -0.00145
O7 0.00043 0.00066 0.00294
O8 0.00529 0.00421 0.00200
O9 -0.00027 -0.00022 -0.00003
O10 0.00052 -0.00031 -0.00030
O11 0.00202 -0.00134 -0.00300
O12 0.00222 0.00107 0.00022
O13 -0.00015 -0.00188 -0.00328
O14 0.00031 -0.00060 -0.00017
O15 -0.00045 0.00318 0.00276
O16 -0.00195 -0.00230 0.00644
O17 -0.00622 0.00197 0.00442
O18 -0.00208 -0.00286 0.00736
Sn1 0.00053 -0.00195 0.00084
Sn2 0.00006 0.00105 0.00045
Sn3 -0.00602 -0.00024 -0.00148
Sn4 -0.01005 0.00029 0.00393
Pb1 0.01156 0.00246 0.00350
Pb2 0.00234 -0.00130 -0.00032
Pb3 0.00857 0.00428 0.00602
Pb4 0.00203 -0.00036 0.00060
Pb5 -0.06213 0.00569 -0.00065

Pb5 moved by -0.01500 0.00000 0.00000; energy -94918.693060
B1 -0.03607 0.00578 0.01396
B2 0.00943 -0.00244 0.00693
B3 0.00972 -0.00225 0.00403
B4 -0.03580 0.00409 0.01160
B5 -0.00069 -0.00030 -0.00020
B6 -0.00090 0.00041 -0.00065
O1 0.00867 -0.00026 -0.00341
O2 0.00003 0.00006 -0.00271
O3 -0.00800 0.00766 0.00635
O4 -0.00455 0.00301 0.00350
O5 0.00113 -0.00059 0.00054
O6 -0.00043 0.00041 -0.00074
O7 -0.00054 -0.00107 -0.00305
O8 -0.00668 -0.00798 -0.00066
O9 -0.00113 -0.00097 0.00107
O10 0.00110 -0.00087 0.00066
O11 -0.00173 0.00373 0.00087
O12 -0.00277 -0.00332 -0.00421
O13 -0.00045 -0.00004 0.00010
O14 0.00024 0.00126 0.00248
O15 -0.00074 -0.00206 -0.00556
O16 0.00377 0.00281 -0.00809
O17 0.00808 -0.00442 -0.00103
O18 0.00254 0.00239 -0.00606
Sn1 0.00041 -0.00036 0.00027
Sn2 0.00017 0.00281 -0.00005
Sn3 0.00781 -0.00243 -0.00518
Sn4 0.00774 0.00016 -0.00046
Pb1 -0.00940 0.00095 -0.00670
Pb2 -0.00165 0.00020 -0.00078
Pb3 -0.01206 -0.00370 -0.00248
Pb4 -0.00237 0.00140 0.00025
Pb5 0.06515 -0.00408 -0.00059

Pb5 moved by 0.00453 0.01430 -0.00001; energy -94918.692917
B1 0.00381 -0.01250 -0.02191
B2 0.00926 0.00205 0.03029
B3 0.00754 0.00407 0.02448
B4 -0.00346 -0.00854 -0.02693
B5 -0.00016 -0.00051 -0.00116
B6 -0.00052 0.00034 -0.00152
O1 0.00245 0.00430 0.00262
O2 0.00333 -0.00203 -0.01524
O3 -0.00059 0.01014 0.00418
O4 -0.00948 -0.00011 -0.00796
O5 0.00030 -0.00018 -0.00027
O6 -0.00100 0.00072 -0.00063
O7 0.00236 -0.00564 -0.01570
O8 0.00836 0.00512 0.00100
O9 -0.00201 -0.00067 0.00035
O10 0.00032 -0.00056 0.00072
O11 -0.00695 0.00076 -0.00944
O12 0.00138 -0.00110 -0.00772
O13 0.00046 0.00133 0.00193
O14 0.00084 0.00243 0.00447
O15 -0.00910 0.00692 0.00506
O16 0.00675 0.00638 0.01292
O17 -0.00801 0.00026 0.01087
O18 0.00638 0.00499 0.01634
Sn1 0.00091 0.00396 0.00369
Sn2 0.00058 0.00716 0.00350
Sn3 0.00350 0.00682 -0.02067
Sn4 0.00008 0.00868 -0.01656
Pb1 -0.00135 0.03012 0.00759
Pb2 0.00149 -0.01026 0.00239
Pb3 -0.00503 0.03072 0.01016
Pb4 0.00087 -0.00934 0.00309
Pb5 -0.01331 -0.08583 0.00003

Pb5 moved by -0.00453 -0.01430 0.00001; energy -94918.692890
B1 -0.00333 0.01084 0.02263
B2 -0.00592 -0.00236 -0.02486
B3 -0.00893 -0.00504 -0.02890
B4 -0.00206 0.00938 0.02283
B5 -0.00191 0.00031 0.00288
B6 -0.00190 0.00064 0.00207
O1 -0.00142 -0.00168 -0.00034
O2 -0.00248 0.00230 0.01385
O3 0.00313 -0.00702 0.00206
O4 0.00653 -0.00027 0.01015
O5 0.00286 -0.00016 0.00011
O6 -0.00039 0.00077 -0.00155
O7 -0.00246 0.00516 0.01544
O8 -0.00902 -0.00907 0.00030
O9 0.00060 -0.00054 0.00070
O10 0.00129 -0.00061 -0.00035
O11 0.00740 0.00159 0.00739
O12 -0.00193 -0.00181 0.00339
O13 -0.00107 -0.00325 -0.00513
O14 -0.00028 -0.00176 -0.00212
O15 0.00811 -0.00588 -0.00760
O16 -0.00493 -0.00578 -0.01460
O17 0.00962 -0.00280 -0.00736
O18 -0.00587 -0.00544 -0.01483
Sn1 0.00003 -0.00631 -0.00262
Sn2 -0.00035 -0.00326 -0.00308
Sn3 -0.00172 -0.00948 0.01401
Sn4 -0.00241 -0.00823 0.01995
Pb1 0.00352 -0.02669 -0.01080
Pb2 -0.00079 0.00907 -0.00350
Pb3 0.00157 -0.02991 -0.00639
Pb4 -0.00121 0.01045 -0.00223
Pb5 0.01573 0.08681 -0.00152

Pb5 moved by 0.00279 0.00268 0.01449; energy -94918.692892
B1 0.02286 -0.01339 -0.01548
B2 0.00398 0.00859 0.02110
B3 0.00123 0.01075 0.02114
B4 0.01843 -0.00645 -0.01847
B5 -0.00215 0.00207 0.01321
B6 -0.00196 0.00191 0.01200
O1 -0.00707 0.00998 0.02471
O2 0.00150 -0.00361 -0.01019
O3 -0.00018 0.00896 0.01863
O4 -0.01000 -0.00669 -0.00466
O5 0.00430 0.00238 -0.00780
O6 -0.00296 0.00041 -0.00893
O7 0.00234 -0.00600 -0.01253
O8 -0.00600 0.00467 0.02583
O9 0.00190 0.00142 -0.00719
O10 -0.00158 -0.00126 -0.00765
O11 -0.00672 -0.00526 -0.00369
O12 0.00359 -0.00219 0.00399
O13 0.00081 -0.00287 -0.01263
O14 0.00147 -0.00074 -0.00884
O15 0.00249 0.00354 0.00994
O16 -0.00096 0.00515 -0.00420
O17 -0.00009 -0.00147 0.01580
O18 -0.00043 0.00348 -0.00256
Sn1 0.00066 -0.00118 0.00867
Sn2 0.00018 0.00259 0.00867
Sn3 -0.00221 -0.01119 0.01258
Sn4 -0.00539 -0.01238 0.01978
Pb1 -0.00408 0.01264 -0.01841
Pb2 0.00081 -0.00034 0.01306
Pb3 -0.00464 0.00859 -0.01288
Pb4 -0.00016 0.00234 0.01355
Pb5 -0.00997 -0.01445 -0.08656

Pb5 moved by -0.00279 -0.00268 -0.01449; energy -94918.692901
B1 -0.02294 0.01206 0.01685
B2 -0.00051 -0.00916 -0.01552
B3 -0.00270 -0.01147 -0.02553
B4 -0.02346 0.00713 0.01399
B5 0.00008 -0.00228 -0.01149
B6 -0.00047 -0.00092 -0.01144
O1 0.00757 -0.00821 -0.02239
O2 -0.00065 0.00387 0.00868
O3 0.00278 -0.00587 -0.01237
O4 0.00698 0.00613 0.00694
O5 -0.00113 -0.00271 0.00763
O6 0.00156 0.00108 0.00673
O7 -0.00242 0.00554 0.01234
O8 0.00650 -0.00784 -0.02468
O9 -0.00331 -0.00263 0.00824
O10 0.00320 0.00009 0.00802
O11 0.00717 0.00778 0.00153
O12 -0.00422 -0.00044 -0.00833
O13 -0.00142 0.00091 0.00945
O14 -0.00091 0.00144 0.01115
O15 -0.00382 -0.00212 -0.01323
O16 0.00271 -0.00472 0.00235
O17 0.00190 -0.00141 -0.01168
O18 0.00101 -0.00382 0.00417
Sn1 0.00028 -0.00117 -0.00757
Sn2 0.00005 0.00132 -0.00825
Sn3 0.00394 0.00836 -0.01915
Sn4 0.00314 0.01308 -0.01648
Pb1 0.00615 -0.00936 0.01483
Pb2 -0.00010 -0.00081 -0.01412
Pb3 0.00123 -0.00763 0.01689
Pb4 -0.00019 -0.00129 -0.01274
Pb5 0.01203 0.01507 0.08515
```

The force constants are Φ(iα, jβ) = −ΔF(jβ)/Δu(iα), with the forces at rest taken off. In the first cell the force on B1 changes by -0.71470 eV/Å along its shift, so its spring that way is 0.71470/0.015 = 47.646 eV/Å² from this one sense. The two senses are averaged, and symmetry supplies the other atoms.

An exact Φ is symmetric, and each row sums to zero over the atoms, since moving the whole crystal costs nothing. The raw one is asymmetric by 0.002 eV/Å² in root mean square and 0.026 at most, and its sums miss zero by up to 0.00094. Both faults were taken out. That repair, weighted by the masses and applied to a mode's eigenvector, measures the mode's noise, which is taken as no less than the root-mean-square asymmetry divided by the mode's mean mass, weighted by the squared displacements. For the lowest mode its size is 0.00031 eV/Å²/amu, which is worth 521.47 × √0.00031 = 9.2 cm⁻¹. A mode whose frequency is under its own noise can't be told from zero.

Each site's own block of Φ gives the springs that hold it when all other atoms stand still, and the frequencies at which it would rattle alone:

| Site | Atoms | Principal springs (eV/Å²) | Lone frequencies (cm⁻¹) |
| --- | --- | --- | --- |
| B1 | 1 | 16.50 43.64 49.67 | 644 1048 1118 |
| B2 | 1 | 16.64 44.81 49.56 | 647 1062 1117 |
| B3 | 1 | 16.70 45.64 47.99 | 648 1072 1099 |
| B4 | 1 | 16.65 45.19 47.11 | 647 1066 1089 |
| B5 | 1 | 16.83 46.72 48.09 | 651 1084 1100 |
| B6 | 1 | 16.77 46.66 49.09 | 649 1083 1111 |
| O1 | 1 | 2.94 10.29 42.25 | 223 418 847 |
| O2 | 1 | 4.76 11.78 39.16 | 284 448 816 |
| O3 | 1 | 3.23 14.46 37.18 | 234 496 795 |
| O4 | 1 | 4.61 12.33 36.30 | 280 458 786 |
| O5 | 1 | 3.18 9.84 44.38 | 232 409 868 |
| O6 | 1 | 5.21 9.39 41.25 | 298 400 837 |
| O7 | 1 | 3.99 10.61 40.89 | 260 425 834 |
| O8 | 1 | 4.29 11.15 37.35 | 270 435 797 |
| O9 | 1 | 3.85 10.34 42.25 | 256 419 847 |
| O10 | 1 | 4.72 10.50 39.98 | 283 422 824 |
| O11 | 1 | 3.61 15.13 35.26 | 248 507 774 |
| O12 | 1 | 3.18 10.88 39.86 | 232 430 823 |
| O13 | 1 | 4.08 12.11 40.41 | 263 454 829 |
| O14 | 1 | 4.56 13.81 38.34 | 278 485 807 |
| O15 | 1 | 4.62 11.07 38.58 | 280 434 810 |
| O16 | 1 | 4.20 13.70 35.46 | 267 483 776 |
| O17 | 1 | 3.26 11.41 40.11 | 235 440 826 |
| O18 | 1 | 4.94 10.40 38.23 | 290 421 806 |
| Sn1 | 1 | 10.76 12.46 16.94 | 157 169 197 |
| Sn2 | 1 | 10.96 12.10 16.60 | 158 167 195 |
| Sn3 | 1 | 10.68 13.34 16.38 | 156 175 194 |
| Sn4 | 1 | 11.07 12.58 16.29 | 159 170 193 |
| Pb1 | 1 | 8.96 9.61 12.43 | 108 112 128 |
| Pb2 | 1 | 4.46 5.57 6.53 | 77 86 93 |
| Pb3 | 1 | 7.65 9.19 12.38 | 100 110 127 |
| Pb4 | 1 | 4.25 5.62 6.71 | 75 86 94 |
| Pb5 | 1 | 4.19 5.92 6.20 | 74 88 90 |

#### The modes

Dividing Φ by the square roots of the two masses gives the dynamical matrix, whose eigenvalues are the squared frequencies. Three are the crystal's rigid translations, which leaves 96 optical modes. The matrix was first split by the point group's representations, so that each mode has a label however close two frequencies lie. By symmetry the optical modes are 96A, allowed in both Raman and infrared spectra.

For the highest mode the eigenvalue is 6.3545 eV/Å²/amu, and 521.47 × √6.3545 = 1314.5 cm⁻¹. These are transverse frequencies, without the field of a long polar wave. The number of atoms that take part is the inverse of the sum of the squares of their shares of the kinetic energy.

| Mode | cm⁻¹ | THz | Symmetry | Allowed in | Atoms taking part | Kinetic energy and motion |
| --- | --- | --- | --- | --- | --- | --- |
| 1 | 14.8 | 0.45 | A | Raman and infrared | 9.7 | Pb 55%, O 27%, Sn 16% |
| 2 | 36.2 | 1.09 | A | Raman and infrared | 7.0 | Pb 67%, Sn 16% |
| 3 | 39.1 | 1.17 | A | Raman and infrared | 7.9 | Pb 61%, Sn 21%, O 15% |
| 4 | 45.4 | 1.36 | A | Raman and infrared | 13.7 | Pb 44%, O 36%, Sn 18% |
| 5 | 47.6 | 1.43 | A | Raman and infrared | 11.4 | Pb 42%, O 37%, Sn 18% |
| 6 | 51.2 | 1.54 | A | Raman and infrared | 11.5 | Pb 46%, Sn 28%, O 24% |
| 7 | 53.0 | 1.59 | A | Raman and infrared | 8.7 | Pb 58%, Sn 22%, O 18% |
| 8 | 56.3 | 1.69 | A | Raman and infrared | 6.6 | Pb 62%, O 22% |
| 9 | 60.3 | 1.81 | A | Raman and infrared | 5.4 | Pb 59%, O 24% |
| 10 | 62.7 | 1.88 | A | Raman and infrared | 7.2 | Pb 66%, Sn 17% |
| 11 | 65.4 | 1.96 | A | Raman and infrared | 10.6 | Sn 35%, O 32%, Pb 30% |
| 12 | 67.7 | 2.03 | A | Raman and infrared | 11.6 | Pb 43%, Sn 30%, O 23% |
| 13 | 69.6 | 2.09 | A | Raman and infrared | 10.5 | O 35%, Sn 32%, Pb 30% |
| 14 | 73.8 | 2.21 | A | Raman and infrared | 7.2 | Sn 47%, O 26%, Pb 23% |
| 15 | 76.3 | 2.29 | A | Raman and infrared | 9.0 | Sn 47%, Pb 27%, O 24% |
| 16 | 77.8 | 2.33 | A | Raman and infrared | 10.0 | Sn 42%, Pb 34%, O 21% |
| 17 | 82.6 | 2.48 | A | Raman and infrared | 7.6 | Pb 49%, Sn 30%, O 19% |
| 18 | 87.1 | 2.61 | A | Raman and infrared | 7.0 | Pb 59%, Sn 27% |
| 19 | 88.4 | 2.65 | A | Raman and infrared | 10.9 | Pb 41%, Sn 33%, O 24% |
| 20 | 90.7 | 2.72 | A | Raman and infrared | 10.1 | Pb 38%, Sn 35%, O 23% |
| 21 | 93.4 | 2.80 | A | Raman and infrared | 14.8 | O 37%, Sn 35%, Pb 24% |
| 22 | 95.4 | 2.86 | A | Raman and infrared | 14.9 | O 43%, Sn 29%, Pb 22% |
| 23 | 97.6 | 2.92 | A | Raman and infrared | 10.0 | O 47%, Pb 39% |
| 24 | 99.3 | 2.98 | A | Raman and infrared | 12.5 | Pb 42%, Sn 29%, O 27% |
| 25 | 103.6 | 3.11 | A | Raman and infrared | 10.5 | Pb 37%, O 36%, Sn 24% |
| 26 | 107.7 | 3.23 | A | Raman and infrared | 12.1 | Sn 43%, O 38%, Pb 16% |
| 27 | 111.5 | 3.34 | A | Raman and infrared | 9.2 | Pb 50%, O 31%, Sn 16% |
| 28 | 114.4 | 3.43 | A | Raman and infrared | 19.4 | O 58%, Sn 22%, Pb 16% |
| 29 | 118.8 | 3.56 | A | Raman and infrared | 16.2 | O 58%, Pb 21%, Sn 17% |
| 30 | 124.0 | 3.72 | A | Raman and infrared | 16.0 | O 71% |
| 31 | 133.4 | 4.00 | A | Raman and infrared | 18.7 | O 67%, Sn 21% |
| 32 | 139.5 | 4.18 | A | Raman and infrared | 13.0 | O 70% |
| 33 | 146.5 | 4.39 | A | Raman and infrared | 12.1 | O 79% |
| 34 | 148.8 | 4.46 | A | Raman and infrared | 17.3 | O 74%, Sn 17% |
| 35 | 151.5 | 4.54 | A | Raman and infrared | 13.9 | O 75% |
| 36 | 153.2 | 4.59 | A | Raman and infrared | 6.1 | O 77% |
| 37 | 160.0 | 4.80 | A | Raman and infrared | 11.5 | O 78% |
| 38 | 174.7 | 5.24 | A | Raman and infrared | 17.1 | O 84%; turns BO₃ groups |
| 39 | 189.6 | 5.68 | A | Raman and infrared | 13.2 | O 79% |
| 40 | 193.2 | 5.79 | A | Raman and infrared | 15.0 | O 81% |
| 41 | 206.3 | 6.18 | A | Raman and infrared | 17.3 | O 79% |
| 42 | 213.3 | 6.39 | A | Raman and infrared | 17.2 | O 83% |
| 43 | 258.5 | 7.75 | A | Raman and infrared | 6.3 | O 79%; shifts BO₃ groups |
| 44 | 275.3 | 8.25 | A | Raman and infrared | 5.9 | O 79% |
| 45 | 282.8 | 8.48 | A | Raman and infrared | 7.0 | O 76% |
| 46 | 284.1 | 8.52 | A | Raman and infrared | 7.2 | O 79% |
| 47 | 307.3 | 9.21 | A | Raman and infrared | 8.2 | O 76%, Sn 17% |
| 48 | 309.4 | 9.28 | A | Raman and infrared | 19.0 | O 72%, Sn 16% |
| 49 | 314.5 | 9.43 | A | Raman and infrared | 16.9 | O 76% |
| 50 | 322.3 | 9.66 | A | Raman and infrared | 11.6 | O 80% |
| 51 | 329.9 | 9.89 | A | Raman and infrared | 15.8 | O 76% |
| 52 | 337.0 | 10.10 | A | Raman and infrared | 17.1 | O 77% |
| 53 | 344.9 | 10.34 | A | Raman and infrared | 12.7 | O 79% |
| 54 | 352.7 | 10.58 | A | Raman and infrared | 12.2 | O 77% |
| 55 | 361.5 | 10.84 | A | Raman and infrared | 16.2 | O 76% |
| 56 | 366.0 | 10.97 | A | Raman and infrared | 13.7 | O 78% |
| 57 | 370.3 | 11.10 | A | Raman and infrared | 10.5 | O 81% |
| 58 | 375.3 | 11.25 | A | Raman and infrared | 12.2 | O 77% |
| 59 | 390.1 | 11.69 | A | Raman and infrared | 8.7 | O 80% |
| 60 | 413.1 | 12.38 | A | Raman and infrared | 25.5 | O 66%, B 20% |
| 61 | 567.0 | 17.00 | A | Raman and infrared | 5.3 | O 90%; bends BO₃ groups |
| 62 | 569.7 | 17.08 | A | Raman and infrared | 4.6 | O 92%; bends BO₃ groups |
| 63 | 578.2 | 17.33 | A | Raman and infrared | 6.0 | O 90%; bends BO₃ groups |
| 64 | 581.5 | 17.43 | A | Raman and infrared | 7.8 | O 91%; bends BO₃ groups |
| 65 | 588.2 | 17.64 | A | Raman and infrared | 7.4 | O 88%; bends BO₃ groups |
| 66 | 598.5 | 17.94 | A | Raman and infrared | 4.2 | O 88%; bends BO₃ groups |
| 67 | 612.7 | 18.37 | A | Raman and infrared | 4.9 | O 88%; bends BO₃ groups |
| 68 | 620.5 | 18.60 | A | Raman and infrared | 5.0 | O 89%; bends BO₃ groups |
| 69 | 624.1 | 18.71 | A | Raman and infrared | 8.7 | O 89%; bends BO₃ groups |
| 70 | 624.5 | 18.72 | A | Raman and infrared | 11.7 | O 88%; bends BO₃ groups |
| 71 | 628.0 | 18.83 | A | Raman and infrared | 9.3 | O 86%; bends BO₃ groups |
| 72 | 637.4 | 19.11 | A | Raman and infrared | 3.8 | O 91%; bends BO₃ groups |
| 73 | 720.0 | 21.59 | A | Raman and infrared | 3.3 | B 76%, O 24%; bends BO₃ groups |
| 74 | 721.2 | 21.62 | A | Raman and infrared | 3.2 | B 78%, O 22%; bends BO₃ groups |
| 75 | 722.7 | 21.67 | A | Raman and infrared | 4.1 | B 77%, O 23%; bends BO₃ groups |
| 76 | 726.7 | 21.79 | A | Raman and infrared | 9.7 | B 76%, O 24%; bends BO₃ groups |
| 77 | 727.4 | 21.81 | A | Raman and infrared | 6.2 | B 74%, O 26%; bends BO₃ groups |
| 78 | 735.2 | 22.04 | A | Raman and infrared | 7.6 | B 70%, O 30%; bends BO₃ groups |
| 79 | 933.7 | 27.99 | A | Raman and infrared | 3.1 | O 99%; stretches B–O symmetrically |
| 80 | 937.4 | 28.10 | A | Raman and infrared | 3.2 | O 100%; stretches B–O symmetrically |
| 81 | 943.1 | 28.27 | A | Raman and infrared | 3.5 | O 99%; stretches B–O symmetrically |
| 82 | 945.8 | 28.36 | A | Raman and infrared | 3.4 | O 99%; stretches B–O symmetrically |
| 83 | 968.7 | 29.04 | A | Raman and infrared | 4.3 | O 99%; stretches B–O symmetrically |
| 84 | 971.8 | 29.13 | A | Raman and infrared | 4.4 | O 98%; stretches B–O symmetrically |
| 85 | 1185.1 | 35.53 | A | Raman and infrared | 2.1 | B 74%, O 26%; stretches B–O out of phase |
| 86 | 1203.5 | 36.08 | A | Raman and infrared | 3.8 | B 75%, O 25%; stretches B–O out of phase |
| 87 | 1212.2 | 36.34 | A | Raman and infrared | 3.4 | B 74%, O 26%; stretches B–O out of phase |
| 88 | 1215.7 | 36.45 | A | Raman and infrared | 2.8 | B 75%, O 25%; stretches B–O out of phase |
| 89 | 1218.1 | 36.52 | A | Raman and infrared | 5.8 | B 74%, O 26%; stretches B–O out of phase |
| 90 | 1228.0 | 36.82 | A | Raman and infrared | 4.9 | B 74%, O 26%; stretches B–O out of phase |
| 91 | 1239.9 | 37.17 | A | Raman and infrared | 4.6 | B 74%, O 26%; stretches B–O out of phase |
| 92 | 1251.8 | 37.53 | A | Raman and infrared | 5.5 | B 73%, O 27%; stretches B–O out of phase |
| 93 | 1267.4 | 38.00 | A | Raman and infrared | 5.5 | B 74%, O 26%; stretches B–O out of phase |
| 94 | 1268.9 | 38.04 | A | Raman and infrared | 2.4 | B 73%, O 27%; stretches B–O out of phase |
| 95 | 1300.1 | 38.98 | A | Raman and infrared | 8.0 | B 72%, O 28%; stretches B–O out of phase |
| 96 | 1314.5 | 39.41 | A | Raman and infrared | 5.8 | B 72%, O 28%; stretches B–O out of phase |

The eigenvectors of the lowest and highest modes follow, weighted by mass and of unit length, with one partner of any degenerate set:

| Atom | 15 cm⁻¹ (A) | 36 cm⁻¹ (A) | 39 cm⁻¹ (A) | 1300 cm⁻¹ (A) | 1315 cm⁻¹ (A) |
| --- | --- | --- | --- | --- | --- |
| B1 | -0.056 0.058 -0.001 | -0.007 0.048 -0.011 | 0.020 0.034 -0.023 | -0.080 0.022 0.041 | -0.255 0.186 0.445 |
| B2 | 0.017 -0.030 0.011 | 0.000 -0.056 0.018 | 0.011 0.079 -0.025 | 0.022 -0.022 -0.285 | 0.002 0.027 0.493 |
| B3 | 0.012 -0.047 0.009 | 0.010 -0.002 -0.021 | -0.006 -0.070 0.009 | -0.075 0.111 0.387 | 0.064 -0.052 -0.157 |
| B4 | -0.078 0.020 0.007 | 0.007 0.084 -0.015 | -0.004 0.005 0.000 | -0.024 0.033 0.430 | -0.009 -0.003 -0.044 |
| B5 | -0.001 0.017 -0.018 | -0.027 -0.076 0.010 | 0.003 0.024 0.000 | 0.140 -0.060 -0.429 | 0.050 -0.035 -0.241 |
| B6 | -0.022 0.029 -0.011 | -0.029 -0.041 0.015 | -0.026 -0.089 0.007 | 0.002 -0.020 -0.251 | 0.028 -0.019 -0.280 |
| O1 | -0.049 -0.034 0.059 | -0.007 0.135 -0.045 | 0.001 0.034 -0.037 | 0.016 -0.027 -0.041 | 0.113 -0.110 -0.252 |
| O2 | -0.029 0.068 -0.033 | -0.009 -0.131 0.026 | -0.013 0.110 -0.050 | -0.050 0.026 0.109 | 0.082 -0.022 -0.172 |
| O3 | 0.002 -0.214 0.039 | 0.024 0.030 -0.039 | 0.001 0.015 -0.009 | -0.060 -0.028 -0.139 | 0.022 0.006 0.048 |
| O4 | 0.024 0.027 0.035 | 0.014 0.015 -0.020 | -0.011 -0.116 -0.004 | 0.043 0.001 -0.041 | -0.028 0.000 0.022 |
| O5 | -0.015 -0.023 0.007 | -0.048 -0.025 -0.015 | -0.038 -0.119 -0.020 | -0.047 -0.009 0.037 | -0.064 -0.012 0.049 |
| O6 | -0.011 0.063 -0.034 | -0.062 -0.091 0.057 | -0.048 -0.064 0.012 | 0.064 0.011 0.082 | 0.069 0.011 0.086 |
| O7 | -0.014 0.032 -0.039 | -0.005 -0.043 -0.020 | 0.004 -0.153 0.042 | 0.078 -0.058 -0.168 | -0.037 0.037 0.080 |
| O8 | -0.029 -0.038 0.038 | -0.002 0.151 -0.026 | -0.003 0.084 -0.002 | 0.059 -0.006 -0.192 | -0.007 -0.006 0.015 |
| O9 | 0.006 -0.046 0.003 | -0.039 -0.082 -0.017 | 0.003 0.005 0.005 | -0.126 -0.006 0.071 | -0.058 -0.003 0.038 |
| O10 | 0.014 0.030 -0.037 | -0.050 -0.068 0.023 | 0.000 -0.033 0.019 | 0.075 0.015 0.101 | 0.046 0.010 0.065 |
| O11 | 0.026 0.042 0.069 | 0.000 -0.051 0.020 | 0.014 0.098 -0.004 | -0.009 -0.005 0.029 | 0.009 0.013 -0.050 |
| O12 | 0.037 -0.200 -0.003 | 0.004 -0.008 0.019 | 0.031 0.079 -0.041 | 0.050 -0.002 0.111 | -0.093 0.006 -0.207 |
| O13 | -0.030 0.086 -0.038 | -0.002 -0.129 0.025 | 0.001 0.111 -0.010 | -0.050 0.035 0.211 | -0.031 0.006 0.110 |
| O14 | -0.058 0.065 -0.023 | 0.001 -0.036 0.029 | -0.006 -0.140 0.016 | -0.025 -0.004 0.102 | -0.024 0.011 0.125 |
| O15 | -0.072 0.156 -0.043 | -0.008 0.059 -0.012 | 0.027 0.039 -0.003 | 0.029 -0.005 -0.006 | 0.123 -0.004 -0.061 |
| O16 | -0.080 0.073 0.006 | -0.015 -0.023 0.028 | 0.038 0.063 -0.050 | 0.003 0.002 0.006 | -0.040 -0.034 -0.089 |
| O17 | -0.132 0.169 -0.052 | 0.012 0.086 -0.016 | 0.001 -0.045 -0.014 | 0.051 0.018 -0.058 | -0.003 0.000 0.001 |
| O18 | -0.148 -0.069 0.069 | 0.015 0.055 -0.013 | -0.008 -0.035 0.014 | -0.087 -0.023 -0.136 | 0.010 0.003 0.018 |
| Sn1 | -0.112 0.099 0.007 | -0.052 -0.242 -0.052 | -0.055 0.008 0.194 | 0.001 0.002 -0.004 | 0.001 -0.001 -0.008 |
| Sn2 | -0.050 0.002 -0.012 | -0.086 -0.167 0.027 | -0.002 -0.193 -0.125 | 0.000 0.000 -0.005 | 0.000 0.000 -0.005 |
| Sn3 | -0.110 0.131 -0.075 | 0.019 0.080 -0.131 | -0.041 -0.226 -0.117 | -0.003 0.000 0.008 | 0.001 0.001 -0.001 |
| Sn4 | -0.138 0.257 -0.133 | -0.002 -0.088 -0.177 | 0.066 0.216 0.031 | 0.002 0.001 -0.002 | 0.001 0.002 0.006 |
| Pb1 | 0.321 -0.232 0.120 | 0.097 0.192 0.047 | -0.136 -0.135 0.125 | -0.001 0.002 0.008 | -0.001 0.000 -0.003 |
| Pb2 | -0.039 0.000 0.096 | -0.034 -0.057 -0.014 | -0.166 -0.473 0.172 | 0.002 0.001 0.002 | -0.004 0.001 -0.006 |
| Pb3 | 0.275 -0.229 0.149 | 0.063 0.238 0.351 | 0.080 0.317 -0.035 | 0.000 -0.001 -0.003 | -0.001 -0.001 0.008 |
| Pb4 | 0.017 0.141 0.173 | -0.162 -0.373 0.144 | 0.155 0.292 -0.147 | -0.005 -0.002 -0.007 | 0.000 0.000 0.000 |
| Pb5 | -0.080 -0.113 -0.383 | 0.187 0.370 -0.277 | 0.094 0.169 -0.058 | 0.003 0.001 0.005 | 0.005 -0.001 0.005 |

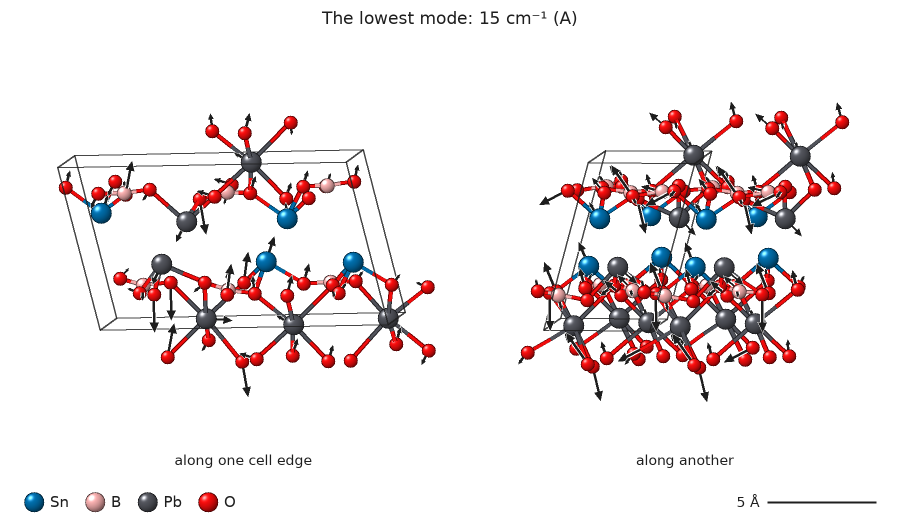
The lowest mode of ordering F2-13 (P1), at 15 cm⁻¹ (A). Its kinetic energy and motion: Pb 55%, O 27%, Sn 16%. The arrows give the atoms' displacements, much enlarged and seen along two edges of the cell. Those under 15% of the largest are left out.

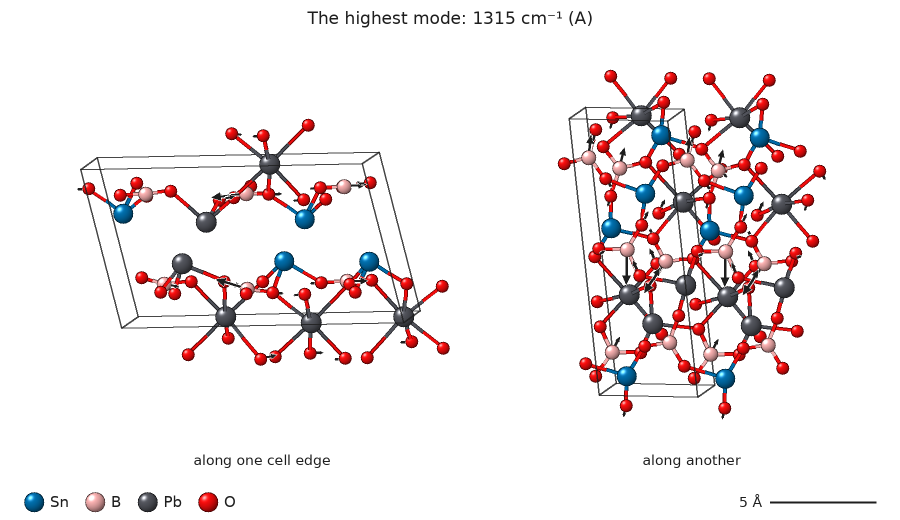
The highest mode of ordering F2-13 (P1), at 1315 cm⁻¹ (A). Its kinetic energy and motion: B 72%, O 28%; stretches B–O out of phase. The arrows give the atoms' displacements, much enlarged and seen along two edges of the cell. Those under 15% of the largest are left out.

#### Convergence and error bars

To test the settings, a mode was frozen in, by 0.03 Å for the atom that moves most, in both senses. The table has its normal coordinate Q in Å √amu, and the returned forces projected on it, in eV/(Å √amu). The frequency is 521.47 times the root of (F₋ − F₊)/2Q.

| Mode | k-mesh | Cutoff (eV) | Q | F₊ | F₋ | cm⁻¹ |
| --- | --- | --- | --- | --- | --- | --- |
| 15 cm⁻¹ (A) | 5×3×2 | 500 | 0.54294 | -0.000483 | 0.000504 | 15.72 |
| 15 cm⁻¹ (A) | 7×5×3 | 500 | 0.54294 | -0.000480 | 0.000507 | 15.72 |
| 15 cm⁻¹ (A) | 5×3×2 | 650 | 0.54294 | -0.000489 | 0.000519 | 15.89 |
| 1315 cm⁻¹ (A) | 5×3×2 | 500 | 0.18077 | -1.106250 | 1.201718 | 1317.55 |
| 1315 cm⁻¹ (A) | 7×5×3 | 500 | 0.18077 | -1.106236 | 1.201741 | 1317.55 |
| 1315 cm⁻¹ (A) | 5×3×2 | 650 | 0.18077 | -1.106619 | 1.201862 | 1317.70 |

So the mode at 15 cm⁻¹ (A) moves by 0.00 for the finer mesh, 0.17 for the higher cutoff, 0.87 for freezing the mode in place of single atoms and 2.61 for the noise in the force constants, which add in quadrature to ±2.8 cm⁻¹.

So the mode at 1315 cm⁻¹ (A) moves by 0.00 for the finer mesh, 0.15 for the higher cutoff, 3.02 for freezing the mode in place of single atoms and 0.13 for the noise in the force constants, which add in quadrature to ±3.1 cm⁻¹.

A frozen mode moves its atoms further than the force constants' step does, so in a stiff bond the change from freezing it is largely that longer step's anharmonicity, and overstates the error.

The error bars are numerical, and rounded up. They leave out the functional's own error, which is usually the larger, and all effects of temperature.

#### Against the learned potential

The search for structures calculated the same modes in its learned interatomic potential, which is neither PET-MAD nor PET-OMat, and returned the frequencies in the last column.

| Place | DFT (cm⁻¹) | Potential (cm⁻¹) |
| --- | --- | --- |
| 1 | 15 | 17 |
| 2 | 36 | 36 |
| 3 | 39 | 38 |
| 4 | 45 | 43 |
| 5 | 48 | 48 |
| 6 | 51 | 50 |
| 7 | 53 | 52 |
| 8 | 56 | 56 |
| 9 | 60 | 60 |
| 10 | 63 | 63 |
| 11 | 65 | 65 |
| 12 | 68 | 67 |
| 13 | 70 | 68 |
| 14 | 74 | 72 |
| 15 | 76 | 75 |
| 16 | 78 | 77 |
| 17 | 83 | 81 |
| 18 | 87 | 85 |
| 19 | 88 | 86 |
| 20 | 91 | 89 |
| 21 | 93 | 93 |
| 22 | 95 | 95 |
| 23 | 98 | 96 |
| 24 | 99 | 99 |
| 25 | 104 | 105 |
| 26 | 108 | 110 |
| 27 | 111 | 114 |
| 28 | 114 | 116 |
| 29 | 119 | 119 |
| 30 | 124 | 126 |
| 31 | 133 | 133 |
| 32 | 139 | 137 |
| 33 | 147 | 146 |
| 34 | 149 | 149 |
| 35 | 151 | 154 |
| 36 | 153 | 157 |
| 37 | 160 | 163 |
| 38 | 175 | 183 |
| 39 | 190 | 191 |
| 40 | 193 | 197 |
| 41 | 206 | 210 |
| 42 | 213 | 217 |
| 43 | 258 | 256 |
| 44 | 275 | 281 |
| 45 | 283 | 285 |
| 46 | 284 | 290 |
| 47 | 307 | 308 |
| 48 | 309 | 314 |
| 49 | 315 | 315 |
| 50 | 322 | 327 |
| 51 | 330 | 335 |
| 52 | 337 | 342 |
| 53 | 345 | 348 |
| 54 | 353 | 356 |
| 55 | 362 | 365 |
| 56 | 366 | 371 |
| 57 | 370 | 374 |
| 58 | 375 | 383 |
| 59 | 390 | 395 |
| 60 | 413 | 423 |
| 61 | 567 | 574 |
| 62 | 570 | 579 |
| 63 | 578 | 583 |
| 64 | 581 | 585 |
| 65 | 588 | 591 |
| 66 | 599 | 606 |
| 67 | 613 | 621 |
| 68 | 620 | 628 |
| 69 | 624 | 630 |
| 70 | 625 | 634 |
| 71 | 628 | 639 |
| 72 | 637 | 644 |
| 73 | 720 | 733 |
| 74 | 721 | 734 |
| 75 | 723 | 736 |
| 76 | 727 | 740 |
| 77 | 727 | 741 |
| 78 | 735 | 750 |
| 79 | 934 | 936 |
| 80 | 937 | 942 |
| 81 | 943 | 949 |
| 82 | 946 | 950 |
| 83 | 969 | 969 |
| 84 | 972 | 973 |
| 85 | 1185 | 1192 |
| 86 | 1203 | 1195 |
| 87 | 1212 | 1210 |
| 88 | 1216 | 1214 |
| 89 | 1218 | 1223 |
| 90 | 1228 | 1230 |
| 91 | 1240 | 1241 |
| 92 | 1252 | 1256 |
| 93 | 1267 | 1275 |
| 94 | 1269 | 1276 |
| 95 | 1300 | 1310 |
| 96 | 1315 | 1324 |

Paired in order of frequency, the learned potential's 96 optical modes differ from DFT's by 6 cm⁻¹ in root mean square, and by 15 at most. Above 100 cm⁻¹ the potential is 1.1% higher at the median. Its lowest is 17 cm⁻¹ and its highest 1324. Each method is on its own relaxed cell.

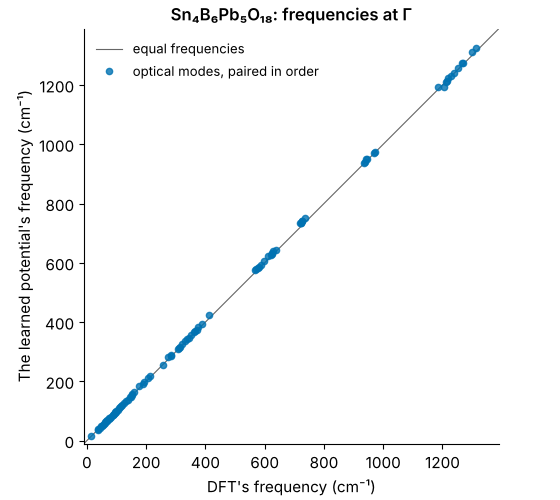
The optical frequencies at Γ of ordering F2-13 (P1), in the learned potential against DFT, paired in order of frequency and not by symmetry. An imaginary frequency is drawn as negative.

```
Our DFT code, r²SCAN+rVV10, a relaxation of the cell and the atoms: 33 atoms (P1 at rest), 5×3×2 k-points, 500 eV, 13 s on one NVIDIA H100 GPU
Our DFT code, r²SCAN+rVV10, the forces and stress at rest: 33 atoms (P1 at rest), 5×3×2 k-points, 500 eV, 4 s on one NVIDIA H100 GPU
Our DFT code, r²SCAN+rVV10, the forces of a displaced cell: 33 atoms (P1 at rest), 5×3×2 k-points, 500 eV, 4 s (median of 198 runs) on one NVIDIA H100 GPU
Our DFT code, r²SCAN+rVV10, the forces of a frozen mode: 33 atoms (P1 at rest), 5×3×2 k-points, 500 eV, 4 s (median of 4 runs) on one NVIDIA H100 GPU
Our DFT code, r²SCAN+rVV10, the forces of a frozen mode: 33 atoms (P1 at rest), 7×5×3 k-points, 500 eV, 5 s (median of 4 runs) on one NVIDIA H100 GPU
Our DFT code, r²SCAN+rVV10, the forces of a frozen mode: 33 atoms (P1 at rest), 5×3×2 k-points, 650 eV, 4 s (median of 4 runs) on one NVIDIA H100 GPU
Our DFT code, r²SCAN+rVV10, a relaxation of the cell and the atoms: 33 atoms (P1 at rest), 5×3×2 k-points, 500 eV, 8 s on one NVIDIA H100 GPU
Our DFT code, r²SCAN+rVV10, the forces and stress at rest: 33 atoms (P1 at rest), 5×3×2 k-points, 500 eV, 4 s on one NVIDIA H100 GPU
Our DFT code, r²SCAN+rVV10, the forces of a displaced cell: 33 atoms (P1 at rest), 5×3×2 k-points, 500 eV, 4 s (median of 198 runs) on one NVIDIA H100 GPU
Our DFT code, r²SCAN+rVV10, the forces of a frozen mode: 33 atoms (P1 at rest), 5×3×2 k-points, 500 eV, 4 s (median of 4 runs) on one NVIDIA H100 GPU
Our DFT code, r²SCAN+rVV10, the forces of a frozen mode: 33 atoms (P1 at rest), 7×5×3 k-points, 500 eV, 5 s (median of 4 runs) on one NVIDIA H100 GPU
Our DFT code, r²SCAN+rVV10, the forces of a frozen mode: 33 atoms (P1 at rest), 5×3×2 k-points, 650 eV, 4 s (median of 4 runs) on one NVIDIA H100 GPU
Our DFT code, r²SCAN+rVV10, a relaxation of the cell and the atoms: 33 atoms (P1 at rest), 5×3×2 k-points, 500 eV, 10 s on one NVIDIA H100 GPU
Our DFT code, r²SCAN+rVV10, the forces and stress at rest: 33 atoms (P1 at rest), 5×3×2 k-points, 500 eV, 4 s on one NVIDIA H100 GPU
Our DFT code, r²SCAN+rVV10, the forces of a displaced cell: 33 atoms (P1 at rest), 5×3×2 k-points, 500 eV, 4 s (median of 198 runs) on one NVIDIA H100 GPU
Our DFT code, r²SCAN+rVV10, the forces of a frozen mode: 33 atoms (P1 at rest), 5×3×2 k-points, 500 eV, 4 s (median of 4 runs) on one NVIDIA H100 GPU
Our DFT code, r²SCAN+rVV10, the forces of a frozen mode: 33 atoms (P1 at rest), 7×5×3 k-points, 500 eV, 5 s (median of 4 runs) on one NVIDIA H100 GPU
Our DFT code, r²SCAN+rVV10, the forces of a frozen mode: 33 atoms (P1 at rest), 5×3×2 k-points, 650 eV, 4 s (median of 4 runs) on one NVIDIA H100 GPU
```

### Limits

Only Γ was calculated, so these modes say nothing of distortions that enlarge the cell. They are harmonic, at 0 K.

## Permittivity and Born charges: polymorph F2 of Sn4B6Pb5O18

Polymorph F2 of Sn4B6Pb5O18 has several orderings, and each that is calculated stands for those nearest to it. At 300 K, ordering F2-6 (P1) stands for 44%, ordering F2-1 (P1) stands for 29% and ordering F2-13 (P1) stands for 26% of the polymorph.

### Ordering F2-6 (P1)

#### The electrons' response

A steady field polarises the electrons while the nuclei stay where they are. Density-functional perturbation theory gives that response, local fields included, here in r²SCAN in our DFT code, starting from a mesh of 4×3×2 k-points. The cell is the one that was relaxed for the vibrations, in r²SCAN+rVV10, and the axes are its Cartesian ones. The gap in this run is 2.16 eV.

It returned the following, as our script lays it out, with the sites numbered from 0 in the order B1, B2, B3, B4, B5, B6, O1, O2, O3, O4, O5, O6, O7, O8, O9, O10, O11, O12, O13, O14, O15, O16, O17, O18, Sn1, Sn2, Sn3, Sn4, Pb1, Pb2, Pb3, Pb4, Pb5.

```
  ε∞ (high-frequency dielectric tensor):
        4.474096     0.010869    -0.022361
        0.010869     3.835037     0.134778
       -0.022361     0.134778     4.494222
  Born effective charges Z* (e; rows j = field, columns β = displacement):
    site 0:
          3.510828    -0.670199    -0.285514
         -0.394454     0.322951     0.486632
          0.277162     0.393676     3.427158
    site 1:
          3.218351     0.404716    -0.304874
          0.338542     0.202242     0.508138
          0.317825     0.425041     3.424816
    site 2:
          3.531723     0.067390    -0.302627
          0.221537     0.426488     0.813738
          0.356857     0.903314     3.215149
    site 3:
          3.360181     0.165682    -0.385636
          0.229019     0.244117     0.652238
          0.381429     0.640092     3.415733
    site 4:
          3.462481     0.036336    -0.248940
          0.113236     0.199993     0.464001
          0.259934     0.428907     3.346230
    site 5:
          3.494093    -0.252479    -0.158210
         -0.084257     0.140864     0.344810
          0.204272     0.286852     3.420158
    site 6:
         -1.827464     0.720500    -0.083548
          0.584687    -1.840664    -0.684626
         -0.226020    -0.943783    -3.034123
    site 7:
         -1.835437     0.589303    -0.362821
          0.496347    -1.949290    -0.725917
         -0.440178    -1.143430    -2.836695
    site 8:
         -2.478644    -0.812001     0.862680
         -0.549101    -1.737187    -0.527799
          0.738439    -0.471707    -2.303335
    site 9:
         -2.984112     0.186487    -0.380480
         -0.022386    -1.292942     0.634513
         -0.612817     0.883746    -2.271573
    site 10:
         -3.102319     0.603608    -0.655615
          0.211427    -1.340995     0.606096
         -0.651899     0.859016    -2.204314
    site 11:
         -2.743323    -1.022302     0.914779
         -0.651445    -1.736264    -0.232671
          0.692425    -0.109398    -2.261517
    site 12:
         -1.687017     0.445049    -0.301896
          0.289510    -2.007758    -0.909055
         -0.437825    -1.398346    -2.984050
    site 13:
         -2.007271     0.533630    -0.473130
          0.364347    -1.897048    -0.763882
         -0.652829    -1.165657    -2.927224
    site 14:
         -2.978125     0.386173    -0.527046
          0.124741    -1.407674     0.573074
         -0.584321     0.745987    -2.152152
    site 15:
         -2.717987    -0.972186     1.010036
         -0.658382    -1.682351    -0.175264
          0.752919    -0.133888    -2.064321
    site 16:
         -2.938303     0.027748    -0.053612
         -0.142505    -1.441656     0.716992
         -0.195958     0.858456    -2.368213
    site 17:
         -2.601684    -0.919506     0.892621
         -0.702540    -1.644014    -0.237570
          0.766458    -0.198786    -2.318788
    site 18:
         -1.807614     0.635801    -0.204138
          0.592007    -1.950667    -0.647920
         -0.254389    -0.911300    -2.736389
    site 19:
         -2.104147     0.691530    -0.217266
          0.619239    -1.791040    -0.614680
         -0.287517    -0.799091    -2.861362
    site 20:
         -3.143707     0.671840    -0.833963
          0.329602    -1.293908     0.494622
         -0.970512     0.815151    -2.176548
    site 21:
         -2.673532    -0.788086     0.929407
         -0.470326    -1.809220    -0.286237
          0.676928    -0.090707    -2.321026
    site 22:
         -2.985478     0.128273    -0.105321
         -0.016221    -1.274776     0.742399
         -0.306146     0.965387    -2.465141
    site 23:
         -2.451128    -0.881339     0.782922
         -0.575171    -1.696915    -0.557138
          0.746504    -0.403155    -2.588589
    site 24:
          2.446492    -0.046522     0.000663
         -0.064221     2.879168    -0.088011
          0.051538    -0.028413     2.376087
    site 25:
          2.261442     0.084792    -0.020435
          0.007885     2.612834    -0.084040
         -0.036753    -0.111029     2.461235
    site 26:
          2.218787    -0.046134    -0.035368
         -0.034627     2.856731     0.014651
         -0.060034     0.203813     2.418043
    site 27:
          2.532493     0.146716     0.023754
          0.051166     2.755057    -0.182086
          0.050572    -0.299969     2.352032
    site 28:
          3.112829     0.009002     0.153928
         -0.111959     3.848889    -0.067904
         -0.184316    -0.044114     3.154683
    site 29:
          2.844211    -0.184147    -0.012746
         -0.032653     2.826733     0.044374
         -0.062993     0.180550     2.751620
    site 30:
          3.210012     0.087191     0.164703
          0.020580     3.798567    -0.211737
         -0.189685    -0.186854     3.090661
    site 31:
          2.808379     0.041566     0.028349
          0.060077     2.767010     0.030770
          0.024157    -0.063839     2.802687
    site 32:
          3.054988    -0.068432     0.189345
         -0.143703     3.912723    -0.130510
         -0.143227    -0.086522     3.219065
  Z* charge neutrality: 0.00575010 e pre-enforcement
  ε∞ is read to err by 0.007798, Z* by 0.008470 e
```

This build chooses its own k-points for the field. Its relative estimates, times the values, put the error of ε∞ at 0.0078 and that of the charges at 0.00847 e.

The principal values of the electronic permittivity ε∞ are 3.808, 4.467 and 4.528, with a mean of 4.268. Their square roots, 1.951, 2.114 and 2.128, are the refractive indices well below the gap and above the vibrations.

#### Born charges

A Born charge Z*(αβ) is the dipole along α that appears for each Å that the atom moves along β, which is also the force along β in a field along α. The charges have to sum to zero over the cell. Our DFT code's raw ones missed that by 0.0058 e, which it took off itself. The printed tensors come to the following in e, for one atom of each site:

| Site | Atoms | Mean | Principal values of the symmetric part |
| --- | --- | --- | --- |
| B1 | 1 | 2.420 | 0.18 3.45 3.63 |
| B2 | 1 | 2.282 | 0.09 3.25 3.50 |
| B3 | 1 | 2.391 | 0.18 3.42 3.57 |
| B4 | 1 | 2.340 | 0.11 3.36 3.55 |
| B5 | 1 | 2.336 | 0.14 3.40 3.47 |
| B6 | 1 | 2.352 | 0.10 3.45 3.50 |
| O1 | 1 | -2.234 | -3.46 -2.30 -0.94 |
| O2 | 1 | -2.207 | -3.43 -2.31 -0.88 |
| O3 | 1 | -2.173 | -3.22 -2.47 -0.83 |
| O4 | 1 | -2.183 | -3.34 -2.34 -0.87 |
| O5 | 1 | -2.216 | -3.67 -2.06 -0.92 |
| O6 | 1 | -2.247 | -3.54 -2.20 -0.99 |
| O7 | 1 | -2.226 | -3.75 -2.02 -0.91 |
| O8 | 1 | -2.277 | -3.55 -2.38 -0.90 |
| O9 | 1 | -2.179 | -3.41 -2.11 -1.02 |
| O10 | 1 | -2.155 | -3.53 -2.03 -0.90 |
| O11 | 1 | -2.249 | -2.98 -2.78 -0.98 |
| O12 | 1 | -2.188 | -3.45 -2.22 -0.89 |
| O13 | 1 | -2.165 | -3.23 -2.29 -0.97 |
| O14 | 1 | -2.252 | -3.22 -2.54 -1.00 |
| O15 | 1 | -2.205 | -3.91 -1.76 -0.95 |
| O16 | 1 | -2.268 | -3.42 -2.22 -1.17 |
| O17 | 1 | -2.242 | -3.16 -2.74 -0.83 |
| O18 | 1 | -2.246 | -3.30 -2.57 -0.86 |
| Sn1 | 1 | 2.567 | 2.36 2.44 2.89 |
| Sn2 | 1 | 2.445 | 2.25 2.41 2.67 |
| Sn3 | 1 | 2.498 | 2.21 2.40 2.89 |
| Sn4 | 1 | 2.547 | 2.22 2.54 2.88 |
| Pb1 | 1 | 3.372 | 3.10 3.16 3.86 |
| Pb2 | 1 | 2.808 | 2.66 2.77 2.99 |
| Pb3 | 1 | 3.366 | 3.04 3.21 3.86 |
| Pb4 | 1 | 2.793 | 2.72 2.81 2.85 |
| Pb5 | 1 | 3.396 | 3.04 3.20 3.94 |

The mean Born charges are +2.35 on B (nominally +3), -2.22 on O (nominally -2), +2.51 on Sn (nominally +2) and +3.15 on Pb (nominally +2). A Born charge differs from the ion's own charge because electrons shift along the bonds as their lengths change. The nominal charges are only those assumed for the formula, and needn't be the ions' own.

#### The lattice's part

In a slow field the ions move too, along the modes that were calculated for the vibrations at Γ. A mode with the mass-weighted eigenvector e has the dipole p(α) = Σ Z*(αβ) e(β)/√m, summed over the atoms, and adds 4π(e²/4πε₀) p(α) p(β)/(V ω²) to the permittivity, where e²/4πε₀ = 14.400 eV Å.

For the mode that adds most, at 18 cm⁻¹ (A), |p|² is 0.02938 e²/amu, ω² is 0.00119 eV/Å²/amu and V is 523.82 Å³. So it adds 4π × 14.400 × 0.02938/(523.82 × 0.00119) = 8.557 to the trace, or 2.852 to the mean. All the real modes that carry a dipole follow.

| cm⁻¹ | Symmetry | Dipole p (e/√amu) | Δε xx | yy | zz | yz | xz | xy | Mean |
| --- | --- | --- | --- | --- | --- | --- | --- | --- | --- |
| 18.0 | A | -0.1297 0.0267 0.1089 | 4.897 | 0.208 | 3.452 | 0.847 | -4.111 | -1.009 | 2.852 |
| 28.8 | A | -0.0060 -0.0336 -0.1240 | 0.004 | 0.128 | 1.747 | 0.473 | 0.084 | 0.023 | 0.626 |
| 35.2 | A | -0.0109 0.0063 -0.0048 | 0.009 | 0.003 | 0.002 | -0.002 | 0.004 | -0.005 | 0.005 |
| 37.2 | A | -0.0400 0.0023 0.0116 | 0.109 | 0.000 | 0.009 | 0.002 | -0.032 | -0.006 | 0.039 |
| 40.7 | A | -0.0235 0.0204 0.0732 | 0.031 | 0.024 | 0.304 | 0.085 | -0.097 | -0.027 | 0.119 |
| 44.9 | A | 0.0747 -0.0045 0.0549 | 0.260 | 0.001 | 0.141 | -0.011 | 0.191 | -0.016 | 0.134 |
| 51.6 | A | -0.0816 0.0188 -0.0676 | 0.235 | 0.012 | 0.161 | -0.045 | 0.194 | -0.054 | 0.136 |
| 53.8 | A | 0.0518 0.0633 0.0350 | 0.087 | 0.130 | 0.040 | 0.072 | 0.059 | 0.106 | 0.086 |
| 55.4 | A | 0.0235 0.0045 -0.0325 | 0.017 | 0.001 | 0.032 | -0.004 | -0.023 | 0.003 | 0.017 |
| 61.6 | A | -0.0359 0.0714 0.0721 | 0.032 | 0.126 | 0.129 | 0.127 | -0.064 | -0.063 | 0.096 |
| 63.4 | A | 0.0776 -0.0098 -0.0035 | 0.141 | 0.002 | 0.000 | 0.001 | -0.006 | -0.018 | 0.048 |
| 64.3 | A | 0.0502 -0.0419 0.0599 | 0.057 | 0.040 | 0.081 | -0.057 | 0.068 | -0.048 | 0.060 |
| 66.3 | A | 0.0317 -0.0293 -0.0514 | 0.021 | 0.018 | 0.056 | 0.032 | -0.035 | -0.020 | 0.032 |
| 71.2 | A | -0.0647 -0.0262 -0.0378 | 0.078 | 0.013 | 0.026 | 0.018 | 0.045 | 0.031 | 0.039 |
| 73.0 | A | 0.0563 -0.0192 0.0909 | 0.056 | 0.007 | 0.146 | -0.031 | 0.090 | -0.019 | 0.069 |
| 78.5 | A | -0.0072 0.0687 0.0312 | 0.001 | 0.072 | 0.015 | 0.033 | -0.003 | -0.008 | 0.029 |
| 80.0 | A | -0.0012 -0.0550 -0.0403 | 0.000 | 0.044 | 0.024 | 0.033 | 0.001 | 0.001 | 0.023 |
| 82.5 | A | -0.1238 0.0012 -0.0611 | 0.211 | 0.000 | 0.051 | -0.001 | 0.104 | -0.002 | 0.088 |
| 85.7 | A | -0.1374 0.1386 -0.0727 | 0.241 | 0.246 | 0.068 | -0.129 | 0.128 | -0.243 | 0.185 |
| 88.1 | A | 0.1098 0.1086 0.1387 | 0.146 | 0.143 | 0.233 | 0.182 | 0.184 | 0.144 | 0.174 |
| 90.6 | A | -0.1223 0.0547 0.2666 | 0.171 | 0.034 | 0.814 | 0.167 | -0.374 | -0.077 | 0.340 |
| 92.5 | A | 0.3150 0.0261 0.0751 | 1.090 | 0.007 | 0.062 | 0.022 | 0.260 | 0.090 | 0.386 |
| 94.2 | A | -0.0027 -0.2234 -0.1264 | 0.000 | 0.529 | 0.169 | 0.299 | 0.004 | 0.006 | 0.233 |
| 98.5 | A | 0.0818 0.2810 -0.2026 | 0.065 | 0.765 | 0.398 | -0.552 | -0.161 | 0.223 | 0.409 |
| 103.4 | A | 0.0636 0.0938 0.0677 | 0.036 | 0.077 | 0.040 | 0.056 | 0.038 | 0.052 | 0.051 |
| 106.9 | A | 0.1047 0.2443 0.0094 | 0.090 | 0.491 | 0.001 | 0.019 | 0.008 | 0.210 | 0.194 |
| 110.0 | A | 0.1087 0.1215 -0.0989 | 0.092 | 0.115 | 0.076 | -0.093 | -0.083 | 0.102 | 0.094 |
| 114.2 | A | 0.1649 -0.1763 -0.0231 | 0.196 | 0.224 | 0.004 | 0.029 | -0.027 | -0.209 | 0.141 |
| 118.6 | A | -0.0569 0.1956 -0.0394 | 0.022 | 0.256 | 0.010 | -0.052 | 0.015 | -0.074 | 0.096 |
| 125.0 | A | -0.0238 -0.2686 0.1085 | 0.003 | 0.434 | 0.071 | -0.175 | -0.015 | 0.038 | 0.169 |
| 131.2 | A | -0.1144 0.1683 0.0699 | 0.071 | 0.155 | 0.027 | 0.064 | -0.044 | -0.105 | 0.084 |
| 136.4 | A | -0.0427 -0.0188 -0.0646 | 0.009 | 0.002 | 0.021 | 0.006 | 0.014 | 0.004 | 0.011 |
| 138.7 | A | 0.0213 -0.1497 0.0930 | 0.002 | 0.109 | 0.042 | -0.068 | 0.010 | -0.016 | 0.051 |
| 147.3 | A | -0.0049 0.0287 0.1093 | 0.000 | 0.004 | 0.052 | 0.014 | -0.002 | -0.001 | 0.018 |
| 151.2 | A | 0.0771 -0.0590 -0.0340 | 0.024 | 0.014 | 0.005 | 0.008 | -0.011 | -0.019 | 0.015 |
| 155.1 | A | 0.0189 0.0255 0.0764 | 0.001 | 0.003 | 0.023 | 0.008 | 0.006 | 0.002 | 0.009 |
| 159.0 | A | 0.0049 -0.1813 0.0861 | 0.000 | 0.122 | 0.028 | -0.058 | 0.002 | -0.003 | 0.050 |
| 177.3 | A | 0.0439 -0.0475 0.0560 | 0.006 | 0.007 | 0.009 | -0.008 | 0.007 | -0.006 | 0.007 |
| 182.3 | A | 0.0414 0.0338 0.0253 | 0.005 | 0.003 | 0.002 | 0.002 | 0.003 | 0.004 | 0.003 |
| 196.1 | A | 0.0058 0.0465 -0.0020 | 0.000 | 0.005 | 0.000 | 0.000 | 0.000 | 0.001 | 0.002 |
| 208.8 | A | 0.0472 -0.0799 -0.1093 | 0.005 | 0.014 | 0.026 | 0.019 | -0.011 | -0.008 | 0.015 |
| 211.4 | A | 0.0618 0.0488 0.0999 | 0.008 | 0.005 | 0.021 | 0.010 | 0.013 | 0.006 | 0.011 |
| 273.9 | A | -0.2332 0.2048 0.1912 | 0.068 | 0.053 | 0.046 | 0.049 | -0.056 | -0.060 | 0.055 |
| 276.0 | A | -0.0042 -0.4875 -0.4860 | 0.000 | 0.293 | 0.291 | 0.292 | 0.002 | 0.002 | 0.195 |
| 279.5 | A | 0.9642 -0.0669 0.1566 | 1.118 | 0.005 | 0.030 | -0.013 | 0.182 | -0.078 | 0.384 |
| 297.6 | A | -0.3513 -0.2797 -0.8743 | 0.131 | 0.083 | 0.811 | 0.259 | 0.326 | 0.104 | 0.342 |
| 305.3 | A | 0.9362 0.0840 -0.4177 | 0.883 | 0.007 | 0.176 | -0.035 | -0.394 | 0.079 | 0.355 |
| 312.2 | A | -0.0464 -0.6468 0.9894 | 0.002 | 0.403 | 0.944 | -0.617 | -0.044 | 0.029 | 0.450 |
| 314.1 | A | -0.2645 0.7619 -0.0035 | 0.067 | 0.553 | 0.000 | -0.003 | 0.001 | -0.192 | 0.206 |
| 322.6 | A | -0.0415 -0.9805 -0.0991 | 0.002 | 0.868 | 0.009 | 0.088 | 0.004 | 0.037 | 0.293 |
| 331.7 | A | -0.0262 -0.0919 0.2663 | 0.001 | 0.007 | 0.061 | -0.021 | -0.006 | 0.002 | 0.023 |
| 341.5 | A | 0.1713 0.2306 0.2070 | 0.024 | 0.043 | 0.035 | 0.038 | 0.029 | 0.032 | 0.034 |
| 350.0 | A | 0.0086 0.2256 0.2329 | 0.000 | 0.039 | 0.042 | 0.040 | 0.002 | 0.001 | 0.027 |
| 354.0 | A | 0.3477 0.1462 0.1053 | 0.091 | 0.016 | 0.008 | 0.012 | 0.027 | 0.038 | 0.038 |
| 359.5 | A | 0.2135 0.0817 0.0367 | 0.033 | 0.005 | 0.001 | 0.002 | 0.006 | 0.013 | 0.013 |
| 365.9 | A | -0.0035 -0.1964 0.2167 | 0.000 | 0.027 | 0.033 | -0.030 | -0.001 | 0.000 | 0.020 |
| 368.1 | A | 0.5099 -0.1065 -0.2039 | 0.180 | 0.008 | 0.029 | 0.015 | -0.072 | -0.038 | 0.072 |
| 381.5 | A | 0.0078 -0.1039 0.0556 | 0.000 | 0.007 | 0.002 | -0.004 | 0.000 | -0.001 | 0.003 |
| 386.3 | A | -0.0321 -0.0870 -0.0143 | 0.001 | 0.005 | 0.000 | 0.001 | 0.000 | 0.002 | 0.002 |
| 416.7 | A | 0.0171 -0.0429 -0.0332 | 0.000 | 0.001 | 0.001 | 0.001 | 0.000 | 0.000 | 0.001 |
| 570.9 | A | 0.3065 0.0055 -0.0023 | 0.027 | 0.000 | 0.000 | 0.000 | 0.000 | 0.000 | 0.009 |
| 575.3 | A | 0.1111 -0.0164 -0.2512 | 0.004 | 0.000 | 0.018 | 0.001 | -0.008 | -0.001 | 0.007 |
| 580.2 | A | 0.0815 0.0234 0.1839 | 0.002 | 0.000 | 0.009 | 0.001 | 0.004 | 0.001 | 0.004 |
| 590.4 | A | -0.1526 0.0093 0.3381 | 0.006 | 0.000 | 0.031 | 0.001 | -0.014 | 0.000 | 0.012 |
| 596.8 | A | 0.1012 0.0522 0.2315 | 0.003 | 0.001 | 0.014 | 0.003 | 0.006 | 0.001 | 0.006 |
| 607.6 | A | -0.4245 0.0076 -0.0804 | 0.046 | 0.000 | 0.002 | 0.000 | 0.009 | -0.001 | 0.016 |
| 611.1 | A | -0.1429 -0.0744 -0.2926 | 0.005 | 0.001 | 0.022 | 0.005 | 0.011 | 0.003 | 0.009 |
| 615.9 | A | 0.1150 0.0118 0.0347 | 0.003 | 0.000 | 0.000 | 0.000 | 0.001 | 0.000 | 0.001 |
| 618.9 | A | 0.0565 -0.0568 -0.2072 | 0.001 | 0.001 | 0.011 | 0.003 | -0.003 | -0.001 | 0.004 |
| 625.9 | A | 0.1947 -0.0058 -0.0087 | 0.009 | 0.000 | 0.000 | 0.000 | 0.000 | 0.000 | 0.003 |
| 629.2 | A | 0.1724 -0.0589 -0.2180 | 0.007 | 0.001 | 0.011 | 0.003 | -0.009 | -0.002 | 0.006 |
| 636.2 | A | -0.0448 -0.0690 -0.0255 | 0.000 | 0.001 | 0.000 | 0.000 | 0.000 | 0.001 | 0.001 |
| 719.3 | A | -0.0087 0.5303 -0.1836 | 0.000 | 0.051 | 0.006 | -0.018 | 0.000 | -0.001 | 0.019 |
| 719.9 | A | 0.0661 0.5477 -0.0477 | 0.001 | 0.054 | 0.000 | -0.005 | -0.001 | 0.007 | 0.019 |
| 723.8 | A | -0.0019 0.4894 0.0036 | 0.000 | 0.043 | 0.000 | 0.000 | 0.000 | 0.000 | 0.014 |
| 726.6 | A | 0.0068 -0.1208 0.0071 | 0.000 | 0.003 | 0.000 | 0.000 | 0.000 | 0.000 | 0.001 |
| 728.6 | A | -0.1481 0.1239 -0.0268 | 0.004 | 0.003 | 0.000 | -0.001 | 0.001 | -0.003 | 0.002 |
| 735.5 | A | -0.0618 0.0936 -0.0010 | 0.001 | 0.002 | 0.000 | 0.000 | 0.000 | -0.001 | 0.001 |
| 935.5 | A | -0.0201 0.1064 -0.0019 | 0.000 | 0.001 | 0.000 | 0.000 | 0.000 | 0.000 | 0.000 |
| 940.2 | A | 0.0126 -0.1423 -0.1270 | 0.000 | 0.002 | 0.002 | 0.002 | 0.000 | 0.000 | 0.001 |
| 953.3 | A | -0.0554 0.1795 -0.0935 | 0.000 | 0.003 | 0.001 | -0.002 | 0.001 | -0.001 | 0.002 |
| 957.2 | A | -0.0841 -0.2047 0.1001 | 0.001 | 0.004 | 0.001 | -0.002 | -0.001 | 0.002 | 0.002 |
| 961.6 | A | -0.0542 -0.1399 0.1193 | 0.000 | 0.002 | 0.001 | -0.002 | -0.001 | 0.001 | 0.001 |
| 964.0 | A | -0.0295 -0.2353 -0.0303 | 0.000 | 0.006 | 0.000 | 0.001 | 0.000 | 0.001 | 0.002 |
| 1200.1 | A | 0.7575 -0.4999 -2.6350 | 0.037 | 0.016 | 0.453 | 0.086 | -0.130 | -0.025 | 0.169 |
| 1210.7 | A | -2.5069 -0.1789 -0.4256 | 0.403 | 0.002 | 0.012 | 0.005 | 0.068 | 0.029 | 0.139 |
| 1213.0 | A | 1.3814 0.0874 -0.0859 | 0.122 | 0.000 | 0.000 | 0.000 | -0.008 | 0.008 | 0.041 |
| 1218.5 | A | 0.3830 -0.0563 -0.3137 | 0.009 | 0.000 | 0.006 | 0.001 | -0.008 | -0.001 | 0.005 |
| 1223.9 | A | 0.9692 -0.0898 0.0479 | 0.059 | 0.001 | 0.000 | 0.000 | 0.003 | -0.005 | 0.020 |
| 1233.1 | A | 0.9537 0.1994 1.8517 | 0.056 | 0.002 | 0.212 | 0.023 | 0.109 | 0.012 | 0.090 |
| 1236.8 | A | 0.4447 -0.1085 -0.9894 | 0.012 | 0.001 | 0.060 | 0.007 | -0.027 | -0.003 | 0.024 |
| 1244.0 | A | -0.0325 -0.0633 -0.3684 | 0.000 | 0.000 | 0.008 | 0.001 | 0.001 | 0.000 | 0.003 |
| 1257.3 | A | -0.9460 0.1976 0.0244 | 0.053 | 0.002 | 0.000 | 0.000 | -0.001 | -0.011 | 0.019 |
| 1262.0 | A | -0.3460 0.2029 0.2452 | 0.007 | 0.002 | 0.004 | 0.003 | -0.005 | -0.004 | 0.004 |
| 1307.0 | A | -0.0784 -0.0784 0.0055 | 0.000 | 0.000 | 0.000 | 0.000 | 0.000 | 0.000 | 0.000 |
| 1309.8 | A | -0.1857 -0.2092 -0.0850 | 0.002 | 0.002 | 0.000 | 0.001 | 0.001 | 0.002 | 0.002 |

With ε∞, the static permittivity is:

```
16.484  -1.019  -3.587
-1.019  11.058   1.670
-3.587   1.670  16.511
```

Its principal values are 10.59, 13.00 and 20.47, with a mean of 14.68, of which the lattice gives 71%. It is the value at fixed cell shape, harmonic and at 0 K.

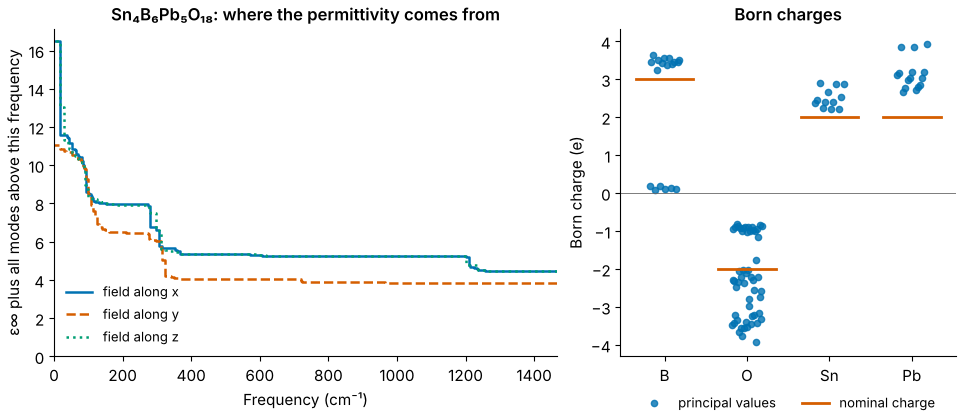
Left: the diagonal entries of the permittivity of ordering F2-6 (P1), as ε∞ plus what each real polar mode adds, summed from the highest mode down, so that they reach the static values at zero frequency. Right: the three principal values of the Born charge of each site, by element.

#### Longitudinal modes

A long longitudinal wave of polarisation carries its own field, which stiffens it. For a wave along the unit vector q, the dynamical matrix gains 4π(e²/4πε₀) (q·p)(q·p)′/(V q·ε∞·q) between any two polar modes. The table has the polar modes' frequencies in cm⁻¹, in order, without that field and for waves along each axis. A row needn't be one mode throughout, since the field mixes them.

| No field | q along x | q along y | q along z |
| --- | --- | --- | --- |
| 18.0 | 21.3 | 18.1 | 19.9 |
| 28.8 | 28.8 | 28.9 | 31.0 |
| 35.2 | 35.2 | 35.2 | 35.2 |
| 37.2 | 37.4 | 37.2 | 37.2 |
| 40.7 | 40.8 | 40.8 | 41.3 |
| 44.9 | 45.4 | 44.9 | 45.2 |
| 51.6 | 52.1 | 51.7 | 52.0 |
| 53.8 | 54.0 | 54.1 | 53.9 |
| 55.4 | 55.5 | 55.4 | 55.5 |
| 61.6 | 61.7 | 61.9 | 61.9 |
| 63.4 | 63.7 | 63.4 | 63.4 |
| 64.3 | 64.5 | 64.4 | 64.5 |
| 66.3 | 66.4 | 66.4 | 66.5 |
| 71.2 | 71.4 | 71.2 | 71.2 |
| 73.0 | 73.2 | 73.0 | 73.5 |
| 78.5 | 78.5 | 78.7 | 78.5 |
| 80.0 | 80.0 | 80.1 | 80.1 |
| 82.5 | 83.0 | 82.5 | 82.7 |
| 85.7 | 86.3 | 86.3 | 85.9 |
| 88.1 | 88.4 | 88.5 | 88.4 |
| 90.6 | 90.8 | 90.6 | 92.2 |
| 92.5 | 94.2 | 92.5 | 93.2 |
| 94.2 | 97.4 | 95.3 | 95.6 |
| 98.5 | 100.1 | 101.3 | 102.2 |
| 103.4 | 103.8 | 103.8 | 104.6 |
| 106.9 | 107.6 | 108.9 | 106.9 |
| 110.0 | 110.8 | 111.2 | 111.0 |
| 114.2 | 116.6 | 115.7 | 114.3 |
| 118.6 | 119.1 | 120.6 | 118.7 |
| 125.0 | 125.0 | 128.9 | 125.6 |
| 131.2 | 132.0 | 134.9 | 131.5 |
| 136.4 | 136.5 | 136.4 | 136.6 |
| 138.7 | 138.8 | 142.2 | 139.2 |
| 147.3 | 147.3 | 147.4 | 147.9 |
| 151.2 | 151.4 | 151.4 | 151.2 |
| 155.1 | 155.2 | 155.2 | 155.4 |
| 159.0 | 159.0 | 161.4 | 159.3 |
| 177.3 | 177.4 | 177.4 | 177.4 |
| 182.3 | 182.3 | 182.3 | 182.3 |
| 196.1 | 196.1 | 196.2 | 196.1 |
| 208.8 | 208.9 | 209.0 | 209.1 |
| 211.4 | 211.5 | 211.5 | 211.7 |
| 273.9 | 274.1 | 274.1 | 274.0 |
| 276.0 | 276.0 | 279.1 | 278.1 |
| 279.5 | 288.8 | 280.0 | 280.1 |
| 297.6 | 298.6 | 298.3 | 302.0 |
| 305.3 | 312.2 | 305.3 | 306.7 |
| 312.2 | 313.5 | 312.9 | 314.1 |
| 314.1 | 322.5 | 318.0 | 322.5 |
| 322.6 | 331.6 | 331.6 | 330.2 |
| 331.7 | 335.2 | 340.7 | 340.0 |
| 341.5 | 343.4 | 348.9 | 347.5 |
| 350.0 | 350.0 | 353.6 | 353.5 |
| 354.0 | 356.9 | 359.3 | 359.3 |
| 359.5 | 361.3 | 364.5 | 360.8 |
| 365.9 | 365.9 | 367.9 | 367.2 |
| 368.1 | 381.5 | 380.7 | 379.7 |
| 381.5 | 386.0 | 385.7 | 383.1 |
| 386.3 | 388.9 | 406.4 | 386.3 |
| 416.7 | 416.7 | 417.1 | 416.7 |
| 570.9 | 572.3 | 570.9 | 570.9 |
| 575.3 | 575.6 | 575.3 | 576.1 |
| 580.2 | 580.3 | 580.2 | 580.7 |
| 590.4 | 590.7 | 590.4 | 592.0 |
| 596.8 | 597.0 | 596.9 | 597.9 |
| 607.6 | 609.9 | 607.6 | 607.7 |
| 611.1 | 612.0 | 611.2 | 612.6 |
| 615.9 | 616.2 | 615.9 | 615.9 |
| 618.9 | 619.0 | 619.0 | 619.8 |
| 625.9 | 626.5 | 625.9 | 625.9 |
| 629.2 | 630.0 | 629.3 | 630.2 |
| 636.2 | 636.3 | 636.3 | 636.3 |
| 719.3 | 719.3 | 719.6 | 719.7 |
| 719.9 | 720.0 | 722.3 | 720.0 |
| 723.8 | 723.8 | 726.5 | 723.8 |
| 726.6 | 726.6 | 728.4 | 726.6 |
| 728.6 | 728.9 | 734.8 | 728.6 |
| 735.5 | 735.5 | 738.9 | 735.5 |
| 935.5 | 935.5 | 935.7 | 935.5 |
| 940.2 | 940.2 | 940.5 | 940.3 |
| 953.3 | 953.3 | 953.7 | 953.4 |
| 957.2 | 957.2 | 957.7 | 957.2 |
| 961.6 | 961.7 | 961.9 | 961.7 |
| 964.0 | 964.0 | 965.0 | 964.0 |
| 1200.1 | 1200.7 | 1202.7 | 1210.2 |
| 1210.7 | 1212.4 | 1211.1 | 1212.9 |
| 1213.0 | 1218.3 | 1213.1 | 1217.0 |
| 1218.5 | 1222.3 | 1218.5 | 1220.0 |
| 1223.9 | 1230.8 | 1224.0 | 1223.9 |
| 1233.1 | 1236.4 | 1233.5 | 1236.0 |
| 1236.8 | 1244.0 | 1236.9 | 1243.7 |
| 1244.0 | 1252.5 | 1244.0 | 1257.3 |
| 1257.3 | 1261.7 | 1257.8 | 1261.7 |
| 1262.0 | 1306.6 | 1262.5 | 1307.0 |
| 1307.0 | 1308.5 | 1307.1 | 1309.3 |
| 1309.8 | 1325.8 | 1310.3 | 1319.5 |

The Lyddane–Sachs–Teller relation checks the bookkeeping: the product of the squared frequencies with the field, over that without it, has to equal ε(0)/ε∞ along q. Along x the product is 3.684, and 16.484/4.474 = 3.684. Along y the product is 2.883, and 11.058/3.835 = 2.883. Along z the product is 3.674, and 16.511/4.494 = 3.674.

Over all directions the highest polar vibration reaches 1328 cm⁻¹, against 1310 without the field.

#### Error bars

The response was calculated again on the same structure in HSE06, from a mesh of 3×2×1, to see how much rests on the functional. That run printed:

```
  ε∞ (high-frequency dielectric tensor):
        4.190400    -0.011889    -0.031146
       -0.011889     3.640710     0.098087
       -0.031146     0.098087     4.194753
  Born effective charges Z* (e; rows j = field, columns β = displacement):
    site 0:
         3.49918   -0.64810   -0.28417
        -0.36360    0.37765    0.47261
         0.27675    0.38111    3.42497
    site 1:
         3.21221    0.39598   -0.29282
         0.32444    0.26497    0.50404
         0.30395    0.42691    3.41776
    site 2:
         3.52139    0.06353   -0.31369
         0.21880    0.48049    0.79107
         0.35360    0.88881    3.20426
    site 3:
         3.35642    0.16502   -0.36800
         0.22162    0.30484    0.64056
         0.35423    0.62959    3.39965
    site 4:
         3.45607    0.03995   -0.25619
         0.10605    0.26255    0.46012
         0.26581    0.42787    3.34764
    site 5:
         3.49182   -0.24047   -0.15726
        -0.07883    0.20358    0.33908
         0.20856    0.28318    3.41624
    site 6:
        -1.83156    0.71771   -0.06959
         0.58868   -1.87390   -0.69675
        -0.21622   -0.94231   -3.03796
    site 7:
        -1.83990    0.59116   -0.35153
         0.50393   -1.98020   -0.73444
        -0.43245   -1.13310   -2.84200
    site 8:
        -2.50316   -0.81194    0.86430
        -0.56820   -1.76956   -0.51307
         0.73578   -0.45720   -2.29777
    site 9:
        -2.98492    0.19065   -0.38094
        -0.01241   -1.32168    0.65361
        -0.61743    0.88124   -2.28553
    site 10:
        -3.11260    0.59070   -0.65742
         0.21527   -1.36230    0.61471
        -0.66458    0.86055   -2.22209
    site 11:
        -2.75252   -1.01858    0.90825
        -0.66662   -1.76674   -0.22510
         0.68857   -0.10257   -2.26091
    site 12:
        -1.68989    0.43908   -0.28484
         0.29239   -2.03405   -0.91957
        -0.43742   -1.38423   -2.99787
    site 13:
        -2.01178    0.52665   -0.46346
         0.37456   -1.92523   -0.77349
        -0.63818   -1.14227   -2.93530
    site 14:
        -2.98180    0.38688   -0.53612
         0.13410   -1.43433    0.58292
        -0.60077    0.74627   -2.16624
    site 15:
        -2.73740   -0.97108    1.00865
        -0.67165   -1.71411   -0.17260
         0.75241   -0.12153   -2.07365
    site 16:
        -2.92360    0.01947   -0.06433
        -0.13238   -1.47010    0.73422
        -0.19628    0.86169   -2.38959
    site 17:
        -2.63697   -0.92126    0.88684
        -0.71763   -1.68072   -0.24462
         0.76164   -0.20031   -2.32616
    site 18:
        -1.81625    0.64392   -0.19119
         0.60143   -1.98427   -0.65927
        -0.25454   -0.91191   -2.74913
    site 19:
        -2.11800    0.69397   -0.21268
         0.63071   -1.82228   -0.62489
        -0.28735   -0.78635   -2.86807
    site 20:
        -3.15634    0.66844   -0.84735
         0.32816   -1.31165    0.50168
        -0.98412    0.80789   -2.19283
    site 21:
        -2.67134   -0.78495    0.92702
        -0.49393   -1.83504   -0.26872
         0.68152   -0.07882   -2.32709
    site 22:
        -2.97531    0.11363   -0.10589
        -0.01223   -1.30139    0.75974
        -0.30397    0.96356   -2.48755
    site 23:
        -2.48280   -0.87332    0.77934
        -0.59333   -1.73477   -0.55212
         0.74347   -0.40823   -2.58116
    site 24:
         2.47942   -0.04286    0.00144
        -0.05988    2.90166   -0.08778
         0.04979   -0.03958    2.41407
    site 25:
         2.29919    0.07208   -0.01968
         0.00580    2.65855   -0.08400
        -0.02943   -0.10845    2.48168
    site 26:
         2.25399   -0.04593   -0.02883
        -0.03083    2.89839    0.02177
        -0.05221    0.18460    2.46329
    site 27:
         2.56747    0.12441    0.02921
         0.03988    2.78768   -0.18857
         0.05679   -0.29599    2.39024
    site 28:
         3.11184    0.00353    0.14426
        -0.11075    3.83965   -0.06424
        -0.17309   -0.05124    3.15466
    site 29:
         2.87259   -0.15582   -0.02201
        -0.02031    2.85538    0.04576
        -0.05818    0.16166    2.79088
    site 30:
         3.21034    0.08065    0.16317
         0.02139    3.79172   -0.21437
        -0.18332   -0.19386    3.09459
    site 31:
         2.84165    0.05230    0.01715
         0.06625    2.79249    0.02852
         0.03135   -0.05893    2.82898
    site 32:
         3.05254   -0.06540    0.17837
        -0.14087    3.90273   -0.12677
        -0.13471   -0.08805    3.21199
  Z* charge neutrality: 4.931e-6 e pre-enforcement
```

Its mean ε∞ is 4.0086, and its Born charges differ from the first run's by at most 0.063 e. Our DFT code warns that this run's mesh is coarse for a field.

The mean of ε∞ is 4.27 ± 0.01. Worked out again, it changes by 0.008 with ε∞ raised by the program's estimate of its error. With the field's response in HSE06 instead it is 4.01, which the error bar leaves out.

The mean static permittivity is 14.68 ± 2.19. Worked out again, it changes by 2.187 with every frequency raised by 8.83%, as the tests moved the first frozen mode, with its noise added in quadrature; by 0.045 with the Born charges raised by the program's estimate of their error; by 0.008 with ε∞ raised by the program's estimate of its error. In quadrature those give 2.188. With the field's response in HSE06 instead it is 14.80, which the error bar leaves out.

The error bars are numerical, and rounded up. They leave out the functional's own error, which is usually the larger, and all effects of temperature.

### Ordering F2-1 (P1)

#### The electrons' response

A steady field polarises the electrons while the nuclei stay where they are. Density-functional perturbation theory gives that response, local fields included, here in r²SCAN in our DFT code, starting from a mesh of 4×3×2 k-points. The cell is the one that was relaxed for the vibrations, in r²SCAN+rVV10, and the axes are its Cartesian ones. The gap in this run is 2.20 eV.

It returned the following, as our script lays it out, with the sites numbered from 0 in the order B1, B2, B3, B4, B5, B6, O1, O2, O3, O4, O5, O6, O7, O8, O9, O10, O11, O12, O13, O14, O15, O16, O17, O18, Sn1, Sn2, Sn3, Sn4, Pb1, Pb2, Pb3, Pb4, Pb5.

```
  ε∞ (high-frequency dielectric tensor):
        4.490511     0.000312    -0.008781
        0.000312     3.836146     0.106440
       -0.008781     0.106440     4.440328
  Born effective charges Z* (e; rows j = field, columns β = displacement):
    site 0:
          3.503980    -0.184244     0.286895
         -0.258633     0.503488     0.836149
         -0.335725     1.079732     2.919547
    site 1:
          3.422759     0.028421     0.367838
         -0.087767     0.235886     0.538388
         -0.294284     0.437822     3.495299
    site 2:
          3.318501    -0.313704     0.282989
         -0.290139     0.257621     0.634958
         -0.311244     0.701755     3.288343
    site 3:
          3.471710     0.757998     0.298474
          0.472610     0.314877     0.354230
         -0.144130     0.255498     3.382547
    site 4:
          3.508298     0.081769     0.098755
         -0.022624     0.219596     0.593522
         -0.394673     0.686752     3.280609
    site 5:
          3.354877    -0.217402     0.318892
         -0.184585     0.223619     0.286443
         -0.323293     0.191579     3.433581
    site 6:
         -1.931435    -0.351824     0.407046
         -0.258063    -1.963828    -0.875533
          0.490873    -1.233157    -2.878435
    site 7:
         -1.811487    -0.520442     0.401266
         -0.355121    -1.988602    -0.704981
          0.593575    -1.122454    -2.842292
    site 8:
         -2.577452     0.981676    -0.829586
          0.765321    -1.773406    -0.321052
         -0.698401    -0.298119    -2.294941
    site 9:
         -3.008669    -0.139601     0.101173
          0.099570    -1.433626     0.663272
          0.212933     0.803879    -2.343753
    site 10:
         -2.915415    -0.262058     0.472403
         -0.051966    -1.413405     0.643958
          0.484936     0.810060    -2.241364
    site 11:
         -2.800678     0.912649    -1.159590
          0.593957    -1.506381    -0.049316
         -0.855994     0.002186    -2.144018
    site 12:
         -1.794824    -0.538289     0.353093
         -0.427474    -1.934500    -0.793288
          0.450768    -1.203323    -2.836153
    site 13:
         -1.921068    -0.728111     0.131198
         -0.628961    -1.943149    -0.564940
          0.247575    -0.806190    -2.863108
    site 14:
         -3.145366    -0.481739     0.563852
         -0.143568    -1.336527     0.556991
          0.638999     0.823942    -2.187731
    site 15:
         -2.686821     0.995625    -0.817140
          0.644124    -1.797536    -0.372981
         -0.594520    -0.225019    -2.261918
    site 16:
         -2.917920    -0.227147     0.418172
         -0.014520    -1.292546     0.709918
          0.592796     0.963867    -2.401810
    site 17:
         -2.631204     0.829449    -1.028379
          0.519880    -1.564899    -0.276424
         -0.850827    -0.220544    -2.284550
    site 18:
         -1.898740    -0.653608     0.218110
         -0.536422    -1.808092    -0.767829
          0.311229    -0.951684    -2.896516
    site 19:
         -1.801364    -0.627648     0.232817
         -0.601787    -1.941030    -0.547422
          0.342431    -0.810165    -2.740657
    site 20:
         -3.143625    -0.211226     0.147671
         -0.015089    -1.278169     0.655766
          0.261069     0.877505    -2.294303
    site 21:
         -2.318780     0.874871    -0.617234
          0.644874    -1.925562    -0.775299
         -0.560019    -0.682100    -2.520356
    site 22:
         -3.133610    -0.752167     0.869927
         -0.398983    -1.317795     0.516657
          0.950433     0.781273    -2.153919
    site 23:
         -2.707187     0.795391    -0.939413
          0.483755    -1.756389    -0.200453
         -0.682989    -0.045984    -2.271263
    site 24:
          2.313693     0.046454    -0.059900
         -0.034951     2.820941     0.092016
          0.035990     0.289955     2.324056
    site 25:
          2.333822    -0.093998    -0.059929
         -0.065175     2.687918    -0.060610
         -0.046239    -0.001510     2.362823
    site 26:
          2.460006     0.072054    -0.034613
          0.059890     2.798031    -0.094615
         -0.071958    -0.163879     2.366675
    site 27:
          2.506292    -0.143997    -0.024260
         -0.054854     2.782620    -0.189283
         -0.080238    -0.223745     2.351854
    site 28:
          2.803231     0.141121     0.018206
          0.034893     2.857439    -0.031964
          0.056281     0.003603     2.819750
    site 29:
          3.197007    -0.110379    -0.158070
         -0.077720     3.817121    -0.199922
          0.197445    -0.204673     3.112562
    site 30:
          3.044405     0.069034    -0.184928
          0.101895     3.861089    -0.118474
          0.137320    -0.136499     3.215335
    site 31:
          2.789178    -0.044383     0.093047
          0.004319     2.751878    -0.000728
          0.085899    -0.264418     2.941148
    site 32:
          3.117884     0.015454    -0.168780
          0.083314     3.843319    -0.137155
          0.153983    -0.115943     3.162954
  Z* charge neutrality: 0.00903134 e pre-enforcement
  ε∞ is read to err by 0.009716, Z* by 0.005030 e
```

This build chooses its own k-points for the field. Its relative estimates, times the values, put the error of ε∞ at 0.00972 and that of the charges at 0.00503 e.

The principal values of the electronic permittivity ε∞ are 3.818, 4.456 and 4.493, with a mean of 4.256. Their square roots, 1.954, 2.111 and 2.120, are the refractive indices well below the gap and above the vibrations.

#### Born charges

A Born charge Z*(αβ) is the dipole along α that appears for each Å that the atom moves along β, which is also the force along β in a field along α. The charges have to sum to zero over the cell. Our DFT code's raw ones missed that by 0.009 e, which it took off itself. The printed tensors come to the following in e, for one atom of each site:

| Site | Atoms | Mean | Principal values of the symmetric part |
| --- | --- | --- | --- |
| B1 | 1 | 2.309 | 0.16 3.22 3.55 |
| B2 | 1 | 2.385 | 0.16 3.42 3.57 |
| B3 | 1 | 2.288 | 0.09 3.30 3.47 |
| B4 | 1 | 2.390 | 0.17 3.34 3.66 |
| B5 | 1 | 2.336 | 0.09 3.31 3.61 |
| B6 | 1 | 2.337 | 0.19 3.36 3.45 |
| O1 | 1 | -2.258 | -3.60 -2.18 -1.00 |
| O2 | 1 | -2.214 | -3.45 -2.26 -0.94 |
| O3 | 1 | -2.215 | -3.39 -2.38 -0.87 |
| O4 | 1 | -2.262 | -3.08 -2.69 -1.02 |
| O5 | 1 | -2.190 | -3.30 -2.28 -0.98 |
| O6 | 1 | -2.150 | -3.70 -1.82 -0.93 |
| O7 | 1 | -2.188 | -3.48 -2.21 -0.87 |
| O8 | 1 | -2.242 | -3.25 -2.44 -1.04 |
| O9 | 1 | -2.223 | -3.59 -2.12 -0.95 |
| O10 | 1 | -2.249 | -3.39 -2.37 -0.99 |
| O11 | 1 | -2.204 | -3.39 -2.39 -0.83 |
| O12 | 1 | -2.160 | -3.49 -2.11 -0.89 |
| O13 | 1 | -2.201 | -3.37 -2.32 -0.91 |
| O14 | 1 | -2.161 | -3.13 -2.36 -0.99 |
| O15 | 1 | -2.239 | -3.24 -2.60 -0.87 |
| O16 | 1 | -2.255 | -3.04 -2.90 -0.82 |
| O17 | 1 | -2.202 | -3.94 -1.70 -0.96 |
| O18 | 1 | -2.245 | -3.45 -2.11 -1.17 |
| Sn1 | 1 | 2.486 | 2.26 2.32 2.89 |
| Sn2 | 1 | 2.462 | 2.28 2.40 2.71 |
| Sn3 | 1 | 2.542 | 2.32 2.45 2.85 |
| Sn4 | 1 | 2.547 | 2.24 2.52 2.88 |
| Pb1 | 1 | 2.827 | 2.72 2.83 2.92 |
| Pb2 | 1 | 3.376 | 3.06 3.18 3.88 |
| Pb3 | 1 | 3.374 | 3.03 3.19 3.89 |
| Pb4 | 1 | 2.827 | 2.68 2.76 3.04 |
| Pb5 | 1 | 3.375 | 3.11 3.14 3.87 |

The mean Born charges are +2.34 on B (nominally +3), -2.21 on O (nominally -2), +2.51 on Sn (nominally +2) and +3.16 on Pb (nominally +2). A Born charge differs from the ion's own charge because electrons shift along the bonds as their lengths change. The nominal charges are only those assumed for the formula, and needn't be the ions' own.

#### The lattice's part

In a slow field the ions move too, along the modes that were calculated for the vibrations at Γ. A mode with the mass-weighted eigenvector e has the dipole p(α) = Σ Z*(αβ) e(β)/√m, summed over the atoms, and adds 4π(e²/4πε₀) p(α) p(β)/(V ω²) to the permittivity, where e²/4πε₀ = 14.400 eV Å.

For the mode that adds most, at 96 cm⁻¹ (A), |p|² is 0.17056 e²/amu, ω² is 0.03394 eV/Å²/amu and V is 523.51 Å³. So it adds 4π × 14.400 × 0.17056/(523.51 × 0.03394) = 1.737 to the trace, or 0.579 to the mean. All the real modes that carry a dipole follow.

| cm⁻¹ | Symmetry | Dipole p (e/√amu) | Δε xx | yy | zz | yz | xz | xy | Mean |
| --- | --- | --- | --- | --- | --- | --- | --- | --- | --- |
| 31.8 | A | -0.0640 -0.0129 -0.0272 | 0.381 | 0.015 | 0.069 | 0.033 | 0.162 | 0.077 | 0.155 |
| 32.5 | A | 0.0146 -0.0031 0.0248 | 0.019 | 0.001 | 0.055 | -0.007 | 0.032 | -0.004 | 0.025 |
| 38.7 | A | 0.0263 -0.0043 0.0225 | 0.044 | 0.001 | 0.032 | -0.006 | 0.037 | -0.007 | 0.025 |
| 39.2 | A | 0.0192 0.0018 -0.0303 | 0.022 | 0.000 | 0.056 | -0.003 | -0.036 | 0.002 | 0.026 |
| 42.5 | A | 0.0986 0.0508 0.0679 | 0.506 | 0.135 | 0.240 | 0.180 | 0.349 | 0.261 | 0.294 |
| 51.6 | A | -0.0102 -0.0084 -0.0133 | 0.004 | 0.002 | 0.006 | 0.004 | 0.005 | 0.003 | 0.004 |
| 53.4 | A | 0.0321 -0.0325 -0.0960 | 0.034 | 0.035 | 0.304 | 0.103 | -0.102 | -0.034 | 0.124 |
| 54.1 | A | 0.0472 -0.0349 -0.0746 | 0.072 | 0.039 | 0.179 | 0.084 | -0.113 | -0.053 | 0.096 |
| 58.0 | A | -0.0100 -0.0146 0.1799 | 0.003 | 0.006 | 0.905 | -0.073 | -0.050 | 0.004 | 0.305 |
| 61.9 | A | -0.0546 -0.0093 0.0744 | 0.073 | 0.002 | 0.135 | -0.017 | -0.100 | 0.012 | 0.070 |
| 63.1 | A | 0.0892 0.0207 0.0483 | 0.188 | 0.010 | 0.055 | 0.024 | 0.102 | 0.043 | 0.084 |
| 64.6 | A | -0.0483 -0.0379 0.0354 | 0.052 | 0.032 | 0.028 | -0.030 | -0.039 | 0.041 | 0.038 |
| 66.4 | A | -0.0425 -0.0176 0.0021 | 0.038 | 0.007 | 0.000 | -0.001 | -0.002 | 0.016 | 0.015 |
| 72.6 | A | -0.1854 -0.0288 -0.0289 | 0.613 | 0.015 | 0.015 | 0.015 | 0.096 | 0.095 | 0.214 |
| 73.6 | A | -0.0424 0.0211 0.0414 | 0.031 | 0.008 | 0.030 | 0.015 | -0.030 | -0.016 | 0.023 |
| 76.4 | A | -0.0840 0.0237 0.0354 | 0.114 | 0.009 | 0.020 | 0.014 | -0.048 | -0.032 | 0.048 |
| 80.9 | A | 0.0252 -0.0839 -0.0365 | 0.009 | 0.101 | 0.019 | 0.044 | -0.013 | -0.030 | 0.043 |
| 82.4 | A | 0.1258 0.0947 -0.1598 | 0.219 | 0.124 | 0.354 | -0.210 | -0.278 | 0.165 | 0.232 |
| 84.1 | A | -0.0295 -0.0186 -0.0329 | 0.012 | 0.005 | 0.014 | 0.008 | 0.013 | 0.007 | 0.010 |
| 86.9 | A | 0.0657 -0.1147 -0.0818 | 0.054 | 0.164 | 0.083 | 0.117 | -0.067 | -0.094 | 0.100 |
| 92.9 | A | 0.2058 0.0698 0.0641 | 0.462 | 0.053 | 0.045 | 0.049 | 0.144 | 0.157 | 0.186 |
| 94.9 | A | 0.2932 -0.0586 0.1688 | 0.898 | 0.036 | 0.298 | -0.103 | 0.517 | -0.179 | 0.410 |
| 96.1 | A | 0.0312 -0.3492 -0.2183 | 0.010 | 1.242 | 0.485 | 0.776 | -0.069 | -0.111 | 0.579 |
| 101.1 | A | -0.1316 -0.1651 0.2420 | 0.159 | 0.250 | 0.538 | -0.367 | -0.293 | 0.200 | 0.316 |
| 105.1 | A | 0.0699 -0.0189 -0.0647 | 0.042 | 0.003 | 0.036 | 0.010 | -0.039 | -0.011 | 0.027 |
| 108.6 | A | 0.0267 -0.0993 -0.1010 | 0.006 | 0.079 | 0.081 | 0.080 | -0.021 | -0.021 | 0.055 |
| 112.8 | A | 0.0789 0.3196 -0.0796 | 0.046 | 0.754 | 0.047 | -0.188 | -0.046 | 0.186 | 0.282 |
| 113.7 | A | -0.1143 0.2795 -0.1142 | 0.095 | 0.568 | 0.095 | -0.232 | 0.095 | -0.232 | 0.253 |
| 119.0 | A | -0.0304 -0.0425 -0.0326 | 0.006 | 0.012 | 0.007 | 0.009 | 0.007 | 0.009 | 0.008 |
| 121.9 | A | -0.0414 0.2350 -0.1153 | 0.011 | 0.349 | 0.084 | -0.171 | 0.030 | -0.062 | 0.148 |
| 134.0 | A | -0.0147 0.0535 -0.0098 | 0.001 | 0.015 | 0.000 | -0.003 | 0.001 | -0.004 | 0.006 |
| 137.2 | A | -0.0274 -0.1603 0.0074 | 0.004 | 0.128 | 0.000 | -0.006 | -0.001 | 0.022 | 0.044 |
| 140.4 | A | -0.0730 0.0146 0.1521 | 0.025 | 0.001 | 0.110 | 0.011 | -0.053 | -0.005 | 0.046 |
| 144.0 | A | 0.0032 -0.0490 0.0937 | 0.000 | 0.011 | 0.040 | -0.021 | 0.001 | -0.001 | 0.017 |
| 155.1 | A | 0.0558 -0.1608 -0.0018 | 0.012 | 0.101 | 0.000 | 0.001 | 0.000 | -0.035 | 0.038 |
| 159.7 | A | 0.0093 -0.0673 0.0197 | 0.000 | 0.017 | 0.001 | -0.005 | 0.001 | -0.002 | 0.006 |
| 163.6 | A | 0.0458 0.1665 -0.1825 | 0.007 | 0.097 | 0.117 | -0.107 | -0.029 | 0.027 | 0.074 |
| 176.6 | A | -0.0238 -0.0018 -0.0293 | 0.002 | 0.000 | 0.003 | 0.000 | 0.002 | 0.000 | 0.001 |
| 183.6 | A | -0.0246 0.0007 0.0716 | 0.002 | 0.000 | 0.014 | 0.000 | -0.005 | 0.000 | 0.005 |
| 197.9 | A | -0.0022 -0.0226 -0.0773 | 0.000 | 0.001 | 0.014 | 0.004 | 0.000 | 0.000 | 0.005 |
| 208.7 | A | -0.0260 -0.0706 -0.1124 | 0.001 | 0.011 | 0.027 | 0.017 | 0.006 | 0.004 | 0.013 |
| 212.2 | A | -0.1078 0.0160 -0.0495 | 0.024 | 0.001 | 0.005 | -0.002 | 0.011 | -0.004 | 0.010 |
| 266.3 | A | -0.5920 -0.2841 -0.3182 | 0.464 | 0.107 | 0.134 | 0.120 | 0.250 | 0.223 | 0.235 |
| 279.9 | A | 0.0561 0.5219 0.5466 | 0.004 | 0.327 | 0.358 | 0.342 | 0.037 | 0.035 | 0.230 |
| 283.3 | A | 0.7784 0.0534 -0.2023 | 0.710 | 0.003 | 0.048 | -0.013 | -0.184 | 0.049 | 0.254 |
| 295.0 | A | 0.3783 -0.1149 -0.2527 | 0.155 | 0.014 | 0.069 | 0.031 | -0.103 | -0.047 | 0.079 |
| 304.0 | A | -0.5408 0.2594 -0.9576 | 0.297 | 0.068 | 0.933 | -0.253 | 0.527 | -0.143 | 0.433 |
| 309.3 | A | 0.7618 0.4819 -0.7830 | 0.570 | 0.228 | 0.602 | -0.371 | -0.586 | 0.361 | 0.467 |
| 314.1 | A | -0.4346 0.8913 0.0038 | 0.180 | 0.757 | 0.000 | 0.003 | -0.002 | -0.369 | 0.312 |
| 322.2 | A | 0.0440 0.1932 -0.2221 | 0.002 | 0.034 | 0.045 | -0.039 | -0.009 | 0.008 | 0.027 |
| 332.6 | A | -0.1586 0.8665 0.2405 | 0.021 | 0.638 | 0.049 | 0.177 | -0.032 | -0.117 | 0.236 |
| 338.3 | A | 0.2492 -0.1036 0.1520 | 0.051 | 0.009 | 0.019 | -0.013 | 0.031 | -0.021 | 0.026 |
| 343.5 | A | 0.2850 0.1614 0.0348 | 0.065 | 0.021 | 0.001 | 0.004 | 0.008 | 0.037 | 0.029 |
| 349.1 | A | -0.0751 -0.0595 0.0167 | 0.004 | 0.003 | 0.000 | -0.001 | -0.001 | 0.003 | 0.002 |
| 355.5 | A | 0.0092 -0.3340 -0.2745 | 0.000 | 0.083 | 0.056 | 0.068 | -0.002 | -0.002 | 0.046 |
| 364.3 | A | 0.0113 -0.2771 0.2354 | 0.000 | 0.054 | 0.039 | -0.046 | 0.002 | -0.002 | 0.031 |
| 374.4 | A | 0.4037 0.1438 0.3512 | 0.109 | 0.014 | 0.083 | 0.034 | 0.095 | 0.039 | 0.069 |
| 391.9 | A | 0.0321 0.0624 -0.0051 | 0.001 | 0.002 | 0.000 | 0.000 | 0.000 | 0.001 | 0.001 |
| 394.8 | A | 0.0702 0.0328 -0.1134 | 0.003 | 0.001 | 0.008 | -0.002 | -0.005 | 0.001 | 0.004 |
| 417.7 | A | -0.0923 -0.0142 0.0951 | 0.005 | 0.000 | 0.005 | -0.001 | -0.005 | 0.001 | 0.003 |
| 566.0 | A | 0.2215 -0.0048 -0.0751 | 0.014 | 0.000 | 0.002 | 0.000 | -0.005 | 0.000 | 0.005 |
| 569.6 | A | -0.0278 -0.0279 -0.0989 | 0.000 | 0.000 | 0.003 | 0.001 | 0.001 | 0.000 | 0.001 |
| 571.9 | A | 0.0739 0.0397 0.3156 | 0.002 | 0.000 | 0.029 | 0.004 | 0.007 | 0.001 | 0.010 |
| 591.3 | A | -0.1416 0.1010 0.2903 | 0.005 | 0.003 | 0.023 | 0.008 | -0.011 | -0.004 | 0.010 |
| 595.2 | A | 0.3484 0.0138 0.1038 | 0.032 | 0.000 | 0.003 | 0.000 | 0.010 | 0.001 | 0.012 |
| 600.2 | A | -0.1723 -0.0318 -0.1999 | 0.008 | 0.000 | 0.010 | 0.002 | 0.009 | 0.001 | 0.006 |
| 613.4 | A | -0.1867 0.0000 -0.1705 | 0.009 | 0.000 | 0.007 | 0.000 | 0.008 | 0.000 | 0.005 |
| 624.7 | A | -0.3437 0.0553 0.3493 | 0.028 | 0.001 | 0.029 | 0.005 | -0.029 | -0.005 | 0.020 |
| 626.4 | A | -0.1856 0.0742 0.0036 | 0.008 | 0.001 | 0.000 | 0.000 | 0.000 | -0.003 | 0.003 |
| 628.7 | A | -0.1944 -0.0756 -0.0782 | 0.009 | 0.001 | 0.001 | 0.001 | 0.004 | 0.003 | 0.004 |
| 633.4 | A | 0.0248 -0.0769 0.0784 | 0.000 | 0.001 | 0.001 | -0.001 | 0.000 | 0.000 | 0.001 |
| 635.9 | A | -0.0261 -0.0042 -0.1050 | 0.000 | 0.000 | 0.003 | 0.000 | 0.001 | 0.000 | 0.001 |
| 719.2 | A | 0.0279 0.4621 -0.1246 | 0.000 | 0.039 | 0.003 | -0.010 | -0.001 | 0.002 | 0.014 |
| 720.4 | A | 0.0530 0.6661 -0.0442 | 0.001 | 0.080 | 0.000 | -0.005 | 0.000 | 0.006 | 0.027 |
| 722.6 | A | 0.0661 -0.4487 0.0633 | 0.001 | 0.036 | 0.001 | -0.005 | 0.001 | -0.005 | 0.013 |
| 726.7 | A | -0.0073 0.0058 -0.0998 | 0.000 | 0.000 | 0.002 | 0.000 | 0.000 | 0.000 | 0.001 |
| 728.7 | A | -0.1395 0.0411 0.0200 | 0.003 | 0.000 | 0.000 | 0.000 | 0.000 | -0.001 | 0.001 |
| 734.8 | A | -0.0172 -0.1015 0.1622 | 0.000 | 0.002 | 0.005 | -0.003 | 0.000 | 0.000 | 0.002 |
| 935.7 | A | -0.1004 -0.0975 0.0168 | 0.001 | 0.001 | 0.000 | 0.000 | 0.000 | 0.001 | 0.001 |
| 941.7 | A | -0.0158 -0.1625 -0.1089 | 0.000 | 0.003 | 0.001 | 0.002 | 0.000 | 0.000 | 0.001 |
| 951.2 | A | 0.0223 -0.2143 0.0893 | 0.000 | 0.005 | 0.001 | -0.002 | 0.000 | 0.000 | 0.002 |
| 952.7 | A | -0.0071 0.1113 -0.1393 | 0.000 | 0.001 | 0.002 | -0.002 | 0.000 | 0.000 | 0.001 |
| 959.3 | A | -0.0199 0.1714 0.1005 | 0.000 | 0.003 | 0.001 | 0.002 | 0.000 | 0.000 | 0.001 |
| 962.2 | A | -0.0759 0.2158 -0.0438 | 0.001 | 0.005 | 0.000 | -0.001 | 0.000 | -0.002 | 0.002 |
| 1195.4 | A | -0.0346 0.4579 2.5235 | 0.000 | 0.014 | 0.419 | 0.076 | -0.006 | -0.001 | 0.144 |
| 1199.7 | A | 2.4770 0.0974 0.0264 | 0.401 | 0.001 | 0.000 | 0.000 | 0.004 | 0.016 | 0.134 |
| 1213.2 | A | -0.3143 -0.2060 -0.9719 | 0.006 | 0.003 | 0.060 | 0.013 | 0.020 | 0.004 | 0.023 |
| 1214.1 | A | -0.2003 0.1541 0.0849 | 0.003 | 0.002 | 0.000 | 0.001 | -0.001 | -0.002 | 0.002 |
| 1224.0 | A | 0.6168 0.0207 0.3295 | 0.024 | 0.000 | 0.007 | 0.000 | 0.013 | 0.001 | 0.010 |
| 1225.8 | A | -1.4865 0.1362 -0.5591 | 0.138 | 0.001 | 0.020 | -0.005 | 0.052 | -0.013 | 0.053 |
| 1238.9 | A | -0.8332 0.3626 1.8431 | 0.043 | 0.008 | 0.208 | 0.041 | -0.094 | -0.019 | 0.086 |
| 1255.8 | A | -0.7245 0.1388 -0.1427 | 0.031 | 0.001 | 0.001 | -0.001 | 0.006 | -0.006 | 0.011 |
| 1260.8 | A | -1.0329 -0.2532 0.0747 | 0.063 | 0.004 | 0.000 | -0.001 | -0.005 | 0.015 | 0.022 |
| 1268.8 | A | 0.9421 0.0340 0.0800 | 0.052 | 0.000 | 0.000 | 0.000 | 0.004 | 0.002 | 0.017 |
| 1304.8 | A | -0.0542 0.1396 0.2761 | 0.000 | 0.001 | 0.004 | 0.002 | -0.001 | 0.000 | 0.002 |
| 1317.8 | A | -0.0651 0.0577 -0.4424 | 0.000 | 0.000 | 0.011 | -0.001 | 0.002 | 0.000 | 0.004 |

With ε∞, the static permittivity is:

```
12.316   0.444   0.175
 0.444  10.857   0.313
 0.175   0.313  12.396
```

Its principal values are 10.69, 12.19 and 12.69, with a mean of 11.86, of which the lattice gives 64%. It is the value at fixed cell shape, harmonic and at 0 K.

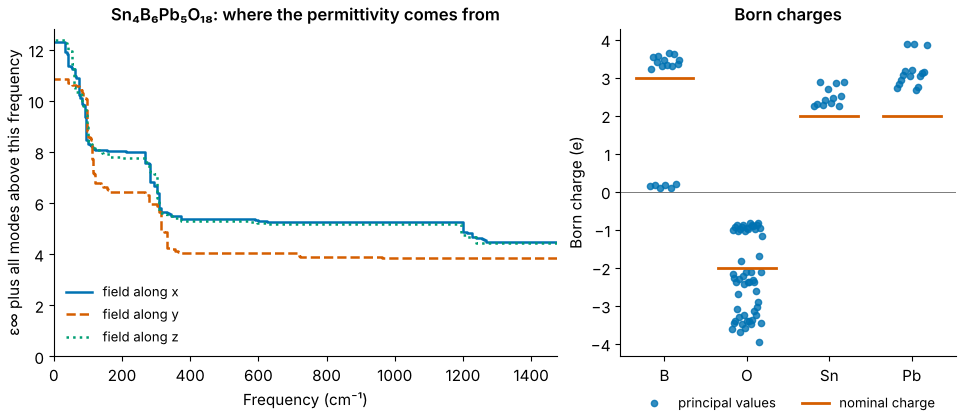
Left: the diagonal entries of the permittivity of ordering F2-1 (P1), as ε∞ plus what each real polar mode adds, summed from the highest mode down, so that they reach the static values at zero frequency. Right: the three principal values of the Born charge of each site, by element.

#### Longitudinal modes

A long longitudinal wave of polarisation carries its own field, which stiffens it. For a wave along the unit vector q, the dynamical matrix gains 4π(e²/4πε₀) (q·p)(q·p)′/(V q·ε∞·q) between any two polar modes. The table has the polar modes' frequencies in cm⁻¹, in order, without that field and for waves along each axis. A row needn't be one mode throughout, since the field mixes them.

| No field | q along x | q along y | q along z |
| --- | --- | --- | --- |
| 31.8 | 32.2 | 31.8 | 31.8 |
| 32.5 | 32.5 | 32.5 | 32.5 |
| 38.7 | 38.8 | 38.7 | 38.7 |
| 39.2 | 39.2 | 39.2 | 39.2 |
| 42.5 | 43.4 | 42.7 | 42.9 |
| 51.6 | 51.6 | 51.6 | 51.6 |
| 53.4 | 53.4 | 53.4 | 53.6 |
| 54.1 | 54.3 | 54.2 | 54.5 |
| 58.0 | 58.0 | 58.0 | 60.0 |
| 61.9 | 62.1 | 61.9 | 62.5 |
| 63.1 | 63.5 | 63.2 | 63.5 |
| 64.6 | 64.7 | 64.7 | 64.8 |
| 66.4 | 66.5 | 66.4 | 66.4 |
| 72.6 | 73.5 | 72.6 | 72.6 |
| 73.6 | 74.3 | 73.6 | 73.7 |
| 76.4 | 76.9 | 76.4 | 76.4 |
| 80.9 | 80.9 | 81.1 | 80.9 |
| 82.4 | 83.1 | 82.7 | 83.4 |
| 84.1 | 84.2 | 84.1 | 84.2 |
| 86.9 | 87.1 | 87.3 | 87.2 |
| 92.9 | 93.4 | 93.0 | 93.0 |
| 94.9 | 96.1 | 94.9 | 95.2 |
| 96.1 | 99.5 | 99.1 | 98.0 |
| 101.1 | 103.8 | 102.9 | 104.4 |
| 105.1 | 106.3 | 105.1 | 106.2 |
| 108.6 | 108.7 | 108.8 | 109.7 |
| 112.8 | 113.1 | 113.3 | 113.1 |
| 113.7 | 115.4 | 118.8 | 115.3 |
| 119.0 | 119.1 | 119.5 | 119.1 |
| 121.9 | 122.0 | 130.1 | 123.0 |
| 134.0 | 134.0 | 134.3 | 134.0 |
| 137.2 | 137.2 | 140.1 | 137.2 |
| 140.4 | 140.6 | 140.6 | 141.4 |
| 144.0 | 144.0 | 144.3 | 144.6 |
| 155.1 | 155.2 | 156.6 | 155.1 |
| 159.7 | 159.7 | 160.0 | 159.7 |
| 163.6 | 163.6 | 165.8 | 164.9 |
| 176.6 | 176.6 | 176.6 | 176.6 |
| 183.6 | 183.7 | 183.6 | 183.8 |
| 197.9 | 197.9 | 197.9 | 198.0 |
| 208.7 | 208.7 | 208.9 | 209.0 |
| 212.2 | 212.5 | 212.2 | 212.3 |
| 266.3 | 269.6 | 267.4 | 267.4 |
| 279.9 | 279.9 | 283.1 | 282.2 |
| 283.3 | 289.4 | 284.0 | 284.4 |
| 295.0 | 296.8 | 295.1 | 295.4 |
| 304.0 | 305.7 | 304.4 | 307.1 |
| 309.3 | 313.1 | 310.3 | 314.1 |
| 314.1 | 322.1 | 321.4 | 321.5 |
| 322.2 | 331.2 | 324.4 | 330.9 |
| 332.6 | 335.4 | 338.2 | 337.5 |
| 338.3 | 341.2 | 343.1 | 343.4 |
| 343.5 | 348.9 | 349.1 | 347.9 |
| 349.1 | 355.5 | 352.9 | 349.2 |
| 355.5 | 357.9 | 362.5 | 359.8 |
| 364.3 | 364.3 | 373.7 | 367.8 |
| 374.4 | 386.5 | 391.5 | 386.6 |
| 391.9 | 392.0 | 394.7 | 391.9 |
| 394.8 | 395.4 | 408.9 | 396.3 |
| 417.7 | 418.1 | 417.8 | 418.2 |
| 566.0 | 566.8 | 566.0 | 566.1 |
| 569.6 | 569.6 | 569.6 | 569.7 |
| 571.9 | 572.0 | 571.9 | 573.6 |
| 591.3 | 591.5 | 591.5 | 592.6 |
| 595.2 | 597.0 | 595.2 | 595.5 |
| 600.2 | 600.9 | 600.3 | 601.0 |
| 613.4 | 613.9 | 613.4 | 613.9 |
| 624.7 | 625.7 | 624.8 | 626.4 |
| 626.4 | 627.3 | 626.5 | 626.8 |
| 628.7 | 630.2 | 628.8 | 628.9 |
| 633.4 | 633.4 | 633.5 | 633.5 |
| 635.9 | 635.9 | 635.9 | 636.2 |
| 719.2 | 719.3 | 719.6 | 719.4 |
| 720.4 | 720.4 | 721.9 | 720.4 |
| 722.6 | 722.6 | 726.7 | 722.6 |
| 726.7 | 726.7 | 728.6 | 726.8 |
| 728.7 | 728.9 | 734.0 | 728.7 |
| 734.8 | 734.8 | 738.5 | 735.1 |
| 935.7 | 935.8 | 935.8 | 935.7 |
| 941.7 | 941.8 | 942.1 | 941.8 |
| 951.2 | 951.2 | 951.7 | 951.2 |
| 952.7 | 952.7 | 952.9 | 952.8 |
| 959.3 | 959.3 | 959.7 | 959.4 |
| 962.2 | 962.2 | 963.0 | 962.2 |
| 1195.4 | 1195.4 | 1197.4 | 1199.7 |
| 1199.7 | 1212.2 | 1199.9 | 1208.9 |
| 1213.2 | 1213.9 | 1213.5 | 1214.1 |
| 1214.1 | 1215.6 | 1214.6 | 1220.5 |
| 1224.0 | 1224.2 | 1224.0 | 1224.4 |
| 1225.8 | 1235.8 | 1226.0 | 1228.1 |
| 1238.9 | 1248.6 | 1240.4 | 1255.7 |
| 1255.8 | 1257.6 | 1256.0 | 1260.7 |
| 1260.8 | 1266.0 | 1261.6 | 1268.7 |
| 1268.8 | 1304.7 | 1268.8 | 1298.9 |
| 1304.8 | 1317.6 | 1305.0 | 1309.3 |
| 1317.8 | 1330.9 | 1317.9 | 1330.3 |

The Lyddane–Sachs–Teller relation checks the bookkeeping: the product of the squared frequencies with the field, over that without it, has to equal ε(0)/ε∞ along q. Along x the product is 2.743, and 12.316/4.491 = 2.743. Along y the product is 2.830, and 10.857/3.836 = 2.830. Along z the product is 2.792, and 12.396/4.440 = 2.792.

Over all directions the highest polar vibration reaches 1332 cm⁻¹, against 1318 without the field.

#### Error bars

The response was calculated again on the same structure in HSE06, from a mesh of 3×2×1, to see how much rests on the functional. That run printed:

```
  ε∞ (high-frequency dielectric tensor):
        4.206218    -0.017935    -0.020331
       -0.017935     3.639516     0.069149
       -0.020331     0.069149     4.146181
  Born effective charges Z* (e; rows j = field, columns β = displacement):
    site 0:
         3.50091   -0.17534    0.27576
        -0.24268    0.55131    0.81059
        -0.29933    1.05245    2.92122
    site 1:
         3.42201    0.03168    0.36981
        -0.09007    0.29710    0.53127
        -0.29218    0.43375    3.47396
    site 2:
         3.31273   -0.30066    0.27304
        -0.27235    0.31592    0.61963
        -0.29418    0.69041    3.28808
    site 3:
         3.46065    0.74137    0.29738
         0.44260    0.36652    0.34948
        -0.14398    0.24813    3.38215
    site 4:
         3.51046    0.08686    0.09296
        -0.01736    0.27770    0.56843
        -0.38357    0.66856    3.27996
    site 5:
         3.35044   -0.21002    0.31849
        -0.17076    0.28612    0.28965
        -0.32401    0.19651    3.43230
    site 6:
        -1.94002   -0.34945    0.39303
        -0.27595   -1.98703   -0.88561
         0.47282   -1.22215   -2.90302
    site 7:
        -1.81583   -0.50640    0.39145
        -0.35514   -2.02251   -0.71869
         0.59309   -1.10282   -2.84232
    site 8:
        -2.60855    0.98045   -0.82104
         0.78451   -1.80973   -0.32481
        -0.68704   -0.30545   -2.29578
    site 9:
        -2.99784   -0.13308    0.10934
         0.08519   -1.46122    0.68223
         0.20719    0.80538   -2.35718
    site 10:
        -2.90786   -0.26154    0.48416
        -0.06127   -1.43946    0.65463
         0.50380    0.81950   -2.26556
    site 11:
        -2.82873    0.91270   -1.16128
         0.60015   -1.52570   -0.04609
        -0.86722    0.02393   -2.15158
    site 12:
        -1.80434   -0.54713    0.33586
        -0.44049   -1.96370   -0.80098
         0.43876   -1.19562   -2.85362
    site 13:
        -1.92608   -0.72791    0.11830
        -0.63175   -1.97882   -0.58223
         0.23695   -0.80667   -2.86321
    site 14:
        -3.15375   -0.48023    0.57214
        -0.15650   -1.36221    0.57072
         0.64349    0.82300   -2.19523
    site 15:
        -2.69759    0.98872   -0.80510
         0.66463   -1.82639   -0.35880
        -0.59303   -0.22112   -2.25120
    site 16:
        -2.91748   -0.23311    0.42270
        -0.02172   -1.32018    0.72803
         0.59790    0.96846   -2.42518
    site 17:
        -2.65302    0.81954   -1.03478
         0.53614   -1.59218   -0.26851
        -0.85527   -0.20502   -2.28514
    site 18:
        -1.92464   -0.66074    0.20782
        -0.55807   -1.83828   -0.77081
         0.29727   -0.94539   -2.92039
    site 19:
        -1.81044   -0.63694    0.22250
        -0.61147   -1.97435   -0.56161
         0.34089   -0.81049   -2.75011
    site 20:
        -3.13719   -0.20438    0.14188
        -0.02539   -1.30698    0.67527
         0.25100    0.87494   -2.30901
    site 21:
        -2.34349    0.87298   -0.60440
         0.66990   -1.96313   -0.76190
        -0.55102   -0.68424   -2.50386
    site 22:
        -3.14839   -0.74921    0.87954
        -0.39962   -1.33669    0.52404
         0.96311    0.78501   -2.17303
    site 23:
        -2.70143    0.78577   -0.94057
         0.50284   -1.78065   -0.18747
        -0.68975   -0.03206   -2.28031
    site 24:
         2.35136    0.02943   -0.05925
        -0.04283    2.85284    0.08597
         0.03217    0.24561    2.37048
    site 25:
         2.37046   -0.08368   -0.05454
        -0.06491    2.72819   -0.06575
        -0.04183   -0.02161    2.39113
    site 26:
         2.48981    0.07807   -0.03343
         0.06165    2.82999   -0.08709
        -0.06790   -0.14958    2.40393
    site 27:
         2.54795   -0.12349   -0.03082
        -0.04454    2.81415   -0.19793
        -0.08392   -0.23749    2.38781
    site 28:
         2.83154    0.11976    0.03154
         0.02918    2.88962   -0.02327
         0.05436    0.01014    2.85473
    site 29:
         3.19630   -0.10349   -0.15600
        -0.07808    3.80753   -0.20235
         0.19241   -0.21479    3.11371
    site 30:
         3.04123    0.06698   -0.17770
         0.10100    3.84920   -0.11420
         0.12780   -0.14673    3.21801
    site 31:
         2.81486   -0.03953    0.09664
         0.00303    2.79070   -0.00014
         0.07588   -0.22711    2.95289
    site 32:
         3.11595    0.01203   -0.15543
         0.08014    3.83230   -0.13168
         0.14537   -0.11741    3.15534
  Z* charge neutrality: 4.468e-6 e pre-enforcement
```

Its mean ε∞ is 3.9973, and its Born charges differ from the first run's by at most 0.063 e. Our DFT code warns that this run's mesh is coarse for a field.

The mean of ε∞ is 4.26 ± 0.01. Worked out again, it changes by 0.010 with ε∞ raised by the program's estimate of its error. With the field's response in HSE06 instead it is 4.00, which the error bar leaves out.

The mean static permittivity is 11.86 ± 0.09. Worked out again, it changes by 0.085 with every frequency raised by 0.10%, as the tests moved the first frozen mode, with its noise added in quadrature; by 0.020 with the Born charges raised by the program's estimate of their error; by 0.010 with ε∞ raised by the program's estimate of its error. In quadrature those give 0.088. With the field's response in HSE06 instead it is 11.71, which the error bar leaves out.

The error bars are numerical, and rounded up. They leave out the functional's own error, which is usually the larger, and all effects of temperature.

### Ordering F2-13 (P1)

#### The electrons' response

A steady field polarises the electrons while the nuclei stay where they are. Density-functional perturbation theory gives that response, local fields included, here in r²SCAN in our DFT code, starting from a mesh of 4×3×2 k-points. The cell is the one that was relaxed for the vibrations, in r²SCAN+rVV10, and the axes are its Cartesian ones. The gap in this run is 2.11 eV.

It returned the following, as our script lays it out, with the sites numbered from 0 in the order B1, B2, B3, B4, B5, B6, O1, O2, O3, O4, O5, O6, O7, O8, O9, O10, O11, O12, O13, O14, O15, O16, O17, O18, Sn1, Sn2, Sn3, Sn4, Pb1, Pb2, Pb3, Pb4, Pb5.

```
  ε∞ (high-frequency dielectric tensor):
        4.611924    -0.027814     0.030886
       -0.027814     3.868919     0.137018
        0.030886     0.137018     4.536252
  Born effective charges Z* (e; rows j = field, columns β = displacement):
    site 0:
          3.586230     0.013763     0.174332
         -0.172971     0.578618     0.894580
         -0.490435     1.165635     2.989369
    site 1:
          3.160992    -0.420860     0.433074
         -0.323343     0.229691     0.482373
         -0.418558     0.318123     3.407396
    site 2:
          3.372318    -0.381030     0.359096
         -0.360188     0.352564     0.698704
         -0.289402     0.771290     3.140099
    site 3:
          3.458365     0.535144     0.301095
          0.243039     0.212910     0.396150
         -0.189752     0.307197     3.561717
    site 4:
          3.540852     0.120891     0.153793
         -0.008147     0.225311     0.517533
         -0.292992     0.530110     3.391578
    site 5:
          3.581217     0.361995     0.163141
          0.161538     0.233664     0.399357
         -0.194547     0.347963     3.310978
    site 6:
         -1.775960    -0.393572     0.220441
         -0.295078    -1.933289    -0.984780
          0.328964    -1.263266    -3.087959
    site 7:
         -1.848264    -0.547499     0.449322
         -0.441120    -1.938730    -0.651997
          0.586058    -1.113148    -2.777201
    site 8:
         -2.421881     0.906211    -0.706510
          0.740280    -1.810000    -0.498506
         -0.569131    -0.522948    -2.309484
    site 9:
         -3.013649    -0.058956    -0.000335
          0.089636    -1.388302     0.705854
          0.239946     0.824535    -2.242996
    site 10:
         -3.143058    -0.659365     0.740569
         -0.268617    -1.363699     0.485381
          0.738334     0.664739    -2.137477
    site 11:
         -2.825772     0.936082    -0.970348
          0.605088    -1.717483    -0.115258
         -0.680170    -0.015506    -2.189332
    site 12:
         -1.799741    -0.372721     0.427638
         -0.287637    -1.987833    -0.826951
          0.485800    -1.297241    -2.820359
    site 13:
         -2.160993    -0.591498     0.371424
         -0.517897    -1.849973    -0.588349
          0.520109    -0.867568    -2.910725
    site 14:
         -3.106177    -0.574387     0.636779
         -0.184631    -1.415418     0.484012
          0.668621     0.666996    -2.191302
    site 15:
         -2.858877     1.020538    -0.959733
          0.646961    -1.767647    -0.161511
         -0.716101    -0.030691    -2.160929
    site 16:
         -2.895800     0.105981    -0.055536
          0.120788    -1.345523     0.778530
          0.234097     0.919492    -2.415654
    site 17:
         -2.681998     0.711850    -0.920107
          0.522844    -1.513228    -0.239965
         -0.760032    -0.199266    -2.366365
    site 18:
         -1.808693    -0.639925     0.097425
         -0.561967    -1.859505    -0.724206
          0.195378    -0.943636    -2.903544
    site 19:
         -1.928208    -0.714107     0.127276
         -0.705489    -1.962713    -0.586315
          0.144325    -0.832936    -2.760925
    site 20:
         -3.176442    -0.291033     0.486993
         -0.014110    -1.262745     0.566626
          0.627764     0.882747    -2.236525
    site 21:
         -2.541553     0.839501    -0.746994
          0.564216    -1.930420    -0.629509
         -0.595464    -0.466606    -2.421466
    site 22:
         -3.074595    -0.622679     0.680405
         -0.274789    -1.307061     0.645230
          0.758266     0.961719    -2.322230
    site 23:
         -2.671431     0.944135    -0.955002
          0.571835    -1.728760    -0.340842
         -0.823642    -0.178163    -2.406211
    site 24:
          2.409900    -0.011651     0.026386
          0.018558     2.886692    -0.098074
          0.034953     0.052399     2.410147
    site 25:
          2.492328     0.067733    -0.017332
          0.061615     2.903636    -0.125464
          0.001192    -0.046729     2.400586
    site 26:
          2.557246    -0.190294    -0.025822
         -0.056072     2.818729    -0.172920
         -0.079870    -0.233985     2.343035
    site 27:
          2.526411    -0.051816     0.037890
          0.017345     2.667657    -0.127934
          0.027496    -0.443188     2.457955
    site 28:
          2.624298     0.057587     0.087538
          0.038831     2.704903     0.061443
          0.090291     0.054848     2.988493
    site 29:
          3.225281    -0.049555    -0.187518
          0.033370     3.742368    -0.118851
          0.153263    -0.118317     3.181194
    site 30:
          2.893102     0.038763    -0.082499
         -0.047005     2.747606     0.171482
         -0.047361     0.373492     2.699193
    site 31:
          3.183725    -0.066841    -0.216481
         -0.021509     3.826843    -0.149331
          0.124150    -0.162619     3.207381
    site 32:
          3.120826    -0.022387    -0.130403
          0.104626     3.951139    -0.146492
          0.188447    -0.105470     3.171563
  Z* charge neutrality: 0.00913406 e pre-enforcement
  ε∞ is read to err by 0.010548, Z* by 0.005621 e
```

This build chooses its own k-points for the field. Its relative estimates, times the values, put the error of ε∞ at 0.0105 and that of the charges at 0.00562 e.

The principal values of the electronic permittivity ε∞ are 3.840, 4.553 and 4.624, with a mean of 4.339. Their square roots, 1.960, 2.134 and 2.150, are the refractive indices well below the gap and above the vibrations.

#### Born charges

A Born charge Z*(αβ) is the dipole along α that appears for each Å that the atom moves along β, which is also the force along β in a field along α. The charges have to sum to zero over the cell. Our DFT code's raw ones missed that by 0.0091 e, which it took off itself. The printed tensors come to the following in e, for one atom of each site:

| Site | Atoms | Mean | Principal values of the symmetric part |
| --- | --- | --- | --- |
| B1 | 1 | 2.385 | 0.20 3.27 3.68 |
| B2 | 1 | 2.266 | 0.13 3.20 3.46 |
| B3 | 1 | 2.288 | 0.13 3.30 3.44 |
| B4 | 1 | 2.411 | 0.13 3.44 3.66 |
| B5 | 1 | 2.386 | 0.14 3.44 3.58 |
| B6 | 1 | 2.375 | 0.17 3.35 3.60 |
| O1 | 1 | -2.266 | -3.78 -2.02 -1.00 |
| O2 | 1 | -2.188 | -3.36 -2.33 -0.88 |
| O3 | 1 | -2.180 | -3.11 -2.61 -0.82 |
| O4 | 1 | -2.215 | -3.04 -2.67 -0.94 |
| O5 | 1 | -2.215 | -3.73 -1.86 -1.06 |
| O6 | 1 | -2.244 | -3.60 -2.04 -1.10 |
| O7 | 1 | -2.203 | -3.57 -2.11 -0.93 |
| O8 | 1 | -2.307 | -3.31 -2.57 -1.04 |
| O9 | 1 | -2.238 | -3.62 -1.99 -1.11 |
| O10 | 1 | -2.262 | -3.65 -2.08 -1.06 |
| O11 | 1 | -2.219 | -2.92 -2.87 -0.87 |
| O12 | 1 | -2.187 | -3.44 -2.12 -1.00 |
| O13 | 1 | -2.191 | -3.38 -2.22 -0.97 |
| O14 | 1 | -2.217 | -3.23 -2.40 -1.02 |
| O15 | 1 | -2.225 | -3.53 -2.27 -0.87 |
| O16 | 1 | -2.298 | -3.19 -2.72 -0.98 |
| O17 | 1 | -2.235 | -3.78 -2.06 -0.86 |
| O18 | 1 | -2.269 | -3.54 -2.30 -0.96 |
| Sn1 | 1 | 2.569 | 2.38 2.44 2.89 |
| Sn2 | 1 | 2.599 | 2.39 2.48 2.93 |
| Sn3 | 1 | 2.573 | 2.24 2.56 2.92 |
| Sn4 | 1 | 2.551 | 2.26 2.52 2.87 |
| Pb1 | 1 | 2.773 | 2.59 2.70 3.02 |
| Pb2 | 1 | 3.383 | 3.15 3.23 3.77 |
| Pb3 | 1 | 2.780 | 2.45 2.88 3.02 |
| Pb4 | 1 | 3.406 | 3.12 3.23 3.87 |
| Pb5 | 1 | 3.415 | 3.10 3.17 3.97 |

The mean Born charges are +2.35 on B (nominally +3), -2.23 on O (nominally -2), +2.57 on Sn (nominally +2) and +3.15 on Pb (nominally +2). A Born charge differs from the ion's own charge because electrons shift along the bonds as their lengths change. The nominal charges are only those assumed for the formula, and needn't be the ions' own.

#### The lattice's part

In a slow field the ions move too, along the modes that were calculated for the vibrations at Γ. A mode with the mass-weighted eigenvector e has the dipole p(α) = Σ Z*(αβ) e(β)/√m, summed over the atoms, and adds 4π(e²/4πε₀) p(α) p(β)/(V ω²) to the permittivity, where e²/4πε₀ = 14.400 eV Å.

For the mode that adds most, at 15 cm⁻¹ (A), |p|² is 0.00640 e²/amu, ω² is 0.00081 eV/Å²/amu and V is 517.58 Å³. So it adds 4π × 14.400 × 0.00640/(517.58 × 0.00081) = 2.761 to the trace, or 0.920 to the mean. All the real modes that carry a dipole follow.

| cm⁻¹ | Symmetry | Dipole p (e/√amu) | Δε xx | yy | zz | yz | xz | xy | Mean |
| --- | --- | --- | --- | --- | --- | --- | --- | --- | --- |
| 14.8 | A | 0.0785 -0.0022 0.0157 | 2.654 | 0.002 | 0.106 | -0.015 | 0.530 | -0.074 | 0.920 |
| 36.2 | A | 0.0432 0.0343 0.0011 | 0.136 | 0.085 | 0.000 | 0.003 | 0.003 | 0.108 | 0.074 |
| 39.1 | A | 0.0129 0.0128 0.0203 | 0.010 | 0.010 | 0.026 | 0.016 | 0.016 | 0.010 | 0.015 |
| 45.4 | A | -0.0608 0.0019 0.1343 | 0.170 | 0.000 | 0.830 | 0.012 | -0.376 | -0.005 | 0.334 |
| 47.6 | A | 0.0975 0.0254 -0.0872 | 0.399 | 0.027 | 0.320 | -0.093 | -0.357 | 0.104 | 0.249 |
| 51.2 | A | -0.0176 0.0410 0.1070 | 0.011 | 0.061 | 0.415 | 0.159 | -0.068 | -0.026 | 0.162 |
| 53.0 | A | 0.0218 -0.0199 -0.0870 | 0.016 | 0.013 | 0.256 | 0.058 | -0.064 | -0.015 | 0.095 |
| 56.3 | A | -0.0895 -0.0114 0.0007 | 0.240 | 0.004 | 0.000 | 0.000 | -0.002 | 0.031 | 0.081 |
| 60.3 | A | -0.0249 0.0300 -0.0244 | 0.016 | 0.023 | 0.016 | -0.019 | 0.016 | -0.019 | 0.018 |
| 62.7 | A | -0.0009 0.0220 0.0007 | 0.000 | 0.012 | 0.000 | 0.000 | 0.000 | 0.000 | 0.004 |
| 65.4 | A | -0.0881 0.0054 0.0274 | 0.173 | 0.001 | 0.017 | 0.003 | -0.054 | -0.011 | 0.063 |
| 67.7 | A | 0.0371 -0.0022 -0.0272 | 0.029 | 0.000 | 0.015 | 0.001 | -0.021 | -0.002 | 0.015 |
| 69.6 | A | 0.1324 0.0566 0.0721 | 0.344 | 0.063 | 0.102 | 0.080 | 0.188 | 0.147 | 0.170 |
| 73.8 | A | -0.0180 -0.0296 -0.0243 | 0.006 | 0.015 | 0.010 | 0.013 | 0.008 | 0.009 | 0.010 |
| 76.3 | A | -0.0911 -0.0142 0.0461 | 0.136 | 0.003 | 0.035 | -0.011 | -0.069 | 0.021 | 0.058 |
| 77.8 | A | -0.0205 -0.0849 -0.0399 | 0.007 | 0.113 | 0.025 | 0.053 | 0.013 | 0.027 | 0.048 |
| 82.6 | A | 0.0553 -0.0190 -0.0896 | 0.043 | 0.005 | 0.112 | 0.024 | -0.069 | -0.015 | 0.053 |
| 87.1 | A | -0.0807 0.0409 0.0567 | 0.082 | 0.021 | 0.040 | 0.029 | -0.057 | -0.041 | 0.048 |
| 88.4 | A | 0.2998 -0.0041 -0.0846 | 1.093 | 0.000 | 0.087 | 0.004 | -0.308 | -0.015 | 0.393 |
| 90.7 | A | -0.2357 -0.0600 0.0389 | 0.642 | 0.042 | 0.017 | -0.027 | -0.106 | 0.163 | 0.234 |
| 93.4 | A | -0.1059 0.0569 -0.0469 | 0.122 | 0.035 | 0.024 | -0.029 | 0.054 | -0.066 | 0.061 |
| 95.4 | A | -0.0065 0.0652 -0.0182 | 0.000 | 0.044 | 0.003 | -0.012 | 0.001 | -0.004 | 0.016 |
| 97.6 | A | 0.0692 0.1556 0.4306 | 0.048 | 0.242 | 1.852 | 0.670 | 0.298 | 0.108 | 0.714 |
| 99.3 | A | 0.0694 -0.0740 0.0011 | 0.046 | 0.053 | 0.000 | -0.001 | 0.001 | -0.050 | 0.033 |
| 103.6 | A | 0.0694 -0.2623 0.0515 | 0.043 | 0.610 | 0.023 | -0.120 | 0.032 | -0.161 | 0.225 |
| 107.7 | A | -0.0421 -0.2645 -0.0393 | 0.015 | 0.574 | 0.013 | 0.085 | 0.014 | 0.091 | 0.200 |
| 111.5 | A | 0.1267 -0.3784 0.2148 | 0.123 | 1.096 | 0.353 | -0.622 | 0.208 | -0.367 | 0.524 |
| 114.4 | A | -0.0853 -0.1678 0.0454 | 0.053 | 0.204 | 0.015 | -0.055 | -0.028 | 0.104 | 0.091 |
| 118.8 | A | 0.0667 0.2149 0.0099 | 0.030 | 0.311 | 0.001 | 0.014 | 0.004 | 0.096 | 0.114 |
| 124.0 | A | 0.0475 0.0771 -0.0106 | 0.014 | 0.037 | 0.001 | -0.005 | -0.003 | 0.023 | 0.017 |
| 133.4 | A | 0.0540 0.1274 -0.0275 | 0.016 | 0.087 | 0.004 | -0.019 | -0.008 | 0.037 | 0.035 |
| 139.5 | A | 0.1422 0.1737 0.0087 | 0.099 | 0.147 | 0.000 | 0.007 | 0.006 | 0.121 | 0.082 |
| 146.5 | A | 0.0055 -0.0997 0.0895 | 0.000 | 0.044 | 0.036 | -0.040 | 0.002 | -0.002 | 0.027 |
| 148.8 | A | 0.0117 0.1679 0.0363 | 0.001 | 0.121 | 0.006 | 0.026 | 0.002 | 0.008 | 0.042 |
| 151.5 | A | 0.0626 -0.2193 0.0585 | 0.016 | 0.199 | 0.014 | -0.053 | 0.015 | -0.057 | 0.077 |
| 153.2 | A | 0.0267 -0.0176 0.0477 | 0.003 | 0.001 | 0.009 | -0.003 | 0.005 | -0.002 | 0.004 |
| 160.0 | A | 0.0118 0.1516 -0.0304 | 0.001 | 0.085 | 0.003 | -0.017 | -0.001 | 0.007 | 0.030 |
| 174.7 | A | 0.0098 0.0054 0.0282 | 0.000 | 0.000 | 0.002 | 0.000 | 0.001 | 0.000 | 0.001 |
| 189.6 | A | -0.0159 -0.0765 0.0286 | 0.001 | 0.015 | 0.002 | -0.006 | -0.001 | 0.003 | 0.006 |
| 193.2 | A | -0.0346 0.0194 0.0780 | 0.003 | 0.001 | 0.015 | 0.004 | -0.007 | -0.002 | 0.006 |
| 206.3 | A | 0.0015 -0.0311 0.1075 | 0.000 | 0.002 | 0.026 | -0.007 | 0.000 | 0.000 | 0.009 |
| 213.3 | A | -0.0426 0.0788 0.1371 | 0.004 | 0.013 | 0.039 | 0.023 | -0.012 | -0.007 | 0.019 |
| 258.5 | A | 0.7046 0.1171 0.1300 | 0.706 | 0.020 | 0.024 | 0.022 | 0.130 | 0.117 | 0.250 |
| 275.3 | A | 0.1190 0.4684 0.5905 | 0.018 | 0.275 | 0.438 | 0.347 | 0.088 | 0.070 | 0.244 |
| 282.8 | A | 0.6573 0.1627 0.0146 | 0.513 | 0.031 | 0.000 | 0.003 | 0.011 | 0.127 | 0.182 |
| 284.1 | A | -0.3918 0.4410 0.7075 | 0.181 | 0.229 | 0.590 | 0.368 | -0.327 | -0.204 | 0.333 |
| 307.3 | A | -0.8204 0.2320 0.2276 | 0.677 | 0.054 | 0.052 | 0.053 | -0.188 | -0.192 | 0.261 |
| 309.4 | A | 0.1747 -0.9845 1.0577 | 0.030 | 0.963 | 1.111 | -1.034 | 0.184 | -0.171 | 0.701 |
| 314.5 | A | 0.2331 0.2729 0.3052 | 0.052 | 0.072 | 0.090 | 0.080 | 0.068 | 0.061 | 0.071 |
| 322.3 | A | -0.4150 -0.4944 0.1616 | 0.158 | 0.224 | 0.024 | -0.073 | -0.061 | 0.188 | 0.135 |
| 329.9 | A | -0.2142 0.1448 -0.0340 | 0.040 | 0.018 | 0.001 | -0.004 | 0.006 | -0.027 | 0.020 |
| 337.0 | A | 0.1587 0.6768 0.5007 | 0.021 | 0.383 | 0.210 | 0.284 | 0.067 | 0.090 | 0.205 |
| 344.9 | A | 0.6210 -0.0739 0.0141 | 0.308 | 0.004 | 0.000 | -0.001 | 0.007 | -0.037 | 0.104 |
| 352.7 | A | -0.0784 0.1420 -0.0503 | 0.005 | 0.015 | 0.002 | -0.005 | 0.003 | -0.009 | 0.007 |
| 361.5 | A | -0.3044 0.2393 0.0179 | 0.067 | 0.042 | 0.000 | 0.003 | -0.004 | -0.053 | 0.036 |
| 366.0 | A | -0.0388 0.2401 0.0903 | 0.001 | 0.041 | 0.006 | 0.015 | -0.002 | -0.007 | 0.016 |
| 370.3 | A | 0.0176 -0.1532 -0.1181 | 0.000 | 0.016 | 0.010 | 0.013 | -0.001 | -0.002 | 0.009 |
| 375.3 | A | 0.0655 0.0348 0.2049 | 0.003 | 0.001 | 0.028 | 0.005 | 0.009 | 0.002 | 0.011 |
| 390.1 | A | -0.2581 -0.1086 -0.0938 | 0.042 | 0.007 | 0.005 | 0.006 | 0.015 | 0.018 | 0.018 |
| 413.1 | A | 0.1042 -0.0205 -0.0297 | 0.006 | 0.000 | 0.000 | 0.000 | -0.002 | -0.001 | 0.002 |
| 567.0 | A | 0.2785 -0.0037 0.1032 | 0.023 | 0.000 | 0.003 | 0.000 | 0.009 | 0.000 | 0.009 |
| 569.7 | A | -0.0697 0.0085 0.2626 | 0.001 | 0.000 | 0.020 | 0.001 | -0.005 | 0.000 | 0.007 |
| 578.2 | A | 0.2375 -0.0749 -0.0949 | 0.016 | 0.002 | 0.003 | 0.002 | -0.006 | -0.005 | 0.007 |
| 581.5 | A | -0.1090 -0.0499 -0.3192 | 0.003 | 0.001 | 0.029 | 0.004 | 0.010 | 0.002 | 0.011 |
| 588.2 | A | -0.0999 0.0040 0.1603 | 0.003 | 0.000 | 0.007 | 0.000 | -0.004 | 0.000 | 0.003 |
| 598.5 | A | -0.2734 0.0729 0.2028 | 0.020 | 0.001 | 0.011 | 0.004 | -0.015 | -0.005 | 0.011 |
| 612.7 | A | 0.2707 0.0361 0.2191 | 0.019 | 0.000 | 0.012 | 0.002 | 0.015 | 0.002 | 0.010 |
| 620.5 | A | -0.0106 0.0398 0.2496 | 0.000 | 0.000 | 0.015 | 0.002 | -0.001 | 0.000 | 0.005 |
| 624.1 | A | -0.0266 -0.0402 0.1524 | 0.000 | 0.000 | 0.006 | -0.001 | -0.001 | 0.000 | 0.002 |
| 624.5 | A | -0.2866 -0.0537 -0.0463 | 0.020 | 0.001 | 0.001 | 0.001 | 0.003 | 0.004 | 0.007 |
| 628.0 | A | -0.0892 0.1046 0.1093 | 0.002 | 0.003 | 0.003 | 0.003 | -0.002 | -0.002 | 0.002 |
| 637.4 | A | -0.1722 0.0575 0.0182 | 0.007 | 0.001 | 0.000 | 0.000 | -0.001 | -0.002 | 0.003 |
| 720.0 | A | 0.0029 -0.6872 0.1926 | 0.000 | 0.087 | 0.007 | -0.024 | 0.000 | 0.000 | 0.031 |
| 721.2 | A | -0.0438 0.4564 -0.0452 | 0.000 | 0.038 | 0.000 | -0.004 | 0.000 | -0.004 | 0.013 |
| 722.7 | A | -0.0004 -0.4402 -0.0314 | 0.000 | 0.035 | 0.000 | 0.003 | 0.000 | 0.000 | 0.012 |
| 726.7 | A | 0.0097 0.0406 0.0896 | 0.000 | 0.000 | 0.001 | 0.001 | 0.000 | 0.000 | 0.001 |
| 727.4 | A | 0.1617 0.0482 -0.0080 | 0.005 | 0.000 | 0.000 | 0.000 | 0.000 | 0.001 | 0.002 |
| 735.2 | A | 0.0083 -0.0340 -0.1307 | 0.000 | 0.000 | 0.003 | 0.001 | 0.000 | 0.000 | 0.001 |
| 933.7 | A | -0.0023 0.1186 0.1175 | 0.000 | 0.002 | 0.002 | 0.002 | 0.000 | 0.000 | 0.001 |
| 937.4 | A | 0.0536 0.1447 0.0370 | 0.000 | 0.002 | 0.000 | 0.001 | 0.000 | 0.001 | 0.001 |
| 943.1 | A | -0.0679 -0.1128 0.2444 | 0.000 | 0.001 | 0.006 | -0.003 | -0.002 | 0.001 | 0.003 |
| 945.8 | A | 0.0978 -0.1330 0.1105 | 0.001 | 0.002 | 0.001 | -0.002 | 0.001 | -0.001 | 0.001 |
| 968.7 | A | 0.0569 -0.3213 0.0031 | 0.000 | 0.010 | 0.000 | 0.000 | 0.000 | -0.002 | 0.004 |
| 971.8 | A | 0.0330 -0.1143 -0.0253 | 0.000 | 0.001 | 0.000 | 0.000 | 0.000 | 0.000 | 0.000 |
| 1185.1 | A | 1.3443 0.3803 1.4054 | 0.122 | 0.010 | 0.134 | 0.036 | 0.128 | 0.035 | 0.089 |
| 1203.5 | A | -2.1700 0.1949 1.1623 | 0.309 | 0.002 | 0.089 | 0.015 | -0.166 | -0.028 | 0.133 |
| 1212.2 | A | -0.7326 -0.2062 -0.1301 | 0.035 | 0.003 | 0.001 | 0.002 | 0.006 | 0.010 | 0.013 |
| 1215.7 | A | 0.4523 0.1180 1.1942 | 0.013 | 0.001 | 0.092 | 0.009 | 0.035 | 0.003 | 0.035 |
| 1218.1 | A | -0.6900 -0.2551 -2.2941 | 0.031 | 0.004 | 0.337 | 0.037 | 0.101 | 0.011 | 0.124 |
| 1228.0 | A | 0.5136 -0.2162 -0.3406 | 0.017 | 0.003 | 0.007 | 0.005 | -0.011 | -0.007 | 0.009 |
| 1239.9 | A | -1.5207 0.3326 1.0488 | 0.143 | 0.007 | 0.068 | 0.022 | -0.099 | -0.031 | 0.073 |
| 1251.8 | A | -0.4901 -0.1387 -0.0276 | 0.015 | 0.001 | 0.000 | 0.000 | 0.001 | 0.004 | 0.005 |
| 1267.4 | A | -0.0419 0.1707 0.1920 | 0.000 | 0.002 | 0.002 | 0.002 | 0.000 | 0.000 | 0.001 |
| 1268.9 | A | 1.2748 0.0669 0.0134 | 0.096 | 0.000 | 0.000 | 0.000 | 0.001 | 0.005 | 0.032 |
| 1300.1 | A | -0.0491 0.0890 -0.1180 | 0.000 | 0.000 | 0.001 | -0.001 | 0.000 | 0.000 | 0.000 |
| 1314.5 | A | -0.1138 0.2082 0.4381 | 0.001 | 0.002 | 0.011 | 0.005 | -0.003 | -0.001 | 0.005 |

With ε∞, the static permittivity is:

```
15.185   0.209  -0.167
 0.209  10.914   0.472
-0.167   0.472  12.871
```

Its principal values are 10.79, 12.97 and 15.20, with a mean of 12.99, of which the lattice gives 67%. It is the value at fixed cell shape, harmonic and at 0 K.

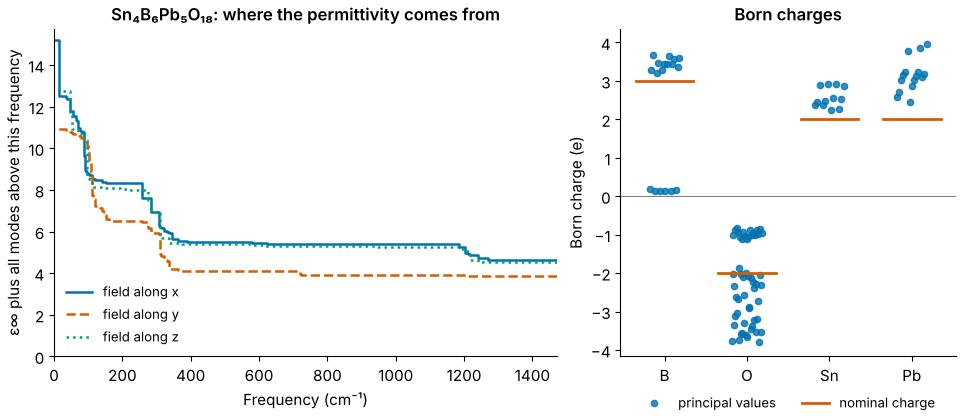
Left: the diagonal entries of the permittivity of ordering F2-13 (P1), as ε∞ plus what each real polar mode adds, summed from the highest mode down, so that they reach the static values at zero frequency. Right: the three principal values of the Born charge of each site, by element.

#### Longitudinal modes

A long longitudinal wave of polarisation carries its own field, which stiffens it. For a wave along the unit vector q, the dynamical matrix gains 4π(e²/4πε₀) (q·p)(q·p)′/(V q·ε∞·q) between any two polar modes. The table has the polar modes' frequencies in cm⁻¹, in order, without that field and for waves along each axis. A row needn't be one mode throughout, since the field mixes them.

| No field | q along x | q along y | q along z |
| --- | --- | --- | --- |
| 14.8 | 16.3 | 14.9 | 14.9 |
| 36.2 | 36.4 | 36.3 | 36.2 |
| 39.1 | 39.1 | 39.1 | 39.1 |
| 45.4 | 45.6 | 45.4 | 46.3 |
| 47.6 | 48.3 | 47.6 | 48.3 |
| 51.2 | 51.2 | 51.4 | 52.0 |
| 53.0 | 53.1 | 53.1 | 54.2 |
| 56.3 | 56.8 | 56.3 | 56.3 |
| 60.3 | 60.4 | 60.4 | 60.4 |
| 62.7 | 62.7 | 62.7 | 62.7 |
| 65.4 | 65.7 | 65.4 | 65.4 |
| 67.7 | 67.7 | 67.7 | 67.7 |
| 69.6 | 70.5 | 69.7 | 69.9 |
| 73.8 | 73.8 | 73.8 | 73.8 |
| 76.3 | 76.7 | 76.3 | 76.4 |
| 77.8 | 77.8 | 78.1 | 77.9 |
| 82.6 | 82.7 | 82.6 | 82.9 |
| 87.1 | 87.1 | 87.1 | 87.2 |
| 88.4 | 89.7 | 88.4 | 88.7 |
| 90.7 | 93.0 | 90.8 | 90.8 |
| 93.4 | 95.4 | 93.5 | 93.4 |
| 95.4 | 96.7 | 95.5 | 95.4 |
| 97.6 | 98.5 | 98.0 | 99.3 |
| 99.3 | 100.7 | 99.4 | 103.3 |
| 103.6 | 104.2 | 104.7 | 105.7 |
| 107.7 | 107.8 | 108.8 | 107.8 |
| 111.5 | 112.5 | 113.8 | 114.2 |
| 114.4 | 115.2 | 117.2 | 117.2 |
| 118.8 | 119.2 | 123.5 | 118.9 |
| 124.0 | 124.2 | 127.4 | 124.0 |
| 133.4 | 133.5 | 134.6 | 133.4 |
| 139.5 | 140.5 | 141.4 | 139.5 |
| 146.5 | 146.5 | 146.8 | 146.9 |
| 148.8 | 148.8 | 149.6 | 148.8 |
| 151.5 | 151.6 | 153.2 | 151.6 |
| 153.2 | 153.3 | 155.8 | 153.3 |
| 160.0 | 160.0 | 163.0 | 160.0 |
| 174.7 | 174.7 | 174.7 | 174.7 |
| 189.6 | 189.6 | 189.8 | 189.6 |
| 193.2 | 193.2 | 193.2 | 193.4 |
| 206.3 | 206.3 | 206.3 | 206.5 |
| 213.3 | 213.3 | 213.5 | 213.7 |
| 258.5 | 264.4 | 258.7 | 258.6 |
| 275.3 | 275.4 | 277.5 | 277.6 |
| 282.8 | 283.7 | 282.9 | 282.8 |
| 284.1 | 291.2 | 287.3 | 290.6 |
| 307.3 | 309.3 | 307.4 | 307.4 |
| 309.4 | 313.7 | 314.0 | 314.1 |
| 314.5 | 318.6 | 319.2 | 322.0 |
| 322.3 | 328.1 | 328.9 | 329.8 |
| 329.9 | 333.3 | 331.1 | 331.4 |
| 337.0 | 337.7 | 344.9 | 344.9 |
| 344.9 | 352.6 | 352.2 | 352.6 |
| 352.7 | 358.1 | 359.2 | 361.4 |
| 361.5 | 365.9 | 364.5 | 363.1 |
| 366.0 | 370.3 | 369.7 | 367.3 |
| 370.3 | 374.4 | 375.3 | 371.7 |
| 375.3 | 378.0 | 388.9 | 382.0 |
| 390.1 | 396.1 | 406.5 | 391.1 |
| 413.1 | 413.7 | 413.2 | 413.1 |
| 567.0 | 568.1 | 567.0 | 567.1 |
| 569.7 | 569.8 | 569.7 | 570.7 |
| 578.2 | 579.1 | 578.3 | 578.3 |
| 581.5 | 581.8 | 581.6 | 583.2 |
| 588.2 | 588.4 | 588.2 | 588.8 |
| 598.5 | 599.7 | 598.6 | 599.3 |
| 612.7 | 613.9 | 612.7 | 613.4 |
| 620.5 | 620.5 | 620.5 | 621.5 |
| 624.1 | 624.1 | 624.2 | 624.4 |
| 624.5 | 625.9 | 624.6 | 624.8 |
| 628.0 | 628.3 | 628.3 | 628.3 |
| 637.4 | 638.0 | 637.5 | 637.4 |
| 720.0 | 720.0 | 720.8 | 720.5 |
| 721.2 | 721.2 | 722.2 | 721.2 |
| 722.7 | 722.7 | 726.7 | 722.7 |
| 726.7 | 726.7 | 727.4 | 726.8 |
| 727.4 | 727.7 | 735.1 | 727.4 |
| 735.2 | 735.2 | 738.4 | 735.5 |
| 933.7 | 933.7 | 933.9 | 933.8 |
| 937.4 | 937.4 | 937.7 | 937.4 |
| 943.1 | 943.1 | 943.2 | 943.5 |
| 945.8 | 945.9 | 946.1 | 946.0 |
| 968.7 | 968.8 | 970.1 | 968.7 |
| 971.8 | 971.8 | 972.1 | 971.8 |
| 1185.1 | 1188.5 | 1186.6 | 1189.4 |
| 1203.5 | 1210.7 | 1203.9 | 1205.7 |
| 1212.2 | 1214.9 | 1212.6 | 1212.2 |
| 1215.7 | 1217.0 | 1215.9 | 1216.2 |
| 1218.1 | 1225.0 | 1218.9 | 1227.8 |
| 1228.0 | 1230.4 | 1228.5 | 1236.6 |
| 1239.9 | 1250.5 | 1241.2 | 1251.8 |
| 1251.8 | 1259.7 | 1252.0 | 1267.1 |
| 1267.4 | 1267.4 | 1267.7 | 1268.9 |
| 1268.9 | 1300.1 | 1268.9 | 1298.7 |
| 1300.1 | 1314.0 | 1300.2 | 1303.7 |
| 1314.5 | 1330.4 | 1315.0 | 1327.0 |

The Lyddane–Sachs–Teller relation checks the bookkeeping: the product of the squared frequencies with the field, over that without it, has to equal ε(0)/ε∞ along q. Along x the product is 3.293, and 15.185/4.612 = 3.293. Along y the product is 2.821, and 10.914/3.869 = 2.821. Along z the product is 2.837, and 12.871/4.536 = 2.837.

Over all directions the highest polar vibration reaches 1336 cm⁻¹, against 1315 without the field.

#### Error bars

The response was calculated again on the same structure in HSE06, from a mesh of 3×2×1, to see how much rests on the functional. That run printed:

```
  ε∞ (high-frequency dielectric tensor):
        4.304886    -0.045150     0.010929
       -0.045150     3.666548     0.094841
        0.010929     0.094841     4.223240
  Born effective charges Z* (e; rows j = field, columns β = displacement):
    site 0:
         3.58409    0.02009    0.17440
        -0.16412    0.62050    0.85634
        -0.46032    1.12953    2.99207
    site 1:
         3.16402   -0.40687    0.41596
        -0.31315    0.29613    0.47409
        -0.39880    0.32249    3.39243
    site 2:
         3.36632   -0.36907    0.35009
        -0.34327    0.41076    0.68588
        -0.27138    0.76124    3.13454
    site 3:
         3.45421    0.52410    0.29408
         0.22805    0.26802    0.38535
        -0.18432    0.29798    3.54297
    site 4:
         3.53529    0.12176    0.15369
        -0.00383    0.28456    0.50298
        -0.29665    0.52202    3.39369
    site 5:
         3.57155    0.35346    0.16514
         0.15379    0.29259    0.39414
        -0.19575    0.34681    3.31704
    site 6:
        -1.79141   -0.39555    0.20402
        -0.31413   -1.95260   -0.98971
         0.31176   -1.26070   -3.12084
    site 7:
        -1.84972   -0.55000    0.43331
        -0.44890   -1.97195   -0.66127
         0.57667   -1.09265   -2.77554
    site 8:
        -2.45294    0.90493   -0.69928
         0.76225   -1.84778   -0.50317
        -0.55982   -0.52891   -2.31076
    site 9:
        -3.00435   -0.05967    0.00680
         0.07235   -1.41690    0.72362
         0.23257    0.82498   -2.26012
    site 10:
        -3.15536   -0.65238    0.75225
        -0.27492   -1.38364    0.49326
         0.75295    0.67528   -2.15430
    site 11:
        -2.82724    0.93095   -0.96791
         0.61522   -1.74049   -0.10839
        -0.68830    0.00029   -2.19603
    site 12:
        -1.80172   -0.37140    0.40796
        -0.29582   -2.01505   -0.83605
         0.47839   -1.28281   -2.83359
    site 13:
        -2.17042   -0.58717    0.36468
        -0.52417   -1.88116   -0.59973
         0.51398   -0.84944   -2.91441
    site 14:
        -3.11249   -0.56882    0.64977
        -0.19798   -1.43576    0.49346
         0.68041    0.66839   -2.19610
    site 15:
        -2.86590    1.01269   -0.95525
         0.66272   -1.79258   -0.15421
        -0.71148   -0.02942   -2.16077
    site 16:
        -2.88259    0.10505   -0.03553
         0.11377   -1.37290    0.79578
         0.23761    0.92675   -2.45045
    site 17:
        -2.71733    0.70528   -0.92316
         0.53448   -1.53449   -0.23721
        -0.76999   -0.19028   -2.37025
    site 18:
        -1.82643   -0.65027    0.08732
        -0.57483   -1.89380   -0.73392
         0.18755   -0.95016   -2.92280
    site 19:
        -1.93965   -0.72932    0.11445
        -0.71536   -1.99669   -0.60075
         0.13781   -0.83592   -2.76840
    site 20:
        -3.17977   -0.29462    0.48428
        -0.02863   -1.29248    0.58702
         0.62478    0.87893   -2.24258
    site 21:
        -2.55438    0.83999   -0.73833
         0.58848   -1.95656   -0.60369
        -0.59663   -0.45477   -2.39781
    site 22:
        -3.08511   -0.61765    0.67979
        -0.27601   -1.32795    0.65724
         0.76526    0.96309   -2.34200
    site 23:
        -2.67200    0.93073   -0.94855
         0.59348   -1.76016   -0.32591
        -0.81767   -0.17320   -2.39916
    site 24:
         2.44635   -0.00614    0.01737
         0.02128    2.91222   -0.09793
         0.02694    0.01600    2.44951
    site 25:
         2.51940    0.06360   -0.01348
         0.06295    2.92848   -0.11702
         0.00460   -0.05329    2.43904
    site 26:
         2.59675   -0.16168   -0.02402
        -0.04911    2.84837   -0.18136
        -0.08203   -0.23875    2.36928
    site 27:
         2.55879   -0.03720    0.04118
         0.01916    2.71076   -0.13128
         0.01818   -0.40356    2.47286
    site 28:
         2.65272    0.04855    0.09081
         0.03139    2.74985    0.07264
         0.08382    0.07822    3.02106
    site 29:
         3.22428   -0.04486   -0.17719
         0.03279    3.73287   -0.11613
         0.14952   -0.12389    3.17681
    site 30:
         2.91811    0.02795   -0.07332
        -0.04954    2.77099    0.16504
        -0.04510    0.34074    2.73902
    site 31:
         3.18185   -0.06417   -0.21089
        -0.02065    3.81343   -0.14805
         0.12271   -0.17460    3.20264
    site 32:
         3.11509   -0.02230   -0.12044
         0.10225    3.93343   -0.14107
         0.17273   -0.11041    3.17293
  Z* charge neutrality: 4.957e-6 e pre-enforcement
```

Its mean ε∞ is 4.0649, and its Born charges differ from the first run's by at most 0.067 e. Our DFT code warns that this run's mesh is coarse for a field.

The mean of ε∞ is 4.34 ± 0.02. Worked out again, it changes by 0.011 with ε∞ raised by the program's estimate of its error. With the field's response in HSE06 instead it is 4.06, which the error bar leaves out.

The mean static permittivity is 12.99 ± 1.22. Worked out again, it changes by 1.213 with every frequency raised by 5.98%, as the tests moved the first frozen mode, with its noise added in quadrature; by 0.025 with the Born charges raised by the program's estimate of their error; by 0.011 with ε∞ raised by the program's estimate of its error. In quadrature those give 1.213. With the field's response in HSE06 instead it is 12.87, which the error bar leaves out.

The error bars are numerical, and rounded up. They leave out the functional's own error, which is usually the larger, and all effects of temperature.

Weighted over these orderings, which stand for 100% of the polymorph, the mean of ε∞ is 4.28 ± 0.01, with a spread among them of 0.03, and that of the static permittivity is 13.4 ± 1.4, with a spread among them of 1.2.

```
Our DFT code, r²SCAN, ε∞ and the Born charges: 33 atoms (P1 at rest), 4×3×2 k-points, 500 eV, 5 s on one NVIDIA H100 GPU
Our DFT code, HSE06, ε∞ and the Born charges: 33 atoms (P1 at rest), 3×2×1 k-points, 500 eV, 20.1 min on 12 CPU threads (AMD EPYC 7R13 Processor)
Our DFT code, r²SCAN, ε∞ and the Born charges: 33 atoms (P1 at rest), 4×3×2 k-points, 500 eV, 5 s on one NVIDIA H100 GPU
Our DFT code, HSE06, ε∞ and the Born charges: 33 atoms (P1 at rest), 3×2×1 k-points, 500 eV, 20.4 min on 12 CPU threads (AMD EPYC 7R13 Processor)
Our DFT code, r²SCAN, ε∞ and the Born charges: 33 atoms (P1 at rest), 4×3×2 k-points, 500 eV, 5 s on one NVIDIA H100 GPU
Our DFT code, HSE06, ε∞ and the Born charges: 33 atoms (P1 at rest), 3×2×1 k-points, 500 eV, 19.4 min on 12 CPU threads (AMD EPYC 7R13 Processor)
```

### Limits

The static value is harmonic, at 0 K and fixed cell shape, and leaves out any conduction by ions or electrons.

## Piezoelectricity, polarisation and second harmonics: polymorph F2 of Sn4B6Pb5O18

Polymorph F2 of Sn4B6Pb5O18 has several orderings, and each that is calculated stands for those nearest to it. At 300 K, ordering F2-6 (P1) stands for 44%, ordering F2-1 (P1) stands for 29% and ordering F2-13 (P1) stands for 26% of the polymorph.

### Ordering F2-6 (P1)

#### Strained cells

The point group 1 has no inversion centre, so a strain can polarise the crystal. The relaxed cell was strained in each of the six ways, in both senses, with the atoms held at their fractional places. Each cell gave its polarisation as a Berry phase, its stress and its forces, in r²SCAN+rVV10 in our DFT code, on a mesh of 6×4×2 k-points. Shears are engineering strains, and a positive stress is a tension. The phases are along the cell's three vectors, in cycles, and only their changes mean anything. For each cell our DFT code printed the axis, the mesh, and the electronic, ionic and total phases, and returned the stress in GPa, as xx, yy, zz, yz, xz and xy, and the forces in eV/Å:

```
strain xx +1%
b1 6×4×2 -0.90416741 127.81240066 126.90823325
b2 6×4×2 -0.70205689 118.03737554 117.33531865
b3 6×4×2 -0.89557441 129.87115575 128.97558134
stress 2.6434 0.4795 0.9165 -0.0945 0.0009 0.0476
B1 0.16767 -0.00755 0.12385
B2 -0.15414 -0.03154 -0.06437
B3 0.16465 0.02826 0.07237
B4 -0.17223 -0.01469 -0.02969
B5 0.15012 0.02117 0.11957
B6 -0.14932 -0.00423 -0.10562
O1 0.05790 -0.01532 0.06892
O2 -0.10129 -0.03126 -0.07071
O3 0.08778 -0.07298 -0.08892
O4 -0.42468 -0.05703 -0.00098
O5 0.40901 -0.01050 0.03121
O6 -0.15246 0.06397 0.09845
O7 0.10877 0.03908 0.07102
O8 -0.12100 -0.03016 -0.08128
O9 -0.42575 -0.03805 -0.02847
O10 0.12614 -0.05700 -0.10437
O11 0.42513 0.09627 0.00302
O12 -0.08747 0.00968 0.10734
O13 0.06927 0.00384 0.06786
O14 -0.04370 0.00756 -0.07118
O15 -0.39503 0.07780 -0.03739
O16 0.15495 -0.10442 -0.08719
O17 0.44125 0.06183 -0.01399
O18 -0.07631 0.03526 0.09427
Sn1 -0.01991 -0.11524 0.06375
Sn2 0.04270 0.11423 -0.06096
Sn3 0.05416 0.11038 -0.06954
Sn4 -0.01135 0.10607 -0.07421
Pb1 -0.03836 0.01455 0.00650
Pb2 -0.06923 -0.10779 0.04778
Pb3 0.01319 0.00953 -0.00777
Pb4 -0.04505 -0.10947 0.04443
Pb5 0.01459 0.00774 -0.02369

strain xx -1%
b1 6×4×2 -0.91646437 127.81240066 126.89593629
b2 6×4×2 -0.70019761 118.03737554 117.33717793
b3 6×4×2 -0.89722420 129.87115575 128.97393155
stress -2.8201 -0.5191 -0.9805 0.1081 -0.0007 -0.0557
B1 -0.19589 0.01264 -0.13411
B2 0.18655 0.03705 0.06876
B3 -0.19946 -0.03214 -0.07861
B4 0.20782 0.01642 0.02692
B5 -0.18074 -0.02342 -0.13234
B6 0.17818 0.00222 0.12112
O1 -0.05724 0.01485 -0.06895
O2 0.10056 0.03367 0.07116
O3 -0.08172 0.08071 0.09107
O4 0.46372 0.06215 0.00029
O5 -0.44573 0.01377 -0.03619
O6 0.15291 -0.07172 -0.10420
O7 -0.10953 -0.04051 -0.07133
O8 0.12198 0.03409 0.08676
O9 0.46300 0.04236 0.03043
O10 -0.12222 0.06596 0.10916
O11 -0.46363 -0.10534 -0.00506
O12 0.08259 -0.01325 -0.10895
O13 -0.06784 -0.00571 -0.06694
O14 0.04059 -0.00352 0.07073
O15 0.42814 -0.08680 0.03955
O16 -0.15639 0.11268 0.08979
O17 -0.48256 -0.06703 0.01482
O18 0.07168 -0.04092 -0.09480
Sn1 0.02487 0.12404 -0.06832
Sn2 -0.05041 -0.12385 0.06641
Sn3 -0.06157 -0.12135 0.07570
Sn4 0.01103 -0.11242 0.08057
Pb1 0.04134 -0.01873 -0.00569
Pb2 0.07754 0.11557 -0.05264
Pb3 -0.01399 -0.00942 0.00939
Pb4 0.05084 0.11622 -0.04796
Pb5 -0.01440 -0.00826 0.02343

strain yy +1%
b1 6×4×2 -0.91013000 127.81240066 126.90227066
b2 6×4×2 -0.70268736 118.03737554 117.33468818
b3 6×4×2 -0.89712297 129.87115575 128.97403279
stress 0.4822 0.9292 0.5785 0.1130 -0.0213 -0.0007
B1 -0.02291 0.00744 0.00686
B2 0.00271 0.00250 0.01390
B3 -0.02715 -0.01449 -0.01860
B4 0.02341 0.00693 0.01155
B5 -0.01271 -0.00394 -0.00914
B6 0.01641 -0.00257 -0.00053
O1 0.00322 -0.06231 -0.05856
O2 0.00067 0.06718 0.06590
O3 -0.03990 -0.02971 0.02304
O4 0.04366 -0.01667 0.01847
O5 -0.06309 0.03054 -0.01828
O6 0.03543 0.03306 -0.04093
O7 0.01131 -0.05335 -0.03113
O8 0.00124 0.04882 0.05034
O9 0.06159 -0.03698 0.02658
O10 -0.04372 -0.02391 0.04588
O11 -0.03880 0.02741 -0.01574
O12 0.03027 -0.00682 -0.04926
O13 -0.00211 -0.08078 -0.07048
O14 0.01000 0.05311 0.05837
O15 0.03782 -0.01798 0.01812
O16 -0.01333 -0.04700 0.02549
O17 -0.05072 0.01148 -0.01071
O18 0.03880 0.00089 -0.04839
Sn1 0.00705 -0.23192 -0.00044
Sn2 0.00382 0.20792 0.00542
Sn3 0.00516 0.22466 0.00342
Sn4 -0.00859 0.21958 0.00382
Pb1 -0.01392 0.02495 0.02005
Pb2 -0.00325 -0.19371 0.00402
Pb3 0.00626 0.01830 -0.00928
Pb4 -0.00589 -0.19112 0.00584
Pb5 0.00724 0.02849 -0.02560

strain yy -1%
b1 6×4×2 -0.91032784 127.81240066 126.90207282
b2 6×4×2 -0.69946992 118.03737554 117.33790562
b3 6×4×2 -0.89568434 129.87115575 128.97547141
stress -0.5159 -0.9674 -0.6235 -0.1300 0.0256 0.0007
B1 0.02295 -0.00709 -0.00402
B2 -0.00275 -0.00290 -0.01297
B3 0.02673 0.01327 0.01872
B4 -0.02304 -0.00716 -0.01511
B5 0.01396 0.00361 0.00770
B6 -0.01807 0.00203 0.00349
O1 -0.00498 0.06672 0.06429
O2 -0.00107 -0.07165 -0.07295
O3 0.04293 0.02833 -0.02704
O4 -0.04631 0.01701 -0.02075
O5 0.06576 -0.02952 0.01728
O6 -0.03802 -0.03416 0.04318
O7 -0.01183 0.05749 0.03789
O8 -0.00068 -0.05144 -0.05272
O9 -0.06531 0.03869 -0.02881
O10 0.04662 0.02467 -0.04762
O11 0.04065 -0.02844 0.01578
O12 -0.02967 0.01100 0.05264
O13 0.00128 0.08643 0.07832
O14 -0.00903 -0.05623 -0.06377
O15 -0.03991 0.01730 -0.01951
O16 0.01657 0.04737 -0.03086
O17 0.05249 -0.01161 0.01135
O18 -0.03969 0.00111 0.05378
Sn1 -0.00644 0.23895 0.00356
Sn2 -0.00366 -0.21330 -0.00810
Sn3 -0.00515 -0.23163 -0.00573
Sn4 0.00964 -0.22620 -0.00635
Pb1 0.01406 -0.02686 -0.02045
Pb2 0.00173 0.19865 -0.00227
Pb3 -0.00653 -0.01885 0.01040
Pb4 0.00377 0.19535 -0.00306
Pb5 -0.00699 -0.03092 0.02369

strain zz +1%
b1 6×4×2 -0.91179112 127.81240066 126.90060954
b2 6×4×2 -0.70233135 118.03737554 117.33504419
b3 6×4×2 -0.89550032 129.87115575 128.97565543
stress 0.9194 0.5771 2.5219 0.3044 0.0244 -0.0508
B1 -0.12258 0.00826 -0.13198
B2 0.15351 0.02332 0.02301
B3 -0.15437 -0.02680 -0.05414
B4 0.15805 0.01760 0.01638
B5 -0.13954 -0.00817 -0.09338
B6 0.13430 -0.01306 0.12790
O1 0.10593 -0.00372 0.36117
O2 -0.12059 -0.01266 -0.30444
O3 0.10595 -0.09971 -0.25584
O4 -0.00280 -0.03061 0.02776
O5 0.02087 0.01410 0.00077
O6 -0.12052 0.04094 0.23290
O7 0.11646 0.06860 0.26151
O8 -0.12373 -0.05037 -0.29832
O9 -0.02686 -0.02443 -0.00202
O10 0.13011 -0.03588 -0.26404
O11 0.03469 0.02419 0.00393
O12 -0.13186 0.01642 0.33860
O13 0.10726 0.00325 0.36247
O14 -0.09913 0.00992 -0.42261
O15 -0.00784 -0.00518 0.00944
O16 0.09476 -0.07565 -0.20344
O17 0.01880 0.02304 -0.01961
O18 -0.10965 0.06315 0.31758
Sn1 0.03750 -0.13052 0.01995
Sn2 -0.05673 0.12568 -0.01504
Sn3 -0.04222 0.12937 -0.00081
Sn4 -0.04479 0.11864 -0.04265
Pb1 -0.00692 0.00520 0.03331
Pb2 0.02838 -0.10323 0.00878
Pb3 0.01073 0.01578 -0.02411
Pb4 0.03851 -0.10973 0.04435
Pb5 0.01432 0.02226 -0.05739

strain zz -1%
b1 6×4×2 -0.90854138 127.81240066 126.90385928
b2 6×4×2 -0.69991917 118.03737554 117.33745636
b3 6×4×2 -0.89732608 129.87115575 128.97382967
stress -0.9777 -0.6251 -2.6827 -0.3307 -0.0276 0.0559
B1 0.13940 -0.00797 0.15948
B2 -0.17630 -0.02861 -0.02696
B3 0.17303 0.02972 0.06004
B4 -0.17957 -0.02058 -0.01858
B5 0.16074 0.01061 0.11108
B6 -0.15509 0.01295 -0.14789
O1 -0.11791 0.00556 -0.39085
O2 0.13169 0.01252 0.32637
O3 -0.11382 0.10594 0.27084
O4 -0.00599 0.03206 -0.03215
O5 -0.01449 -0.01374 0.00182
O6 0.12913 -0.04391 -0.24744
O7 -0.12674 -0.07229 -0.27655
O8 0.13490 0.05529 0.32140
O9 0.01966 0.02636 -0.00295
O10 -0.13856 0.03998 0.28062
O11 -0.02950 -0.02369 -0.00396
O12 0.14441 -0.01660 -0.36183
O13 -0.11816 -0.00301 -0.39156
O14 0.10978 -0.00966 0.45687
O15 0.00120 0.00569 -0.01624
O16 -0.10044 0.07908 0.21281
O17 -0.01166 -0.02343 0.02000
O18 0.12071 -0.06812 -0.33951
Sn1 -0.04091 0.13990 -0.01972
Sn2 0.06213 -0.13518 0.01512
Sn3 0.04638 -0.14061 0.00037
Sn4 0.05097 -0.12562 0.04496
Pb1 0.00753 -0.00743 -0.03404
Pb2 -0.03147 0.10981 -0.01034
Pb3 -0.01205 -0.01638 0.02633
Pb4 -0.04339 0.11585 -0.04642
Pb5 -0.01560 -0.02452 0.05887

strain yz +2%
b1 6×4×2 -0.90549317 127.81240066 126.90690749
b2 6×4×2 -0.70159737 118.03737554 117.33577817
b3 6×4×2 -0.89846636 129.87115575 128.97268940
stress -0.2247 0.2049 0.5882 1.0888 -0.1060 -0.0478
B1 -0.12881 0.02282 -0.04042
B2 0.10514 0.02039 0.09493
B3 -0.18278 -0.03794 -0.08894
B4 0.17136 0.02352 0.04601
B5 -0.07980 -0.00475 -0.08006
B6 0.08969 -0.01195 0.02688
O1 0.02054 -0.09002 0.00572
O2 -0.11725 0.08975 -0.04743
O3 0.13011 -0.00291 -0.18447
O4 -0.09729 0.04366 -0.05705
O5 0.05448 -0.04529 0.02762
O6 -0.11669 -0.05152 0.08839
O7 0.13129 -0.01926 0.17246
O8 -0.12575 0.05163 -0.12789
O9 -0.07621 0.05670 -0.05645
O10 0.10399 0.05808 -0.07337
O11 0.04596 -0.02271 0.05213
O12 -0.03287 -0.05928 0.02652
O13 0.07586 -0.10034 0.02771
O14 -0.03514 0.08329 -0.01001
O15 -0.02568 0.03056 0.00145
O16 0.16272 0.01643 -0.15036
O17 0.06836 -0.02353 0.03311
O18 -0.07441 -0.04170 0.11310
Sn1 0.00459 0.00895 -0.24562
Sn2 -0.00652 0.00562 0.24332
Sn3 -0.00238 -0.01340 0.24329
Sn4 -0.02421 0.00993 0.22724
Pb1 0.00124 0.02627 0.01793
Pb2 -0.00383 0.00868 -0.18098
Pb3 -0.00934 -0.01297 0.02692
Pb4 -0.01700 0.00173 -0.18119
Pb5 -0.00934 -0.02044 0.04950

strain yz -2%
b1 6×4×2 -0.91478882 127.81240066 126.89761184
b2 6×4×2 -0.70070597 118.03737554 117.33666956
b3 6×4×2 -0.89433136 129.87115575 128.97682440
stress 0.1803 -0.2823 -0.6815 -1.1105 0.1096 0.0548
B1 0.13020 -0.02477 0.03876
B2 -0.10277 -0.01928 -0.09819
B3 0.18827 0.03883 0.09416
B4 -0.17231 -0.02541 -0.05347
B5 0.07850 0.00328 0.07852
B6 -0.08891 0.01188 -0.02124
O1 -0.02679 0.10783 0.01375
O2 0.12286 -0.10876 0.02986
O3 -0.12990 -0.00319 0.18150
O4 0.08630 -0.04300 0.05361
O5 -0.04372 0.04346 -0.02459
O6 0.11454 0.05364 -0.08196
O7 -0.14022 0.03779 -0.16348
O8 0.13140 -0.06591 0.12153
O9 0.06408 -0.05247 0.04957
O10 -0.09987 -0.05958 0.06769
O11 -0.03663 0.02127 -0.05082
O12 0.03179 0.06524 -0.01628
O13 -0.08105 0.11955 -0.00734
O14 0.03801 -0.09449 -0.00617
O15 0.01858 -0.02999 -0.00684
O16 -0.16250 -0.01893 0.14475
O17 -0.05827 0.02354 -0.03286
O18 0.07390 0.05041 -0.10183
Sn1 -0.01333 0.01579 0.25032
Sn2 0.01733 -0.02660 -0.24890
Sn3 0.01165 -0.01232 -0.24895
Sn4 0.03173 -0.03095 -0.23191
Pb1 -0.00039 -0.03226 -0.02176
Pb2 -0.00460 0.01130 0.18068
Pb3 0.00722 0.01141 -0.02376
Pb4 0.00675 0.01501 0.18038
Pb5 0.00814 0.01764 -0.04474

strain xz +2%
b1 6×4×2 -0.90608341 127.81240066 126.90631725
b2 6×4×2 -0.69913409 118.03737554 117.33824145
b3 6×4×2 -0.89802683 129.87115575 128.97312892
stress -0.0623 -0.0691 -0.0056 -0.1036 1.9582 -0.1656
B1 0.30054 -0.09549 -0.25951
B2 -0.12869 0.03471 0.40324
B3 0.16409 -0.11304 -0.37179
B4 -0.05600 0.08573 0.39870
B5 0.28385 -0.03260 -0.34918
B6 -0.26349 0.03873 0.30773
O1 0.15222 0.01289 0.23004
O2 -0.18234 -0.09726 -0.29735
O3 -0.22918 0.12047 0.27407
O4 -0.00391 -0.09691 -0.04473
O5 0.08086 0.05173 0.08357
O6 0.24876 -0.10272 -0.29292
O7 0.18217 0.11840 0.27713
O8 -0.21796 -0.09927 -0.29334
O9 -0.06157 -0.07339 -0.08150
O10 -0.26579 0.08062 0.30902
O11 0.01987 0.05211 0.09901
O12 0.26212 -0.01377 -0.32339
O13 0.16880 0.05166 0.25155
O14 -0.18309 0.00535 -0.20706
O15 -0.09518 -0.03724 -0.07247
O16 -0.22562 0.16528 0.25123
O17 -0.01724 0.06490 0.07269
O18 0.24014 -0.06569 -0.30000
Sn1 0.12257 0.01665 0.07491
Sn2 -0.12432 -0.03599 -0.10943
Sn3 -0.14689 -0.01342 -0.07368
Sn4 -0.14522 -0.03053 -0.10472
Pb1 0.00649 -0.01189 -0.00625
Pb2 0.08882 0.01658 0.04570
Pb3 -0.02206 -0.00300 0.01531
Pb4 0.08325 0.00716 0.07461
Pb5 -0.03597 -0.00079 0.01879

strain xz -2%
b1 6×4×2 -0.91425993 127.81240066 126.89814074
b2 6×4×2 -0.70308232 118.03737554 117.33429322
b3 6×4×2 -0.89480671 129.87115575 128.97634904
stress -0.0652 0.0244 -0.1092 0.1120 -1.9575 0.1716
B1 -0.28433 0.08868 0.24855
B2 0.10629 -0.03988 -0.39535
B3 -0.14012 0.11180 0.36602
B4 0.03308 -0.08980 -0.40194
B5 -0.26025 0.03052 0.33100
B6 0.24182 -0.03513 -0.28765
O1 -0.16548 -0.00816 -0.23978
O2 0.19763 0.10078 0.31130
O3 0.21344 -0.11271 -0.25532
O4 0.00135 0.10399 0.03701
O5 -0.08450 -0.05600 -0.08353
O6 -0.23065 0.09397 0.27151
O7 -0.19701 -0.12494 -0.28961
O8 0.23454 0.10732 0.31476
O9 0.06460 0.08187 0.07854
O10 0.24806 -0.07226 -0.28456
O11 -0.02529 -0.05606 -0.09992
O12 -0.24412 0.01540 0.29962
O13 -0.18174 -0.05119 -0.26152
O14 0.19475 -0.00645 0.21884
O15 0.09488 0.04028 0.06400
O16 0.21219 -0.15300 -0.23796
O17 0.01434 -0.06836 -0.06953
O18 -0.22356 0.06301 0.28044
Sn1 -0.12617 -0.00137 -0.08438
Sn2 0.13020 0.02258 0.11696
Sn3 0.14980 -0.00167 0.08309
Sn4 0.15458 0.01607 0.12117
Pb1 -0.00591 0.01078 0.00613
Pb2 -0.09028 -0.00908 -0.05001
Pb3 0.02044 0.00135 -0.01212
Pb4 -0.08800 0.00001 -0.07938
Pb5 0.03544 -0.00237 -0.01639

strain xy +2%
b1 6×4×2 -0.91409896 127.81240066 126.89830170
b2 6×4×2 -0.70179307 118.03737554 117.33558247
b3 6×4×2 -0.89534588 129.87115575 128.97580987
stress 0.0679 -0.0291 -0.1288 -0.0436 -0.1666 0.8868
B1 -0.07333 0.00988 -0.03121
B2 -0.04721 -0.02206 -0.05091
B3 0.00524 -0.01933 -0.05382
B4 -0.00621 0.00498 0.02096
B5 -0.00213 0.00872 0.05024
B6 0.03546 -0.00721 -0.03222
O1 -0.00389 0.01152 -0.00084
O2 -0.07099 -0.01884 -0.08316
O3 -0.14708 -0.06013 0.09728
O4 -0.09758 0.03367 -0.12465
O5 -0.02574 -0.07377 0.07415
O6 0.13734 0.06409 -0.08002
O7 0.09628 0.03797 0.11239
O8 -0.09907 -0.01064 -0.10417
O9 -0.08945 0.07440 -0.11044
O10 -0.10709 -0.07752 0.05352
O11 0.18395 -0.03327 0.09219
O12 0.01444 0.03952 0.01661
O13 0.03260 0.01581 0.04221
O14 -0.03136 0.01716 0.00612
O15 0.17264 0.01247 -0.04560
O16 -0.21733 -0.02604 0.14241
O17 0.09635 -0.04740 0.10163
O18 0.07709 0.04726 -0.04505
Sn1 -0.21200 0.02189 0.02483
Sn2 0.22415 -0.00363 -0.02676
Sn3 0.22758 -0.00659 -0.00673
Sn4 0.19528 -0.01548 -0.04936
Pb1 0.03142 -0.00790 0.00420
Pb2 -0.16677 0.01875 0.00067
Pb3 0.01563 0.00564 -0.00253
Pb4 -0.16705 0.00601 0.00356
Pb5 0.01882 0.00006 0.00448

strain xy -2%
b1 6×4×2 -0.90634928 127.81240066 126.90605138
b2 6×4×2 -0.70042191 118.03737554 117.33695363
b3 6×4×2 -0.89743591 129.87115575 128.97371984
stress -0.1383 -0.0265 0.0845 0.0588 0.1710 -0.8946
B1 0.07356 -0.01146 0.03103
B2 0.04831 0.02051 0.05063
B3 -0.00171 0.01933 0.05447
B4 0.00430 -0.00625 -0.02462
B5 0.00637 -0.00810 -0.05104
B6 -0.03993 0.00692 0.03606
O1 0.00972 -0.01168 0.00683
O2 0.06401 0.01880 0.07705
O3 0.16429 0.06681 -0.10322
O4 0.08942 -0.03237 0.12110
O5 0.03538 0.06941 -0.07057
O6 -0.15261 -0.07242 0.08841
O7 -0.09322 -0.03665 -0.10886
O8 0.09297 0.01159 0.10226
O9 0.07844 -0.07034 0.10397
O10 0.12640 0.08754 -0.06222
O11 -0.18212 0.03462 -0.09176
O12 -0.02694 -0.04326 -0.00976
O13 -0.02573 -0.01554 -0.03445
O14 0.02239 -0.01402 -0.01240
O15 -0.17476 -0.00795 0.04045
O16 0.22686 0.03263 -0.15021
O17 -0.09000 0.04776 -0.10084
O18 -0.09049 -0.05175 0.05144
Sn1 0.22224 -0.00179 -0.03264
Sn2 -0.23627 -0.01498 0.03129
Sn3 -0.23931 -0.01334 0.01600
Sn4 -0.20194 -0.00144 0.05587
Pb1 -0.02625 0.00503 -0.00428
Pb2 0.17669 -0.00577 -0.00589
Pb3 -0.01692 -0.00708 0.00465
Pb4 0.17568 0.00756 -0.00633
Pb5 -0.01885 -0.00232 -0.00244
```

A change of one cycle is a polarisation of one electron's charge times that vector over the volume. For the strain xx the phases change by 0.01230, -0.00186, 0.00165 over 2%. Multiplying by the unstrained vectors, dividing by 523.82 Å³ and by the strain, and taking 1 e/Å² as 16.022 C/m² gives 0.094, -0.017, 0.033 C/m² along x, y and z. Here and below a 3×6 matrix has the polarisation along x, y and z as rows and the strains xx, yy, zz, yz, xz and xy as columns. With the atoms held, and averaged over the symmetry, the piezoelectric tensor e in C/m² is:

```
 0.094  -0.016  -0.027   0.026   0.033  -0.028
-0.017  -0.045  -0.023  -0.013   0.019  -0.005
 0.033  -0.028   0.036  -0.041  -0.032   0.021
```

Real atoms don't stay put. The strain's forces on them, Λ, shift them by Φ⁻¹Λ, where Φ is the force constants, and the Born charges turn those shifts into a polarisation. The shifts, in Å for a strain of 1, are the following for one atom of each site, along x, y and z:

| Site | xx | yy | zz | yz | xz | xy |
| --- | --- | --- | --- | --- | --- | --- |
| B1 | 0.53 1.33 0.24 | -0.01 2.29 -0.03 | 1.14 2.23 0.08 | -1.24 2.39 0.25 | -0.70 0.30 0.55 | 0.78 0.75 0.46 |
| B2 | 0.30 -1.53 1.03 | 0.23 -1.95 0.21 | -1.20 -2.55 0.99 | 0.89 -1.36 -0.65 | 0.59 0.51 -0.86 | -1.01 -0.31 -0.57 |
| B3 | -1.66 0.90 0.08 | -0.17 0.74 -0.08 | 0.00 -0.45 -0.04 | 0.51 -1.59 0.13 | 0.19 0.88 0.45 | 0.85 -0.23 0.56 |
| B4 | 1.38 -0.42 -0.09 | 0.90 -0.89 -0.11 | 0.84 -0.09 0.29 | 1.27 0.24 -0.57 | -0.19 -0.78 -0.51 | -0.42 -0.13 -0.55 |
| B5 | 0.02 0.52 -0.10 | -0.03 -0.15 -0.40 | 1.55 0.85 -0.83 | -0.27 -0.72 0.05 | -0.03 -0.71 1.01 | 0.77 -0.33 0.36 |
| B6 | -0.17 -0.46 -0.22 | -0.55 0.00 -0.33 | -2.44 -0.08 -1.24 | -0.08 0.76 -0.68 | 0.58 -0.07 -0.52 | -0.97 0.11 -0.72 |
| O1 | -1.26 -4.47 1.45 | 0.35 3.43 -0.30 | 1.80 1.06 1.07 | 1.87 7.49 -1.26 | -0.03 -0.22 0.81 | 0.78 0.88 0.45 |
| O2 | -0.34 -3.39 1.50 | 0.30 -0.18 -0.17 | -1.78 -1.21 -0.09 | 0.34 3.29 -1.44 | 0.57 -0.30 -1.25 | -1.03 0.87 -0.92 |
| O3 | -2.46 -1.04 -0.40 | -0.04 -1.45 0.41 | -0.53 -4.43 -0.47 | 1.45 -4.57 1.05 | -0.01 0.71 1.13 | 0.72 -1.22 0.91 |
| O4 | -2.99 1.31 1.71 | -0.08 -0.34 0.39 | 0.09 -2.49 2.08 | 0.73 -2.82 -0.02 | 0.17 0.73 -0.07 | 0.78 -1.05 0.59 |
| O5 | 0.71 -1.96 0.42 | -0.95 -2.42 0.63 | -3.43 -6.92 0.38 | -0.11 -0.97 -0.87 | 1.01 1.23 -0.98 | -1.33 -3.40 -0.53 |
| O6 | -1.07 -0.43 -0.32 | -1.43 -0.44 -1.08 | -4.23 1.53 -2.16 | -0.25 -1.43 -0.54 | 1.56 -1.68 -0.25 | -1.19 1.04 -1.27 |
| O7 | 0.43 3.04 -1.51 | 0.45 4.43 -1.67 | 2.32 6.66 -2.83 | 0.86 2.99 -1.36 | 0.21 1.11 0.95 | 1.25 1.68 -0.17 |
| O8 | -0.81 -4.49 2.12 | 1.21 1.90 -1.08 | -0.86 -0.39 0.33 | 2.86 8.43 -3.95 | -0.25 -0.82 -1.08 | -0.59 1.58 -1.09 |
| O9 | -1.33 1.01 0.54 | 0.17 -1.60 -1.02 | 1.50 -1.55 -0.31 | -0.11 -1.18 -0.45 | -0.05 0.55 0.26 | 0.73 -0.39 0.12 |
| O10 | -0.26 1.26 -0.89 | 0.29 0.34 -0.26 | 0.98 3.26 -2.49 | 0.23 -2.91 0.38 | 0.13 -2.15 2.08 | 0.81 -0.59 0.47 |
| O11 | 1.08 1.45 0.80 | 0.16 -1.19 0.31 | -1.30 -1.73 0.52 | 0.95 -0.67 -1.01 | 0.56 0.78 -0.20 | -0.58 -1.38 -0.49 |
| O12 | 0.57 -2.55 1.60 | 0.71 -4.45 0.41 | -0.54 -4.58 2.35 | 2.70 -6.92 0.33 | 0.62 1.02 -1.51 | -1.00 -0.42 -0.63 |
| O13 | 0.87 -0.35 -0.07 | -0.53 0.70 -0.37 | 2.20 1.13 0.09 | -0.40 1.67 -0.12 | -0.06 -0.51 1.50 | 0.64 -0.02 0.40 |
| O14 | 0.67 1.43 -0.65 | 1.04 2.93 -0.98 | 0.13 5.30 -3.56 | 0.85 4.32 -1.19 | -0.52 -0.07 -0.58 | -0.21 2.39 -1.14 |
| O15 | 1.12 9.87 -0.59 | -0.11 1.80 -0.13 | 1.46 4.61 0.56 | -2.42 -1.98 2.08 | -1.02 0.34 0.89 | 1.07 0.97 0.28 |
| O16 | 1.29 -0.66 0.96 | -0.09 1.40 0.01 | 0.54 1.21 -1.13 | -2.54 1.39 -1.18 | -1.34 1.05 0.54 | 0.43 0.33 0.60 |
| O17 | 2.43 2.90 -2.03 | 0.97 -1.27 -0.03 | 0.81 -0.72 -1.60 | 1.51 -1.41 0.69 | -0.21 -0.15 0.01 | -0.16 -1.53 -0.57 |
| O18 | 2.74 -0.48 1.07 | 1.36 -3.43 0.43 | 2.24 -0.05 2.09 | 1.50 -6.04 0.45 | 0.14 -1.32 -0.90 | 0.03 -0.57 -0.40 |
| Sn1 | -0.04 -2.74 0.77 | -0.23 -2.28 0.43 | -0.41 -2.62 1.14 | -0.78 0.33 -0.38 | 0.68 -0.27 -0.71 | -1.04 -0.09 0.41 |
| Sn2 | -1.57 -1.02 -1.15 | -0.97 1.83 1.78 | -1.57 -0.98 2.69 | -1.15 0.92 4.30 | -0.50 0.30 -0.47 | 1.24 -0.25 1.18 |
| Sn3 | 0.29 2.17 -0.66 | 0.09 2.43 1.16 | 2.18 3.31 0.80 | -1.10 -0.14 2.04 | -1.86 -0.03 0.79 | 1.39 0.25 0.73 |
| Sn4 | -0.98 1.81 -2.81 | 0.04 2.22 -0.36 | 0.67 2.07 -1.01 | -0.79 0.53 2.18 | -1.21 0.00 -0.01 | 1.57 0.25 0.06 |
| Pb1 | -1.45 0.41 0.82 | -1.08 -0.23 0.33 | -1.43 0.45 2.12 | -1.32 -0.99 -0.30 | -0.20 -0.01 -0.96 | -0.26 -0.21 0.29 |
| Pb2 | -1.01 -2.76 0.31 | -0.84 -2.33 0.91 | -1.66 -2.65 1.75 | -1.59 1.05 0.17 | 1.49 0.07 -0.78 | -1.99 0.13 0.32 |
| Pb3 | 0.97 -1.04 -0.30 | -0.18 -0.09 0.41 | -0.26 -0.59 0.15 | -0.90 0.77 0.14 | -0.04 -0.17 -0.15 | -0.18 0.30 0.25 |
| Pb4 | 0.24 0.72 -1.19 | -0.44 -1.58 1.04 | 1.01 0.96 0.39 | -1.51 -0.69 1.47 | 0.06 -0.34 0.39 | -1.52 0.47 0.68 |
| Pb5 | 1.74 -0.35 -2.47 | -0.51 -0.19 -0.47 | 0.18 -0.56 -2.10 | -1.96 -0.18 0.25 | -0.33 0.03 0.42 | -0.35 0.11 -0.09 |

They add this to e, in C/m²:

```
-0.129  -0.131  -0.023  -0.461  -0.056  -0.091
-0.212  -0.062  -0.047   0.096  -0.057   0.065
-0.208   0.237   0.175   0.451  -0.032   0.106
```

So the whole tensor is:

```
-0.035  -0.147  -0.050  -0.435  -0.023  -0.119
-0.229  -0.107  -0.071   0.083  -0.038   0.060
-0.175   0.209   0.211   0.410  -0.064   0.127
```

Its largest entry has a size of 0.43 ± 0.14 C/m². Worked out again, it changes by 0.133 with every frequency raised by 8.83%, as the tests moved the first frozen mode, with its noise added in quadrature; by 0.001 with the Born charges raised by the program's estimate of their error. In quadrature those give 0.133. With the field's response in HSE06 instead it is 0.45 C/m², which the error bar leaves out.

The same shifts lower the elastic constants by ΛᵀΦ⁻¹Λ/V, from a mean of 209.4 GPa for C₁₁, C₂₂ and C₃₃ with the atoms held to 65.4. At zero field, in GPa, they are:

```
91.1  10.6  23.6  -8.9   1.5  -0.9
10.6  21.8  17.1   3.2   0.5  -0.8
23.6  17.1  83.3  14.1   2.6  -5.3
-8.9   3.2  14.1  14.0   1.1  -2.5
 1.5   0.5   2.6   1.1  40.7  -5.4
-0.9  -0.8  -5.3  -2.5  -5.4  10.7
```

The response to a stress is d = e C⁻¹, in pC/N:

```
 -6.92   -4.38    9.02  -46.83   -2.22  -19.58
 -0.93   -4.96   -0.52    8.22   -0.15    6.68
  2.21    7.56   -4.73   37.09    0.10   18.93
```

Over all directions, the largest longitudinal coefficient, the charge on two faces for a force across them, is 15.8 ± 9.5 pC/N, along (0.24, 0.41, -0.88). Worked out again, it changes by 9.41 with every frequency raised by 8.83%, as the tests moved the first frozen mode, with its noise added in quadrature; by 0.04 with the Born charges raised by the program's estimate of their error. In quadrature those give 9.41. With the field's response in HSE06 instead it is 16.6 pC/N, which the error bar leaves out. The strained cells' mesh, cutoff and step weren't tested, and aren't in these error bars. In Kelvin's form, which doubles the shear constants, the lowest eigenvalue of the elastic constants is 14.9 GPa.

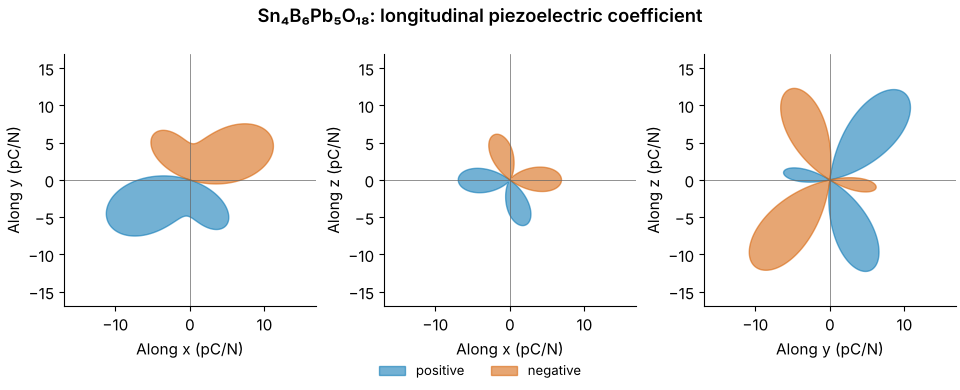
The longitudinal piezoelectric coefficient of ordering F2-6 (P1) in the three Cartesian planes. The distance from the centre is its size along that direction, and the colour its sign. A plane that looks empty has almost none.

#### Polarisation

The point group 1 is polar. A polarisation has a meaning only against a non-polar reference, and the nearest centrosymmetric arrangement that was found in this cell needs an atom to move by 1.83 Å, so none is given.

#### Second harmonics

Third-order perturbation theory in r²SCAN gives the electrons' static second-order susceptibility, half of which is the second-harmonic tensor. In pm/V, with the harmonic's polarisation as rows and the pump's pairs xx, yy, zz, yz, xz and xy as columns, it returned the susceptibility:

```
-7.2562  -1.0660   0.1351   0.1825  -3.4909   1.5270
 1.5270   0.9302   4.1446   3.0445   0.1825  -1.0660
-3.4909   3.0445   2.7507   4.1446   0.1351   0.1825
```

Halved and averaged over the symmetry, that is:

```
-3.628  -0.533   0.068   0.091  -1.745   0.764
 0.764   0.465   2.072   1.522   0.091  -0.533
-1.745   1.522   1.375   2.072   0.068   0.091
```

The largest static second-harmonic coefficient is d₁₁ = -3.628 ± 0.008 pm/V, and the root mean square for a powder is 2.72. That error bar is the program's own estimate, and leaves out the cutoff and the relaxation's tolerance, which can matter more. These are the limits at long wavelength. The indices' dispersion, which decides whether the phases can be matched, isn't included.

### Ordering F2-1 (P1)

#### Strained cells

The point group 1 has no inversion centre, so a strain can polarise the crystal. The relaxed cell was strained in each of the six ways, in both senses, with the atoms held at their fractional places. Each cell gave its polarisation as a Berry phase, its stress and its forces, in r²SCAN+rVV10 in our DFT code, on a mesh of 6×4×2 k-points. Shears are engineering strains, and a positive stress is a tension. The phases are along the cell's three vectors, in cycles, and only their changes mean anything. For each cell our DFT code printed the axis, the mesh, and the electronic, ionic and total phases, and returned the stress in GPa, as xx, yy, zz, yz, xz and xy, and the forces in eV/Å:

```
strain xx +1%
b1 6×4×2 0.01388776 134.85678016 134.87066792
b2 6×4×2 0.55392257 106.79430443 107.34822700
b3 6×4×2 0.61646031 122.39489525 123.01135556
stress 2.6526 0.4821 0.9102 -0.0875 0.0209 -0.0621
B1 0.17728 -0.01439 -0.02545
B2 -0.15706 0.01309 0.07419
B3 0.15754 -0.03416 -0.06295
B4 -0.15514 -0.01644 0.13161
B5 0.15698 -0.02257 -0.09640
B6 -0.14534 0.01640 0.11339
O1 0.13487 -0.05669 -0.07372
O2 -0.09611 0.00758 0.07700
O3 0.11250 0.02875 0.10977
O4 -0.43622 0.09300 -0.00326
O5 0.42236 -0.05237 -0.01889
O6 -0.08072 -0.02085 -0.09737
O7 0.10308 -0.04014 -0.06944
O8 -0.04260 -0.02157 0.06608
O9 -0.42009 0.02304 0.02771
O10 0.13925 0.06371 0.09194
O11 0.42310 -0.02987 -0.00277
O12 -0.07038 -0.05303 -0.08856
O13 0.07594 -0.01538 -0.06887
O14 -0.08253 -0.00089 0.06856
O15 -0.45077 0.07030 -0.01954
O16 0.10728 0.05633 0.09319
O17 0.38057 0.09236 -0.03538
O18 -0.16459 -0.10905 -0.09399
Sn1 -0.09070 0.10159 -0.08100
Sn2 -0.06674 0.10758 -0.07170
Sn3 0.02405 -0.11497 0.06166
Sn4 0.01119 0.10786 -0.07737
Pb1 0.05779 -0.10524 0.04431
Pb2 -0.01625 0.00918 -0.00271
Pb3 0.00617 0.01831 0.01112
Pb4 0.02224 -0.10830 0.03406
Pb5 -0.03694 0.00683 -0.01521

strain xx -1%
b1 6×4×2 0.01600640 134.85678016 134.87278656
b2 6×4×2 0.55257194 106.79430443 107.34687637
b3 6×4×2 0.61417230 122.39489525 123.00906755
stress -2.8354 -0.5258 -0.9699 0.1017 -0.0187 0.0742
B1 -0.21421 0.01564 0.02647
B2 0.19560 -0.01258 -0.08562
B3 -0.19499 0.04259 0.07248
B4 0.17588 0.02404 -0.14606
B5 -0.19215 0.02316 0.09968
B6 0.17459 -0.01825 -0.11918
O1 -0.13472 0.06009 0.07430
O2 0.09430 -0.00675 -0.07260
O3 -0.10736 -0.03252 -0.11367
O4 0.47615 -0.10110 -0.00410
O5 -0.46039 0.05861 0.01690
O6 0.07269 0.02829 0.09895
O7 -0.10335 0.04325 0.06614
O8 0.04230 0.02317 -0.06369
O9 0.45886 -0.02756 -0.02798
O10 -0.13594 -0.06927 -0.09475
O11 -0.45917 0.03129 0.00429
O12 0.05830 0.06152 0.09137
O13 -0.07451 0.01793 0.07570
O14 0.08068 -0.00093 -0.06846
O15 0.48791 -0.07623 0.02265
O16 -0.10157 -0.06309 -0.09304
O17 -0.40759 -0.10291 0.03567
O18 0.16925 0.11621 0.09379
Sn1 0.10354 -0.11693 0.08689
Sn2 0.07837 -0.12361 0.07951
Sn3 -0.02976 0.12114 -0.06573
Sn4 -0.01043 -0.11530 0.08502
Pb1 -0.06304 0.11278 -0.04345
Pb2 0.01874 -0.00968 0.01029
Pb3 -0.00615 -0.01424 -0.01807
Pb4 -0.02938 0.11709 -0.04047
Pb5 0.03753 -0.00586 0.01674

strain yy +1%
b1 6×4×2 0.01535283 134.85678016 134.87213299
b2 6×4×2 0.55115452 106.79430443 107.34545895
b3 6×4×2 0.61367500 122.39489525 123.00857025
stress 0.4843 0.9390 0.5997 0.1243 0.0077 -0.0013
B1 -0.03950 0.00993 0.01092
B2 0.02014 -0.00933 -0.02233
B3 -0.01103 0.00666 0.01563
B4 0.01474 0.00531 -0.00264
B5 -0.02410 -0.00367 -0.00429
B6 0.00807 -0.00081 -0.01647
O1 0.01949 0.02026 -0.00117
O2 0.00625 -0.08214 -0.06588
O3 -0.02896 -0.00290 -0.04218
O4 0.04140 0.02775 -0.01365
O5 -0.05151 -0.03331 0.02717
O6 0.03640 -0.01252 0.04800
O7 0.00229 0.05586 0.04592
O8 -0.00600 -0.08275 -0.06137
O9 0.06398 0.02728 -0.01819
O10 -0.02728 0.03872 -0.02577
O11 -0.04796 -0.01403 0.02271
O12 0.04301 -0.01283 0.05005
O13 -0.00996 0.03585 0.04349
O14 0.00232 -0.08078 -0.07102
O15 0.04241 0.01696 -0.00472
O16 -0.02612 0.02569 -0.00967
O17 -0.02973 -0.01885 0.01597
O18 0.01798 -0.04279 0.03152
Sn1 -0.00042 0.21582 0.00476
Sn2 0.00147 0.20856 0.01169
Sn3 -0.00377 -0.22967 0.00158
Sn4 0.00911 0.22227 0.00411
Pb1 0.00970 -0.19303 0.00579
Pb2 -0.00735 0.02244 -0.00526
Pb3 -0.00596 0.03758 0.03108
Pb4 0.00629 -0.19162 0.00333
Pb5 -0.02539 0.03408 -0.00911

strain yy -1%
b1 6×4×2 0.01446574 134.85678016 134.87124590
b2 6×4×2 0.55547488 106.79430443 107.34977931
b3 6×4×2 0.61695499 122.39489525 123.01185024
stress -0.5232 -0.9831 -0.6410 -0.1408 -0.0059 0.0031
B1 0.03864 -0.01098 -0.01121
B2 -0.01588 0.01023 0.01694
B3 0.00662 -0.00398 -0.01032
B4 -0.01962 -0.00350 0.00223
B5 0.02155 0.00275 -0.00298
B6 -0.01149 0.00147 0.01913
O1 -0.01787 -0.02260 -0.00536
O2 -0.00772 0.09134 0.07855
O3 0.03113 0.00669 0.04486
O4 -0.04260 -0.02821 0.00833
O5 0.05465 0.03511 -0.03228
O6 -0.03597 0.01241 -0.04937
O7 -0.00220 -0.05882 -0.05632
O8 0.00910 0.09217 0.07030
O9 -0.06586 -0.03053 0.02203
O10 0.03223 -0.03779 0.03047
O11 0.05384 0.01325 -0.02273
O12 -0.04783 0.01212 -0.05131
O13 0.01021 -0.03774 -0.04188
O14 -0.00257 0.08671 0.07872
O15 -0.04875 -0.01718 0.00727
O16 0.03169 -0.02601 0.01698
O17 0.03561 0.01789 -0.01887
O18 -0.01890 0.04175 -0.04000
Sn1 -0.00084 -0.22983 -0.01111
Sn2 -0.00232 -0.22237 -0.01483
Sn3 0.00266 0.23328 0.00132
Sn4 -0.00943 -0.23043 -0.00585
Pb1 -0.00784 0.19738 0.00019
Pb2 0.00889 -0.02390 0.01191
Pb3 0.00581 -0.03250 -0.03876
Pb4 -0.00955 0.19777 -0.00513
Pb5 0.02460 -0.03595 0.00906

strain zz +1%
b1 6×4×2 0.01859174 134.85678016 134.87537190
b2 6×4×2 0.55089759 106.79430443 107.34520202
b3 6×4×2 0.61818693 122.39489525 123.01308218
stress 0.9088 0.5940 2.4717 0.3082 -0.0220 0.0442
B1 -0.15091 0.01888 0.00931
B2 0.15917 -0.00921 -0.05270
B3 -0.15497 0.02204 0.03569
B4 0.11388 0.01771 -0.12134
B5 -0.14837 0.01149 0.12544
B6 0.14641 -0.01079 -0.06528
O1 0.10899 -0.09967 -0.22025
O2 -0.11593 0.00543 0.34253
O3 0.12921 0.06444 0.30479
O4 -0.02832 0.02622 0.00360
O5 0.02630 -0.02513 0.02010
O6 -0.13126 0.01608 -0.30279
O7 0.11388 -0.05413 -0.28152
O8 -0.08410 -0.02610 0.38315
O9 -0.01093 0.02541 -0.01008
O10 0.10912 0.07260 0.23298
O11 0.01846 -0.02850 0.03169
O12 -0.11697 -0.04299 -0.30427
O13 0.12209 -0.05974 -0.37669
O14 -0.11419 -0.03999 0.35351
O15 -0.00256 0.01896 -0.00929
O16 0.10750 0.11961 0.25255
O17 0.01429 0.00095 -0.00571
O18 -0.10391 -0.06525 -0.20758
Sn1 0.03347 0.11354 -0.04319
Sn2 0.05304 0.11390 -0.05050
Sn3 -0.03876 -0.13052 0.00014
Sn4 0.04138 0.11920 -0.03850
Pb1 -0.02740 -0.11238 -0.00571
Pb2 -0.00868 0.01316 -0.01491
Pb3 -0.00134 0.01919 0.04759
Pb4 -0.03824 -0.12227 0.00935
Pb5 -0.02038 0.02786 -0.04211

strain zz -1%
b1 6×4×2 0.01109285 134.85678016 134.86787301
b2 6×4×2 0.55563751 106.79430443 107.34994195
b3 6×4×2 0.61236555 122.39489525 123.00726080
stress -0.9715 -0.6470 -2.6233 -0.3328 0.0296 -0.0469
B1 0.16655 -0.02129 -0.00615
B2 -0.17772 0.01237 0.05607
B3 0.17158 -0.02396 -0.03492
B4 -0.13466 -0.01791 0.14667
B5 0.16511 -0.01581 -0.15101
B6 -0.17161 0.01364 0.08349
O1 -0.11512 0.10489 0.22871
O2 0.12512 -0.00366 -0.36389
O3 -0.13829 -0.06819 -0.32595
O4 0.02394 -0.02511 -0.00991
O5 -0.01857 0.02758 -0.02955
O6 0.14319 -0.01556 0.32264
O7 -0.12465 0.05759 0.29561
O8 0.09468 0.03220 -0.41442
O9 0.00525 -0.02946 0.01720
O10 -0.11419 -0.07559 -0.24518
O11 -0.00599 0.02920 -0.03492
O12 0.12423 0.04702 0.32679
O13 -0.13428 0.06438 0.41013
O14 0.12474 0.04445 -0.38251
O15 -0.00866 -0.01895 0.00999
O16 -0.11283 -0.12872 -0.26493
O17 -0.00432 -0.00095 -0.00168
O18 0.11248 0.06673 0.21350
Sn1 -0.03752 -0.12810 0.04509
Sn2 -0.05801 -0.12913 0.05530
Sn3 0.04186 0.13743 0.00228
Sn4 -0.04645 -0.12725 0.04170
Pb1 0.03169 0.11968 0.01110
Pb2 0.01122 -0.01433 0.02313
Pb3 0.00159 -0.01494 -0.05711
Pb4 0.03851 0.13155 -0.01203
Pb5 0.02113 -0.02982 0.04474

strain yz +2%
b1 6×4×2 0.02068704 134.85678016 134.87746720
b2 6×4×2 0.55093239 106.79430443 107.34523682
b3 6×4×2 0.61277153 122.39489525 123.00766678
stress -0.2142 0.2251 0.5953 1.1116 0.0943 0.0080
B1 -0.21528 0.03106 0.03418
B2 0.13163 -0.01633 -0.06347
B3 -0.13826 0.02960 0.08165
B4 0.11508 0.02049 -0.01948
B5 -0.12550 -0.00035 0.07347
B6 0.04610 -0.00381 -0.09201
O1 0.16191 -0.04525 -0.22730
O2 -0.07337 -0.09850 0.04530
O3 0.07952 -0.04251 0.10577
O4 -0.06119 -0.01866 0.04599
O5 0.04830 0.05408 -0.06559
O6 -0.03180 0.05838 0.01855
O7 0.13161 0.04885 -0.12182
O8 0.00451 -0.10060 -0.04712
O9 -0.08957 -0.04846 0.05794
O10 0.13415 -0.02936 0.15297
O11 0.06632 0.04393 -0.04219
O12 -0.08843 0.03764 -0.08404
O13 0.08744 0.03562 -0.14977
O14 -0.06917 -0.11433 -0.05544
O15 -0.09527 -0.02015 0.03162
O16 0.12585 0.02477 0.21583
O17 0.00959 0.02567 0.01686
O18 -0.16020 0.02287 -0.13043
Sn1 -0.01230 0.00269 0.24050
Sn2 0.00183 0.02293 0.24123
Sn3 -0.00404 0.01158 -0.24941
Sn4 0.02749 0.00947 0.23279
Pb1 -0.00584 0.01365 -0.16896
Pb2 0.00480 -0.00405 0.02303
Pb3 -0.01303 0.04136 0.02284
Pb4 0.00563 0.01420 -0.17931
Pb5 0.00147 -0.00646 0.05578

strain yz -2%
b1 6×4×2 0.00884206 134.85678016 134.86562223
b2 6×4×2 0.55557872 106.79430443 107.34988315
b3 6×4×2 0.61793119 122.39489525 123.01282644
stress 0.1638 -0.3059 -0.6862 -1.1326 -0.0904 -0.0120
B1 0.22438 -0.03673 -0.03922
B2 -0.12637 0.01742 0.05845
B3 0.13432 -0.02714 -0.08267
B4 -0.12032 -0.01972 0.01436
B5 0.12367 0.00119 -0.08164
B6 -0.04579 0.00258 0.09465
O1 -0.17109 0.03616 0.22561
O2 0.07371 0.12181 -0.02316
O3 -0.07731 0.05002 -0.09913
O4 0.05273 0.01742 -0.05084
O5 -0.03702 -0.05029 0.05448
O6 0.02921 -0.05820 -0.02555
O7 -0.13967 -0.06617 0.10486
O8 0.00137 0.12109 0.06821
O9 0.07910 0.04282 -0.05049
O10 -0.13206 0.03450 -0.14807
O11 -0.05235 -0.04445 0.04040
O12 0.08238 -0.04255 0.07745
O13 -0.09279 -0.04866 0.14546
O14 0.07256 0.13219 0.07713
O15 0.08063 0.01940 -0.03052
O16 -0.12658 -0.01937 -0.21196
O17 0.00060 -0.02461 -0.02332
O18 0.16123 -0.02637 0.12011
Sn1 0.00524 -0.03343 -0.24353
Sn2 -0.01043 -0.05066 -0.24306
Sn3 0.01308 0.01017 0.25659
Sn4 -0.03381 -0.03223 -0.23615
Pb1 0.01558 0.00514 0.17628
Pb2 -0.00175 0.00195 -0.01445
Pb3 0.01531 -0.04121 -0.03683
Pb4 0.00165 0.00456 0.17842
Pb5 0.00057 0.00336 -0.05190

strain xz +2%
b1 6×4×2 0.01978461 134.85678016 134.87656477
b2 6×4×2 0.55393017 106.79430443 107.34823460
b3 6×4×2 0.61791177 122.39489525 123.01280702
stress -0.0265 -0.0116 -0.1067 0.0969 1.9504 -0.1601
B1 -0.02077 -0.13017 -0.34142
B2 0.16060 0.06661 0.40153
B3 -0.10660 -0.06868 -0.37177
B4 0.30292 0.08789 0.23104
B5 -0.19215 -0.05922 -0.32090
B6 0.23589 -0.00301 0.37687
O1 -0.20976 0.15556 0.26796
O2 0.20909 -0.04978 -0.28246
O3 0.24205 0.05992 0.29230
O4 0.02257 -0.07637 -0.09879
O5 -0.03466 0.05673 0.06613
O6 -0.24333 -0.01140 -0.29085
O7 -0.18931 0.11988 0.29096
O8 0.16575 0.02519 -0.18409
O9 0.07195 -0.10036 -0.07029
O10 0.21422 0.11468 0.24592
O11 0.00059 0.06882 0.04730
O12 -0.23011 -0.07767 -0.28419
O13 -0.19795 0.06430 0.28342
O14 0.18866 -0.04329 -0.28598
O15 -0.03175 -0.09694 -0.05045
O16 0.20819 0.10443 0.25962
O17 -0.08903 0.01861 0.06451
O18 -0.22166 -0.14874 -0.25784
Sn1 -0.17346 -0.02090 0.06125
Sn2 -0.15297 0.00456 0.10802
Sn3 0.11814 -0.00488 -0.08415
Sn4 -0.16078 0.01183 0.11451
Pb1 0.07695 -0.01883 -0.05098
Pb2 -0.01782 -0.00482 -0.01189
Pb3 0.01432 -0.00888 -0.01334
Pb4 0.06613 -0.02051 -0.08492
Pb5 -0.02593 -0.01454 -0.02706

strain xz -2%
b1 6×4×2 0.00983002 134.85678016 134.86661018
b2 6×4×2 0.55271795 106.79430443 107.34702238
b3 6×4×2 0.61274564 122.39489525 123.00764089
stress -0.1061 -0.0386 -0.0040 -0.0879 -1.9489 0.1562
B1 0.04368 0.12548 0.34365
B2 -0.17989 -0.06621 -0.41575
B3 0.12605 0.06826 0.38494
B4 -0.32489 -0.09310 -0.24936
B5 0.21011 0.06219 0.32315
B6 -0.26222 0.00593 -0.38996
O1 0.19729 -0.14551 -0.25768
O2 -0.19628 0.04950 0.27048
O3 -0.25928 -0.06222 -0.31628
O4 -0.01730 0.07324 0.09197
O5 0.03144 -0.04871 -0.07460
O6 0.26010 0.01326 0.31650
O7 0.17398 -0.11399 -0.28315
O8 -0.15335 -0.01780 0.17615
O9 -0.06845 0.08999 0.07610
O10 -0.22814 -0.12213 -0.26288
O11 0.00282 -0.06360 -0.05309
O12 0.24294 0.08264 0.30928
O13 0.18435 -0.06275 -0.26489
O14 -0.17574 0.04457 0.27374
O15 0.02713 0.09426 0.05407
O16 -0.22140 -0.11227 -0.27315
O17 0.09359 -0.01698 -0.07340
O18 0.23890 0.15963 0.26885
Sn1 0.17330 0.00377 -0.05065
Sn2 0.14984 -0.02238 -0.09597
Sn3 -0.11477 0.01684 0.07735
Sn4 0.15250 -0.02732 -0.09642
Pb1 -0.07441 0.02723 0.05341
Pb2 0.02094 0.00217 0.02149
Pb3 -0.01402 0.01258 0.00534
Pb4 -0.06553 0.03272 0.07911
Pb5 0.02668 0.01069 0.03164

strain xy +2%
b1 6×4×2 0.01614986 134.85678016 134.87293002
b2 6×4×2 0.55251320 106.79430443 107.34681763
b3 6×4×2 0.61669700 122.39489525 123.01159225
stress -0.1735 -0.0342 0.0700 0.0174 -0.1571 0.9104
B1 0.01380 -0.03536 -0.07032
B2 -0.01869 0.00724 0.00293
B3 -0.04436 0.02037 0.02401
B4 -0.09762 -0.01947 0.02827
B5 -0.00196 -0.00145 0.00491
B6 0.00261 0.00004 -0.08136
O1 -0.14274 0.04956 0.14154
O2 0.03839 -0.00263 -0.03633
O3 0.06660 -0.05211 0.03785
O4 0.16851 0.03272 -0.11758
O5 -0.11603 -0.06328 0.07578
O6 -0.04910 0.05536 0.00506
O7 -0.08441 0.02469 0.09111
O8 -0.01376 -0.01334 0.03520
O9 0.04102 0.06766 -0.11228
O10 0.15909 -0.05985 0.10420
O11 -0.03468 -0.05207 0.08683
O12 -0.12173 0.06556 -0.06469
O13 -0.05599 -0.01300 0.05353
O14 0.01044 -0.01674 -0.02653
O15 0.09915 0.02593 -0.12470
O16 0.13289 -0.04306 0.10423
O17 0.21152 0.00611 0.01533
O18 -0.23119 0.03681 -0.15235
Sn1 0.19642 0.00056 -0.00533
Sn2 0.20946 -0.00748 0.02618
Sn3 -0.22828 -0.00064 -0.02903
Sn4 0.20371 -0.00278 0.06154
Pb1 -0.18648 0.01282 -0.01236
Pb2 0.01904 -0.01226 0.00668
Pb3 0.03276 -0.00303 -0.03231
Pb4 -0.19540 0.01583 -0.02575
Pb5 0.01700 -0.02269 -0.01430

strain xy -2%
b1 6×4×2 0.01374082 134.85678016 134.87052098
b2 6×4×2 0.55396943 106.79430443 107.34827387
b3 6×4×2 0.61400413 122.39489525 123.00889938
stress 0.0984 -0.0253 -0.1119 -0.0025 0.1595 -0.9026
B1 -0.00959 0.03233 0.06962
B2 0.02052 -0.00595 -0.00801
B3 0.04025 -0.01940 -0.01963
B4 0.09532 0.02004 -0.03285
B5 0.00375 0.00030 -0.01187
B6 -0.00744 0.00109 0.08560
O1 0.14592 -0.04902 -0.14459
O2 -0.04666 0.00412 0.04644
O3 -0.05031 0.04764 -0.03112
O4 -0.17054 -0.03161 0.11188
O5 0.12406 0.06551 -0.08495
O6 0.03636 -0.04947 -0.01209
O7 0.08922 -0.02404 -0.09991
O8 0.00856 0.01532 -0.02786
O9 -0.05048 -0.07439 0.12046
O10 -0.14177 0.05368 -0.09462
O11 0.04706 0.05283 -0.08909
O12 0.10362 -0.06116 0.05982
O13 0.06353 0.01491 -0.05312
O14 -0.01894 0.01613 0.03345
O15 -0.10949 -0.02664 0.12668
O16 -0.11643 0.03535 -0.09759
O17 -0.20846 -0.00147 -0.02117
O18 0.22423 -0.03190 0.14065
Sn1 -0.18803 -0.01667 0.01136
Sn2 -0.19870 -0.01233 -0.02045
Sn3 0.21728 0.01881 0.02156
Sn4 -0.19616 -0.01478 -0.05313
Pb1 0.17609 0.00357 0.01221
Pb2 -0.01543 0.00967 0.00102
Pb3 -0.03481 0.00346 0.02391
Pb4 0.18235 0.00502 0.02012
Pb5 -0.01489 0.01904 0.01726
```

A change of one cycle is a polarisation of one electron's charge times that vector over the volume. For the strain zz the phases change by 0.00750, -0.00474, 0.00582 over 2%. Multiplying by the unstrained vectors, dividing by 523.51 Å³ and by the strain, and taking 1 e/Å² as 16.022 C/m² gives 0.062, -0.037, 0.115 C/m² along x, y and z. Here and below a 3×6 matrix has the polarisation along x, y and z as rows and the strains xx, yy, zz, yz, xz and xy as columns. With the atoms held, and averaged over the symmetry, the piezoelectric tensor e in C/m² is:

```
-0.003  -0.021   0.062   0.027   0.050   0.012
 0.025  -0.065  -0.037  -0.038   0.017  -0.004
 0.045  -0.065   0.115  -0.051   0.051   0.027
```

Real atoms don't stay put. The strain's forces on them, Λ, shift them by Φ⁻¹Λ, where Φ is the force constants, and the Born charges turn those shifts into a polarisation. The shifts, in Å for a strain of 1, are the following for one atom of each site, along x, y and z:

| Site | xx | yy | zz | yz | xz | xy |
| --- | --- | --- | --- | --- | --- | --- |
| B1 | -0.88 1.32 0.54 | -0.38 -0.47 -0.15 | 1.14 1.43 1.21 | -0.64 1.02 -0.45 | -0.25 0.67 0.78 | -0.37 0.17 0.82 |
| B2 | 2.16 -0.25 0.04 | 0.87 1.28 0.12 | 0.83 0.37 0.30 | 0.97 -0.68 0.95 | 0.35 -0.77 -0.33 | 0.48 -0.33 -0.27 |
| B3 | -0.43 -1.19 1.03 | 0.08 -1.50 0.17 | 1.13 -0.29 1.35 | -0.43 -0.65 -0.64 | 0.68 -0.34 0.71 | -0.77 0.51 0.44 |
| B4 | -1.16 0.37 0.14 | -0.59 1.03 0.19 | -2.17 -1.49 0.17 | -0.07 -0.40 0.79 | -0.87 -0.48 -0.63 | 0.73 -0.62 -0.45 |
| B5 | -0.34 -2.41 0.18 | 0.00 -0.92 -0.27 | 1.10 -3.20 0.14 | -0.10 -0.75 -0.91 | 0.25 0.08 0.54 | -0.70 -0.27 0.74 |
| B6 | 0.85 2.70 -0.88 | 0.12 0.77 -0.04 | -0.46 3.74 -1.62 | 0.23 1.33 0.23 | 0.39 0.88 -1.42 | 0.88 0.69 -0.73 |
| O1 | 0.07 -3.20 2.99 | -0.03 -1.56 0.40 | 1.86 -6.55 4.47 | -0.21 1.45 -0.86 | -0.11 1.30 1.18 | -0.99 -1.27 1.41 |
| O2 | 1.59 -2.80 0.44 | 0.53 1.35 -0.11 | 1.56 -6.88 2.93 | 0.98 -1.25 1.14 | 0.68 -0.38 -0.85 | 1.28 -2.78 0.46 |
| O3 | -0.53 -2.06 1.67 | 0.38 -1.74 -0.02 | 2.30 3.85 1.33 | -1.11 -2.54 0.16 | 0.85 -0.35 1.28 | -0.64 1.06 0.48 |
| O4 | -1.28 1.56 0.74 | 0.21 -0.71 0.52 | 1.41 0.46 1.46 | -0.42 -0.06 -0.75 | 0.53 -1.54 0.18 | -0.39 1.40 0.22 |
| O5 | 2.29 1.36 0.43 | -0.01 -0.51 -0.37 | -0.10 2.02 0.43 | 0.26 0.28 0.50 | 0.30 -1.12 -0.78 | 0.79 0.04 -0.40 |
| O6 | 2.48 7.11 -2.28 | 0.28 3.48 -0.01 | 2.22 12.34 -4.07 | 0.83 4.10 -0.02 | 0.72 3.42 -2.34 | 1.33 1.85 -0.96 |
| O7 | 0.06 -3.07 1.57 | -0.28 -1.90 0.04 | 1.31 -5.11 1.74 | -0.09 0.62 -1.13 | 0.61 0.84 0.87 | -0.81 -1.05 1.03 |
| O8 | 0.68 -2.92 0.83 | 0.65 -0.23 0.53 | -0.01 -5.05 2.14 | 0.73 -0.79 0.94 | -0.04 0.56 -0.79 | 0.38 -0.43 -0.50 |
| O9 | -1.66 -0.99 -0.52 | 0.15 -1.86 0.39 | 0.96 -1.16 -0.90 | -0.17 -1.18 -1.21 | 0.44 -2.24 0.66 | -0.75 3.04 0.16 |
| O10 | -0.58 -1.92 0.97 | 0.39 -0.94 -0.47 | 0.35 -0.01 1.21 | -0.37 -1.46 -0.21 | 0.88 1.39 0.47 | -0.76 0.11 1.00 |
| O11 | 3.49 1.69 0.73 | 0.91 1.16 0.50 | 0.97 1.99 0.62 | 0.99 -0.50 0.97 | 0.30 -1.42 0.00 | 0.43 0.29 -0.65 |
| O12 | 2.74 1.10 -0.84 | 1.25 1.56 -0.19 | 1.80 7.00 -1.88 | 1.03 -0.09 0.68 | -0.03 -0.60 -0.87 | 0.20 1.57 -0.32 |
| O13 | 0.87 -4.07 0.99 | -0.62 0.31 -0.75 | 3.45 -8.36 1.20 | 0.20 0.50 -1.21 | -0.45 1.15 0.52 | 0.01 -3.92 1.92 |
| O14 | -0.79 0.39 -1.22 | 0.35 -0.49 0.05 | -2.22 -1.83 -0.88 | -0.10 -0.23 0.16 | 0.32 0.41 -1.99 | 0.59 0.24 -0.81 |
| O15 | -1.91 3.49 -0.36 | -0.35 -0.33 -0.51 | 1.43 1.80 0.76 | -0.66 0.65 -0.66 | -0.32 -0.51 0.21 | -0.11 1.19 0.89 |
| O16 | -0.39 2.99 0.14 | -0.52 0.18 -0.18 | 2.89 8.32 -0.95 | -0.89 0.67 0.19 | -0.15 1.02 1.26 | 0.45 0.69 0.46 |
| O17 | -1.83 7.22 -0.80 | -1.15 2.70 -0.71 | -3.17 1.87 -0.79 | -0.54 0.65 0.31 | -1.02 -1.66 -1.21 | 1.34 -1.72 -0.09 |
| O18 | -2.29 -2.23 1.35 | -1.26 0.60 0.92 | -3.26 -0.67 0.31 | -0.58 -1.04 1.10 | -1.67 -0.89 -0.57 | 0.50 0.25 -0.79 |
| Sn1 | -1.38 1.02 -2.77 | -0.60 2.59 0.53 | -3.16 0.98 -3.77 | -0.76 0.72 0.83 | -1.61 0.19 -0.84 | 0.99 -0.69 -1.24 |
| Sn2 | 1.16 -0.15 -1.85 | 0.68 1.59 0.22 | -1.23 0.54 -2.63 | 0.81 -0.27 1.68 | -0.62 -0.22 0.71 | 0.60 0.30 -0.87 |
| Sn3 | 0.11 -2.50 0.58 | -0.21 -2.79 -0.16 | -0.19 -2.36 -1.19 | 0.21 -0.57 -1.44 | 0.21 0.18 1.09 | -1.19 0.49 -0.74 |
| Sn4 | 0.59 1.06 -2.00 | -0.40 1.78 -0.63 | -2.00 -0.09 -1.69 | 0.34 -0.37 1.37 | -1.66 -0.15 -0.14 | 1.24 -0.15 -0.05 |
| Pb1 | 0.96 -1.95 0.92 | 0.33 -2.78 0.21 | -0.88 -1.88 0.16 | 0.50 -0.07 -1.08 | 1.25 0.01 1.11 | -1.92 0.38 -0.33 |
| Pb2 | -1.12 -1.08 -0.49 | -0.28 -0.68 0.33 | -1.28 -1.41 -0.27 | -0.08 -0.24 -0.21 | 0.10 0.26 0.24 | -0.15 0.05 -0.38 |
| Pb3 | -0.75 0.31 1.10 | 0.23 0.51 0.65 | -2.29 0.86 1.59 | -0.17 0.70 0.87 | 0.11 -0.03 0.96 | -0.71 -0.16 -0.36 |
| Pb4 | -1.43 -0.67 -1.84 | -0.54 -1.39 -0.58 | -2.92 -1.36 -3.14 | -0.74 0.48 -1.77 | 0.00 0.37 0.25 | -1.67 -0.86 -0.57 |
| Pb5 | -1.36 -0.24 -1.53 | -0.19 -0.10 -0.62 | -1.38 0.13 0.28 | 0.06 -0.03 -0.31 | -0.20 0.01 -0.27 | -0.28 -0.07 0.47 |

They add this to e, in C/m²:

```
-0.204  -0.053  -0.526  -0.044  -0.078  -0.185
-0.386  -0.108  -0.367   0.038  -0.041  -0.078
-0.324   0.072  -0.621  -0.007   0.025  -0.206
```

So the whole tensor is:

```
-0.207  -0.074  -0.464  -0.017  -0.028  -0.174
-0.361  -0.173  -0.404   0.000  -0.025  -0.082
-0.279   0.007  -0.506  -0.057   0.076  -0.179
```

Its largest entry has a size of 0.51 ± 0.02 C/m². Worked out again, it changes by 0.016 with every frequency raised by 0.10%, as the tests moved the first frozen mode, with its noise added in quadrature; by 0.001 with the Born charges raised by the program's estimate of their error. In quadrature those give 0.016. With the field's response in HSE06 instead it is 0.52 C/m², which the error bar leaves out.

The same shifts lower the elastic constants by ΛᵀΦ⁻¹Λ/V, from a mean of 208.4 GPa for C₁₁, C₂₂ and C₃₃ with the atoms held to 54.9. At zero field, in GPa, they are:

```
 86.6   10.8   11.2  -12.1   -0.8   -2.9
 10.8   23.4   17.9    4.3   -1.4   -0.1
 11.2   17.9   54.7   13.2   -3.0   -5.9
-12.1    4.3   13.2   16.6   -1.0   -0.3
 -0.8   -1.4   -3.0   -1.0   37.9   -4.8
 -2.9   -0.1   -5.9   -0.3   -4.8   10.3
```

The response to a stress is d = e C⁻¹, in pC/N:

```
 -1.10    7.68  -16.09    8.20   -5.16  -28.38
 -2.65    0.31  -10.20    5.66   -3.38  -15.90
 -3.19   14.09  -17.38    3.75   -2.51  -29.02
```

Over all directions, the largest longitudinal coefficient, the charge on two faces for a force across them, is 23.0 ± 2.6 pC/N, along (-0.47, -0.22, -0.86). Worked out again, it changes by 2.53 with every frequency raised by 0.10%, as the tests moved the first frozen mode, with its noise added in quadrature; by 0.04 with the Born charges raised by the program's estimate of their error. In quadrature those give 2.53. With the field's response in HSE06 instead it is 23.7 pC/N, which the error bar leaves out. The strained cells' mesh, cutoff and step weren't tested, and aren't in these error bars. In Kelvin's form, which doubles the shear constants, the lowest eigenvalue of the elastic constants is 12.3 GPa.

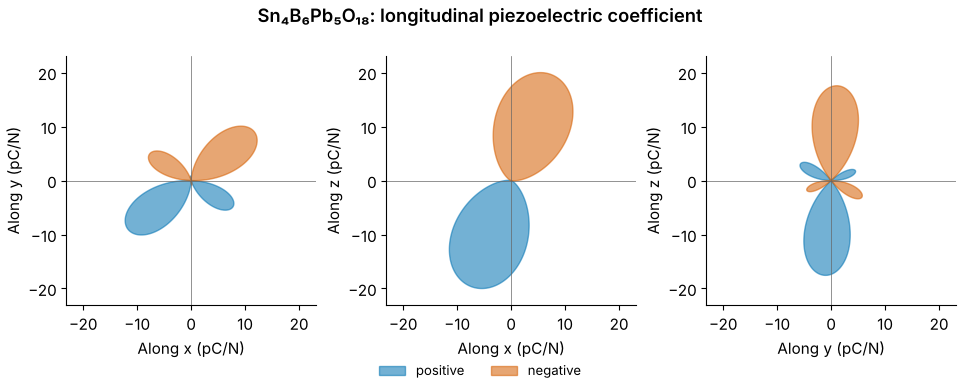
The longitudinal piezoelectric coefficient of ordering F2-1 (P1) in the three Cartesian planes. The distance from the centre is its size along that direction, and the colour its sign. A plane that looks empty has almost none.

#### Polarisation

The point group 1 is polar. A polarisation has a meaning only against a non-polar reference, and the nearest centrosymmetric arrangement that was found in this cell needs an atom to move by 1.98 Å, so none is given.

#### Second harmonics

Third-order perturbation theory in r²SCAN gives the electrons' static second-order susceptibility, half of which is the second-harmonic tensor. In pm/V, with the harmonic's polarisation as rows and the pump's pairs xx, yy, zz, yz, xz and xy as columns, it returned the susceptibility:

```
 5.7988   1.1853  -0.3361  -2.0958  -6.9872   1.6837
 1.6837  -0.9753   2.9063  -0.8225  -2.0958   1.1853
-6.9872  -0.8225  -5.8322   2.9063  -0.3361  -2.0958
```

Halved and averaged over the symmetry, that is:

```
 2.899   0.593  -0.168  -1.048  -3.494   0.842
 0.842  -0.488   1.453  -0.411  -1.048   0.593
-3.494  -0.411  -2.916   1.453  -0.168  -1.048
```

The largest static second-harmonic coefficient is d₁₅ = -3.494 ± 0.006 pm/V, and the root mean square for a powder is 3.49. That error bar is the program's own estimate, and leaves out the cutoff and the relaxation's tolerance, which can matter more. These are the limits at long wavelength. The indices' dispersion, which decides whether the phases can be matched, isn't included.

### Ordering F2-13 (P1)

#### Strained cells

The point group 1 has no inversion centre, so a strain can polarise the crystal. The relaxed cell was strained in each of the six ways, in both senses, with the atoms held at their fractional places. Each cell gave its polarisation as a Berry phase, its stress and its forces, in r²SCAN+rVV10 in our DFT code, on a mesh of 6×4×2 k-points. Shears are engineering strains, and a positive stress is a tension. The phases are along the cell's three vectors, in cycles, and only their changes mean anything. For each cell our DFT code printed the axis, the mesh, and the electronic, ionic and total phases, and returned the stress in GPa, as xx, yy, zz, yz, xz and xy, and the forces in eV/Å:

```
strain xx +1%
b1 6×4×2 0.11011174 134.93562421 135.04573595
b2 6×4×2 0.64153142 106.36360897 107.00514039
b3 6×4×2 0.69317815 122.35014850 123.04332665
stress 2.6962 0.4909 0.9174 -0.0827 0.0022 -0.0481
B1 0.16385 -0.02985 -0.06978
B2 -0.16384 0.02278 0.03530
B3 0.16991 -0.02732 -0.04031
B4 -0.15569 -0.01303 0.08245
B5 0.14582 -0.02504 -0.13016
B6 -0.14769 0.00739 0.13895
O1 0.10623 -0.04132 -0.06667
O2 -0.12672 0.02945 0.07924
O3 0.08640 0.03803 0.10366
O4 -0.43370 0.10583 -0.01757
O5 0.41603 0.03390 -0.04266
O6 -0.17802 -0.08481 -0.10751
O7 0.12226 -0.05365 -0.06866
O8 -0.06118 -0.02277 0.07726
O9 -0.42199 0.01530 0.04053
O10 0.16799 0.07169 0.10607
O11 0.42387 -0.08394 0.01506
O12 -0.04386 -0.01139 -0.09128
O13 0.05651 -0.00361 -0.06615
O14 -0.04625 -0.01345 0.06604
O15 -0.41931 0.05156 0.00905
O16 0.11767 0.07497 0.07710
O17 0.39425 0.05033 -0.01777
O18 -0.12276 -0.08067 -0.08303
Sn1 -0.01331 0.10952 -0.07240
Sn2 0.02821 -0.11038 0.06750
Sn3 -0.01016 0.11570 -0.06858
Sn4 0.01340 -0.11351 0.05821
Pb1 0.05740 -0.10506 0.03209
Pb2 -0.03738 -0.00726 -0.01478
Pb3 -0.07725 0.09881 -0.05634
Pb4 0.01826 -0.00071 0.01865
Pb5 -0.02898 0.00251 0.00652

strain xx -1%
b1 6×4×2 0.10849931 134.93562421 135.04412352
b2 6×4×2 0.63785302 106.36360897 107.00146199
b3 6×4×2 0.69224403 122.35014850 123.04239254
stress -2.8751 -0.5358 -0.9771 0.0999 0.0018 0.0563
B1 -0.19767 0.03174 0.07857
B2 0.20024 -0.02803 -0.02910
B3 -0.20468 0.03198 0.03650
B4 0.18128 0.01897 -0.09603
B5 -0.17763 0.02641 0.14642
B6 0.17399 -0.00435 -0.15347
O1 -0.10586 0.04622 0.07098
O2 0.12903 -0.03158 -0.08262
O3 -0.07874 -0.04106 -0.10075
O4 0.46981 -0.11549 0.02113
O5 -0.44818 -0.03782 0.04603
O6 0.17936 0.09434 0.11056
O7 -0.12378 0.05605 0.06992
O8 0.05888 0.01699 -0.07662
O9 0.45705 -0.01819 -0.04336
O10 -0.16782 -0.08015 -0.11079
O11 -0.46256 0.09392 -0.01791
O12 0.03377 0.01413 0.08731
O13 -0.05576 0.00308 0.06239
O14 0.04465 0.01250 -0.06319
O15 0.45713 -0.05487 -0.01214
O16 -0.11368 -0.08245 -0.08210
O17 -0.42809 -0.05921 0.02184
O18 0.12104 0.08838 0.08779
Sn1 0.01676 -0.12066 0.08008
Sn2 -0.03183 0.12333 -0.07294
Sn3 0.01547 -0.12749 0.06775
Sn4 -0.01961 0.12346 -0.06001
Pb1 -0.06236 0.11503 -0.03882
Pb2 0.04046 0.00767 0.01462
Pb3 0.08505 -0.10455 0.06507
Pb4 -0.01932 0.00146 -0.01881
Pb5 0.03361 0.00024 -0.00829

strain yy +1%
b1 6×4×2 0.10899932 134.93562421 135.04462353
b2 6×4×2 0.63904473 106.36360897 107.00265370
b3 6×4×2 0.69147009 122.35014850 123.04161860
stress 0.4968 0.9396 0.6053 0.1253 0.0129 -0.0046
B1 -0.03849 0.00595 0.01722
B2 0.01434 -0.00499 -0.02217
B3 -0.01900 0.01339 0.01634
B4 0.01579 -0.00182 -0.00224
B5 -0.01795 -0.00381 -0.00056
B6 0.01613 0.00446 -0.00544
O1 0.01708 0.00693 -0.01005
O2 0.00105 -0.07154 -0.06528
O3 -0.03694 0.00070 -0.03092
O4 0.03806 0.02662 -0.00956
O5 -0.05795 -0.03380 0.02401
O6 0.03279 -0.03181 0.04135
O7 0.01367 0.05583 0.03185
O8 0.00683 -0.06289 -0.05694
O9 0.06352 0.03539 -0.02297
O10 -0.03347 0.03174 -0.03479
O11 -0.03996 -0.01615 0.01985
O12 0.02955 0.00848 0.04673
O13 -0.00842 0.06294 0.06078
O14 0.00191 -0.08242 -0.06676
O15 0.04386 0.01765 -0.01514
O16 -0.02052 0.05772 0.00165
O17 -0.04078 -0.01331 0.01511
O18 0.03213 -0.03275 0.04308
Sn1 0.00626 0.22984 -0.00238
Sn2 -0.00092 -0.22619 0.00501
Sn3 0.00723 0.21939 0.00292
Sn4 -0.00227 -0.21064 0.00303
Pb1 0.01101 -0.17747 0.00168
Pb2 -0.01759 0.00378 -0.02175
Pb3 -0.00062 0.17482 -0.00087
Pb4 0.00693 -0.00243 0.02137
Pb5 -0.02328 0.01637 0.01584

strain yy -1%
b1 6×4×2 0.10968478 134.93562421 135.04530899
b2 6×4×2 0.64039823 106.36360897 107.00400720
b3 6×4×2 0.69397696 122.35014850 123.04412546
stress -0.5295 -0.9849 -0.6462 -0.1382 -0.0122 0.0049
B1 0.03891 -0.00713 -0.01650
B2 -0.01135 0.00427 0.02754
B3 0.01793 -0.01379 -0.02130
B4 -0.02090 0.00271 -0.00142
B5 0.01570 0.00350 0.00296
B6 -0.01835 -0.00327 0.00588
O1 -0.01637 -0.00568 0.00934
O2 0.00028 0.07716 0.07092
O3 0.04062 0.00464 0.04013
O4 -0.04323 -0.02736 0.01329
O5 0.06389 0.03390 -0.02551
O6 -0.03713 0.03385 -0.04684
O7 -0.01410 -0.06023 -0.03835
O8 -0.00604 0.06495 0.06330
O9 -0.06773 -0.03753 0.02552
O10 0.03763 -0.03299 0.03820
O11 0.04226 0.01850 -0.02242
O12 -0.03056 -0.01403 -0.05316
O13 0.00726 -0.06908 -0.07011
O14 -0.00006 0.08932 0.07589
O15 -0.04707 -0.01697 0.01453
O16 0.02523 -0.05801 0.00030
O17 0.04466 0.01059 -0.01306
O18 -0.03463 0.03242 -0.04531
Sn1 -0.00587 -0.24034 0.00119
Sn2 0.00155 0.23677 -0.00280
Sn3 -0.00667 -0.23006 -0.01258
Sn4 0.00041 0.21770 0.00212
Pb1 -0.00874 0.18240 -0.00433
Pb2 0.01833 -0.00582 0.02093
Pb3 -0.00418 -0.17923 0.00057
Pb4 -0.00725 0.00424 -0.02130
Pb5 0.02556 -0.01539 -0.01761

strain zz +1%
b1 6×4×2 0.11022409 134.93562421 135.04584830
b2 6×4×2 0.63854826 106.36360897 107.00215723
b3 6×4×2 0.69510942 122.35014850 123.04525793
stress 0.9191 0.5987 2.4994 0.3151 -0.0217 0.0450
B1 -0.14968 0.03574 0.08708
B2 0.14985 -0.02868 0.01470
B3 -0.14965 0.02737 0.00091
B4 0.14406 0.01552 -0.10037
B5 -0.12747 0.00016 0.13165
B6 0.11687 0.01340 -0.11365
O1 0.12055 -0.10950 -0.26081
O2 -0.13016 -0.00637 0.27896
O3 0.12108 0.08359 0.32254
O4 -0.02387 0.03033 -0.00016
O5 0.02617 -0.00578 -0.01523
O6 -0.12307 -0.04359 -0.22362
O7 0.11112 -0.06754 -0.23989
O8 -0.10257 -0.00872 0.40413
O9 -0.02467 0.02083 0.01018
O10 0.11669 0.05539 0.22006
O11 0.03060 -0.02922 0.03250
O12 -0.11292 0.00245 -0.37973
O13 0.10057 -0.01932 -0.36941
O14 -0.08794 -0.02307 0.38053
O15 0.01119 0.03014 -0.02823
O16 0.09091 0.11286 0.19246
O17 0.01434 -0.00781 0.01504
O18 -0.10981 -0.06075 -0.24288
Sn1 0.03149 0.12267 -0.01707
Sn2 -0.02922 -0.12451 0.00560
Sn3 0.04809 0.12066 -0.05122
Sn4 -0.04550 -0.12868 0.01557
Pb1 -0.04372 -0.11606 -0.02076
Pb2 -0.01512 0.01208 -0.04820
Pb3 0.03757 0.09333 -0.05579
Pb4 0.01205 -0.00968 0.05060
Pb5 -0.00785 0.01274 0.00455

strain zz -1%
b1 6×4×2 0.10838801 134.93562421 135.04401222
b2 6×4×2 0.64086728 106.36360897 107.00447625
b3 6×4×2 0.69025796 122.35014850 123.04040646
stress -0.9755 -0.6530 -2.6532 -0.3369 0.0286 -0.0492
B1 0.16595 -0.04161 -0.09422
B2 -0.16990 0.03279 -0.01287
B3 0.16808 -0.03166 -0.00239
B4 -0.16977 -0.01627 0.11445
B5 0.14276 -0.00316 -0.15353
B6 -0.13560 -0.01262 0.13988
O1 -0.13021 0.11862 0.27681
O2 0.14321 0.00821 -0.30022
O3 -0.12919 -0.08720 -0.33926
O4 0.01524 -0.03018 0.00115
O5 -0.01707 0.00635 0.00999
O6 0.12892 0.04754 0.23273
O7 -0.12052 0.07055 0.25303
O8 0.11303 0.00505 -0.43620
O9 0.01768 -0.02308 -0.00460
O10 -0.12242 -0.05998 -0.23170
O11 -0.02333 0.03195 -0.03654
O12 0.12379 -0.00483 0.40495
O13 -0.11224 0.01756 0.39554
O14 0.09815 0.02691 -0.41129
O15 -0.01998 -0.03047 0.03012
O16 -0.09498 -0.11911 -0.20424
O17 -0.00486 0.00645 -0.01680
O18 0.11867 0.06388 0.25939
Sn1 -0.03465 -0.13439 0.01990
Sn2 0.03333 0.13802 -0.00478
Sn3 -0.05225 -0.13231 0.04734
Sn4 0.04834 0.13930 -0.01169
Pb1 0.04981 0.12592 0.02008
Pb2 0.01745 -0.01402 0.05020
Pb3 -0.04451 -0.09798 0.06354
Pb4 -0.01338 0.01160 -0.05247
Pb5 0.01040 -0.01184 -0.00627

strain yz +2%
b1 6×4×2 0.11404256 134.93562421 135.04966677
b2 6×4×2 0.63735433 106.36360897 107.00096330
b3 6×4×2 0.69239054 122.35014850 123.04253905
stress -0.2051 0.2237 0.6055 1.1305 0.1012 0.0269
B1 -0.19693 0.04085 0.10252
B2 0.11577 -0.02638 -0.10581
B3 -0.16903 0.04480 0.07425
B4 0.12414 0.01070 -0.00104
B5 -0.08923 -0.00722 0.06712
B6 0.08169 0.01202 -0.03623
O1 0.14666 -0.06560 -0.26069
O2 -0.10828 -0.09414 0.02279
O3 0.07315 -0.01287 0.13148
O4 -0.06892 -0.02610 0.05148
O5 0.04441 0.04191 -0.01907
O6 -0.14491 0.05446 -0.10511
O7 0.14669 0.01483 -0.16150
O8 -0.01603 -0.08196 0.01453
O9 -0.07735 -0.05164 0.04935
O10 0.13289 -0.04668 0.11827
O11 0.03690 0.02699 -0.05727
O12 -0.00655 0.04492 0.00614
O13 0.06436 0.08271 -0.05127
O14 -0.02979 -0.11134 -0.02831
O15 -0.11556 -0.03720 0.05526
O16 0.15321 0.03077 0.22818
O17 0.03835 0.03909 0.00324
O18 -0.13304 0.03271 -0.11164
Sn1 0.01635 -0.01670 0.24647
Sn2 -0.00687 0.02700 -0.23528
Sn3 0.01643 0.01402 0.22462
Sn4 -0.00616 0.01118 -0.24861
Pb1 0.00875 0.01731 -0.16950
Pb2 0.00849 -0.02104 0.02360
Pb3 -0.02215 0.00372 0.17841
Pb4 -0.01319 0.03545 -0.02958
Pb5 -0.00427 0.01341 0.02322

strain yz -2%
b1 6×4×2 0.10443392 134.93562421 135.04005813
b2 6×4×2 0.64204709 106.36360897 107.00565606
b3 6×4×2 0.69313584 122.35014850 123.04328434
stress 0.1596 -0.3042 -0.6981 -1.1486 -0.0987 -0.0321
B1 0.20786 -0.04407 -0.10887
B2 -0.11099 0.02426 0.11474
B3 0.17194 -0.04861 -0.08735
B4 -0.12866 -0.00921 -0.00661
B5 0.08587 0.00908 -0.06358
B6 -0.08238 -0.01207 0.03367
O1 -0.15717 0.06103 0.26689
O2 0.11397 0.11359 -0.00615
O3 -0.07066 0.02333 -0.12020
O4 0.05609 0.02394 -0.04870
O5 -0.03169 -0.03892 0.01234
O6 0.14040 -0.05461 0.09648
O7 -0.15635 -0.03204 0.15255
O8 0.01702 0.09125 -0.00007
O9 0.06529 0.04710 -0.04204
O10 -0.12874 0.04759 -0.11261
O11 -0.02664 -0.02549 0.05307
O12 0.00373 -0.05178 -0.01929
O13 -0.07069 -0.10253 0.02842
O14 0.03570 0.12966 0.05081
O15 0.10399 0.03741 -0.05481
O16 -0.15515 -0.02836 -0.23159
O17 -0.02788 -0.04074 -0.00335
O18 0.13211 -0.03748 0.10527
Sn1 -0.02245 -0.01131 -0.24877
Sn2 0.01523 0.00204 0.24103
Sn3 -0.02441 -0.03850 -0.23440
Sn4 0.01476 0.01178 0.25743
Pb1 0.00374 0.00015 0.16908
Pb2 -0.00652 0.02028 -0.01973
Pb3 0.01201 -0.01838 -0.17173
Pb4 0.01150 -0.03416 0.02497
Pb5 0.00914 -0.01426 -0.02688

strain xz +2%
b1 6×4×2 0.11110606 134.93562421 135.04673027
b2 6×4×2 0.64072660 106.36360897 107.00433557
b3 6×4×2 0.69313325 122.35014850 123.04328175
stress -0.0627 -0.0016 -0.1052 0.1063 1.9596 -0.1501
B1 -0.13138 -0.11576 -0.31298
B2 0.04208 0.04756 0.42370
B3 -0.04558 -0.10307 -0.37954
B4 0.19892 0.06899 0.32121
B5 -0.28793 -0.04025 -0.27175
B6 0.31529 0.04578 0.25560
O1 -0.19729 0.13499 0.27595
O2 0.22190 -0.09455 -0.34644
O3 0.23373 0.04856 0.28670
O4 -0.02746 -0.07323 -0.08141
O5 -0.10687 0.04822 0.08464
O6 -0.24180 -0.11968 -0.27359
O7 -0.19564 0.14696 0.29197
O8 0.20356 0.02139 -0.22707
O9 0.10515 -0.08762 -0.09151
O10 0.23445 0.11222 0.26092
O11 0.02736 0.04087 0.07830
O12 -0.24294 0.00722 -0.28646
O13 -0.17064 0.04446 0.23846
O14 0.17217 -0.00313 -0.20555
O15 0.03164 -0.12502 -0.02644
O16 0.18747 0.13499 0.21405
O17 -0.04404 0.04040 0.05621
O18 -0.21163 -0.12414 -0.26941
Sn1 -0.15603 0.00305 0.07815
Sn2 0.13876 -0.00225 -0.06927
Sn3 -0.13236 0.01669 0.11500
Sn4 0.11489 -0.02337 -0.10411
Pb1 0.06104 -0.01066 -0.08311
Pb2 -0.02252 -0.01114 -0.01744
Pb3 -0.10163 -0.01949 0.07122
Pb4 0.02225 0.00262 0.00816
Pb5 0.00510 -0.01160 -0.01417

strain xz -2%
b1 6×4×2 0.10750812 134.93562421 135.04313233
b2 6×4×2 0.63879755 106.36360897 107.00240652
b3 6×4×2 0.69233715 122.35014850 123.04248565
stress -0.0639 -0.0514 -0.0049 -0.0936 -1.9563 0.1438
B1 0.15354 0.11582 0.31774
B2 -0.06014 -0.04215 -0.41735
B3 0.06796 0.09656 0.37791
B4 -0.22500 -0.07402 -0.33743
B5 0.30467 0.04487 0.29177
B6 -0.33730 -0.05002 -0.27505
O1 0.18461 -0.12536 -0.26250
O2 -0.20248 0.09060 0.32738
O3 -0.24974 -0.04799 -0.30285
O4 0.02657 0.06930 0.08513
O5 0.10709 -0.04315 -0.08775
O6 0.25798 0.13238 0.29053
O7 0.18016 -0.13847 -0.27947
O8 -0.19180 -0.02340 0.21187
O9 -0.10147 0.07870 0.09349
O10 -0.25043 -0.12367 -0.28053
O11 -0.03043 -0.03463 -0.08502
O12 0.25583 -0.01238 0.30498
O13 0.15754 -0.04812 -0.23372
O14 -0.15960 0.00749 0.19915
O15 -0.03544 0.11853 0.03074
O16 -0.19933 -0.14520 -0.22914
O17 0.04627 -0.03936 -0.05948
O18 0.22815 0.13279 0.28968
Sn1 0.15197 -0.02230 -0.06289
Sn2 -0.13518 0.02178 0.05950
Sn3 0.12728 -0.03413 -0.10947
Sn4 -0.11086 0.03944 0.09965
Pb1 -0.05509 0.02121 0.07939
Pb2 0.02486 0.00775 0.02012
Pb3 0.09551 0.01584 -0.06061
Pb4 -0.02337 0.00033 -0.00983
Pb5 -0.00231 0.01096 0.01404

strain xy +2%
b1 6×4×2 0.11486833 134.93562421 135.05049254
b2 6×4×2 0.63878567 106.36360897 107.00239464
b3 6×4×2 0.69371455 122.35014850 123.04386305
stress -0.1389 -0.0400 0.0726 0.0390 -0.1465 0.9238
B1 -0.00921 -0.03795 -0.07707
B2 0.04545 -0.00534 -0.02591
B3 -0.01300 0.00128 -0.02235
B4 -0.08009 -0.00690 0.00048
B5 0.00362 0.00796 0.03290
B6 -0.04384 -0.00768 -0.02305
O1 -0.11333 0.03757 0.12500
O2 0.05982 -0.01791 -0.07973
O3 0.07874 -0.05913 0.03895
O4 0.18061 0.02253 -0.10667
O5 0.07504 -0.05723 0.05853
O6 -0.18728 0.06987 -0.11572
O7 -0.11805 0.04784 0.12070
O8 0.00352 0.00827 0.03287
O9 0.03279 0.07183 -0.10734
O10 0.15706 -0.07463 0.10061
O11 -0.16325 -0.03780 0.06722
O12 -0.01371 0.02833 0.02941
O13 -0.02785 0.00362 0.02706
O14 0.00410 -0.00764 0.00525
O15 0.07917 0.02979 -0.13428
O16 0.18787 -0.03865 0.13542
O17 0.13526 -0.02635 0.05118
O18 -0.18052 0.05570 -0.11674
Sn1 0.21970 -0.00205 0.04095
Sn2 -0.22612 0.00629 -0.02283
Sn3 0.21377 -0.00531 0.04853
Sn4 -0.22596 0.00184 -0.03688
Pb1 -0.19919 0.01743 -0.01064
Pb2 -0.00826 -0.01159 0.00553
Pb3 0.13341 0.00903 -0.01331
Pb4 -0.00572 0.00109 -0.00691
Pb5 0.00543 -0.02413 -0.02117

strain xy -2%
b1 6×4×2 0.10378696 134.93562421 135.03941117
b2 6×4×2 0.64057909 106.36360897 107.00418806
b3 6×4×2 0.69177841 122.35014850 123.04192691
stress 0.0695 -0.0208 -0.1156 -0.0200 0.1477 -0.9139
B1 0.01522 0.03573 0.07758
B2 -0.04122 0.00572 0.03288
B3 0.01197 -0.00373 0.01622
B4 0.07569 0.00698 -0.00718
B5 -0.00117 -0.00879 -0.03051
B6 0.03818 0.00830 0.02282
O1 0.11596 -0.03446 -0.12333
O2 -0.06546 0.01827 0.08398
O3 -0.06025 0.05545 -0.02890
O4 -0.18642 -0.02280 0.10956
O5 -0.06269 0.06304 -0.06517
O6 0.17201 -0.06121 0.10323
O7 0.11997 -0.04891 -0.12353
O8 -0.01099 -0.01374 -0.02662
O9 -0.04515 -0.07744 0.11486
O10 -0.14024 0.06576 -0.09009
O11 0.16671 0.03790 -0.07068
O12 0.00414 -0.02862 -0.03732
O13 0.03400 -0.00548 -0.03688
O14 -0.01146 0.00795 0.00359
O15 -0.08777 -0.03098 0.13535
O16 -0.17255 0.03056 -0.13194
O17 -0.12940 0.02934 -0.05196
O18 0.16737 -0.05015 0.11121
Sn1 -0.21031 -0.01944 -0.02841
Sn2 0.21700 0.01763 0.01213
Sn3 -0.20305 -0.01630 -0.05019
Sn4 0.21428 0.01966 0.03426
Pb1 0.18998 0.00163 0.00507
Pb2 0.01442 0.01010 -0.00433
Pb3 -0.13110 -0.01471 0.01981
Pb4 0.00335 0.00032 0.00503
Pb5 -0.00100 0.02242 0.01946
```

A change of one cycle is a polarisation of one electron's charge times that vector over the volume. For the strain zz the phases change by 0.00184, -0.00232, 0.00485 over 2%. Multiplying by the unstrained vectors, dividing by 517.58 Å³ and by the strain, and taking 1 e/Å² as 16.022 C/m² gives 0.024, -0.011, 0.097 C/m² along x, y and z. Here and below a 3×6 matrix has the polarisation along x, y and z as rows and the strains xx, yy, zz, yz, xz and xy as columns. With the atoms held, and averaged over the symmetry, the piezoelectric tensor e in C/m² is:

```
 0.031  -0.020   0.024   0.027   0.019   0.044
 0.049  -0.026  -0.011  -0.030   0.013  -0.007
 0.019  -0.050   0.097  -0.007   0.008   0.019
```

Real atoms don't stay put. The strain's forces on them, Λ, shift them by Φ⁻¹Λ, where Φ is the force constants, and the Born charges turn those shifts into a polarisation. The shifts, in Å for a strain of 1, are the following for one atom of each site, along x, y and z:

| Site | xx | yy | zz | yz | xz | xy |
| --- | --- | --- | --- | --- | --- | --- |
| B1 | -0.84 -0.75 0.00 | -0.23 -0.95 -0.24 | 2.27 -2.80 -0.08 | 0.67 -0.83 -0.64 | 0.43 -0.25 0.40 | -0.10 -0.94 0.56 |
| B2 | 1.50 0.79 -0.33 | 0.63 1.45 -0.15 | -0.84 3.47 -1.83 | -0.43 1.12 0.25 | -0.86 0.70 -0.93 | 0.00 0.59 -0.74 |
| B3 | 0.05 -0.31 0.72 | -0.24 -1.21 0.19 | 0.09 2.08 1.18 | -0.93 1.31 -0.87 | -0.25 0.54 0.33 | -1.02 0.95 0.48 |
| B4 | -0.54 0.21 0.22 | 0.07 0.87 0.26 | 0.79 -0.89 0.53 | 1.92 -0.39 0.61 | 1.27 -0.49 -0.51 | 1.44 -0.33 -0.53 |
| B5 | 0.01 -1.19 0.16 | 0.43 -0.61 0.02 | 0.83 -1.59 0.96 | -0.52 -0.92 -0.39 | 0.65 -0.03 1.01 | -1.09 0.20 0.74 |
| B6 | -0.70 1.45 -0.07 | -0.70 0.41 0.01 | -2.34 -0.15 0.25 | -0.19 -0.43 1.12 | -0.66 -0.46 -0.84 | 1.17 -0.44 -0.45 |
| O1 | 0.42 -5.47 2.68 | -0.03 -1.81 0.10 | 3.12 -6.64 1.12 | 0.86 1.66 -2.15 | -0.23 3.31 -1.05 | -0.64 -0.23 0.16 |
| O2 | -0.31 2.13 -1.26 | 0.10 1.49 -0.50 | -1.42 -0.60 -0.39 | 0.36 -2.07 1.41 | -0.54 0.12 -1.37 | 0.87 -0.72 -0.09 |
| O3 | -0.16 -2.85 1.59 | -0.55 -1.84 0.50 | 0.96 7.52 1.07 | -0.76 4.11 -1.14 | -0.48 2.33 0.90 | -0.57 3.03 0.06 |
| O4 | -0.58 3.88 0.48 | -0.07 -0.10 -0.14 | 0.31 2.14 0.00 | -1.12 -0.35 -1.18 | -0.46 -1.34 -1.19 | -0.83 0.12 0.18 |
| O5 | 0.10 5.54 0.25 | -1.11 1.23 -1.07 | -3.10 4.31 -0.78 | -0.47 0.68 0.69 | -1.05 -0.36 -1.28 | 1.47 -1.84 -0.21 |
| O6 | -1.15 -0.76 0.16 | -1.53 0.66 0.77 | -3.37 -1.19 0.72 | -0.71 -0.05 1.35 | -1.48 -0.99 -0.81 | 1.16 0.22 -0.82 |
| O7 | 0.27 -2.23 1.34 | 0.00 -1.94 0.51 | 1.18 -4.29 3.23 | -0.17 -0.12 -0.28 | 0.77 0.13 1.69 | -1.03 -0.47 1.23 |
| O8 | 0.69 -3.66 1.10 | 0.71 -0.08 0.50 | 0.26 -3.44 1.66 | 0.89 0.09 0.11 | 0.79 1.89 -1.35 | 0.41 0.64 -1.00 |
| O9 | -1.30 -1.54 -0.37 | 0.71 -1.04 0.93 | 0.60 -0.26 0.20 | -0.78 0.29 -1.29 | 0.87 -1.57 0.90 | -1.18 2.87 0.34 |
| O10 | -0.05 -1.52 0.99 | 1.06 -0.92 -0.49 | 0.25 -1.20 2.40 | -1.11 -1.63 0.53 | 1.27 0.99 1.02 | -1.18 -0.18 1.14 |
| O11 | 2.72 1.18 1.05 | 0.49 0.54 0.32 | -1.09 1.15 -1.31 | -0.59 -0.83 -0.99 | -1.13 -1.83 -0.79 | -0.36 -0.96 -1.55 |
| O12 | 2.50 -0.37 -1.15 | 1.23 2.55 -0.42 | 0.69 9.90 -3.38 | -0.46 5.90 0.51 | -0.88 3.57 -1.45 | -0.24 3.05 -0.47 |
| O13 | 0.53 -0.37 0.11 | -0.59 0.52 -0.44 | 2.15 -3.39 0.45 | 0.46 -1.60 -0.10 | 0.02 0.45 1.11 | -0.55 -2.16 1.29 |
| O14 | -0.82 -0.08 0.12 | 0.61 -0.98 0.40 | -0.69 -3.43 2.10 | 0.81 -2.03 1.44 | 0.52 -0.34 -0.91 | 0.87 0.22 -0.59 |
| O15 | -2.10 2.56 -1.48 | -0.25 -1.05 -0.32 | 2.46 -2.53 -0.16 | 0.70 -2.95 -0.11 | 0.52 -3.95 1.30 | 0.09 -1.31 0.85 |
| O16 | -0.90 0.30 0.18 | -0.26 -0.07 -0.39 | 2.59 0.84 -0.71 | 0.66 -1.04 -0.05 | 1.02 0.18 0.51 | 0.47 -1.04 0.55 |
| O17 | -0.55 6.87 -0.33 | -0.20 2.31 -0.23 | 0.85 0.64 1.82 | 2.58 -2.72 1.91 | 1.81 -3.79 0.18 | 2.27 -3.14 0.41 |
| O18 | -1.69 -1.89 1.07 | -0.32 0.42 0.63 | 1.65 1.39 -1.45 | 2.83 1.77 -0.79 | 1.44 0.02 -1.55 | 1.96 1.57 -1.54 |
| Sn1 | 0.93 2.23 -1.77 | -0.40 2.50 -0.03 | -0.93 1.14 -1.55 | -0.33 -0.39 1.34 | -1.45 -0.12 -0.44 | 1.43 -0.47 -0.03 |
| Sn2 | 0.34 -2.24 1.13 | 0.30 -2.64 -0.03 | 0.58 -2.20 0.50 | 0.11 -0.32 -1.50 | 0.82 0.00 1.23 | -1.32 0.56 -0.14 |
| Sn3 | 0.71 1.58 -2.14 | 0.17 1.44 -0.65 | 0.09 -0.35 -0.68 | 0.66 -0.92 1.74 | -0.26 -0.88 0.73 | 1.33 -0.21 0.42 |
| Sn4 | -0.15 -0.17 -0.61 | -0.36 -1.18 -0.01 | 0.66 -2.36 -0.65 | 0.20 -1.53 -0.83 | 0.35 -0.77 1.77 | -1.01 -1.45 0.48 |
| Pb1 | 1.75 -2.00 -0.91 | 0.09 -2.37 -0.52 | -3.07 -0.08 -2.59 | -2.18 1.51 -1.88 | -0.72 1.27 -0.08 | -2.85 0.80 -0.21 |
| Pb2 | -1.06 0.07 -0.81 | -0.37 -0.33 -0.24 | -1.11 -0.16 -1.38 | -0.40 -0.19 -0.48 | -0.16 0.21 -0.69 | -0.25 0.00 -0.09 |
| Pb3 | 0.59 -0.81 -1.49 | 0.32 2.15 0.43 | -2.73 2.19 -3.31 | -1.91 1.81 0.45 | -2.30 1.23 0.36 | -0.24 0.99 -0.84 |
| Pb4 | 1.06 0.04 0.67 | 0.40 0.35 0.44 | -0.63 -0.40 -0.94 | -0.73 -0.14 -0.83 | 0.01 -0.28 0.12 | -0.41 -0.25 -0.96 |
| Pb5 | -1.27 -0.65 -1.30 | -0.12 0.19 -0.15 | -1.09 1.19 3.00 | 0.06 1.20 2.03 | 0.36 0.53 1.69 | -0.12 0.34 1.39 |

They add this to e, in C/m²:

```
 0.004  -0.025  -0.362  -0.256  -0.205  -0.217
-0.156   0.039  -0.070   0.082  -0.005  -0.014
-0.272   0.051  -0.512  -0.048   0.107  -0.082
```

So the whole tensor is:

```
 0.035  -0.046  -0.338  -0.229  -0.185  -0.174
-0.108   0.013  -0.081   0.052   0.009  -0.021
-0.253   0.001  -0.415  -0.056   0.115  -0.063
```

Its largest entry has a size of 0.42 ± 0.08 C/m². Worked out again, it changes by 0.074 with every frequency raised by 5.98%, as the tests moved the first frozen mode, with its noise added in quadrature; by 0.001 with the Born charges raised by the program's estimate of their error. In quadrature those give 0.074. With the field's response in HSE06 instead it is 0.43 C/m², which the error bar leaves out.

The same shifts lower the elastic constants by ΛᵀΦ⁻¹Λ/V, from a mean of 210.8 GPa for C₁₁, C₂₂ and C₃₃ with the atoms held to 64.5. At zero field, in GPa, they are:

```
98.0  13.1  20.3  -6.0   1.9   2.0
13.1  24.4  19.2   7.0  -0.9   0.0
20.3  19.2  71.0  14.4  -0.6   0.3
-6.0   7.0  14.4  18.4  -0.2  -0.4
 1.9  -0.9  -0.6  -0.2  37.4  -5.9
 2.0   0.0   0.3  -0.4  -5.9  11.8
```

The response to a stress is d = e C⁻¹, in pC/N:

```
  0.46    3.59   -3.55  -11.36   -7.98  -19.00
 -0.60    1.44   -2.10    3.67    0.05   -1.49
 -2.14    6.96   -6.86   -1.06    2.71   -3.42
```

Over all directions, the largest longitudinal coefficient, the charge on two faces for a force across them, is 9.8 ± 4.8 pC/N, along (-0.73, -0.38, -0.56). Worked out again, it changes by 4.79 with every frequency raised by 5.98%, as the tests moved the first frozen mode, with its noise added in quadrature; by 0.02 with the Born charges raised by the program's estimate of their error. In quadrature those give 4.79. With the field's response in HSE06 instead it is 10.0 pC/N, which the error bar leaves out. The strained cells' mesh, cutoff and step weren't tested, and aren't in these error bars. In Kelvin's form, which doubles the shear constants, the lowest eigenvalue of the elastic constants is 15.5 GPa.

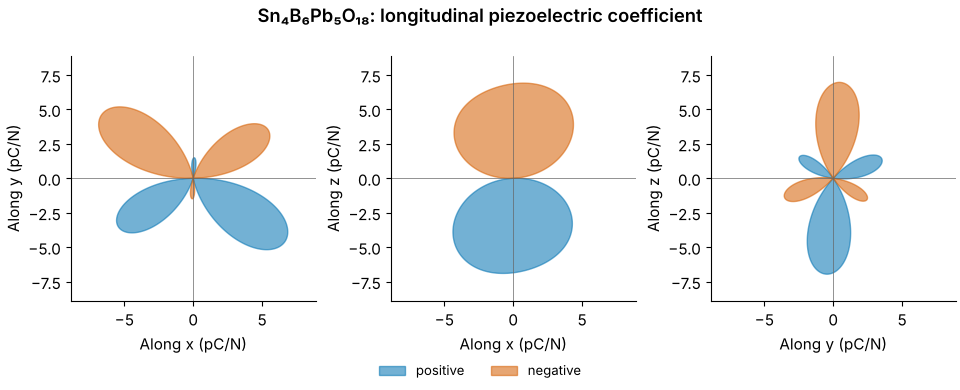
The longitudinal piezoelectric coefficient of ordering F2-13 (P1) in the three Cartesian planes. The distance from the centre is its size along that direction, and the colour its sign. A plane that looks empty has almost none.

#### Polarisation

The point group 1 is polar. No atom is more than 0.32 Å from a centrosymmetric arrangement in the same cell. The Born charges times the shifts from it, over the volume, give a polarisation of about 2.3 µC/cm², along (0.55, 0.17, 0.82). That is a linear estimate, with no Berry phase along the path and no barrier, so it doesn't show that a field could reverse it.

#### Second harmonics

Third-order perturbation theory in r²SCAN gives the electrons' static second-order susceptibility, half of which is the second-harmonic tensor. In pm/V, with the harmonic's polarisation as rows and the pump's pairs xx, yy, zz, yz, xz and xy as columns, it returned the susceptibility:

```
 3.5137   1.2733   1.4706  -1.4437  -2.2746  -0.9027
-0.9027  -1.4733  -0.4498  -2.2432  -1.4437   1.2733
-2.2746  -2.2432  -7.9634  -0.4498   1.4706  -1.4437
```

Halved and averaged over the symmetry, that is:

```
 1.757   0.637   0.735  -0.722  -1.137  -0.451
-0.451  -0.737  -0.225  -1.122  -0.722   0.637
-1.137  -1.122  -3.982  -0.225   0.735  -0.722
```

The largest static second-harmonic coefficient is d₃₃ = -3.982 ± 0.015 pm/V, and the root mean square for a powder is 2.68. That error bar is the program's own estimate, and leaves out the cutoff and the relaxation's tolerance, which can matter more. These are the limits at long wavelength. The indices' dispersion, which decides whether the phases can be matched, isn't included.

These values belong to single orderings and aren't averaged. A disordered crystal that holds each ordering and its inverse equally has no net piezoelectricity, polarisation or second harmonic.

The error bars are numerical, and rounded up. They leave out the functional's own error, which is usually the larger, and all effects of temperature.

These are this log's own runs. The modes and the unstrained crystal's tensors are from those of the earlier logs, whose wall times name their builds.

```
Our DFT code, r²SCAN+rVV10, the stress and forces of a strained cell: 33 atoms (P1 at rest), 6×4×2 k-points, 500 eV, 13 s (median of 12 runs) on one NVIDIA H100 GPU
Our DFT code, r²SCAN+rVV10, the stress and forces of a strained cell: 33 atoms (P1 at rest), 6×4×2 k-points, 500 eV, 13 s (median of 12 runs) on one NVIDIA H100 GPU
Our DFT code, r²SCAN+rVV10, the stress and forces of a strained cell: 33 atoms (P1 at rest), 6×4×2 k-points, 500 eV, 13 s (median of 12 runs) on one NVIDIA H100 GPU
```

### Limits

All values are at 0 K, for a single domain.

## Infrared spectrum and reflectivity: polymorph F2 of Sn4B6Pb5O18

Polymorph F2 of Sn4B6Pb5O18 has several orderings, and each that is calculated stands for those nearest to it. At 300 K, ordering F2-6 (P1) stands for 44%, ordering F2-1 (P1) stands for 29% and ordering F2-13 (P1) stands for 26% of the polymorph.

### Ordering F2-6 (P1)

#### The lines

A vibration absorbs infrared light if it moves charge. Its dipole p is the sum over the atoms of the Born charge times the mass-weighted eigenvector over the root of the mass. The modes are from r²SCAN+rVV10 and the Born charges from r²SCAN, both in our DFT code. A line's strength, averaged over directions, is 974.88 |p|² in km/mol of cells, with p in e/√amu. For the strongest, at 1200 cm⁻¹ (A), that is 974.88 × 7.76725 = 7572.1 km/mol, and the cell holds one formula unit.

| cm⁻¹ | µm | Symmetry | Strength (km/mol per formula unit) | Share of all (%) | Share along x, y, z (%) | Kinetic energy and motion |
| --- | --- | --- | --- | --- | --- | --- |
| 18.0 | 556.8 | A | 28.6 | 0.1 | 57 2 40 | O 52%, Pb 36% |
| 28.8 | 347.8 | A | 16.1 | 0.0 | 0 7 93 | O 40%, Pb 34%, Sn 24% |
| 35.2 | 284.2 | A | 0.177 | 0.0 | 66 22 12 | Pb 63%, Sn 18%, O 17% |
| 37.2 | 268.6 | A | 1.70 | 0.0 | 92 0 8 | Pb 66%, Sn 17% |
| 40.7 | 245.6 | A | 6.17 | 0.0 | 9 7 85 | Pb 47%, Sn 27%, O 24% |
| 44.9 | 222.7 | A | 8.40 | 0.0 | 65 0 35 | Pb 41%, O 34%, Sn 23% |
| 51.6 | 193.6 | A | 11.3 | 0.0 | 58 3 39 | Pb 51%, O 33% |
| 53.8 | 185.9 | A | 7.72 | 0.0 | 34 51 15 | Pb 49%, O 28%, Sn 21% |
| 55.4 | 180.5 | A | 1.59 | 0.0 | 34 1 65 | Pb 60%, Sn 20%, O 17% |
| 61.6 | 162.3 | A | 11.3 | 0.0 | 11 44 45 | Pb 34%, O 32%, Sn 31% |
| 63.4 | 157.8 | A | 5.98 | 0.0 | 98 2 0 | Pb 51%, Sn 24%, O 22% |
| 64.3 | 155.5 | A | 7.66 | 0.0 | 32 22 46 | Sn 38%, O 30%, Pb 29% |
| 66.3 | 150.8 | A | 4.39 | 0.0 | 22 19 59 | Sn 45%, Pb 32%, O 20% |
| 71.2 | 140.5 | A | 6.14 | 0.0 | 66 11 23 | Sn 42%, Pb 34%, O 22% |
| 73.0 | 136.9 | A | 11.5 | 0.0 | 27 3 70 | Sn 36%, Pb 33%, O 27% |
| 78.5 | 127.4 | A | 5.60 | 0.0 | 1 82 17 | Pb 50%, O 24%, Sn 23% |
| 80.0 | 125.0 | A | 4.54 | 0.0 | 0 65 35 | Sn 40%, Pb 40%, O 18% |
| 82.5 | 121.2 | A | 18.6 | 0.1 | 80 0 20 | Pb 45%, Sn 36%, O 18% |
| 85.7 | 116.6 | A | 42.3 | 0.1 | 44 44 12 | Pb 55%, O 23%, Sn 21% |
| 88.1 | 113.5 | A | 42.0 | 0.1 | 28 27 45 | Sn 41%, O 34%, Pb 20% |
| 90.6 | 110.4 | A | 86.8 | 0.3 | 17 3 80 | Pb 42%, O 32%, Sn 24% |
| 92.5 | 108.1 | A | 103 | 0.3 | 94 1 5 | Pb 42%, Sn 34%, O 22% |
| 94.2 | 106.2 | A | 64.3 | 0.2 | 0 76 24 | Pb 41%, O 29%, Sn 27% |
| 98.5 | 101.5 | A | 124 | 0.4 | 5 62 32 | Pb 39%, O 39%, Sn 18% |
| 103.4 | 96.7 | A | 17.0 | 0.0 | 23 50 26 | Pb 45%, Sn 31%, O 22% |
| 106.9 | 93.6 | A | 69.0 | 0.2 | 15 84 0 | Pb 42%, O 42% |
| 110.0 | 90.9 | A | 35.4 | 0.1 | 32 41 27 | O 56%, Pb 20%, Sn 20% |
| 114.2 | 87.5 | A | 57.4 | 0.2 | 46 53 1 | O 57%, Pb 24%, Sn 15% |
| 118.6 | 84.3 | A | 42.0 | 0.1 | 8 89 4 | O 45%, Pb 32%, Sn 20% |
| 125.0 | 80.0 | A | 82.4 | 0.2 | 1 85 14 | O 50%, Sn 26%, Pb 21% |
| 131.2 | 76.2 | A | 45.1 | 0.1 | 28 61 11 | O 69%, Pb 15% |
| 136.4 | 73.3 | A | 6.19 | 0.0 | 29 6 66 | O 77% |
| 138.7 | 72.1 | A | 30.7 | 0.1 | 1 71 27 | O 70%, Sn 22% |
| 147.3 | 67.9 | A | 12.5 | 0.0 | 0 6 93 | O 78% |
| 151.2 | 66.2 | A | 10.3 | 0.0 | 56 33 11 | O 74% |
| 155.1 | 64.5 | A | 6.67 | 0.0 | 5 9 85 | O 82% |
| 159.0 | 62.9 | A | 39.3 | 0.1 | 0 82 18 | O 75% |
| 177.3 | 56.4 | A | 7.14 | 0.0 | 26 31 43 | O 80%; turns BO₃ groups |
| 182.3 | 54.9 | A | 3.40 | 0.0 | 49 33 18 | O 81% |
| 196.1 | 51.0 | A | 2.15 | 0.0 | 2 98 0 | O 77% |
| 208.8 | 47.9 | A | 20.0 | 0.1 | 11 31 58 | O 81% |
| 211.4 | 47.3 | A | 15.8 | 0.0 | 24 15 62 | O 82% |
| 273.9 | 36.5 | A | 130 | 0.4 | 41 32 28 | O 79% |
| 276.0 | 36.2 | A | 462 | 1.3 | 0 50 50 | O 77% |
| 279.5 | 35.8 | A | 935 | 2.7 | 97 0 3 | O 80% |
| 297.6 | 33.6 | A | 942 | 2.7 | 13 8 79 | O 80% |
| 305.3 | 32.8 | A | 1031 | 3.0 | 83 1 16 | O 74%, Sn 17% |
| 312.2 | 32.0 | A | 1364 | 4.0 | 0 30 70 | O 72%, Sn 18% |
| 314.1 | 31.8 | A | 634 | 1.9 | 11 89 0 | O 76% |
| 322.6 | 31.0 | A | 949 | 2.8 | 0 99 1 | O 76% |
| 331.7 | 30.2 | A | 78.0 | 0.2 | 1 11 89 | O 77% |
| 341.5 | 29.3 | A | 122 | 0.4 | 23 42 34 | O 79% |
| 350.0 | 28.6 | A | 103 | 0.3 | 0 48 52 | O 77% |
| 354.0 | 28.2 | A | 150 | 0.4 | 79 14 7 | O 80% |
| 359.5 | 27.8 | A | 52.3 | 0.2 | 85 12 3 | O 77% |
| 365.9 | 27.3 | A | 83.4 | 0.2 | 0 45 55 | O 75%, B 15% |
| 368.1 | 27.2 | A | 305 | 0.9 | 83 4 13 | O 79% |
| 381.5 | 26.2 | A | 13.6 | 0.0 | 0 77 22 | O 73% |
| 386.3 | 25.9 | A | 8.59 | 0.0 | 12 86 2 | O 79% |
| 416.7 | 24.0 | A | 3.15 | 0.0 | 9 57 34 | O 66%, B 21% |
| 570.9 | 17.5 | A | 91.6 | 0.3 | 100 0 0 | O 88%; bends BO₃ groups |
| 575.3 | 17.4 | A | 73.8 | 0.2 | 16 0 83 | O 91%; bends BO₃ groups |
| 580.2 | 17.2 | A | 40.0 | 0.1 | 16 1 82 | O 90%; bends BO₃ groups |
| 590.4 | 16.9 | A | 134 | 0.4 | 17 0 83 | O 91%; bends BO₃ groups |
| 596.8 | 16.8 | A | 64.9 | 0.2 | 15 4 81 | O 90%; bends BO₃ groups |
| 607.6 | 16.5 | A | 182 | 0.5 | 97 0 3 | O 89%; bends BO₃ groups |
| 611.1 | 16.4 | A | 109 | 0.3 | 18 5 77 | O 89%; bends BO₃ groups |
| 615.9 | 16.2 | A | 14.2 | 0.0 | 91 1 8 | O 90%; bends BO₃ groups |
| 618.9 | 16.2 | A | 48.1 | 0.1 | 6 7 87 | O 89%; bends BO₃ groups |
| 625.9 | 16.0 | A | 37.1 | 0.1 | 100 0 0 | O 89%; bends BO₃ groups |
| 629.2 | 15.9 | A | 78.7 | 0.2 | 37 4 59 | O 89%; bends BO₃ groups |
| 636.2 | 15.7 | A | 7.24 | 0.0 | 27 64 9 | O 87%; bends BO₃ groups |
| 719.3 | 13.9 | A | 307 | 0.9 | 0 89 11 | B 76%, O 24%; bends BO₃ groups |
| 719.9 | 13.9 | A | 299 | 0.9 | 1 98 1 | B 77%, O 23%; bends BO₃ groups |
| 723.8 | 13.8 | A | 234 | 0.7 | 0 100 0 | B 78%, O 22%; bends BO₃ groups |
| 726.6 | 13.8 | A | 14.3 | 0.0 | 0 99 0 | B 74%, O 25%; bends BO₃ groups |
| 728.6 | 13.7 | A | 37.1 | 0.1 | 58 40 2 | B 76%, O 24%; bends BO₃ groups |
| 735.5 | 13.6 | A | 12.3 | 0.0 | 30 70 0 | B 71%, O 29%; bends BO₃ groups |
| 935.5 | 10.7 | A | 11.4 | 0.0 | 3 97 0 | O 100%; stretches B–O symmetrically |
| 940.2 | 10.6 | A | 35.6 | 0.1 | 0 55 44 | O 99%; stretches B–O symmetrically |
| 953.3 | 10.5 | A | 42.9 | 0.1 | 7 73 20 | O 99%; stretches B–O symmetrically |
| 957.2 | 10.4 | A | 57.5 | 0.2 | 12 71 17 | O 99%; stretches B–O symmetrically |
| 961.6 | 10.4 | A | 35.8 | 0.1 | 8 53 39 | O 98%; stretches B–O symmetrically |
| 964.0 | 10.4 | A | 55.7 | 0.2 | 2 97 2 | O 99%; stretches B–O symmetrically |
| 1200.1 | 8.3 | A | 7572 | 22.1 | 7 3 89 | B 74%, O 26%; stretches B–O out of phase |
| 1210.7 | 8.3 | A | 6335 | 18.5 | 97 0 3 | B 75%, O 25%; stretches B–O out of phase |
| 1213.0 | 8.2 | A | 1875 | 5.5 | 99 0 0 | B 75%, O 25%; stretches B–O out of phase |
| 1218.5 | 8.2 | A | 242 | 0.7 | 59 1 40 | B 75%, O 25%; stretches B–O out of phase |
| 1223.9 | 8.2 | A | 926 | 2.7 | 99 1 0 | B 74%, O 26%; stretches B–O out of phase |
| 1233.1 | 8.1 | A | 4268 | 12.5 | 21 1 78 | B 74%, O 26%; stretches B–O out of phase |
| 1236.8 | 8.1 | A | 1159 | 3.4 | 17 1 82 | B 74%, O 26%; stretches B–O out of phase |
| 1244.0 | 8.0 | A | 137 | 0.4 | 1 3 96 | B 74%, O 26%; stretches B–O out of phase |
| 1257.3 | 8.0 | A | 911 | 2.7 | 96 4 0 | B 73%, O 27%; stretches B–O out of phase |
| 1262.0 | 7.9 | A | 215 | 0.6 | 54 19 27 | B 73%, O 27%; stretches B–O out of phase |
| 1307.0 | 7.7 | A | 12.0 | 0.0 | 50 50 0 | B 72%, O 28%; stretches B–O out of phase |
| 1309.8 | 7.6 | A | 83.3 | 0.2 | 40 51 8 | B 72%, O 28%; stretches B–O out of phase |

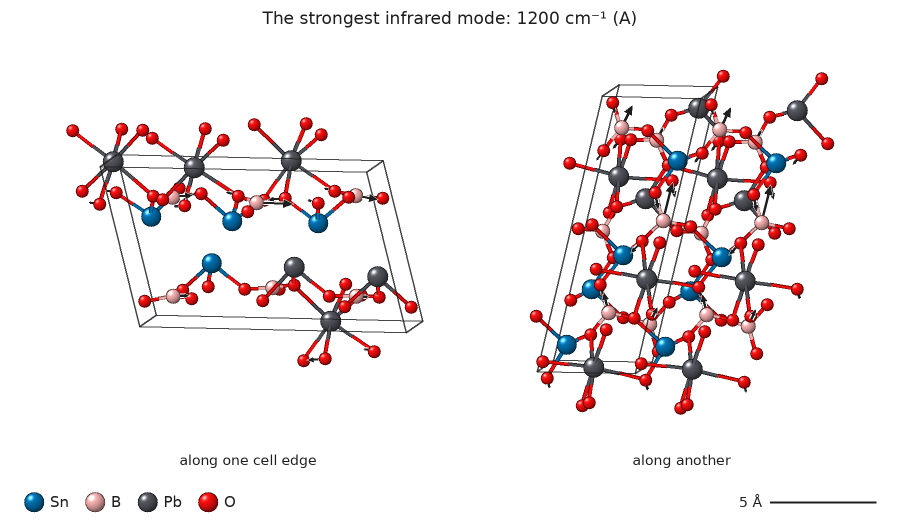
The strongest infrared mode of ordering F2-6 (P1), at 1200 cm⁻¹ (A). Its kinetic energy and motion: B 74%, O 26%; stretches B–O out of phase. The arrows give the atoms' displacements, much enlarged and seen along two edges of the cell. Those under 15% of the largest are left out.

#### The spectrum

A line's oscillator tensor is S(αβ) = 4π(e²/4πε₀) p(α) p(β)/V, with e²/4πε₀ = 14.400 eV Å and V = 523.82 Å³, times 521.47² to put it in cm⁻². With ε∞, from the permittivity's run, in the last row:

| cm⁻¹ | S xx | yy | zz | yz | xz | xy |
| --- | --- | --- | --- | --- | --- | --- |
| 18.0 | 1580 | 67 | 1113 | 273 | -1326 | -326 |
| 28.8 | 3 | 106 | 1444 | 391 | 70 | 19 |
| 35.2 | 11 | 4 | 2 | -3 | 5 | -6 |
| 37.2 | 151 | 1 | 13 | 3 | -44 | -9 |
| 40.7 | 52 | 39 | 503 | 140 | -161 | -45 |
| 44.9 | 524 | 2 | 284 | -23 | 385 | -31 |
| 51.6 | 626 | 33 | 429 | -119 | 518 | -144 |
| 53.8 | 252 | 376 | 115 | 208 | 170 | 308 |
| 55.4 | 52 | 2 | 99 | -14 | -72 | 10 |
| 61.6 | 121 | 479 | 488 | 484 | -243 | -241 |
| 63.4 | 566 | 9 | 1 | 3 | -26 | -71 |
| 64.3 | 237 | 165 | 337 | -235 | 283 | -198 |
| 66.3 | 94 | 81 | 248 | 141 | -153 | -87 |
| 71.2 | 393 | 65 | 134 | 93 | 229 | 159 |
| 73.0 | 298 | 35 | 776 | -164 | 481 | -102 |
| 78.5 | 5 | 443 | 92 | 202 | -21 | -47 |
| 80.0 | 0 | 284 | 153 | 208 | 4 | 6 |
| 82.5 | 1439 | 0 | 351 | -7 | 710 | -14 |
| 85.7 | 1775 | 1806 | 497 | -947 | 939 | -1790 |
| 88.1 | 1132 | 1108 | 1807 | 1415 | 1430 | 1120 |
| 90.6 | 1405 | 281 | 6677 | 1370 | -3063 | -629 |
| 92.5 | 9320 | 64 | 530 | 184 | 2222 | 773 |
| 94.2 | 1 | 4690 | 1502 | 2654 | 33 | 58 |
| 98.5 | 628 | 7418 | 3857 | -5349 | -1557 | 2159 |
| 103.4 | 380 | 826 | 430 | 596 | 405 | 560 |
| 106.9 | 1030 | 5606 | 8 | 215 | 92 | 2402 |
| 110.0 | 1109 | 1386 | 918 | -1128 | -1009 | 1240 |
| 114.2 | 2556 | 2921 | 50 | 382 | -357 | -2732 |
| 118.6 | 304 | 3596 | 146 | -725 | 211 | -1046 |
| 125.0 | 53 | 6779 | 1105 | -2737 | -242 | 599 |
| 131.2 | 1230 | 2662 | 459 | 1105 | -751 | -1809 |
| 136.4 | 171 | 33 | 392 | 114 | 259 | 75 |
| 138.7 | 42 | 2106 | 812 | -1308 | 186 | -299 |
| 147.3 | 2 | 78 | 1123 | 295 | -50 | -13 |
| 151.2 | 559 | 327 | 109 | 189 | -247 | -427 |
| 155.1 | 33 | 61 | 548 | 183 | 136 | 45 |
| 159.0 | 2 | 3089 | 697 | -1468 | 40 | -84 |
| 177.3 | 181 | 212 | 294 | -250 | 231 | -196 |
| 182.3 | 161 | 107 | 60 | 80 | 98 | 131 |
| 196.1 | 3 | 203 | 0 | -9 | -1 | 25 |
| 208.8 | 209 | 600 | 1122 | 821 | -484 | -354 |
| 211.4 | 358 | 223 | 937 | 458 | 580 | 283 |
| 273.9 | 5110 | 3941 | 3435 | 3679 | -4189 | -4487 |
| 276.0 | 2 | 22325 | 22190 | 22257 | 190 | 190 |
| 279.5 | 87331 | 421 | 2305 | -985 | 14188 | -6061 |
| 297.6 | 11592 | 7350 | 71800 | 22973 | 28850 | 9231 |
| 305.3 | 82327 | 664 | 16392 | -3298 | -36735 | 7391 |
| 312.2 | 202 | 39303 | 91961 | -60119 | -4311 | 2818 |
| 314.1 | 6573 | 54523 | 1 | -251 | 87 | -18931 |
| 322.6 | 162 | 90312 | 923 | 9128 | 386 | 3821 |
| 331.7 | 64 | 793 | 6660 | -2298 | -654 | 226 |
| 341.5 | 2757 | 4997 | 4025 | 4485 | 3331 | 3712 |
| 350.0 | 7 | 4779 | 5095 | 4934 | 188 | 182 |
| 354.0 | 11358 | 2007 | 1041 | 1445 | 3438 | 4775 |
| 359.5 | 4283 | 627 | 127 | 282 | 737 | 1639 |
| 365.9 | 1 | 3622 | 4412 | -3998 | -72 | 65 |
| 368.1 | 24426 | 1065 | 3905 | 2040 | -9767 | -5101 |
| 381.5 | 6 | 1014 | 290 | -543 | 41 | -76 |
| 386.3 | 97 | 712 | 19 | 117 | 43 | 262 |
| 416.7 | 28 | 173 | 103 | 134 | -53 | -69 |
| 570.9 | 8826 | 3 | 0 | -1 | -66 | 159 |
| 575.3 | 1160 | 25 | 5929 | 387 | -2623 | -171 |
| 580.2 | 623 | 51 | 3177 | 403 | 1407 | 179 |
| 590.4 | 2187 | 8 | 10736 | 297 | -4846 | -134 |
| 596.8 | 963 | 256 | 5034 | 1136 | 2202 | 497 |
| 607.6 | 16926 | 5 | 607 | -58 | 3204 | -305 |
| 611.1 | 1917 | 520 | 8044 | 2045 | 3927 | 998 |
| 615.9 | 1242 | 13 | 113 | 39 | 375 | 128 |
| 618.9 | 300 | 303 | 4035 | 1105 | -1100 | -301 |
| 625.9 | 3561 | 3 | 7 | 5 | -160 | -106 |
| 629.2 | 2792 | 326 | 4466 | 1206 | -3531 | -954 |
| 636.2 | 189 | 448 | 61 | 165 | 107 | 291 |
| 719.3 | 7 | 26419 | 3166 | -9146 | 150 | -433 |
| 719.9 | 411 | 28176 | 214 | -2456 | -296 | 3401 |
| 723.8 | 0 | 22500 | 1 | 166 | -1 | -86 |
| 726.6 | 4 | 1372 | 5 | -80 | 5 | -77 |
| 728.6 | 2061 | 1443 | 68 | -312 | 373 | -1724 |
| 735.5 | 359 | 823 | 0 | -9 | 6 | -544 |
| 935.5 | 38 | 1063 | 0 | -19 | 4 | -201 |
| 940.2 | 15 | 1902 | 1515 | 1698 | -150 | -168 |
| 953.3 | 288 | 3028 | 821 | -1576 | 487 | -935 |
| 957.2 | 665 | 3935 | 942 | -1925 | -791 | 1618 |
| 961.6 | 276 | 1839 | 1338 | -1568 | -608 | 712 |
| 964.0 | 82 | 5199 | 86 | 669 | 84 | 653 |
| 1200.1 | 53908 | 23478 | 652252 | 123748 | -187513 | -35576 |
| 1210.7 | 590375 | 3007 | 17016 | 7153 | 100229 | 42133 |
| 1213.0 | 179260 | 718 | 693 | -705 | -11145 | 11342 |
| 1218.5 | 13781 | 298 | 9242 | 1660 | -11286 | -2027 |
| 1223.9 | 88247 | 758 | 216 | -404 | 4362 | -8178 |
| 1233.1 | 85435 | 3737 | 322104 | 34694 | 165889 | 17868 |
| 1236.8 | 18575 | 1106 | 91956 | 10084 | -41329 | -4532 |
| 1244.0 | 99 | 376 | 12751 | 2191 | 1123 | 193 |
| 1257.3 | 84063 | 3669 | 56 | 454 | -2172 | -17563 |
| 1262.0 | 11247 | 3867 | 5647 | 4673 | -7970 | -6595 |
| 1307.0 | 578 | 577 | 3 | -40 | -40 | 577 |
| 1309.8 | 3238 | 4110 | 679 | 1671 | 1483 | 3648 |
| ε∞ | 4.474 | 3.835 | 4.494 | 0.135 | -0.022 | 0.011 |

Each line is a damped oscillator, which adds S/(ω₀² − ω² − iγω) to ε∞. A harmonic calculation gives no γ, so for drawing and tabulating the curves it is set to 3 cm⁻¹ plus 2% of ω₀, which is a setting and not a result. The peaks' heights rest on that, and their areas don't. With the complex index N = √ε, the reflectivity at normal incidence is |(N − 1)/(N + 1)|² and the absorption coefficient is 4πω Im N, with ω in cm⁻¹. Where a line is strong enough for its longitudinal frequency to lie well above it compared with the damping, the real part of the permittivity along its polarisation is negative over much of the range between the two, so light of that polarisation is strongly reflected there (a reststrahlen band), with a peak reflectivity that depends on the assumed damping. The permittivity has off-diagonal entries, which mix the polarisations, so these curves from its diagonal are approximate.

| cm⁻¹ | ε xx (real, imaginary) | ε yy (real, imaginary) | ε zz (real, imaginary) | Reflectivity along x, y, z (%) | Mean absorption (cm⁻¹) |
| --- | --- | --- | --- | --- | --- |
| 15 | 24.55, 6.66 | 11.56, 0.34 | 22.88, 4.92 | 45.1 29.8 43.4 | 77.1 |
| 30 | 9.93, 0.73 | 10.69, 0.80 | 4.15, 9.75 | 26.9 28.3 36.2 | 256 |
| 45 | 11.80, 3.68 | 11.97, 0.35 | 9.49, 2.75 | 31.5 30.4 27.2 | 193 |
| 60 | 12.50, 1.86 | 13.24, 1.83 | 12.04, 2.21 | 31.6 32.6 31.0 | 209 |
| 75 | 13.18, 2.18 | 15.07, 1.55 | 11.60, 2.62 | 32.7 35.0 30.6 | 277 |
| 90 | 16.41, 16.73 | 17.14, 7.77 | 12.72, 19.85 | 46.5 40.1 48.5 | 1930 |
| 105 | 5.07, 3.75 | 8.82, 11.80 | 2.19, 2.81 | 21.0 39.3 14.7 | 1467 |
| 120 | 3.48, 1.75 | 3.19, 8.81 | 6.09, 1.14 | 12.1 34.8 18.4 | 1228 |
| 135 | 5.31, 1.11 | 0.49, 3.58 | 6.95, 1.43 | 16.2 23.4 20.9 | 995 |
| 150 | 6.98, 0.78 | 3.63, 1.32 | 6.64, 1.31 | 20.5 11.4 20.0 | 466 |
| 165 | 7.57, 0.22 | 3.19, 0.97 | 7.07, 0.43 | 21.8 9.1 20.6 | 269 |
| 180 | 8.30, 0.37 | 5.10, 0.46 | 8.00, 0.40 | 23.5 15.0 22.8 | 178 |
| 195 | 9.04, 0.24 | 6.23, 0.40 | 8.94, 0.28 | 25.1 18.4 24.9 | 137 |
| 210 | 9.88, 0.60 | 6.87, 0.73 | 9.42, 1.44 | 26.8 20.2 26.2 | 413 |
| 225 | 10.90, 0.42 | 7.82, 0.33 | 10.10, 0.40 | 28.7 22.4 27.2 | 174 |
| 240 | 12.71, 0.68 | 9.14, 0.45 | 11.65, 0.54 | 31.6 25.3 29.9 | 250 |
| 255 | 16.10, 1.54 | 11.23, 0.88 | 14.14, 1.07 | 36.3 29.3 33.7 | 497 |
| 270 | 25.75, 8.07 | 16.16, 4.88 | 20.11, 5.37 | 46.3 37.5 41.4 | 2239 |
| 285 | -3.81, 16.06 | 9.84, 3.69 | 16.74, 6.56 | 55.3 28.7 39.0 | 5434 |
| 300 | 12.60, 18.01 | 17.65, 7.43 | 6.69, 27.82 | 46.9 40.3 55.8 | 7971 |
| 315 | -10.31, 8.51 | 6.66, 36.70 | -17.17, 26.28 | 70.6 60.7 71.7 | 16206 |
| 330 | -1.95, 1.96 | -17.57, 11.55 | -5.94, 5.07 | 49.4 78.7 64.0 | 11819 |
| 345 | 1.91, 2.39 | -6.83, 3.94 | -2.43, 2.96 | 12.6 71.9 48.6 | 7575 |
| 360 | 1.83, 4.75 | -3.95, 2.13 | -0.57, 1.91 | 24.2 68.2 27.9 | 6726 |
| 375 | -2.47, 2.86 | -2.47, 1.06 | -0.65, 1.13 | 49.4 69.7 33.7 | 6856 |
| 390 | 0.30, 0.63 | -1.16, 0.59 | 0.91, 0.41 | 9.2 62.5 1.1 | 2882 |
| 405 | 1.56, 0.31 | -0.06, 0.29 | 1.84, 0.24 | 1.6 31.2 2.5 | 1078 |
| 420 | 2.30, 0.21 | 0.62, 0.22 | 2.45, 0.19 | 4.3 1.8 4.9 | 463 |
| 435 | 2.82, 0.15 | 1.14, 0.14 | 2.92, 0.14 | 6.4 0.2 6.9 | 276 |
| 450 | 3.21, 0.12 | 1.54, 0.11 | 3.29, 0.11 | 8.1 1.2 8.4 | 206 |
| 465 | 3.53, 0.10 | 1.86, 0.09 | 3.59, 0.10 | 9.3 2.4 9.6 | 168 |
| 480 | 3.80, 0.09 | 2.12, 0.08 | 3.86, 0.09 | 10.4 3.5 10.6 | 146 |
| 495 | 4.04, 0.09 | 2.34, 0.07 | 4.09, 0.09 | 11.3 4.4 11.5 | 135 |
| 510 | 4.27, 0.09 | 2.53, 0.06 | 4.32, 0.09 | 12.1 5.2 12.3 | 133 |
| 525 | 4.51, 0.10 | 2.70, 0.06 | 4.55, 0.10 | 12.9 5.9 13.1 | 145 |
| 540 | 4.78, 0.15 | 2.85, 0.05 | 4.82, 0.14 | 13.9 6.6 14.0 | 183 |
| 555 | 5.18, 0.31 | 3.00, 0.05 | 5.19, 0.25 | 15.2 7.2 15.2 | 321 |
| 570 | 5.22, 1.34 | 3.13, 0.06 | 5.75, 0.87 | 16.2 7.7 17.3 | 1166 |
| 585 | 4.86, 0.79 | 3.27, 0.07 | 5.24, 1.63 | 14.5 8.3 16.7 | 1349 |
| 600 | 5.33, 1.37 | 3.39, 0.11 | 4.17, 1.47 | 16.6 8.8 13.3 | 1703 |
| 615 | 3.64, 1.55 | 3.49, 0.15 | 3.90, 1.43 | 12.0 9.2 12.4 | 2047 |
| 630 | 3.61, 0.90 | 3.61, 0.16 | 3.68, 0.84 | 10.4 9.6 10.6 | 1308 |
| 645 | 3.91, 0.26 | 3.74, 0.13 | 3.95, 0.25 | 10.8 10.2 11.0 | 444 |
| 660 | 4.23, 0.13 | 3.99, 0.15 | 4.27, 0.13 | 12.0 11.1 12.1 | 283 |
| 675 | 4.44, 0.09 | 4.32, 0.24 | 4.48, 0.10 | 12.7 12.3 12.8 | 291 |
| 690 | 4.60, 0.08 | 4.87, 0.49 | 4.65, 0.09 | 13.3 14.3 13.4 | 434 |
| 705 | 4.74, 0.09 | 5.93, 1.51 | 4.81, 0.13 | 13.7 18.4 14.0 | 1059 |
| 720 | 4.86, 0.18 | 3.85, 6.00 | 4.77, 0.32 | 14.2 26.9 13.9 | 4207 |
| 735 | 4.77, 0.19 | 0.49, 1.93 | 4.76, 0.12 | 13.9 14.6 13.8 | 2882 |
| 750 | 4.87, 0.08 | 1.57, 0.57 | 4.89, 0.07 | 14.2 2.4 14.2 | 805 |
| 765 | 4.97, 0.06 | 2.16, 0.26 | 4.99, 0.06 | 14.5 3.8 14.6 | 366 |
| 780 | 5.06, 0.05 | 2.49, 0.15 | 5.08, 0.05 | 14.8 5.1 14.9 | 233 |
| 795 | 5.14, 0.05 | 2.70, 0.10 | 5.16, 0.05 | 15.0 5.9 15.1 | 178 |
| 810 | 5.22, 0.05 | 2.86, 0.07 | 5.24, 0.05 | 15.3 6.6 15.4 | 151 |
| 825 | 5.29, 0.05 | 2.97, 0.06 | 5.32, 0.05 | 15.5 7.1 15.6 | 138 |
| 840 | 5.37, 0.05 | 3.07, 0.05 | 5.40, 0.06 | 15.8 7.5 15.9 | 134 |
| 855 | 5.45, 0.06 | 3.16, 0.04 | 5.48, 0.06 | 16.0 7.8 16.1 | 134 |
| 870 | 5.53, 0.06 | 3.23, 0.04 | 5.56, 0.06 | 16.3 8.1 16.4 | 140 |
| 885 | 5.61, 0.07 | 3.31, 0.05 | 5.65, 0.07 | 16.5 8.4 16.6 | 153 |
| 900 | 5.70, 0.07 | 3.38, 0.06 | 5.75, 0.08 | 16.8 8.7 16.9 | 176 |
| 915 | 5.79, 0.08 | 3.48, 0.09 | 5.86, 0.10 | 17.0 9.1 17.2 | 228 |
| 930 | 5.89, 0.09 | 3.59, 0.20 | 5.98, 0.14 | 17.4 9.6 17.6 | 390 |
| 945 | 6.00, 0.12 | 3.59, 0.39 | 6.04, 0.22 | 17.7 9.7 17.8 | 680 |
| 960 | 6.08, 0.16 | 3.29, 0.62 | 6.07, 0.25 | 17.9 8.8 17.9 | 1023 |
| 975 | 6.18, 0.13 | 3.06, 0.26 | 6.15, 0.17 | 18.2 7.5 18.1 | 554 |
| 990 | 6.33, 0.13 | 3.19, 0.10 | 6.32, 0.15 | 18.6 8.0 18.6 | 350 |
| 1005 | 6.49, 0.15 | 3.28, 0.06 | 6.50, 0.16 | 19.0 8.3 19.1 | 318 |
| 1020 | 6.67, 0.17 | 3.35, 0.04 | 6.69, 0.18 | 19.5 8.6 19.6 | 331 |
| 1035 | 6.87, 0.20 | 3.40, 0.03 | 6.91, 0.21 | 20.1 8.8 20.2 | 368 |
| 1050 | 7.11, 0.23 | 3.44, 0.03 | 7.16, 0.24 | 20.7 9.0 20.8 | 423 |
| 1065 | 7.39, 0.28 | 3.48, 0.03 | 7.46, 0.29 | 21.4 9.1 21.5 | 499 |
| 1080 | 7.73, 0.34 | 3.52, 0.03 | 7.82, 0.36 | 22.2 9.3 22.4 | 604 |
| 1095 | 8.15, 0.43 | 3.55, 0.03 | 8.27, 0.46 | 23.2 9.4 23.5 | 750 |
| 1110 | 8.68, 0.56 | 3.59, 0.03 | 8.84, 0.61 | 24.4 9.6 24.7 | 962 |
| 1125 | 9.37, 0.76 | 3.64, 0.04 | 9.61, 0.85 | 25.9 9.7 26.4 | 1281 |
| 1140 | 10.32, 1.09 | 3.69, 0.05 | 10.68, 1.27 | 27.8 10.0 28.5 | 1799 |
| 1155 | 11.69, 1.70 | 3.77, 0.08 | 12.28, 2.08 | 30.3 10.2 31.3 | 2730 |
| 1170 | 13.80, 2.98 | 3.87, 0.15 | 14.79, 4.02 | 33.8 10.7 35.6 | 4685 |
| 1185 | 17.09, 6.40 | 4.01, 0.38 | 18.05, 10.06 | 39.2 11.3 42.2 | 9919 |
| 1200 | 18.88, 17.04 | 3.70, 0.84 | 9.33, 22.35 | 47.5 10.6 51.0 | 23909 |
| 1215 | 1.14, 25.90 | 3.29, 0.53 | 0.32, 14.18 | 57.1 8.7 47.6 | 32062 |
| 1230 | -6.61, 14.13 | 3.34, 0.37 | -0.25, 15.16 | 59.3 8.7 49.5 | 31992 |
| 1245 | -5.59, 7.57 | 3.35, 0.29 | -7.20, 9.58 | 58.0 8.7 61.5 | 30857 |
| 1260 | -4.57, 5.41 | 3.32, 0.30 | -5.24, 4.02 | 56.6 8.6 64.3 | 26024 |
| 1275 | -3.55, 2.68 | 3.29, 0.17 | -3.10, 2.06 | 60.5 8.4 61.8 | 20782 |
| 1290 | -1.95, 1.48 | 3.38, 0.12 | -1.60, 1.23 | 55.1 8.7 53.5 | 15458 |
| 1305 | -0.84, 1.01 | 3.41, 0.15 | -0.59, 0.84 | 40.8 8.9 36.9 | 10827 |
| 1320 | -0.12, 0.71 | 3.35, 0.11 | 0.13, 0.60 | 22.2 8.6 14.0 | 6500 |
| 1335 | 0.47, 0.51 | 3.39, 0.05 | 0.67, 0.45 | 5.2 8.8 2.5 | 3404 |
| 1350 | 0.94, 0.39 | 3.43, 0.03 | 1.10, 0.35 | 1.0 8.9 0.7 | 2092 |
| 1365 | 1.31, 0.31 | 3.46, 0.02 | 1.44, 0.28 | 0.9 9.0 1.2 | 1467 |
| 1380 | 1.61, 0.25 | 3.48, 0.02 | 1.72, 0.23 | 1.6 9.1 2.0 | 1107 |
| 1395 | 1.86, 0.21 | 3.50, 0.01 | 1.96, 0.20 | 2.5 9.2 2.9 | 874 |
| 1410 | 2.06, 0.18 | 3.51, 0.01 | 2.16, 0.17 | 3.3 9.3 3.7 | 713 |
| 1425 | 2.24, 0.15 | 3.53, 0.01 | 2.33, 0.14 | 4.0 9.3 4.4 | 595 |
| 1440 | 2.40, 0.13 | 3.54, 0.01 | 2.47, 0.12 | 4.7 9.4 5.0 | 507 |
| 1455 | 2.53, 0.11 | 3.55, 0.01 | 2.60, 0.11 | 5.2 9.4 5.5 | 438 |
| 1470 | 2.65, 0.10 | 3.56, 0.01 | 2.72, 0.10 | 5.7 9.4 6.0 | 383 |
| 1485 | 2.76, 0.09 | 3.57, 0.01 | 2.82, 0.09 | 6.2 9.5 6.4 | 338 |
| 1500 | 2.85, 0.08 | 3.58, 0.01 | 2.91, 0.08 | 6.6 9.5 6.8 | 301 |
| 1515 | 2.94, 0.07 | 3.59, 0.00 | 2.99, 0.07 | 6.9 9.5 7.2 | 271 |
| 1530 | 3.02, 0.07 | 3.60, 0.00 | 3.07, 0.06 | 7.3 9.6 7.5 | 245 |
| 1545 | 3.09, 0.06 | 3.60, 0.00 | 3.13, 0.06 | 7.5 9.6 7.7 | 222 |

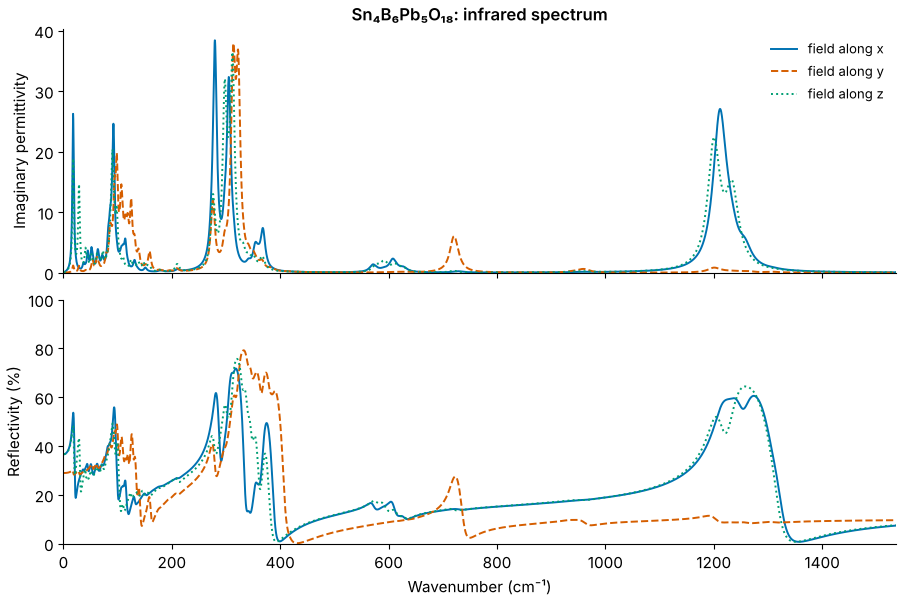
The imaginary permittivity (top) and the reflectivity at normal incidence (bottom) of ordering F2-6 (P1), for light polarised along each Cartesian axis. Each line has an assumed width of 3 cm⁻¹ plus 2% of its frequency.

Without damping, the widest bands of negative permittivity are 1262–1306 cm⁻¹ along x; 387–406 cm⁻¹ along y; 1262–1309 cm⁻¹ along z.

#### Error bars

The whole strength is 34245 ± 149 km/mol per formula unit. Worked out again, it changes by 148.4 with the Born charges raised by the program's estimate of their error. With the field's response in HSE06 instead it is 34425 km/mol per formula unit, which the error bar leaves out.

The error bars are numerical, and rounded up. They leave out the functional's own error, which is usually the larger, and all effects of temperature.

### Ordering F2-1 (P1)

#### The lines

A vibration absorbs infrared light if it moves charge. Its dipole p is the sum over the atoms of the Born charge times the mass-weighted eigenvector over the root of the mass. The modes are from r²SCAN+rVV10 and the Born charges from r²SCAN, both in our DFT code. A line's strength, averaged over directions, is 974.88 |p|² in km/mol of cells, with p in e/√amu. For the strongest, at 1195 cm⁻¹ (A), that is 974.88 × 6.57897 = 6413.7 km/mol, and the cell holds one formula unit.

| cm⁻¹ | µm | Symmetry | Strength (km/mol per formula unit) | Share of all (%) | Share along x, y, z (%) | Kinetic energy and motion |
| --- | --- | --- | --- | --- | --- | --- |
| 31.8 | 314.8 | A | 4.87 | 0.0 | 82 3 15 | Pb 62%, O 20%, Sn 17% |
| 32.5 | 307.9 | A | 0.819 | 0.0 | 25 1 73 | Pb 54%, Sn 23%, O 20% |
| 38.7 | 258.4 | A | 1.19 | 0.0 | 57 1 42 | Pb 52%, Sn 25%, O 21% |
| 39.2 | 255.3 | A | 1.26 | 0.0 | 28 0 71 | Pb 49%, Sn 32%, O 17% |
| 42.5 | 235.3 | A | 16.5 | 0.0 | 57 15 27 | O 41%, Pb 38%, Sn 18% |
| 51.6 | 193.9 | A | 0.341 | 0.0 | 30 20 50 | Pb 61%, Sn 20%, O 17% |
| 53.4 | 187.4 | A | 11.0 | 0.0 | 9 9 82 | O 44%, Pb 33%, Sn 20% |
| 54.1 | 184.8 | A | 8.78 | 0.0 | 25 14 62 | Pb 45%, Sn 31%, O 22% |
| 58.0 | 172.5 | A | 31.9 | 0.1 | 0 1 99 | Pb 54%, O 33% |
| 61.9 | 161.4 | A | 8.39 | 0.0 | 35 1 64 | Pb 50%, Sn 24%, O 23% |
| 63.1 | 158.4 | A | 10.4 | 0.0 | 74 4 22 | Pb 49%, O 27%, Sn 21% |
| 64.6 | 154.9 | A | 4.89 | 0.0 | 46 29 25 | Sn 43%, O 33%, Pb 21% |
| 66.4 | 150.6 | A | 2.06 | 0.0 | 85 15 0 | Sn 47%, Pb 27%, O 23% |
| 72.6 | 137.8 | A | 35.1 | 0.1 | 95 2 2 | Sn 50%, O 27%, Pb 20% |
| 73.6 | 135.8 | A | 3.86 | 0.0 | 46 11 43 | Pb 50%, Sn 28%, O 19% |
| 76.4 | 130.9 | A | 8.65 | 0.0 | 80 6 14 | Pb 48%, O 27%, Sn 22% |
| 80.9 | 123.6 | A | 8.79 | 0.0 | 7 78 15 | Pb 52%, Sn 32% |
| 82.4 | 121.4 | A | 49.1 | 0.1 | 31 18 51 | Pb 53%, O 23%, Sn 22% |
| 84.1 | 118.9 | A | 2.24 | 0.0 | 38 15 47 | Pb 48%, Sn 33%, O 18% |
| 86.9 | 115.0 | A | 23.6 | 0.1 | 18 54 28 | O 41%, Sn 34%, Pb 21% |
| 92.9 | 107.7 | A | 50.1 | 0.1 | 83 9 8 | Pb 40%, Sn 34%, O 22% |
| 94.9 | 105.4 | A | 115 | 0.3 | 73 3 24 | Pb 40%, O 35%, Sn 22% |
| 96.1 | 104.1 | A | 166 | 0.5 | 1 71 28 | O 36%, Sn 31%, Pb 30% |
| 101.1 | 98.9 | A | 101 | 0.3 | 17 26 57 | Pb 41%, O 39%, Sn 16% |
| 105.1 | 95.2 | A | 9.19 | 0.0 | 52 4 44 | Sn 36%, O 34%, Pb 27% |
| 108.6 | 92.1 | A | 20.3 | 0.1 | 3 47 49 | O 57%, Sn 20%, Pb 19% |
| 112.8 | 88.6 | A | 112 | 0.3 | 5 89 6 | Pb 50%, O 36% |
| 113.7 | 88.0 | A | 102 | 0.3 | 13 75 13 | Pb 43%, O 36%, Sn 19% |
| 119.0 | 84.0 | A | 3.70 | 0.0 | 24 48 28 | O 58%, Pb 22%, Sn 16% |
| 121.9 | 82.0 | A | 68.5 | 0.2 | 2 79 19 | O 49%, Pb 24%, Sn 24% |
| 134.0 | 74.6 | A | 3.09 | 0.0 | 7 90 3 | O 73%, Sn 15% |
| 137.2 | 72.9 | A | 25.8 | 0.1 | 3 97 0 | O 69%, Sn 17% |
| 140.4 | 71.2 | A | 27.9 | 0.1 | 19 1 81 | O 77%, Sn 16% |
| 144.0 | 69.4 | A | 10.9 | 0.0 | 0 21 78 | O 80% |
| 155.1 | 64.5 | A | 28.3 | 0.1 | 11 89 0 | O 75% |
| 159.7 | 62.6 | A | 4.88 | 0.0 | 2 91 8 | O 82% |
| 163.6 | 61.1 | A | 61.5 | 0.2 | 3 44 53 | O 74% |
| 176.6 | 56.6 | A | 1.39 | 0.0 | 40 0 60 | O 80%; turns BO₃ groups |
| 183.6 | 54.5 | A | 5.60 | 0.0 | 11 0 89 | O 81% |
| 197.9 | 50.5 | A | 6.34 | 0.0 | 0 8 92 | O 78% |
| 208.7 | 47.9 | A | 17.8 | 0.1 | 4 27 69 | O 83% |
| 212.2 | 47.1 | A | 14.0 | 0.0 | 81 2 17 | O 82% |
| 266.3 | 37.5 | A | 519 | 1.5 | 66 15 19 | O 80% |
| 279.9 | 35.7 | A | 560 | 1.6 | 1 47 52 | O 77% |
| 283.3 | 35.3 | A | 633 | 1.9 | 93 0 6 | O 80% |
| 295.0 | 33.9 | A | 215 | 0.6 | 65 6 29 | O 74%, Sn 17% |
| 304.0 | 32.9 | A | 1245 | 3.7 | 23 5 72 | O 76% |
| 309.3 | 32.3 | A | 1390 | 4.1 | 41 16 43 | O 74% |
| 314.1 | 31.8 | A | 959 | 2.8 | 19 81 0 | O 74% |
| 322.2 | 31.0 | A | 86.3 | 0.3 | 2 42 56 | O 77% |
| 332.6 | 30.1 | A | 813 | 2.4 | 3 90 7 | O 77% |
| 338.3 | 29.6 | A | 93.5 | 0.3 | 65 11 24 | O 81% |
| 343.5 | 29.1 | A | 106 | 0.3 | 75 24 1 | O 76% |
| 349.1 | 28.6 | A | 9.23 | 0.0 | 60 37 3 | O 78% |
| 355.5 | 28.1 | A | 182 | 0.5 | 0 60 40 | O 79% |
| 364.3 | 27.5 | A | 129 | 0.4 | 0 58 42 | O 74%, B 15% |
| 374.4 | 26.7 | A | 299 | 0.9 | 53 7 40 | O 78% |
| 391.9 | 25.5 | A | 4.83 | 0.0 | 21 79 1 | O 75% |
| 394.8 | 25.3 | A | 18.4 | 0.1 | 26 6 68 | O 79% |
| 417.7 | 23.9 | A | 17.3 | 0.1 | 48 1 51 | O 66%, B 21% |
| 566.0 | 17.7 | A | 53.3 | 0.2 | 90 0 10 | O 88%; bends BO₃ groups |
| 569.6 | 17.6 | A | 11.1 | 0.0 | 7 7 86 | O 92%; bends BO₃ groups |
| 571.9 | 17.5 | A | 104 | 0.3 | 5 1 93 | O 92%; bends BO₃ groups |
| 591.3 | 16.9 | A | 112 | 0.3 | 18 9 74 | O 90%; bends BO₃ groups |
| 595.2 | 16.8 | A | 129 | 0.4 | 92 0 8 | O 88%; bends BO₃ groups |
| 600.2 | 16.7 | A | 68.9 | 0.2 | 42 1 57 | O 88%; bends BO₃ groups |
| 613.4 | 16.3 | A | 62.3 | 0.2 | 55 0 45 | O 89%; bends BO₃ groups |
| 624.7 | 16.0 | A | 237 | 0.7 | 49 1 50 | O 89%; bends BO₃ groups |
| 626.4 | 16.0 | A | 39.0 | 0.1 | 86 14 0 | O 91%; bends BO₃ groups |
| 628.7 | 15.9 | A | 48.4 | 0.1 | 76 12 12 | O 87%; bends BO₃ groups |
| 633.4 | 15.8 | A | 12.4 | 0.0 | 5 47 48 | O 90%; bends BO₃ groups |
| 635.9 | 15.7 | A | 11.4 | 0.0 | 6 0 94 | O 90%; bends BO₃ groups |
| 719.2 | 13.9 | A | 224 | 0.7 | 0 93 7 | B 77%, O 23%; bends BO₃ groups |
| 720.4 | 13.9 | A | 437 | 1.3 | 1 99 0 | B 77%, O 23%; bends BO₃ groups |
| 722.6 | 13.8 | A | 204 | 0.6 | 2 96 2 | B 77%, O 23%; bends BO₃ groups |
| 726.7 | 13.8 | A | 9.80 | 0.0 | 1 0 99 | B 75%, O 25%; bends BO₃ groups |
| 728.7 | 13.7 | A | 21.0 | 0.1 | 90 8 2 | B 76%, O 24%; bends BO₃ groups |
| 734.8 | 13.6 | A | 36.0 | 0.1 | 1 28 71 | B 70%, O 29%; bends BO₃ groups |
| 935.7 | 10.7 | A | 19.4 | 0.1 | 51 48 1 | O 100%; stretches B–O symmetrically |
| 941.7 | 10.6 | A | 37.6 | 0.1 | 1 69 31 | O 100%; stretches B–O symmetrically |
| 951.2 | 10.5 | A | 53.0 | 0.2 | 1 84 15 | O 99%; stretches B–O symmetrically |
| 952.7 | 10.5 | A | 31.1 | 0.1 | 0 39 61 | O 99%; stretches B–O symmetrically |
| 959.3 | 10.4 | A | 38.9 | 0.1 | 1 74 25 | O 99%; stretches B–O symmetrically |
| 962.2 | 10.4 | A | 52.9 | 0.2 | 11 86 4 | O 98%; stretches B–O symmetrically |
| 1195.4 | 8.4 | A | 6414 | 18.9 | 0 3 97 | B 74%, O 26%; stretches B–O out of phase |
| 1199.7 | 8.3 | A | 5991 | 17.6 | 100 0 0 | B 74%, O 26%; stretches B–O out of phase |
| 1213.2 | 8.2 | A | 1058 | 3.1 | 9 4 87 | B 74%, O 26%; stretches B–O out of phase |
| 1214.1 | 8.2 | A | 69.3 | 0.2 | 56 33 10 | B 74%, O 26%; stretches B–O out of phase |
| 1224.0 | 8.2 | A | 477 | 1.4 | 78 0 22 | B 74%, O 26%; stretches B–O out of phase |
| 1225.8 | 8.2 | A | 2477 | 7.3 | 87 1 12 | B 74%, O 25%; stretches B–O out of phase |
| 1238.9 | 8.1 | A | 4117 | 12.1 | 16 3 80 | B 75%, O 25%; stretches B–O out of phase |
| 1255.8 | 8.0 | A | 550 | 1.6 | 93 3 4 | B 74%, O 26%; stretches B–O out of phase |
| 1260.8 | 7.9 | A | 1108 | 3.3 | 94 6 0 | B 73%, O 27%; stretches B–O out of phase |
| 1268.8 | 7.9 | A | 873 | 2.6 | 99 0 1 | B 73%, O 27%; stretches B–O out of phase |
| 1304.8 | 7.7 | A | 96.2 | 0.3 | 3 20 77 | B 72%, O 28%; stretches B–O out of phase |
| 1317.8 | 7.6 | A | 198 | 0.6 | 2 2 96 | B 72%, O 28%; stretches B–O out of phase |

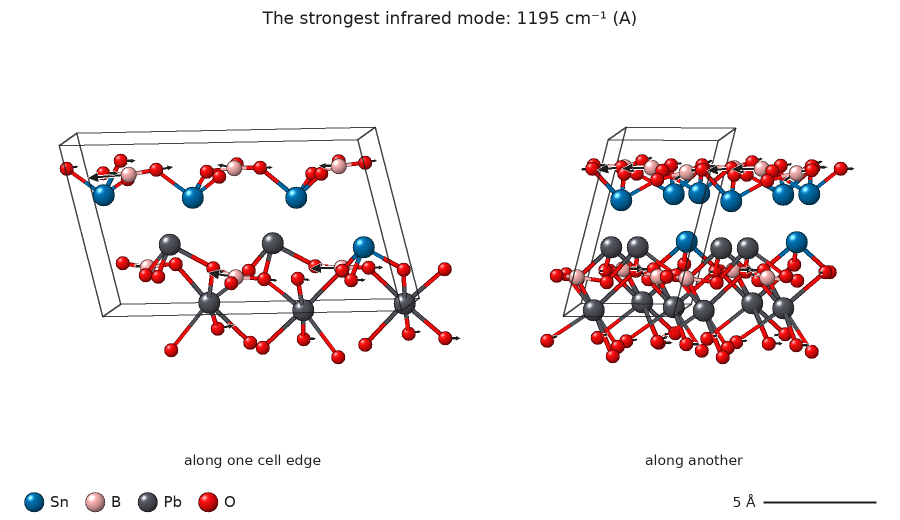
The strongest infrared mode of ordering F2-1 (P1), at 1195 cm⁻¹ (A). Its kinetic energy and motion: B 74%, O 26%; stretches B–O out of phase. The arrows give the atoms' displacements, much enlarged and seen along two edges of the cell. Those under 15% of the largest are left out.

#### The spectrum

A line's oscillator tensor is S(αβ) = 4π(e²/4πε₀) p(α) p(β)/V, with e²/4πε₀ = 14.400 eV Å and V = 523.51 Å³, times 521.47² to put it in cm⁻². With ε∞, from the permittivity's run, in the last row:

| cm⁻¹ | S xx | yy | zz | yz | xz | xy |
| --- | --- | --- | --- | --- | --- | --- |
| 31.8 | 385 | 16 | 69 | 33 | 163 | 77 |
| 32.5 | 20 | 1 | 58 | -7 | 34 | -4 |
| 38.7 | 65 | 2 | 48 | -9 | 56 | -11 |
| 39.2 | 34 | 0 | 86 | -5 | -55 | 3 |
| 42.5 | 914 | 243 | 434 | 325 | 630 | 471 |
| 51.6 | 10 | 7 | 17 | 10 | 13 | 8 |
| 53.4 | 97 | 99 | 866 | 293 | -290 | -98 |
| 54.1 | 209 | 114 | 523 | 245 | -331 | -155 |
| 58.0 | 9 | 20 | 3042 | -246 | -169 | 14 |
| 61.9 | 281 | 8 | 520 | -65 | -382 | 48 |
| 63.1 | 748 | 40 | 219 | 94 | 405 | 173 |
| 64.6 | 219 | 135 | 118 | -126 | -161 | 172 |
| 66.4 | 169 | 29 | 0 | -3 | -8 | 70 |
| 72.6 | 3229 | 78 | 79 | 78 | 504 | 502 |
| 73.6 | 169 | 42 | 161 | 82 | -165 | -84 |
| 76.4 | 663 | 53 | 118 | 79 | -280 | -187 |
| 80.9 | 60 | 662 | 125 | 288 | -87 | -199 |
| 82.4 | 1486 | 843 | 2401 | -1423 | -1889 | 1120 |
| 84.1 | 82 | 32 | 102 | 57 | 91 | 51 |
| 86.9 | 406 | 1237 | 629 | 882 | -505 | -708 |
| 92.9 | 3982 | 458 | 386 | 420 | 1239 | 1351 |
| 94.9 | 8079 | 322 | 2679 | -929 | 4652 | -1614 |
| 96.1 | 92 | 11460 | 4479 | 7165 | -641 | -1025 |
| 101.1 | 1628 | 2562 | 5503 | -3755 | -2993 | 2042 |
| 105.1 | 459 | 33 | 394 | 115 | -425 | -124 |
| 108.6 | 67 | 927 | 959 | 943 | -253 | -249 |
| 112.8 | 586 | 9603 | 595 | -2391 | -591 | 2372 |
| 113.7 | 1227 | 7341 | 1225 | -2999 | 1226 | -3001 |
| 119.0 | 87 | 170 | 100 | 130 | 93 | 122 |
| 121.9 | 161 | 5192 | 1250 | -2547 | 449 | -915 |
| 134.0 | 20 | 269 | 9 | -49 | 14 | -74 |
| 137.2 | 71 | 2416 | 5 | -112 | -19 | 413 |
| 140.4 | 501 | 20 | 2174 | 209 | -1043 | -100 |
| 144.0 | 1 | 226 | 826 | -432 | 29 | -15 |
| 155.1 | 293 | 2432 | 0 | 28 | -10 | -844 |
| 159.7 | 8 | 426 | 36 | -124 | 17 | -59 |
| 163.6 | 197 | 2606 | 3129 | -2856 | -785 | 717 |
| 176.6 | 53 | 0 | 80 | 5 | 65 | 4 |
| 183.6 | 57 | 0 | 482 | 4 | -166 | -2 |
| 197.9 | 0 | 48 | 562 | 164 | 16 | 5 |
| 208.7 | 64 | 468 | 1188 | 746 | 275 | 173 |
| 212.2 | 1092 | 24 | 230 | -74 | 501 | -162 |
| 266.3 | 32942 | 7587 | 9520 | 8498 | 17709 | 15809 |
| 279.9 | 296 | 25599 | 28087 | 26814 | 2882 | 2751 |
| 283.3 | 56949 | 268 | 3848 | -1016 | -14803 | 3910 |
| 295.0 | 13453 | 1241 | 6004 | 2730 | -8987 | -4086 |
| 304.0 | 27490 | 6323 | 86194 | -23344 | 48677 | -13184 |
| 309.3 | 54552 | 21824 | 57624 | -35462 | -56067 | 34504 |
| 314.1 | 17754 | 74675 | 1 | 320 | -156 | -36411 |
| 322.2 | 182 | 3508 | 4635 | -4032 | -919 | 799 |
| 332.6 | 2364 | 70580 | 5438 | 19591 | -3585 | -12917 |
| 338.3 | 5839 | 1008 | 2172 | -1480 | 3561 | -2426 |
| 343.5 | 7632 | 2448 | 114 | 528 | 931 | 4323 |
| 349.1 | 531 | 333 | 26 | -94 | -118 | 420 |
| 355.5 | 8 | 10488 | 7080 | 8617 | -238 | -290 |
| 364.3 | 12 | 7216 | 5207 | -6129 | 250 | -295 |
| 374.4 | 15319 | 1945 | 11594 | 4748 | 13327 | 5458 |
| 391.9 | 97 | 366 | 2 | -30 | -15 | 188 |
| 394.8 | 464 | 101 | 1209 | -349 | -749 | 216 |
| 417.7 | 800 | 19 | 850 | -127 | -825 | 123 |
| 566.0 | 4610 | 2 | 530 | 34 | -1563 | -100 |
| 569.6 | 73 | 73 | 920 | 260 | 258 | 73 |
| 571.9 | 513 | 148 | 9362 | 1177 | 2192 | 275 |
| 591.3 | 1885 | 958 | 7920 | 2755 | -3864 | -1344 |
| 595.2 | 11411 | 18 | 1014 | 134 | 3401 | 450 |
| 600.2 | 2791 | 95 | 3756 | 597 | 3238 | 515 |
| 613.4 | 3275 | 0 | 2732 | 1 | 2991 | 1 |
| 624.7 | 11104 | 288 | 11471 | 1817 | -11286 | -1788 |
| 626.4 | 3239 | 518 | 1 | 25 | -62 | -1295 |
| 628.7 | 3551 | 537 | 576 | 556 | 1430 | 1381 |
| 633.4 | 58 | 557 | 578 | -567 | 183 | -179 |
| 635.9 | 64 | 2 | 1037 | 41 | 258 | 10 |
| 719.2 | 73 | 20069 | 1459 | -5412 | -327 | 1212 |
| 720.4 | 264 | 41699 | 184 | -2768 | -220 | 3319 |
| 722.6 | 410 | 18923 | 376 | -2668 | 393 | -2786 |
| 726.7 | 5 | 3 | 937 | -55 | 68 | -4 |
| 728.7 | 1828 | 159 | 38 | 77 | -263 | -539 |
| 734.8 | 28 | 968 | 2474 | -1547 | -262 | 164 |
| 935.7 | 947 | 893 | 27 | -154 | -159 | 920 |
| 941.7 | 23 | 2483 | 1115 | 1664 | 161 | 241 |
| 951.2 | 47 | 4319 | 749 | -1799 | 187 | -450 |
| 952.7 | 5 | 1165 | 1825 | -1458 | 93 | -74 |
| 959.3 | 37 | 2762 | 949 | 1619 | -188 | -321 |
| 962.2 | 542 | 4379 | 181 | -889 | 313 | -1541 |
| 1195.4 | 112 | 19704 | 598562 | 108600 | -8205 | -1489 |
| 1199.7 | 576683 | 892 | 66 | 242 | 6147 | 22678 |
| 1213.2 | 9285 | 3987 | 88783 | 18814 | 28711 | 6084 |
| 1214.1 | 3769 | 2233 | 677 | 1230 | -1597 | -2901 |
| 1224.0 | 35754 | 40 | 10202 | 642 | 19099 | 1202 |
| 1225.8 | 207694 | 1744 | 29386 | -7159 | 78124 | -19032 |
| 1238.9 | 65260 | 12358 | 319283 | 62816 | -144348 | -28399 |
| 1255.8 | 49335 | 1811 | 1914 | -1862 | 9717 | -9451 |
| 1260.8 | 100280 | 6024 | 525 | -1778 | -7254 | 24577 |
| 1268.8 | 83425 | 109 | 601 | 255 | 7083 | 3009 |
| 1304.8 | 276 | 1832 | 7164 | 3622 | -1407 | -711 |
| 1317.8 | 399 | 312 | 18394 | -2397 | 2709 | -353 |
| ε∞ | 4.491 | 3.836 | 4.440 | 0.106 | -0.009 | 0.000 |

Each line is a damped oscillator, which adds S/(ω₀² − ω² − iγω) to ε∞. A harmonic calculation gives no γ, so for drawing and tabulating the curves it is set to 3 cm⁻¹ plus 2% of ω₀, which is a setting and not a result. The peaks' heights rest on that, and their areas don't. With the complex index N = √ε, the reflectivity at normal incidence is |(N − 1)/(N + 1)|² and the absorption coefficient is 4πω Im N, with ω in cm⁻¹. Where a line is strong enough for its longitudinal frequency to lie well above it compared with the damping, the real part of the permittivity along its polarisation is negative over much of the range between the two, so light of that polarisation is strongly reflected there (a reststrahlen band), with a peak reflectivity that depends on the assumed damping. The permittivity has off-diagonal entries, which mix the polarisations, so these curves from its diagonal are approximate.

| cm⁻¹ | ε xx (real, imaginary) | ε yy (real, imaginary) | ε zz (real, imaginary) | Reflectivity along x, y, z (%) | Mean absorption (cm⁻¹) |
| --- | --- | --- | --- | --- | --- |
| 15 | 12.63, 0.10 | 10.98, 0.04 | 12.66, 0.09 | 31.5 28.8 31.5 | 2.07 |
| 30 | 14.91, 2.09 | 11.50, 0.20 | 14.09, 0.77 | 34.9 29.7 33.6 | 50.4 |
| 45 | 9.94, 2.46 | 11.25, 0.76 | 13.77, 1.88 | 27.8 29.3 33.4 | 142 |
| 60 | 15.22, 2.50 | 12.72, 0.64 | 5.48, 8.69 | 35.4 31.6 33.5 | 492 |
| 75 | 8.71, 7.38 | 15.65, 1.51 | 12.04, 2.13 | 32.4 35.7 31.0 | 521 |
| 90 | 17.84, 8.55 | 19.97, 6.18 | 14.32, 4.82 | 41.1 41.6 35.5 | 866 |
| 105 | 1.20, 3.61 | 9.04, 6.95 | 0.70, 6.06 | 20.6 32.0 31.6 | 1703 |
| 120 | 4.11, 1.15 | -1.32, 9.91 | 4.77, 2.48 | 12.5 45.0 17.2 | 1613 |
| 135 | 6.49, 0.50 | 2.54, 3.34 | 7.17, 1.11 | 19.1 17.2 21.2 | 686 |
| 150 | 7.21, 0.33 | 4.38, 1.42 | 6.31, 0.77 | 20.9 13.9 18.8 | 345 |
| 165 | 7.75, 0.36 | 2.54, 2.68 | 5.98, 2.74 | 22.3 14.1 20.4 | 948 |
| 180 | 8.56, 0.24 | 4.67, 0.34 | 7.57, 0.53 | 24.1 13.6 21.9 | 163 |
| 195 | 9.37, 0.25 | 5.92, 0.28 | 8.50, 0.56 | 25.8 17.5 24.0 | 158 |
| 210 | 10.42, 0.84 | 6.67, 0.53 | 8.72, 1.10 | 27.9 19.6 24.6 | 369 |
| 225 | 11.16, 0.49 | 7.70, 0.32 | 9.81, 0.40 | 29.1 22.1 26.6 | 183 |
| 240 | 13.29, 0.83 | 9.04, 0.47 | 11.42, 0.57 | 32.5 25.1 29.6 | 278 |
| 255 | 17.97, 2.68 | 11.32, 1.09 | 14.26, 1.38 | 38.5 29.5 33.9 | 705 |
| 270 | 10.78, 11.22 | 12.19, 4.22 | 15.49, 5.35 | 39.1 32.5 37.1 | 3180 |
| 285 | 3.85, 23.05 | 6.85, 6.07 | 10.73, 9.26 | 53.5 28.4 36.5 | 6575 |
| 300 | 11.02, 14.02 | 17.01, 6.64 | 25.79, 23.48 | 42.5 39.3 53.0 | 5991 |
| 315 | -12.43, 15.90 | -0.25, 30.16 | -15.85, 13.57 | 68.7 60.2 74.7 | 16128 |
| 330 | -3.01, 3.41 | 3.88, 20.45 | -4.38, 4.10 | 51.9 51.3 59.1 | 9860 |
| 345 | -2.40, 3.73 | -7.93, 5.20 | -1.15, 1.91 | 45.8 71.2 37.5 | 8814 |
| 360 | 0.53, 1.21 | -4.48, 3.99 | 0.38, 2.84 | 9.3 60.1 20.5 | 6077 |
| 375 | 0.40, 4.22 | -3.22, 1.58 | -0.28, 3.64 | 26.5 68.5 28.3 | 7279 |
| 390 | 0.69, 0.72 | -1.31, 0.60 | 0.61, 0.78 | 4.2 65.2 5.4 | 3269 |
| 405 | 1.77, 0.34 | -0.21, 0.31 | 1.57, 0.38 | 2.4 41.0 1.8 | 1392 |
| 420 | 2.36, 0.33 | 0.56, 0.21 | 2.20, 0.36 | 4.7 2.4 4.1 | 642 |
| 435 | 2.86, 0.16 | 1.11, 0.15 | 2.72, 0.16 | 6.6 0.2 6.1 | 305 |
| 450 | 3.26, 0.12 | 1.52, 0.12 | 3.14, 0.12 | 8.3 1.2 7.8 | 217 |
| 465 | 3.57, 0.10 | 1.85, 0.10 | 3.46, 0.10 | 9.5 2.4 9.1 | 173 |
| 480 | 3.84, 0.09 | 2.12, 0.08 | 3.74, 0.09 | 10.5 3.5 10.1 | 149 |
| 495 | 4.08, 0.08 | 2.35, 0.07 | 3.98, 0.09 | 11.4 4.4 11.1 | 137 |
| 510 | 4.30, 0.09 | 2.54, 0.06 | 4.22, 0.09 | 12.2 5.3 11.9 | 135 |
| 525 | 4.52, 0.10 | 2.72, 0.06 | 4.45, 0.11 | 13.0 6.0 12.8 | 146 |
| 540 | 4.78, 0.14 | 2.88, 0.06 | 4.74, 0.15 | 13.9 6.7 13.7 | 189 |
| 555 | 5.15, 0.31 | 3.03, 0.06 | 5.15, 0.33 | 15.1 7.3 15.1 | 369 |
| 570 | 4.97, 0.73 | 3.17, 0.09 | 5.21, 1.43 | 14.8 7.9 16.3 | 1191 |
| 585 | 5.54, 0.85 | 3.32, 0.13 | 4.87, 1.05 | 16.6 8.5 14.8 | 1105 |
| 600 | 4.42, 1.61 | 3.35, 0.13 | 4.22, 1.18 | 14.4 8.6 12.9 | 1752 |
| 615 | 4.75, 1.27 | 3.54, 0.13 | 4.51, 1.03 | 14.7 9.4 13.6 | 1450 |
| 630 | 3.43, 1.60 | 3.60, 0.25 | 3.61, 1.15 | 11.5 9.6 10.9 | 2069 |
| 645 | 3.75, 0.37 | 3.73, 0.14 | 3.84, 0.32 | 10.3 10.1 10.6 | 575 |
| 660 | 4.16, 0.16 | 3.99, 0.16 | 4.19, 0.15 | 11.7 11.1 11.8 | 320 |
| 675 | 4.40, 0.11 | 4.34, 0.25 | 4.41, 0.10 | 12.6 12.4 12.6 | 310 |
| 690 | 4.58, 0.09 | 4.90, 0.51 | 4.59, 0.09 | 13.2 14.4 13.2 | 451 |
| 705 | 4.73, 0.09 | 6.00, 1.57 | 4.76, 0.13 | 13.7 18.6 13.8 | 1087 |
| 720 | 4.85, 0.19 | 3.69, 6.34 | 4.83, 0.31 | 14.1 27.9 14.1 | 4410 |
| 735 | 4.76, 0.16 | 0.47, 1.83 | 4.69, 0.32 | 13.8 14.1 13.6 | 2934 |
| 750 | 4.88, 0.07 | 1.57, 0.55 | 4.73, 0.12 | 14.2 2.3 13.7 | 820 |
| 765 | 4.98, 0.06 | 2.15, 0.26 | 4.86, 0.07 | 14.5 3.7 14.1 | 373 |
| 780 | 5.07, 0.05 | 2.48, 0.15 | 4.96, 0.06 | 14.8 5.0 14.5 | 237 |
| 795 | 5.15, 0.05 | 2.70, 0.10 | 5.05, 0.05 | 15.1 5.9 14.8 | 181 |
| 810 | 5.23, 0.05 | 2.85, 0.07 | 5.13, 0.05 | 15.3 6.6 15.0 | 153 |
| 825 | 5.30, 0.05 | 2.97, 0.06 | 5.21, 0.05 | 15.6 7.1 15.3 | 140 |
| 840 | 5.38, 0.05 | 3.07, 0.05 | 5.29, 0.06 | 15.8 7.5 15.5 | 135 |
| 855 | 5.46, 0.06 | 3.15, 0.04 | 5.38, 0.06 | 16.0 7.8 15.8 | 135 |
| 870 | 5.54, 0.06 | 3.23, 0.04 | 5.46, 0.06 | 16.3 8.1 16.0 | 141 |
| 885 | 5.62, 0.07 | 3.31, 0.05 | 5.55, 0.07 | 16.5 8.4 16.3 | 154 |
| 900 | 5.71, 0.07 | 3.39, 0.06 | 5.64, 0.08 | 16.8 8.8 16.6 | 179 |
| 915 | 5.81, 0.09 | 3.48, 0.09 | 5.75, 0.10 | 17.1 9.1 16.9 | 235 |
| 930 | 5.91, 0.12 | 3.60, 0.20 | 5.88, 0.14 | 17.4 9.6 17.3 | 417 |
| 945 | 5.97, 0.13 | 3.56, 0.46 | 5.95, 0.25 | 17.6 9.7 17.5 | 782 |
| 960 | 6.08, 0.14 | 3.21, 0.55 | 5.92, 0.25 | 17.9 8.4 17.4 | 926 |
| 975 | 6.20, 0.13 | 3.10, 0.21 | 6.04, 0.16 | 18.2 7.6 17.8 | 477 |
| 990 | 6.34, 0.13 | 3.22, 0.09 | 6.21, 0.15 | 18.6 8.1 18.3 | 329 |
| 1005 | 6.50, 0.15 | 3.31, 0.05 | 6.38, 0.16 | 19.1 8.4 18.7 | 310 |
| 1020 | 6.68, 0.17 | 3.37, 0.04 | 6.57, 0.18 | 19.6 8.7 19.3 | 328 |
| 1035 | 6.89, 0.20 | 3.42, 0.03 | 6.78, 0.20 | 20.1 8.9 19.8 | 367 |
| 1050 | 7.13, 0.23 | 3.46, 0.03 | 7.03, 0.24 | 20.7 9.0 20.5 | 425 |
| 1065 | 7.41, 0.28 | 3.50, 0.03 | 7.33, 0.29 | 21.4 9.2 21.2 | 504 |
| 1080 | 7.75, 0.35 | 3.54, 0.03 | 7.69, 0.37 | 22.3 9.3 22.1 | 614 |
| 1095 | 8.18, 0.44 | 3.58, 0.03 | 8.14, 0.47 | 23.3 9.5 23.2 | 768 |
| 1110 | 8.73, 0.58 | 3.62, 0.03 | 8.73, 0.63 | 24.5 9.7 24.5 | 995 |
| 1125 | 9.45, 0.81 | 3.67, 0.04 | 9.52, 0.89 | 26.0 9.9 26.2 | 1346 |
| 1140 | 10.46, 1.19 | 3.73, 0.06 | 10.64, 1.35 | 28.0 10.1 28.4 | 1936 |
| 1155 | 11.96, 1.94 | 3.81, 0.10 | 12.33, 2.31 | 30.8 10.4 31.5 | 3056 |
| 1170 | 14.30, 3.75 | 3.93, 0.19 | 15.01, 4.79 | 34.8 10.9 36.2 | 5626 |
| 1185 | 17.29, 9.36 | 4.03, 0.48 | 17.11, 12.94 | 41.2 11.4 43.8 | 13308 |
| 1200 | 9.15, 20.17 | 3.61, 0.74 | 3.49, 19.35 | 49.1 10.2 50.4 | 28080 |
| 1215 | 1.67, 13.74 | 3.46, 0.54 | 0.06, 11.71 | 45.4 9.3 44.8 | 25581 |
| 1230 | -1.22, 12.03 | 3.47, 0.51 | 0.78, 11.18 | 47.5 9.4 42.7 | 25760 |
| 1245 | -1.55, 8.25 | 3.28, 0.51 | -5.08, 9.91 | 43.5 8.6 55.4 | 27211 |
| 1260 | -2.00, 8.22 | 3.20, 0.38 | -4.54, 4.06 | 44.9 8.2 60.2 | 24804 |
| 1275 | -4.13, 5.14 | 3.19, 0.19 | -2.45, 2.05 | 54.8 8.0 54.9 | 21630 |
| 1290 | -2.80, 2.29 | 3.29, 0.11 | -0.98, 1.35 | 56.6 8.4 38.8 | 16073 |
| 1305 | -1.38, 1.27 | 3.33, 0.11 | -0.09, 1.23 | 48.6 8.5 19.2 | 11579 |
| 1320 | -0.41, 0.82 | 3.35, 0.07 | 0.20, 1.11 | 31.2 8.6 13.3 | 8384 |
| 1335 | 0.28, 0.58 | 3.39, 0.04 | 0.56, 0.65 | 9.5 8.8 4.9 | 4600 |
| 1350 | 0.80, 0.43 | 3.42, 0.03 | 1.03, 0.43 | 1.6 8.9 1.0 | 2522 |
| 1365 | 1.21, 0.34 | 3.45, 0.02 | 1.41, 0.31 | 0.8 9.0 1.1 | 1655 |
| 1380 | 1.53, 0.27 | 3.47, 0.02 | 1.70, 0.25 | 1.4 9.1 2.0 | 1204 |
| 1395 | 1.80, 0.22 | 3.49, 0.01 | 1.94, 0.20 | 2.3 9.2 2.8 | 931 |
| 1410 | 2.02, 0.19 | 3.51, 0.01 | 2.15, 0.17 | 3.1 9.2 3.6 | 748 |
| 1425 | 2.21, 0.16 | 3.52, 0.01 | 2.32, 0.14 | 3.9 9.3 4.3 | 619 |
| 1440 | 2.37, 0.14 | 3.53, 0.01 | 2.47, 0.12 | 4.6 9.3 4.9 | 523 |
| 1455 | 2.51, 0.12 | 3.55, 0.01 | 2.59, 0.11 | 5.2 9.4 5.5 | 449 |
| 1470 | 2.64, 0.11 | 3.56, 0.01 | 2.71, 0.10 | 5.7 9.4 6.0 | 391 |
| 1485 | 2.75, 0.09 | 3.57, 0.01 | 2.81, 0.09 | 6.1 9.5 6.4 | 344 |
| 1500 | 2.85, 0.08 | 3.57, 0.01 | 2.90, 0.08 | 6.5 9.5 6.8 | 306 |
| 1515 | 2.93, 0.08 | 3.58, 0.01 | 2.98, 0.07 | 6.9 9.5 7.1 | 274 |
| 1530 | 3.01, 0.07 | 3.59, 0.00 | 3.05, 0.06 | 7.2 9.6 7.4 | 247 |
| 1545 | 3.09, 0.06 | 3.60, 0.00 | 3.12, 0.06 | 7.5 9.6 7.7 | 224 |

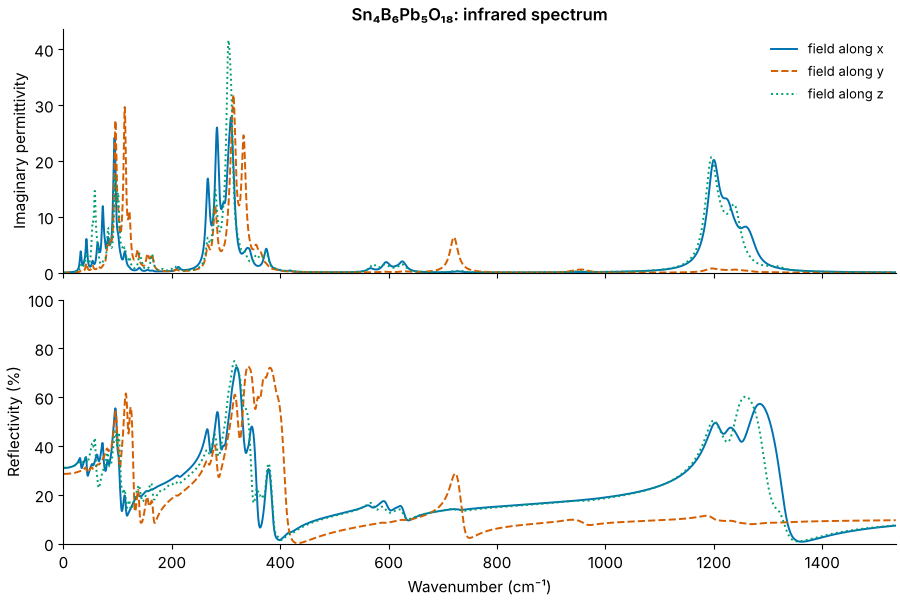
The imaginary permittivity (top) and the reflectivity at normal incidence (bottom) of ordering F2-1 (P1), for light polarised along each Cartesian axis. Each line has an assumed width of 3 cm⁻¹ plus 2% of its frequency.

Without damping, the widest bands of negative permittivity are 1269–1304 cm⁻¹ along x; 375–391 cm⁻¹ along y; 1269–1299 cm⁻¹ along z.

#### Error bars

The whole strength is 33950 ± 89 km/mol per formula unit. Worked out again, it changes by 88.5 with the Born charges raised by the program's estimate of their error. With the field's response in HSE06 instead it is 34151 km/mol per formula unit, which the error bar leaves out.

The error bars are numerical, and rounded up. They leave out the functional's own error, which is usually the larger, and all effects of temperature.

### Ordering F2-13 (P1)

#### The lines

A vibration absorbs infrared light if it moves charge. Its dipole p is the sum over the atoms of the Born charge times the mass-weighted eigenvector over the root of the mass. The modes are from r²SCAN+rVV10 and the Born charges from r²SCAN, both in our DFT code. A line's strength, averaged over directions, is 974.88 |p|² in km/mol of cells, with p in e/√amu. For the strongest, at 1203 cm⁻¹ (A), that is 974.88 × 6.09790 = 5944.7 km/mol, and the cell holds one formula unit.

| cm⁻¹ | µm | Symmetry | Strength (km/mol per formula unit) | Share of all (%) | Share along x, y, z (%) | Kinetic energy and motion |
| --- | --- | --- | --- | --- | --- | --- |
| 14.8 | 673.4 | A | 6.24 | 0.0 | 96 0 4 | Pb 55%, O 27%, Sn 16% |
| 36.2 | 276.3 | A | 2.97 | 0.0 | 61 39 0 | Pb 67%, Sn 16% |
| 39.1 | 256.0 | A | 0.725 | 0.0 | 22 22 56 | Pb 61%, Sn 21%, O 15% |
| 45.4 | 220.1 | A | 21.2 | 0.1 | 17 0 83 | Pb 44%, O 36%, Sn 18% |
| 47.6 | 210.2 | A | 17.3 | 0.1 | 53 4 43 | Pb 42%, O 37%, Sn 18% |
| 51.2 | 195.2 | A | 13.1 | 0.0 | 2 13 85 | Pb 46%, Sn 28%, O 24% |
| 53.0 | 188.6 | A | 8.23 | 0.0 | 6 5 90 | Pb 58%, Sn 22%, O 18% |
| 56.3 | 177.7 | A | 7.93 | 0.0 | 98 2 0 | Pb 62%, O 22% |
| 60.3 | 165.7 | A | 2.06 | 0.0 | 29 43 28 | Pb 59%, O 24% |
| 62.7 | 159.6 | A | 0.472 | 0.0 | 0 100 0 | Pb 66%, Sn 17% |
| 65.4 | 153.0 | A | 8.33 | 0.0 | 91 0 9 | Sn 35%, O 32%, Pb 30% |
| 67.7 | 147.8 | A | 2.07 | 0.0 | 65 0 35 | Pb 43%, Sn 30%, O 23% |
| 69.6 | 143.7 | A | 25.3 | 0.1 | 68 12 20 | O 35%, Sn 32%, Pb 30% |
| 73.8 | 135.6 | A | 1.74 | 0.0 | 18 49 33 | Sn 47%, O 26%, Pb 23% |
| 76.3 | 131.1 | A | 10.4 | 0.0 | 78 2 20 | Sn 47%, Pb 27%, O 24% |
| 77.8 | 128.5 | A | 8.98 | 0.0 | 5 78 17 | Sn 42%, Pb 34%, O 21% |
| 82.6 | 121.0 | A | 11.2 | 0.0 | 27 3 70 | Pb 49%, Sn 30%, O 19% |
| 87.1 | 114.9 | A | 11.1 | 0.0 | 57 15 28 | Pb 59%, Sn 27% |
| 88.4 | 113.1 | A | 94.6 | 0.3 | 93 0 7 | Pb 41%, Sn 33%, O 24% |
| 90.7 | 110.2 | A | 59.2 | 0.2 | 92 6 2 | Pb 38%, Sn 35%, O 23% |
| 93.4 | 107.1 | A | 16.2 | 0.0 | 67 19 13 | O 37%, Sn 35%, Pb 24% |
| 95.4 | 104.8 | A | 4.51 | 0.0 | 1 92 7 | O 43%, Sn 29%, Pb 22% |
| 97.6 | 102.5 | A | 209 | 0.6 | 2 11 86 | O 47%, Pb 39% |
| 99.3 | 100.7 | A | 10.0 | 0.0 | 47 53 0 | Pb 42%, Sn 29%, O 27% |
| 103.6 | 96.5 | A | 74.3 | 0.2 | 6 90 3 | Pb 37%, O 36%, Sn 24% |
| 107.7 | 92.9 | A | 71.4 | 0.2 | 2 95 2 | Sn 43%, O 38%, Pb 16% |
| 111.5 | 89.7 | A | 200 | 0.6 | 8 70 22 | Pb 50%, O 31%, Sn 16% |
| 114.4 | 87.4 | A | 36.5 | 0.1 | 19 75 6 | O 58%, Sn 22%, Pb 16% |
| 118.8 | 84.2 | A | 49.5 | 0.1 | 9 91 0 | O 58%, Pb 21%, Sn 17% |
| 124.0 | 80.6 | A | 8.10 | 0.0 | 27 71 1 | O 71% |
| 133.4 | 75.0 | A | 19.4 | 0.1 | 15 82 4 | O 67%, Sn 21% |
| 139.5 | 71.7 | A | 49.2 | 0.1 | 40 60 0 | O 70% |
| 146.5 | 68.3 | A | 17.5 | 0.1 | 0 55 45 | O 79% |
| 148.8 | 67.2 | A | 28.9 | 0.1 | 0 95 4 | O 74%, Sn 17% |
| 151.5 | 66.0 | A | 54.0 | 0.2 | 7 87 6 | O 75% |
| 153.2 | 65.3 | A | 3.21 | 0.0 | 22 9 69 | O 77% |
| 160.0 | 62.5 | A | 23.4 | 0.1 | 1 96 4 | O 78% |
| 174.7 | 57.2 | A | 0.897 | 0.0 | 11 3 86 | O 84%; turns BO₃ groups |
| 189.6 | 52.8 | A | 6.74 | 0.0 | 4 85 12 | O 79% |
| 193.2 | 51.8 | A | 7.46 | 0.0 | 16 5 79 | O 81% |
| 206.3 | 48.5 | A | 12.2 | 0.0 | 0 8 92 | O 79% |
| 213.3 | 46.9 | A | 26.2 | 0.1 | 7 23 70 | O 83% |
| 258.5 | 38.7 | A | 514 | 1.5 | 94 3 3 | O 79%; shifts BO₃ groups |
| 275.3 | 36.3 | A | 568 | 1.7 | 2 38 60 | O 79% |
| 282.8 | 35.4 | A | 447 | 1.3 | 94 6 0 | O 76% |
| 284.1 | 35.2 | A | 827 | 2.4 | 18 23 59 | O 79% |
| 307.3 | 32.5 | A | 759 | 2.2 | 86 7 7 | O 76%, Sn 17% |
| 309.4 | 32.3 | A | 2065 | 6.0 | 1 46 53 | O 72%, Sn 16% |
| 314.5 | 31.8 | A | 216 | 0.6 | 24 34 42 | O 76% |
| 322.3 | 31.0 | A | 432 | 1.3 | 39 55 6 | O 80% |
| 329.9 | 30.3 | A | 66.3 | 0.2 | 67 31 2 | O 76% |
| 337.0 | 29.7 | A | 716 | 2.1 | 3 62 34 | O 77% |
| 344.9 | 29.0 | A | 381 | 1.1 | 99 1 0 | O 79% |
| 352.7 | 28.3 | A | 28.1 | 0.1 | 21 70 9 | O 77% |
| 361.5 | 27.7 | A | 146 | 0.4 | 62 38 0 | O 76% |
| 366.0 | 27.3 | A | 65.6 | 0.2 | 2 86 12 | O 78% |
| 370.3 | 27.0 | A | 36.8 | 0.1 | 1 62 37 | O 81% |
| 375.3 | 26.6 | A | 46.3 | 0.1 | 9 3 88 | O 77% |
| 390.1 | 25.6 | A | 85.0 | 0.2 | 76 14 10 | O 80% |
| 413.1 | 24.2 | A | 11.8 | 0.0 | 89 3 7 | O 66%, B 20% |
| 567.0 | 17.6 | A | 86.0 | 0.3 | 88 0 12 | O 90%; bends BO₃ groups |
| 569.7 | 17.6 | A | 72.0 | 0.2 | 7 0 93 | O 92%; bends BO₃ groups |
| 578.2 | 17.3 | A | 69.2 | 0.2 | 79 8 13 | O 90%; bends BO₃ groups |
| 581.5 | 17.2 | A | 113 | 0.3 | 10 2 88 | O 91%; bends BO₃ groups |
| 588.2 | 17.0 | A | 34.8 | 0.1 | 28 0 72 | O 88%; bends BO₃ groups |
| 598.5 | 16.7 | A | 118 | 0.3 | 62 4 34 | O 88%; bends BO₃ groups |
| 612.7 | 16.3 | A | 120 | 0.3 | 60 1 39 | O 88%; bends BO₃ groups |
| 620.5 | 16.1 | A | 62.4 | 0.2 | 0 2 97 | O 89%; bends BO₃ groups |
| 624.1 | 16.0 | A | 24.9 | 0.1 | 3 6 91 | O 89%; bends BO₃ groups |
| 624.5 | 16.0 | A | 85.0 | 0.2 | 94 3 2 | O 88%; bends BO₃ groups |
| 628.0 | 15.9 | A | 30.1 | 0.1 | 26 35 39 | O 86%; bends BO₃ groups |
| 637.4 | 15.7 | A | 32.4 | 0.1 | 89 10 1 | O 91%; bends BO₃ groups |
| 720.0 | 13.9 | A | 497 | 1.4 | 0 93 7 | B 76%, O 24%; bends BO₃ groups |
| 721.2 | 13.9 | A | 207 | 0.6 | 1 98 1 | B 78%, O 22%; bends BO₃ groups |
| 722.7 | 13.8 | A | 190 | 0.6 | 0 99 1 | B 77%, O 23%; bends BO₃ groups |
| 726.7 | 13.8 | A | 9.53 | 0.0 | 1 17 82 | B 76%, O 24%; bends BO₃ groups |
| 727.4 | 13.7 | A | 27.8 | 0.1 | 92 8 0 | B 74%, O 26%; bends BO₃ groups |
| 735.2 | 13.6 | A | 17.8 | 0.1 | 0 6 93 | B 70%, O 30%; bends BO₃ groups |
| 933.7 | 10.7 | A | 27.2 | 0.1 | 0 50 50 | O 99%; stretches B–O symmetrically |
| 937.4 | 10.7 | A | 24.5 | 0.1 | 11 83 5 | O 100%; stretches B–O symmetrically |
| 943.1 | 10.6 | A | 75.1 | 0.2 | 6 17 77 | O 99%; stretches B–O symmetrically |
| 945.8 | 10.6 | A | 38.5 | 0.1 | 24 45 31 | O 99%; stretches B–O symmetrically |
| 968.7 | 10.3 | A | 104 | 0.3 | 3 97 0 | O 99%; stretches B–O symmetrically |
| 971.8 | 10.3 | A | 14.4 | 0.0 | 7 88 4 | O 98%; stretches B–O symmetrically |
| 1185.1 | 8.4 | A | 3828 | 11.1 | 46 4 50 | B 74%, O 26%; stretches B–O out of phase |
| 1203.5 | 8.3 | A | 5945 | 17.3 | 77 1 22 | B 75%, O 25%; stretches B–O out of phase |
| 1212.2 | 8.2 | A | 581 | 1.7 | 90 7 3 | B 74%, O 26%; stretches B–O out of phase |
| 1215.7 | 8.2 | A | 1603 | 4.7 | 12 1 87 | B 75%, O 25%; stretches B–O out of phase |
| 1218.1 | 8.2 | A | 5658 | 16.5 | 8 1 91 | B 74%, O 26%; stretches B–O out of phase |
| 1228.0 | 8.1 | A | 416 | 1.2 | 62 11 27 | B 74%, O 26%; stretches B–O out of phase |
| 1239.9 | 8.1 | A | 3435 | 10.0 | 66 3 31 | B 74%, O 26%; stretches B–O out of phase |
| 1251.8 | 8.0 | A | 254 | 0.7 | 92 7 0 | B 73%, O 27%; stretches B–O out of phase |
| 1267.4 | 7.9 | A | 66.0 | 0.2 | 3 43 54 | B 74%, O 26%; stretches B–O out of phase |
| 1268.9 | 7.9 | A | 1589 | 4.6 | 100 0 0 | B 73%, O 27%; stretches B–O out of phase |
| 1300.1 | 7.7 | A | 23.6 | 0.1 | 10 33 57 | B 72%, O 28%; stretches B–O out of phase |
| 1314.5 | 7.6 | A | 242 | 0.7 | 5 17 77 | B 72%, O 28%; stretches B–O out of phase |

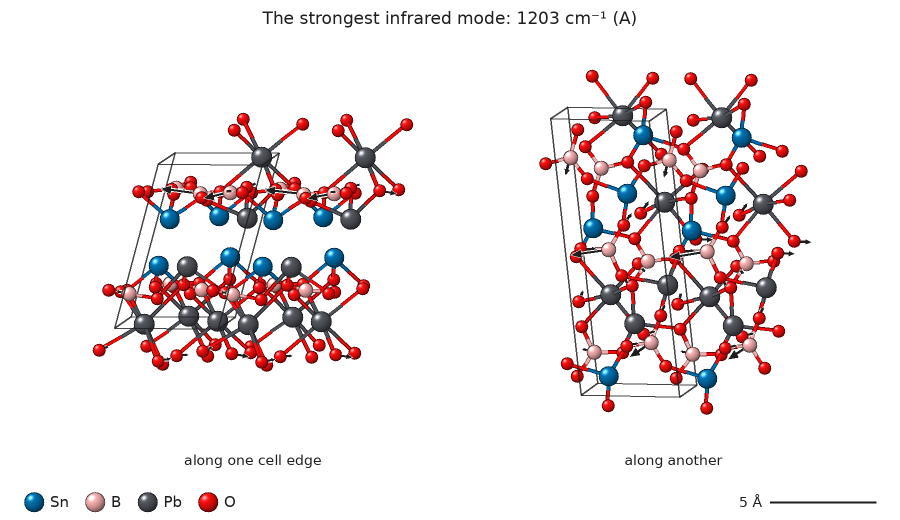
The strongest infrared mode of ordering F2-13 (P1), at 1203 cm⁻¹ (A). Its kinetic energy and motion: B 75%, O 25%; stretches B–O out of phase. The arrows give the atoms' displacements, much enlarged and seen along two edges of the cell. Those under 15% of the largest are left out.

#### The spectrum

A line's oscillator tensor is S(αβ) = 4π(e²/4πε₀) p(α) p(β)/V, with e²/4πε₀ = 14.400 eV Å and V = 517.58 Å³, times 521.47² to put it in cm⁻². With ε∞, from the permittivity's run, in the last row:

| cm⁻¹ | S xx | yy | zz | yz | xz | xy |
| --- | --- | --- | --- | --- | --- | --- |
| 14.8 | 585 | 0 | 23 | -3 | 117 | -16 |
| 36.2 | 178 | 112 | 0 | 4 | 5 | 141 |
| 39.1 | 16 | 16 | 39 | 25 | 25 | 16 |
| 45.4 | 352 | 0 | 1714 | 24 | -777 | -11 |
| 47.6 | 903 | 62 | 724 | -211 | -809 | 236 |
| 51.2 | 29 | 160 | 1089 | 417 | -179 | -69 |
| 53.0 | 45 | 38 | 720 | 164 | -181 | -41 |
| 56.3 | 761 | 12 | 0 | -1 | -6 | 97 |
| 60.3 | 59 | 85 | 57 | -70 | 58 | -71 |
| 62.7 | 0 | 46 | 0 | 1 | 0 | -2 |
| 65.4 | 737 | 3 | 72 | 14 | -230 | -45 |
| 67.7 | 131 | 0 | 71 | 6 | -96 | -8 |
| 69.6 | 1666 | 304 | 495 | 388 | 908 | 712 |
| 73.8 | 31 | 83 | 56 | 68 | 42 | 51 |
| 76.3 | 789 | 19 | 202 | -62 | -399 | 123 |
| 77.8 | 40 | 685 | 151 | 322 | 77 | 165 |
| 82.6 | 291 | 34 | 763 | 162 | -471 | -100 |
| 87.1 | 619 | 159 | 306 | 220 | -435 | -314 |
| 88.4 | 8546 | 2 | 681 | 33 | -2412 | -116 |
| 90.7 | 5283 | 342 | 144 | -222 | -872 | 1345 |
| 93.4 | 1067 | 308 | 209 | -254 | 472 | -573 |
| 95.4 | 4 | 404 | 31 | -113 | 11 | -40 |
| 97.6 | 455 | 2303 | 17629 | 6372 | 2833 | 1024 |
| 99.3 | 458 | 521 | 0 | -8 | 7 | -489 |
| 103.6 | 458 | 6540 | 252 | -1284 | 340 | -1730 |
| 107.7 | 168 | 6652 | 147 | 987 | 157 | 1058 |
| 111.5 | 1527 | 13614 | 4386 | -7727 | 2588 | -4560 |
| 114.4 | 691 | 2676 | 196 | -725 | -368 | 1360 |
| 118.8 | 423 | 4391 | 9 | 202 | 63 | 1362 |
| 124.0 | 214 | 565 | 11 | -77 | -48 | 348 |
| 133.4 | 277 | 1544 | 72 | -333 | -141 | 654 |
| 139.5 | 1923 | 2868 | 7 | 144 | 118 | 2348 |
| 146.5 | 3 | 944 | 762 | -848 | 46 | -52 |
| 148.8 | 13 | 2681 | 125 | 579 | 40 | 187 |
| 151.5 | 373 | 4571 | 325 | -1220 | 348 | -1305 |
| 153.2 | 68 | 29 | 216 | -80 | 121 | -45 |
| 160.0 | 13 | 2185 | 88 | -438 | -34 | 170 |
| 174.7 | 9 | 3 | 76 | 14 | 26 | 5 |
| 189.6 | 24 | 556 | 78 | -208 | -43 | 115 |
| 193.2 | 114 | 36 | 578 | 144 | -256 | -64 |
| 206.3 | 0 | 92 | 1099 | -318 | 15 | -4 |
| 213.3 | 173 | 590 | 1788 | 1027 | -556 | -319 |
| 258.5 | 47192 | 1305 | 1606 | 1447 | 8705 | 7846 |
| 275.3 | 1346 | 20862 | 33155 | 26300 | 6681 | 5300 |
| 282.8 | 41069 | 2516 | 20 | 227 | 915 | 10165 |
| 284.1 | 14595 | 18493 | 47594 | 29667 | -26356 | -16429 |
| 307.3 | 63979 | 5118 | 4924 | 5020 | -17749 | -18096 |
| 309.4 | 2902 | 92147 | 106352 | -98995 | 17567 | -16352 |
| 314.5 | 5166 | 7082 | 8856 | 7919 | 6764 | 6049 |
| 322.3 | 16373 | 23243 | 2481 | -7594 | -6374 | 19508 |
| 329.9 | 4362 | 1993 | 110 | -467 | 691 | -2948 |
| 337.0 | 2395 | 43548 | 23835 | 32217 | 7555 | 10212 |
| 344.9 | 36658 | 519 | 19 | -99 | 832 | -4361 |
| 352.7 | 585 | 1917 | 241 | -679 | 375 | -1059 |
| 361.5 | 8809 | 5444 | 30 | 407 | -518 | -6925 |
| 366.0 | 143 | 5480 | 775 | 2060 | -333 | -886 |
| 370.3 | 29 | 2231 | 1327 | 1720 | -197 | -256 |
| 375.3 | 408 | 115 | 3993 | 678 | 1276 | 216 |
| 390.1 | 6331 | 1121 | 836 | 968 | 2300 | 2665 |
| 413.1 | 1031 | 40 | 84 | 58 | -294 | -203 |
| 567.0 | 7374 | 1 | 1013 | -36 | 2733 | -97 |
| 569.7 | 461 | 7 | 6555 | 211 | -1739 | -56 |
| 578.2 | 5363 | 533 | 856 | 676 | -2142 | -1691 |
| 581.5 | 1129 | 237 | 9686 | 1515 | 3307 | 517 |
| 588.2 | 950 | 2 | 2442 | 61 | -1523 | -38 |
| 598.5 | 7106 | 506 | 3911 | 1406 | -5272 | -1896 |
| 612.7 | 6969 | 124 | 4565 | 751 | 5640 | 928 |
| 620.5 | 11 | 151 | 5922 | 945 | -252 | -40 |
| 624.1 | 67 | 153 | 2209 | -582 | -385 | 102 |
| 624.5 | 7808 | 274 | 203 | 236 | 1260 | 1463 |
| 628.0 | 756 | 1040 | 1136 | 1087 | -927 | -886 |
| 637.4 | 2819 | 314 | 32 | 100 | -298 | -941 |
| 720.0 | 1 | 44897 | 3527 | -12583 | 52 | -187 |
| 721.2 | 183 | 19806 | 195 | -1963 | 189 | -1903 |
| 722.7 | 0 | 18421 | 93 | 1312 | 1 | 16 |
| 726.7 | 9 | 157 | 763 | 346 | 82 | 37 |
| 727.4 | 2485 | 221 | 6 | -37 | -124 | 741 |
| 735.2 | 7 | 110 | 1623 | 423 | -104 | -27 |
| 933.7 | 0 | 1338 | 1313 | 1326 | -25 | -26 |
| 937.4 | 273 | 1990 | 130 | 509 | 188 | 737 |
| 943.1 | 439 | 1210 | 5677 | -2621 | -1578 | 729 |
| 945.8 | 910 | 1681 | 1160 | -1397 | 1028 | -1237 |
| 968.7 | 308 | 9812 | 1 | -93 | 17 | -1737 |
| 971.8 | 103 | 1241 | 61 | 274 | -79 | -358 |
| 1185.1 | 171815 | 13750 | 187769 | 50811 | 179615 | 48604 |
| 1203.5 | 447682 | 3611 | 128432 | 21534 | -239785 | -40205 |
| 1212.2 | 51023 | 4041 | 1610 | 2550 | 9062 | 14359 |
| 1215.7 | 19451 | 1324 | 135590 | 13401 | 51355 | 5076 |
| 1218.1 | 45260 | 6185 | 500335 | 55628 | 150483 | 16731 |
| 1228.0 | 25082 | 4444 | 11027 | 7000 | -16630 | -10557 |
| 1239.9 | 219844 | 10516 | 104581 | 33162 | -151629 | -48081 |
| 1251.8 | 22836 | 1828 | 72 | 364 | 1287 | 6461 |
| 1267.4 | 167 | 2769 | 3506 | 3116 | -764 | -679 |
| 1268.9 | 154497 | 426 | 17 | 85 | 1622 | 8109 |
| 1300.1 | 230 | 752 | 1323 | -998 | 551 | -416 |
| 1314.5 | 1231 | 4121 | 18249 | 8672 | -4740 | -2252 |
| ε∞ | 4.612 | 3.869 | 4.536 | 0.137 | 0.031 | -0.028 |

Each line is a damped oscillator, which adds S/(ω₀² − ω² − iγω) to ε∞. A harmonic calculation gives no γ, so for drawing and tabulating the curves it is set to 3 cm⁻¹ plus 2% of ω₀, which is a setting and not a result. The peaks' heights rest on that, and their areas don't. With the complex index N = √ε, the reflectivity at normal incidence is |(N − 1)/(N + 1)|² and the absorption coefficient is 4πω Im N, with ω in cm⁻¹. Where a line is strong enough for its longitudinal frequency to lie well above it compared with the damping, the real part of the permittivity along its polarisation is negative over much of the range between the two, so light of that polarisation is strongly reflected there (a reststrahlen band), with a peak reflectivity that depends on the assumed damping. The permittivity has off-diagonal entries, which mix the polarisations, so these curves from its diagonal are approximate.

| cm⁻¹ | ε xx (real, imaginary) | ε yy (real, imaginary) | ε zz (real, imaginary) | Reflectivity along x, y, z (%) | Mean absorption (cm⁻¹) |
| --- | --- | --- | --- | --- | --- |
| 15 | 11.69, 11.81 | 11.03, 0.05 | 13.00, 0.56 | 40.1 28.9 32.0 | 104 |
| 30 | 12.95, 0.44 | 11.53, 0.16 | 14.28, 0.34 | 31.9 29.7 33.8 | 16.3 |
| 45 | 15.93, 4.16 | 11.98, 0.40 | 18.31, 11.60 | 36.9 30.4 43.4 | 353 |
| 60 | 13.03, 2.18 | 12.60, 0.79 | 9.61, 1.39 | 32.5 31.5 26.6 | 160 |
| 75 | 13.84, 3.99 | 14.46, 1.68 | 13.19, 1.89 | 34.4 34.3 32.6 | 318 |
| 90 | 3.11, 27.19 | 18.48, 3.09 | 18.59, 5.90 | 56.8 39.2 40.3 | 1702 |
| 105 | 3.71, 2.53 | 17.86, 20.08 | -0.37, 5.37 | 15.1 49.3 33.7 | 1954 |
| 120 | 4.81, 1.51 | -5.78, 9.96 | 2.26, 1.29 | 15.3 57.4 7.2 | 1858 |
| 135 | 7.47, 1.29 | 3.62, 3.85 | 5.76, 0.50 | 22.0 19.6 17.1 | 707 |
| 150 | 7.11, 0.75 | 3.42, 7.95 | 6.61, 1.11 | 20.8 32.5 19.8 | 1239 |
| 165 | 7.98, 0.23 | 1.80, 1.26 | 7.44, 0.28 | 22.8 6.1 21.5 | 371 |
| 180 | 8.90, 0.22 | 4.55, 0.41 | 8.42, 0.27 | 24.8 13.2 23.8 | 135 |
| 195 | 9.72, 0.33 | 5.57, 0.42 | 9.09, 0.68 | 26.5 16.5 25.3 | 207 |
| 210 | 10.86, 0.42 | 6.83, 0.52 | 9.83, 1.28 | 28.6 20.0 26.9 | 321 |
| 225 | 12.40, 0.61 | 7.68, 0.37 | 10.32, 0.51 | 31.1 22.1 27.6 | 218 |
| 240 | 15.59, 1.47 | 9.18, 0.51 | 12.26, 0.68 | 35.6 25.4 30.9 | 369 |
| 255 | 23.83, 13.95 | 11.62, 1.32 | 15.58, 1.83 | 47.7 30.0 35.7 | 1922 |
| 270 | 10.52, 5.44 | 16.52, 5.04 | 23.21, 8.05 | 31.5 37.9 44.7 | 2545 |
| 285 | 1.27, 20.76 | 7.75, 10.94 | 4.84, 22.24 | 53.3 37.8 52.4 | 9310 |
| 300 | 12.26, 8.86 | 18.38, 8.49 | 16.06, 9.98 | 37.1 41.5 40.8 | 4218 |
| 315 | -4.25, 10.72 | -8.08, 19.07 | -15.83, 19.51 | 53.3 62.4 71.7 | 14684 |
| 330 | -0.80, 5.59 | -1.77, 9.12 | -3.01, 5.02 | 36.2 45.3 48.4 | 8642 |
| 345 | -0.82, 12.12 | -8.12, 5.19 | -4.92, 2.94 | 46.8 71.9 68.1 | 11319 |
| 360 | -1.68, 3.83 | -2.67, 3.36 | -0.85, 1.09 | 39.7 49.2 39.6 | 6985 |
| 375 | -0.30, 1.16 | -2.98, 1.45 | 0.22, 1.69 | 24.2 68.1 16.0 | 5502 |
| 390 | 0.91, 1.93 | -1.07, 0.74 | 0.97, 0.62 | 11.9 54.6 2.1 | 3541 |
| 405 | 1.45, 0.50 | -0.06, 0.31 | 1.84, 0.26 | 1.8 30.1 2.5 | 1249 |
| 420 | 2.12, 0.32 | 0.67, 0.20 | 2.46, 0.18 | 3.7 1.3 5.0 | 504 |
| 435 | 2.74, 0.18 | 1.20, 0.14 | 2.93, 0.14 | 6.2 0.3 6.9 | 288 |
| 450 | 3.19, 0.13 | 1.60, 0.11 | 3.30, 0.11 | 8.0 1.4 8.4 | 211 |
| 465 | 3.54, 0.11 | 1.92, 0.09 | 3.60, 0.10 | 9.4 2.6 9.6 | 171 |
| 480 | 3.83, 0.10 | 2.18, 0.08 | 3.87, 0.09 | 10.5 3.7 10.6 | 149 |
| 495 | 4.10, 0.09 | 2.41, 0.07 | 4.11, 0.09 | 11.5 4.7 11.5 | 138 |
| 510 | 4.34, 0.10 | 2.60, 0.06 | 4.34, 0.09 | 12.4 5.5 12.3 | 138 |
| 525 | 4.60, 0.12 | 2.77, 0.06 | 4.58, 0.11 | 13.3 6.2 13.2 | 154 |
| 540 | 4.90, 0.17 | 2.93, 0.06 | 4.87, 0.16 | 14.3 6.9 14.2 | 207 |
| 555 | 5.37, 0.42 | 3.08, 0.06 | 5.32, 0.37 | 15.8 7.5 15.7 | 434 |
| 570 | 5.02, 1.30 | 3.24, 0.09 | 5.34, 1.42 | 15.6 8.2 16.7 | 1475 |
| 585 | 4.63, 0.99 | 3.30, 0.13 | 4.28, 1.59 | 14.0 8.4 13.9 | 1571 |
| 600 | 4.65, 1.25 | 3.43, 0.14 | 4.30, 0.99 | 14.4 8.9 12.9 | 1408 |
| 615 | 4.43, 1.29 | 3.59, 0.15 | 4.39, 1.20 | 13.8 9.6 13.5 | 1615 |
| 630 | 3.86, 0.99 | 3.63, 0.24 | 3.71, 0.70 | 11.5 9.8 10.5 | 1302 |
| 645 | 3.98, 0.37 | 3.78, 0.15 | 4.10, 0.21 | 11.1 10.3 11.5 | 496 |
| 660 | 4.32, 0.15 | 4.04, 0.16 | 4.39, 0.12 | 12.3 11.3 12.5 | 291 |
| 675 | 4.55, 0.10 | 4.39, 0.25 | 4.58, 0.09 | 13.1 12.6 13.2 | 298 |
| 690 | 4.72, 0.08 | 4.97, 0.51 | 4.75, 0.09 | 13.7 14.6 13.8 | 448 |
| 705 | 4.87, 0.09 | 6.08, 1.57 | 4.93, 0.15 | 14.2 18.8 14.4 | 1090 |
| 720 | 5.00, 0.18 | 3.93, 6.50 | 4.93, 0.42 | 14.6 28.3 14.5 | 4496 |
| 735 | 4.89, 0.17 | 0.39, 1.87 | 4.77, 0.28 | 14.2 15.2 13.9 | 3002 |
| 750 | 5.01, 0.08 | 1.56, 0.56 | 4.85, 0.11 | 14.6 2.3 14.1 | 829 |
| 765 | 5.11, 0.06 | 2.16, 0.26 | 4.98, 0.07 | 15.0 3.8 14.5 | 378 |
| 780 | 5.20, 0.05 | 2.50, 0.15 | 5.08, 0.06 | 15.2 5.1 14.9 | 241 |
| 795 | 5.29, 0.05 | 2.72, 0.10 | 5.17, 0.06 | 15.5 6.0 15.2 | 183 |
| 810 | 5.37, 0.05 | 2.87, 0.08 | 5.26, 0.06 | 15.8 6.7 15.4 | 156 |
| 825 | 5.44, 0.05 | 3.00, 0.06 | 5.34, 0.06 | 16.0 7.2 15.7 | 142 |
| 840 | 5.52, 0.06 | 3.10, 0.05 | 5.42, 0.06 | 16.2 7.6 15.9 | 137 |
| 855 | 5.60, 0.06 | 3.18, 0.05 | 5.51, 0.06 | 16.5 7.9 16.2 | 139 |
| 870 | 5.69, 0.06 | 3.26, 0.04 | 5.60, 0.07 | 16.7 8.2 16.5 | 146 |
| 885 | 5.77, 0.07 | 3.34, 0.05 | 5.70, 0.08 | 17.0 8.6 16.8 | 162 |
| 900 | 5.87, 0.08 | 3.42, 0.06 | 5.81, 0.10 | 17.3 8.9 17.1 | 193 |
| 915 | 5.97, 0.09 | 3.52, 0.09 | 5.94, 0.14 | 17.6 9.3 17.5 | 272 |
| 930 | 6.08, 0.12 | 3.61, 0.23 | 6.08, 0.28 | 17.9 9.7 17.9 | 553 |
| 945 | 6.15, 0.17 | 3.49, 0.34 | 5.92, 0.45 | 18.1 9.3 17.5 | 863 |
| 960 | 6.24, 0.14 | 3.53, 0.40 | 5.94, 0.21 | 18.3 9.5 17.5 | 719 |
| 975 | 6.36, 0.14 | 3.14, 0.44 | 6.12, 0.16 | 18.7 8.0 18.0 | 747 |
| 990 | 6.51, 0.14 | 3.19, 0.14 | 6.29, 0.15 | 19.1 8.0 18.5 | 403 |
| 1005 | 6.68, 0.16 | 3.30, 0.07 | 6.47, 0.16 | 19.6 8.4 19.0 | 337 |
| 1020 | 6.87, 0.18 | 3.38, 0.05 | 6.66, 0.18 | 20.1 8.7 19.5 | 344 |
| 1035 | 7.09, 0.21 | 3.43, 0.03 | 6.88, 0.20 | 20.6 8.9 20.1 | 378 |
| 1050 | 7.34, 0.25 | 3.48, 0.03 | 7.13, 0.24 | 21.3 9.1 20.7 | 434 |
| 1065 | 7.64, 0.30 | 3.52, 0.03 | 7.42, 0.29 | 22.0 9.3 21.5 | 514 |
| 1080 | 8.01, 0.37 | 3.57, 0.03 | 7.78, 0.36 | 22.9 9.5 22.3 | 625 |
| 1095 | 8.46, 0.47 | 3.61, 0.03 | 8.23, 0.46 | 23.9 9.6 23.4 | 783 |
| 1110 | 9.05, 0.63 | 3.65, 0.04 | 8.80, 0.61 | 25.2 9.8 24.7 | 1016 |
| 1125 | 9.85, 0.89 | 3.71, 0.05 | 9.57, 0.86 | 26.8 10.0 26.3 | 1381 |
| 1140 | 10.97, 1.35 | 3.77, 0.07 | 10.65, 1.30 | 29.0 10.3 28.4 | 2011 |
| 1155 | 12.65, 2.34 | 3.87, 0.12 | 12.27, 2.24 | 32.0 10.6 31.4 | 3272 |
| 1170 | 15.10, 5.02 | 3.98, 0.27 | 14.58, 4.78 | 36.5 11.1 35.7 | 6480 |
| 1185 | 15.01, 11.46 | 3.86, 0.57 | 14.08, 10.42 | 41.4 10.9 39.9 | 14143 |
| 1200 | 10.12, 18.00 | 3.71, 0.52 | 12.88, 14.01 | 46.8 10.3 43.0 | 21030 |
| 1215 | 0.13, 14.47 | 3.60, 0.63 | 5.26, 22.59 | 48.2 10.0 52.5 | 29713 |
| 1230 | 0.40, 10.58 | 3.42, 0.59 | -6.73, 14.15 | 42.4 9.3 59.5 | 29695 |
| 1245 | -2.25, 9.72 | 3.23, 0.49 | -6.59, 7.31 | 47.3 8.4 61.9 | 28554 |
| 1260 | -2.04, 6.96 | 3.24, 0.29 | -4.38, 3.34 | 43.8 8.3 62.5 | 23537 |
| 1275 | -3.70, 5.47 | 3.27, 0.19 | -2.40, 1.87 | 51.9 8.3 56.2 | 21203 |
| 1290 | -2.78, 2.43 | 3.36, 0.13 | -1.00, 1.26 | 55.3 8.6 40.7 | 16082 |
| 1305 | -1.36, 1.33 | 3.40, 0.14 | -0.09, 1.12 | 47.2 8.8 19.3 | 11448 |
| 1320 | -0.39, 0.86 | 3.36, 0.14 | 0.21, 0.97 | 29.6 8.7 12.5 | 8184 |
| 1335 | 0.32, 0.60 | 3.39, 0.06 | 0.66, 0.58 | 8.6 8.8 3.5 | 4320 |
| 1350 | 0.85, 0.44 | 3.43, 0.04 | 1.12, 0.40 | 1.5 8.9 0.9 | 2426 |
| 1365 | 1.26, 0.34 | 3.46, 0.03 | 1.48, 0.30 | 0.9 9.0 1.3 | 1618 |
| 1380 | 1.59, 0.28 | 3.49, 0.02 | 1.77, 0.24 | 1.6 9.1 2.2 | 1187 |
| 1395 | 1.87, 0.23 | 3.51, 0.02 | 2.01, 0.20 | 2.5 9.2 3.1 | 922 |
| 1410 | 2.09, 0.19 | 3.53, 0.01 | 2.21, 0.17 | 3.4 9.3 3.9 | 744 |
| 1425 | 2.28, 0.16 | 3.54, 0.01 | 2.38, 0.14 | 4.2 9.4 4.6 | 617 |
| 1440 | 2.45, 0.14 | 3.56, 0.01 | 2.53, 0.13 | 4.9 9.4 5.2 | 522 |
| 1455 | 2.59, 0.12 | 3.57, 0.01 | 2.66, 0.11 | 5.5 9.5 5.8 | 449 |
| 1470 | 2.72, 0.11 | 3.58, 0.01 | 2.78, 0.10 | 6.0 9.5 6.3 | 391 |
| 1485 | 2.83, 0.10 | 3.59, 0.01 | 2.88, 0.09 | 6.5 9.6 6.7 | 344 |
| 1500 | 2.93, 0.08 | 3.60, 0.01 | 2.97, 0.08 | 6.9 9.6 7.1 | 306 |
| 1515 | 3.02, 0.08 | 3.61, 0.01 | 3.05, 0.07 | 7.3 9.6 7.4 | 275 |
| 1530 | 3.10, 0.07 | 3.62, 0.01 | 3.12, 0.06 | 7.6 9.7 7.7 | 248 |
| 1545 | 3.17, 0.06 | 3.62, 0.00 | 3.19, 0.06 | 7.9 9.7 8.0 | 225 |

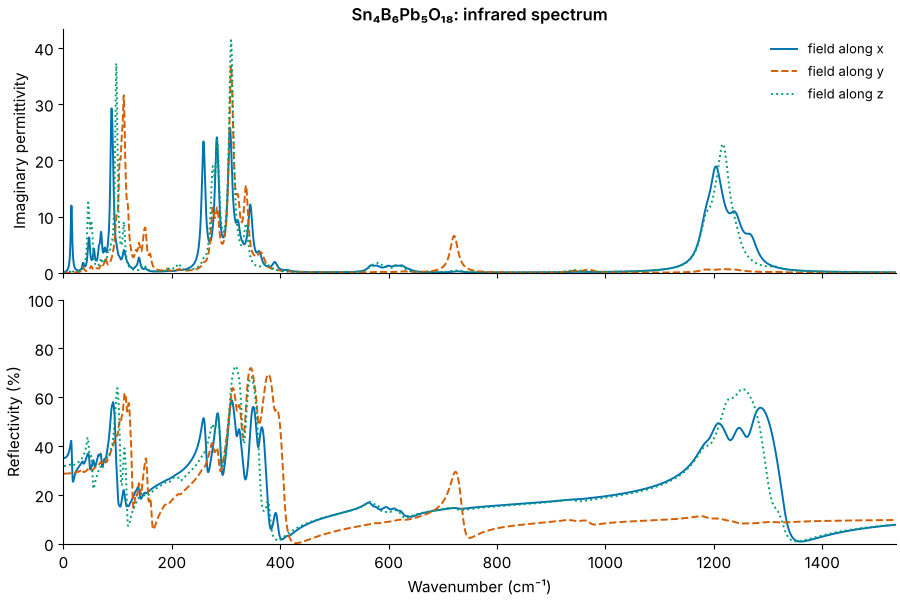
The imaginary permittivity (top) and the reflectivity at normal incidence (bottom) of ordering F2-13 (P1), for light polarised along each Cartesian axis. Each line has an assumed width of 3 cm⁻¹ plus 2% of its frequency.

Without damping, the widest bands of negative permittivity are 1269–1314 cm⁻¹ along x; 371–389 cm⁻¹ along y; 1268–1298 cm⁻¹ along z.

#### Error bars

The whole strength is 34374 ± 98 km/mol per formula unit. Worked out again, it changes by 97.9 with the Born charges raised by the program's estimate of their error. With the field's response in HSE06 instead it is 34551 km/mol per formula unit, which the error bar leaves out.

The error bars are numerical, and rounded up. They leave out the functional's own error, which is usually the larger, and all effects of temperature.

### The polymorph's average

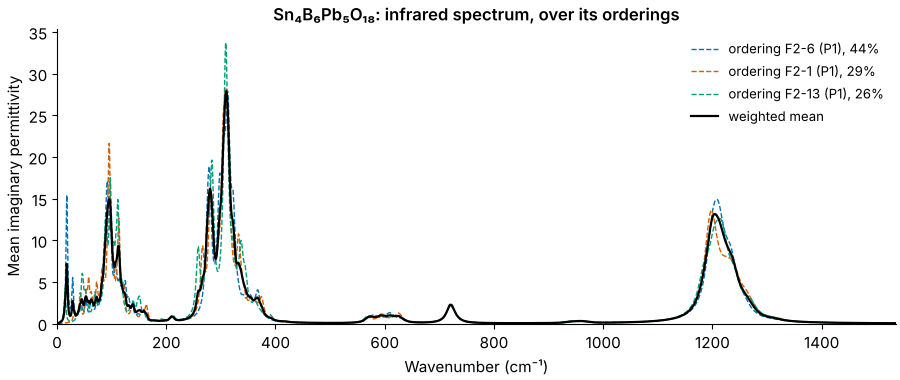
The infrared spectrum of each ordering that was calculated, with the share of the polymorph that it stands for at 300 K, and their mean, weighted by those shares alone. Real disorder would also widen the lines.

### Limits

Widths are assumed. Overtones, combinations, free carriers and the shifts that a powder's grains cause are left out.

## Raman spectrum: polymorph F2 of Sn4B6Pb5O18

Polymorph F2 of Sn4B6Pb5O18 has several orderings, and each that is calculated stands for those nearest to it. At 300 K, ordering F2-6 (P1) stands for 44%, ordering F2-1 (P1) stands for 29% and ordering F2-13 (P1) stands for 26% of the polymorph.

### Ordering F2-6 (P1)

#### The Raman tensors

A vibration scatters light if it changes the polarisability. The modes are from r²SCAN+rVV10. Third-order perturbation theory in r²SCAN, in our DFT code, gives how a shift of each atom changes the cell's polarisability. It also gives an estimate of its own error.

It returned these slopes of the polarisability in Å², for a shift of each atom along each axis, and 0.316 Å² as its estimate of any one's error. They were then made to sum to zero over the atoms, and averaged over the symmetry.

| Atom | Shift | xx | yy | zz | yz | xz | xy |
| --- | --- | --- | --- | --- | --- | --- | --- |
| B1 | x | 0.3367 | 2.7157 | -1.8759 | 5.5767 | -3.3629 | 3.6154 |
| B1 | y | -1.8385 | -0.1194 | -0.7535 | -1.2483 | 0.4520 | -1.9551 |
| B1 | z | 0.6733 | 1.7713 | -0.0458 | 3.9700 | 0.4077 | -6.0582 |
| B2 | x | -2.1163 | -2.1476 | 4.1257 | -7.8356 | 0.3678 | -0.9184 |
| B2 | y | 1.7792 | -1.1272 | 1.1303 | -1.3318 | -0.1656 | 0.6210 |
| B2 | z | 2.7841 | -0.9417 | -3.4333 | -2.4901 | -1.7056 | 9.5326 |
| B3 | x | 0.6516 | 3.3265 | -1.3773 | 8.1962 | -1.8504 | 2.0408 |
| B3 | y | -1.2611 | 1.3452 | -0.8015 | 0.8933 | -0.2528 | -1.7690 |
| B3 | z | -0.3114 | 0.2667 | 1.4229 | 1.5502 | -0.2581 | -6.5046 |
| B4 | x | -0.3193 | -3.7465 | 3.5094 | -9.8526 | 1.0392 | -0.5591 |
| B4 | y | 1.5990 | -0.9364 | 1.3294 | -0.7418 | -0.1947 | 1.2638 |
| B4 | z | 2.1278 | -0.4486 | -2.3063 | -1.3521 | -1.5531 | 8.3507 |
| B5 | x | 0.3385 | 2.0698 | -3.6952 | 6.1769 | -1.9151 | 3.1556 |
| B5 | y | -1.4716 | 1.1376 | -0.9779 | 0.0562 | 0.1408 | -1.0190 |
| B5 | z | -1.6186 | 1.2490 | 0.8490 | 4.1685 | 1.6799 | -8.2140 |
| B6 | x | -0.4003 | -2.2729 | 2.9334 | -5.6728 | 2.3063 | -3.2140 |
| B6 | y | 1.0971 | 0.1292 | 1.3018 | 0.7593 | -0.5283 | 0.9627 |
| B6 | z | 0.5187 | 0.1732 | 2.4914 | -3.3096 | -0.1547 | 7.2914 |
| O1 | x | -1.2064 | -2.9777 | 0.1539 | -2.5320 | 1.5321 | 2.3975 |
| O1 | y | 2.7546 | 2.9406 | 0.7045 | 1.2199 | -1.4305 | -0.9814 |
| O1 | z | -0.6385 | -1.4361 | 2.0156 | -0.8189 | 0.3237 | 1.8731 |
| O2 | x | 1.0266 | 2.9474 | 0.2349 | 3.1539 | -0.2706 | -3.0657 |
| O2 | y | -2.2175 | -2.5361 | -0.4324 | -1.2560 | 0.3016 | 0.6668 |
| O2 | z | 2.3021 | 2.2095 | 0.9069 | 1.2793 | -0.7416 | -3.6745 |
| O3 | x | 1.4776 | -0.3125 | 0.4428 | -1.9271 | -1.3192 | 0.6355 |
| O3 | y | 2.2328 | 2.3496 | 0.7936 | -0.4194 | 0.0544 | 3.1563 |
| O3 | z | 0.2157 | 1.3723 | -1.5892 | 1.0515 | 0.8334 | 3.3222 |
| O4 | x | -1.3675 | 0.2507 | 3.1541 | -3.2821 | 0.4431 | -0.4804 |
| O4 | y | 0.3087 | 0.9912 | 2.5301 | -1.6868 | -0.4506 | -0.1108 |
| O4 | z | 0.0417 | -0.1159 | -2.3261 | 2.1918 | -0.1220 | 0.8940 |
| O5 | x | -0.3800 | -0.3519 | -3.5856 | 3.2619 | -0.1348 | -0.5410 |
| O5 | y | -1.7168 | -1.6610 | -2.7308 | 0.8315 | -0.5798 | 1.4272 |
| O5 | z | 1.9651 | 0.6962 | 0.9623 | -1.9115 | 1.0862 | -1.7147 |
| O6 | x | 0.6559 | 0.7475 | 1.0792 | 0.5078 | 0.4087 | 0.5484 |
| O6 | y | -2.3205 | -2.7311 | -1.3295 | 0.3669 | -1.0281 | -2.7132 |
| O6 | z | -2.3282 | -2.5228 | -0.7032 | -0.8869 | -0.1030 | -4.0209 |
| O7 | x | -1.2945 | -3.2052 | -1.6268 | -3.1738 | 0.8464 | 2.5585 |
| O7 | y | 1.0308 | 3.0446 | 1.6015 | 2.3538 | -0.2210 | -0.8022 |
| O7 | z | -1.7894 | -0.7062 | -0.0825 | 0.5684 | 0.7260 | 2.3386 |
| O8 | x | 1.6366 | 3.2259 | 1.6740 | 3.6239 | -1.2870 | -2.8408 |
| O8 | y | -4.0786 | -3.8369 | -4.2859 | -1.6037 | -0.3113 | -0.0154 |
| O8 | z | 0.3685 | 0.9132 | -2.8140 | -0.0110 | -0.5025 | -3.0481 |
| O9 | x | -0.2796 | 0.1483 | 2.7575 | -3.9774 | 0.3085 | -0.1063 |
| O9 | y | 0.5962 | 2.3651 | 3.4322 | -0.8642 | -0.6409 | -1.1647 |
| O9 | z | -0.0480 | -1.3062 | -2.5605 | 1.5874 | -0.8968 | 1.4194 |
| O10 | x | 0.5493 | 0.3703 | 0.8306 | -0.5049 | -0.0079 | -0.0682 |
| O10 | y | 2.6909 | 3.5456 | 1.6201 | 0.6512 | 0.9296 | 3.0422 |
| O10 | z | 2.1881 | 2.4307 | -0.8851 | 0.7970 | -0.4384 | 4.4890 |
| O11 | x | 4.3200 | 0.2078 | -3.2224 | 4.0658 | -0.4687 | 1.2112 |
| O11 | y | -3.1708 | -3.0287 | -5.0590 | 0.4578 | 0.5470 | 1.3570 |
| O11 | z | 1.6735 | 1.1341 | 3.7387 | -1.0579 | 1.5212 | -2.0728 |
| O12 | x | -3.9873 | -1.2726 | -4.1110 | 1.9066 | 1.5374 | -0.3093 |
| O12 | y | -4.1647 | -2.8564 | -3.5407 | 0.2206 | -0.3087 | -1.8543 |
| O12 | z | -2.1372 | -2.0369 | 3.4858 | -1.6721 | -0.4705 | -4.8588 |
| O13 | x | -0.3392 | -2.8305 | 0.4403 | -2.2617 | 0.7697 | 2.6939 |
| O13 | y | 3.6892 | 2.8039 | 0.4154 | 0.1978 | -0.9372 | -0.5337 |
| O13 | z | -0.7818 | -2.0593 | 0.8174 | -1.8626 | -0.1658 | 3.1817 |
| O14 | x | 0.3293 | 2.3692 | -0.0577 | 2.6064 | -1.4696 | -2.2046 |
| O14 | y | -4.5346 | -4.3841 | -4.0296 | -1.9670 | 0.5151 | -0.4012 |
| O14 | z | -0.2036 | 0.5193 | -4.2970 | 0.8474 | -1.0904 | -2.9415 |
| O15 | x | 1.8059 | -0.1183 | 3.4146 | -3.0784 | 0.1009 | 0.3360 |
| O15 | y | 1.4854 | 1.0486 | 2.4674 | -0.7737 | 0.4844 | -0.1918 |
| O15 | z | -3.4057 | -1.4829 | -2.9063 | 2.0804 | -1.5724 | 1.4777 |
| O16 | x | -1.0464 | -0.4595 | -1.1584 | -0.5206 | -0.9641 | -0.3915 |
| O16 | y | 2.2781 | 3.0250 | 1.6384 | -0.8410 | 0.2232 | 3.6188 |
| O16 | z | 1.4887 | 1.3491 | -0.9225 | 0.7177 | -0.2521 | 2.9168 |
| O17 | x | 4.4247 | 0.9363 | -3.7478 | 4.1754 | -0.3083 | 0.7904 |
| O17 | y | -2.6669 | -2.7687 | -3.9693 | 0.7945 | 0.0472 | 0.4949 |
| O17 | z | 1.6400 | 1.1029 | 4.5318 | -1.2345 | 2.1082 | -1.6926 |
| O18 | x | -4.0040 | -0.3919 | -3.5596 | 2.0629 | 2.4096 | -0.4175 |
| O18 | y | -3.7245 | -2.8680 | -4.1063 | 0.2799 | -0.0053 | -1.8581 |
| O18 | z | -1.4467 | -0.7832 | 2.9340 | -0.6407 | -0.7331 | -4.1482 |
| Sn1 | x | 2.4526 | -0.1844 | -1.0787 | -0.9166 | -13.9065 | 7.6620 |
| Sn1 | y | 16.5411 | 10.2063 | 16.1761 | 2.6770 | -0.0058 | -0.6909 |
| Sn1 | z | -16.6970 | 2.0711 | 7.2709 | 10.3364 | -1.6966 | -0.9664 |
| Sn2 | x | -0.2814 | -0.6318 | 0.8729 | -1.2532 | 8.1850 | -6.4614 |
| Sn2 | y | -8.8605 | -10.0674 | -13.0701 | -1.6187 | 1.2822 | -0.3742 |
| Sn2 | z | 6.9459 | -1.8670 | -0.6513 | -8.5025 | 0.2683 | 1.4196 |
| Sn3 | x | -0.8307 | -0.2459 | 2.5645 | 0.3411 | 10.3230 | -6.3125 |
| Sn3 | y | -8.8319 | -11.7498 | -17.2354 | -4.1975 | 1.1403 | 0.3111 |
| Sn3 | z | 9.2863 | -1.8277 | -4.5845 | -11.0904 | 0.8020 | 1.2877 |
| Sn4 | x | -2.1850 | 0.3681 | -0.2738 | 0.3080 | 13.4960 | -7.9181 |
| Sn4 | y | -16.7352 | -9.8939 | -13.9856 | -1.4484 | 0.6646 | 0.0236 |
| Sn4 | z | 16.6277 | -1.4741 | -4.4040 | -9.6340 | 1.8011 | 1.4653 |
| Pb1 | x | 1.4509 | 0.5176 | 0.2633 | 0.1857 | -0.7738 | -0.7380 |
| Pb1 | y | -0.1014 | -1.7865 | 0.7901 | -1.3534 | 0.5530 | 0.3940 |
| Pb1 | z | -1.0442 | -0.8598 | -0.5803 | -0.7745 | -0.0131 | -0.7222 |
| Pb2 | x | 1.4615 | 0.6563 | -0.5819 | -0.0638 | -7.9837 | 5.3385 |
| Pb2 | y | 14.7609 | 13.8548 | 20.5633 | 2.4780 | -0.5824 | 0.0886 |
| Pb2 | z | -9.3812 | 0.9187 | 0.7714 | 10.1754 | 0.6284 | -0.2126 |
| Pb3 | x | -0.7468 | -0.1356 | 0.2012 | 0.0529 | 0.5795 | -0.6621 |
| Pb3 | y | -0.2358 | -0.8292 | -0.2603 | 1.4440 | 0.2946 | -0.9126 |
| Pb3 | z | -0.0666 | 0.2993 | 1.1490 | -0.9537 | 0.3354 | 0.2258 |
| Pb4 | x | -0.4463 | 0.4337 | 0.9932 | 0.2624 | -8.9858 | 5.5685 |
| Pb4 | y | 15.6900 | 14.7605 | 19.9896 | 3.0523 | -0.4938 | 0.6467 |
| Pb4 | z | -9.6563 | 0.3861 | -1.0649 | 7.8702 | -0.2634 | -0.2465 |
| Pb5 | x | -1.6866 | -0.0064 | 0.3067 | 0.3881 | 0.3553 | -1.3433 |
| Pb5 | y | -0.6033 | -0.3671 | 0.0843 | 2.6177 | 0.5068 | -0.7272 |
| Pb5 | z | 0.7070 | 1.0058 | 2.8097 | -0.9886 | 0.2118 | -0.3891 |

Summing over the atoms with a mode's eigenvector, over the roots of the masses, gives its Raman tensor, in Å²/√amu. A degenerate mode has one for each partner.

| cm⁻¹ | Symmetry | xx | yy | zz | yz | xz | xy |
| --- | --- | --- | --- | --- | --- | --- | --- |
| 18.0 | A | -0.134 | -0.104 | -0.096 | 0.017 | -0.087 | -0.094 |
| 28.8 | A | 0.087 | -0.060 | -0.079 | -0.131 | -0.200 | 0.106 |
| 35.2 | A | -0.183 | 0.001 | 0.077 | 0.050 | -0.039 | 0.054 |
| 37.2 | A | -0.011 | 0.024 | -0.025 | 0.034 | 0.055 | -0.024 |
| 40.7 | A | 0.112 | 0.110 | 0.108 | 0.032 | 0.050 | 0.019 |
| 44.9 | A | -0.005 | -0.056 | -0.209 | 0.223 | -0.166 | 0.104 |
| 51.6 | A | 0.222 | -0.073 | -0.070 | -0.282 | 0.149 | 0.062 |
| 53.8 | A | -0.003 | -0.004 | -0.071 | -0.197 | 0.471 | -0.171 |
| 55.4 | A | 0.046 | 0.024 | 0.126 | 0.106 | -0.187 | 0.074 |
| 61.6 | A | -0.339 | 0.040 | 0.125 | 0.231 | -0.536 | 0.183 |
| 63.4 | A | -0.625 | 0.141 | 0.386 | 0.328 | -0.322 | 0.046 |
| 64.3 | A | 0.056 | -0.155 | -0.505 | -0.288 | -0.035 | 0.217 |
| 66.3 | A | 1.027 | -0.235 | -0.864 | -0.645 | -0.827 | 0.412 |
| 71.2 | A | 0.670 | -0.276 | -0.294 | -0.406 | 0.830 | -0.041 |
| 73.0 | A | -0.562 | -0.165 | -0.023 | -0.082 | 0.411 | -0.184 |
| 78.5 | A | -0.031 | 0.173 | 0.420 | 0.226 | -0.035 | -0.090 |
| 80.0 | A | -0.279 | 0.077 | 0.297 | 0.237 | 0.004 | -0.110 |
| 82.5 | A | -0.320 | -0.016 | 0.154 | 0.082 | -0.060 | -0.008 |
| 85.7 | A | 0.950 | 0.366 | 0.656 | 0.087 | 0.089 | 0.052 |
| 88.1 | A | 1.155 | 0.320 | 0.801 | 0.126 | -0.622 | 0.020 |
| 90.6 | A | -0.698 | -0.259 | -0.402 | -0.111 | -0.114 | -0.043 |
| 92.5 | A | -0.298 | -0.146 | -0.585 | -0.138 | 0.384 | -0.178 |
| 94.2 | A | -1.197 | -0.461 | -1.181 | 0.089 | -0.151 | 0.042 |
| 98.5 | A | -0.054 | 0.185 | 0.596 | 0.245 | 0.097 | -0.061 |
| 103.4 | A | -0.064 | 0.141 | -0.213 | 0.240 | 0.247 | -0.050 |
| 106.9 | A | -0.228 | -0.222 | -0.309 | 0.042 | -0.198 | -0.008 |
| 110.0 | A | -0.165 | 0.000 | -0.082 | 0.226 | 0.285 | -0.045 |
| 114.2 | A | 0.223 | 0.255 | 0.398 | 0.122 | 0.024 | -0.019 |
| 118.6 | A | -0.063 | -0.248 | -0.695 | -0.063 | 0.253 | -0.091 |
| 125.0 | A | 0.561 | 0.194 | 0.330 | 0.073 | 0.342 | -0.011 |
| 131.2 | A | -0.386 | -0.110 | 0.276 | 0.394 | 0.421 | 0.004 |
| 136.4 | A | 0.198 | -0.081 | -0.197 | -0.028 | 0.953 | -0.259 |
| 138.7 | A | -0.391 | 0.145 | 0.913 | 0.483 | -0.279 | 0.167 |
| 147.3 | A | 0.159 | 0.330 | 0.252 | 0.095 | 0.214 | -0.115 |
| 151.2 | A | 0.944 | -0.155 | -0.289 | -0.515 | -0.610 | 0.225 |
| 155.1 | A | -0.406 | 0.125 | 0.089 | 0.266 | -0.090 | 0.157 |
| 159.0 | A | -0.194 | -0.462 | -0.462 | -0.059 | -0.143 | -0.022 |
| 177.3 | A | 0.602 | 0.479 | 0.895 | 0.096 | -0.061 | -0.037 |
| 182.3 | A | 0.316 | 0.074 | 0.069 | -0.093 | 0.153 | 0.043 |
| 196.1 | A | 0.331 | 0.109 | 0.352 | -0.025 | 0.128 | -0.119 |
| 208.8 | A | -0.213 | -0.097 | 0.066 | 0.250 | -0.013 | -0.204 |
| 211.4 | A | -0.139 | -0.448 | -0.301 | -0.089 | 0.145 | -0.132 |
| 273.9 | A | 0.605 | 0.179 | 0.187 | 0.098 | 0.115 | -0.352 |
| 276.0 | A | -0.507 | -0.366 | -0.125 | -0.070 | -0.102 | -0.256 |
| 279.5 | A | -0.066 | -0.179 | 0.095 | -0.430 | 0.104 | 0.212 |
| 297.6 | A | 0.078 | -0.029 | -0.266 | -0.142 | -0.115 | -0.078 |
| 305.3 | A | -0.422 | 0.134 | 0.398 | 0.656 | -0.052 | 0.033 |
| 312.2 | A | -0.151 | 0.233 | 0.032 | 0.130 | 0.134 | 0.053 |
| 314.1 | A | 0.380 | 0.554 | 0.627 | 0.796 | -0.255 | 0.648 |
| 322.6 | A | -0.418 | 0.142 | -0.620 | 0.228 | -0.215 | 0.177 |
| 331.7 | A | -0.617 | -0.320 | -0.028 | -0.147 | -0.389 | 0.712 |
| 341.5 | A | 0.015 | -0.552 | 0.151 | -0.922 | -0.011 | -0.648 |
| 350.0 | A | -0.815 | -0.191 | -0.929 | 0.687 | 0.286 | -0.583 |
| 354.0 | A | 0.651 | -0.086 | 0.229 | -1.017 | -0.082 | 0.403 |
| 359.5 | A | 0.549 | 0.237 | 0.410 | -0.242 | 0.235 | -1.183 |
| 365.9 | A | -0.450 | -0.203 | -0.159 | -0.228 | -0.220 | 0.382 |
| 368.1 | A | 0.060 | 0.197 | -0.532 | 0.668 | 0.129 | -0.841 |
| 381.5 | A | -0.323 | -0.507 | -0.575 | -0.250 | 0.021 | -0.205 |
| 386.3 | A | -0.342 | 0.006 | 0.531 | -0.138 | -0.114 | -0.242 |
| 416.7 | A | 2.887 | 3.597 | 2.948 | 0.024 | -0.099 | -0.021 |
| 570.9 | A | 0.612 | 0.158 | 0.470 | -0.138 | 0.345 | -0.189 |
| 575.3 | A | 0.160 | -0.195 | -0.657 | -0.328 | -0.082 | 0.613 |
| 580.2 | A | -0.511 | -0.138 | -1.023 | 0.034 | -0.301 | 0.411 |
| 590.4 | A | -0.451 | 0.184 | 0.057 | 0.637 | -0.492 | 0.027 |
| 596.8 | A | -0.284 | -0.429 | 0.007 | -0.626 | 0.481 | -0.208 |
| 607.6 | A | -0.274 | -0.041 | 0.160 | -0.070 | 0.688 | 0.107 |
| 611.1 | A | -0.900 | 0.185 | -0.063 | 0.922 | -0.043 | -0.544 |
| 615.9 | A | -0.563 | 0.039 | 0.866 | 0.118 | 0.703 | -0.861 |
| 618.9 | A | 0.424 | -0.221 | 0.058 | -0.761 | 0.601 | -0.214 |
| 625.9 | A | 1.110 | 0.461 | 0.081 | 0.326 | -0.689 | 0.772 |
| 629.2 | A | -0.771 | 0.495 | 0.470 | 1.261 | -0.523 | -0.651 |
| 636.2 | A | 0.717 | 0.108 | -0.304 | -0.124 | -0.761 | 0.689 |
| 719.3 | A | 0.003 | 0.128 | 0.034 | 0.194 | 0.082 | -0.067 |
| 719.9 | A | -0.293 | -0.171 | 0.015 | -0.014 | 0.044 | -0.342 |
| 723.8 | A | -0.013 | 0.086 | -0.014 | 0.042 | -0.011 | 0.076 |
| 726.6 | A | -0.811 | -0.471 | -1.162 | 0.010 | -0.008 | -0.056 |
| 728.6 | A | 0.516 | 0.112 | 0.333 | 0.049 | 0.033 | -0.227 |
| 735.5 | A | 2.369 | 1.424 | 2.196 | 0.323 | -0.032 | -0.027 |
| 935.5 | A | 0.776 | -0.135 | 0.480 | 0.284 | -0.161 | 0.169 |
| 940.2 | A | -0.449 | 0.381 | -0.094 | 0.012 | 0.136 | -0.399 |
| 953.3 | A | -0.133 | 0.129 | 0.069 | -0.354 | 0.212 | 0.000 |
| 957.2 | A | 0.033 | 0.351 | -0.112 | 0.021 | -0.214 | 0.265 |
| 961.6 | A | -0.269 | -0.360 | 0.140 | -0.180 | 0.211 | -0.371 |
| 964.0 | A | -0.020 | -0.497 | 0.206 | -0.091 | 0.028 | 0.079 |
| 1200.1 | A | 0.049 | -0.427 | -0.106 | -0.795 | -0.149 | 2.283 |
| 1210.7 | A | 0.336 | -0.092 | -0.735 | 0.310 | 0.109 | -0.432 |
| 1213.0 | A | -0.941 | -1.480 | 2.374 | -4.180 | 0.317 | -1.738 |
| 1218.5 | A | 0.095 | 0.378 | -0.069 | 1.295 | 0.064 | -1.745 |
| 1223.9 | A | -0.225 | 0.293 | -0.719 | 1.630 | 0.227 | -2.904 |
| 1233.1 | A | 0.894 | 0.277 | -1.227 | 0.671 | -0.623 | 4.509 |
| 1236.8 | A | 0.069 | 1.174 | -1.478 | 3.182 | -0.687 | -0.349 |
| 1244.0 | A | 0.242 | -0.869 | 0.645 | -2.354 | 0.446 | 2.026 |
| 1257.3 | A | -0.353 | -1.078 | -0.071 | -1.641 | 0.671 | -0.334 |
| 1262.0 | A | 0.069 | 0.047 | -0.352 | 0.483 | -0.173 | -0.500 |
| 1307.0 | A | -0.539 | 0.271 | 1.719 | -0.055 | 0.617 | -1.522 |
| 1309.8 | A | -0.115 | 0.061 | -0.792 | 0.177 | 0.198 | 0.553 |

#### The lines of a powder

A powder sees only a tensor's mean a and its anisotropy γ, summed in squares over any partners. The activity, here for each primitive cell, is 45a² + 7γ², and the depolarisation ratio is 3γ²/(45a² + 4γ²), which is 0.75 unless the mode keeps the whole symmetry. For the strongest line, at 66 cm⁻¹ (A), a² = 0.0006 and γ² = 6.5916 Å⁴/amu, so 45a² + 7γ² = 46.17. A line's area is the activity times (ν₀ − ν)⁴ (n + 1)/ν, where ν₀ is the laser's 18,797 cm⁻¹ and n is the mode's occupation, here 2.671 at 300 K. These modes include polar ones. Light that is sent straight back makes a wave along its own path, whose field mixes those modes and moves some of their scattering to other frequencies. So the waves were found for 300 directions, and each one's scattering was shared among the modes that it is made of, with a weight of 1/(1 + (Δ/15 cm⁻¹)⁴) for its distance Δ from each. That usually lowers a polar line's activity, and mixing can raise it. The depolarisation ratios are those of the plain tensors. For this line the activity that is seen becomes 45.41. As the share of the light that is sent straight back, this line's is 345 × 10⁻⁹ per cm and steradian.

| cm⁻¹ | Symmetry | a² | γ² | Activity (Å⁴/amu) | Activity seen | Depolarisation | Area (strongest = 100) | Kinetic energy and motion |
| --- | --- | --- | --- | --- | --- | --- | --- | --- |
| 18.0 | A | 0.0124 | 0.0513 | 0.915 | 1.06 | 0.20 | 28.7 | O 52%, Pb 36% |
| 28.8 | A | 0.0003 | 0.229 | 1.62 | 1.52 | 0.74 | 16.5 | O 40%, Pb 34%, Sn 24% |
| 35.2 | A | 0.0012 | 0.0745 | 0.577 | 0.577 | 0.63 | 4.2 | Pb 63%, Sn 18%, O 17% |
| 37.2 | A | 0 | 0.0163 | 0.115 | 0.125 | 0.74 | 0.8 | Pb 66%, Sn 17% |
| 40.7 | A | 0.0122 | 0.0118 | 0.630 | 0.619 | 0.06 | 3.4 | Pb 47%, Sn 27%, O 24% |
| 44.9 | A | 0.0081 | 0.299 | 2.46 | 2.41 | 0.57 | 11.1 | Pb 41%, O 34%, Sn 23% |
| 51.6 | A | 0.0007 | 0.403 | 2.85 | 3.29 | 0.74 | 11.6 | Pb 51%, O 33% |
| 53.8 | A | 0.0007 | 0.873 | 6.14 | 6.11 | 0.74 | 19.9 | Pb 49%, O 28%, Sn 21% |
| 55.4 | A | 0.0043 | 0.164 | 1.34 | 1.31 | 0.58 | 4.0 | Pb 60%, Sn 20%, O 17% |
| 61.6 | A | 0.0033 | 1.31 | 9.30 | 9.93 | 0.73 | 25.1 | Pb 34%, O 32%, Sn 31% |
| 63.4 | A | 0.0011 | 1.47 | 10.4 | 11.1 | 0.74 | 26.7 | Pb 51%, Sn 24%, O 22% |
| 64.3 | A | 0.0406 | 0.634 | 6.26 | 4.99 | 0.44 | 11.6 | Sn 38%, O 30%, Pb 29% |
| 66.3 | A | 0.0006 | 6.59 | 46.2 | 45.4 | 0.75 | 100.0 | Sn 45%, Pb 32%, O 20% |
| 71.2 | A | 0.0011 | 3.48 | 24.4 | 25.1 | 0.75 | 48.4 | Sn 42%, Pb 34%, O 22% |
| 73.0 | A | 0.0625 | 0.863 | 8.85 | 8.61 | 0.41 | 15.8 | Sn 36%, Pb 33%, O 27% |
| 78.5 | A | 0.0351 | 0.334 | 3.92 | 3.82 | 0.34 | 6.2 | Pb 50%, O 24%, Sn 23% |
| 80.0 | A | 0.0010 | 0.458 | 3.25 | 3.02 | 0.73 | 4.7 | Sn 40%, Pb 40%, O 18% |
| 82.5 | A | 0.0037 | 0.204 | 1.60 | 1.88 | 0.62 | 2.8 | Pb 45%, Sn 36%, O 18% |
| 85.7 | A | 0.432 | 0.310 | 21.6 | 20.8 | 0.04 | 28.6 | Pb 55%, O 23%, Sn 21% |
| 88.1 | A | 0.575 | 1.74 | 38.0 | 34.2 | 0.16 | 44.7 | Sn 41%, O 34%, Pb 20% |
| 90.6 | A | 0.205 | 0.231 | 10.9 | 13.1 | 0.07 | 16.3 | Pb 42%, O 32%, Sn 24% |
| 92.5 | A | 0.118 | 0.744 | 10.5 | 15.6 | 0.27 | 18.6 | Pb 42%, Sn 34%, O 22% |
| 94.2 | A | 0.896 | 0.627 | 44.7 | 31.5 | 0.04 | 36.4 | Pb 41%, O 29%, Sn 27% |
| 98.5 | A | 0.0588 | 0.544 | 6.45 | 16.0 | 0.34 | 17.0 | Pb 39%, O 39%, Sn 18% |
| 103.4 | A | 0.0021 | 0.459 | 3.31 | 5.51 | 0.71 | 5.4 | Pb 45%, Sn 31%, O 22% |
| 106.9 | A | 0.0639 | 0.131 | 3.79 | 4.28 | 0.12 | 3.9 | Pb 42%, O 42% |
| 110.0 | A | 0.0067 | 0.424 | 3.27 | 4.39 | 0.64 | 3.8 | O 56%, Pb 20%, Sn 20% |
| 114.2 | A | 0.0853 | 0.0732 | 4.35 | 3.29 | 0.05 | 2.7 | O 57%, Pb 24%, Sn 15% |
| 118.6 | A | 0.112 | 0.544 | 8.87 | 5.72 | 0.23 | 4.4 | O 45%, Pb 32%, Sn 20% |
| 125.0 | A | 0.131 | 0.471 | 9.19 | 8.20 | 0.18 | 5.7 | O 50%, Sn 26%, Pb 21% |
| 131.2 | A | 0.0054 | 1.33 | 9.54 | 9.19 | 0.72 | 5.9 | O 69%, Pb 15% |
| 136.4 | A | 0.0007 | 3.05 | 21.4 | 21.1 | 0.75 | 12.6 | O 77% |
| 138.7 | A | 0.0495 | 2.31 | 18.4 | 16.3 | 0.60 | 9.5 | O 70%, Sn 22% |
| 147.3 | A | 0.0610 | 0.226 | 4.33 | 4.55 | 0.19 | 2.4 | O 78% |
| 151.2 | A | 0.0278 | 3.44 | 25.3 | 25.3 | 0.69 | 12.7 | O 74% |
| 155.1 | A | 0.0041 | 0.574 | 4.20 | 4.55 | 0.69 | 2.2 | O 82% |
| 159.0 | A | 0.139 | 0.145 | 7.26 | 6.52 | 0.06 | 3.0 | O 75% |
| 177.3 | A | 0.434 | 0.180 | 20.8 | 20.9 | 0.03 | 8.0 | O 80%; turns BO₃ groups |
| 182.3 | A | 0.0234 | 0.162 | 2.19 | 2.13 | 0.29 | 0.8 | O 81% |
| 196.1 | A | 0.0696 | 0.148 | 4.17 | 4.07 | 0.12 | 1.3 | O 77% |
| 208.8 | A | 0.0066 | 0.372 | 2.90 | 2.93 | 0.63 | 0.9 | O 81% |
| 211.4 | A | 0.0876 | 0.211 | 5.42 | 5.25 | 0.13 | 1.5 | O 82% |
| 273.9 | A | 0.105 | 0.618 | 9.05 | 7.68 | 0.26 | 1.5 | O 79% |
| 276.0 | A | 0.111 | 0.355 | 7.47 | 6.47 | 0.17 | 1.2 | O 77% |
| 279.5 | A | 0.0025 | 0.780 | 5.57 | 6.13 | 0.72 | 1.1 | O 80% |
| 297.6 | A | 0.0052 | 0.211 | 1.72 | 2.77 | 0.59 | 0.5 | O 80% |
| 305.3 | A | 0.0014 | 1.83 | 12.9 | 8.38 | 0.74 | 1.3 | O 74%, Sn 17% |
| 312.2 | A | 0.0014 | 0.224 | 1.63 | 8.78 | 0.70 | 1.4 | O 72%, Sn 18% |
| 314.1 | A | 0.271 | 3.40 | 36.0 | 25.4 | 0.40 | 3.9 | O 76% |
| 322.6 | A | 0.0892 | 0.858 | 10.0 | 8.78 | 0.35 | 1.3 | O 76% |
| 331.7 | A | 0.104 | 2.30 | 20.8 | 19.9 | 0.50 | 2.8 | O 77% |
| 341.5 | A | 0.0166 | 4.23 | 30.3 | 28.3 | 0.72 | 3.9 | O 79% |
| 350.0 | A | 0.416 | 3.15 | 40.8 | 33.3 | 0.30 | 4.4 | O 77% |
| 354.0 | A | 0.0700 | 4.02 | 31.3 | 30.5 | 0.63 | 3.9 | O 80% |
| 359.5 | A | 0.159 | 4.62 | 39.5 | 36.3 | 0.54 | 4.6 | O 77% |
| 365.9 | A | 0.0733 | 0.814 | 9.00 | 11.8 | 0.37 | 1.5 | O 75%, B 15% |
| 368.1 | A | 0.0084 | 3.96 | 28.1 | 18.3 | 0.73 | 2.2 | O 79% |
| 381.5 | A | 0.219 | 0.366 | 12.4 | 9.23 | 0.10 | 1.1 | O 73% |
| 386.3 | A | 0.0042 | 0.851 | 6.15 | 9.01 | 0.71 | 1.0 | O 79% |
| 416.7 | A | 9.88 | 0.497 | 448 | 439 | 0.00 | 45.0 | O 66%, B 21% |
| 570.9 | A | 0.171 | 0.683 | 12.5 | 13.2 | 0.20 | 0.9 | O 88%; bends BO₃ groups |
| 575.3 | A | 0.0532 | 1.97 | 16.2 | 16.3 | 0.58 | 1.1 | O 91%; bends BO₃ groups |
| 580.2 | A | 0.310 | 1.37 | 23.6 | 22.2 | 0.21 | 1.4 | O 90%; bends BO₃ groups |
| 590.4 | A | 0.0049 | 2.28 | 16.2 | 18.8 | 0.73 | 1.2 | O 91%; bends BO₃ groups |
| 596.8 | A | 0.0554 | 2.15 | 17.5 | 17.6 | 0.58 | 1.1 | O 90%; bends BO₃ groups |
| 607.6 | A | 0.0027 | 1.61 | 11.4 | 14.1 | 0.74 | 0.9 | O 89%; bends BO₃ groups |
| 611.1 | A | 0.0673 | 4.42 | 33.9 | 31.3 | 0.64 | 1.9 | O 89%; bends BO₃ groups |
| 615.9 | A | 0.0130 | 5.29 | 37.6 | 35.2 | 0.73 | 2.1 | O 90%; bends BO₃ groups |
| 618.9 | A | 0.0076 | 3.28 | 23.3 | 24.9 | 0.73 | 1.5 | O 89%; bends BO₃ groups |
| 625.9 | A | 0.303 | 4.34 | 44.0 | 43.0 | 0.42 | 2.5 | O 89%; bends BO₃ groups |
| 629.2 | A | 0.0042 | 8.44 | 59.2 | 58.1 | 0.75 | 3.4 | O 89%; bends BO₃ groups |
| 636.2 | A | 0.0302 | 4.00 | 29.3 | 28.8 | 0.69 | 1.7 | O 87%; bends BO₃ groups |
| 719.3 | A | 0.0031 | 0.160 | 1.25 | 3.74 | 0.62 | 0.2 | B 76%, O 24%; bends BO₃ groups |
| 719.9 | A | 0.0224 | 0.430 | 4.02 | 5.16 | 0.47 | 0.3 | B 77%, O 23%; bends BO₃ groups |
| 723.8 | A | 0.0004 | 0.0326 | 0.245 | 7.05 | 0.66 | 0.3 | B 78%, O 22%; bends BO₃ groups |
| 726.6 | A | 0.664 | 0.368 | 32.5 | 29.0 | 0.04 | 1.4 | B 74%, O 25%; bends BO₃ groups |
| 728.6 | A | 0.102 | 0.288 | 6.62 | 6.97 | 0.15 | 0.3 | B 76%, O 24%; bends BO₃ groups |
| 735.5 | A | 3.99 | 1.08 | 187 | 174 | 0.02 | 8.4 | B 71%, O 29%; bends BO₃ groups |
| 935.5 | A | 0.140 | 1.05 | 13.7 | 13.6 | 0.30 | 0.5 | O 100%; stretches B–O symmetrically |
| 940.2 | A | 0.0029 | 1.05 | 7.50 | 7.69 | 0.73 | 0.3 | O 99%; stretches B–O symmetrically |
| 953.3 | A | 0.0005 | 0.567 | 3.99 | 3.92 | 0.74 | 0.1 | O 99%; stretches B–O symmetrically |
| 957.2 | A | 0.0082 | 0.517 | 3.99 | 4.30 | 0.64 | 0.1 | O 99%; stretches B–O symmetrically |
| 961.6 | A | 0.0267 | 0.855 | 7.19 | 6.91 | 0.56 | 0.2 | O 98%; stretches B–O symmetrically |
| 964.0 | A | 0.0108 | 0.433 | 3.51 | 3.65 | 0.59 | 0.1 | O 99%; stretches B–O symmetrically |
| 1200.1 | A | 0.0260 | 17.8 | 126 | 102 | 0.74 | 2.6 | B 74%, O 26%; stretches B–O out of phase |
| 1210.7 | A | 0.0268 | 1.76 | 13.5 | 159 | 0.64 | 4.1 | B 75%, O 25%; stretches B–O out of phase |
| 1213.0 | A | 0.0003 | 74.9 | 524 | 338 | 0.75 | 8.6 | B 75%, O 25%; stretches B–O out of phase |
| 1218.5 | A | 0.0182 | 14.3 | 101 | 177 | 0.74 | 4.5 | B 75%, O 25%; stretches B–O out of phase |
| 1223.9 | A | 0.0471 | 34.2 | 241 | 288 | 0.74 | 7.3 | B 74%, O 26%; stretches B–O out of phase |
| 1233.1 | A | 0.0003 | 67.1 | 470 | 236 | 0.75 | 5.9 | B 74%, O 26%; stretches B–O out of phase |
| 1236.8 | A | 0.0061 | 37.5 | 263 | 282 | 0.75 | 7.0 | B 74%, O 26%; stretches B–O out of phase |
| 1244.0 | A | 0 | 31.4 | 220 | 258 | 0.75 | 6.4 | B 74%, O 26%; stretches B–O out of phase |
| 1257.3 | A | 0.251 | 10.6 | 85.3 | 65.5 | 0.59 | 1.6 | B 73%, O 27%; stretches B–O out of phase |
| 1262.0 | A | 0.0062 | 1.71 | 12.2 | 22.2 | 0.72 | 0.5 | B 73%, O 27%; stretches B–O out of phase |
| 1307.0 | A | 0.234 | 12.0 | 94.7 | 89.8 | 0.62 | 2.1 | B 72%, O 28%; stretches B–O out of phase |
| 1309.8 | A | 0.0795 | 1.74 | 15.7 | 22.9 | 0.50 | 0.5 | B 72%, O 28%; stretches B–O out of phase |

The Raman tensors are static ones, which hold for a laser well below the crystal's electronic transitions. On its k-mesh, r²SCAN+rVV10 gives a gap of 2.07 eV and a smallest direct gap of 2.54 eV. The r²SCAN run for the field gives a gap of 2.16 eV on its own mesh. HSE06 gives 2.64 eV, on the mesh of its run in a field. The laser's 2.33 eV lies within the range of these gaps, so the light may be absorbed, and the scattering may be resonant or nearly so.

These gaps are only a guide to where absorption starts, since semilocal functionals tend to make gaps too small, a k-mesh can miss the band edges, and excitons are left out. The modes' frequencies and symmetries don't depend on the laser, but the strengths are those of scattering far from resonance, and a spectrum measured with this laser may have different ones.

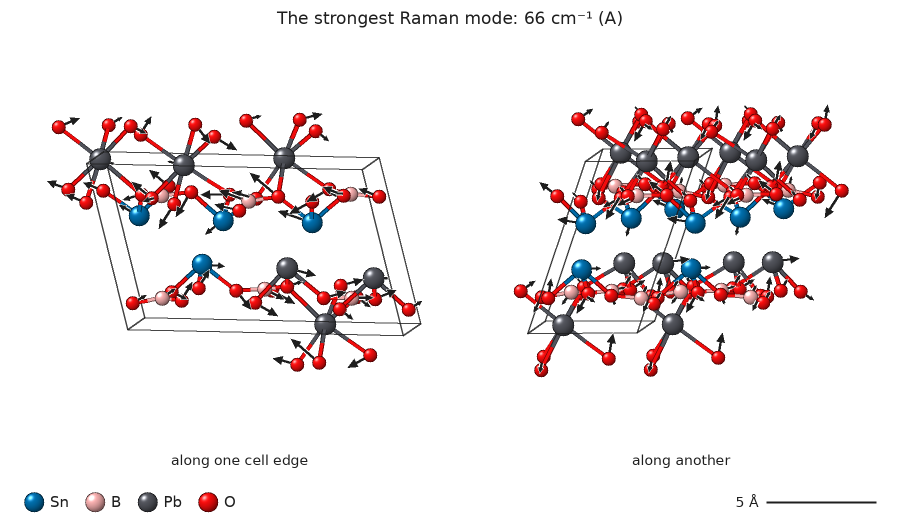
The strongest Raman mode of ordering F2-6 (P1), at 66 cm⁻¹ (A). Its kinetic energy and motion: Sn 45%, Pb 32%, O 20%. The arrows give the atoms' displacements, much enlarged and seen along two edges of the cell. Those under 15% of the largest are left out.

With each line a Lorentzian of 6 cm⁻¹, an assumed width, the spectrum's peaks are as follows, in % of the tallest.

| cm⁻¹ | Height |
| --- | --- |
| 18 | 21.0 |
| 29 | 14.9 |
| 35 | 9.3 |
| 46 | 15.5 |
| 54 | 31.6 |
| 66 | 100.0 |
| 88 | 62.2 |
| 118 | 7.5 |
| 125 | 7.8 |
| 137 | 15.4 |
| 151 | 11.3 |
| 177 | 6.1 |
| 196 | 1.4 |
| 211 | 1.7 |
| 275 | 2.0 |
| 298 | 0.8 |
| 306 | 1.6 |
| 314 | 3.7 |
| 322 | 1.7 |
| 332 | 2.6 |
| 342 | 3.5 |
| 351 | 4.8 |
| 354 | 4.8 |
| 359 | 4.5 |
| 367 | 3.1 |
| 382 | 1.4 |
| 386 | 1.4 |
| 417 | 29.8 |
| 576 | 1.3 |
| 580 | 1.4 |
| 590 | 1.2 |
| 597 | 1.1 |
| 612 | 2.3 |
| 616 | 2.7 |
| 628 | 3.5 |
| 636 | 1.7 |
| 728 | 1.9 |
| 736 | 5.7 |
| 936 | 0.4 |
| 962 | 0.3 |
| 1200 | 2.5 |
| 1213 | 8.8 |
| 1218 | 6.2 |
| 1224 | 6.8 |
| 1236 | 7.4 |
| 1244 | 5.5 |
| 1257 | 1.6 |
| 1307 | 1.6 |

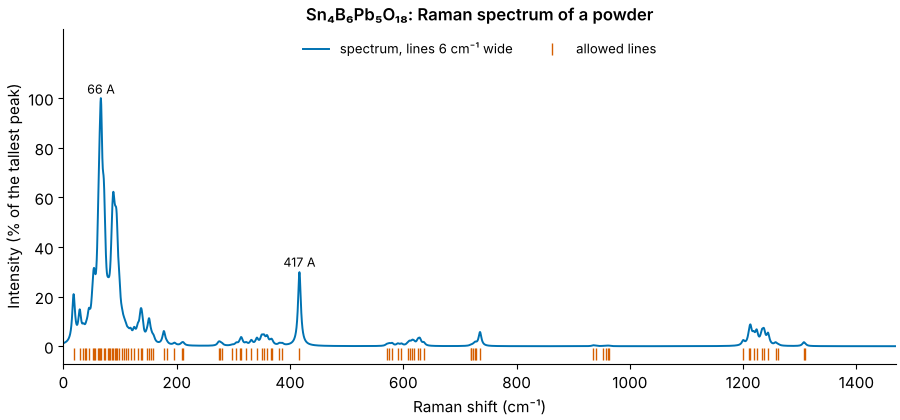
The Stokes Raman spectrum of a powder of ordering F2-6 (P1), for a laser at 532 nm and 300 K, with resonance left out, with an assumed width of 6 cm⁻¹. The ticks mark every real line that symmetry allows.

#### Error bars

The program's estimate of 0.316 Å² is 2% of the largest slope, 20.6 Å². An area goes as a slope's square, so the strongest lines' areas are within about 4%, and weak lines' less well.

The error bars are numerical, and rounded up. They leave out the functional's own error, which is usually the larger, and all effects of temperature.

### Ordering F2-1 (P1)

#### The Raman tensors

A vibration scatters light if it changes the polarisability. The modes are from r²SCAN+rVV10. Third-order perturbation theory in r²SCAN, in our DFT code, gives how a shift of each atom changes the cell's polarisability. It also gives an estimate of its own error.

It returned these slopes of the polarisability in Å², for a shift of each atom along each axis, and 0.126 Å² as its estimate of any one's error. They were then made to sum to zero over the atoms, and averaged over the symmetry.

| Atom | Shift | xx | yy | zz | yz | xz | xy |
| --- | --- | --- | --- | --- | --- | --- | --- |
| B1 | x | 0.0757 | 4.8569 | -0.3779 | 10.2384 | 1.4007 | -1.2026 |
| B1 | y | 1.7557 | -0.8153 | 1.3037 | -0.9904 | -0.5683 | -2.7622 |
| B1 | z | 1.4895 | 0.8294 | -2.2586 | -0.0925 | -0.3167 | -7.5361 |
| B2 | x | -0.4433 | -2.2131 | 4.4154 | -6.9035 | -1.8832 | 2.3596 |
| B2 | y | -1.3266 | 1.1198 | -0.6443 | 0.2889 | -0.2965 | 0.5490 |
| B2 | z | 0.0216 | 1.2765 | 1.6357 | 1.8903 | -1.0544 | 6.9142 |
| B3 | x | 1.5917 | 2.7733 | -3.4695 | 7.9360 | 0.5489 | -1.7421 |
| B3 | y | 1.8475 | -1.1277 | 0.8938 | -1.4545 | 0.1202 | -1.7275 |
| B3 | z | 1.7721 | -1.0564 | -3.6777 | -2.4477 | 1.2064 | -9.3978 |
| B4 | x | -0.3987 | -2.3884 | 2.3041 | -4.4768 | -3.5552 | 4.3049 |
| B4 | y | -1.8000 | -0.0206 | -0.3504 | -1.4574 | -0.4335 | 1.6562 |
| B4 | z | 1.2917 | 1.3954 | -0.7530 | 2.7679 | -0.4628 | 5.7001 |
| B5 | x | 0.0359 | 2.9762 | -2.2888 | 6.7178 | 1.6548 | -2.2611 |
| B5 | y | 1.0791 | -0.1846 | 2.0265 | -0.0120 | 0.4382 | -1.7424 |
| B5 | z | 2.1459 | -0.2844 | 1.9353 | -3.4299 | -0.1518 | -7.2534 |
| B6 | x | 0.0917 | -1.3881 | 4.8726 | -6.5295 | -1.5348 | 2.0619 |
| B6 | y | -1.5276 | 1.0915 | -0.9068 | 0.1344 | -0.1754 | -0.2008 |
| B6 | z | -3.3081 | 1.4504 | 0.7001 | 4.3886 | -2.8126 | 8.4857 |
| O1 | x | -2.0142 | -3.5407 | -3.7296 | -3.7461 | -1.3893 | -2.9482 |
| O1 | y | -4.0025 | -3.4405 | -4.0957 | -1.5684 | 0.6939 | 0.6919 |
| O1 | z | -0.0597 | -0.9999 | -4.0182 | -1.9197 | 0.4261 | 2.6973 |
| O2 | x | 0.0725 | 2.2560 | -0.3304 | 2.2517 | 0.7669 | 2.0754 |
| O2 | y | 0.7099 | 3.4162 | 0.6518 | 3.0463 | -0.1103 | 0.9665 |
| O2 | z | -2.4755 | -1.6712 | -0.2795 | -0.1776 | -0.9872 | -2.1773 |
| O3 | x | 3.6431 | 0.9357 | 3.8079 | -1.6693 | 1.4822 | 0.0096 |
| O3 | y | -5.1200 | -3.4963 | -3.2066 | 0.7316 | 0.2372 | 2.5528 |
| O3 | z | -1.1528 | -1.4625 | 4.7137 | -0.9564 | 0.9274 | 5.2448 |
| O4 | x | -3.3094 | -0.3243 | 3.5849 | -4.1982 | -0.3834 | 1.2699 |
| O4 | y | -3.4468 | -3.1475 | -4.9885 | 0.8147 | -0.4187 | -1.4421 |
| O4 | z | 2.0433 | 1.4232 | 3.5868 | -1.3166 | -1.5663 | 2.1846 |
| O5 | x | 1.0083 | -0.3942 | -2.6023 | 4.1149 | 0.0580 | -0.0965 |
| O5 | y | 0.0909 | 2.3762 | 3.9816 | -0.5775 | 0.5179 | 1.0649 |
| O5 | z | 0.2763 | -1.5913 | -3.3371 | 1.4502 | 1.4057 | -1.7143 |
| O6 | x | -1.1200 | -0.8244 | -1.7229 | 0.5478 | 0.0904 | 0.3215 |
| O6 | y | 2.7415 | 2.7087 | 1.7258 | 1.2462 | -0.9540 | -1.9985 |
| O6 | z | 3.2971 | 2.2378 | 0.5361 | 0.8753 | 1.2571 | -4.2606 |
| O7 | x | -1.3856 | -2.7901 | -0.5364 | -2.7503 | -0.1694 | -2.9761 |
| O7 | y | -2.2999 | -1.4012 | 0.0425 | -0.5281 | -0.0530 | -0.2439 |
| O7 | z | 2.4288 | 2.1762 | 1.2509 | 1.0770 | 0.5964 | 3.5688 |
| O8 | x | 0.0530 | 2.3533 | -0.9039 | 2.3201 | 1.4971 | 1.9277 |
| O8 | y | 2.2261 | 3.4774 | 0.2471 | 1.9729 | 1.0391 | 0.7803 |
| O8 | z | -0.8312 | -1.2559 | 2.3134 | -0.2492 | -0.5432 | -1.4098 |
| O9 | x | 0.3495 | 0.3016 | 3.5399 | -3.4171 | -0.0442 | -0.5532 |
| O9 | y | -1.6665 | -1.4497 | -2.5226 | 1.3964 | 0.4202 | -1.5199 |
| O9 | z | 1.4606 | 0.4870 | 0.6951 | -2.1038 | -1.0305 | 1.5931 |
| O10 | x | 0.0364 | -0.5120 | -1.0221 | -0.7415 | 0.5354 | 0.1848 |
| O10 | y | -2.3854 | -2.4577 | -0.6594 | 0.9430 | 1.2229 | 2.8886 |
| O10 | z | -2.4721 | -1.7466 | 0.1411 | 0.1135 | 0.1300 | 4.0655 |
| O11 | x | 1.9334 | -0.3070 | -3.2122 | 3.2797 | 0.3170 | -0.6115 |
| O11 | y | 0.0080 | 1.2784 | 2.8277 | -1.0869 | 0.3331 | 0.0378 |
| O11 | z | -0.1440 | -1.1012 | -3.8863 | 1.9134 | 0.6454 | -1.3105 |
| O12 | x | -1.7779 | -0.2681 | -1.3615 | 1.4636 | -0.9436 | 0.7310 |
| O12 | y | 2.4650 | 2.3737 | 1.2582 | 0.4507 | -0.0182 | -2.5565 |
| O12 | z | 1.0166 | 1.4599 | -1.0675 | 1.3662 | -0.1874 | -3.5101 |
| O13 | x | -1.9414 | -3.3612 | -0.8865 | -2.6588 | -1.2479 | -2.5928 |
| O13 | y | -4.4204 | -3.2279 | -3.9542 | -0.9119 | -0.6522 | 0.4790 |
| O13 | z | -1.5131 | 0.2998 | -4.2516 | 1.0846 | 0.7379 | 3.5203 |
| O14 | x | -0.4301 | 2.7733 | -0.5048 | 2.5836 | 0.6028 | 2.7035 |
| O14 | y | 3.5104 | 3.2741 | 0.7744 | 0.5524 | 0.9239 | 0.9355 |
| O14 | z | -0.5281 | -2.0383 | 0.8562 | -2.1601 | 0.1165 | -3.0671 |
| O15 | x | -3.1126 | -0.9672 | 3.4193 | -4.0346 | -0.2585 | 0.4281 |
| O15 | y | -3.0550 | -2.6767 | -3.7718 | 1.2673 | 0.1247 | -0.6268 |
| O15 | z | 1.4037 | 0.4918 | 3.1522 | -1.7860 | -1.3815 | 1.4636 |
| O16 | x | 2.5368 | -0.6191 | 2.4614 | -1.7999 | 2.4613 | 0.2923 |
| O16 | y | -4.4471 | -3.4731 | -4.2444 | 0.8185 | -0.1702 | 2.2314 |
| O16 | z | -1.1684 | -0.1450 | 3.4835 | 0.2717 | 1.3012 | 4.0996 |
| O17 | x | -1.8664 | -0.0541 | -3.3280 | 2.4096 | 0.2389 | 0.2564 |
| O17 | y | 1.6624 | 0.9650 | 1.9737 | -0.6129 | -0.4855 | 0.1736 |
| O17 | z | -3.3272 | -1.3942 | -2.4557 | 2.1161 | 1.5226 | -1.4427 |
| O18 | x | 1.2288 | 0.8087 | 1.0916 | 0.3644 | -0.8851 | -0.4746 |
| O18 | y | 2.2504 | 3.0003 | 1.7424 | -0.6381 | -0.0883 | -3.5618 |
| O18 | z | 1.7610 | 1.8853 | -0.4542 | 1.2087 | -0.0373 | -2.8758 |
| Sn1 | x | 1.0583 | 0.4795 | -2.4904 | 0.7191 | 9.3697 | -6.1169 |
| Sn1 | y | -8.7867 | -10.6917 | -15.3176 | -4.5402 | 0.5724 | -0.6070 |
| Sn1 | z | 9.7174 | -0.7740 | -3.9110 | -10.2594 | -0.5033 | -0.8065 |
| Sn2 | x | 0.3474 | 0.1431 | -1.8408 | 1.0339 | 8.4459 | -7.0042 |
| Sn2 | y | -10.2285 | -10.6908 | -12.2900 | -2.0163 | 0.1198 | 0.2728 |
| Sn2 | z | 8.0621 | -1.0952 | -0.3876 | -8.2028 | -0.0365 | -1.0237 |
| Sn3 | x | -2.4991 | -0.2722 | 0.9880 | -0.0018 | -12.6942 | 8.1145 |
| Sn3 | y | 15.9769 | 9.4262 | 13.7153 | 1.8270 | -0.8827 | 0.6345 |
| Sn3 | z | -16.3328 | 1.2221 | 6.0592 | 9.6157 | 1.7768 | 0.4258 |
| Sn4 | x | 2.3405 | -0.3855 | -0.1906 | -0.0719 | 12.8484 | -7.9425 |
| Sn4 | y | -16.2954 | -10.0163 | -13.5327 | -1.1013 | 0.0968 | 0.2394 |
| Sn4 | z | 15.0909 | -1.6021 | -4.4135 | -9.1417 | -1.3271 | -0.9667 |
| Pb1 | x | -1.0506 | -0.6804 | 0.5139 | -0.3423 | -8.2473 | 6.4925 |
| Pb1 | y | 16.6023 | 14.5073 | 19.9613 | 2.2681 | 0.1871 | -0.5777 |
| Pb1 | z | -10.1902 | 1.0637 | 1.8256 | 9.4977 | -0.5154 | -0.7577 |
| Pb2 | x | 0.8214 | 0.1693 | 0.0856 | -0.1385 | 0.2100 | -0.6625 |
| Pb2 | y | 0.3860 | -1.2791 | -0.7380 | 0.2428 | -0.5735 | 1.2707 |
| Pb2 | z | -0.6908 | 0.4827 | 0.1950 | -0.5094 | -0.1146 | -0.3647 |
| Pb3 | x | 0.2527 | 0.3420 | 0.1793 | -0.4367 | -0.9283 | -1.3832 |
| Pb3 | y | 0.8180 | -2.8308 | 0.0661 | -3.4557 | -0.5775 | 0.9266 |
| Pb3 | z | -1.0290 | -1.2345 | -1.2417 | -0.7342 | 0.3211 | 0.3828 |
| Pb4 | x | 0.9394 | -0.6249 | -0.8266 | -1.5023 | -8.3877 | 6.6447 |
| Pb4 | y | 16.4359 | 14.5047 | 18.5006 | 2.3735 | 0.2206 | -0.6484 |
| Pb4 | z | -8.2924 | 0.6500 | 1.6947 | 6.5038 | 0.6002 | -0.6909 |
| Pb5 | x | 2.9329 | 0.7464 | 0.3614 | -0.5616 | 0.0238 | -1.6103 |
| Pb5 | y | 0.2426 | -1.0919 | -0.4695 | 0.5768 | -0.8103 | 1.8640 |
| Pb5 | z | 0.2367 | 0.6214 | 1.6186 | -0.6537 | 0.0580 | 0.2193 |

Summing over the atoms with a mode's eigenvector, over the roots of the masses, gives its Raman tensor, in Å²/√amu. A degenerate mode has one for each partner.

| cm⁻¹ | Symmetry | xx | yy | zz | yz | xz | xy |
| --- | --- | --- | --- | --- | --- | --- | --- |
| 31.8 | A | -0.035 | -0.038 | 0.162 | 0.134 | 0.066 | 0.045 |
| 32.5 | A | 0.085 | -0.038 | -0.206 | -0.130 | -0.049 | 0.010 |
| 38.7 | A | 0.123 | 0.083 | 0.132 | 0.020 | 0.000 | -0.023 |
| 39.2 | A | 0.072 | 0.051 | 0.104 | -0.084 | 0.016 | -0.004 |
| 42.5 | A | -0.135 | -0.108 | -0.340 | -0.331 | 0.074 | 0.095 |
| 51.6 | A | -0.182 | 0.082 | 0.157 | 0.242 | 0.048 | 0.071 |
| 53.4 | A | 0.372 | 0.087 | 0.297 | 0.094 | 0.132 | 0.001 |
| 54.1 | A | 0.458 | -0.189 | -0.462 | -0.407 | 0.118 | -0.054 |
| 58.0 | A | -0.817 | 0.072 | 0.007 | 0.439 | 0.545 | -0.194 |
| 61.9 | A | 0.210 | -0.088 | -0.376 | -0.084 | 0.545 | -0.395 |
| 63.1 | A | -0.421 | 0.073 | 0.101 | 0.238 | -0.218 | 0.195 |
| 64.6 | A | -0.358 | -0.025 | -0.101 | -0.066 | -0.740 | 0.204 |
| 66.4 | A | 0.765 | -0.126 | -0.831 | -0.362 | 0.541 | -0.296 |
| 72.6 | A | -0.545 | 0.167 | 0.223 | 0.289 | 0.670 | -0.093 |
| 73.6 | A | -0.365 | 0.094 | 0.358 | 0.215 | -0.019 | 0.144 |
| 76.4 | A | 0.284 | -0.139 | -0.335 | -0.298 | 0.007 | 0.000 |
| 80.9 | A | -0.550 | -0.044 | 0.027 | 0.109 | 0.092 | 0.042 |
| 82.4 | A | 0.958 | 0.393 | 0.643 | 0.054 | 0.158 | -0.120 |
| 84.1 | A | -0.636 | -0.207 | -0.113 | 0.050 | 0.123 | 0.031 |
| 86.9 | A | -0.742 | -0.309 | -0.724 | -0.217 | -0.504 | -0.008 |
| 92.9 | A | 0.894 | 0.303 | 0.852 | -0.065 | 0.378 | -0.065 |
| 94.9 | A | -0.892 | -0.358 | -0.530 | -0.152 | 0.264 | -0.064 |
| 96.1 | A | -0.717 | -0.247 | -0.538 | 0.222 | 0.410 | -0.222 |
| 101.1 | A | 0.165 | -0.116 | -0.512 | -0.204 | 0.063 | 0.074 |
| 105.1 | A | 0.357 | 0.079 | 0.489 | -0.111 | -0.067 | -0.014 |
| 108.6 | A | 0.332 | 0.291 | 0.370 | 0.141 | -0.098 | -0.069 |
| 112.8 | A | -0.257 | -0.269 | -0.453 | -0.036 | -0.251 | 0.166 |
| 113.7 | A | -0.564 | -0.364 | -0.285 | 0.001 | 0.061 | 0.094 |
| 119.0 | A | 0.074 | -0.103 | -0.205 | -0.119 | 0.055 | 0.075 |
| 121.9 | A | -0.317 | -0.144 | -0.260 | -0.177 | 0.275 | 0.125 |
| 134.0 | A | 0.305 | -0.124 | -0.390 | -0.357 | 0.831 | -0.217 |
| 137.2 | A | 0.053 | 0.230 | 0.625 | 0.210 | 0.027 | -0.046 |
| 140.4 | A | -0.587 | 0.104 | 0.734 | 0.364 | 0.739 | -0.352 |
| 144.0 | A | -0.599 | 0.382 | 0.456 | 0.426 | -0.305 | 0.095 |
| 155.1 | A | -0.192 | -0.180 | 0.097 | 0.118 | -0.205 | 0.193 |
| 159.7 | A | -0.814 | -0.080 | 0.047 | 0.357 | -0.121 | -0.068 |
| 163.6 | A | 0.142 | 0.451 | 0.209 | -0.055 | -0.051 | 0.097 |
| 176.6 | A | -0.598 | -0.489 | -0.711 | -0.135 | 0.097 | -0.034 |
| 183.6 | A | 0.405 | 0.221 | 0.188 | -0.144 | -0.164 | 0.053 |
| 197.9 | A | -0.368 | -0.072 | -0.326 | 0.037 | 0.098 | -0.057 |
| 208.7 | A | -0.018 | 0.204 | 0.292 | 0.216 | 0.078 | 0.023 |
| 212.2 | A | -0.320 | -0.437 | -0.276 | -0.011 | -0.023 | 0.201 |
| 266.3 | A | -0.223 | -0.197 | 0.026 | -0.395 | 0.129 | -0.101 |
| 279.9 | A | 0.608 | 0.074 | 0.044 | -0.104 | -0.182 | 0.141 |
| 283.3 | A | 0.379 | 0.165 | 0.129 | 0.236 | -0.016 | 0.402 |
| 295.0 | A | 0.195 | 0.193 | 0.083 | -0.015 | 0.103 | -0.396 |
| 304.0 | A | 0.026 | -0.102 | 0.310 | -0.198 | -0.044 | 0.389 |
| 309.3 | A | 0.650 | 0.282 | 0.176 | 0.054 | 0.219 | -0.290 |
| 314.1 | A | 0.390 | 0.258 | 0.561 | 0.282 | -0.041 | 0.243 |
| 322.2 | A | 0.809 | 0.027 | 0.183 | -0.661 | -0.377 | 0.704 |
| 332.6 | A | -0.158 | -0.524 | -0.027 | -0.254 | -0.151 | 0.371 |
| 338.3 | A | -0.006 | -0.466 | -0.426 | -0.943 | -0.253 | 0.899 |
| 343.5 | A | -0.080 | 0.145 | 0.814 | 0.391 | 0.184 | -0.248 |
| 349.1 | A | 0.792 | 0.224 | 1.151 | -0.806 | 0.250 | 0.111 |
| 355.5 | A | -0.201 | 0.171 | -0.235 | 0.726 | -0.270 | 1.353 |
| 364.3 | A | -0.492 | -0.403 | -0.079 | -0.370 | 0.302 | -0.197 |
| 374.4 | A | -0.114 | -0.453 | 0.413 | -0.861 | 0.186 | -0.489 |
| 391.9 | A | 0.443 | 0.661 | 0.596 | 0.300 | -0.043 | -0.121 |
| 394.8 | A | 0.554 | 0.029 | -0.157 | -0.012 | 0.001 | -0.361 |
| 417.7 | A | 2.830 | 3.464 | 2.831 | -0.090 | -0.005 | 0.037 |
| 566.0 | A | -0.683 | -0.430 | -0.913 | -0.146 | 0.221 | -0.435 |
| 569.6 | A | -0.106 | -0.280 | -0.263 | -0.436 | -0.642 | 0.281 |
| 571.9 | A | 0.122 | 0.332 | 0.527 | 0.505 | 0.521 | 0.094 |
| 591.3 | A | 0.327 | 0.187 | -0.350 | 0.189 | 0.459 | -0.694 |
| 595.2 | A | 0.827 | -0.085 | 0.576 | -0.504 | -0.342 | -0.314 |
| 600.2 | A | -0.450 | 0.076 | -0.212 | 0.441 | 0.005 | 0.151 |
| 613.4 | A | 0.354 | -0.581 | -1.079 | -1.063 | -0.161 | -0.534 |
| 624.7 | A | 0.574 | -0.177 | 0.753 | -1.172 | -0.791 | 0.225 |
| 626.4 | A | 0.956 | -0.175 | -0.586 | -0.640 | 0.432 | -0.708 |
| 628.7 | A | -0.171 | 0.156 | 0.008 | 0.287 | 0.653 | 0.017 |
| 633.4 | A | -0.683 | 0.393 | 0.927 | 0.599 | -0.198 | 0.552 |
| 635.9 | A | 1.152 | 0.459 | 0.013 | 0.358 | 0.781 | -1.003 |
| 719.2 | A | -0.019 | -0.097 | 0.007 | -0.170 | -0.113 | -0.034 |
| 720.4 | A | -0.081 | -0.056 | 0.101 | -0.183 | -0.077 | -0.109 |
| 722.6 | A | -0.131 | 0.010 | -0.416 | 0.177 | 0.051 | -0.347 |
| 726.7 | A | 0.568 | 0.289 | 0.889 | -0.066 | -0.056 | -0.040 |
| 728.7 | A | -0.570 | -0.190 | -0.267 | -0.092 | 0.061 | -0.002 |
| 734.8 | A | -2.411 | -1.360 | -2.229 | -0.162 | -0.014 | -0.098 |
| 935.7 | A | -0.473 | -0.010 | -0.514 | -0.656 | -0.201 | -0.056 |
| 941.7 | A | -0.318 | 0.369 | -0.094 | -0.065 | -0.172 | 0.236 |
| 951.2 | A | 0.139 | -0.090 | -0.089 | 0.167 | 0.080 | -0.258 |
| 952.7 | A | 0.070 | -0.340 | 0.082 | 0.142 | -0.089 | 0.252 |
| 959.3 | A | -0.191 | 0.411 | -0.006 | 0.007 | 0.054 | 0.374 |
| 962.2 | A | 0.312 | 0.539 | -0.207 | 0.231 | 0.230 | -0.253 |
| 1195.4 | A | 0.734 | 1.329 | -1.312 | 2.775 | 0.031 | -0.458 |
| 1199.7 | A | 0.642 | 0.034 | 0.572 | -0.857 | -0.082 | -2.965 |
| 1213.2 | A | 0.024 | -0.109 | 0.223 | -0.088 | 0.490 | 1.013 |
| 1214.1 | A | 0.691 | 0.386 | -1.217 | 0.862 | 0.191 | -4.031 |
| 1224.0 | A | -0.244 | -0.395 | 1.920 | -2.096 | -0.556 | 2.174 |
| 1225.8 | A | -0.303 | -0.686 | 1.147 | -2.014 | 0.173 | -1.264 |
| 1238.9 | A | 0.065 | -1.354 | 1.053 | -3.816 | -0.469 | -1.092 |
| 1255.8 | A | 0.248 | -0.978 | 0.430 | -2.165 | -0.504 | -1.195 |
| 1260.8 | A | 0.176 | 1.005 | -0.466 | 1.639 | 0.607 | -0.444 |
| 1268.8 | A | -1.177 | 0.084 | 0.188 | 0.535 | -0.780 | 3.195 |
| 1304.8 | A | 0.451 | 0.315 | 1.601 | -0.247 | -0.276 | 1.033 |
| 1317.8 | A | 0.415 | 0.003 | -1.413 | 0.322 | 0.637 | -0.698 |

#### The lines of a powder

A powder sees only a tensor's mean a and its anisotropy γ, summed in squares over any partners. The activity, here for each primitive cell, is 45a² + 7γ², and the depolarisation ratio is 3γ²/(45a² + 4γ²), which is 0.75 unless the mode keeps the whole symmetry. For the strongest line, at 58 cm⁻¹ (A), a² = 0.0606 and γ² = 2.3194 Å⁴/amu, so 45a² + 7γ² = 18.97. A line's area is the activity times (ν₀ − ν)⁴ (n + 1)/ν, where ν₀ is the laser's 18,797 cm⁻¹ and n is the mode's occupation, here 3.120 at 300 K. These modes include polar ones. Light that is sent straight back makes a wave along its own path, whose field mixes those modes and moves some of their scattering to other frequencies. So the waves were found for 300 directions, and each one's scattering was shared among the modes that it is made of, with a weight of 1/(1 + (Δ/15 cm⁻¹)⁴) for its distance Δ from each. That usually lowers a polar line's activity, and mixing can raise it. The depolarisation ratios are those of the plain tensors. For this line the activity that is seen becomes 19.14. As the share of the light that is sent straight back, this line's is 187 × 10⁻⁹ per cm and steradian.

| cm⁻¹ | Symmetry | a² | γ² | Activity (Å⁴/amu) | Activity seen | Depolarisation | Area (strongest = 100) | Kinetic energy and motion |
| --- | --- | --- | --- | --- | --- | --- | --- | --- |
| 31.8 | A | 0.0009 | 0.113 | 0.829 | 0.692 | 0.69 | 11.4 | Pb 62%, O 20%, Sn 17% |
| 32.5 | A | 0.0028 | 0.122 | 0.980 | 1.09 | 0.60 | 17.2 | Pb 54%, Sn 23%, O 20% |
| 38.7 | A | 0.0127 | 0.0048 | 0.603 | 0.700 | 0.02 | 7.9 | Pb 52%, Sn 25%, O 21% |
| 39.2 | A | 0.0058 | 0.0243 | 0.430 | 0.409 | 0.20 | 4.5 | Pb 49%, Sn 32%, O 17% |
| 42.5 | A | 0.0377 | 0.420 | 4.64 | 4.77 | 0.37 | 44.9 | O 41%, Pb 38%, Sn 18% |
| 51.6 | A | 0.0004 | 0.293 | 2.07 | 2.17 | 0.74 | 14.1 | Pb 61%, Sn 20%, O 17% |
| 53.4 | A | 0.0636 | 0.144 | 3.87 | 3.87 | 0.13 | 23.6 | O 44%, Pb 33%, Sn 20% |
| 54.1 | A | 0.0041 | 1.22 | 8.70 | 8.32 | 0.72 | 49.5 | Pb 45%, Sn 31%, O 22% |
| 58.0 | A | 0.0606 | 2.32 | 19.0 | 19.1 | 0.58 | 100.0 | Pb 54%, O 33% |
| 61.9 | A | 0.0071 | 1.64 | 11.8 | 12.1 | 0.71 | 55.8 | Pb 50%, Sn 24%, O 23% |
| 63.1 | A | 0.0068 | 0.684 | 5.10 | 6.72 | 0.67 | 29.9 | Pb 49%, O 27%, Sn 21% |
| 64.6 | A | 0.0260 | 1.87 | 14.3 | 13.7 | 0.65 | 58.4 | Sn 43%, O 33%, Pb 21% |
| 66.4 | A | 0.0041 | 3.45 | 24.3 | 23.8 | 0.74 | 96.4 | Sn 47%, Pb 27%, O 23% |
| 72.6 | A | 0.0026 | 2.17 | 15.3 | 13.9 | 0.74 | 47.7 | Sn 50%, O 27%, Pb 20% |
| 73.6 | A | 0.0008 | 0.605 | 4.27 | 6.09 | 0.74 | 20.4 | Pb 50%, Sn 28%, O 19% |
| 76.4 | A | 0.0040 | 0.567 | 4.15 | 3.53 | 0.69 | 11.0 | Pb 48%, O 27%, Sn 22% |
| 80.9 | A | 0.0357 | 0.364 | 4.15 | 3.84 | 0.36 | 10.8 | Pb 52%, Sn 32% |
| 82.4 | A | 0.442 | 0.367 | 22.4 | 20.6 | 0.05 | 56.2 | Pb 53%, O 23%, Sn 22% |
| 84.1 | A | 0.102 | 0.289 | 6.60 | 7.21 | 0.15 | 18.9 | Pb 48%, Sn 33%, O 18% |
| 86.9 | A | 0.350 | 1.08 | 23.3 | 20.4 | 0.16 | 50.4 | O 41%, Sn 34%, Pb 21% |
| 92.9 | A | 0.466 | 0.779 | 26.4 | 27.8 | 0.10 | 60.7 | Pb 40%, Sn 34%, O 22% |
| 94.9 | A | 0.352 | 0.515 | 19.5 | 17.4 | 0.09 | 36.7 | Pb 40%, O 35%, Sn 22% |
| 96.1 | A | 0.251 | 0.968 | 18.1 | 16.9 | 0.19 | 34.7 | O 36%, Sn 31%, Pb 30% |
| 101.1 | A | 0.0238 | 0.500 | 4.57 | 12.5 | 0.49 | 23.4 | Pb 41%, O 39%, Sn 16% |
| 105.1 | A | 0.0950 | 0.182 | 5.55 | 6.57 | 0.11 | 11.5 | Sn 36%, O 34%, Pb 27% |
| 108.6 | A | 0.110 | 0.107 | 5.68 | 5.86 | 0.06 | 9.7 | O 57%, Sn 20%, Pb 19% |
| 112.8 | A | 0.107 | 0.312 | 6.98 | 4.69 | 0.15 | 7.2 | Pb 50%, O 36% |
| 113.7 | A | 0.163 | 0.100 | 8.05 | 4.53 | 0.04 | 6.9 | Pb 43%, O 36%, Sn 19% |
| 119.0 | A | 0.0061 | 0.128 | 1.17 | 1.89 | 0.49 | 2.6 | O 58%, Pb 22%, Sn 16% |
| 121.9 | A | 0.0578 | 0.392 | 5.34 | 4.27 | 0.28 | 5.7 | O 49%, Pb 24%, Sn 24% |
| 134.0 | A | 0.0049 | 2.96 | 21.0 | 19.0 | 0.74 | 21.7 | O 73%, Sn 15% |
| 137.2 | A | 0.0917 | 0.399 | 6.92 | 8.24 | 0.21 | 9.0 | O 69%, Sn 17% |
| 140.4 | A | 0.0070 | 3.72 | 26.3 | 23.1 | 0.73 | 24.2 | O 77%, Sn 16% |
| 144.0 | A | 0.0063 | 1.89 | 13.5 | 14.9 | 0.72 | 15.0 | O 80% |
| 155.1 | A | 0.0084 | 0.359 | 2.89 | 3.10 | 0.59 | 2.7 | O 75% |
| 159.7 | A | 0.0798 | 1.09 | 11.2 | 11.0 | 0.41 | 9.3 | O 82% |
| 163.6 | A | 0.0714 | 0.125 | 4.08 | 4.08 | 0.10 | 3.3 | O 74% |
| 176.6 | A | 0.359 | 0.123 | 17.0 | 16.9 | 0.02 | 12.0 | O 80%; turns BO₃ groups |
| 183.6 | A | 0.0737 | 0.192 | 4.66 | 4.60 | 0.14 | 3.1 | O 81% |
| 197.9 | A | 0.0651 | 0.120 | 3.77 | 3.76 | 0.11 | 2.2 | O 78% |
| 208.7 | A | 0.0253 | 0.236 | 2.80 | 2.89 | 0.34 | 1.6 | O 83% |
| 212.2 | A | 0.119 | 0.144 | 6.35 | 6.21 | 0.07 | 3.3 | O 82% |
| 266.3 | A | 0.0172 | 0.604 | 5.01 | 3.78 | 0.57 | 1.4 | O 80% |
| 279.9 | A | 0.0586 | 0.494 | 6.09 | 6.01 | 0.32 | 2.0 | O 77% |
| 283.3 | A | 0.0503 | 0.709 | 7.23 | 7.51 | 0.42 | 2.5 | O 80% |
| 295.0 | A | 0.0247 | 0.517 | 4.73 | 4.11 | 0.49 | 1.3 | O 74%, Sn 17% |
| 304.0 | A | 0.0061 | 0.710 | 5.24 | 4.47 | 0.68 | 1.3 | O 76% |
| 309.3 | A | 0.136 | 0.591 | 10.3 | 6.33 | 0.21 | 1.8 | O 74% |
| 314.1 | A | 0.163 | 0.491 | 10.7 | 8.57 | 0.16 | 2.4 | O 74% |
| 322.2 | A | 0.115 | 3.74 | 31.4 | 25.8 | 0.56 | 7.1 | O 77% |
| 332.6 | A | 0.0557 | 0.874 | 8.63 | 13.1 | 0.44 | 3.4 | O 77% |
| 338.3 | A | 0.0896 | 5.48 | 42.4 | 33.6 | 0.63 | 8.6 | O 81% |
| 343.5 | A | 0.0859 | 1.39 | 13.6 | 20.7 | 0.44 | 5.2 | O 76% |
| 349.1 | A | 0.521 | 2.83 | 43.3 | 44.0 | 0.24 | 10.7 | O 78% |
| 355.5 | A | 0.0078 | 7.44 | 52.4 | 34.1 | 0.74 | 8.1 | O 79% |
| 364.3 | A | 0.106 | 0.941 | 11.3 | 12.0 | 0.33 | 2.8 | O 74%, B 15% |
| 374.4 | A | 0.0026 | 3.62 | 25.4 | 15.3 | 0.74 | 3.4 | O 78% |
| 391.9 | A | 0.321 | 0.356 | 16.9 | 15.5 | 0.07 | 3.2 | O 75% |
| 394.8 | A | 0.0201 | 0.800 | 6.50 | 14.3 | 0.58 | 2.9 | O 79% |
| 417.7 | A | 9.25 | 0.429 | 419 | 402 | 0.00 | 75.7 | O 66%, B 21% |
| 566.0 | A | 0.456 | 0.951 | 27.2 | 27.3 | 0.12 | 3.4 | O 88%; bends BO₃ groups |
| 569.6 | A | 0.0468 | 2.07 | 16.6 | 15.3 | 0.60 | 1.9 | O 92%; bends BO₃ groups |
| 571.9 | A | 0.107 | 1.73 | 16.9 | 18.6 | 0.44 | 2.3 | O 92%; bends BO₃ groups |
| 591.3 | A | 0.0030 | 2.56 | 18.1 | 18.7 | 0.74 | 2.2 | O 90%; bends BO₃ groups |
| 595.2 | A | 0.193 | 2.08 | 23.2 | 21.0 | 0.37 | 2.5 | O 88%; bends BO₃ groups |
| 600.2 | A | 0.0382 | 0.861 | 7.75 | 12.1 | 0.50 | 1.4 | O 88%; bends BO₃ groups |
| 613.4 | A | 0.189 | 5.91 | 49.9 | 46.5 | 0.55 | 5.2 | O 89%; bends BO₃ groups |
| 624.7 | A | 0.147 | 6.88 | 54.8 | 49.3 | 0.60 | 5.4 | O 89%; bends BO₃ groups |
| 626.4 | A | 0.0042 | 5.21 | 36.6 | 36.2 | 0.74 | 3.9 | O 91%; bends BO₃ groups |
| 628.7 | A | 0 | 1.61 | 11.3 | 17.2 | 0.75 | 1.9 | O 87%; bends BO₃ groups |
| 633.4 | A | 0.0450 | 4.13 | 30.9 | 30.1 | 0.67 | 3.2 | O 90%; bends BO₃ groups |
| 635.9 | A | 0.293 | 6.22 | 56.7 | 56.3 | 0.49 | 6.0 | O 90%; bends BO₃ groups |
| 719.2 | A | 0.0013 | 0.138 | 1.02 | 2.69 | 0.68 | 0.2 | B 77%, O 23%; bends BO₃ groups |
| 720.4 | A | 0.0001 | 0.183 | 1.29 | 7.01 | 0.74 | 0.6 | B 77%, O 23%; bends BO₃ groups |
| 722.6 | A | 0.0320 | 0.604 | 5.67 | 8.87 | 0.47 | 0.8 | B 77%, O 23%; bends BO₃ groups |
| 726.7 | A | 0.338 | 0.298 | 17.3 | 16.3 | 0.05 | 1.5 | B 75%, O 25%; bends BO₃ groups |
| 728.7 | A | 0.117 | 0.157 | 6.37 | 6.49 | 0.08 | 0.6 | B 76%, O 24%; bends BO₃ groups |
| 734.8 | A | 4.00 | 1.05 | 187 | 171 | 0.02 | 15.2 | B 70%, O 29%; bends BO₃ groups |
| 935.7 | A | 0.111 | 1.65 | 16.6 | 16.5 | 0.43 | 1.1 | O 100%; stretches B–O symmetrically |
| 941.7 | A | 0.0002 | 0.637 | 4.46 | 4.54 | 0.75 | 0.3 | O 100%; stretches B–O symmetrically |
| 951.2 | A | 0.0002 | 0.356 | 2.50 | 2.34 | 0.75 | 0.2 | O 99%; stretches B–O symmetrically |
| 952.7 | A | 0.0040 | 0.448 | 3.31 | 3.46 | 0.68 | 0.2 | O 99%; stretches B–O symmetrically |
| 959.3 | A | 0.0051 | 0.714 | 5.23 | 5.43 | 0.69 | 0.3 | O 99%; stretches B–O symmetrically |
| 962.2 | A | 0.0461 | 0.950 | 8.72 | 8.68 | 0.49 | 0.5 | O 98%; stretches B–O symmetrically |
| 1195.4 | A | 0.0627 | 29.5 | 209 | 141 | 0.73 | 6.8 | B 74%, O 26%; stretches B–O out of phase |
| 1199.7 | A | 0.173 | 28.9 | 210 | 149 | 0.70 | 7.1 | B 74%, O 26%; stretches B–O out of phase |
| 1213.2 | A | 0.0021 | 3.90 | 27.4 | 190 | 0.75 | 9.0 | B 74%, O 26%; stretches B–O out of phase |
| 1214.1 | A | 0.0022 | 54.2 | 380 | 382 | 0.75 | 18.0 | B 74%, O 26%; stretches B–O out of phase |
| 1224.0 | A | 0.182 | 33.3 | 241 | 233 | 0.71 | 10.9 | B 74%, O 26%; stretches B–O out of phase |
| 1225.8 | A | 0.0028 | 19.9 | 139 | 147 | 0.75 | 6.8 | B 74%, O 25%; stretches B–O out of phase |
| 1238.9 | A | 0.0062 | 52.3 | 366 | 147 | 0.75 | 6.7 | B 75%, O 25%; stretches B–O out of phase |
| 1255.8 | A | 0.0100 | 20.9 | 146 | 140 | 0.75 | 6.3 | B 74%, O 26%; stretches B–O out of phase |
| 1260.8 | A | 0.0569 | 11.4 | 82.3 | 121 | 0.71 | 5.4 | B 73%, O 27%; stretches B–O out of phase |
| 1268.8 | A | 0.0913 | 35.0 | 249 | 164 | 0.73 | 7.3 | B 73%, O 27%; stretches B–O out of phase |
| 1304.8 | A | 0.622 | 5.11 | 63.8 | 64.5 | 0.32 | 2.8 | B 72%, O 28%; stretches B–O out of phase |
| 1317.8 | A | 0.110 | 5.75 | 45.2 | 47.3 | 0.62 | 2.0 | B 72%, O 28%; stretches B–O out of phase |

The Raman tensors are static ones, which hold for a laser well below the crystal's electronic transitions. On its k-mesh, r²SCAN+rVV10 gives a gap of 2.17 eV and a smallest direct gap of 2.56 eV. The r²SCAN run for the field gives a gap of 2.20 eV on its own mesh. HSE06 gives 2.71 eV, on the mesh of its run in a field. The laser's 2.33 eV lies within the range of these gaps, so the light may be absorbed, and the scattering may be resonant or nearly so.

These gaps are only a guide to where absorption starts, since semilocal functionals tend to make gaps too small, a k-mesh can miss the band edges, and excitons are left out. The modes' frequencies and symmetries don't depend on the laser, but the strengths are those of scattering far from resonance, and a spectrum measured with this laser may have different ones.

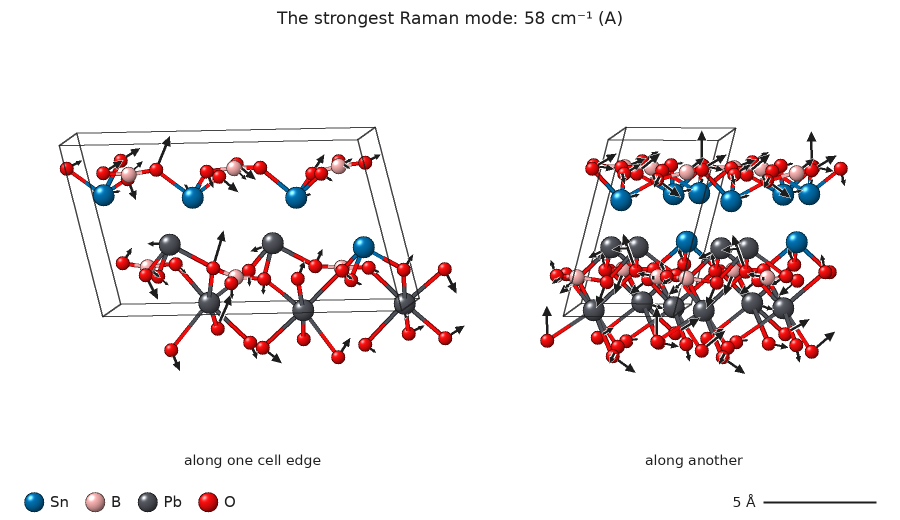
The strongest Raman mode of ordering F2-1 (P1), at 58 cm⁻¹ (A). Its kinetic energy and motion: Pb 54%, O 33%. The arrows give the atoms' displacements, much enlarged and seen along two edges of the cell. Those under 15% of the largest are left out.

With each line a Lorentzian of 6 cm⁻¹, an assumed width, the spectrum's peaks are as follows, in % of the tallest.

| cm⁻¹ | Height |
| --- | --- |
| 32 | 18.2 |
| 42 | 30.8 |
| 58 | 83.6 |
| 65 | 100.0 |
| 72 | 54.9 |
| 83 | 55.3 |
| 94 | 60.7 |
| 112 | 13.1 |
| 135 | 16.3 |
| 140 | 18.7 |
| 160 | 6.6 |
| 176 | 6.5 |
| 198 | 1.7 |
| 212 | 2.2 |
| 266 | 0.9 |
| 282 | 1.9 |
| 295 | 1.0 |
| 305 | 1.3 |
| 310 | 1.8 |
| 314 | 2.1 |
| 322 | 3.9 |
| 338 | 5.5 |
| 344 | 4.9 |
| 349 | 6.6 |
| 355 | 5.2 |
| 364 | 2.3 |
| 374 | 2.1 |
| 394 | 2.9 |
| 418 | 34.1 |
| 567 | 2.2 |
| 570 | 2.2 |
| 595 | 1.9 |
| 614 | 2.8 |
| 626 | 4.9 |
| 635 | 4.3 |
| 735 | 7.0 |
| 936 | 0.5 |
| 952 | 0.2 |
| 962 | 0.4 |
| 1196 | 4.7 |
| 1199 | 4.9 |
| 1214 | 12.7 |
| 1224 | 8.5 |
| 1239 | 3.7 |
| 1256 | 3.9 |
| 1260 | 3.8 |
| 1268 | 3.9 |
| 1305 | 1.4 |
| 1318 | 1.0 |

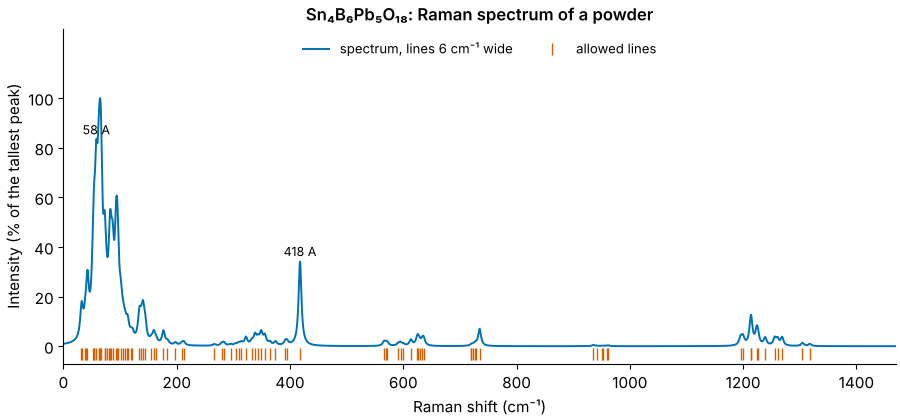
The Stokes Raman spectrum of a powder of ordering F2-1 (P1), for a laser at 532 nm and 300 K, with resonance left out, with an assumed width of 6 cm⁻¹. The ticks mark every real line that symmetry allows.

#### Error bars

The program's estimate of 0.126 Å² is 1% of the largest slope, 20 Å². An area goes as a slope's square, so the strongest lines' areas are within about 2%, and weak lines' less well.

The error bars are numerical, and rounded up. They leave out the functional's own error, which is usually the larger, and all effects of temperature.

### Ordering F2-13 (P1)

#### The Raman tensors

A vibration scatters light if it changes the polarisability. The modes are from r²SCAN+rVV10. Third-order perturbation theory in r²SCAN, in our DFT code, gives how a shift of each atom changes the cell's polarisability. It also gives an estimate of its own error.

It returned these slopes of the polarisability in Å², for a shift of each atom along each axis, and 0.187 Å² as its estimate of any one's error. They were then made to sum to zero over the atoms, and averaged over the symmetry.

| Atom | Shift | xx | yy | zz | yz | xz | xy |
| --- | --- | --- | --- | --- | --- | --- | --- |
| B1 | x | -0.2057 | 4.3308 | 0.5485 | 8.9428 | 2.0078 | -1.5724 |
| B1 | y | 1.6257 | -0.4809 | 3.1167 | -0.5097 | -0.3169 | -2.5221 |
| B1 | z | 2.1595 | 0.5114 | 1.4657 | -1.6763 | -1.1223 | -5.6924 |
| B2 | x | -1.7372 | -2.7840 | 4.5746 | -8.5250 | -0.0882 | -0.3828 |
| B2 | y | -1.6663 | 1.4776 | -1.1173 | 1.2271 | -0.1626 | 0.0495 |
| B2 | z | -3.5980 | 1.9222 | 5.6509 | 2.7340 | -3.2400 | 8.9076 |
| B3 | x | 1.3753 | 3.5451 | -1.5743 | 8.6881 | 0.7472 | -1.4767 |
| B3 | y | 2.3296 | -1.5908 | 0.1209 | -1.7734 | -0.0975 | -1.8638 |
| B3 | z | 1.5899 | -0.0810 | -5.2480 | -1.1900 | 0.6949 | -8.8608 |
| B4 | x | 0.1648 | -2.5386 | 3.6099 | -6.7506 | -3.2159 | 3.4487 |
| B4 | y | -0.9597 | 0.2207 | -0.8499 | -1.2220 | -0.7413 | 0.9893 |
| B4 | z | 0.8149 | 0.4194 | -2.0469 | 2.0011 | -0.4169 | 6.7455 |
| B5 | x | 0.7547 | 2.1286 | -2.6165 | 5.0274 | 1.9848 | -3.8037 |
| B5 | y | 1.3890 | -0.5383 | 1.2521 | 0.0799 | 0.2330 | -1.5459 |
| B5 | z | 1.6153 | -1.4227 | -0.3543 | -4.9385 | 0.8655 | -7.0946 |
| B6 | x | -0.6916 | -1.7355 | 2.6646 | -4.4247 | -2.6795 | 3.9849 |
| B6 | y | -1.7757 | 0.2411 | -0.9403 | -0.9121 | 0.0191 | 1.4088 |
| B6 | z | -0.9148 | 0.7589 | -1.2935 | 3.6272 | -0.9633 | 6.6774 |
| O1 | x | -1.9027 | -4.5095 | -3.9354 | -4.1595 | -1.5812 | -2.8158 |
| O1 | y | -3.1159 | -3.5586 | -4.8379 | -2.0900 | -0.2756 | -0.1432 |
| O1 | z | -1.4750 | -1.7816 | -5.7885 | -1.8979 | 0.6309 | 2.5783 |
| O2 | x | 0.7337 | 3.1374 | 0.4684 | 3.4828 | 0.4743 | 2.8685 |
| O2 | y | 2.1043 | 2.6307 | 0.6365 | 0.9550 | 0.5255 | 0.7502 |
| O2 | z | -1.8810 | -2.9400 | -1.5449 | -1.8488 | -0.1567 | -3.4217 |
| O3 | x | 3.7899 | 0.9952 | 4.5690 | -1.3396 | 1.7952 | 0.0515 |
| O3 | y | -4.0737 | -3.7717 | -4.2417 | -0.4231 | 0.0849 | 2.2853 |
| O3 | z | -1.0444 | -1.8165 | 4.8322 | -1.0790 | 1.4036 | 4.9937 |
| O4 | x | -3.2709 | -0.9024 | 2.8795 | -3.6864 | -0.2632 | 1.3530 |
| O4 | y | -2.7074 | -3.3204 | -4.6314 | 0.9015 | -0.8319 | -0.6694 |
| O4 | z | 0.5735 | 1.0494 | 4.5165 | -1.0070 | -0.9491 | 1.6358 |
| O5 | x | -1.4031 | -0.4997 | -2.6108 | 3.1712 | 0.2428 | 0.3983 |
| O5 | y | 1.7304 | 1.3141 | 2.5379 | -0.5296 | -0.1573 | 1.0797 |
| O5 | z | -1.4875 | -0.8287 | -1.5363 | 1.7407 | 0.9377 | -1.3488 |
| O6 | x | 0.9603 | 0.6005 | 0.8997 | 0.0454 | -0.4016 | -0.3401 |
| O6 | y | 2.5213 | 3.0090 | 2.1471 | -0.1603 | -0.5318 | -3.2732 |
| O6 | z | 2.5472 | 2.5478 | 0.5816 | 1.3875 | 0.6363 | -3.5585 |
| O7 | x | -1.5584 | -2.6760 | -1.7131 | -2.9990 | -0.3057 | -2.8181 |
| O7 | y | -2.3315 | -1.9248 | -0.1103 | -0.8157 | 0.0844 | -0.0019 |
| O7 | z | 2.5203 | 1.7305 | 2.1443 | 0.4819 | 0.1382 | 3.2615 |
| O8 | x | -1.0954 | 2.0033 | -0.7478 | 2.4213 | 1.7175 | 1.8528 |
| O8 | y | 4.2239 | 4.8090 | 4.1477 | 3.1310 | 0.3467 | 0.0332 |
| O8 | z | -0.5782 | -0.6687 | 4.0240 | 0.1927 | -1.1730 | -2.0302 |
| O9 | x | 0.9889 | 0.3078 | 2.7317 | -3.6389 | 0.0540 | -0.1930 |
| O9 | y | -1.5470 | -1.9036 | -3.3989 | 1.1438 | -0.0539 | -1.6661 |
| O9 | z | 2.0048 | 1.1849 | 2.2225 | -1.8396 | -0.9724 | 1.4571 |
| O10 | x | 0.0207 | -0.1949 | -0.4225 | -0.0747 | 0.2854 | 0.1835 |
| O10 | y | -3.0847 | -3.0650 | -1.3165 | 0.6255 | 0.9474 | 3.3168 |
| O10 | z | -1.6604 | -1.7827 | 1.1134 | -0.4498 | -0.6211 | 3.9888 |
| O11 | x | 5.0725 | 0.8828 | -2.6988 | 4.2579 | 0.1554 | -0.9639 |
| O11 | y | 2.1672 | 3.2357 | 5.0979 | -0.0720 | 1.1812 | 0.5230 |
| O11 | z | -1.7246 | -2.2912 | -6.8603 | 0.1966 | 1.4417 | -1.6462 |
| O12 | x | -5.7989 | -1.7807 | -4.5114 | 1.4752 | -1.4505 | 1.0157 |
| O12 | y | 2.7311 | 3.0117 | 3.4293 | 1.3398 | -0.7279 | -1.5382 |
| O12 | z | 1.9462 | 1.4944 | -3.7402 | 1.2783 | 0.2924 | -3.9870 |
| O13 | x | -1.1036 | -2.4831 | 0.2634 | -1.9082 | -0.4164 | -2.5010 |
| O13 | y | -3.8380 | -1.9215 | -0.3650 | 0.1670 | -1.0421 | -0.4520 |
| O13 | z | 0.3018 | 1.7690 | -0.9367 | 2.0818 | -0.1055 | 2.7841 |
| O14 | x | -0.4813 | 2.3920 | -0.7892 | 2.4936 | 1.0536 | 2.0868 |
| O14 | y | 3.5370 | 3.6213 | 0.9266 | 1.1184 | 1.3327 | 0.3670 |
| O14 | z | -0.1650 | -1.2152 | 2.4118 | -1.2157 | -0.1921 | -2.1580 |
| O15 | x | -0.5144 | 0.1911 | 3.8910 | -3.0804 | -0.1516 | -0.3705 |
| O15 | y | -1.4737 | -0.9555 | -2.3987 | 2.0382 | 0.5555 | -0.7937 |
| O15 | z | 0.9031 | -0.1787 | -0.0493 | -2.6650 | -0.9951 | 1.1121 |
| O16 | x | 0.7491 | -0.8198 | -1.2665 | -1.6717 | 1.5418 | -0.4462 |
| O16 | y | -2.8854 | -2.5159 | -1.3813 | 1.6705 | 0.9038 | 3.3836 |
| O16 | z | -1.4382 | -0.8544 | 0.3677 | 0.3578 | 0.3627 | 3.0291 |
| O17 | x | -0.0491 | -0.2265 | -4.6216 | 2.9818 | 0.1136 | 0.2334 |
| O17 | y | 1.0426 | 1.0556 | 2.6177 | -0.8491 | -0.4178 | 0.4024 |
| O17 | z | -2.7152 | -1.0610 | -2.1981 | 2.5708 | 1.5762 | -1.6943 |
| O18 | x | 0.4373 | 0.6996 | 0.7238 | 1.3259 | -1.2109 | 0.0418 |
| O18 | y | 2.5202 | 2.6687 | 1.1367 | -0.7382 | -0.1473 | -3.2997 |
| O18 | z | 1.4282 | 1.4177 | 0.2152 | 0.9085 | -0.5653 | -3.5753 |
| Sn1 | x | 2.3921 | -0.1187 | -1.5621 | -1.1082 | 13.5955 | -7.3876 |
| Sn1 | y | -14.7378 | -9.4863 | -16.6115 | -1.9883 | -0.9370 | -0.2331 |
| Sn1 | z | 15.3405 | -1.3053 | -8.1476 | -10.6794 | -1.3142 | -1.5203 |
| Sn2 | x | -2.0937 | -0.2770 | 1.3342 | 0.7896 | -14.3483 | 8.0272 |
| Sn2 | y | 17.2179 | 9.9368 | 16.2431 | 2.1255 | 0.6961 | 0.2426 |
| Sn2 | z | -18.8276 | 0.8730 | 7.0405 | 10.4470 | 1.4972 | 1.0273 |
| Sn3 | x | 1.0997 | -0.1288 | 0.3246 | -0.0659 | 13.9240 | -8.1012 |
| Sn3 | y | -18.0739 | -10.9552 | -14.4392 | -1.7507 | -0.7784 | 0.4083 |
| Sn3 | z | 15.7943 | -2.2772 | -4.4889 | -8.9524 | -0.9089 | -1.1444 |
| Sn4 | x | -1.1622 | -0.9606 | -1.0292 | -1.0841 | -12.5826 | 7.8781 |
| Sn4 | y | 16.2461 | 9.1368 | 12.3094 | 0.6082 | 0.4281 | 0.1361 |
| Sn4 | z | -14.8347 | 1.7518 | 4.0606 | 8.4244 | 1.5923 | 1.2972 |
| Pb1 | x | -1.2371 | -0.8703 | 0.1563 | -0.5539 | -6.7586 | 5.3659 |
| Pb1 | y | 11.5071 | 15.7306 | 21.1255 | 4.0398 | 1.2469 | -0.9091 |
| Pb1 | z | -5.7795 | 1.8589 | 0.4336 | 9.0276 | -0.7213 | -0.0412 |
| Pb2 | x | 2.1252 | 0.5532 | 0.4545 | -0.2983 | 0.4822 | -0.3943 |
| Pb2 | y | 0.1206 | 0.2643 | -0.2008 | 1.8035 | -0.0400 | 1.3268 |
| Pb2 | z | 0.2109 | 0.5779 | 0.4758 | -0.6884 | 0.1585 | -0.3238 |
| Pb3 | x | 2.4234 | 0.7280 | -0.5972 | 0.3244 | 6.3227 | -4.7227 |
| Pb3 | y | -11.8889 | -14.3852 | -18.8107 | -4.1785 | -0.0534 | -0.0944 |
| Pb3 | z | 8.8999 | 0.9349 | 4.2923 | -8.6421 | 1.3274 | -1.1642 |
| Pb4 | x | -0.8817 | 0.0537 | 0.1324 | 0.2892 | -0.8778 | 0.2288 |
| Pb4 | y | 0.8131 | -0.6251 | -0.2037 | -3.3808 | -0.8439 | 0.1079 |
| Pb4 | z | -0.9755 | -0.2108 | -2.2984 | 1.1244 | 0.0481 | 0.1892 |
| Pb5 | x | 2.0997 | 0.9570 | 0.4700 | -0.3475 | -0.1661 | -0.7288 |
| Pb5 | y | 0.3324 | -1.3650 | -0.9902 | -1.5811 | -0.4285 | 2.1954 |
| Pb5 | z | 0.4492 | -0.0866 | 0.6833 | 0.1878 | 0.8134 | -0.4230 |

Summing over the atoms with a mode's eigenvector, over the roots of the masses, gives its Raman tensor, in Å²/√amu. A degenerate mode has one for each partner.

| cm⁻¹ | Symmetry | xx | yy | zz | yz | xz | xy |
| --- | --- | --- | --- | --- | --- | --- | --- |
| 14.8 | A | 0.079 | 0.002 | 0.048 | -0.095 | -0.025 | 0.047 |
| 36.2 | A | 0.001 | -0.069 | -0.052 | -0.124 | 0.038 | -0.050 |
| 39.1 | A | 0.280 | -0.034 | -0.291 | -0.130 | -0.118 | -0.041 |
| 45.4 | A | -0.227 | 0.095 | -0.033 | -0.093 | 0.065 | -0.102 |
| 47.6 | A | 0.048 | 0.192 | 0.335 | 0.095 | 0.042 | 0.008 |
| 51.2 | A | -0.451 | 0.015 | -0.092 | 0.066 | 0.156 | -0.072 |
| 53.0 | A | 0.305 | -0.009 | 0.050 | -0.125 | 0.058 | 0.038 |
| 56.3 | A | -0.603 | 0.263 | 0.510 | 0.523 | -0.070 | 0.059 |
| 60.3 | A | 0.052 | -0.099 | -0.076 | -0.328 | -0.755 | 0.286 |
| 62.7 | A | -0.021 | -0.115 | -0.034 | 0.038 | 0.486 | -0.113 |
| 65.4 | A | 0.058 | -0.011 | 0.311 | 0.107 | -0.157 | 0.160 |
| 67.7 | A | -1.068 | 0.112 | 0.819 | 0.543 | -0.679 | 0.398 |
| 69.6 | A | -0.679 | 0.057 | 0.223 | 0.286 | 0.278 | 0.066 |
| 73.8 | A | -0.172 | 0.084 | -0.178 | -0.083 | 0.712 | -0.166 |
| 76.3 | A | -1.028 | 0.201 | 0.558 | 0.491 | 0.266 | 0.168 |
| 77.8 | A | -0.909 | 0.122 | 0.570 | 0.311 | 0.217 | 0.089 |
| 82.6 | A | -0.176 | 0.041 | -0.122 | -0.049 | -0.520 | 0.177 |
| 87.1 | A | -0.560 | -0.229 | -0.291 | 0.046 | 0.073 | -0.007 |
| 88.4 | A | 0.354 | 0.089 | 0.313 | 0.135 | 0.724 | -0.115 |
| 90.7 | A | 0.443 | 0.034 | 0.290 | 0.119 | 0.681 | -0.138 |
| 93.4 | A | 1.628 | 0.599 | 0.946 | 0.198 | 0.230 | -0.089 |
| 95.4 | A | -0.912 | -0.401 | -0.792 | -0.018 | -0.034 | 0.044 |
| 97.6 | A | 0.386 | 0.023 | -0.034 | -0.210 | -0.024 | 0.041 |
| 99.3 | A | 0.619 | 0.301 | 1.128 | -0.092 | 0.190 | -0.039 |
| 103.6 | A | -0.007 | -0.027 | -0.447 | 0.114 | -0.049 | -0.043 |
| 107.7 | A | 0.016 | -0.066 | -0.016 | 0.054 | 0.179 | -0.073 |
| 111.5 | A | 0.364 | 0.263 | 0.404 | 0.198 | -0.038 | -0.151 |
| 114.4 | A | -0.792 | -0.143 | -0.173 | -0.127 | 0.592 | -0.274 |
| 118.8 | A | 0.091 | 0.041 | 0.287 | 0.025 | 0.212 | 0.021 |
| 124.0 | A | 0.436 | 0.211 | 1.111 | 0.294 | -0.030 | -0.064 |
| 133.4 | A | 0.713 | 0.053 | -0.404 | -0.444 | 0.839 | -0.100 |
| 139.5 | A | 0.370 | -0.054 | -0.237 | -0.255 | -0.295 | 0.035 |
| 146.5 | A | -0.735 | 0.191 | 0.471 | 0.443 | 0.107 | -0.144 |
| 148.8 | A | 0.044 | -0.005 | 0.193 | -0.046 | 1.126 | -0.298 |
| 151.5 | A | 0.446 | 0.195 | 0.396 | 0.070 | 0.129 | -0.098 |
| 153.2 | A | 0.787 | -0.210 | -0.324 | -0.379 | 0.352 | -0.197 |
| 160.0 | A | 0.123 | 0.276 | -0.020 | -0.074 | -0.249 | 0.201 |
| 174.7 | A | 0.646 | 0.674 | 1.097 | 0.212 | -0.043 | 0.082 |
| 189.6 | A | 0.061 | -0.237 | -0.113 | -0.128 | -0.220 | 0.170 |
| 193.2 | A | -0.635 | 0.168 | -0.127 | 0.247 | 0.097 | -0.084 |
| 206.3 | A | 0.470 | 0.372 | 0.111 | -0.137 | -0.047 | -0.179 |
| 213.3 | A | -0.060 | -0.071 | 0.038 | 0.094 | -0.074 | 0.111 |
| 258.5 | A | -0.024 | 0.029 | 0.105 | -0.047 | -0.071 | -0.202 |
| 275.3 | A | 0.079 | 0.193 | 0.135 | 0.424 | -0.175 | 0.444 |
| 282.8 | A | 0.001 | 0.285 | 0.133 | 0.509 | 0.064 | 0.099 |
| 284.1 | A | -0.366 | -0.437 | -0.193 | -0.313 | 0.200 | 0.116 |
| 307.3 | A | -0.114 | -0.405 | -0.313 | -0.503 | -0.187 | 0.411 |
| 309.4 | A | -0.085 | -0.237 | -0.270 | -0.182 | -0.027 | -0.035 |
| 314.5 | A | 0.331 | 0.276 | -0.225 | 0.049 | -0.333 | 0.583 |
| 322.3 | A | 0.030 | 0.788 | 0.388 | 1.105 | 0.273 | -0.612 |
| 329.9 | A | 0.440 | 0.051 | -0.579 | -0.065 | -0.305 | 0.250 |
| 337.0 | A | -0.401 | -0.043 | -0.283 | 0.473 | 0.229 | -0.850 |
| 344.9 | A | 0.496 | -0.157 | 0.126 | -0.774 | 0.029 | 0.236 |
| 352.7 | A | -0.806 | -0.206 | -0.130 | 0.738 | -0.437 | 0.629 |
| 361.5 | A | -0.340 | 0.180 | 0.322 | 0.213 | 0.128 | -0.541 |
| 366.0 | A | 0.310 | 0.213 | 0.778 | -0.373 | -0.233 | 0.738 |
| 370.3 | A | -0.396 | 0.128 | -0.465 | 0.909 | -0.234 | 1.271 |
| 375.3 | A | 0.662 | 0.663 | 1.349 | 0.249 | 0.316 | -0.140 |
| 390.1 | A | -0.283 | -0.125 | -0.260 | 0.245 | 0.024 | 0.295 |
| 413.1 | A | -3.262 | -3.563 | -2.948 | -0.021 | -0.095 | 0.022 |
| 567.0 | A | -0.018 | -0.206 | -0.669 | -0.242 | 0.293 | -0.340 |
| 569.7 | A | 0.324 | 0.282 | 0.662 | 0.484 | 0.209 | 0.308 |
| 578.2 | A | -0.201 | -0.414 | -0.367 | -0.405 | -0.416 | -0.029 |
| 581.5 | A | -0.824 | -0.399 | -0.475 | -0.155 | -0.280 | 0.643 |
| 588.2 | A | 0.674 | 0.075 | 0.754 | -0.527 | -0.538 | 0.419 |
| 598.5 | A | -0.149 | 0.049 | -0.618 | 0.270 | 0.334 | -0.520 |
| 612.7 | A | -0.213 | 0.343 | 0.670 | 0.693 | 0.105 | 0.708 |
| 620.5 | A | 0.489 | -0.335 | 0.386 | -1.092 | -1.283 | 0.465 |
| 624.1 | A | -1.067 | 0.453 | 1.537 | 0.924 | -0.336 | 0.742 |
| 624.5 | A | -0.545 | -0.279 | -0.599 | -0.434 | -0.175 | 0.135 |
| 628.0 | A | 0.106 | -0.686 | -0.750 | -1.130 | -0.484 | -0.182 |
| 637.4 | A | 1.598 | 0.518 | 0.535 | -0.146 | 0.395 | -0.720 |
| 720.0 | A | -0.135 | 0.127 | -0.221 | 0.506 | 0.075 | 0.208 |
| 721.2 | A | -0.021 | -0.107 | -0.066 | 0.031 | -0.080 | 0.332 |
| 722.7 | A | -0.053 | -0.015 | -0.092 | 0.038 | -0.063 | -0.064 |
| 726.7 | A | -0.774 | -0.379 | -1.121 | -0.076 | -0.013 | -0.231 |
| 727.4 | A | 0.418 | 0.213 | 0.233 | 0.107 | 0.056 | -0.160 |
| 735.2 | A | 2.396 | 1.294 | 2.156 | 0.219 | -0.016 | -0.071 |
| 933.7 | A | -0.734 | 0.375 | -0.078 | 0.040 | -0.040 | 0.450 |
| 937.4 | A | 0.362 | -0.319 | 0.162 | 0.259 | 0.307 | -0.117 |
| 943.1 | A | -0.158 | -0.035 | -0.074 | -0.454 | -0.068 | -0.219 |
| 945.8 | A | 0.148 | -0.315 | 0.191 | 0.079 | -0.123 | 0.292 |
| 968.7 | A | -0.083 | 0.180 | -0.008 | 0.024 | 0.005 | -0.064 |
| 971.8 | A | -0.209 | -0.602 | 0.195 | -0.279 | -0.143 | 0.136 |
| 1185.1 | A | 0.786 | 1.109 | -0.095 | 1.807 | 0.063 | -2.017 |
| 1203.5 | A | 0.447 | 1.085 | -1.928 | 3.154 | 0.176 | 1.420 |
| 1212.2 | A | -0.502 | 0.068 | 0.345 | 0.013 | 0.592 | -0.026 |
| 1215.7 | A | 0.608 | 0.665 | -1.786 | 1.414 | 0.119 | -2.906 |
| 1218.1 | A | 0.512 | 0.449 | -0.640 | 1.313 | 0.378 | -2.743 |
| 1228.0 | A | -0.852 | 0.596 | -0.020 | 2.110 | -0.501 | 3.894 |
| 1239.9 | A | -0.328 | -1.341 | 1.056 | -3.563 | -0.764 | -0.651 |
| 1251.8 | A | 0.335 | -0.073 | 0.298 | -0.396 | 0.097 | 0.390 |
| 1267.4 | A | 0.578 | -1.057 | 0.077 | -2.197 | -0.381 | -1.114 |
| 1268.9 | A | -0.690 | -0.369 | 0.737 | -0.922 | -0.679 | 2.062 |
| 1300.1 | A | 0.364 | -0.195 | -2.015 | -0.013 | 0.243 | -0.962 |
| 1314.5 | A | 0.156 | 0.585 | 2.784 | -0.054 | -0.864 | 0.964 |

#### The lines of a powder

A powder sees only a tensor's mean a and its anisotropy γ, summed in squares over any partners. The activity, here for each primitive cell, is 45a² + 7γ², and the depolarisation ratio is 3γ²/(45a² + 4γ²), which is 0.75 unless the mode keeps the whole symmetry. For the strongest line, at 68 cm⁻¹ (A), a² = 0.0021 and γ² = 5.4700 Å⁴/amu, so 45a² + 7γ² = 38.38. A line's area is the activity times (ν₀ − ν)⁴ (n + 1)/ν, where ν₀ is the laser's 18,797 cm⁻¹ and n is the mode's occupation, here 2.609 at 300 K. These modes include polar ones. Light that is sent straight back makes a wave along its own path, whose field mixes those modes and moves some of their scattering to other frequencies. So the waves were found for 300 directions, and each one's scattering was shared among the modes that it is made of, with a weight of 1/(1 + (Δ/15 cm⁻¹)⁴) for its distance Δ from each. That usually lowers a polar line's activity, and mixing can raise it. The depolarisation ratios are those of the plain tensors. For this line the activity that is seen becomes 37.29. As the share of the light that is sent straight back, this line's is 276 × 10⁻⁹ per cm and steradian.

| cm⁻¹ | Symmetry | a² | γ² | Activity (Å⁴/amu) | Activity seen | Depolarisation | Area (strongest = 100) | Kinetic energy and motion |
| --- | --- | --- | --- | --- | --- | --- | --- | --- |
| 14.8 | A | 0.0019 | 0.0400 | 0.364 | 0.369 | 0.49 | 18.4 | Pb 55%, O 27%, Sn 16% |
| 36.2 | A | 0.0016 | 0.0623 | 0.509 | 0.501 | 0.58 | 4.4 | Pb 67%, Sn 16% |
| 39.1 | A | 0.0002 | 0.342 | 2.41 | 2.46 | 0.74 | 18.6 | Pb 61%, Sn 21%, O 15% |
| 45.4 | A | 0.0030 | 0.149 | 1.18 | 1.04 | 0.61 | 5.9 | Pb 44%, O 36%, Sn 18% |
| 47.6 | A | 0.0368 | 0.0948 | 2.32 | 2.42 | 0.14 | 12.6 | Pb 42%, O 37%, Sn 18% |
| 51.2 | A | 0.0310 | 0.281 | 3.36 | 2.84 | 0.33 | 12.8 | Pb 46%, Sn 28%, O 24% |
| 53.0 | A | 0.0133 | 0.144 | 1.61 | 2.37 | 0.37 | 10.0 | Pb 58%, Sn 22%, O 18% |
| 56.3 | A | 0.0032 | 1.87 | 13.2 | 13.3 | 0.74 | 50.2 | Pb 62%, O 22% |
| 60.3 | A | 0.0017 | 2.30 | 16.2 | 15.9 | 0.74 | 52.7 | Pb 59%, O 24% |
| 62.7 | A | 0.0032 | 0.759 | 5.46 | 5.40 | 0.72 | 16.7 | Pb 66%, Sn 17% |
| 65.4 | A | 0.0142 | 0.270 | 2.53 | 3.25 | 0.47 | 9.3 | Sn 35%, O 32%, Pb 30% |
| 67.7 | A | 0.0021 | 5.47 | 38.4 | 37.3 | 0.75 | 100.0 | Pb 43%, Sn 30%, O 23% |
| 69.6 | A | 0.0176 | 1.18 | 9.06 | 10.7 | 0.64 | 27.1 | O 35%, Sn 32%, Pb 30% |
| 73.8 | A | 0.0079 | 1.69 | 12.2 | 11.7 | 0.71 | 26.8 | Sn 47%, O 26%, Pb 23% |
| 76.3 | A | 0.0080 | 3.10 | 22.0 | 20.8 | 0.73 | 44.7 | Sn 47%, Pb 27%, O 24% |
| 77.8 | A | 0.0052 | 2.18 | 15.5 | 15.6 | 0.73 | 32.4 | Sn 42%, Pb 34%, O 21% |
| 82.6 | A | 0.0074 | 0.951 | 6.99 | 7.54 | 0.69 | 14.0 | Pb 49%, Sn 30%, O 19% |
| 87.1 | A | 0.130 | 0.116 | 6.64 | 6.48 | 0.06 | 10.9 | Pb 59%, Sn 27% |
| 88.4 | A | 0.0634 | 1.73 | 15.0 | 19.4 | 0.53 | 31.7 | Pb 41%, Sn 33%, O 24% |
| 90.7 | A | 0.0653 | 1.62 | 14.3 | 14.1 | 0.52 | 22.0 | Pb 38%, Sn 35%, O 23% |
| 93.4 | A | 1.12 | 1.12 | 58.2 | 54.8 | 0.06 | 81.3 | O 37%, Sn 35%, Pb 24% |
| 95.4 | A | 0.493 | 0.224 | 23.7 | 21.7 | 0.03 | 30.9 | O 43%, Sn 29%, Pb 22% |
| 97.6 | A | 0.0157 | 0.296 | 2.77 | 6.75 | 0.47 | 9.3 | O 47%, Pb 39% |
| 99.3 | A | 0.466 | 0.660 | 25.6 | 22.0 | 0.08 | 29.2 | Pb 42%, Sn 29%, O 27% |
| 103.6 | A | 0.0256 | 0.237 | 2.81 | 3.17 | 0.34 | 3.9 | Pb 37%, O 36%, Sn 24% |
| 107.7 | A | 0.0005 | 0.126 | 0.903 | 1.97 | 0.72 | 2.3 | Sn 43%, O 38%, Pb 16% |
| 111.5 | A | 0.118 | 0.206 | 6.77 | 6.58 | 0.10 | 7.1 | Pb 50%, O 31%, Sn 16% |
| 114.4 | A | 0.136 | 1.73 | 18.2 | 16.3 | 0.40 | 16.8 | O 58%, Sn 22%, Pb 16% |
| 118.8 | A | 0.0195 | 0.189 | 2.20 | 5.28 | 0.35 | 5.1 | O 58%, Pb 21%, Sn 17% |
| 124.0 | A | 0.343 | 0.933 | 22.0 | 18.6 | 0.15 | 16.7 | O 71% |
| 133.4 | A | 0.0146 | 3.68 | 26.4 | 21.6 | 0.72 | 17.0 | O 67%, Sn 21% |
| 139.5 | A | 0.0007 | 0.751 | 5.29 | 6.41 | 0.74 | 4.7 | O 70% |
| 146.5 | A | 0.0006 | 1.88 | 13.2 | 14.4 | 0.75 | 9.7 | O 79% |
| 148.8 | A | 0.0060 | 4.11 | 29.0 | 26.0 | 0.74 | 16.9 | O 74%, Sn 17% |
| 151.5 | A | 0.119 | 0.147 | 6.40 | 9.24 | 0.07 | 5.8 | O 75% |
| 153.2 | A | 0.0071 | 2.04 | 14.6 | 13.9 | 0.72 | 8.6 | O 77% |
| 160.0 | A | 0.0160 | 0.388 | 3.43 | 3.35 | 0.51 | 1.9 | O 78% |
| 174.7 | A | 0.649 | 0.352 | 31.7 | 31.7 | 0.03 | 15.7 | O 84%; turns BO₃ groups |
| 189.6 | A | 0.0093 | 0.349 | 2.87 | 2.84 | 0.58 | 1.2 | O 79% |
| 193.2 | A | 0.0392 | 0.729 | 6.87 | 6.89 | 0.47 | 2.9 | O 81% |
| 206.3 | A | 0.101 | 0.262 | 6.38 | 6.44 | 0.14 | 2.4 | O 79% |
| 213.3 | A | 0.0010 | 0.0906 | 0.678 | 0.574 | 0.67 | 0.2 | O 83% |
| 258.5 | A | 0.0013 | 0.157 | 1.16 | 1.58 | 0.68 | 0.4 | O 79%; shifts BO₃ groups |
| 275.3 | A | 0.0185 | 1.23 | 9.46 | 8.73 | 0.64 | 2.1 | O 79% |
| 282.8 | A | 0.0195 | 0.880 | 7.04 | 5.69 | 0.60 | 1.3 | O 76% |
| 284.1 | A | 0.110 | 0.500 | 8.46 | 6.68 | 0.22 | 1.5 | O 79% |
| 307.3 | A | 0.0768 | 1.44 | 13.5 | 11.7 | 0.47 | 2.4 | O 76%, Sn 17% |
| 309.4 | A | 0.0389 | 0.134 | 2.69 | 7.17 | 0.18 | 1.4 | O 72%, Sn 16% |
| 314.5 | A | 0.0162 | 1.64 | 12.2 | 13.8 | 0.67 | 2.7 | O 76% |
| 322.3 | A | 0.162 | 5.44 | 45.3 | 39.8 | 0.56 | 7.5 | O 80% |
| 329.9 | A | 0.0009 | 1.27 | 8.94 | 11.7 | 0.74 | 2.1 | O 76% |
| 337.0 | A | 0.0588 | 3.10 | 24.3 | 16.3 | 0.62 | 2.9 | O 77% |
| 344.9 | A | 0.0240 | 2.29 | 17.1 | 14.6 | 0.67 | 2.5 | O 79% |
| 352.7 | A | 0.145 | 3.80 | 33.2 | 30.1 | 0.52 | 4.9 | O 77% |
| 361.5 | A | 0.0029 | 1.43 | 10.1 | 15.7 | 0.73 | 2.5 | O 76% |
| 366.0 | A | 0.188 | 2.49 | 25.9 | 28.8 | 0.41 | 4.5 | O 78% |
| 370.3 | A | 0.0598 | 7.81 | 57.3 | 46.6 | 0.69 | 7.1 | O 81% |
| 375.3 | A | 0.794 | 1.01 | 42.9 | 34.6 | 0.08 | 5.2 | O 77% |
| 390.1 | A | 0.0496 | 0.464 | 5.48 | 10.1 | 0.34 | 1.4 | O 80% |
| 413.1 | A | 10.6 | 0.313 | 480 | 466 | 0.00 | 61.0 | O 66%, B 20% |
| 567.0 | A | 0.0889 | 1.12 | 11.8 | 12.2 | 0.40 | 1.0 | O 90%; bends BO₃ groups |
| 569.7 | A | 0.179 | 1.25 | 16.8 | 15.7 | 0.29 | 1.3 | O 92%; bends BO₃ groups |
| 578.2 | A | 0.107 | 1.05 | 12.2 | 14.1 | 0.35 | 1.2 | O 90%; bends BO₃ groups |
| 581.5 | A | 0.320 | 1.70 | 26.3 | 26.5 | 0.24 | 2.2 | O 91%; bends BO₃ groups |
| 588.2 | A | 0.251 | 2.64 | 29.8 | 30.6 | 0.36 | 2.5 | O 88%; bends BO₃ groups |
| 598.5 | A | 0.0573 | 1.72 | 14.6 | 15.0 | 0.55 | 1.2 | O 88%; bends BO₃ groups |
| 612.7 | A | 0.0711 | 3.58 | 28.2 | 25.2 | 0.61 | 1.9 | O 88%; bends BO₃ groups |
| 620.5 | A | 0.0324 | 9.77 | 69.9 | 67.2 | 0.72 | 5.1 | O 89%; bends BO₃ groups |
| 624.1 | A | 0.0949 | 9.69 | 72.1 | 63.0 | 0.68 | 4.7 | O 89%; bends BO₃ groups |
| 624.5 | A | 0.225 | 0.800 | 15.7 | 25.4 | 0.18 | 1.9 | O 88%; bends BO₃ groups |
| 628.0 | A | 0.196 | 5.32 | 46.1 | 49.0 | 0.53 | 3.7 | O 86%; bends BO₃ groups |
| 637.4 | A | 0.781 | 3.23 | 57.8 | 56.3 | 0.20 | 4.1 | O 91%; bends BO₃ groups |
| 720.0 | A | 0.0058 | 1.01 | 7.35 | 8.10 | 0.70 | 0.5 | B 76%, O 24%; bends BO₃ groups |
| 721.2 | A | 0.0041 | 0.357 | 2.69 | 4.99 | 0.66 | 0.3 | B 78%, O 22%; bends BO₃ groups |
| 722.7 | A | 0.0029 | 0.0331 | 0.360 | 3.87 | 0.38 | 0.2 | B 77%, O 23%; bends BO₃ groups |
| 726.7 | A | 0.575 | 0.590 | 30.0 | 27.5 | 0.06 | 1.7 | B 76%, O 24%; bends BO₃ groups |
| 727.4 | A | 0.0831 | 0.159 | 4.85 | 5.53 | 0.11 | 0.3 | B 74%, O 26%; bends BO₃ groups |
| 735.2 | A | 3.80 | 1.17 | 179 | 171 | 0.02 | 10.4 | B 70%, O 30%; bends BO₃ groups |
| 933.7 | A | 0.0212 | 1.55 | 11.8 | 12.2 | 0.65 | 0.5 | O 99%; stretches B–O symmetrically |
| 937.4 | A | 0.0047 | 0.892 | 6.45 | 6.12 | 0.71 | 0.3 | O 100%; stretches B–O symmetrically |
| 943.1 | A | 0.0080 | 0.788 | 5.87 | 6.03 | 0.67 | 0.3 | O 99%; stretches B–O symmetrically |
| 945.8 | A | 0.0001 | 0.557 | 3.90 | 3.81 | 0.75 | 0.2 | O 99%; stretches B–O symmetrically |
| 968.7 | A | 0.0009 | 0.0695 | 0.526 | 0.603 | 0.66 | 0.0 | O 99%; stretches B–O symmetrically |
| 971.8 | A | 0.0420 | 0.828 | 7.69 | 7.59 | 0.48 | 0.3 | O 98%; stretches B–O symmetrically |
| 1185.1 | A | 0.360 | 23.2 | 178 | 183 | 0.64 | 6.1 | B 74%, O 26%; stretches B–O out of phase |
| 1203.5 | A | 0.0175 | 43.6 | 306 | 163 | 0.75 | 5.3 | B 75%, O 25%; stretches B–O out of phase |
| 1212.2 | A | 0.0009 | 1.61 | 11.3 | 80.0 | 0.75 | 2.6 | B 74%, O 26%; stretches B–O out of phase |
| 1215.7 | A | 0.0292 | 37.2 | 262 | 341 | 0.74 | 11.0 | B 75%, O 25%; stretches B–O out of phase |
| 1218.1 | A | 0.0114 | 29.4 | 207 | 223 | 0.75 | 7.2 | B 74%, O 26%; stretches B–O out of phase |
| 1228.0 | A | 0.0085 | 61.2 | 429 | 390 | 0.75 | 12.4 | B 74%, O 26%; stretches B–O out of phase |
| 1239.9 | A | 0.0417 | 45.4 | 320 | 132 | 0.74 | 4.1 | B 74%, O 26%; stretches B–O out of phase |
| 1251.8 | A | 0.0347 | 1.11 | 9.32 | 29.1 | 0.55 | 0.9 | B 73%, O 27%; stretches B–O out of phase |
| 1267.4 | A | 0.0179 | 20.7 | 146 | 147 | 0.74 | 4.5 | B 74%, O 26%; stretches B–O out of phase |
| 1268.9 | A | 0.0116 | 18.4 | 129 | 92.0 | 0.74 | 2.8 | B 73%, O 27%; stretches B–O out of phase |
| 1300.1 | A | 0.378 | 7.60 | 70.2 | 68.8 | 0.48 | 2.0 | B 72%, O 28%; stretches B–O out of phase |
| 1314.5 | A | 1.38 | 11.0 | 139 | 123 | 0.31 | 3.6 | B 72%, O 28%; stretches B–O out of phase |

The Raman tensors are static ones, which hold for a laser well below the crystal's electronic transitions. On its k-mesh, r²SCAN+rVV10 gives a gap of 2.05 eV and a smallest direct gap of 2.49 eV. The r²SCAN run for the field gives a gap of 2.11 eV on its own mesh. HSE06 gives 2.57 eV, on the mesh of its run in a field. The laser's 2.33 eV lies within the range of these gaps, so the light may be absorbed, and the scattering may be resonant or nearly so.

These gaps are only a guide to where absorption starts, since semilocal functionals tend to make gaps too small, a k-mesh can miss the band edges, and excitons are left out. The modes' frequencies and symmetries don't depend on the laser, but the strengths are those of scattering far from resonance, and a spectrum measured with this laser may have different ones.

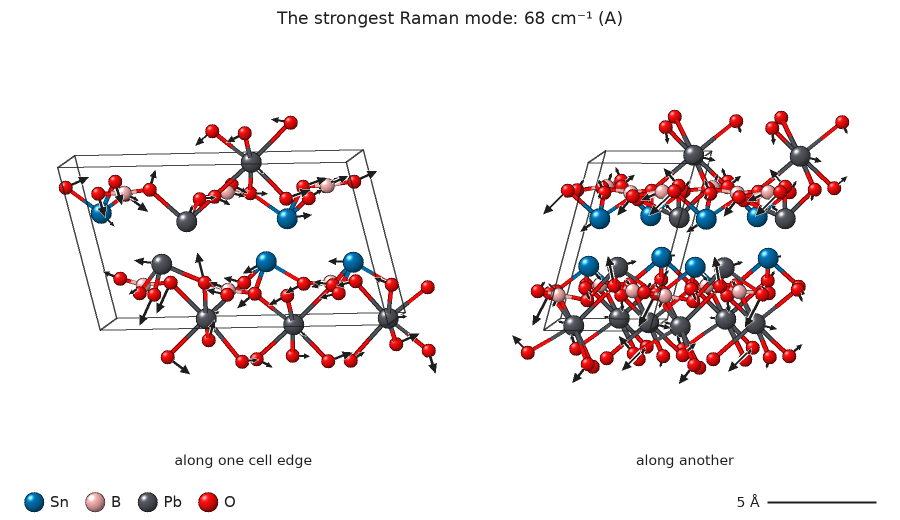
The strongest Raman mode of ordering F2-13 (P1), at 68 cm⁻¹ (A). Its kinetic energy and motion: Pb 43%, Sn 30%, O 23%. The arrows give the atoms' displacements, much enlarged and seen along two edges of the cell. Those under 15% of the largest are left out.

With each line a Lorentzian of 6 cm⁻¹, an assumed width, the spectrum's peaks are as follows, in % of the tallest.

| cm⁻¹ | Height |
| --- | --- |
| 15 | 13.0 |
| 39 | 19.3 |
| 61 | 69.7 |
| 68 | 100.0 |
| 76 | 73.8 |
| 94 | 90.1 |
| 114 | 20.0 |
| 124 | 16.2 |
| 134 | 15.1 |
| 149 | 20.3 |
| 175 | 11.0 |
| 193 | 3.0 |
| 206 | 2.1 |
| 258 | 0.6 |
| 276 | 1.8 |
| 284 | 2.1 |
| 308 | 2.9 |
| 314 | 3.1 |
| 322 | 5.5 |
| 330 | 2.7 |
| 337 | 2.8 |
| 345 | 2.7 |
| 353 | 4.1 |
| 370 | 6.9 |
| 374 | 5.4 |
| 390 | 2.0 |
| 413 | 38.6 |
| 569 | 1.5 |
| 581 | 2.2 |
| 588 | 2.1 |
| 598 | 1.2 |
| 614 | 2.2 |
| 624 | 6.6 |
| 637 | 3.2 |
| 728 | 2.2 |
| 735 | 6.8 |
| 934 | 0.5 |
| 943 | 0.3 |
| 972 | 0.2 |
| 1185 | 4.1 |
| 1204 | 4.4 |
| 1216 | 11.3 |
| 1228 | 8.9 |
| 1240 | 3.4 |
| 1252 | 1.1 |
| 1268 | 4.5 |
| 1300 | 1.5 |
| 1314 | 2.4 |

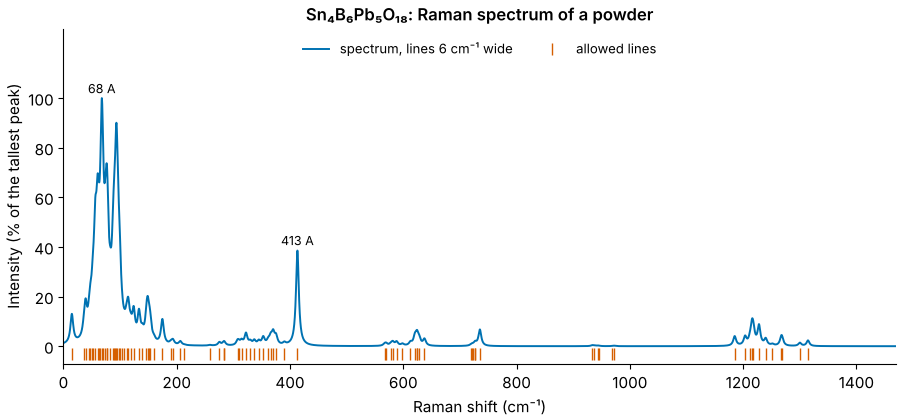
The Stokes Raman spectrum of a powder of ordering F2-13 (P1), for a laser at 532 nm and 300 K, with resonance left out, with an assumed width of 6 cm⁻¹. The ticks mark every real line that symmetry allows.

#### Error bars

The program's estimate of 0.187 Å² is 1% of the largest slope, 21.1 Å². An area goes as a slope's square, so the strongest lines' areas are within about 2%, and weak lines' less well.

The error bars are numerical, and rounded up. They leave out the functional's own error, which is usually the larger, and all effects of temperature.

### The polymorph's average

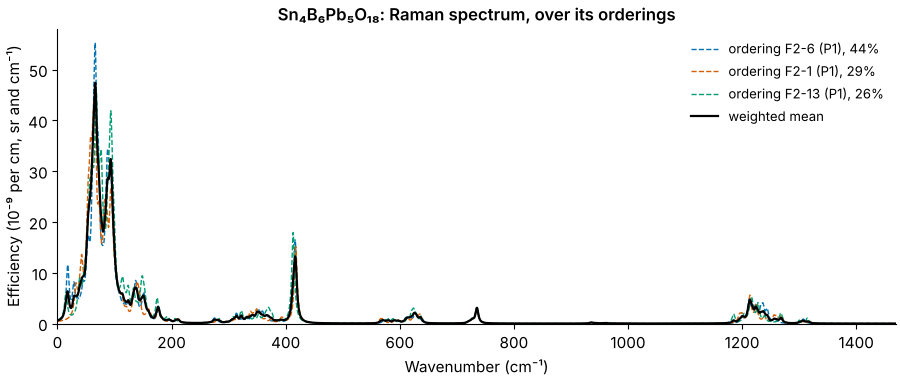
The Raman spectrum of each ordering that was calculated, with the share of the polymorph that it stands for at 300 K, and their mean, weighted by those shares alone. Real disorder would also widen the lines.

```
Our DFT code, r²SCAN, the Raman tensors by third-order perturbation theory: 33 atoms (P1 at rest), 5×3×2 k-points, 500 eV, 18 s on one NVIDIA H100 GPU
Our DFT code, r²SCAN, the Raman tensors by third-order perturbation theory: 33 atoms (P1 at rest), 5×3×2 k-points, 500 eV, 17 s on one NVIDIA H100 GPU
Our DFT code, r²SCAN, the Raman tensors by third-order perturbation theory: 33 atoms (P1 at rest), 5×3×2 k-points, 500 eV, 18 s on one NVIDIA H100 GPU
```

### Limits

The polarisability is the static one. Widths are assumed, and overtones and longitudinal lines are left out.

## The vibrations under pressure: polymorph F2 of Sn4B6Pb5O18

### Ordering F2-6 (P1)

It stands for 44% of the polymorph at 300 K. Its modes are its own, so what follows isn't averaged with other orderings.

The modes are from r²SCAN+rVV10, in our DFT code.

Pressure shortens bonds and usually raises their frequencies, and a mode that falls instead may point to a coming distortion. The elastic constants and the atoms' shifts under strain, from strained cells, gave the cell and the atoms for a small pressure of each sign. Each of those cells then had its force constants calculated as the relaxed one had, by displacements of 0.015 Å in r²SCAN+rVV10, in our DFT code.

### The squeezed cell

Its vectors, as rows in Å, are:

```
 5.0356   0.0258   0.0174
 2.4434   7.9554  -0.0005
 2.4828   2.2824  12.9455
```

It returned this stress in GPa, positive in tension:

```
-0.2220  -0.0013   0.0063
-0.0013  -0.2430   0.0035
 0.0063   0.0035  -0.2205
```

So its pressure is +0.2293 GPa from the relaxed cell's -0.0009, at a volume -1.20% from it. The largest force left on an atom is 18.6 meV/Å. Its displaced cells returned these forces in eV/Å, with the shifts in Å:

```
at rest
B1 0.00139 0.00075 0.00118
B2 0.00035 -0.00085 -0.00045
B3 -0.00505 -0.00127 -0.00704
B4 0.00051 -0.00081 -0.00244
B5 0.00209 0.00047 0.00021
B6 -0.00451 -0.00120 0.00818
O1 0.00073 0.00079 0.00134
O2 -0.00109 -0.00128 -0.00168
O3 0.00175 -0.00359 -0.00894
O4 -0.00555 -0.00191 -0.00140
O5 0.01662 -0.00022 0.00471
O6 -0.00282 0.00077 0.00323
O7 0.00856 0.00507 0.01572
O8 -0.00013 -0.00027 0.00086
O9 -0.00229 -0.00080 0.00148
O10 0.00168 -0.00045 -0.00029
O11 0.00088 -0.00024 -0.00041
O12 -0.00129 -0.00039 0.00241
O13 0.00127 0.00028 0.00071
O14 -0.00655 0.00158 -0.01710
O15 -0.00309 0.00066 -0.00112
O16 0.00162 -0.00088 -0.00141
O17 0.00157 0.00000 -0.00040
O18 -0.00087 0.00036 0.00251
Sn1 -0.00151 -0.00299 0.00133
Sn2 -0.00020 0.00066 -0.00051
Sn3 -0.00229 0.00580 -0.00143
Sn4 0.00040 0.00321 0.00042
Pb1 -0.00106 -0.00063 0.00093
Pb2 -0.00031 -0.00109 -0.00093
Pb3 -0.00015 -0.00042 0.00071
Pb4 -0.00077 -0.00187 0.00068
Pb5 0.00013 0.00072 -0.00104

B1 moved by 0.01500 0.00008 0.00005
B1 -0.71072 0.09822 -0.03469
B2 0.00328 -0.00226 0.00030
B3 -0.00306 -0.00129 -0.00581
B4 0.00162 -0.00172 -0.00206
B5 0.00385 0.00100 0.00330
B6 -0.00131 -0.00120 0.00732
O1 0.09216 0.00015 0.07637
O2 -0.00215 0.00001 -0.00235
O3 0.00553 -0.00356 -0.01056
O4 -0.00661 -0.00260 -0.00362
O5 0.01428 0.00284 0.00258
O6 -0.00112 0.00571 0.00629
O7 0.00807 0.00446 0.01432
O8 -0.00037 0.00384 0.00208
O9 -0.00420 -0.00140 0.00121
O10 0.00222 -0.00081 -0.00177
O11 0.00115 -0.00146 -0.00314
O12 -0.00250 0.00073 0.00100
O13 -0.00155 -0.00507 -0.00795
O14 -0.00711 0.00080 -0.01719
O15 0.36375 -0.05099 0.06648
O16 0.17227 -0.05102 -0.10689
O17 -0.00115 -0.00330 0.00481
O18 -0.00194 0.00084 0.00363
Sn1 -0.00314 -0.00735 0.00348
Sn2 -0.00782 0.00845 0.00132
Sn3 -0.00264 0.00702 -0.00065
Sn4 0.07643 0.00975 0.01743
Pb1 -0.00154 -0.00155 0.00180
Pb2 0.00073 -0.00493 -0.00313
Pb3 -0.01303 -0.00933 -0.00439
Pb4 -0.00120 -0.00038 0.00040
Pb5 0.02784 0.00641 -0.00991

B1 moved by -0.01500 -0.00008 -0.00005
B1 0.67932 -0.09275 0.01301
B2 -0.00256 0.00059 -0.00114
B3 -0.00697 -0.00124 -0.00829
B4 -0.00057 0.00006 -0.00283
B5 0.00033 -0.00006 -0.00287
B6 -0.00773 -0.00119 0.00905
O1 -0.08947 0.00148 -0.07471
O2 -0.00003 -0.00259 -0.00104
O3 -0.00201 -0.00354 -0.00727
O4 -0.00455 -0.00123 0.00073
O5 0.01896 -0.00329 0.00684
O6 -0.00454 -0.00422 0.00016
O7 0.00902 0.00568 0.01713
O8 0.00019 -0.00439 -0.00034
O9 -0.00039 -0.00018 0.00175
O10 0.00115 -0.00008 0.00118
O11 0.00062 0.00097 0.00232
O12 -0.00010 -0.00157 0.00377
O13 0.00395 0.00569 0.00936
O14 -0.00598 0.00235 -0.01701
O15 -0.32776 0.04304 -0.05726
O16 -0.17854 0.05472 0.11714
O17 0.00422 0.00323 -0.00549
O18 0.00018 -0.00011 0.00142
Sn1 0.00011 0.00145 -0.00084
Sn2 0.00723 -0.00713 -0.00226
Sn3 -0.00194 0.00457 -0.00221
Sn4 -0.07511 -0.00396 -0.01572
Pb1 -0.00058 0.00026 0.00006
Pb2 -0.00134 0.00276 0.00125
Pb3 0.01270 0.00853 0.00588
Pb4 -0.00035 -0.00331 0.00093
Pb5 -0.02745 -0.00455 0.00732

B1 moved by 0.00440 0.01434 0.00000
B1 -0.10980 -0.23665 -0.05814
B2 0.00330 -0.00041 -0.00247
B3 -0.00378 -0.00041 -0.00488
B4 -0.00034 -0.00175 -0.00196
B5 0.00221 0.00100 0.00213
B6 -0.00409 -0.00100 0.00971
O1 0.02676 0.07698 0.03538
O2 -0.00128 -0.00113 -0.00118
O3 0.00369 -0.00416 -0.01075
O4 -0.00656 -0.00188 -0.00358
O5 0.01618 0.00067 0.00344
O6 -0.00190 0.00261 0.00263
O7 0.00791 0.00404 0.01381
O8 -0.00107 0.00111 0.00124
O9 -0.00275 -0.00070 0.00035
O10 0.00207 -0.00066 -0.00136
O11 -0.00089 -0.00333 -0.00012
O12 -0.00207 -0.00220 0.00475
O13 0.00218 -0.00132 -0.00055
O14 -0.00680 0.00125 -0.01830
O15 0.05336 0.06065 0.00827
O16 0.01762 0.08605 0.01383
O17 0.00124 0.00065 -0.00086
O18 -0.00064 0.00062 0.00217
Sn1 -0.00178 -0.00466 0.00225
Sn2 -0.00161 0.00981 0.01403
Sn3 -0.00229 0.00627 0.00007
Sn4 0.00703 0.00764 -0.00832
Pb1 -0.00132 -0.00113 0.00279
Pb2 -0.00008 0.00403 -0.00362
Pb3 -0.00338 0.00203 0.00780
Pb4 -0.00073 -0.00186 0.00167
Pb5 0.00966 -0.00216 -0.01021

B1 moved by -0.00440 -0.01434 0.00000
B1 0.11298 0.23880 0.06114
B2 -0.00251 -0.00130 0.00167
B3 -0.00629 -0.00212 -0.00918
B4 0.00133 0.00010 -0.00297
B5 0.00195 -0.00006 -0.00176
B6 -0.00494 -0.00139 0.00666
O1 -0.02457 -0.07464 -0.03082
O2 -0.00094 -0.00145 -0.00227
O3 -0.00016 -0.00303 -0.00717
O4 -0.00456 -0.00196 0.00071
O5 0.01705 -0.00112 0.00599
O6 -0.00372 -0.00107 0.00384
O7 0.00919 0.00609 0.01762
O8 0.00079 -0.00163 0.00052
O9 -0.00182 -0.00089 0.00262
O10 0.00130 -0.00023 0.00080
O11 0.00262 0.00278 -0.00075
O12 -0.00051 0.00144 0.00006
O13 0.00031 0.00190 0.00207
O14 -0.00629 0.00190 -0.01589
O15 -0.06250 -0.05975 -0.01104
O16 -0.01263 -0.08889 -0.01856
O17 0.00191 -0.00065 0.00006
O18 -0.00110 0.00013 0.00288
Sn1 -0.00122 -0.00127 0.00043
Sn2 0.00124 -0.00831 -0.01518
Sn3 -0.00228 0.00535 -0.00294
Sn4 -0.00627 -0.00105 0.00917
Pb1 -0.00080 -0.00015 -0.00093
Pb2 -0.00055 -0.00615 0.00171
Pb3 0.00302 -0.00297 -0.00619
Pb4 -0.00081 -0.00186 -0.00033
Pb5 -0.00919 0.00341 0.00803

B1 moved by 0.00278 0.00256 0.01452
B1 -0.12149 -0.08327 -0.64708
B2 0.00177 -0.00054 -0.01411
B3 -0.00030 0.00329 0.00713
B4 -0.00103 -0.00214 0.00455
B5 0.00371 0.00257 0.01496
B6 -0.00474 -0.00013 0.02200
O1 0.08732 0.01675 0.30983
O2 0.00261 -0.00270 0.00471
O3 0.00924 -0.00161 -0.01809
O4 -0.00890 0.00045 -0.01416
O5 0.01448 0.00343 -0.00332
O6 -0.00088 -0.00019 -0.00659
O7 0.00609 -0.00098 0.00259
O8 -0.00312 0.01086 -0.00042
O9 -0.00549 0.00106 -0.00650
O10 0.00477 -0.00107 -0.00911
O11 0.00093 -0.00577 0.00992
O12 -0.00459 -0.00006 0.01433
O13 0.00027 -0.00279 -0.01211
O14 -0.00717 -0.00199 -0.02836
O15 0.12801 -0.01043 0.10379
O16 -0.09477 0.06515 0.18088
O17 -0.00225 -0.00006 -0.00155
O18 -0.00016 0.00004 -0.00157
Sn1 -0.00003 -0.00865 0.00581
Sn2 -0.01304 0.02810 0.04310
Sn3 -0.00287 0.00733 0.00918
Sn4 -0.00619 -0.01594 0.02459
Pb1 -0.00233 -0.00313 0.01374
Pb2 0.00073 -0.00069 -0.01604
Pb3 0.00306 0.02221 0.01739
Pb4 -0.00097 0.00146 0.00870
Pb5 0.01734 -0.02060 -0.01817

B1 moved by -0.00278 -0.00256 -0.01452
B1 0.14458 0.08413 0.68512
B2 -0.00105 -0.00116 0.01323
B3 -0.00976 -0.00586 -0.02128
B4 0.00202 0.00051 -0.00949
B5 0.00043 -0.00164 -0.01459
B6 -0.00430 -0.00226 -0.00567
O1 -0.09872 -0.01678 -0.34793
O2 -0.00479 0.00013 -0.00807
O3 -0.00582 -0.00555 0.00026
O4 -0.00223 -0.00431 0.01126
O5 0.01877 -0.00390 0.01277
O6 -0.00477 0.00169 0.01306
O7 0.01101 0.01113 0.02890
O8 0.00293 -0.01153 0.00216
O9 0.00092 -0.00266 0.00948
O10 -0.00141 0.00018 0.00857
O11 0.00082 0.00528 -0.01073
O12 0.00198 -0.00074 -0.00955
O13 0.00217 0.00342 0.01365
O14 -0.00592 0.00515 -0.00581
O15 -0.13131 0.01077 -0.10757
O16 0.08785 -0.06330 -0.17651
O17 0.00543 0.00009 0.00071
O18 -0.00157 0.00069 0.00659
Sn1 -0.00297 0.00275 -0.00320
Sn2 0.01262 -0.02727 -0.04500
Sn3 -0.00169 0.00425 -0.01208
Sn4 0.00721 0.02207 -0.02376
Pb1 0.00022 0.00187 -0.01191
Pb2 -0.00136 -0.00140 0.01426
Pb3 -0.00339 -0.02280 -0.01580
Pb4 -0.00057 -0.00517 -0.00736
Pb5 -0.01731 0.02221 0.01630

B2 moved by 0.01500 0.00008 0.00005
B1 0.00428 0.00289 0.00165
B2 -0.65084 -0.06265 0.00695
B3 -0.00372 -0.00118 -0.00624
B4 0.00398 0.00039 -0.00031
B5 0.00370 -0.00041 -0.00074
B6 -0.00133 -0.00189 0.00881
O1 0.00117 0.00046 0.00042
O2 0.12289 0.00944 0.10936
O3 0.00177 -0.00082 -0.00760
O4 -0.00622 -0.00112 -0.00245
O5 0.01367 0.00034 0.00109
O6 0.00219 0.00306 0.00261
O7 0.00835 0.00366 0.01514
O8 -0.00055 -0.00333 -0.00419
O9 -0.00477 -0.00580 0.00740
O10 0.00019 -0.00047 0.00162
O11 0.30374 0.05005 0.00909
O12 0.14957 0.00260 -0.13434
O13 0.00047 0.00192 0.00255
O14 -0.00756 0.00159 -0.01819
O15 -0.00345 -0.00157 -0.00221
O16 -0.00077 -0.00117 -0.00218
O17 0.00057 0.00163 -0.00041
O18 -0.00080 0.00007 0.00066
Sn1 -0.01060 0.00729 0.01165
Sn2 -0.00114 -0.00080 0.00144
Sn3 -0.00312 0.00923 -0.00313
Sn4 -0.00021 0.00572 -0.00036
Pb1 -0.00137 -0.00185 0.00175
Pb2 0.05670 -0.01217 0.02140
Pb3 0.03611 0.00667 -0.02011
Pb4 -0.00123 -0.00164 0.00145
Pb5 -0.01166 -0.01014 -0.00256

B2 moved by -0.01500 -0.00008 -0.00005
B1 -0.00152 -0.00140 0.00069
B2 0.68986 0.06824 -0.00041
B3 -0.00638 -0.00135 -0.00783
B4 -0.00301 -0.00202 -0.00459
B5 0.00044 0.00136 0.00115
B6 -0.00776 -0.00049 0.00758
O1 0.00027 0.00114 0.00229
O2 -0.12455 -0.01104 -0.10676
O3 0.00174 -0.00635 -0.01028
O4 -0.00490 -0.00268 -0.00035
O5 0.01961 -0.00076 0.00843
O6 -0.00781 -0.00155 0.00379
O7 0.00876 0.00648 0.01630
O8 0.00038 0.00280 0.00593
O9 0.00022 0.00425 -0.00450
O10 0.00319 -0.00042 -0.00221
O11 -0.34384 -0.05920 -0.01267
O12 -0.14864 -0.00317 0.12892
O13 0.00207 -0.00137 -0.00113
O14 -0.00550 0.00156 -0.01601
O15 -0.00272 0.00291 -0.00003
O16 0.00401 -0.00058 -0.00061
O17 0.00258 -0.00166 -0.00042
O18 -0.00093 0.00067 0.00437
Sn1 0.00773 -0.01323 -0.00905
Sn2 0.00074 0.00207 -0.00245
Sn3 -0.00144 0.00234 0.00028
Sn4 0.00101 0.00069 0.00121
Pb1 -0.00074 0.00060 0.00012
Pb2 -0.05786 0.01050 -0.02415
Pb3 -0.03671 -0.00790 0.02201
Pb4 -0.00031 -0.00209 -0.00009
Pb5 0.01200 0.01163 0.00052

B2 moved by 0.00440 0.01434 0.00000
B1 0.00084 0.00225 0.00170
B2 -0.25287 -0.27483 -0.04771
B3 -0.00414 -0.00076 -0.00565
B4 0.00149 -0.00006 -0.00084
B5 0.00196 -0.00012 -0.00004
B6 -0.00259 -0.00130 0.01037
O1 0.00144 0.00084 0.00130
O2 0.04449 0.08212 0.06749
O3 0.00232 -0.00123 -0.00856
O4 -0.00627 -0.00087 -0.00297
O5 0.01476 -0.00006 0.00147
O6 0.00010 0.00099 0.00152
O7 0.00820 0.00433 0.01461
O8 -0.00099 -0.00247 -0.00096
O9 -0.00283 -0.00200 0.00277
O10 0.00138 -0.00013 0.00007
O11 0.13767 0.10204 -0.00071
O12 0.04265 0.07554 -0.03213
O13 -0.00107 0.00175 0.00225
O14 -0.00726 0.00110 -0.01928
O15 -0.00251 -0.00217 -0.00116
O16 0.00249 -0.00399 -0.00065
O17 0.00134 0.00116 -0.00119
O18 -0.00058 0.00001 0.00118
Sn1 -0.00313 0.00954 0.01936
Sn2 -0.00072 -0.00141 0.00025
Sn3 -0.00253 0.00672 -0.00103
Sn4 0.00106 0.00939 -0.00198
Pb1 -0.00135 -0.00153 0.00289
Pb2 0.01588 -0.00347 0.00079
Pb3 0.01697 -0.00125 -0.01446
Pb4 -0.00089 -0.00124 0.00216
Pb5 -0.00530 0.00106 0.00914

B2 moved by -0.00440 -0.01434 0.00000
B1 0.00187 -0.00073 0.00055
B2 0.26210 0.27435 0.04479
B3 -0.00594 -0.00178 -0.00844
B4 -0.00044 -0.00155 -0.00398
B5 0.00225 0.00109 0.00052
B6 -0.00647 -0.00108 0.00599
O1 0.00004 0.00077 0.00145
O2 -0.04656 -0.08605 -0.07007
O3 0.00119 -0.00591 -0.00931
O4 -0.00485 -0.00294 0.00018
O5 0.01850 -0.00034 0.00804
O6 -0.00576 0.00057 0.00496
O7 0.00892 0.00580 0.01684
O8 0.00079 0.00188 0.00259
O9 -0.00178 0.00039 0.00019
O10 0.00199 -0.00078 -0.00067
O11 -0.14301 -0.10147 -0.00066
O12 -0.04661 -0.07704 0.03867
O13 0.00366 -0.00123 -0.00091
O14 -0.00582 0.00204 -0.01490
O15 -0.00368 0.00350 -0.00105
O16 0.00070 0.00224 -0.00216
O17 0.00176 -0.00121 0.00038
O18 -0.00116 0.00072 0.00381
Sn1 0.00010 -0.01568 -0.01653
Sn2 0.00031 0.00267 -0.00128
Sn3 -0.00204 0.00488 -0.00183
Sn4 -0.00023 -0.00304 0.00288
Pb1 -0.00076 0.00029 -0.00104
Pb2 -0.01644 0.00105 -0.00269
Pb3 -0.01759 0.00065 0.01599
Pb4 -0.00066 -0.00250 -0.00080
Pb5 0.00563 0.00044 -0.01149

B2 moved by 0.00278 0.00256 0.01452
B1 0.00244 -0.00102 -0.01204
B2 -0.14561 -0.11101 -0.72933
B3 -0.00453 0.00238 0.00586
B4 0.00121 0.00253 0.01206
B5 0.00253 0.00071 0.00740
B6 -0.00188 -0.00104 0.02252
O1 0.00427 -0.00003 0.00880
O2 0.13982 0.05102 0.32979
O3 0.00449 -0.00666 -0.01971
O4 -0.00780 0.00194 -0.00984
O5 0.01304 0.00222 -0.00708
O6 0.00566 0.00191 -0.00660
O7 0.00704 -0.00167 0.00352
O8 -0.00158 -0.00289 -0.00959
O9 -0.00534 -0.00286 -0.00003
O10 0.00243 -0.00075 -0.00385
O11 0.09012 0.01593 0.09379
O12 -0.09780 0.01359 0.25907
O13 -0.00525 0.01156 -0.00023
O14 -0.00836 -0.00131 -0.02948
O15 0.00099 -0.00287 0.00897
O16 -0.00196 -0.00275 0.01091
O17 -0.00027 0.00260 -0.00955
O18 0.00216 -0.00104 -0.00759
Sn1 -0.00927 0.02999 0.04705
Sn2 0.00106 -0.00571 0.00329
Sn3 -0.00318 0.01030 0.00484
Sn4 -0.00096 0.00584 -0.01251
Pb1 -0.00206 -0.00264 0.01329
Pb2 -0.00772 -0.01649 0.00587
Pb3 0.02489 -0.01994 -0.01257
Pb4 -0.00076 -0.00187 0.01248
Pb5 0.00218 0.03004 0.02053

B2 moved by -0.00278 -0.00256 -0.01452
B1 0.00034 0.00253 0.01443
B2 0.11232 0.10170 0.70771
B3 -0.00555 -0.00491 -0.01992
B4 -0.00015 -0.00414 -0.01690
B5 0.00167 0.00022 -0.00695
B6 -0.00719 -0.00134 -0.00610
O1 -0.00282 0.00164 -0.00614
O2 -0.12271 -0.04741 -0.29667
O3 -0.00097 -0.00046 0.00184
O4 -0.00332 -0.00573 0.00703
O5 0.02020 -0.00261 0.01662
O6 -0.01118 -0.00041 0.01300
O7 0.01006 0.01179 0.02791
O8 0.00143 0.00230 0.01122
O9 0.00073 0.00123 0.00304
O10 0.00093 -0.00015 0.00327
O11 -0.08850 -0.01628 -0.09312
O12 0.10978 -0.01338 -0.27194
O13 0.00774 -0.01089 0.00167
O14 -0.00472 0.00445 -0.00475
O15 -0.00716 0.00420 -0.01123
O16 0.00519 0.00095 -0.01371
O17 0.00340 -0.00261 0.00873
O18 -0.00390 0.00176 0.01259
Sn1 0.00637 -0.03532 -0.04355
Sn2 -0.00149 0.00696 -0.00425
Sn3 -0.00140 0.00129 -0.00775
Sn4 0.00176 0.00055 0.01326
Pb1 -0.00005 0.00138 -0.01142
Pb2 0.00689 0.01462 -0.00773
Pb3 -0.02500 0.01893 0.01379
Pb4 -0.00079 -0.00184 -0.01110
Pb5 -0.00188 -0.02903 -0.02286

B3 moved by 0.01500 0.00008 0.00005
B1 0.00334 0.00148 0.00566
B2 0.00168 -0.00031 -0.00020
B3 -0.72084 -0.03731 -0.02611
B4 0.00472 0.00209 -0.00094
B5 0.00526 0.00019 0.00086
B6 -0.00281 -0.00219 0.00704
O1 0.00020 -0.00215 -0.00853
O2 -0.00103 -0.00327 -0.00228
O3 0.14580 -0.04321 -0.11783
O4 0.34247 0.03462 0.01346
O5 0.01425 -0.00576 0.01051
O6 -0.00401 0.00088 0.00540
O7 0.13666 0.04184 0.12810
O8 -0.00151 0.00008 -0.00072
O9 -0.00550 0.00064 -0.00209
O10 0.00619 0.00158 -0.00072
O11 -0.00026 0.00149 -0.00192
O12 0.00008 0.00545 0.00305
O13 0.00035 -0.00008 -0.00039
O14 -0.00768 0.00321 -0.01473
O15 -0.00517 0.00046 -0.00215
O16 0.00276 -0.00140 -0.00335
O17 0.00297 -0.00340 -0.00279
O18 -0.00328 -0.00112 0.00176
Sn1 -0.00257 0.00079 -0.00052
Sn2 0.07666 -0.00267 0.02240
Sn3 -0.00890 0.01372 0.00947
Sn4 0.00016 0.00326 0.00140
Pb1 0.03103 0.00912 -0.02086
Pb2 0.00002 -0.00375 0.00237
Pb3 -0.00069 -0.00165 0.00128
Pb4 -0.00099 -0.00153 -0.00133
Pb5 -0.00932 -0.01113 -0.00527

B3 moved by -0.01500 -0.00008 -0.00005
B1 -0.00054 0.00002 -0.00326
B2 -0.00098 -0.00139 -0.00067
B3 0.67214 0.03005 0.00369
B4 -0.00367 -0.00367 -0.00390
B5 -0.00101 0.00075 -0.00046
B6 -0.00616 -0.00022 0.00934
O1 0.00114 0.00372 0.01116
O2 -0.00114 0.00069 -0.00109
O3 -0.14729 0.03924 0.11066
O4 -0.30991 -0.03426 -0.01279
O5 0.01893 0.00524 -0.00101
O6 -0.00164 0.00066 0.00107
O7 -0.12012 -0.03417 -0.10300
O8 0.00125 -0.00063 0.00242
O9 0.00086 -0.00224 0.00495
O10 -0.00283 -0.00243 0.00019
O11 0.00203 -0.00198 0.00111
O12 -0.00266 -0.00622 0.00175
O13 0.00218 0.00064 0.00181
O14 -0.00540 -0.00004 -0.01948
O15 -0.00102 0.00087 -0.00009
O16 0.00048 -0.00035 0.00052
O17 0.00019 0.00335 0.00197
O18 0.00155 0.00181 0.00323
Sn1 -0.00046 -0.00671 0.00317
Sn2 -0.07642 0.00352 -0.02242
Sn3 0.00417 -0.00216 -0.01230
Sn4 0.00063 0.00316 -0.00055
Pb1 -0.03291 -0.01003 0.02224
Pb2 -0.00063 0.00160 -0.00424
Pb3 0.00038 0.00079 0.00015
Pb4 -0.00055 -0.00219 0.00266
Pb5 0.00950 0.01255 0.00320

B3 moved by 0.00440 0.01434 0.00000
B1 0.00191 0.00183 0.00682
B2 0.00081 -0.00020 0.00310
B3 -0.24078 -0.29049 -0.13965
B4 0.00505 0.00067 -0.00438
B5 0.00480 0.00078 0.00488
B6 -0.00561 -0.00202 0.00680
O1 0.00113 -0.00126 -0.00468
O2 -0.00158 -0.00288 -0.00451
O3 0.01431 0.07900 0.01039
O4 0.11843 0.08002 0.00111
O5 0.01693 -0.00119 0.00531
O6 -0.00318 0.00127 0.00381
O7 0.08057 0.11514 0.12337
O8 -0.00036 -0.00072 0.00124
O9 -0.00506 0.00005 -0.00491
O10 0.00574 -0.00034 -0.00398
O11 0.00056 0.00135 -0.00338
O12 0.00018 0.00207 0.00012
O13 0.00007 -0.00105 -0.00368
O14 -0.01038 0.00426 -0.01302
O15 -0.00487 0.00115 -0.00420
O16 0.00286 -0.00141 -0.00442
O17 0.00064 -0.00506 0.00048
O18 -0.00212 -0.00138 0.00657
Sn1 -0.00178 -0.00136 0.00240
Sn2 0.01659 -0.00148 -0.00338
Sn3 -0.00506 0.02427 0.02105
Sn4 0.00049 0.00331 0.00379
Pb1 0.01597 -0.00725 -0.01411
Pb2 -0.00032 -0.00320 0.00158
Pb3 -0.00072 -0.00199 0.00445
Pb4 -0.00143 0.00556 -0.00488
Pb5 -0.00374 0.00253 0.00595

B3 moved by -0.00440 -0.01434 0.00000
B1 0.00086 -0.00033 -0.00450
B2 -0.00011 -0.00150 -0.00400
B3 0.22817 0.29082 0.13395
B4 -0.00390 -0.00229 -0.00043
B5 -0.00057 0.00016 -0.00447
B6 -0.00345 -0.00040 0.00945
O1 0.00027 0.00284 0.00744
O2 -0.00060 0.00032 0.00115
O3 -0.00915 -0.08735 -0.03049
O4 -0.12600 -0.08567 -0.00344
O5 0.01635 0.00076 0.00413
O6 -0.00247 0.00029 0.00271
O7 -0.06611 -0.10495 -0.09825
O8 0.00006 0.00018 0.00040
O9 0.00045 -0.00168 0.00776
O10 -0.00237 -0.00057 0.00338
O11 0.00121 -0.00183 0.00257
O12 -0.00276 -0.00285 0.00470
O13 0.00246 0.00161 0.00508
O14 -0.00273 -0.00111 -0.02105
O15 -0.00129 0.00017 0.00198
O16 0.00037 -0.00034 0.00162
O17 0.00247 0.00497 -0.00136
O18 0.00037 0.00213 -0.00153
Sn1 -0.00124 -0.00460 0.00025
Sn2 -0.01703 0.00308 0.00233
Sn3 0.00044 -0.01254 -0.02417
Sn4 0.00031 0.00312 -0.00296
Pb1 -0.01783 0.00576 0.01589
Pb2 -0.00029 0.00107 -0.00343
Pb3 0.00041 0.00112 -0.00301
Pb4 -0.00015 -0.00917 0.00619
Pb5 0.00391 -0.00124 -0.00789

B3 moved by 0.00278 0.00256 0.01452
B1 0.00286 0.00287 0.01642
B2 0.00133 0.00053 0.01274
B3 -0.13447 -0.18747 -0.66551
B4 0.00294 -0.00009 -0.01393
B5 0.00468 0.00158 0.01399
B6 -0.00407 -0.00101 0.01459
O1 0.00015 -0.00055 -0.01234
O2 -0.00245 -0.00659 -0.01230
O3 -0.09439 0.06703 0.21805
O4 0.08333 0.00694 0.09135
O5 0.01374 -0.00235 0.00321
O6 -0.00233 0.00042 -0.00018
O7 0.14020 0.09708 0.31581
O8 0.00290 -0.00171 0.00633
O9 -0.00608 0.00287 -0.00989
O10 0.01052 0.00134 -0.00971
O11 0.00031 0.00315 -0.00905
O12 0.00107 -0.00306 -0.00667
O13 -0.00051 -0.00324 -0.01093
O14 -0.01240 0.01296 -0.01692
O15 -0.00789 0.00326 -0.01003
O16 0.00448 -0.00130 -0.01095
O17 0.00181 -0.00728 0.00857
O18 -0.00451 -0.00141 0.01542
Sn1 -0.00237 0.00125 0.00675
Sn2 -0.00877 -0.01936 0.00724
Sn3 -0.00856 0.03286 0.04131
Sn4 0.00048 0.00184 0.01047
Pb1 0.01676 -0.01834 -0.01375
Pb2 -0.00054 -0.00558 0.00523
Pb3 -0.00124 -0.00298 0.01212
Pb4 -0.00029 0.00148 -0.01479
Pb5 0.00330 0.02484 0.01738

B3 moved by -0.00278 -0.00256 -0.01452
B1 -0.00012 -0.00136 -0.01409
B2 -0.00063 -0.00223 -0.01365
B3 0.15786 0.19524 0.67404
B4 -0.00192 -0.00155 0.00906
B5 -0.00048 -0.00063 -0.01364
B6 -0.00497 -0.00137 0.00173
O1 0.00117 0.00216 0.01511
O2 0.00028 0.00402 0.00895
O3 0.08490 -0.06938 -0.22239
O4 -0.09458 -0.01089 -0.09559
O5 0.01952 0.00193 0.00619
O6 -0.00331 0.00112 0.00664
O7 -0.14300 -0.10133 -0.31867
O8 -0.00315 0.00117 -0.00459
O9 0.00150 -0.00449 0.01279
O10 -0.00726 -0.00216 0.00921
O11 0.00146 -0.00364 0.00826
O12 -0.00368 0.00225 0.01149
O13 0.00306 0.00381 0.01240
O14 -0.00063 -0.00994 -0.01729
O15 0.00173 -0.00194 0.00779
O16 -0.00125 -0.00045 0.00816
O17 0.00132 0.00726 -0.00935
O18 0.00277 0.00215 -0.01044
Sn1 -0.00065 -0.00718 -0.00405
Sn2 0.00858 0.02035 -0.00831
Sn3 0.00378 -0.02197 -0.04491
Sn4 0.00032 0.00456 -0.00965
Pb1 -0.01906 0.01726 0.01581
Pb2 -0.00007 0.00344 -0.00714
Pb3 0.00094 0.00214 -0.01071
Pb4 -0.00127 -0.00515 0.01622
Pb5 -0.00313 -0.02319 -0.01933

B4 moved by 0.01500 0.00008 0.00005
B1 0.00247 -0.00046 -0.00038
B2 0.00383 -0.00091 -0.00032
B3 -0.00086 0.00210 -0.00599
B4 -0.66682 -0.03902 -0.01412
B5 0.00320 0.00049 0.00090
B6 -0.00242 -0.00080 0.01207
O1 -0.00002 0.00331 0.00451
O2 -0.00190 -0.00192 -0.00215
O3 -0.00148 -0.00443 -0.00943
O4 -0.00459 -0.00549 -0.00375
O5 0.01484 -0.00058 0.00434
O6 -0.00205 0.00072 0.00136
O7 0.00731 0.00524 0.01376
O8 0.14571 0.02473 0.13186
O9 -0.00342 0.00105 0.00033
O10 0.00369 0.00430 0.00031
O11 -0.00182 0.00160 -0.00387
O12 0.00176 0.00209 0.00420
O13 0.00135 -0.00145 0.00001
O14 -0.00492 -0.00163 -0.02387
O15 -0.00433 -0.00497 0.00343
O16 0.00129 -0.00070 0.00100
O17 0.31066 0.02722 -0.00500
O18 0.13002 -0.01455 -0.11588
Sn1 -0.00180 -0.00263 0.00208
Sn2 -0.00193 0.00095 -0.00163
Sn3 -0.00319 0.00296 0.00174
Sn4 -0.00056 0.00638 -0.00184
Pb1 -0.01005 -0.01312 -0.00373
Pb2 -0.00930 0.01027 0.01000
Pb3 -0.00081 -0.00169 0.00147
Pb4 0.05886 -0.00863 0.02489
Pb5 0.03731 0.00954 -0.02628

B4 moved by -0.01500 -0.00008 -0.00005
B1 0.00027 0.00198 0.00273
B2 -0.00318 -0.00080 -0.00054
B3 -0.00925 -0.00469 -0.00813
B4 0.70837 0.03991 0.00858
B5 0.00097 0.00046 -0.00048
B6 -0.00663 -0.00158 0.00426
O1 0.00149 -0.00175 -0.00182
O2 -0.00027 -0.00065 -0.00124
O3 0.00498 -0.00272 -0.00844
O4 -0.00655 0.00172 0.00099
O5 0.01841 0.00013 0.00506
O6 -0.00359 0.00083 0.00511
O7 0.00981 0.00492 0.01771
O8 -0.14377 -0.02308 -0.12138
O9 -0.00116 -0.00265 0.00263
O10 -0.00033 -0.00522 -0.00091
O11 0.00362 -0.00209 0.00312
O12 -0.00432 -0.00291 0.00054
O13 0.00119 0.00202 0.00141
O14 -0.00811 0.00479 -0.01027
O15 -0.00182 0.00635 -0.00573
O16 0.00195 -0.00106 -0.00383
O17 -0.35163 -0.03116 0.00437
O18 -0.12979 0.01430 0.11290
Sn1 -0.00122 -0.00334 0.00059
Sn2 0.00152 0.00036 0.00062
Sn3 -0.00137 0.00861 -0.00460
Sn4 0.00137 0.00001 0.00270
Pb1 0.00803 0.01191 0.00560
Pb2 0.00883 -0.01239 -0.01188
Pb3 0.00052 0.00085 -0.00003
Pb4 -0.06096 0.00540 -0.02442
Pb5 -0.03739 -0.00847 0.02478

B4 moved by 0.00440 0.01434 0.00000
B1 0.00089 -0.00025 -0.00026
B2 0.00250 -0.00046 0.00257
B3 -0.00115 0.00036 -0.00667
B4 -0.23524 -0.26759 -0.08973
B5 0.00280 0.00094 0.00228
B6 -0.00421 -0.00062 0.01179
O1 -0.00225 0.00362 0.00533
O2 -0.00201 -0.00260 -0.00439
O3 0.00134 -0.00541 -0.00680
O4 -0.00611 -0.00678 -0.00164
O5 0.01562 -0.00013 0.00288
O6 -0.00203 0.00041 0.00135
O7 0.00764 0.00467 0.01500
O8 0.06507 0.09507 0.09061
O9 -0.00324 0.00079 -0.00040
O10 0.00369 0.00313 -0.00094
O11 -0.00050 0.00062 -0.00438
O12 0.00060 -0.00086 0.00100
O13 0.00100 -0.00063 -0.00093
O14 -0.00616 -0.00052 -0.02057
O15 -0.00281 -0.00014 -0.00059
O16 0.00129 0.00007 -0.00131
O17 0.11914 0.08355 -0.00711
O18 0.02594 0.07824 0.00234
Sn1 -0.00149 -0.00232 0.00348
Sn2 -0.00143 0.00835 -0.00485
Sn3 -0.00269 0.00338 0.00021
Sn4 0.00006 0.00366 0.00103
Pb1 -0.00616 -0.00153 0.00796
Pb2 -0.00147 0.01319 0.01594
Pb3 -0.00067 -0.00143 0.00339
Pb4 0.01211 -0.00427 -0.00075
Pb5 0.01998 -0.00449 -0.01583

B4 moved by -0.00440 -0.01434 0.00000
B1 0.00193 0.00179 0.00273
B2 -0.00182 -0.00123 -0.00346
B3 -0.00910 -0.00291 -0.00750
B4 0.24009 0.26521 0.07908
B5 0.00138 0.00001 -0.00186
B6 -0.00480 -0.00177 0.00462
O1 0.00375 -0.00205 -0.00279
O2 -0.00016 0.00004 0.00102
O3 0.00217 -0.00178 -0.01110
O4 -0.00494 0.00308 -0.00107
O5 0.01759 -0.00033 0.00652
O6 -0.00360 0.00113 0.00510
O7 0.00953 0.00549 0.01655
O8 -0.06409 -0.09690 -0.08595
O9 -0.00135 -0.00238 0.00336
O10 -0.00032 -0.00401 0.00036
O11 0.00228 -0.00108 0.00363
O12 -0.00318 0.00009 0.00382
O13 0.00154 0.00119 0.00234
O14 -0.00688 0.00363 -0.01369
O15 -0.00341 0.00145 -0.00168
O16 0.00196 -0.00184 -0.00155
O17 -0.11942 -0.08181 0.00617
O18 -0.02936 -0.07719 0.00544
Sn1 -0.00153 -0.00366 -0.00080
Sn2 0.00108 -0.00718 0.00390
Sn3 -0.00188 0.00816 -0.00310
Sn4 0.00074 0.00275 -0.00018
Pb1 0.00413 0.00041 -0.00630
Pb2 0.00086 -0.01545 -0.01758
Pb3 0.00038 0.00061 -0.00196
Pb4 -0.01354 0.00034 0.00207
Pb5 -0.02000 0.00618 0.01387

B4 moved by 0.00278 0.00256 0.01452
B1 0.00180 0.00080 0.00760
B2 0.00322 0.00018 0.01404
B3 -0.00230 -0.00297 -0.01816
B4 -0.16104 -0.13998 -0.71379
B5 0.00259 0.00236 0.01404
B6 -0.00399 0.00024 0.02283
O1 -0.00508 0.01319 0.00249
O2 -0.00338 -0.00597 -0.01351
O3 -0.00191 -0.00460 0.00301
O4 -0.00412 -0.00879 0.00768
O5 0.01327 0.00264 -0.00413
O6 -0.00001 0.00053 -0.00625
O7 0.01090 0.00527 0.02223
O8 0.16667 0.07254 0.32896
O9 -0.00427 0.00218 -0.00669
O10 0.00371 -0.00236 -0.00882
O11 -0.00088 0.00407 -0.01138
O12 0.00476 0.00011 -0.00637
O13 0.00072 -0.00432 -0.01007
O14 -0.00745 0.00074 -0.02843
O15 -0.00578 -0.00068 -0.00418
O16 0.00269 -0.00047 -0.00586
O17 0.06974 0.00407 0.09134
O18 -0.08079 0.04420 0.25607
Sn1 -0.00140 -0.00327 0.01173
Sn2 -0.00110 0.00317 -0.01376
Sn3 -0.00156 0.00072 0.00139
Sn4 -0.00048 0.00521 0.00623
Pb1 0.00223 0.02596 0.02260
Pb2 -0.00674 0.02849 0.03642
Pb3 -0.00138 -0.00261 0.01304
Pb4 -0.01130 -0.02069 -0.00031
Pb5 0.02271 -0.01999 -0.00999

B4 moved by -0.00278 -0.00256 -0.01452
B1 0.00100 0.00068 -0.00521
B2 -0.00252 -0.00188 -0.01489
B3 -0.00780 0.00044 0.00410
B4 0.12337 0.13145 0.69443
B5 0.00158 -0.00142 -0.01361
B6 -0.00501 -0.00263 -0.00643
O1 0.00651 -0.01149 0.00023
O2 0.00120 0.00339 0.01012
O3 0.00541 -0.00260 -0.02089
O4 -0.00697 0.00498 -0.01049
O5 0.01995 -0.00309 0.01354
O6 -0.00562 0.00102 0.01269
O7 0.00621 0.00488 0.00918
O8 -0.14489 -0.06419 -0.29363
O9 -0.00032 -0.00376 0.00964
O10 -0.00033 0.00148 0.00822
O11 0.00264 -0.00452 0.01061
O12 -0.00727 -0.00093 0.01115
O13 0.00182 0.00487 0.01147
O14 -0.00553 0.00236 -0.00582
O15 -0.00042 0.00199 0.00196
O16 0.00054 -0.00128 0.00305
O17 -0.06487 -0.00380 -0.09114
O18 0.09354 -0.04612 -0.27148
Sn1 -0.00161 -0.00268 -0.00904
Sn2 0.00070 -0.00189 0.01268
Sn3 -0.00304 0.01083 -0.00419
Sn4 0.00128 0.00117 -0.00544
Pb1 -0.00424 -0.02751 -0.02099
Pb2 0.00626 -0.03006 -0.03771
Pb3 0.00108 0.00176 -0.01159
Pb4 0.00960 0.01733 0.00169
Pb5 -0.02224 0.02121 0.00779

B5 moved by 0.01500 0.00008 0.00005
B1 0.00319 0.00035 0.00267
B2 0.00200 -0.00151 -0.00017
B3 -0.00193 0.00061 -0.00524
B4 0.00161 -0.00040 -0.00212
B5 -0.71546 -0.01306 -0.00817
B6 0.00051 -0.00065 0.00821
O1 0.00016 0.00066 -0.00013
O2 -0.00117 0.00027 -0.00103
O3 0.00201 -0.00435 -0.01059
O4 -0.00667 -0.00110 -0.00113
O5 0.01599 -0.00254 0.00364
O6 -0.00469 0.00190 0.00230
O7 0.00541 0.00161 0.00843
O8 -0.00032 -0.00126 0.00039
O9 0.35849 0.03065 0.05086
O10 0.17690 -0.01919 -0.13108
O11 -0.00278 -0.00475 0.00521
O12 -0.00281 -0.00039 0.00369
O13 0.10081 0.00051 0.08496
O14 -0.00587 0.00150 -0.01721
O15 -0.00483 0.00020 -0.00331
O16 0.00632 0.00045 -0.00370
O17 0.00084 0.00108 -0.00173
O18 -0.00188 0.00341 0.00373
Sn1 -0.00315 -0.00180 -0.00011
Sn2 -0.00075 0.00118 0.00010
Sn3 0.07175 0.00009 0.01892
Sn4 -0.00712 0.01165 0.00443
Pb1 -0.01372 -0.00855 -0.00040
Pb2 -0.00089 0.00130 -0.00123
Pb3 0.02855 0.00572 -0.01270
Pb4 -0.00047 -0.00327 0.00269
Pb5 -0.00001 -0.00031 -0.00013

B5 moved by -0.01500 -0.00008 -0.00005
B1 -0.00035 0.00114 -0.00031
B2 -0.00125 -0.00020 -0.00072
B3 -0.00816 -0.00313 -0.00882
B4 -0.00062 -0.00122 -0.00271
B5 0.68371 0.00971 -0.01374
B6 -0.00951 -0.00171 0.00817
O1 0.00128 0.00093 0.00280
O2 -0.00097 -0.00283 -0.00234
O3 0.00150 -0.00283 -0.00731
O4 -0.00444 -0.00270 -0.00167
O5 0.01723 0.00207 0.00578
O6 -0.00097 -0.00038 0.00415
O7 0.01156 0.00854 0.02305
O8 0.00007 0.00071 0.00130
O9 -0.31967 -0.02910 -0.03872
O10 -0.18245 0.01972 0.14505
O11 0.00446 0.00420 -0.00592
O12 0.00019 -0.00040 0.00114
O13 -0.09722 -0.00007 -0.08552
O14 -0.00720 0.00164 -0.01700
O15 -0.00141 0.00109 0.00097
O16 -0.00306 -0.00214 0.00091
O17 0.00232 -0.00109 0.00093
O18 0.00014 -0.00272 0.00123
Sn1 0.00013 -0.00415 0.00274
Sn2 0.00034 0.00013 -0.00110
Sn3 -0.07573 0.01104 -0.02087
Sn4 0.00775 -0.00521 -0.00347
Pb1 0.01153 0.00730 0.00227
Pb2 0.00026 -0.00343 -0.00064
Pb3 -0.02864 -0.00623 0.01365
Pb4 -0.00107 -0.00042 -0.00134
Pb5 0.00027 0.00173 -0.00195

B5 moved by 0.00440 0.01434 0.00000
B1 0.00241 0.00101 0.00352
B2 -0.00004 -0.00139 0.00006
B3 -0.00442 -0.00035 -0.00548
B4 0.00083 -0.00023 -0.00057
B5 -0.21512 -0.24951 -0.04924
B6 -0.00362 -0.00101 0.00847
O1 0.00032 0.00019 -0.00089
O2 -0.00276 0.00040 -0.00104
O3 0.00212 -0.00398 -0.01015
O4 -0.00591 -0.00117 -0.00237
O5 0.01637 -0.00251 0.00472
O6 -0.00228 -0.00202 0.00452
O7 0.00751 0.00256 0.01381
O8 -0.00056 -0.00090 -0.00053
O9 0.11965 0.08207 0.01446
O10 0.04183 0.07115 -0.01956
O11 0.00014 -0.00056 0.00021
O12 -0.00133 -0.00022 0.00230
O13 0.03079 0.07902 0.04667
O14 -0.00588 0.00184 -0.01715
O15 -0.00438 0.00061 -0.00292
O16 0.00436 -0.00100 -0.00370
O17 0.00132 0.00085 -0.00207
O18 -0.00059 0.00221 0.00179
Sn1 -0.00136 0.00264 -0.00199
Sn2 -0.00033 0.00104 0.00087
Sn3 0.01738 0.01075 -0.00427
Sn4 -0.00119 0.01463 0.01710
Pb1 -0.00535 0.00135 0.01036
Pb2 -0.00042 -0.00056 0.00004
Pb3 0.01147 -0.00368 -0.00985
Pb4 -0.00090 -0.00322 0.00190
Pb5 0.00000 -0.00003 0.00100

B5 moved by -0.00440 -0.01434 0.00000
B1 0.00038 0.00049 -0.00115
B2 0.00071 -0.00032 -0.00101
B3 -0.00571 -0.00222 -0.00865
B4 0.00017 -0.00139 -0.00428
B5 0.21401 0.25093 0.04979
B6 -0.00535 -0.00140 0.00801
O1 0.00113 0.00139 0.00356
O2 0.00055 -0.00292 -0.00227
O3 0.00138 -0.00319 -0.00771
O4 -0.00517 -0.00261 -0.00042
O5 0.01686 0.00204 0.00465
O6 -0.00330 0.00355 0.00193
O7 0.00954 0.00761 0.01776
O8 0.00030 0.00036 0.00223
O9 -0.12156 -0.08566 -0.01080
O10 -0.03652 -0.07185 0.01702
O11 0.00164 0.00009 -0.00102
O12 -0.00126 -0.00055 0.00254
O13 -0.02773 -0.07735 -0.04413
O14 -0.00723 0.00130 -0.01712
O15 -0.00181 0.00065 0.00062
O16 -0.00109 -0.00078 0.00086
O17 0.00184 -0.00086 0.00126
O18 -0.00114 -0.00151 0.00321
Sn1 -0.00167 -0.00855 0.00460
Sn2 -0.00006 0.00028 -0.00189
Sn3 -0.02199 0.00114 0.00146
Sn4 0.00204 -0.00801 -0.01642
Pb1 0.00316 -0.00266 -0.00827
Pb2 -0.00019 -0.00161 -0.00191
Pb3 -0.01151 0.00260 0.01118
Pb4 -0.00064 -0.00046 -0.00053
Pb5 0.00025 0.00145 -0.00308

B5 moved by 0.00278 0.00256 0.01452
B1 0.00476 0.00180 0.01578
B2 -0.00045 -0.00102 0.00701
B3 -0.00398 0.00370 0.00636
B4 0.00131 0.00125 0.01129
B5 -0.11206 -0.09578 -0.68548
B6 -0.00297 -0.00112 -0.00619
O1 -0.00084 -0.00270 -0.01173
O2 -0.00690 0.01055 -0.00264
O3 0.00461 -0.00578 -0.01790
O4 -0.00872 0.00026 -0.00972
O5 0.01953 -0.00483 0.01547
O6 -0.00640 -0.00041 0.01605
O7 0.00776 0.00200 0.00405
O8 -0.00256 -0.00550 -0.01100
O9 0.12578 0.01211 0.10412
O10 -0.11586 0.03366 0.21946
O11 -0.00231 -0.00152 -0.00237
O12 -0.00052 -0.00092 -0.00158
O13 0.09635 0.02738 0.31194
O14 -0.00302 -0.00088 -0.00968
O15 -0.00789 0.00142 -0.01255
O16 0.00964 0.00081 -0.01109
O17 0.00059 0.00396 -0.00967
O18 0.00230 -0.00310 -0.00943
Sn1 -0.00292 -0.00194 -0.01275
Sn2 -0.00049 0.00051 0.01011
Sn3 -0.00641 -0.01218 0.01651
Sn4 -0.00923 0.03709 0.04273
Pb1 0.00070 0.02696 0.01941
Pb2 -0.00088 0.00317 0.00759
Pb3 0.02193 -0.02033 -0.01278
Pb4 -0.00026 -0.00705 0.00727
Pb5 -0.00058 -0.00156 0.01143

B5 moved by -0.00278 -0.00256 -0.01452
B1 -0.00193 -0.00032 -0.01348
B2 0.00113 -0.00067 -0.00796
B3 -0.00617 -0.00625 -0.02047
B4 -0.00033 -0.00288 -0.01618
B5 0.14021 0.09988 0.71814
B6 -0.00605 -0.00127 0.02255
O1 0.00228 0.00431 0.01446
O2 0.00480 -0.01324 -0.00071
O3 -0.00110 -0.00139 0.00005
O4 -0.00237 -0.00407 0.00693
O5 0.01369 0.00439 -0.00605
O6 0.00076 0.00198 -0.00962
O7 0.00925 0.00818 0.02753
O8 0.00231 0.00498 0.01273
O9 -0.12708 -0.01376 -0.10265
O10 0.10673 -0.03379 -0.20969
O11 0.00411 0.00108 0.00152
O12 -0.00207 0.00014 0.00641
O13 -0.10840 -0.03029 -0.35113
O14 -0.01006 0.00402 -0.02450
O15 0.00169 -0.00017 0.01020
O16 -0.00650 -0.00253 0.00832
O17 0.00257 -0.00398 0.00889
O18 -0.00405 0.00377 0.01443
Sn1 -0.00011 -0.00397 0.01552
Sn2 0.00010 0.00079 -0.01115
Sn3 0.00208 0.02350 -0.01941
Sn4 0.00997 -0.03126 -0.04272
Pb1 -0.00284 -0.02788 -0.01739
Pb2 0.00027 -0.00534 -0.00946
Pb3 -0.02244 0.01965 0.01439
Pb4 -0.00126 0.00339 -0.00597
Pb5 0.00083 0.00300 -0.01353

B6 moved by 0.01500 0.00008 0.00005
B1 0.00460 0.00022 0.00048
B2 0.00355 0.00020 0.00154
B3 -0.00340 -0.00290 -0.00658
B4 0.00260 -0.00114 -0.00219
B5 0.00709 -0.00018 0.00088
B6 -0.68013 0.04318 0.00889
O1 0.00014 0.00017 0.00144
O2 -0.00451 -0.00588 -0.00993
O3 0.00064 -0.00312 -0.00773
O4 -0.00861 -0.00541 0.00380
O5 0.33239 -0.01114 0.05564
O6 0.18083 -0.02833 -0.12979
O7 0.00910 0.00729 0.01673
O8 -0.00052 -0.00047 0.00052
O9 -0.00323 -0.00291 -0.00042
O10 -0.00015 0.00096 -0.00169
O11 -0.00069 0.00013 0.00017
O12 -0.00126 -0.00072 0.00084
O13 0.00093 0.00114 0.00029
O14 0.08662 -0.00500 0.06073
O15 -0.00536 0.00296 -0.00318
O16 0.00209 0.00271 0.00172
O17 0.00075 -0.00029 -0.00213
O18 0.00181 0.00141 0.00283
Sn1 0.07152 -0.00338 0.02016
Sn2 -0.00091 0.00219 -0.00203
Sn3 -0.00431 0.00499 -0.00251
Sn4 -0.00130 0.00003 0.00210
Pb1 0.03363 0.00550 -0.01035
Pb2 -0.00083 -0.00028 -0.00049
Pb3 -0.01521 -0.00847 -0.00259
Pb4 -0.00761 0.00657 0.00335
Pb5 -0.00023 -0.00007 -0.00050

B6 moved by -0.01500 -0.00008 -0.00005
B1 -0.00182 0.00128 0.00186
B2 -0.00285 -0.00190 -0.00245
B3 -0.00675 0.00041 -0.00750
B4 -0.00165 -0.00049 -0.00266
B5 -0.00294 0.00109 -0.00049
B6 0.70603 -0.04678 0.03196
O1 0.00132 0.00143 0.00126
O2 0.00250 0.00327 0.00655
O3 0.00289 -0.00406 -0.01018
O4 -0.00242 0.00166 -0.00669
O5 -0.34212 0.01467 -0.05695
O6 -0.17672 0.02717 0.12198
O7 0.00797 0.00284 0.01470
O8 0.00028 -0.00007 0.00119
O9 -0.00136 0.00134 0.00339
O10 0.00354 -0.00181 0.00112
O11 0.00245 -0.00063 -0.00097
O12 -0.00133 -0.00007 0.00399
O13 0.00161 -0.00056 0.00115
O14 -0.10106 0.00812 -0.09409
O15 -0.00083 -0.00164 0.00094
O16 0.00116 -0.00442 -0.00452
O17 0.00244 0.00029 0.00139
O18 -0.00355 -0.00076 0.00213
Sn1 -0.07506 -0.00208 -0.01827
Sn2 0.00052 -0.00092 0.00105
Sn3 -0.00025 0.00660 -0.00034
Sn4 0.00211 0.00633 -0.00125
Pb1 -0.03598 -0.00721 0.01286
Pb2 0.00022 -0.00190 -0.00139
Pb3 0.01496 0.00759 0.00399
Pb4 0.00622 -0.01035 -0.00212
Pb5 0.00049 0.00153 -0.00161

B6 moved by 0.00440 0.01434 0.00000
B1 0.00233 0.00079 0.00198
B2 0.00063 -0.00044 0.00041
B3 -0.00548 -0.00225 -0.00643
B4 0.00148 -0.00045 -0.00112
B5 0.00404 0.00033 0.00033
B6 -0.16264 -0.23535 -0.01973
O1 0.00041 0.00067 0.00069
O2 -0.00116 -0.00351 -0.00254
O3 0.00197 -0.00328 -0.00934
O4 -0.00605 -0.00127 -0.00175
O5 0.10064 0.06744 0.01471
O6 0.03177 0.07684 -0.00260
O7 0.00803 0.00639 0.01610
O8 -0.00061 -0.00089 -0.00029
O9 -0.00354 -0.00309 0.00123
O10 0.00140 -0.00291 0.00099
O11 0.00078 0.00015 -0.00102
O12 -0.00111 -0.00057 0.00175
O13 0.00121 0.00097 0.00050
O14 0.01339 0.07925 0.00331
O15 -0.00379 0.00154 -0.00228
O16 0.00225 0.00112 -0.00107
O17 0.00104 0.00023 -0.00166
O18 0.00027 -0.00025 0.00169
Sn1 0.01240 0.00355 -0.00461
Sn2 -0.00014 0.00036 0.00029
Sn3 -0.00287 0.01098 -0.00452
Sn4 -0.00037 0.00153 0.00135
Pb1 0.01034 -0.00310 -0.00825
Pb2 -0.00035 -0.00058 0.00001
Pb3 -0.00478 0.00052 0.00900
Pb4 -0.00142 0.00481 0.01265
Pb5 -0.00005 0.00043 0.00024

B6 moved by -0.00440 -0.01434 0.00000
B1 0.00046 0.00071 0.00037
B2 0.00010 -0.00125 -0.00124
B3 -0.00459 -0.00024 -0.00758
B4 -0.00049 -0.00117 -0.00376
B5 0.00007 0.00063 -0.00004
B6 0.15550 0.23204 0.03661
O1 0.00105 0.00091 0.00200
O2 -0.00095 0.00091 -0.00094
O3 0.00155 -0.00391 -0.00858
O4 -0.00508 -0.00256 -0.00105
O5 -0.06624 -0.06645 -0.00520
O6 -0.03946 -0.07518 0.01112
O7 0.00911 0.00368 0.01527
O8 0.00036 0.00035 0.00200
O9 -0.00100 0.00154 0.00179
O10 0.00192 0.00200 -0.00155
O11 0.00095 -0.00066 0.00021
O12 -0.00147 -0.00022 0.00303
O13 0.00137 -0.00040 0.00101
O14 -0.02733 -0.07662 -0.04013
O15 -0.00239 -0.00022 0.00004
O16 0.00098 -0.00287 -0.00175
O17 0.00211 -0.00021 0.00090
O18 -0.00201 0.00100 0.00334
Sn1 -0.01535 -0.00976 0.00721
Sn2 -0.00026 0.00094 -0.00130
Sn3 -0.00172 0.00056 0.00169
Sn4 0.00116 0.00485 -0.00052
Pb1 -0.01272 0.00207 0.01021
Pb2 -0.00027 -0.00161 -0.00187
Pb3 0.00455 -0.00125 -0.00778
Pb4 -0.00017 -0.00869 -0.01115
Pb5 0.00031 0.00103 -0.00233

B6 moved by 0.00278 0.00256 0.01452
B1 0.00110 0.00251 0.01492
B2 0.00139 0.00143 0.01383
B3 -0.00602 -0.00265 -0.00003
B4 0.00467 0.00170 0.01133
B5 0.00317 0.00058 -0.01409
B6 -0.14433 -0.06172 -0.70685
O1 0.00040 -0.00366 -0.01048
O2 -0.00237 -0.00295 -0.01277
O3 0.00248 -0.00428 -0.01252
O4 -0.00987 -0.00152 -0.00315
O5 0.14058 -0.00260 0.11156
O6 -0.09646 0.04264 0.19228
O7 0.00536 0.01730 0.01510
O8 -0.00305 -0.00475 -0.01059
O9 -0.00029 -0.00455 0.01164
O10 -0.00213 -0.00072 0.01125
O11 -0.00054 0.00223 -0.00919
O12 0.00173 -0.00107 -0.00698
O13 0.00465 -0.00107 0.00797
O14 0.09332 0.00573 0.35332
O15 -0.00632 0.00379 -0.00874
O16 0.00353 -0.00234 -0.01200
O17 0.00000 0.00288 -0.01153
O18 0.00289 0.00091 -0.00593
Sn1 -0.00761 -0.02298 0.02117
Sn2 -0.00087 0.00279 0.00516
Sn3 -0.00301 0.00463 -0.01439
Sn4 0.00201 -0.00288 0.00435
Pb1 0.02480 -0.02101 -0.01638
Pb2 -0.00069 -0.00030 0.01024
Pb3 0.00270 0.02361 0.02202
Pb4 -0.01038 0.02950 0.03779
Pb5 -0.00083 -0.00119 0.01170

B6 moved by -0.00278 -0.00256 -0.01452
B1 0.00170 -0.00101 -0.01254
B2 -0.00063 -0.00311 -0.01467
B3 -0.00405 0.00013 -0.01399
B4 -0.00368 -0.00331 -0.01614
B5 0.00100 0.00037 0.01449
B6 0.11439 0.06112 0.68840
O1 0.00105 0.00523 0.01314
O2 0.00031 0.00032 0.00928
O3 0.00102 -0.00291 -0.00538
O4 -0.00127 -0.00233 0.00040
O5 -0.11075 0.00277 -0.10083
O6 0.10200 -0.04268 -0.19441
O7 0.01169 -0.00703 0.01631
O8 0.00280 0.00419 0.01227
O9 -0.00428 0.00295 -0.00867
O10 0.00549 -0.00018 -0.01180
O11 0.00228 -0.00272 0.00838
O12 -0.00432 0.00028 0.01176
O13 -0.00211 0.00165 -0.00657
O14 -0.09345 -0.00357 -0.34562
O15 0.00012 -0.00246 0.00646
O16 -0.00027 0.00064 0.00918
O17 0.00316 -0.00285 0.01078
O18 -0.00457 -0.00019 0.01091
Sn1 0.00437 0.01729 -0.01848
Sn2 0.00046 -0.00150 -0.00620
Sn3 -0.00155 0.00690 0.01143
Sn4 -0.00124 0.00923 -0.00347
Pb1 -0.02662 0.01950 0.01806
Pb2 0.00007 -0.00185 -0.01208
Pb3 -0.00300 -0.02481 -0.02084
Pb4 0.00883 -0.03273 -0.03580
Pb5 0.00109 0.00263 -0.01376

O1 moved by 0.01500 0.00008 0.00005
B1 0.09138 0.00041 0.08194
B2 0.00078 -0.00025 0.00302
B3 -0.00556 -0.00068 -0.00759
B4 -0.00019 -0.00369 -0.00768
B5 0.00153 0.00021 -0.00130
B6 -0.00511 -0.00135 0.00793
O1 -0.16634 0.05137 -0.09727
O2 -0.00175 -0.00199 -0.00404
O3 0.00744 -0.00725 -0.01391
O4 -0.00581 0.00274 0.00175
O5 0.01728 -0.00125 0.00553
O6 -0.00316 -0.00033 0.00293
O7 0.00899 0.00527 0.01590
O8 0.01017 -0.00723 0.00777
O9 -0.00158 -0.00054 0.00171
O10 0.00155 -0.00021 0.00051
O11 0.00084 -0.00070 -0.00309
O12 -0.00258 -0.00228 -0.00044
O13 0.00185 0.00185 0.00376
O14 -0.00625 0.00145 -0.01681
O15 0.05851 -0.00838 0.07193
O16 -0.00723 -0.00676 -0.03335
O17 0.00282 0.00066 0.00172
O18 -0.00199 0.00081 0.00542
Sn1 -0.00126 -0.00070 0.00131
Sn2 0.02042 -0.02615 -0.01947
Sn3 -0.00217 0.00566 -0.00174
Sn4 -0.01161 0.00418 -0.00536
Pb1 -0.00103 -0.00112 -0.00018
Pb2 -0.00062 0.00164 0.00141
Pb3 0.00118 -0.00099 0.00204
Pb4 -0.00083 -0.00008 -0.00155
Pb5 0.00036 -0.00433 -0.00277

O1 moved by -0.01500 -0.00008 -0.00005
B1 -0.09022 0.00143 -0.07768
B2 -0.00008 -0.00145 -0.00397
B3 -0.00453 -0.00183 -0.00642
B4 0.00120 0.00210 0.00287
B5 0.00265 0.00074 0.00174
B6 -0.00393 -0.00104 0.00845
O1 0.16991 -0.05032 0.09767
O2 -0.00040 -0.00058 0.00071
O3 -0.00390 0.00000 -0.00421
O4 -0.00529 -0.00658 -0.00477
O5 0.01596 0.00081 0.00387
O6 -0.00248 0.00186 0.00352
O7 0.00811 0.00482 0.01549
O8 -0.01059 0.00684 -0.00616
O9 -0.00300 -0.00106 0.00124
O10 0.00182 -0.00069 -0.00111
O11 0.00091 0.00022 0.00234
O12 0.00001 0.00155 0.00532
O13 0.00072 -0.00127 -0.00233
O14 -0.00685 0.00173 -0.01739
O15 -0.06403 0.00950 -0.07256
O16 0.01085 0.00489 0.02998
O17 0.00030 -0.00063 -0.00261
O18 0.00029 -0.00008 -0.00045
Sn1 -0.00175 -0.00528 0.00134
Sn2 -0.02154 0.02745 0.01819
Sn3 -0.00240 0.00596 -0.00110
Sn4 0.01229 0.00214 0.00629
Pb1 -0.00108 -0.00015 0.00208
Pb2 0.00001 -0.00385 -0.00330
Pb3 -0.00143 0.00022 -0.00058
Pb4 -0.00071 -0.00370 0.00295
Pb5 -0.00080 0.00622 0.00061

O1 moved by 0.00440 0.01434 0.00000
B1 0.02648 0.07636 0.02656
B2 0.00016 -0.00054 -0.00026
B3 -0.00799 -0.00228 -0.00777
B4 0.00267 0.00045 0.00738
B5 0.00181 -0.00016 -0.00352
B6 -0.00527 -0.00118 0.00388
O1 0.00098 -0.10165 -0.11220
O2 -0.00140 -0.00120 -0.00122
O3 0.00287 -0.01607 -0.01481
O4 -0.00087 -0.00728 0.00146
O5 0.01766 -0.00157 0.00722
O6 -0.00378 0.00023 0.00585
O7 0.00869 0.00594 0.01851
O8 -0.00463 0.01504 -0.00698
O9 -0.00154 -0.00114 0.00353
O10 0.00068 -0.00060 0.00187
O11 -0.00002 0.00261 -0.00136
O12 0.00101 0.00402 0.00150
O13 0.00090 0.00150 0.00355
O14 -0.00681 0.00438 -0.01309
O15 0.00845 -0.02586 0.01489
O16 -0.01273 -0.01882 0.02174
O17 -0.00037 0.00368 -0.00608
O18 0.00167 -0.00050 -0.00227
Sn1 -0.00148 -0.00140 -0.00065
Sn2 -0.02114 0.07974 0.04976
Sn3 -0.00205 0.00497 -0.00494
Sn4 0.00100 0.00368 -0.00127
Pb1 -0.00010 0.00181 -0.00121
Pb2 0.00032 -0.01045 0.00138
Pb3 -0.00049 -0.00239 -0.00209
Pb4 -0.00073 -0.00866 0.00188
Pb5 -0.00393 -0.00265 0.00877

O1 moved by -0.00440 -0.01434 0.00000
B1 -0.02462 -0.07534 -0.02625
B2 0.00055 -0.00116 -0.00073
B3 -0.00212 -0.00025 -0.00628
B4 -0.00165 -0.00206 -0.01220
B5 0.00237 0.00112 0.00402
B6 -0.00375 -0.00121 0.01257
O1 0.00061 0.10578 0.12084
O2 -0.00075 -0.00137 -0.00210
O3 0.00065 0.00898 -0.00305
O4 -0.01029 0.00350 -0.00434
O5 0.01556 0.00115 0.00215
O6 -0.00186 0.00130 0.00056
O7 0.00843 0.00418 0.01288
O8 0.00446 -0.01544 0.00864
O9 -0.00307 -0.00045 -0.00060
O10 0.00270 -0.00029 -0.00251
O11 0.00179 -0.00313 0.00063
O12 -0.00367 -0.00483 0.00337
O13 0.00164 -0.00095 -0.00222
O14 -0.00627 -0.00126 -0.02118
O15 -0.01529 0.02707 -0.01768
O16 0.01601 0.01662 -0.02517
O17 0.00349 -0.00368 0.00526
O18 -0.00340 0.00122 0.00726
Sn1 -0.00153 -0.00460 0.00332
Sn2 0.02214 -0.08014 -0.05354
Sn3 -0.00253 0.00663 0.00213
Sn4 -0.00017 0.00258 0.00228
Pb1 -0.00202 -0.00307 0.00313
Pb2 -0.00095 0.00825 -0.00333
Pb3 0.00023 0.00167 0.00355
Pb4 -0.00082 0.00499 -0.00044
Pb5 0.00415 0.00419 -0.01096

O1 moved by 0.00278 0.00256 0.01452
B1 0.09675 0.02635 0.34952
B2 -0.00056 -0.00050 0.00775
B3 -0.01505 -0.00460 -0.01861
B4 0.00382 0.00216 -0.00151
B5 0.00059 -0.00152 -0.01320
B6 -0.00460 -0.00192 -0.00438
O1 -0.12196 -0.09887 -0.58644
O2 -0.00378 -0.00026 -0.00544
O3 -0.00400 -0.00866 -0.00250
O4 -0.00121 0.00007 0.01719
O5 0.01868 -0.00418 0.01261
O6 -0.00412 0.00233 0.01222
O7 0.01239 0.01037 0.02779
O8 -0.00060 -0.00368 -0.00381
O9 0.00052 -0.00226 0.00862
O10 -0.00121 0.00000 0.00783
O11 0.00005 0.00385 -0.00794
O12 0.00032 -0.00014 -0.00525
O13 0.00115 0.00325 0.01281
O14 -0.00594 0.00499 -0.00677
O15 0.08357 -0.01469 0.05519
O16 -0.03161 0.01911 0.10282
O17 0.00406 0.00138 -0.00327
O18 -0.00006 -0.00029 0.00219
Sn1 -0.00248 0.00164 -0.00327
Sn2 -0.01966 0.06401 0.06526
Sn3 -0.00173 0.00366 -0.01174
Sn4 0.00375 0.01769 -0.01950
Pb1 0.00088 0.00408 -0.01120
Pb2 -0.00029 -0.00276 0.01092
Pb3 -0.00397 -0.01401 -0.00786
Pb4 -0.00077 -0.00722 -0.00438
Pb5 -0.00290 0.00060 0.02437

O1 moved by -0.00278 -0.00256 -0.01452
B1 -0.08093 -0.02335 -0.30701
B2 0.00126 -0.00119 -0.00849
B3 0.00507 0.00206 0.00448
B4 -0.00285 -0.00386 -0.00355
B5 0.00357 0.00245 0.01354
B6 -0.00443 -0.00048 0.02065
O1 0.10719 0.10392 0.55036
O2 0.00157 -0.00230 0.00199
O3 0.00750 0.00148 -0.01544
O4 -0.00994 -0.00406 -0.02049
O5 0.01457 0.00372 -0.00316
O6 -0.00151 -0.00077 -0.00569
O7 0.00467 -0.00024 0.00368
O8 0.00052 0.00290 0.00568
O9 -0.00508 0.00065 -0.00561
O10 0.00456 -0.00090 -0.00836
O11 0.00172 -0.00432 0.00703
O12 -0.00290 -0.00068 0.00994
O13 0.00137 -0.00267 -0.01132
O14 -0.00715 -0.00179 -0.02734
O15 -0.08805 0.01559 -0.05671
O16 0.03387 -0.02033 -0.10294
O17 -0.00090 -0.00133 0.00250
O18 -0.00169 0.00106 0.00292
Sn1 -0.00055 -0.00755 0.00592
Sn2 0.02162 -0.06744 -0.07051
Sn3 -0.00283 0.00795 0.00882
Sn4 -0.00284 -0.01122 0.02032
Pb1 -0.00301 -0.00540 0.01302
Pb2 -0.00035 0.00069 -0.01265
Pb3 0.00360 0.01300 0.00924
Pb4 -0.00077 0.00350 0.00568
Pb5 0.00313 0.00090 -0.02648

O2 moved by 0.01500 0.00008 0.00005
B1 0.00031 0.00091 0.00523
B2 0.12398 0.00888 0.10733
B3 -0.00499 -0.00181 -0.00842
B4 -0.00029 -0.00155 -0.00458
B5 0.00202 -0.00124 -0.00549
B6 -0.00806 -0.00023 0.00725
O1 0.00005 0.00066 -0.00130
O2 -0.20588 0.00082 -0.14893
O3 0.00152 -0.00356 -0.00802
O4 -0.00525 -0.00265 -0.00008
O5 0.01773 0.00464 0.01136
O6 0.00413 -0.00056 -0.00254
O7 0.00887 0.00490 0.01704
O8 0.00029 0.00044 0.00359
O9 -0.00167 -0.00130 0.00566
O10 0.00036 -0.00076 0.00284
O11 0.07486 0.01866 0.05818
O12 -0.01861 -0.00022 -0.00780
O13 0.01260 -0.00875 0.00395
O14 -0.00552 0.00148 -0.01640
O15 -0.00405 0.00126 -0.00396
O16 0.00172 -0.00141 -0.00582
O17 0.00206 -0.00033 0.00052
O18 -0.00110 0.00108 0.00433
Sn1 0.01686 -0.02582 -0.01223
Sn2 -0.00033 0.00221 -0.00079
Sn3 -0.00236 0.00816 -0.00514
Sn4 0.00158 0.00602 0.00395
Pb1 -0.00073 -0.00107 -0.00149
Pb2 -0.00644 0.00592 -0.00482
Pb3 -0.00420 -0.01102 0.00961
Pb4 -0.00073 -0.00211 -0.00086
Pb5 0.00130 -0.00171 -0.00213

O2 moved by -0.01500 -0.00008 -0.00005
B1 0.00245 0.00061 -0.00281
B2 -0.12346 -0.01180 -0.11494
B3 -0.00509 -0.00072 -0.00565
B4 0.00133 -0.00007 -0.00029
B5 0.00215 0.00216 0.00585
B6 -0.00095 -0.00217 0.00909
O1 0.00140 0.00092 0.00394
O2 0.20377 -0.00097 0.15257
O3 0.00199 -0.00360 -0.00986
O4 -0.00586 -0.00117 -0.00270
O5 0.01547 -0.00504 -0.00171
O6 -0.00977 0.00216 0.00918
O7 0.00825 0.00519 0.01439
O8 -0.00056 -0.00100 -0.00192
O9 -0.00292 -0.00033 -0.00262
O10 0.00298 -0.00016 -0.00338
O11 -0.07440 -0.01976 -0.06071
O12 0.01592 -0.00036 0.01345
O13 -0.00989 0.00920 -0.00248
O14 -0.00757 0.00168 -0.01775
O15 -0.00213 0.00005 0.00169
O16 0.00150 -0.00037 0.00294
O17 0.00108 0.00033 -0.00132
O18 -0.00063 -0.00034 0.00068
Sn1 -0.01919 0.01976 0.01489
Sn2 -0.00008 -0.00090 -0.00021
Sn3 -0.00221 0.00352 0.00221
Sn4 -0.00076 0.00044 -0.00310
Pb1 -0.00138 -0.00018 0.00332
Pb2 0.00596 -0.00811 0.00303
Pb3 0.00451 0.00959 -0.00798
Pb4 -0.00082 -0.00164 0.00220
Pb5 -0.00109 0.00305 0.00003

O2 moved by 0.00440 0.01434 0.00000
B1 0.00231 0.00057 0.00080
B2 0.04597 0.08385 0.06386
B3 -0.00691 -0.00245 -0.01215
B4 -0.00031 -0.00217 -0.00739
B5 0.00349 0.00118 0.00976
B6 -0.00992 -0.00179 0.00729
O1 -0.00016 0.00105 0.00164
O2 -0.05874 -0.12473 -0.16708
O3 0.00066 -0.00375 -0.00557
O4 -0.00398 -0.00325 0.00156
O5 0.02214 -0.00516 0.00905
O6 -0.00326 -0.01245 -0.00343
O7 0.00899 0.01076 0.02101
O8 0.00076 0.00141 0.00506
O9 -0.00374 0.00284 -0.00396
O10 0.00430 0.00036 -0.00499
O11 0.04430 -0.01748 0.03549
O12 -0.00675 -0.02194 0.01961
O13 -0.00487 0.01598 -0.00505
O14 -0.00510 0.00230 -0.01548
O15 -0.00533 0.00305 -0.00285
O16 0.00311 0.00430 -0.00201
O17 0.00240 -0.00097 0.00290
O18 -0.00213 -0.00024 0.00574
Sn1 -0.02003 0.07335 0.05036
Sn2 0.00012 0.00278 -0.00272
Sn3 -0.00190 -0.00276 0.00145
Sn4 0.00237 -0.00693 0.00231
Pb1 0.00000 0.00111 -0.00073
Pb2 -0.00261 0.00538 -0.00573
Pb3 -0.00479 -0.00056 0.00995
Pb4 -0.00074 -0.00072 -0.00329
Pb5 0.00041 -0.00292 -0.00540

O2 moved by -0.00440 -0.01434 0.00000
B1 0.00044 0.00094 0.00165
B2 -0.04494 -0.08438 -0.06547
B3 -0.00319 -0.00009 -0.00197
B4 0.00133 0.00053 0.00245
B5 0.00066 -0.00026 -0.00940
B6 0.00087 -0.00061 0.00906
O1 0.00159 0.00054 0.00100
O2 0.05737 0.11796 0.16058
O3 0.00284 -0.00340 -0.01226
O4 -0.00713 -0.00057 -0.00432
O5 0.01115 0.00467 0.00047
O6 -0.00232 0.01393 0.00981
O7 0.00812 -0.00058 0.01049
O8 -0.00100 -0.00195 -0.00330
O9 -0.00082 -0.00441 0.00692
O10 -0.00093 -0.00125 0.00444
O11 -0.04251 0.01761 -0.03641
O12 0.00414 0.02152 -0.01399
O13 0.00737 -0.01553 0.00652
O14 -0.00798 0.00086 -0.01869
O15 -0.00087 -0.00171 0.00055
O16 0.00021 -0.00604 -0.00088
O17 0.00075 0.00096 -0.00366
O18 0.00039 0.00097 -0.00068
Sn1 0.01561 -0.07702 -0.04456
Sn2 -0.00053 -0.00145 0.00170
Sn3 -0.00265 0.01430 -0.00440
Sn4 -0.00149 0.01338 -0.00143
Pb1 -0.00211 -0.00237 0.00254
Pb2 0.00206 -0.00739 0.00379
Pb3 0.00454 -0.00040 -0.00838
Pb4 -0.00081 -0.00299 0.00459
Pb5 -0.00016 0.00422 0.00327

O2 moved by 0.00278 0.00256 0.01452
B1 0.00075 0.00149 0.00796
B2 0.11888 0.05040 0.29454
B3 -0.00589 -0.00424 -0.01812
B4 -0.00014 -0.00376 -0.01483
B5 0.00298 0.00082 0.00007
B6 -0.01397 0.00046 -0.00184
O1 -0.00180 0.00197 -0.00239
O2 -0.17129 -0.14389 -0.52515
O3 -0.00033 -0.00080 0.00028
O4 -0.00357 -0.00539 0.00614
O5 0.02262 0.00297 0.02323
O6 -0.01150 -0.00349 0.00942
O7 0.00999 0.01157 0.02633
O8 0.00175 0.00215 0.01045
O9 -0.00081 0.00245 0.00006
O10 0.00231 -0.00015 -0.00050
O11 0.07922 0.01436 0.02815
O12 -0.01141 0.01064 0.11546
O13 0.00661 -0.00517 -0.00211
O14 -0.00272 0.00324 -0.00673
O15 -0.00694 0.00419 -0.00869
O16 0.00243 0.00109 -0.00919
O17 0.00308 -0.00199 0.00807
O18 -0.00364 0.00131 0.01130
Sn1 -0.01813 0.06117 0.06542
Sn2 -0.00104 0.00502 -0.00462
Sn3 -0.00157 -0.00048 -0.00442
Sn4 0.00130 -0.00028 0.01004
Pb1 0.00043 0.00273 -0.00959
Pb2 0.00870 0.01517 -0.01499
Pb3 -0.00390 -0.00565 0.02830
Pb4 -0.00094 -0.00185 -0.00987
Pb5 -0.00145 -0.01610 -0.01221

O2 moved by -0.00278 -0.00256 -0.01452
B1 0.00203 0.00001 -0.00572
B2 -0.13764 -0.05825 -0.33130
B3 -0.00419 0.00173 0.00415
B4 0.00115 0.00216 0.01004
B5 0.00122 0.00017 0.00050
B6 0.00479 -0.00285 0.01828
O1 0.00328 -0.00038 0.00514
O2 0.19156 0.14278 0.55645
O3 0.00385 -0.00640 -0.01826
O4 -0.00757 0.00160 -0.00897
O5 0.01071 -0.00318 -0.01322
O6 0.00579 0.00498 -0.00289
O7 0.00711 -0.00151 0.00502
O8 -0.00200 -0.00270 -0.00880
O9 -0.00379 -0.00407 0.00285
O10 0.00107 -0.00077 -0.00016
O11 -0.07876 -0.01502 -0.02897
O12 0.00919 -0.01166 -0.11402
O13 -0.00424 0.00594 0.00348
O14 -0.01031 -0.00011 -0.02748
O15 0.00078 -0.00290 0.00653
O16 0.00075 -0.00288 0.00647
O17 0.00005 0.00199 -0.00895
O18 0.00193 -0.00058 -0.00635
Sn1 0.01319 -0.06236 -0.05870
Sn2 0.00064 -0.00377 0.00362
Sn3 -0.00300 0.01207 0.00156
Sn4 -0.00049 0.00666 -0.00937
Pb1 -0.00254 -0.00393 0.01147
Pb2 -0.00945 -0.01739 0.01308
Pb3 0.00373 0.00476 -0.02697
Pb4 -0.00060 -0.00191 0.01128
Pb5 0.00176 0.01775 0.01022

O3 moved by 0.01500 0.00008 0.00005
B1 0.00508 0.00159 0.00796
B2 0.00035 -0.00026 0.00223
B3 0.14393 -0.03523 -0.12646
B4 -0.00271 -0.00028 -0.00565
B5 0.00231 0.00078 0.00301
B6 -0.00564 -0.00063 0.00904
O1 0.00624 0.00017 -0.00533
O2 -0.00131 -0.00234 -0.00358
O3 -0.31936 -0.01647 0.19773
O4 0.11178 -0.01565 -0.04460
O5 0.01745 0.00158 0.00200
O6 -0.00241 0.00052 0.00194
O7 -0.00843 -0.00110 0.00280
O8 0.00046 0.00082 0.00152
O9 -0.00264 -0.00078 -0.00033
O10 0.00217 -0.00074 -0.00189
O11 0.00075 0.00128 -0.00206
O12 0.00215 0.00443 0.00073
O13 0.00113 -0.00060 -0.00167
O14 -0.00790 0.00499 -0.01648
O15 -0.00526 -0.00013 -0.00287
O16 0.00267 -0.00187 -0.00495
O17 0.00322 0.00222 0.00195
O18 -0.00060 -0.00042 0.00564
Sn1 -0.00118 -0.00327 0.00324
Sn2 0.06104 0.06532 -0.03484
Sn3 -0.00312 0.00941 0.00347
Sn4 0.00014 0.00305 0.00242
Pb1 -0.00380 -0.00812 0.00462
Pb2 -0.00125 -0.00413 0.00128
Pb3 -0.00024 -0.00030 0.00315
Pb4 0.00007 -0.00525 -0.00232
Pb5 0.00498 0.00138 -0.00168

O3 moved by -0.01500 -0.00008 -0.00005
B1 -0.00239 -0.00011 -0.00583
B2 0.00031 -0.00146 -0.00307
B3 -0.14910 0.02929 0.10118
B4 0.00374 -0.00139 0.00080
B5 0.00184 0.00016 -0.00261
B6 -0.00339 -0.00176 0.00733
O1 -0.00508 0.00150 0.00850
O2 -0.00087 -0.00021 0.00018
O3 0.32271 0.01732 -0.20633
O4 -0.12095 0.01151 0.04008
O5 0.01580 -0.00198 0.00738
O6 -0.00322 0.00102 0.00451
O7 0.02526 0.01173 0.02978
O8 -0.00073 -0.00132 0.00022
O9 -0.00192 -0.00083 0.00333
O10 0.00117 -0.00017 0.00132
O11 0.00104 -0.00177 0.00125
O12 -0.00481 -0.00544 0.00400
O13 0.00142 0.00118 0.00311
O14 -0.00518 -0.00186 -0.01773
O15 -0.00084 0.00145 0.00069
O16 0.00053 0.00016 0.00223
O17 -0.00009 -0.00221 -0.00273
O18 -0.00111 0.00116 -0.00064
Sn1 -0.00183 -0.00272 -0.00056
Sn2 -0.06742 -0.06876 0.03592
Sn3 -0.00141 0.00209 -0.00645
Sn4 0.00066 0.00338 -0.00160
Pb1 0.00159 0.00681 -0.00263
Pb2 0.00070 0.00202 -0.00322
Pb3 -0.00006 -0.00056 -0.00172
Pb4 -0.00162 0.00157 0.00370
Pb5 -0.00473 0.00019 -0.00035

O3 moved by 0.00440 0.01434 0.00000
B1 0.00247 0.00044 0.00524
B2 0.00298 0.00085 -0.00353
B3 -0.00255 0.08529 0.01850
B4 -0.00126 -0.00219 -0.00391
B5 0.00143 0.00039 -0.00100
B6 -0.00438 -0.00086 0.00763
O1 -0.00102 -0.01083 -0.00299
O2 -0.00113 -0.00176 0.00058
O3 -0.10425 -0.13657 -0.04996
O4 0.02493 -0.03383 -0.00634
O5 0.01662 -0.00037 0.00506
O6 -0.00299 0.00078 0.00365
O7 0.00030 -0.00253 0.05474
O8 -0.00002 0.00461 0.00131
O9 -0.00176 -0.00058 0.00306
O10 0.00024 -0.00060 0.00091
O11 -0.00144 0.00286 -0.00111
O12 0.00571 0.01814 0.00665
O13 0.00179 0.00004 0.00174
O14 -0.00675 0.00264 -0.01669
O15 -0.00477 -0.00237 -0.00073
O16 0.00330 -0.00243 -0.00046
O17 0.00365 0.00478 -0.00259
O18 -0.00153 0.00483 -0.00112
Sn1 -0.00146 -0.00351 0.00060
Sn2 0.07667 0.08675 -0.02205
Sn3 -0.00129 -0.00008 -0.00542
Sn4 0.00036 0.00474 -0.00110
Pb1 0.00008 0.00307 0.00515
Pb2 -0.00290 -0.01068 0.00231
Pb3 -0.00041 -0.00029 -0.00081
Pb4 -0.00084 -0.01030 0.00257
Pb5 0.00024 -0.00046 0.00011

O3 moved by -0.00440 -0.01434 0.00000
B1 0.00031 0.00107 -0.00292
B2 -0.00231 -0.00256 0.00256
B3 -0.00884 -0.08634 -0.03037
B4 0.00225 0.00062 -0.00088
B5 0.00273 0.00055 0.00133
B6 -0.00462 -0.00155 0.00872
O1 0.00244 0.01248 0.00575
O2 -0.00103 -0.00077 -0.00388
O3 0.11502 0.12965 0.02657
O4 -0.03672 0.02976 0.00375
O5 0.01659 -0.00009 0.00441
O6 -0.00265 0.00077 0.00284
O7 0.01687 0.01339 -0.02283
O8 -0.00025 -0.00513 0.00037
O9 -0.00281 -0.00104 -0.00003
O10 0.00310 -0.00030 -0.00145
O11 0.00320 -0.00334 0.00037
O12 -0.00828 -0.01886 -0.00180
O13 0.00077 0.00054 -0.00025
O14 -0.00631 0.00048 -0.01753
O15 -0.00140 0.00364 -0.00146
O16 -0.00007 0.00065 -0.00230
O17 -0.00042 -0.00465 0.00175
O18 -0.00021 -0.00408 0.00601
Sn1 -0.00157 -0.00248 0.00200
Sn2 -0.08272 -0.08853 0.02310
Sn3 -0.00325 0.01156 0.00238
Sn4 0.00044 0.00170 0.00187
Pb1 -0.00221 -0.00413 -0.00339
Pb2 0.00235 0.00852 -0.00422
Pb3 0.00012 -0.00055 0.00216
Pb4 -0.00071 0.00652 -0.00108
Pb5 0.00021 0.00247 -0.00154

O3 moved by 0.00278 0.00256 0.01452
B1 0.00055 -0.00053 -0.00579
B2 0.00216 -0.00048 -0.01164
B3 -0.08977 0.06243 0.20735
B4 -0.00077 0.00137 0.00852
B5 0.00046 -0.00026 -0.00816
B6 -0.00344 -0.00182 0.00451
O1 -0.00363 -0.00592 0.00781
O2 -0.00028 0.00160 0.00701
O3 0.12920 -0.12674 -0.35288
O4 -0.03780 0.00427 -0.01720
O5 0.01680 -0.00148 0.00834
O6 -0.00354 0.00126 0.00634
O7 -0.00736 0.05475 0.12772
O8 -0.00427 0.00105 -0.00675
O9 -0.00023 -0.00216 0.00806
O10 -0.00238 -0.00020 0.00540
O11 -0.00050 -0.00039 0.00431
O12 0.00151 0.01460 0.01267
O13 0.00249 0.00198 0.00777
O14 -0.00385 -0.00314 -0.01689
O15 -0.00099 -0.00185 0.00398
O16 0.00095 -0.00140 0.00505
O17 0.00185 0.00223 -0.00984
O18 0.00205 -0.00300 -0.00460
Sn1 -0.00146 -0.00513 -0.00349
Sn2 0.00753 0.00526 0.02690
Sn3 0.00106 -0.00770 -0.01827
Sn4 0.00031 0.00525 -0.00656
Pb1 -0.00682 0.01105 -0.00470
Pb2 -0.00159 -0.00302 -0.00043
Pb3 0.00025 0.00072 -0.00718
Pb4 -0.00001 -0.00176 0.00746
Pb5 0.00157 -0.00086 0.01521

O3 moved by -0.00278 -0.00256 -0.01452
B1 0.00227 0.00202 0.00820
B2 -0.00145 -0.00119 0.01078
B3 0.09339 -0.06947 -0.23466
B4 0.00178 -0.00296 -0.01335
B5 0.00374 0.00120 0.00859
B6 -0.00558 -0.00058 0.01181
O1 0.00486 0.00741 -0.00511
O2 -0.00189 -0.00420 -0.01039
O3 -0.14073 0.12380 0.34984
O4 0.02629 -0.00810 0.01506
O5 0.01642 0.00100 0.00112
O6 -0.00211 0.00028 0.00015
O7 0.02518 -0.04604 -0.09953
O8 0.00399 -0.00154 0.00841
O9 -0.00438 0.00057 -0.00514
O10 0.00581 -0.00067 -0.00601
O11 0.00224 -0.00005 -0.00515
O12 -0.00397 -0.01508 -0.00783
O13 0.00005 -0.00143 -0.00636
O14 -0.00924 0.00632 -0.01726
O15 -0.00520 0.00317 -0.00619
O16 0.00229 -0.00036 -0.00787
O17 0.00130 -0.00222 0.00897
O18 -0.00377 0.00367 0.00964
Sn1 -0.00157 -0.00079 0.00615
Sn2 -0.00713 -0.00324 -0.02766
Sn3 -0.00565 0.01935 0.01544
Sn4 0.00047 0.00119 0.00739
Pb1 0.00478 -0.01231 0.00639
Pb2 0.00096 0.00073 -0.00134
Pb3 -0.00056 -0.00160 0.00862
Pb4 -0.00151 -0.00197 -0.00617
Pb5 -0.00109 0.00305 -0.01652

O4 moved by 0.01500 0.00008 0.00005
B1 0.00035 0.00002 -0.00196
B2 -0.00029 -0.00139 -0.00254
B3 0.29966 0.02514 0.01627
B4 0.00150 -0.00174 -0.00099
B5 0.00100 0.00042 -0.00286
B6 -0.00757 -0.00076 0.00426
O1 0.00044 0.00579 0.00510
O2 -0.00080 0.00027 0.00005
O3 0.11710 -0.00723 -0.06288
O4 -0.53815 -0.01279 -0.06802
O5 0.02135 0.00498 0.00063
O6 -0.00255 0.00080 0.00330
O7 0.08761 0.03284 0.07705
O8 -0.00081 -0.00148 -0.00103
O9 -0.00076 -0.00241 0.00496
O10 -0.00176 -0.00286 0.00213
O11 0.00166 -0.00225 0.00199
O12 -0.00238 -0.00407 0.00351
O13 0.00192 0.00109 0.00338
O14 -0.00543 -0.00065 -0.01357
O15 -0.00187 0.00129 -0.00013
O16 0.00066 -0.00074 0.00023
O17 0.00000 -0.00125 -0.00207
O18 0.00040 0.00153 0.00157
Sn1 -0.00038 -0.00548 0.00194
Sn2 0.02638 -0.04322 0.04654
Sn3 0.00217 -0.00435 -0.01730
Sn4 0.00051 0.00287 -0.00121
Pb1 -0.00016 0.00650 -0.00286
Pb2 -0.00113 0.00273 -0.00263
Pb3 0.00024 0.00110 -0.00123
Pb4 -0.00137 -0.00182 0.00231
Pb5 0.00247 0.00712 0.00608

O4 moved by -0.01500 -0.00008 -0.00005
B1 0.00240 0.00150 0.00434
B2 0.00101 -0.00030 0.00167
B3 -0.35273 -0.03170 -0.03368
B4 -0.00040 0.00012 -0.00389
B5 0.00320 0.00052 0.00330
B6 -0.00140 -0.00164 0.01212
O1 0.00096 -0.00419 -0.00241
O2 -0.00138 -0.00286 -0.00343
O3 -0.11561 0.00013 0.04676
O4 0.57135 0.01501 0.06595
O5 0.01185 -0.00549 0.00886
O6 -0.00311 0.00076 0.00317
O7 -0.07193 -0.02348 -0.04738
O8 0.00055 0.00096 0.00274
O9 -0.00384 0.00082 -0.00204
O10 0.00515 0.00198 -0.00271
O11 0.00010 0.00179 -0.00282
O12 -0.00021 0.00332 0.00129
O13 0.00061 -0.00054 -0.00198
O14 -0.00774 0.00385 -0.02061
O15 -0.00432 0.00003 -0.00212
O16 0.00258 -0.00101 -0.00305
O17 0.00315 0.00117 0.00125
O18 -0.00214 -0.00076 0.00343
Sn1 -0.00266 -0.00046 0.00072
Sn2 -0.02472 0.04304 -0.04473
Sn3 -0.00687 0.01602 0.01458
Sn4 0.00029 0.00355 0.00206
Pb1 -0.00160 -0.00761 0.00437
Pb2 0.00052 -0.00493 0.00080
Pb3 -0.00055 -0.00197 0.00268
Pb4 -0.00020 -0.00191 -0.00101
Pb5 -0.00230 -0.00576 -0.00818

O4 moved by 0.00440 0.01434 0.00000
B1 0.00044 0.00077 0.00273
B2 0.00089 -0.00020 0.00246
B3 0.12116 0.08081 -0.01027
B4 -0.00263 -0.00498 -0.00752
B5 0.00252 0.00095 0.00123
B6 -0.00880 0.00062 0.00780
O1 0.00511 -0.00453 0.00476
O2 -0.00169 -0.00195 -0.00431
O3 0.02350 -0.03228 -0.01168
O4 -0.17974 -0.08440 0.01138
O5 0.02149 0.00810 -0.00402
O6 -0.00145 0.00025 0.00040
O7 0.05141 -0.00466 0.05123
O8 0.00145 0.00108 0.00450
O9 -0.00145 -0.00266 0.00160
O10 -0.00058 -0.00345 0.00063
O11 0.00003 0.00155 -0.00290
O12 -0.00068 0.00084 0.00049
O13 0.00141 -0.00001 0.00008
O14 -0.00570 0.00373 -0.01596
O15 -0.00336 0.00034 -0.00198
O16 0.00187 -0.00067 -0.00220
O17 -0.00023 0.00925 0.00208
O18 0.00093 0.00398 0.00382
Sn1 0.00014 -0.00565 0.00574
Sn2 -0.02270 0.03564 -0.03094
Sn3 -0.00132 0.00095 -0.01105
Sn4 0.00056 0.00300 0.00142
Pb1 -0.00444 0.00556 0.00110
Pb2 -0.00004 -0.00520 0.00080
Pb3 -0.00039 0.00044 0.00323
Pb4 -0.00074 -0.00960 -0.00025
Pb5 0.00305 0.00237 -0.00440

O4 moved by -0.00440 -0.01434 0.00000
B1 0.00236 0.00073 -0.00030
B2 -0.00019 -0.00149 -0.00332
B3 -0.13485 -0.08134 -0.00418
B4 0.00361 0.00332 0.00256
B5 0.00166 0.00001 -0.00079
B6 -0.00022 -0.00300 0.00860
O1 -0.00368 0.00607 -0.00215
O2 -0.00048 -0.00062 0.00092
O3 -0.01917 0.02548 -0.00645
O4 0.17127 0.07694 -0.01277
O5 0.01175 -0.00848 0.01338
O6 -0.00419 0.00130 0.00603
O7 -0.03448 0.01529 -0.01998
O8 -0.00167 -0.00161 -0.00273
O9 -0.00313 0.00105 0.00135
O10 0.00392 0.00253 -0.00121
O11 0.00173 -0.00202 0.00207
O12 -0.00190 -0.00162 0.00430
O13 0.00114 0.00056 0.00133
O14 -0.00739 -0.00056 -0.01828
O15 -0.00285 0.00098 -0.00029
O16 0.00138 -0.00109 -0.00065
O17 0.00333 -0.00909 -0.00281
O18 -0.00260 -0.00318 0.00117
Sn1 -0.00315 -0.00034 -0.00305
Sn2 0.02238 -0.03394 0.02991
Sn3 -0.00324 0.01059 0.00811
Sn4 0.00024 0.00342 -0.00056
Pb1 0.00254 -0.00660 0.00037
Pb2 -0.00058 0.00300 -0.00268
Pb3 0.00009 -0.00128 -0.00177
Pb4 -0.00081 0.00584 0.00160
Pb5 -0.00278 -0.00083 0.00230

O4 moved by 0.00278 0.00256 0.01452
B1 -0.00099 -0.00087 -0.01105
B2 -0.00062 -0.00210 -0.00824
B3 0.07306 0.01562 0.08777
B4 -0.00224 -0.00124 0.00633
B5 0.00229 -0.00053 -0.00822
B6 -0.00059 -0.00274 0.00518
O1 0.00467 0.00251 0.02062
O2 0.00008 0.00141 0.00495
O3 -0.01935 -0.00170 -0.02659
O4 -0.17638 0.01514 -0.19294
O5 0.01351 -0.00702 0.01441
O6 -0.00462 0.00137 0.00757
O7 0.08195 0.02510 0.04009
O8 -0.00227 -0.00059 -0.00455
O9 -0.00208 -0.00061 0.00667
O10 -0.00076 0.00017 0.00556
O11 0.00189 -0.00336 0.00554
O12 -0.00300 -0.00186 0.00751
O13 0.00172 0.00255 0.00781
O14 -0.00390 -0.00444 -0.01754
O15 0.00158 -0.00040 0.00482
O16 -0.00077 0.00014 0.00579
O17 0.00058 0.00398 -0.00694
O18 0.00191 -0.00185 -0.00729
Sn1 -0.00280 -0.00177 -0.00519
Sn2 0.04141 -0.04103 0.06770
Sn3 -0.00155 -0.00481 -0.01305
Sn4 0.00037 0.00405 -0.00566
Pb1 -0.00502 0.00674 0.01400
Pb2 -0.00096 0.00405 -0.00535
Pb3 0.00035 -0.00029 -0.00704
Pb4 0.00006 0.00037 0.01017
Pb5 0.00249 -0.00603 -0.00281

O4 moved by -0.00278 -0.00256 -0.01452
B1 0.00373 0.00240 0.01333
B2 0.00132 0.00040 0.00733
B3 -0.08391 -0.01783 -0.10044
B4 0.00328 -0.00038 -0.01117
B5 0.00184 0.00147 0.00862
B6 -0.00842 0.00034 0.01119
O1 -0.00299 -0.00092 -0.01738
O2 -0.00225 -0.00396 -0.00830
O3 0.02391 -0.00539 0.00814
O4 0.16238 -0.01642 0.18610
O5 0.01971 0.00656 -0.00498
O6 -0.00102 0.00017 -0.00109
O7 -0.06621 -0.01531 -0.00876
O8 0.00200 0.00006 0.00623
O9 -0.00249 -0.00099 -0.00368
O10 0.00414 -0.00107 -0.00621
O11 -0.00012 0.00287 -0.00633
O12 0.00041 0.00106 -0.00269
O13 0.00083 -0.00199 -0.00638
O14 -0.00916 0.00758 -0.01668
O15 -0.00770 0.00170 -0.00701
O16 0.00398 -0.00188 -0.00854
O17 0.00254 -0.00400 0.00609
O18 -0.00364 0.00260 0.01230
Sn1 -0.00022 -0.00420 0.00783
Sn2 -0.03846 0.03931 -0.06546
Sn3 -0.00299 0.01635 0.01011
Sn4 0.00042 0.00238 0.00647
Pb1 0.00323 -0.00756 -0.01251
Pb2 0.00032 -0.00619 0.00346
Pb3 -0.00064 -0.00057 0.00844
Pb4 -0.00160 -0.00407 -0.00879
Pb5 -0.00218 0.00746 0.00079

O5 moved by 0.01500 0.00008 0.00005
B1 -0.00096 0.00102 -0.00065
B2 -0.00260 -0.00191 -0.00343
B3 -0.00741 -0.00024 -0.00978
B4 -0.00127 -0.00130 -0.00549
B5 0.00141 0.00042 0.00337
B6 0.35388 -0.01887 0.08208
O1 0.00138 0.00170 0.00320
O2 0.00010 0.00409 0.00338
O3 0.00258 -0.00383 -0.00886
O4 -0.00078 0.00176 -0.00618
O5 -0.57446 0.07165 -0.14695
O6 0.13187 -0.00790 -0.04412
O7 0.00862 0.00280 0.01691
O8 0.00067 0.00089 0.00349
O9 -0.00277 -0.00181 -0.00014
O10 0.00237 -0.00134 -0.00046
O11 0.00220 0.00017 -0.00035
O12 -0.00147 -0.00011 0.00447
O13 0.00059 -0.00175 -0.00186
O14 0.05913 -0.00223 0.06066
O15 -0.00076 -0.00196 0.00186
O16 0.00098 -0.00347 -0.00162
O17 0.00223 -0.00068 0.00300
O18 -0.00177 -0.00162 0.00439
Sn1 0.02550 -0.05130 0.05315
Sn2 0.00074 -0.00072 -0.00023
Sn3 -0.00128 0.00649 -0.00029
Sn4 0.00183 0.00799 -0.00051
Pb1 -0.00935 0.00866 0.00000
Pb2 0.00020 -0.00242 -0.00290
Pb3 0.00413 0.00645 0.00856
Pb4 0.00397 -0.01278 -0.01104
Pb5 0.00054 0.00215 -0.00364

O5 moved by -0.01500 -0.00008 -0.00005
B1 0.00369 0.00049 0.00300
B2 0.00333 0.00020 0.00252
B3 -0.00272 -0.00228 -0.00431
B4 0.00228 -0.00032 0.00059
B5 0.00270 0.00056 -0.00296
B6 -0.32060 0.01261 -0.05522
O1 0.00009 -0.00011 -0.00049
O2 -0.00217 -0.00669 -0.00675
O3 0.00094 -0.00335 -0.00903
O4 -0.01030 -0.00553 0.00334
O5 0.56467 -0.06956 0.14852
O6 -0.13531 0.00903 0.04914
O7 0.00851 0.00729 0.01454
O8 -0.00092 -0.00142 -0.00176
O9 -0.00179 0.00025 0.00310
O10 0.00102 0.00046 -0.00011
O11 -0.00044 -0.00066 -0.00045
O12 -0.00113 -0.00067 0.00034
O13 0.00196 0.00230 0.00328
O14 -0.07134 0.00523 -0.09306
O15 -0.00538 0.00324 -0.00407
O16 0.00227 0.00171 -0.00122
O17 0.00091 0.00069 -0.00379
O18 0.00005 0.00234 0.00064
Sn1 -0.03098 0.04732 -0.05365
Sn2 -0.00113 0.00201 -0.00079
Sn3 -0.00327 0.00514 -0.00251
Sn4 -0.00099 -0.00157 0.00137
Pb1 0.00691 -0.00996 0.00205
Pb2 -0.00082 0.00023 0.00102
Pb3 -0.00430 -0.00728 -0.00716
Pb4 -0.00542 0.00898 0.01236
Pb5 -0.00028 -0.00069 0.00153

O5 moved by 0.00440 0.01434 0.00000
B1 0.00362 0.00083 0.00370
B2 -0.00001 -0.00117 0.00095
B3 -0.01097 -0.00033 -0.00904
B4 -0.00036 -0.00075 -0.00046
B5 -0.00025 -0.00115 -0.00270
B6 0.08109 0.06410 0.01551
O1 -0.00004 0.00000 -0.00164
O2 0.00390 -0.00602 0.00306
O3 0.00370 -0.00432 -0.01035
O4 0.00081 0.00587 -0.01159
O5 -0.08133 -0.04820 0.01885
O6 0.01819 -0.03116 0.00278
O7 0.00788 0.00919 0.01888
O8 -0.00013 -0.00087 -0.00078
O9 -0.00272 0.00678 0.00168
O10 0.00273 0.00204 0.00215
O11 0.00041 -0.00122 0.00003
O12 -0.00150 -0.00011 0.00255
O13 0.00125 0.00281 0.00357
O14 0.00653 -0.02568 0.00056
O15 -0.00585 0.00327 -0.00434
O16 0.00263 0.00121 -0.00220
O17 0.00248 -0.00051 -0.00038
O18 -0.00287 -0.00482 0.00103
Sn1 -0.02376 0.03250 -0.02792
Sn2 0.00139 -0.00066 0.00356
Sn3 -0.00262 -0.00054 -0.00198
Sn4 -0.00113 -0.00238 0.00094
Pb1 -0.00615 0.00525 0.00184
Pb2 -0.00043 -0.00014 0.00040
Pb3 0.00422 -0.00219 -0.00470
Pb4 -0.00076 -0.00256 -0.00479
Pb5 0.00008 0.00091 0.00082

O5 moved by -0.00440 -0.01434 0.00000
B1 -0.00085 0.00068 -0.00136
B2 0.00068 -0.00052 -0.00190
B3 0.00091 -0.00221 -0.00501
B4 0.00138 -0.00087 -0.00441
B5 0.00449 0.00209 0.00316
B6 -0.09125 -0.06813 0.00094
O1 0.00151 0.00159 0.00434
O2 -0.00603 0.00348 -0.00640
O3 -0.00021 -0.00285 -0.00752
O4 -0.01198 -0.00978 0.00891
O5 0.11744 0.05044 -0.00968
O6 -0.02474 0.03244 0.00392
O7 0.00921 0.00099 0.01255
O8 -0.00013 0.00033 0.00250
O9 -0.00187 -0.00852 0.00126
O10 0.00065 -0.00290 -0.00273
O11 0.00138 0.00076 -0.00084
O12 -0.00109 -0.00067 0.00228
O13 0.00128 -0.00226 -0.00219
O14 -0.02016 0.02871 -0.03526
O15 -0.00032 -0.00196 0.00210
O16 0.00059 -0.00298 -0.00061
O17 0.00067 0.00050 -0.00044
O18 0.00116 0.00560 0.00398
Sn1 0.02060 -0.03881 0.03052
Sn2 -0.00181 0.00198 -0.00461
Sn3 -0.00198 0.01216 -0.00089
Sn4 0.00195 0.00883 -0.00009
Pb1 0.00394 -0.00681 0.00032
Pb2 -0.00018 -0.00204 -0.00227
Pb3 -0.00458 0.00124 0.00615
Pb4 -0.00083 -0.00104 0.00621
Pb5 0.00017 0.00051 -0.00292

O5 moved by 0.00278 0.00256 0.01452
B1 -0.00056 0.00014 -0.00613
B2 -0.00357 -0.00329 -0.01132
B3 -0.00085 -0.00207 -0.01011
B4 -0.00019 -0.00261 -0.01093
B5 0.00050 0.00054 0.01097
B6 0.11183 0.00155 0.11489
O1 0.00144 0.00309 0.00836
O2 0.00607 0.00098 0.01612
O3 -0.00040 -0.00262 -0.00529
O4 -0.00775 -0.00757 0.00790
O5 -0.21971 0.05782 -0.20922
O6 -0.00945 0.00199 -0.02127
O7 0.01172 -0.00130 0.01601
O8 0.00132 0.00262 0.00785
O9 -0.00397 0.00164 -0.00606
O10 0.00285 -0.00392 -0.00845
O11 0.00367 -0.00117 0.00453
O12 -0.00302 0.00052 0.00965
O13 -0.00156 -0.00006 -0.00633
O14 0.07672 -0.00569 0.03548
O15 0.00027 -0.00263 0.00445
O16 0.00080 -0.00142 0.00282
O17 0.00156 -0.00110 0.00512
O18 -0.00175 0.00205 0.00810
Sn1 0.03873 -0.04124 0.06445
Sn2 -0.00109 0.00145 -0.00655
Sn3 -0.00215 0.00810 0.00572
Sn4 0.00120 0.00886 -0.00126
Pb1 -0.00761 0.00741 0.00917
Pb2 0.00032 -0.00148 -0.00758
Pb3 0.00414 -0.00789 -0.00047
Pb4 -0.00007 -0.01339 -0.01190
Pb5 0.00057 0.00069 -0.00869

O5 moved by -0.00278 -0.00256 -0.01452
B1 0.00334 0.00137 0.00853
B2 0.00434 0.00160 0.01052
B3 -0.00928 -0.00045 -0.00393
B4 0.00121 0.00099 0.00610
B5 0.00366 0.00040 -0.01063
B6 -0.11652 -0.00480 -0.09985
O1 0.00001 -0.00152 -0.00571
O2 -0.00851 -0.00362 -0.02010
O3 0.00393 -0.00457 -0.01263
O4 -0.00332 0.00382 -0.01076
O5 0.25209 -0.05977 0.22180
O6 0.00226 -0.00049 0.02834
O7 0.00537 0.01146 0.01542
O8 -0.00158 -0.00317 -0.00618
O9 -0.00059 -0.00322 0.00908
O10 0.00049 0.00303 0.00789
O11 -0.00197 0.00069 -0.00538
O12 0.00045 -0.00132 -0.00493
O13 0.00414 0.00061 0.00781
O14 -0.08780 0.00844 -0.06870
O15 -0.00647 0.00396 -0.00673
O16 0.00243 -0.00033 -0.00565
O17 0.00158 0.00110 -0.00596
O18 0.00000 -0.00139 -0.00310
Sn1 -0.04511 0.03844 -0.06477
Sn2 0.00070 -0.00016 0.00558
Sn3 -0.00242 0.00348 -0.00864
Sn4 -0.00036 -0.00247 0.00211
Pb1 0.00520 -0.00896 -0.00702
Pb2 -0.00095 -0.00071 0.00577
Pb3 -0.00453 0.00706 0.00178
Pb4 -0.00147 0.00970 0.01330
Pb5 -0.00031 0.00077 0.00665

O6 moved by 0.01500 0.00008 0.00005
B1 0.00316 0.00117 0.00272
B2 0.00540 0.00070 0.00706
B3 -0.00622 -0.00128 -0.00632
B4 0.00127 -0.00023 0.00018
B5 0.00024 0.00157 -0.00329
B6 0.16939 -0.01717 -0.11723
O1 0.00039 -0.00010 0.00027
O2 0.00604 -0.00409 -0.01169
O3 0.00215 -0.00389 -0.00968
O4 -0.00529 -0.00059 -0.00350
O5 0.14901 -0.01858 -0.02307
O6 -0.35453 -0.01969 0.22689
O7 0.00803 0.00752 0.01605
O8 -0.00055 -0.00162 -0.00153
O9 -0.00151 -0.00028 0.00276
O10 0.00088 -0.00024 0.00238
O11 -0.00256 -0.00271 -0.00162
O12 -0.00141 -0.00115 -0.00148
O13 0.00109 0.00164 0.00099
O14 -0.01657 -0.00663 -0.04638
O15 -0.00419 0.00168 -0.00243
O16 0.00638 0.00781 -0.00011
O17 0.00120 0.00036 -0.00234
O18 -0.00053 0.00062 0.00102
Sn1 0.03982 0.05691 -0.03762
Sn2 -0.00001 0.00049 0.00073
Sn3 -0.00154 0.00298 -0.00425
Sn4 -0.00007 -0.00307 0.00328
Pb1 -0.00238 -0.00674 0.00153
Pb2 -0.00090 -0.00046 0.00149
Pb3 0.00573 0.00130 -0.00193
Pb4 -0.00176 0.00259 0.00598
Pb5 -0.00014 0.00115 0.00117

O6 moved by -0.01500 -0.00008 -0.00005
B1 -0.00032 0.00032 -0.00040
B2 -0.00455 -0.00236 -0.00783
B3 -0.00387 -0.00127 -0.00776
B4 -0.00023 -0.00139 -0.00505
B5 0.00395 -0.00061 0.00370
B6 -0.18814 0.01742 0.14858
O1 0.00106 0.00169 0.00245
O2 -0.00790 0.00136 0.00789
O3 0.00134 -0.00329 -0.00819
O4 -0.00585 -0.00325 0.00075
O5 -0.11816 0.01890 0.03384
O6 0.35583 0.01419 -0.23330
O7 0.00910 0.00263 0.01541
O8 0.00029 0.00108 0.00324
O9 -0.00308 -0.00130 0.00016
O10 0.00248 -0.00062 -0.00298
O11 0.00425 0.00223 0.00083
O12 -0.00119 0.00036 0.00621
O13 0.00148 -0.00111 0.00041
O14 0.00407 0.00964 0.01134
O15 -0.00201 -0.00035 0.00019
O16 -0.00312 -0.00944 -0.00262
O17 0.00193 -0.00037 0.00152
O18 -0.00119 0.00012 0.00400
Sn1 -0.03858 -0.05893 0.03821
Sn2 -0.00040 0.00082 -0.00178
Sn3 -0.00304 0.00859 0.00140
Sn4 0.00077 0.00942 -0.00237
Pb1 0.00040 0.00553 0.00022
Pb2 0.00028 -0.00171 -0.00335
Pb3 -0.00618 -0.00240 0.00315
Pb4 0.00019 -0.00622 -0.00457
Pb5 0.00039 0.00029 -0.00326

O6 moved by 0.00440 0.01434 0.00000
B1 0.00663 0.00126 -0.00019
B2 0.00401 -0.00087 0.00257
B3 -0.00532 -0.00081 -0.00725
B4 0.00069 -0.00097 -0.00178
B5 0.00263 -0.00235 -0.00171
B6 0.02197 0.07758 0.00031
O1 -0.00042 0.00030 0.00273
O2 -0.00026 -0.01491 -0.00626
O3 0.00164 -0.00360 -0.00867
O4 -0.00544 -0.00201 -0.00138
O5 0.04836 -0.03494 0.00421
O6 -0.12676 -0.10274 0.04080
O7 0.00816 0.00669 0.01607
O8 0.00005 -0.00148 -0.00005
O9 -0.00279 0.00138 -0.00099
O10 0.00144 0.00585 -0.00262
O11 -0.00331 -0.00457 0.00140
O12 -0.00224 -0.00075 0.00209
O13 0.00074 0.00646 0.00157
O14 -0.01121 -0.02323 -0.01672
O15 -0.00645 0.00340 -0.00293
O16 0.01008 0.01909 0.00527
O17 0.00143 0.00019 -0.00054
O18 -0.00097 -0.00037 0.00182
Sn1 0.06045 0.07953 -0.02678
Sn2 -0.00020 0.00041 -0.00056
Sn3 -0.00258 -0.00078 -0.00171
Sn4 -0.00032 -0.01071 0.00303
Pb1 0.00138 0.00175 0.00555
Pb2 -0.00099 0.00158 -0.00087
Pb3 0.00031 0.00117 -0.00560
Pb4 -0.00046 -0.00234 0.00064
Pb5 -0.00021 0.00074 -0.00142

O6 moved by -0.00440 -0.01434 0.00000
B1 -0.00387 0.00025 0.00267
B2 -0.00331 -0.00084 -0.00344
B3 -0.00483 -0.00172 -0.00679
B4 0.00034 -0.00063 -0.00300
B5 0.00151 0.00326 0.00205
B6 -0.02924 -0.08060 0.01390
O1 0.00188 0.00126 -0.00014
O2 -0.00191 0.01227 0.00287
O3 0.00188 -0.00358 -0.00925
O4 -0.00565 -0.00175 -0.00148
O5 -0.01426 0.03470 0.00504
O6 0.11345 0.10211 -0.02795
O7 0.00892 0.00352 0.01539
O8 -0.00032 0.00092 0.00168
O9 -0.00178 -0.00298 0.00399
O10 0.00196 -0.00682 0.00215
O11 0.00511 0.00416 -0.00224
O12 -0.00032 -0.00002 0.00269
O13 0.00182 -0.00590 -0.00009
O14 -0.00160 0.02621 -0.01848
O15 0.00027 -0.00209 0.00064
O16 -0.00690 -0.02097 -0.00822
O17 0.00171 -0.00019 -0.00034
O18 -0.00074 0.00107 0.00312
Sn1 -0.05831 -0.08186 0.02678
Sn2 -0.00019 0.00090 -0.00040
Sn3 -0.00195 0.01240 -0.00124
Sn4 0.00106 0.01712 -0.00218
Pb1 -0.00345 -0.00325 -0.00358
Pb2 0.00037 -0.00375 -0.00094
Pb3 -0.00098 -0.00268 0.00653
Pb4 -0.00111 -0.00120 0.00086
Pb5 0.00046 0.00068 -0.00058

O6 moved by 0.00278 0.00256 0.01452
B1 0.00555 -0.00064 -0.00901
B2 0.00112 -0.00223 -0.00833
B3 -0.00315 -0.00127 -0.01077
B4 -0.00115 -0.00212 -0.01087
B5 0.00100 0.00171 0.01212
B6 -0.10472 0.04198 0.20477
O1 0.00016 0.00337 0.00999
O2 -0.00554 -0.00898 0.00424
O3 0.00053 -0.00284 -0.00580
O4 -0.00543 -0.00461 0.00314
O5 -0.00478 0.00434 -0.01793
O6 0.15893 -0.05379 -0.30116
O7 0.01057 -0.00025 0.01607
O8 0.00179 0.00188 0.00774
O9 -0.00299 0.00141 -0.00808
O10 0.00454 -0.00237 -0.00705
O11 0.00056 -0.00173 0.00559
O12 -0.00318 -0.00009 0.00828
O13 -0.00179 0.00209 -0.00623
O14 -0.04026 0.01478 0.08487
O15 -0.00343 0.00068 0.00214
O16 0.00369 0.00924 0.01061
O17 0.00201 -0.00135 0.00606
O18 -0.00319 0.00257 0.00859
Sn1 -0.00197 -0.00486 0.02682
Sn2 -0.00028 -0.00010 -0.00530
Sn3 -0.00126 0.00592 0.00454
Sn4 -0.00234 0.00096 0.00095
Pb1 -0.00841 0.01230 -0.00503
Pb2 -0.00041 -0.00007 -0.00802
Pb3 0.00129 -0.00143 0.00827
Pb4 0.00216 -0.01599 -0.01187
Pb5 0.00039 0.00147 -0.00929

O6 moved by -0.00278 -0.00256 -0.01452
B1 -0.00280 0.00214 0.01134
B2 -0.00046 0.00053 0.00744
B3 -0.00696 -0.00124 -0.00329
B4 0.00214 0.00049 0.00599
B5 0.00319 -0.00079 -0.01174
B6 0.08374 -0.04293 -0.18010
O1 0.00131 -0.00177 -0.00729
O2 0.00365 0.00649 -0.00775
O3 0.00298 -0.00435 -0.01209
O4 -0.00566 0.00082 -0.00596
O5 0.03865 -0.00483 0.02677
O6 -0.15131 0.05507 0.29793
O7 0.00653 0.01037 0.01535
O8 -0.00204 -0.00241 -0.00602
O9 -0.00162 -0.00302 0.01109
O10 -0.00117 0.00154 0.00644
O11 0.00121 0.00121 -0.00647
O12 0.00060 -0.00068 -0.00348
O13 0.00435 -0.00157 0.00767
O14 0.02598 -0.01148 -0.11632
O15 -0.00273 0.00061 -0.00435
O16 -0.00054 -0.01115 -0.01348
O17 0.00114 0.00135 -0.00683
O18 0.00142 -0.00186 -0.00356
Sn1 -0.00161 -0.00161 -0.02432
Sn2 -0.00012 0.00139 0.00428
Sn3 -0.00333 0.00567 -0.00735
Sn4 0.00313 0.00560 -0.00015
Pb1 0.00627 -0.01359 0.00710
Pb2 -0.00019 -0.00215 0.00616
Pb3 -0.00192 -0.00001 -0.00736
Pb4 -0.00368 0.01216 0.01319
Pb5 -0.00013 -0.00001 0.00719

O7 moved by 0.01500 0.00008 0.00005
B1 0.00091 0.00021 -0.00127
B2 0.00013 -0.00117 -0.00200
B3 0.12344 0.03840 0.11275
B4 -0.00076 -0.00143 0.00034
B5 -0.00103 0.00035 0.00001
B6 -0.00391 -0.00193 0.00501
O1 0.00116 0.00083 0.00535
O2 -0.00078 -0.00085 -0.00024
O3 -0.01502 -0.00712 -0.02163
O4 0.07497 0.01894 0.05725
O5 0.01666 -0.00087 0.00803
O6 -0.00334 0.00056 0.00541
O7 -0.19389 -0.03436 -0.13972
O8 -0.00048 -0.00048 -0.00080
O9 -0.00086 0.00367 0.00651
O10 0.00743 -0.00347 -0.00680
O11 0.00114 -0.00099 0.00093
O12 -0.00173 -0.00088 0.00341
O13 0.00214 0.00040 0.00096
O14 0.00359 -0.00420 -0.01694
O15 -0.00216 0.00048 0.00009
O16 0.00120 -0.00049 0.00017
O17 0.00126 0.00180 -0.00233
O18 -0.00088 -0.00051 -0.00203
Sn1 -0.00175 -0.00200 -0.00155
Sn2 -0.00981 0.00840 -0.00580
Sn3 0.01214 -0.01040 -0.01443
Sn4 0.00043 0.00343 -0.00076
Pb1 -0.01005 -0.00447 0.01111
Pb2 -0.00042 0.00034 -0.00206
Pb3 0.00010 -0.00071 -0.00122
Pb4 -0.00044 -0.00058 0.00438
Pb5 0.00064 -0.00095 -0.00211

O7 moved by -0.01500 -0.00008 -0.00005
B1 0.00185 0.00129 0.00360
B2 0.00055 -0.00053 0.00109
B3 -0.13335 -0.03818 -0.11978
B4 0.00177 -0.00021 -0.00526
B5 0.00520 0.00061 0.00043
B6 -0.00511 -0.00046 0.01139
O1 0.00031 0.00079 -0.00260
O2 -0.00140 -0.00167 -0.00310
O3 0.01871 -0.00034 0.00298
O4 -0.08468 -0.02205 -0.05841
O5 0.01659 0.00048 0.00131
O6 -0.00228 0.00101 0.00101
O7 0.21047 0.04077 0.16349
O8 0.00024 -0.00005 0.00255
O9 -0.00368 -0.00530 -0.00376
O10 -0.00406 0.00255 0.00606
O11 0.00063 0.00051 -0.00174
O12 -0.00086 0.00007 0.00141
O13 0.00040 0.00014 0.00042
O14 -0.01684 0.00741 -0.01728
O15 -0.00401 0.00083 -0.00232
O16 0.00202 -0.00128 -0.00298
O17 0.00188 -0.00182 0.00156
O18 -0.00085 0.00127 0.00711
Sn1 -0.00126 -0.00405 0.00427
Sn2 0.00926 -0.00714 0.00468
Sn3 -0.01750 0.02227 0.01180
Sn4 0.00037 0.00301 0.00161
Pb1 0.00772 0.00339 -0.00937
Pb2 -0.00020 -0.00251 0.00018
Pb3 -0.00040 -0.00014 0.00268
Pb4 -0.00113 -0.00315 -0.00303
Pb5 -0.00034 0.00246 0.00004

O7 moved by 0.00440 0.01434 0.00000
B1 0.00070 -0.00025 -0.00521
B2 -0.00103 -0.00127 -0.00719
B3 0.06917 0.10889 0.10325
B4 0.00029 -0.00144 -0.00141
B5 -0.00210 -0.00106 -0.00199
B6 -0.00223 -0.00069 0.01875
O1 0.00105 0.00162 0.00753
O2 -0.00118 0.00454 0.00418
O3 -0.00948 -0.01100 0.03914
O4 0.04473 -0.01445 0.03366
O5 0.01447 0.00432 -0.00102
O6 -0.00062 0.00156 -0.00198
O7 -0.08662 -0.15453 -0.22529
O8 -0.00091 0.00061 0.00089
O9 0.00305 -0.00722 0.00609
O10 0.00000 -0.01345 -0.00565
O11 0.00173 -0.00165 0.00332
O12 -0.00229 0.00024 0.00681
O13 0.00237 0.00145 0.00304
O14 -0.01230 0.01616 -0.02383
O15 -0.00094 -0.00063 0.00300
O16 0.00000 -0.00159 0.00246
O17 0.00050 0.00264 -0.00270
O18 0.00153 0.00462 0.00081
Sn1 -0.00083 -0.01191 0.00403
Sn2 0.00002 0.01012 -0.00715
Sn3 -0.01492 0.07873 0.04832
Sn4 0.00039 0.00530 -0.00396
Pb1 -0.00396 -0.00461 0.01071
Pb2 -0.00029 0.00043 -0.00434
Pb3 0.00117 0.00147 -0.00173
Pb4 -0.00056 -0.01120 0.00385
Pb5 -0.00087 -0.00574 -0.00637

O7 moved by -0.00440 -0.01434 0.00000
B1 0.00208 0.00177 0.00762
B2 0.00173 -0.00042 0.00634
B3 -0.07700 -0.11138 -0.11112
B4 0.00072 -0.00017 -0.00353
B5 0.00630 0.00203 0.00241
B6 -0.00675 -0.00168 -0.00233
O1 0.00041 -0.00003 -0.00489
O2 -0.00099 -0.00713 -0.00759
O3 0.01293 0.00312 -0.05730
O4 -0.05581 0.01000 -0.03623
O5 0.01874 -0.00479 0.01044
O6 -0.00501 -0.00002 0.00841
O7 0.10057 0.16760 0.25361
O8 0.00067 -0.00115 0.00085
O9 -0.00769 0.00569 -0.00322
O10 0.00333 0.01261 0.00515
O11 0.00004 0.00118 -0.00416
O12 -0.00030 -0.00105 -0.00203
O13 0.00018 -0.00091 -0.00163
O14 -0.00075 -0.01288 -0.01044
O15 -0.00525 0.00196 -0.00527
O16 0.00324 -0.00016 -0.00531
O17 0.00265 -0.00269 0.00195
O18 -0.00332 -0.00394 0.00424
Sn1 -0.00221 0.00601 -0.00128
Sn2 -0.00047 -0.00900 0.00629
Sn3 0.01142 -0.06898 -0.05431
Sn4 0.00040 0.00112 0.00484
Pb1 0.00180 0.00345 -0.00896
Pb2 -0.00032 -0.00262 0.00248
Pb3 -0.00147 -0.00232 0.00320
Pb4 -0.00100 0.00748 -0.00255
Pb5 0.00115 0.00729 0.00433

O7 moved by 0.00278 0.00256 0.01452
B1 -0.00011 -0.00103 -0.01293
B2 -0.00044 -0.00194 -0.01380
B3 0.14595 0.10898 0.32660
B4 -0.00163 -0.00120 0.00510
B5 -0.00604 0.00035 -0.01064
B6 -0.00306 -0.00111 0.00873
O1 0.00098 0.00372 0.01450
O2 0.00016 0.00477 0.00913
O3 -0.01640 0.03889 0.10814
O4 0.07459 0.01638 0.02223
O5 0.01738 0.00333 0.00375
O6 -0.00220 0.00114 0.00290
O7 -0.19070 -0.23214 -0.54257
O8 -0.00243 0.00091 -0.00284
O9 0.00401 -0.00043 0.01763
O10 -0.00741 -0.00530 0.00644
O11 0.00129 -0.00359 0.00817
O12 -0.00310 0.00294 0.01188
O13 0.00484 0.00326 0.01144
O14 -0.00096 -0.00443 -0.02181
O15 0.00143 -0.00190 0.00730
O16 -0.00126 -0.00107 0.00768
O17 0.00031 0.00540 -0.00744
O18 0.00107 0.00085 -0.00784
Sn1 -0.00077 -0.00944 -0.00148
Sn2 0.01054 0.01632 -0.01931
Sn3 -0.01674 0.06914 0.06677
Sn4 0.00036 0.00460 -0.00947
Pb1 -0.00633 -0.00236 0.02777
Pb2 -0.00083 0.00234 -0.00739
Pb3 0.00152 0.00341 -0.01001
Pb4 -0.00046 -0.00409 0.01363
Pb5 -0.00354 -0.01673 -0.01223

O7 moved by -0.00278 -0.00256 -0.01452
B1 0.00288 0.00253 0.01526
B2 0.00113 0.00024 0.01284
B3 -0.13576 -0.09731 -0.30681
B4 0.00265 -0.00043 -0.00988
B5 0.01036 0.00061 0.01103
B6 -0.00599 -0.00132 0.00747
O1 0.00047 -0.00218 -0.01182
O2 -0.00234 -0.00730 -0.01243
O3 0.01938 -0.04461 -0.12278
O4 -0.08468 -0.01991 -0.02521
O5 0.01586 -0.00380 0.00575
O6 -0.00345 0.00042 0.00364
O7 0.18503 0.23192 0.54272
O8 0.00215 -0.00144 0.00451
O9 -0.00869 -0.00132 -0.01520
O10 0.01088 0.00447 -0.00711
O11 0.00048 0.00311 -0.00896
O12 0.00052 -0.00366 -0.00702
O13 -0.00235 -0.00271 -0.01004
O14 -0.01198 0.00738 -0.01233
O15 -0.00760 0.00320 -0.00951
O16 0.00449 -0.00070 -0.01047
O17 0.00284 -0.00538 0.00657
O18 -0.00276 -0.00009 0.01277
Sn1 -0.00226 0.00354 0.00416
Sn2 -0.01081 -0.01493 0.01845
Sn3 0.01409 -0.06294 -0.07484
Sn4 0.00043 0.00186 0.01029
Pb1 0.00406 0.00120 -0.02587
Pb2 0.00022 -0.00450 0.00552
Pb3 -0.00183 -0.00432 0.01143
Pb4 -0.00111 0.00041 -0.01217
Pb5 0.00371 0.01797 0.01005

O8 moved by 0.01500 0.00008 0.00005
B1 0.00113 -0.00014 -0.00170
B2 -0.00012 -0.00165 -0.00185
B3 -0.00645 -0.00105 -0.00364
B4 0.14426 0.02191 0.12291
B5 0.00190 0.00008 -0.00226
B6 -0.00489 -0.00159 0.00526
O1 0.01123 -0.00716 0.00013
O2 -0.00066 -0.00047 0.00009
O3 0.00237 -0.00365 -0.01337
O4 -0.00624 -0.00004 -0.00383
O5 0.01742 -0.00047 0.00614
O6 -0.00326 0.00110 0.00527
O7 0.00820 0.00435 0.01352
O8 -0.23414 -0.01705 -0.18202
O9 -0.00171 -0.00177 0.00320
O10 0.00126 -0.00071 0.00111
O11 0.00133 0.00279 0.00360
O12 0.00198 -0.00134 -0.00026
O13 0.00158 0.00061 0.00278
O14 -0.00640 0.00203 -0.01388
O15 -0.00268 -0.00046 0.00242
O16 0.00177 -0.00183 0.00231
O17 0.09303 0.01645 0.05513
O18 -0.01871 0.00137 0.00092
Sn1 -0.00146 -0.00313 -0.00047
Sn2 0.00072 0.00189 0.00394
Sn3 -0.00231 0.00773 -0.00211
Sn4 0.00038 0.00473 -0.00381
Pb1 -0.00091 -0.00328 -0.00061
Pb2 0.01147 -0.01391 -0.00794
Pb3 -0.00009 -0.00073 -0.00209
Pb4 -0.00746 0.00508 -0.00333
Pb5 -0.00250 -0.00972 0.01447

O8 moved by -0.01500 -0.00008 -0.00005
B1 0.00162 0.00164 0.00403
B2 0.00086 -0.00005 0.00089
B3 -0.00366 -0.00146 -0.01038
B4 -0.14522 -0.02601 -0.13735
B5 0.00229 0.00087 0.00270
B6 -0.00411 -0.00080 0.01114
O1 -0.00961 0.00864 0.00257
O2 -0.00152 -0.00209 -0.00342
O3 0.00113 -0.00356 -0.00457
O4 -0.00486 -0.00377 0.00101
O5 0.01580 0.00004 0.00327
O6 -0.00237 0.00045 0.00118
O7 0.00891 0.00578 0.01788
O8 0.23604 0.02021 0.19356
O9 -0.00289 0.00017 -0.00024
O10 0.00213 -0.00015 -0.00170
O11 0.00036 -0.00323 -0.00431
O12 -0.00451 0.00061 0.00523
O13 0.00097 -0.00010 -0.00138
O14 -0.00668 0.00109 -0.02038
O15 -0.00350 0.00172 -0.00460
O16 0.00147 0.00004 -0.00506
O17 -0.09160 -0.01702 -0.05772
O18 0.01697 -0.00036 0.00502
Sn1 -0.00156 -0.00287 0.00313
Sn2 -0.00110 -0.00057 -0.00496
Sn3 -0.00227 0.00386 -0.00073
Sn4 0.00041 0.00178 0.00457
Pb1 -0.00125 0.00193 0.00244
Pb2 -0.01161 0.01162 0.00603
Pb3 -0.00022 -0.00012 0.00350
Pb4 0.00605 -0.00881 0.00481
Pb5 0.00353 0.01053 -0.01618

O8 moved by 0.00440 0.01434 0.00000
B1 0.00519 0.00066 0.01059
B2 -0.00271 -0.00237 -0.00263
B3 -0.00512 -0.00176 -0.00740
B4 0.06459 0.09580 0.08132
B5 0.00111 0.00001 -0.00547
B6 -0.00480 -0.00188 0.00303
O1 -0.00305 0.01574 -0.00397
O2 -0.00029 0.00044 0.00085
O3 0.00297 0.00096 -0.00997
O4 -0.00694 0.00036 -0.00253
O5 0.01796 -0.00124 0.00795
O6 -0.00424 0.00007 0.00635
O7 0.00823 0.00580 0.01609
O8 -0.08495 -0.12439 -0.18011
O9 -0.00101 -0.00222 0.00466
O10 0.00057 -0.00076 0.00282
O11 0.00450 -0.00652 0.00384
O12 -0.00367 -0.01284 -0.00050
O13 0.00089 0.00461 0.00528
O14 -0.00609 0.00255 -0.01291
O15 -0.00619 0.00513 -0.00508
O16 0.00222 0.00026 -0.00673
O17 0.04718 -0.01852 0.03006
O18 -0.00673 -0.01663 0.03539
Sn1 -0.00154 -0.00204 -0.00241
Sn2 0.00128 -0.00938 -0.00005
Sn3 -0.00201 0.00754 -0.00358
Sn4 0.00067 -0.00296 0.00408
Pb1 -0.00142 -0.00536 -0.00382
Pb2 -0.00864 0.05733 0.03179
Pb3 0.00122 0.00174 -0.00166
Pb4 -0.00260 0.00516 -0.00240
Pb5 -0.00656 0.00468 0.00714

O8 moved by -0.00440 -0.01434 0.00000
B1 -0.00244 0.00083 -0.00826
B2 0.00340 0.00065 0.00171
B3 -0.00500 -0.00077 -0.00660
B4 -0.06450 -0.09620 -0.08910
B5 0.00306 0.00093 0.00582
B6 -0.00422 -0.00052 0.01328
O1 0.00442 -0.01425 0.00672
O2 -0.00188 -0.00298 -0.00418
O3 0.00062 -0.00812 -0.00797
O4 -0.00419 -0.00413 -0.00032
O5 0.01529 0.00078 0.00151
O6 -0.00140 0.00147 0.00016
O7 0.00886 0.00433 0.01530
O8 0.08613 0.11980 0.18185
O9 -0.00357 0.00061 -0.00166
O10 0.00280 -0.00010 -0.00336
O11 -0.00268 0.00594 -0.00458
O12 0.00110 0.01196 0.00526
O13 0.00165 -0.00401 -0.00380
O14 -0.00699 0.00059 -0.02123
O15 0.00002 -0.00376 0.00283
O16 0.00100 -0.00201 0.00393
O17 -0.04394 0.01911 -0.03094
O18 0.00505 0.01793 -0.02969
Sn1 -0.00148 -0.00392 0.00501
Sn2 -0.00165 0.01067 -0.00092
Sn3 -0.00256 0.00407 0.00071
Sn4 0.00014 0.00931 -0.00331
Pb1 -0.00072 0.00395 0.00561
Pb2 0.00720 -0.05756 -0.03141
Pb3 -0.00151 -0.00258 0.00304
Pb4 0.00110 -0.00868 0.00365
Pb5 0.00690 -0.00337 -0.00904

O8 moved by 0.00278 0.00256 0.01452
B1 0.00324 0.00063 0.00103
B2 -0.00516 -0.00153 -0.01040
B3 -0.00679 -0.00044 -0.00111
B4 0.14165 0.06731 0.29216
B5 0.00150 -0.00094 -0.01265
B6 -0.00490 -0.00244 -0.00428
O1 0.00821 -0.00749 -0.00408
O2 0.00174 0.00256 0.00750
O3 0.00267 -0.00253 -0.01743
O4 -0.00771 0.00295 -0.00766
O5 0.01948 -0.00286 0.01241
O6 -0.00546 0.00053 0.01139
O7 0.00686 0.00562 0.01208
O8 -0.21441 -0.14943 -0.48449
O9 -0.00047 -0.00349 0.00906
O10 0.00055 0.00207 0.00774
O11 0.00341 -0.00134 0.01165
O12 -0.00566 -0.00493 0.00708
O13 0.00160 0.00539 0.01080
O14 -0.00520 0.00327 -0.00736
O15 -0.00285 0.00385 -0.00019
O16 0.00120 -0.00094 -0.00065
O17 0.07878 0.01263 0.01614
O18 -0.00531 0.02616 0.12057
Sn1 -0.00163 -0.00239 -0.00784
Sn2 -0.00003 -0.00232 0.00947
Sn3 -0.00297 0.00911 -0.00495
Sn4 0.00098 -0.00057 -0.00251
Pb1 -0.00431 -0.01802 -0.01084
Pb2 -0.00791 0.04623 0.04051
Pb3 0.00156 0.00253 -0.00983
Pb4 0.00894 0.01359 -0.01336
Pb5 -0.00158 -0.00280 0.03005

O8 moved by -0.00278 -0.00256 -0.01452
B1 -0.00040 0.00090 0.00148
B2 0.00578 -0.00017 0.00957
B3 -0.00331 -0.00211 -0.01306
B4 -0.16310 -0.07775 -0.33030
B5 0.00268 0.00189 0.01313
B6 -0.00413 0.00005 0.02068
O1 -0.00685 0.00927 0.00672
O2 -0.00389 -0.00512 -0.01088
O3 0.00077 -0.00467 -0.00040
O4 -0.00339 -0.00678 0.00494
O5 0.01374 0.00244 -0.00303
O6 -0.00017 0.00101 -0.00496
O7 0.01028 0.00452 0.01943
O8 0.23825 0.15541 0.52006
O9 -0.00412 0.00188 -0.00611
O10 0.00280 -0.00302 -0.00836
O11 -0.00163 0.00098 -0.01219
O12 0.00315 0.00406 -0.00225
O13 0.00094 -0.00484 -0.00943
O14 -0.00791 -0.00010 -0.02684
O15 -0.00337 -0.00246 -0.00211
O16 0.00202 -0.00082 -0.00227
O17 -0.07660 -0.01274 -0.01664
O18 0.00371 -0.02623 -0.11905
Sn1 -0.00139 -0.00360 0.01053
Sn2 -0.00037 0.00359 -0.01059
Sn3 -0.00160 0.00247 0.00206
Sn4 -0.00018 0.00689 0.00332
Pb1 0.00227 0.01695 0.01277
Pb2 0.00635 -0.04528 -0.03994
Pb3 -0.00184 -0.00332 0.01128
Pb4 -0.01057 -0.01734 0.01453
Pb5 0.00211 0.00401 -0.03208

O9 moved by 0.01500 0.00008 0.00005
B1 -0.00050 0.00084 -0.00179
B2 -0.00212 -0.00063 -0.00315
B3 -0.00822 -0.00318 -0.01002
B4 -0.00060 -0.00145 -0.00415
B5 0.31978 0.02177 0.05802
B6 -0.00543 -0.00226 0.01062
O1 0.00143 0.00138 0.00401
O2 -0.00047 -0.00298 0.00005
O3 0.00138 -0.00291 -0.00683
O4 -0.00401 -0.00150 -0.00154
O5 0.01611 -0.00048 0.00310
O6 -0.00202 0.00001 0.00248
O7 0.00993 0.01023 0.02118
O8 0.00045 0.00089 0.00242
O9 -0.54785 0.00706 -0.11590
O10 0.13782 0.00394 -0.05227
O11 0.00593 0.00430 -0.00504
O12 -0.00005 -0.00029 0.00238
O13 0.06297 0.01282 0.07138
O14 -0.00694 0.00044 -0.01893
O15 -0.00157 0.00064 0.00247
O16 -0.00115 -0.00328 0.00034
O17 0.00250 -0.00165 0.00208
O18 -0.00127 -0.00306 0.00285
Sn1 -0.00081 -0.00312 0.00265
Sn2 0.00034 0.00003 -0.00198
Sn3 0.02193 -0.04272 0.04595
Sn4 0.00618 -0.00830 -0.01233
Pb1 0.00235 0.00691 0.00774
Pb2 0.00039 -0.00319 -0.00147
Pb3 -0.00555 0.00623 -0.00011
Pb4 -0.00119 0.00142 -0.00093
Pb5 0.00032 0.00209 -0.00325

O9 moved by -0.01500 -0.00008 -0.00005
B1 0.00329 0.00066 0.00418
B2 0.00286 -0.00106 0.00228
B3 -0.00190 0.00068 -0.00404
B4 0.00163 -0.00016 -0.00070
B5 -0.35837 -0.02384 -0.06672
B6 -0.00351 -0.00017 0.00573
O1 0.00003 0.00020 -0.00134
O2 -0.00174 0.00046 -0.00342
O3 0.00213 -0.00427 -0.01106
O4 -0.00709 -0.00229 -0.00127
O5 0.01710 0.00001 0.00634
O6 -0.00362 0.00154 0.00398
O7 0.00712 -0.00010 0.01029
O8 -0.00071 -0.00144 -0.00073
O9 0.58755 -0.00335 0.12545
O10 -0.13688 -0.00505 0.05338
O11 -0.00420 -0.00483 0.00429
O12 -0.00255 -0.00049 0.00244
O13 -0.06136 -0.01252 -0.07171
O14 -0.00613 0.00270 -0.01525
O15 -0.00461 0.00066 -0.00475
O16 0.00440 0.00153 -0.00318
O17 0.00064 0.00166 -0.00291
O18 -0.00049 0.00377 0.00214
Sn1 -0.00224 -0.00286 -0.00006
Sn2 -0.00074 0.00128 0.00098
Sn3 -0.02454 0.05246 -0.04617
Sn4 -0.00549 0.01480 0.01324
Pb1 -0.00458 -0.00818 -0.00585
Pb2 -0.00102 0.00103 -0.00039
Pb3 0.00550 -0.00705 0.00138
Pb4 -0.00035 -0.00514 0.00231
Pb5 -0.00007 -0.00067 0.00118

O9 moved by 0.00440 0.01434 0.00000
B1 0.00023 0.00106 0.00222
B2 -0.00519 -0.00050 -0.00239
B3 -0.00459 -0.00137 -0.00458
B4 0.00193 0.00005 -0.00051
B5 0.12812 0.08339 0.01210
B6 -0.00683 -0.00321 0.00585
O1 0.00119 0.00054 0.00071
O2 -0.00138 0.00199 0.00147
O3 0.00168 -0.00318 -0.00973
O4 -0.00666 -0.00318 -0.00071
O5 0.01544 0.00774 0.00545
O6 -0.00211 0.00257 0.00475
O7 0.01325 -0.00122 0.01826
O8 -0.00087 -0.00107 -0.00097
O9 -0.16280 -0.07831 0.01287
O10 0.03804 -0.03011 -0.00701
O11 0.00836 0.00873 -0.01057
O12 0.00142 -0.00065 0.00049
O13 0.02548 -0.02086 0.02842
O14 -0.00738 0.00407 -0.01504
O15 -0.00209 0.00013 -0.00044
O16 -0.00102 -0.00492 -0.00207
O17 0.00023 0.00184 -0.00315
O18 0.00048 0.00400 0.00178
Sn1 -0.00118 -0.00967 0.00095
Sn2 -0.00036 0.00069 -0.00007
Sn3 -0.03137 0.04985 -0.03627
Sn4 0.00089 0.00061 -0.00644
Pb1 0.00361 -0.00225 -0.00444
Pb2 0.00092 -0.00309 0.00210
Pb3 -0.00605 0.00180 0.00325
Pb4 -0.00108 -0.00681 0.00274
Pb5 -0.00026 0.00133 0.00102

O9 moved by -0.00440 -0.01434 0.00000
B1 0.00253 0.00045 0.00015
B2 0.00588 -0.00119 0.00150
B3 -0.00547 -0.00114 -0.00943
B4 -0.00091 -0.00166 -0.00434
B5 -0.12665 -0.08018 -0.01246
B6 -0.00226 0.00080 0.01048
O1 0.00027 0.00104 0.00197
O2 -0.00076 -0.00457 -0.00483
O3 0.00183 -0.00401 -0.00819
O4 -0.00448 -0.00065 -0.00208
O5 0.01778 -0.00803 0.00400
O6 -0.00353 -0.00104 0.00170
O7 0.00380 0.01130 0.01313
O8 0.00061 0.00052 0.00267
O9 0.15936 0.07316 -0.00924
O10 -0.03403 0.02974 0.00626
O11 -0.00654 -0.00911 0.00967
O12 -0.00400 -0.00014 0.00430
O13 -0.02265 0.02180 -0.02679
O14 -0.00571 -0.00090 -0.01913
O15 -0.00409 0.00118 -0.00179
O16 0.00422 0.00313 -0.00076
O17 0.00291 -0.00184 0.00233
O18 -0.00219 -0.00324 0.00323
Sn1 -0.00180 0.00365 0.00171
Sn2 -0.00005 0.00061 -0.00094
Sn3 0.02732 -0.03804 0.03387
Sn4 -0.00006 0.00571 0.00721
Pb1 -0.00568 0.00107 0.00626
Pb2 -0.00152 0.00090 -0.00395
Pb3 0.00583 -0.00250 -0.00201
Pb4 -0.00047 0.00305 -0.00140
Pb5 0.00052 0.00012 -0.00309

O9 moved by 0.00278 0.00256 0.01452
B1 0.00070 -0.00026 -0.00680
B2 0.00482 -0.00122 -0.00372
B3 -0.00876 -0.00695 -0.01677
B4 -0.00047 -0.00232 -0.01001
B5 0.11062 0.01778 0.10660
B6 -0.00692 -0.00140 0.01858
O1 0.00110 0.00286 0.00832
O2 0.00299 -0.00769 -0.00187
O3 -0.00012 -0.00129 -0.00220
O4 -0.00214 -0.00299 0.00341
O5 0.01478 0.00183 -0.00279
O6 -0.00127 -0.00193 -0.00592
O7 0.01461 0.00785 0.03207
O8 0.00145 0.00245 0.00755
O9 -0.22207 0.03458 -0.20344
O10 -0.00500 -0.00073 -0.02509
O11 -0.00330 -0.00655 0.01005
O12 -0.00420 0.00005 0.00658
O13 0.07928 0.01003 0.04857
O14 -0.00988 0.00304 -0.02353
O15 -0.00173 0.00078 0.00389
O16 0.00003 0.00002 0.00305
O17 0.00260 -0.00275 0.00543
O18 -0.00184 0.00070 0.00842
Sn1 -0.00057 -0.00078 0.00938
Sn2 0.00033 0.00116 -0.00667
Sn3 0.03673 -0.03943 0.06128
Sn4 0.00215 -0.00976 -0.01241
Pb1 0.00281 -0.00780 0.00089
Pb2 -0.00104 -0.00063 -0.00749
Pb3 -0.00472 0.00874 0.00679
Pb4 -0.00144 0.00206 -0.00332
Pb5 0.00053 0.00055 -0.00876

O9 moved by -0.00278 -0.00256 -0.01452
B1 0.00206 0.00177 0.00913
B2 -0.00408 -0.00048 0.00282
B3 -0.00139 0.00437 0.00265
B4 0.00148 0.00070 0.00512
B5 -0.11060 -0.01664 -0.10474
B6 -0.00208 -0.00100 -0.00216
O1 0.00036 -0.00127 -0.00561
O2 -0.00515 0.00509 -0.00149
O3 0.00361 -0.00585 -0.01562
O4 -0.00892 -0.00082 -0.00617
O5 0.01843 -0.00229 0.01216
O6 -0.00434 0.00348 0.01237
O7 0.00275 0.00228 -0.00011
O8 -0.00170 -0.00298 -0.00582
O9 0.21881 -0.03363 0.20349
O10 0.00986 -0.00007 0.02391
O11 0.00503 0.00603 -0.01082
O12 0.00159 -0.00083 -0.00174
O13 -0.07873 -0.00949 -0.04804
O14 -0.00325 0.00014 -0.01070
O15 -0.00444 0.00053 -0.00612
O16 0.00321 -0.00173 -0.00586
O17 0.00054 0.00274 -0.00622
O18 0.00012 0.00004 -0.00338
Sn1 -0.00245 -0.00516 -0.00668
Sn2 -0.00072 0.00016 0.00561
Sn3 -0.03847 0.04793 -0.06155
Sn4 -0.00136 0.01616 0.01322
Pb1 -0.00486 0.00655 0.00107
Pb2 0.00042 -0.00153 0.00559
Pb3 0.00469 -0.00932 -0.00560
Pb4 -0.00013 -0.00578 0.00466
Pb5 -0.00027 0.00086 0.00665

O10 moved by 0.01500 0.00008 0.00005
B1 0.00189 0.00099 0.00418
B2 -0.00115 -0.00070 0.00058
B3 -0.00065 0.00156 0.00070
B4 0.00251 0.00067 -0.00103
B5 0.18625 -0.01418 -0.15355
B6 -0.00634 -0.00092 0.00460
O1 0.00061 -0.00022 -0.00140
O2 -0.00241 0.00183 -0.00134
O3 0.00227 -0.00522 -0.01292
O4 -0.00896 -0.00321 -0.00302
O5 0.01728 0.00067 0.00561
O6 -0.00361 0.00074 0.00631
O7 0.01417 0.00155 0.00601
O8 -0.00055 -0.00129 -0.00002
O9 0.13626 -0.00550 -0.03264
O10 -0.38572 -0.04949 0.25501
O11 0.00210 0.00164 -0.00350
O12 -0.00049 -0.00062 0.00110
O13 -0.01050 -0.00559 -0.02450
O14 -0.00680 0.00254 -0.01627
O15 -0.00390 0.00059 -0.00303
O16 0.00205 -0.00115 -0.00299
O17 0.00064 0.00072 -0.00227
O18 0.00229 0.00921 0.00498
Sn1 -0.00078 -0.00594 -0.00164
Sn2 -0.00092 0.00075 0.00194
Sn3 0.06403 0.07599 -0.04342
Sn4 -0.00061 0.00828 0.00596
Pb1 0.00589 -0.00049 -0.00264
Pb2 -0.00005 -0.00125 0.00117
Pb3 -0.00198 -0.00684 0.00366
Pb4 -0.00272 -0.00633 0.00280
Pb5 -0.00009 0.00119 0.00157

O10 moved by -0.01500 -0.00008 -0.00005
B1 0.00086 0.00051 -0.00185
B2 0.00185 -0.00099 -0.00147
B3 -0.00961 -0.00416 -0.01490
B4 -0.00153 -0.00231 -0.00381
B5 -0.17314 0.01363 0.13863
B6 -0.00268 -0.00149 0.01180
O1 0.00085 0.00181 0.00411
O2 0.00023 -0.00442 -0.00203
O3 0.00124 -0.00192 -0.00488
O4 -0.00208 -0.00060 0.00022
O5 0.01595 -0.00114 0.00384
O6 -0.00201 0.00075 0.00017
O7 0.00265 0.00875 0.02585
O8 0.00030 0.00076 0.00171
O9 -0.13840 0.00382 0.03396
O10 0.38495 0.05487 -0.24289
O11 -0.00030 -0.00209 0.00265
O12 -0.00208 -0.00016 0.00370
O13 0.01249 0.00638 0.02700
O14 -0.00633 0.00063 -0.01792
O15 -0.00226 0.00073 0.00082
O16 0.00114 -0.00061 0.00019
O17 0.00252 -0.00072 0.00146
O18 -0.00403 -0.00862 -0.00006
Sn1 -0.00225 0.00000 0.00429
Sn2 0.00054 0.00055 -0.00298
Sn3 -0.07493 -0.06941 0.04324
Sn4 0.00145 -0.00200 -0.00520
Pb1 -0.00794 -0.00050 0.00470
Pb2 -0.00056 -0.00094 -0.00303
Pb3 0.00155 0.00596 -0.00214
Pb4 0.00124 0.00267 -0.00149
Pb5 0.00035 0.00024 -0.00366

O10 moved by 0.00440 0.01434 0.00000
B1 0.00119 0.00071 0.00149
B2 -0.00010 -0.00047 -0.00050
B3 -0.00183 -0.00089 -0.00330
B4 0.00565 0.00180 -0.00522
B5 0.03519 0.07371 -0.01859
B6 -0.00369 -0.00396 0.00714
O1 0.00093 0.00028 0.00101
O2 -0.00175 0.00050 -0.00138
O3 0.00163 -0.00414 -0.00981
O4 -0.00888 -0.00459 -0.00042
O5 0.01593 0.00277 0.00121
O6 -0.00291 0.00709 0.00102
O7 0.00745 -0.00809 0.01069
O8 -0.00052 -0.00081 0.00326
O9 0.04222 -0.03367 -0.00390
O10 -0.15704 -0.10522 0.04892
O11 0.00127 -0.00019 -0.00078
O12 -0.00124 -0.00044 0.00231
O13 -0.00391 -0.02239 0.00529
O14 -0.00646 0.00717 -0.01651
O15 -0.00316 0.00083 -0.00116
O16 0.00096 -0.00142 -0.00150
O17 -0.00153 0.00151 -0.00225
O18 0.00320 0.02056 0.01267
Sn1 -0.00171 -0.00962 0.00109
Sn2 -0.00088 0.00208 -0.00118
Sn3 0.07792 0.09233 -0.03070
Sn4 0.00121 0.00225 -0.00019
Pb1 0.00382 -0.00457 -0.00612
Pb2 -0.00019 -0.00136 -0.00072
Pb3 0.00172 0.00024 0.00582
Pb4 -0.00405 -0.01269 0.00323
Pb5 -0.00038 0.00068 -0.00090

O10 moved by -0.00440 -0.01434 0.00000
B1 0.00157 0.00079 0.00077
B2 0.00084 -0.00122 -0.00042
B3 -0.00828 -0.00163 -0.01079
B4 -0.00462 -0.00342 0.00023
B5 -0.03254 -0.07256 0.02100
B6 -0.00529 0.00160 0.00932
O1 0.00054 0.00132 0.00176
O2 -0.00038 -0.00313 -0.00199
O3 0.00187 -0.00304 -0.00803
O4 -0.00224 0.00073 -0.00236
O5 0.01726 -0.00322 0.00815
O6 -0.00275 -0.00547 0.00533
O7 0.00965 0.01831 0.02082
O8 0.00029 0.00030 -0.00143
O9 -0.04739 0.03156 0.00694
O10 0.16826 0.10664 -0.05550
O11 0.00047 -0.00034 0.00004
O12 -0.00136 -0.00034 0.00253
O13 0.00623 0.02320 -0.00280
O14 -0.00663 -0.00402 -0.01775
O15 -0.00300 0.00049 -0.00101
O16 0.00224 -0.00031 -0.00126
O17 0.00466 -0.00154 0.00149
O18 -0.00493 -0.01960 -0.00746
Sn1 -0.00133 0.00364 0.00165
Sn2 0.00049 -0.00076 0.00011
Sn3 -0.08835 -0.08385 0.03035
Sn4 -0.00038 0.00394 0.00087
Pb1 -0.00558 0.00387 0.00835
Pb2 -0.00042 -0.00083 -0.00122
Pb3 -0.00204 -0.00086 -0.00449
Pb4 0.00254 0.00898 -0.00191
Pb5 0.00064 0.00077 -0.00127

O10 moved by 0.00278 0.00256 0.01452
B1 0.00004 0.00011 -0.00679
B2 0.00194 -0.00097 -0.00420
B3 -0.00425 -0.00443 -0.01407
B4 0.00231 -0.00099 -0.01119
B5 -0.09582 0.03408 0.20848
B6 -0.00603 0.00007 0.01901
O1 0.00150 0.00255 0.00850
O2 0.00165 -0.00624 -0.00132
O3 0.00022 -0.00223 -0.00393
O4 -0.00428 -0.00231 0.00399
O5 0.01645 0.00296 -0.00439
O6 -0.00031 -0.00137 -0.00341
O7 0.00275 -0.00134 0.02215
O8 0.00106 0.00221 0.00846
O9 -0.02735 0.00174 -0.01990
O10 0.15618 -0.04793 -0.31400
O11 0.00034 -0.00219 0.00369
O12 -0.00259 -0.00005 0.00537
O13 -0.02742 0.01762 0.10303
O14 -0.00862 0.00340 -0.02309
O15 -0.00088 0.00064 0.00435
O16 -0.00194 -0.00005 0.00459
O17 0.00072 -0.00123 0.00365
O18 -0.00223 0.01036 0.01424
Sn1 -0.00015 -0.00340 0.00699
Sn2 -0.00042 0.00172 -0.00733
Sn3 -0.00163 0.00600 0.02293
Sn4 0.00402 -0.01227 -0.01278
Pb1 0.00260 -0.00476 0.00615
Pb2 -0.00028 -0.00250 -0.00620
Pb3 -0.00602 0.01216 -0.00463
Pb4 -0.00184 -0.00275 -0.00030
Pb5 0.00028 0.00136 -0.00805

O10 moved by -0.00278 -0.00256 -0.01452
B1 0.00276 0.00139 0.00917
B2 -0.00123 -0.00074 0.00330
B3 -0.00581 0.00189 0.00001
B4 -0.00130 -0.00061 0.00638
B5 0.11316 -0.03372 -0.21803
B6 -0.00301 -0.00245 -0.00262
O1 -0.00004 -0.00097 -0.00583
O2 -0.00383 0.00369 -0.00203
O3 0.00328 -0.00494 -0.01396
O4 -0.00683 -0.00145 -0.00672
O5 0.01681 -0.00338 0.01377
O6 -0.00533 0.00285 0.00990
O7 0.01408 0.01142 0.00941
O8 -0.00132 -0.00276 -0.00677
O9 0.02223 -0.00336 0.02346
O10 -0.16745 0.04667 0.32520
O11 0.00140 0.00169 -0.00447
O12 -0.00001 -0.00073 -0.00055
O13 0.03102 -0.01731 -0.10454
O14 -0.00447 -0.00021 -0.01112
O15 -0.00531 0.00066 -0.00663
O16 0.00524 -0.00169 -0.00745
O17 0.00242 0.00124 -0.00449
O18 0.00054 -0.00949 -0.00920
Sn1 -0.00285 -0.00255 -0.00439
Sn2 0.00000 -0.00039 0.00629
Sn3 -0.00205 0.00624 -0.02564
Sn4 -0.00326 0.01879 0.01365
Pb1 -0.00451 0.00387 -0.00405
Pb2 -0.00034 0.00035 0.00435
Pb3 0.00577 -0.01300 0.00591
Pb4 0.00028 -0.00107 0.00170
Pb5 -0.00003 0.00005 0.00599

O11 moved by 0.01500 0.00008 0.00005
B1 0.00161 -0.00117 0.00154
B2 0.34481 0.05160 0.02337
B3 -0.00620 -0.00126 -0.00743
B4 -0.00221 -0.00145 -0.00364
B5 -0.00156 0.00080 -0.00250
B6 -0.00609 -0.00080 0.00693
O1 0.00069 -0.00012 0.00065
O2 0.07413 0.02153 0.06267
O3 0.00163 -0.00595 -0.00991
O4 -0.00477 -0.00304 -0.00029
O5 0.01794 -0.00114 0.00756
O6 -0.00623 -0.00260 0.00416
O7 0.00881 0.00588 0.01597
O8 0.00039 0.00332 0.00277
O9 0.00278 0.00548 -0.00492
O10 0.00290 -0.00040 -0.00108
O11 -0.54516 -0.07705 -0.02783
O12 0.11267 0.01583 -0.06182
O13 0.00164 -0.00060 0.00348
O14 -0.00586 0.00173 -0.01582
O15 -0.00355 0.00046 -0.00159
O16 0.00313 -0.00011 -0.00134
O17 0.00262 0.00037 -0.00155
O18 -0.00066 0.00039 0.00326
Sn1 0.00404 -0.01294 -0.01241
Sn2 0.00042 0.00290 -0.00077
Sn3 -0.00107 0.00303 0.00040
Sn4 -0.00001 0.00202 0.00009
Pb1 -0.00086 0.00088 0.00029
Pb2 0.00009 -0.02493 0.01899
Pb3 0.00095 0.00990 -0.00609
Pb4 -0.00033 -0.00255 0.00032
Pb5 0.00331 0.00998 0.00659

O11 moved by -0.01500 -0.00008 -0.00005
B1 0.00110 0.00269 0.00083
B2 -0.30279 -0.04490 -0.02131
B3 -0.00392 -0.00128 -0.00665
B4 0.00322 -0.00019 -0.00124
B5 0.00568 0.00015 0.00289
B6 -0.00295 -0.00159 0.00942
O1 0.00076 0.00172 0.00204
O2 -0.07506 -0.02354 -0.06439
O3 0.00189 -0.00121 -0.00799
O4 -0.00633 -0.00079 -0.00248
O5 0.01530 0.00070 0.00189
O6 0.00059 0.00414 0.00231
O7 0.00831 0.00426 0.01549
O8 -0.00059 -0.00386 -0.00106
O9 -0.00734 -0.00702 0.00782
O10 0.00049 -0.00050 0.00049
O11 0.50310 0.06662 0.02488
O12 -0.11316 -0.01596 0.06473
O13 0.00096 0.00113 -0.00206
O14 -0.00722 0.00142 -0.01837
O15 -0.00261 0.00088 -0.00065
O16 0.00009 -0.00167 -0.00146
O17 0.00051 -0.00040 0.00076
O18 -0.00108 0.00034 0.00177
Sn1 -0.00694 0.00692 0.01497
Sn2 -0.00079 -0.00160 -0.00024
Sn3 -0.00348 0.00855 -0.00326
Sn4 0.00085 0.00437 0.00079
Pb1 -0.00125 -0.00213 0.00156
Pb2 -0.00147 0.02339 -0.02180
Pb3 -0.00168 -0.01098 0.00801
Pb4 -0.00122 -0.00118 0.00103
Pb5 -0.00294 -0.00851 -0.00871

O11 moved by 0.00440 0.01434 0.00000
B1 0.00036 -0.00250 -0.00345
B2 0.15035 0.09843 -0.00291
B3 -0.00374 -0.00018 -0.00431
B4 0.00144 -0.00068 0.00105
B5 -0.00326 0.00155 -0.00123
B6 -0.00462 -0.00078 0.01014
O1 0.00025 0.00352 0.00472
O2 0.03912 -0.01814 0.03200
O3 0.00315 -0.00165 -0.01014
O4 -0.00725 0.00014 -0.00419
O5 0.01740 -0.00160 0.00474
O6 -0.00614 -0.00384 0.00314
O7 0.00793 0.00410 0.01283
O8 0.00295 -0.00632 0.00097
O9 0.00355 0.00859 -0.00876
O10 0.00383 -0.00091 -0.00269
O11 -0.22388 -0.10334 0.03538
O12 0.04358 -0.02267 -0.01677
O13 0.00149 0.00434 0.00335
O14 -0.00627 0.00106 -0.01838
O15 -0.00437 0.00675 0.00048
O16 0.00264 0.00252 0.00022
O17 0.00009 -0.00163 0.00008
O18 -0.00090 0.00045 0.00098
Sn1 -0.00100 -0.00685 -0.00740
Sn2 -0.00105 -0.00449 -0.00040
Sn3 -0.00064 0.00325 0.00325
Sn4 0.00016 -0.00429 0.00052
Pb1 -0.00146 0.00031 0.00377
Pb2 -0.01614 0.03012 -0.02747
Pb3 -0.00095 0.01213 -0.00572
Pb4 -0.00097 -0.00144 0.00250
Pb5 0.00437 0.00404 -0.00626

O11 moved by -0.00440 -0.01434 0.00000
B1 0.00246 0.00404 0.00588
B2 -0.14256 -0.10134 0.00246
B3 -0.00636 -0.00237 -0.00978
B4 -0.00046 -0.00094 -0.00596
B5 0.00742 -0.00062 0.00161
B6 -0.00440 -0.00162 0.00620
O1 0.00120 -0.00196 -0.00207
O2 -0.04135 0.01501 -0.03535
O3 0.00033 -0.00556 -0.00774
O4 -0.00385 -0.00396 0.00141
O5 0.01582 0.00118 0.00468
O6 0.00054 0.00542 0.00333
O7 0.00919 0.00603 0.01863
O8 -0.00314 0.00580 0.00077
O9 -0.00813 -0.01024 0.01176
O10 -0.00047 0.00001 0.00213
O11 0.21974 0.10563 -0.03694
O12 -0.04644 0.02117 0.02165
O13 0.00104 -0.00378 -0.00188
O14 -0.00682 0.00210 -0.01580
O15 -0.00180 -0.00553 -0.00276
O16 0.00056 -0.00431 -0.00300
O17 0.00308 0.00165 -0.00089
O18 -0.00083 0.00028 0.00406
Sn1 -0.00206 0.00096 0.01011
Sn2 0.00064 0.00583 -0.00059
Sn3 -0.00393 0.00836 -0.00613
Sn4 0.00062 0.01076 0.00031
Pb1 -0.00066 -0.00158 -0.00193
Pb2 0.01508 -0.03215 0.02495
Pb3 0.00024 -0.01330 0.00783
Pb4 -0.00057 -0.00230 -0.00116
Pb5 -0.00412 -0.00271 0.00421

O11 moved by 0.00278 0.00256 0.01452
B1 -0.00145 0.00106 0.01101
B2 0.08014 0.02016 0.09328
B3 -0.00639 -0.00364 -0.01451
B4 -0.00299 -0.00390 -0.01177
B5 0.00604 -0.00032 -0.00320
B6 -0.00413 -0.00187 -0.00038
O1 -0.00194 0.00094 -0.00508
O2 0.07413 0.01765 0.02717
O3 0.00037 -0.00381 -0.00421
O4 -0.00343 -0.00491 0.00430
O5 0.01695 -0.00015 0.00995
O6 -0.00509 0.00171 0.00924
O7 0.00972 0.00840 0.02295
O8 0.00419 0.00224 0.01163
O9 -0.00507 -0.00713 0.01165
O10 -0.00076 -0.00002 0.00373
O11 -0.13330 0.01521 -0.17236
O12 -0.03191 -0.00618 -0.01097
O13 0.00433 -0.00530 0.00064
O14 -0.00619 0.00358 -0.00981
O15 -0.00510 0.00184 -0.00810
O16 0.00424 -0.00325 -0.01181
O17 0.00360 -0.00183 0.00479
O18 -0.00246 0.00199 0.00989
Sn1 -0.00056 -0.01491 -0.01014
Sn2 -0.00009 0.00595 -0.00258
Sn3 -0.00327 0.00657 -0.00810
Sn4 0.00172 0.00502 0.00865
Pb1 -0.00050 -0.00085 -0.00715
Pb2 0.01540 -0.02750 0.04009
Pb3 -0.00992 0.00098 0.02067
Pb4 -0.00048 -0.00202 -0.00629
Pb5 0.00426 -0.00573 -0.00313

O11 moved by -0.00278 -0.00256 -0.01452
B1 0.00421 0.00046 -0.00869
B2 -0.07844 -0.02190 -0.09575
B3 -0.00370 0.00112 0.00047
B4 0.00406 0.00229 0.00693
B5 -0.00189 0.00128 0.00362
B6 -0.00484 -0.00052 0.01676
O1 0.00344 0.00063 0.00779
O2 -0.07477 -0.01999 -0.03024
O3 0.00313 -0.00336 -0.01369
O4 -0.00768 0.00111 -0.00711
O5 0.01626 -0.00028 -0.00056
O6 -0.00056 -0.00018 -0.00271
O7 0.00739 0.00172 0.00847
O8 -0.00458 -0.00276 -0.01020
O9 0.00052 0.00557 -0.00872
O10 0.00414 -0.00088 -0.00433
O11 0.13533 -0.01709 0.17357
O12 0.02850 0.00530 0.01646
O13 -0.00181 0.00588 0.00079
O14 -0.00691 -0.00043 -0.02439
O15 -0.00106 -0.00051 0.00589
O16 -0.00104 0.00146 0.00900
O17 -0.00049 0.00184 -0.00562
O18 0.00073 -0.00128 -0.00493
Sn1 -0.00248 0.00897 0.01286
Sn2 -0.00030 -0.00467 0.00160
Sn3 -0.00129 0.00502 0.00526
Sn4 -0.00092 0.00137 -0.00786
Pb1 -0.00162 -0.00039 0.00904
Pb2 -0.01723 0.02725 -0.04353
Pb3 0.00907 -0.00241 -0.01880
Pb4 -0.00107 -0.00172 0.00767
Pb5 -0.00407 0.00710 0.00096

O12 moved by 0.01500 0.00008 0.00005
B1 0.00019 0.00030 -0.00189
B2 0.14760 0.00029 -0.12978
B3 -0.00363 -0.00015 -0.00509
B4 0.00360 0.00024 0.00306
B5 0.00059 0.00090 0.00121
B6 -0.00448 -0.00102 0.01126
O1 -0.00059 0.00369 0.00273
O2 -0.01825 -0.00186 -0.00916
O3 0.00525 0.00289 -0.00773
O4 -0.00667 -0.00092 -0.00312
O5 0.01645 -0.00038 0.00298
O6 -0.00291 -0.00019 0.00148
O7 0.00813 0.00417 0.01415
O8 0.00322 -0.00395 -0.00382
O9 -0.00105 0.00162 -0.00214
O10 0.00248 -0.00063 -0.00173
O11 0.11282 0.01168 -0.05446
O12 -0.30496 -0.06913 0.21648
O13 -0.00012 0.00342 0.00103
O14 -0.00662 0.00070 -0.01971
O15 -0.00248 0.00154 0.00000
O16 0.00110 -0.00122 0.00173
O17 -0.00067 -0.00216 -0.00197
O18 -0.00073 -0.00031 -0.00090
Sn1 -0.00167 0.00032 0.00524
Sn2 0.00024 -0.00437 0.00009
Sn3 -0.00193 0.00530 0.00092
Sn4 0.00064 0.00070 -0.00187
Pb1 -0.00130 -0.00015 0.00368
Pb2 0.05423 0.05329 -0.02853
Pb3 -0.00430 -0.00767 0.00649
Pb4 -0.00112 -0.00158 0.00336
Pb5 0.00701 0.00461 -0.00396

O12 moved by -0.01500 -0.00008 -0.00005
B1 0.00255 0.00121 0.00419
B2 -0.15068 -0.00202 0.14004
B3 -0.00641 -0.00238 -0.00899
B4 -0.00247 -0.00183 -0.00778
B5 0.00359 0.00005 -0.00078
B6 -0.00451 -0.00138 0.00515
O1 0.00207 -0.00206 -0.00004
O2 0.01630 -0.00096 0.00439
O3 -0.00168 -0.00985 -0.01004
O4 -0.00447 -0.00287 0.00031
O5 0.01676 -0.00005 0.00638
O6 -0.00268 0.00175 0.00496
O7 0.00898 0.00595 0.01731
O8 -0.00331 0.00320 0.00529
O9 -0.00356 -0.00326 0.00515
O10 0.00088 -0.00027 0.00115
O11 -0.11299 -0.01277 0.05578
O12 0.30275 0.06611 -0.22159
O13 0.00265 -0.00281 0.00039
O14 -0.00648 0.00244 -0.01453
O15 -0.00368 -0.00019 -0.00227
O16 0.00211 -0.00051 -0.00454
O17 0.00373 0.00213 0.00115
O18 -0.00101 0.00102 0.00584
Sn1 -0.00141 -0.00612 -0.00242
Sn2 -0.00071 0.00554 -0.00106
Sn3 -0.00265 0.00633 -0.00378
Sn4 0.00018 0.00569 0.00270
Pb1 -0.00082 -0.00111 -0.00179
Pb2 -0.05003 -0.05224 0.02501
Pb3 0.00416 0.00681 -0.00515
Pb4 -0.00044 -0.00214 -0.00197
Pb5 -0.00671 -0.00343 0.00159

O12 moved by 0.00440 0.01434 0.00000
B1 0.00214 -0.00156 0.00071
B2 0.04712 0.07523 -0.04153
B3 0.00093 -0.00019 -0.01021
B4 0.00380 -0.00171 -0.00053
B5 0.00164 0.00076 -0.00003
B6 -0.00480 -0.00122 0.00855
O1 -0.00150 0.00663 0.00154
O2 -0.00599 -0.02334 0.01046
O3 0.00733 0.01523 0.00203
O4 -0.00942 0.00071 -0.00311
O5 0.01682 -0.00006 0.00498
O6 -0.00355 0.00034 0.00313
O7 0.00796 0.00556 0.01839
O8 -0.00002 -0.01349 -0.00266
O9 -0.00182 -0.00035 0.00084
O10 0.00171 -0.00049 -0.00036
O11 0.04954 -0.02291 -0.02044
O12 -0.15684 -0.10158 0.06374
O13 0.00091 0.00124 0.00098
O14 -0.00618 0.00081 -0.01754
O15 -0.00309 0.00516 -0.00467
O16 0.00145 0.00321 -0.00292
O17 -0.00155 -0.00391 0.00171
O18 -0.00172 0.00048 0.00237
Sn1 -0.00061 -0.00459 0.00035
Sn2 -0.00216 -0.01127 -0.00097
Sn3 -0.00214 0.00539 -0.00125
Sn4 -0.00022 -0.00160 0.00128
Pb1 -0.00155 -0.00058 0.00077
Pb2 0.05699 0.05755 -0.01653
Pb3 -0.00037 -0.00107 0.00615
Pb4 -0.00140 0.00032 0.00028
Pb5 0.00660 0.01128 -0.00550

O12 moved by -0.00440 -0.01434 0.00000
B1 0.00062 0.00302 0.00153
B2 -0.04546 -0.07634 0.03909
B3 -0.01105 -0.00233 -0.00374
B4 -0.00277 0.00009 -0.00427
B5 0.00251 0.00019 0.00048
B6 -0.00420 -0.00117 0.00792
O1 0.00299 -0.00505 0.00123
O2 0.00388 0.02044 -0.01491
O3 -0.00388 -0.02263 -0.02012
O4 -0.00170 -0.00449 0.00025
O5 0.01639 -0.00037 0.00435
O6 -0.00205 0.00119 0.00326
O7 0.00914 0.00452 0.01293
O8 -0.00022 0.01284 0.00430
O9 -0.00275 -0.00122 0.00206
O10 0.00167 -0.00042 -0.00026
O11 -0.04752 0.02308 0.01972
O12 0.15021 0.10005 -0.05442
O13 0.00159 -0.00060 0.00044
O14 -0.00692 0.00232 -0.01674
O15 -0.00304 -0.00381 0.00251
O16 0.00179 -0.00499 0.00020
O17 0.00471 0.00397 -0.00254
O18 0.00000 0.00025 0.00258
Sn1 -0.00244 -0.00117 0.00249
Sn2 0.00173 0.01256 0.00000
Sn3 -0.00243 0.00623 -0.00154
Sn4 0.00102 0.00801 -0.00054
Pb1 -0.00057 -0.00070 0.00119
Pb2 -0.05437 -0.05832 0.01341
Pb3 0.00010 0.00002 -0.00459
Pb4 -0.00015 -0.00405 0.00115
Pb5 -0.00683 -0.01114 0.00262

O12 moved by 0.00278 0.00256 0.01452
B1 -0.00002 0.00309 0.01241
B2 -0.10755 0.01577 0.27243
B3 -0.00313 -0.00346 -0.01614
B4 0.00327 -0.00282 -0.01015
B5 0.00306 0.00008 -0.00385
B6 -0.00606 -0.00137 -0.00042
O1 -0.00261 0.00210 -0.00548
O2 -0.01533 0.01520 0.11454
O3 0.00154 0.00535 0.00289
O4 -0.00531 -0.00357 0.00338
O5 0.01862 -0.00068 0.01157
O6 -0.00675 0.00140 0.00946
O7 0.00931 0.00925 0.02455
O8 -0.00227 -0.00517 0.00516
O9 -0.00207 -0.00230 0.00539
O10 0.00053 -0.00020 0.00266
O11 -0.03645 -0.00333 -0.01352
O12 0.15245 -0.03196 -0.39478
O13 0.00415 -0.00459 0.00140
O14 -0.00538 0.00307 -0.00967
O15 -0.00375 0.00426 -0.01017
O16 0.00384 -0.00329 -0.00874
O17 0.00186 -0.00016 0.00658
O18 -0.00298 0.00110 0.00821
Sn1 0.00283 -0.01940 -0.01465
Sn2 -0.00177 0.00020 -0.00053
Sn3 -0.00220 0.00405 -0.00643
Sn4 0.00168 0.00219 0.00640
Pb1 -0.00054 0.00022 -0.00697
Pb2 0.00536 0.00117 0.02183
Pb3 -0.00641 0.01278 -0.00551
Pb4 -0.00134 -0.00086 -0.00720
Pb5 0.00345 0.00187 0.00539

O12 moved by -0.00278 -0.00256 -0.01452
B1 0.00281 -0.00158 -0.01005
B2 0.09316 -0.01858 -0.25599
B3 -0.00697 0.00091 0.00201
B4 -0.00233 0.00120 0.00525
B5 0.00111 0.00088 0.00426
B6 -0.00298 -0.00102 0.01675
O1 0.00407 -0.00055 0.00818
O2 0.01259 -0.01753 -0.11451
O3 0.00191 -0.01264 -0.02079
O4 -0.00578 -0.00026 -0.00615
O5 0.01464 0.00025 -0.00208
O6 0.00104 0.00012 -0.00295
O7 0.00781 0.00091 0.00694
O8 0.00215 0.00465 -0.00348
O9 -0.00250 0.00073 -0.00244
O10 0.00285 -0.00070 -0.00324
O11 0.03854 0.00288 0.01203
O12 -0.13888 0.03332 0.38017
O13 -0.00159 0.00513 0.00000
O14 -0.00770 0.00009 -0.02449
O15 -0.00247 -0.00297 0.00794
O16 -0.00059 0.00158 0.00590
O17 0.00129 0.00008 -0.00750
O18 0.00126 -0.00037 -0.00319
Sn1 -0.00580 0.01330 0.01724
Sn2 0.00134 0.00122 -0.00051
Sn3 -0.00236 0.00751 0.00354
Sn4 -0.00090 0.00422 -0.00552
Pb1 -0.00157 -0.00145 0.00880
Pb2 -0.00654 -0.00374 -0.02395
Pb3 0.00602 -0.01361 0.00708
Pb4 -0.00019 -0.00291 0.00856
Pb5 -0.00341 -0.00109 -0.00779

O13 moved by 0.01500 0.00008 0.00005
B1 -0.00142 0.00257 0.00036
B2 -0.00041 -0.00307 -0.00653
B3 -0.00596 -0.00226 -0.00857
B4 0.00057 -0.00112 -0.00302
B5 0.10041 0.00148 0.08934
B6 -0.00485 -0.00117 0.01173
O1 0.00131 0.00023 0.00125
O2 0.01007 -0.01099 0.00343
O3 0.00159 -0.00300 -0.00773
O4 -0.00489 -0.00197 -0.00102
O5 0.01592 0.00000 0.00185
O6 -0.00299 0.00030 0.00020
O7 0.00942 0.00597 0.01918
O8 0.00018 -0.00071 0.00128
O9 0.06035 0.00539 0.07119
O10 -0.00965 -0.00240 -0.02781
O11 0.00122 -0.00006 0.00260
O12 -0.00266 -0.00031 0.00558
O13 -0.17139 0.02795 -0.11370
O14 -0.00725 0.00171 -0.01930
O15 -0.00369 0.00612 0.00234
O16 0.00740 -0.00230 -0.00587
O17 0.00171 -0.00051 0.00048
O18 -0.00093 0.00003 0.00285
Sn1 -0.00100 0.00063 0.00409
Sn2 -0.00012 0.00070 -0.00122
Sn3 -0.01254 0.01189 -0.00684
Sn4 0.02132 -0.02607 -0.01493
Pb1 0.00041 -0.00214 0.00097
Pb2 -0.00034 0.00127 -0.00309
Pb3 -0.00110 -0.00757 0.00332
Pb4 -0.00091 -0.00070 0.00029
Pb5 0.00024 0.00010 -0.00265

O13 moved by -0.01500 -0.00008 -0.00005
B1 0.00421 -0.00108 0.00202
B2 0.00110 0.00140 0.00569
B3 -0.00415 -0.00027 -0.00546
B4 0.00043 -0.00049 -0.00183
B5 -0.09762 -0.00009 -0.08609
B6 -0.00416 -0.00123 0.00458
O1 0.00014 0.00134 0.00138
O2 -0.01241 0.00859 -0.00685
O3 0.00193 -0.00418 -0.01017
O4 -0.00623 -0.00184 -0.00179
O5 0.01731 -0.00043 0.00761
O6 -0.00264 0.00126 0.00633
O7 0.00772 0.00417 0.01228
O8 -0.00045 0.00019 0.00042
O9 -0.06407 -0.00673 -0.06653
O10 0.01337 0.00136 0.02656
O11 0.00055 -0.00038 -0.00349
O12 0.00010 -0.00046 -0.00081
O13 0.17573 -0.02850 0.11193
O14 -0.00583 0.00143 -0.01486
O15 -0.00250 -0.00487 -0.00480
O16 -0.00415 0.00045 0.00290
O17 0.00144 0.00052 -0.00131
O18 -0.00079 0.00068 0.00214
Sn1 -0.00202 -0.00665 -0.00146
Sn2 -0.00028 0.00062 0.00023
Sn3 0.00781 -0.00035 0.00401
Sn4 -0.02125 0.03254 0.01560
Pb1 -0.00249 0.00096 0.00092
Pb2 -0.00027 -0.00350 0.00127
Pb3 0.00014 0.00723 -0.00208
Pb4 -0.00063 -0.00305 0.00108
Pb5 0.00002 0.00133 0.00061

O13 moved by 0.00440 0.01434 0.00000
B1 -0.00455 0.00124 -0.00111
B2 0.00166 -0.00048 0.00838
B3 -0.00564 -0.00276 -0.01064
B4 -0.00111 -0.00130 -0.00671
B5 0.03045 0.07838 0.03957
B6 -0.00378 -0.00076 0.00760
O1 0.00237 0.00139 0.00379
O2 -0.00640 0.01428 -0.00725
O3 0.00086 -0.00341 -0.00678
O4 -0.00460 -0.00244 0.00087
O5 0.01448 0.00295 0.00340
O6 -0.00163 0.00641 0.00292
O7 0.00892 0.00647 0.01940
O8 0.00027 0.00378 0.00518
O9 0.02790 -0.02428 0.03326
O10 -0.00731 -0.02216 0.01324
O11 0.00014 0.00410 -0.00562
O12 0.00129 -0.00038 -0.00203
O13 -0.02182 -0.11477 -0.13151
O14 -0.00716 0.00173 -0.01663
O15 0.00350 -0.00360 0.00371
O16 0.00224 -0.01413 -0.00719
O17 0.00247 -0.00112 0.00218
O18 -0.00168 0.00003 0.00552
Sn1 0.00049 -0.01310 0.00324
Sn2 -0.00009 0.00083 -0.00358
Sn3 -0.00432 0.00968 -0.00504
Sn4 -0.02271 0.08699 0.04903
Pb1 -0.00097 -0.00306 -0.00231
Pb2 0.00006 -0.00866 -0.00098
Pb3 -0.00360 -0.00405 0.01047
Pb4 -0.00069 -0.00046 -0.00193
Pb5 0.00097 0.00264 -0.00242

O13 moved by -0.00440 -0.01434 0.00000
B1 0.00734 0.00024 0.00350
B2 -0.00095 -0.00121 -0.00923
B3 -0.00445 0.00026 -0.00335
B4 0.00212 -0.00031 0.00191
B5 -0.02716 -0.07828 -0.04053
B6 -0.00521 -0.00164 0.00867
O1 -0.00092 0.00018 -0.00114
O2 0.00429 -0.01674 0.00386
O3 0.00267 -0.00377 -0.01116
O4 -0.00653 -0.00136 -0.00371
O5 0.01877 -0.00343 0.00609
O6 -0.00409 -0.00487 0.00362
O7 0.00820 0.00365 0.01196
O8 -0.00052 -0.00437 -0.00354
O9 -0.03283 0.02225 -0.03051
O10 0.01077 0.02099 -0.01459
O11 0.00160 -0.00460 0.00481
O12 -0.00388 -0.00042 0.00682
O13 0.02396 0.11954 0.13856
O14 -0.00591 0.00141 -0.01751
O15 -0.00975 0.00492 -0.00605
O16 0.00096 0.01247 0.00443
O17 0.00067 0.00114 -0.00303
O18 -0.00004 0.00067 -0.00058
Sn1 -0.00360 0.00707 -0.00064
Sn2 -0.00032 0.00047 0.00262
Sn3 -0.00029 0.00170 0.00232
Sn4 0.02523 -0.08328 -0.05150
Pb1 -0.00114 0.00194 0.00421
Pb2 -0.00068 0.00656 -0.00080
Pb3 0.00332 0.00330 -0.00917
Pb4 -0.00085 -0.00329 0.00332
Pb5 -0.00072 -0.00120 0.00039

O13 moved by 0.00278 0.00256 0.01452
B1 -0.00831 0.00230 -0.01087
B2 0.00224 -0.00006 -0.00126
B3 -0.00629 -0.00581 -0.01867
B4 -0.00042 -0.00241 -0.01372
B5 0.10935 0.03728 0.35110
B6 -0.00488 -0.00124 0.01601
O1 0.00397 0.00287 0.01293
O2 0.00271 -0.00677 -0.00414
O3 -0.00078 -0.00174 -0.00116
O4 -0.00270 -0.00344 0.00593
O5 0.01365 0.00407 -0.00321
O6 -0.00230 0.00246 -0.00444
O7 0.00894 0.00774 0.02717
O8 0.00195 0.00442 0.01077
O9 0.08131 0.00262 0.05051
O10 -0.02725 0.00745 0.10650
O11 0.00347 0.00241 -0.00180
O12 -0.00072 -0.00019 0.00269
O13 -0.14185 -0.12011 -0.57816
O14 -0.00888 0.00352 -0.02086
O15 0.00280 0.00559 0.01478
O16 -0.00651 -0.00447 0.00568
O17 0.00242 -0.00348 0.00752
O18 -0.00333 0.00304 0.01230
Sn1 -0.00089 -0.00570 0.01157
Sn2 -0.00003 0.00045 -0.01019
Sn3 0.00555 0.02491 -0.01925
Sn4 -0.01657 0.06328 0.05884
Pb1 -0.00268 -0.01589 -0.00818
Pb2 0.00018 -0.00684 -0.00661
Pb3 -0.00380 -0.00228 0.02507
Pb4 -0.00140 0.00170 -0.00540
Pb5 0.00108 0.00428 -0.01143

O13 moved by -0.00278 -0.00256 -0.01452
B1 0.01123 -0.00083 0.01315
B2 -0.00158 -0.00169 0.00019
B3 -0.00382 0.00324 0.00452
B4 0.00140 0.00078 0.00874
B5 -0.09041 -0.03288 -0.31075
B6 -0.00415 -0.00116 0.00050
O1 -0.00256 -0.00126 -0.01022
O2 -0.00470 0.00397 0.00086
O3 0.00427 -0.00542 -0.01668
O4 -0.00838 -0.00038 -0.00867
O5 0.01956 -0.00448 0.01252
O6 -0.00329 -0.00091 0.01078
O7 0.00815 0.00241 0.00436
O8 -0.00219 -0.00489 -0.00896
O9 -0.08419 -0.00419 -0.04690
O10 0.02972 -0.00815 -0.10420
O11 -0.00170 -0.00282 0.00105
O12 -0.00188 -0.00057 0.00220
O13 0.12668 0.12191 0.54000
O14 -0.00423 -0.00036 -0.01341
O15 -0.00903 -0.00457 -0.01746
O16 0.00983 0.00271 -0.00857
O17 0.00074 0.00346 -0.00828
O18 0.00158 -0.00229 -0.00720
Sn1 -0.00215 -0.00020 -0.00873
Sn2 -0.00037 0.00089 0.00912
Sn3 -0.00997 -0.01322 0.01634
Sn4 0.01926 -0.06138 -0.06135
Pb1 0.00051 0.01444 0.00997
Pb2 -0.00078 0.00466 0.00468
Pb3 0.00346 0.00145 -0.02357
Pb4 -0.00015 -0.00537 0.00671
Pb5 -0.00082 -0.00290 0.00931

O14 moved by 0.01500 0.00008 0.00005
B1 0.00083 0.00065 0.00058
B2 -0.00067 -0.00130 -0.00213
B3 -0.00613 -0.00493 -0.01223
B4 0.00207 -0.00094 -0.00379
B5 0.00274 0.00098 0.00368
B6 0.09009 -0.00834 0.08804
O1 0.00103 0.00044 0.00204
O2 -0.00009 -0.00009 0.00187
O3 0.00039 -0.00340 -0.00593
O4 -0.00441 -0.00139 0.00103
O5 0.08151 -0.00632 0.07756
O6 -0.01338 -0.00115 -0.02788
O7 0.01885 -0.00415 0.02105
O8 0.00003 0.00019 0.00223
O9 -0.00270 -0.00153 -0.00178
O10 0.00146 -0.00028 -0.00248
O11 0.00157 -0.00017 -0.00013
O12 -0.00139 0.00003 0.00360
O13 0.00056 -0.00015 -0.00151
O14 -0.18281 0.04681 -0.13490
O15 -0.00235 -0.00017 -0.00015
O16 0.00146 -0.00154 -0.00139
O17 0.00097 0.00339 0.00115
O18 0.00323 0.00031 0.00142
Sn1 -0.01301 0.00159 -0.00524
Sn2 -0.00016 0.00254 -0.00446
Sn3 -0.00255 0.00925 0.00198
Sn4 0.00063 0.00509 0.00035
Pb1 0.01023 -0.01498 0.00551
Pb2 -0.00012 -0.00144 -0.00175
Pb3 0.00154 -0.00149 0.00099
Pb4 0.01067 -0.01768 -0.00485
Pb5 -0.00005 0.00017 -0.00246

O14 moved by -0.01500 -0.00008 -0.00005
B1 0.00196 0.00085 0.00174
B2 0.00138 -0.00040 0.00119
B3 -0.00396 0.00235 -0.00189
B4 -0.00105 -0.00069 -0.00117
B5 0.00144 -0.00004 -0.00319
B6 -0.09758 0.00571 -0.07348
O1 0.00044 0.00113 0.00067
O2 -0.00211 -0.00250 -0.00525
O3 0.00309 -0.00378 -0.01190
O4 -0.00670 -0.00248 -0.00370
O5 -0.04901 0.00600 -0.06988
O6 0.00730 0.00281 0.03503
O7 -0.00158 0.01410 0.01045
O8 -0.00027 -0.00070 -0.00045
O9 -0.00189 -0.00008 0.00468
O10 0.00190 -0.00066 0.00182
O11 0.00020 -0.00031 -0.00066
O12 -0.00120 -0.00080 0.00124
O13 0.00197 0.00071 0.00288
O14 0.16703 -0.04249 0.10294
O15 -0.00383 0.00147 -0.00207
O16 0.00178 -0.00019 -0.00139
O17 0.00213 -0.00337 -0.00182
O18 -0.00492 0.00052 0.00380
Sn1 0.01015 -0.00745 0.00782
Sn2 -0.00025 -0.00118 0.00334
Sn3 -0.00203 0.00241 -0.00480
Sn4 0.00016 0.00135 0.00049
Pb1 -0.01063 0.01271 -0.00333
Pb2 -0.00049 -0.00075 -0.00015
Pb3 -0.00189 0.00055 0.00038
Pb4 -0.01183 0.01388 0.00634
Pb5 0.00031 0.00127 0.00032

O14 moved by 0.00440 0.01434 0.00000
B1 0.00049 0.00062 -0.00238
B2 0.00008 -0.00146 -0.00373
B3 -0.00387 -0.00012 0.00205
B4 -0.00209 -0.00199 -0.00283
B5 0.00221 0.00091 -0.00119
B6 0.01680 0.07676 0.02480
O1 0.00066 0.00357 0.00444
O2 -0.00089 -0.00018 0.00093
O3 0.00464 -0.00346 -0.01337
O4 -0.00735 0.00105 -0.00671
O5 0.03256 -0.02806 0.02483
O6 -0.01359 -0.02204 0.01264
O7 0.00590 0.01858 0.00968
O8 0.00035 0.00071 0.00270
O9 -0.00352 0.00182 0.00165
O10 0.00255 0.00492 -0.00028
O11 0.00123 -0.00079 0.00174
O12 -0.00216 -0.00077 0.00449
O13 0.00118 0.00028 0.00191
O14 -0.01473 -0.08776 -0.09410
O15 -0.00179 -0.00039 0.00107
O16 0.00068 -0.00161 0.00065
O17 0.00514 -0.00456 0.00218
O18 0.00003 -0.01084 -0.00132
Sn1 -0.00300 -0.00206 -0.00028
Sn2 0.00040 -0.00424 0.00465
Sn3 -0.00105 -0.00398 -0.00085
Sn4 0.00056 0.00465 -0.00148
Pb1 -0.00831 0.00539 0.00849
Pb2 -0.00014 -0.00132 -0.00390
Pb3 0.00007 -0.00125 -0.00231
Pb4 -0.01397 0.05470 0.02867
Pb5 0.00095 0.00289 -0.00281

O14 moved by -0.00440 -0.01434 0.00000
B1 0.00228 0.00088 0.00466
B2 0.00062 -0.00025 0.00275
B3 -0.00623 -0.00241 -0.01614
B4 0.00309 0.00035 -0.00206
B5 0.00194 0.00004 0.00171
B6 -0.02488 -0.07883 -0.00552
O1 0.00080 -0.00195 -0.00168
O2 -0.00128 -0.00238 -0.00421
O3 -0.00113 -0.00371 -0.00451
O4 -0.00373 -0.00486 0.00392
O5 0.00125 0.02776 -0.01495
O6 0.00785 0.02377 -0.00538
O7 0.01110 -0.00851 0.02178
O8 -0.00061 -0.00123 -0.00092
O9 -0.00109 -0.00338 0.00125
O10 0.00091 -0.00582 -0.00038
O11 0.00054 0.00030 -0.00250
O12 -0.00045 -0.00001 0.00039
O13 0.00134 0.00028 -0.00055
O14 0.00119 0.08865 0.05384
O15 -0.00437 0.00169 -0.00327
O16 0.00255 -0.00013 -0.00340
O17 -0.00194 0.00449 -0.00292
O18 -0.00176 0.01146 0.00631
Sn1 -0.00001 -0.00370 0.00280
Sn2 -0.00080 0.00550 -0.00572
Sn3 -0.00347 0.01561 -0.00195
Sn4 0.00023 0.00181 0.00231
Pb1 0.00614 -0.00680 -0.00646
Pb2 -0.00047 -0.00086 0.00196
Pb3 -0.00040 0.00028 0.00369
Pb4 0.01147 -0.05663 -0.02545
Pb5 -0.00069 -0.00144 0.00066

O14 moved by 0.00278 0.00256 0.01452
B1 0.00111 -0.00049 -0.01053
B2 -0.00083 -0.00292 -0.01303
B3 -0.00267 0.00186 -0.00687
B4 -0.00632 -0.00251 -0.01243
B5 0.00207 0.00065 0.00776
B6 0.07914 0.01150 0.33620
O1 0.00099 0.00524 0.01147
O2 -0.00030 0.00051 0.00921
O3 0.00270 -0.00332 -0.00934
O4 -0.00232 -0.00121 -0.00314
O5 0.10146 -0.01052 0.05636
O6 -0.03396 0.00600 0.10363
O7 0.00959 -0.00045 0.01171
O8 0.00309 0.00321 0.00990
O9 -0.00433 0.00218 -0.00539
O10 0.00260 0.00092 -0.00672
O11 0.00224 -0.00200 0.00734
O12 -0.00399 -0.00003 0.01073
O13 -0.00096 0.00132 -0.00283
O14 -0.13714 -0.05026 -0.54237
O15 -0.00006 -0.00237 0.00577
O16 0.00013 0.00056 0.00744
O17 0.00329 0.00073 0.01227
O18 -0.00100 -0.00409 0.00698
Sn1 0.00336 0.01506 -0.01594
Sn2 0.00046 -0.00336 -0.00206
Sn3 -0.00264 0.00416 0.00768
Sn4 -0.00055 0.00768 -0.00367
Pb1 -0.00399 -0.00168 0.02959
Pb2 0.00001 -0.00184 -0.01074
Pb3 -0.00317 -0.01327 -0.00954
Pb4 -0.00957 0.03482 0.03262
Pb5 0.00156 0.00388 -0.01203

O14 moved by -0.00278 -0.00256 -0.01452
B1 0.00167 0.00200 0.01298
B2 0.00154 0.00124 0.01222
B3 -0.00737 -0.00430 -0.00703
B4 0.00726 0.00089 0.00763
B5 0.00210 0.00030 -0.00749
B6 -0.10126 -0.01291 -0.36132
O1 0.00047 -0.00369 -0.00886
O2 -0.00185 -0.00309 -0.01265
O3 0.00082 -0.00390 -0.00862
O4 -0.00880 -0.00265 0.00033
O5 -0.06999 0.01040 -0.04770
O6 0.02928 -0.00452 -0.09975
O7 0.00737 0.01084 0.01959
O8 -0.00332 -0.00377 -0.00823
O9 -0.00025 -0.00378 0.00846
O10 0.00073 -0.00179 0.00625
O11 -0.00049 0.00153 -0.00819
O12 0.00141 -0.00076 -0.00596
O13 0.00354 -0.00076 0.00433
O14 0.13887 0.04946 0.55103
O15 -0.00615 0.00370 -0.00805
O16 0.00311 -0.00233 -0.01033
O17 -0.00015 -0.00059 -0.01284
O18 -0.00059 0.00479 -0.00198
Sn1 -0.00650 -0.02109 0.01862
Sn2 -0.00088 0.00463 0.00105
Sn3 -0.00192 0.00733 -0.01067
Sn4 0.00136 -0.00132 0.00453
Pb1 0.00189 0.00036 -0.02776
Pb2 -0.00062 -0.00035 0.00893
Pb3 0.00293 0.01257 0.01103
Pb4 0.00710 -0.03607 -0.02948
Pb5 -0.00130 -0.00239 0.00998

O15 moved by 0.01500 0.00008 0.00005
B1 0.32633 -0.03983 0.07183
B2 -0.00003 -0.00014 0.00374
B3 -0.00710 -0.00252 -0.01140
B4 -0.00074 -0.00012 -0.00510
B5 0.00037 -0.00036 -0.00431
B6 -0.00674 -0.00124 0.00528
O1 0.06156 -0.00553 0.07864
O2 -0.00204 -0.00331 -0.00515
O3 -0.00047 -0.00468 -0.00615
O4 -0.00433 -0.00256 0.00329
O5 0.01891 -0.00381 0.00838
O6 -0.00389 -0.00240 0.00366
O7 0.00946 0.00705 0.01988
O8 0.00030 -0.00362 0.00166
O9 -0.00076 -0.00022 0.00251
O10 0.00085 -0.00028 0.00215
O11 0.00042 -0.00141 -0.00222
O12 -0.00069 -0.00059 0.00164
O13 0.00062 0.00742 0.00577
O14 -0.00583 0.00271 -0.01429
O15 -0.55768 0.11196 -0.16765
O16 0.12511 -0.02464 -0.04618
O17 0.00534 0.00247 -0.00408
O18 -0.00023 0.00015 0.00312
Sn1 -0.00032 0.00315 0.00023
Sn2 0.00618 -0.01018 -0.01549
Sn3 -0.00193 0.00420 -0.00445
Sn4 0.04047 -0.04333 0.06972
Pb1 -0.00044 0.00095 -0.00278
Pb2 0.00020 -0.00006 0.00133
Pb3 0.00371 0.00522 0.00843
Pb4 -0.00030 -0.00336 -0.00098
Pb5 -0.00628 0.00890 -0.00102

O15 moved by -0.01500 -0.00008 -0.00005
B1 -0.36509 0.05053 -0.08075
B2 0.00077 -0.00159 -0.00461
B3 -0.00298 -0.00002 -0.00266
B4 0.00178 -0.00152 0.00024
B5 0.00378 0.00130 0.00472
B6 -0.00224 -0.00116 0.01108
O1 -0.06092 0.00741 -0.07773
O2 -0.00014 0.00076 0.00177
O3 0.00398 -0.00249 -0.01175
O4 -0.00677 -0.00127 -0.00610
O5 0.01429 0.00340 0.00102
O6 -0.00174 0.00395 0.00282
O7 0.00765 0.00308 0.01156
O8 -0.00056 0.00312 0.00005
O9 -0.00382 -0.00137 0.00046
O10 0.00252 -0.00062 -0.00272
O11 0.00134 0.00092 0.00140
O12 -0.00192 -0.00019 0.00315
O13 0.00184 -0.00680 -0.00435
O14 -0.00727 0.00044 -0.01991
O15 0.59256 -0.11948 0.17321
O16 -0.12373 0.02388 0.04451
O17 -0.00223 -0.00251 0.00334
O18 -0.00152 0.00059 0.00190
Sn1 -0.00276 -0.00911 0.00242
Sn2 -0.00671 0.01156 0.01448
Sn3 -0.00264 0.00741 0.00157
Sn4 -0.03633 0.04802 -0.06467
Pb1 -0.00168 -0.00222 0.00465
Pb2 -0.00080 -0.00215 -0.00326
Pb3 -0.00410 -0.00608 -0.00697
Pb4 -0.00126 -0.00035 0.00233
Pb5 0.00674 -0.00744 -0.00117

O15 moved by 0.00440 0.01434 0.00000
B1 0.05903 0.06172 0.00872
B2 -0.00190 -0.00281 -0.00194
B3 -0.00586 -0.00108 -0.00581
B4 -0.00530 0.00027 -0.00365
B5 0.00117 0.00034 -0.00024
B6 -0.00298 -0.00100 0.00998
O1 0.01052 -0.02489 0.01542
O2 -0.00080 0.00033 0.00033
O3 0.00035 -0.00670 -0.00997
O4 -0.00459 -0.00259 -0.00108
O5 0.01480 0.00211 0.00241
O6 -0.00217 0.00229 0.00277
O7 0.00867 0.00440 0.01468
O8 -0.00107 0.00349 0.00357
O9 -0.00186 -0.00116 0.00199
O10 0.00137 -0.00021 0.00038
O11 0.00051 0.00567 -0.00080
O12 -0.00032 0.00376 0.00487
O13 0.00635 -0.00352 0.00722
O14 -0.00710 0.00110 -0.01900
O15 -0.06315 -0.03180 -0.00402
O16 0.00375 -0.03028 0.00367
O17 0.00771 0.00715 -0.01091
O18 0.00153 -0.00032 0.00094
Sn1 -0.00265 -0.00707 0.00183
Sn2 -0.00034 0.00100 -0.00507
Sn3 -0.00224 0.00664 -0.00116
Sn4 -0.01301 0.02812 -0.01890
Pb1 -0.00120 -0.00037 0.00236
Pb2 0.00022 -0.00758 -0.00179
Pb3 0.00293 -0.00384 -0.00400
Pb4 0.00057 -0.00344 0.00369
Pb5 -0.00292 0.00027 0.00352

O15 moved by -0.00440 -0.01434 0.00000
B1 -0.05337 -0.05976 -0.00604
B2 0.00256 0.00113 0.00101
B3 -0.00424 -0.00146 -0.00827
B4 0.00627 -0.00187 -0.00123
B5 0.00302 0.00060 0.00070
B6 -0.00604 -0.00139 0.00641
O1 -0.00853 0.02660 -0.01215
O2 -0.00136 -0.00289 -0.00366
O3 0.00312 -0.00051 -0.00791
O4 -0.00652 -0.00121 -0.00169
O5 0.01842 -0.00254 0.00700
O6 -0.00346 -0.00075 0.00369
O7 0.00844 0.00574 0.01677
O8 0.00083 -0.00407 -0.00185
O9 -0.00274 -0.00045 0.00097
O10 0.00200 -0.00069 -0.00098
O11 0.00125 -0.00604 0.00002
O12 -0.00227 -0.00459 -0.00005
O13 -0.00380 0.00406 -0.00578
O14 -0.00599 0.00205 -0.01522
O15 0.05292 0.03211 0.00195
O16 0.00050 0.02842 -0.00673
O17 -0.00448 -0.00703 0.00993
O18 -0.00323 0.00104 0.00404
Sn1 -0.00039 0.00108 0.00080
Sn2 0.00000 0.00016 0.00393
Sn3 -0.00234 0.00496 -0.00170
Sn4 0.01331 -0.02136 0.01919
Pb1 -0.00091 -0.00087 -0.00048
Pb2 -0.00084 0.00539 -0.00007
Pb3 -0.00317 0.00307 0.00541
Pb4 -0.00210 -0.00031 -0.00230
Pb5 0.00317 0.00138 -0.00569

O15 moved by 0.00278 0.00256 0.01452
B1 0.11472 -0.00221 0.10904
B2 -0.00118 -0.00081 0.01015
B3 -0.00643 -0.00424 -0.01565
B4 0.00377 -0.00135 -0.00681
B5 -0.00036 -0.00082 -0.01132
B6 -0.00652 -0.00174 0.00097
O1 0.07937 -0.00935 0.05716
O2 -0.00388 -0.00216 -0.00876
O3 -0.00054 -0.00336 -0.00349
O4 -0.00427 -0.00326 0.00524
O5 0.01948 -0.00444 0.01058
O6 -0.00412 -0.00081 0.00695
O7 0.00982 0.00906 0.02363
O8 0.00319 -0.00510 0.00266
O9 0.00151 -0.00117 0.00614
O10 -0.00038 0.00012 0.00596
O11 0.00031 0.00241 -0.00797
O12 0.00012 -0.00367 -0.00585
O13 0.00558 0.00453 0.01758
O14 -0.00565 0.00357 -0.01064
O15 -0.25461 0.05827 -0.22279
O16 -0.00141 0.00240 -0.02967
O17 0.00015 -0.00424 0.00764
O18 -0.00302 0.00101 0.00677
Sn1 -0.00064 0.00366 0.00007
Sn2 0.00179 -0.00988 -0.01731
Sn3 -0.00174 0.00484 -0.00761
Sn4 0.05777 -0.03325 0.07946
Pb1 -0.00030 -0.00007 -0.00682
Pb2 0.00035 -0.00128 0.00661
Pb3 0.00274 -0.00749 0.00165
Pb4 -0.00140 -0.00172 -0.00563
Pb5 -0.00418 0.01253 0.00210

O15 moved by -0.00278 -0.00256 -0.01452
B1 -0.11604 0.00512 -0.10537
B2 0.00189 -0.00087 -0.01095
B3 -0.00369 0.00169 0.00153
B4 -0.00272 -0.00029 0.00189
B5 0.00449 0.00178 0.01160
B6 -0.00252 -0.00066 0.01535
O1 -0.07987 0.01142 -0.05544
O2 0.00168 -0.00041 0.00531
O3 0.00404 -0.00378 -0.01438
O4 -0.00683 -0.00055 -0.00800
O5 0.01378 0.00396 -0.00111
O6 -0.00152 0.00232 -0.00047
O7 0.00730 0.00109 0.00787
O8 -0.00342 0.00455 -0.00091
O9 -0.00602 -0.00043 -0.00311
O10 0.00372 -0.00101 -0.00645
O11 0.00144 -0.00290 0.00710
O12 -0.00269 0.00287 0.01062
O13 -0.00283 -0.00382 -0.01564
O14 -0.00744 -0.00040 -0.02351
O15 0.24776 -0.05604 0.21613
O16 0.00627 -0.00425 0.02619
O17 0.00295 0.00417 -0.00834
O18 0.00125 -0.00027 -0.00170
Sn1 -0.00244 -0.00954 0.00259
Sn2 -0.00218 0.01114 0.01622
Sn3 -0.00282 0.00676 0.00467
Sn4 -0.05221 0.03676 -0.07437
Pb1 -0.00181 -0.00121 0.00862
Pb2 -0.00095 -0.00089 -0.00843
Pb3 -0.00296 0.00662 -0.00008
Pb4 -0.00015 -0.00199 0.00693
Pb5 0.00457 -0.01095 -0.00432

O16 moved by 0.01500 0.00008 0.00005
B1 0.18143 -0.03949 -0.12612
B2 -0.00204 0.00080 -0.00394
B3 -0.00394 -0.00032 -0.00449
B4 0.00019 -0.00106 -0.00123
B5 0.00669 0.00187 0.00731
B6 -0.00405 -0.00067 0.00995
O1 -0.00857 -0.01137 -0.02774
O2 -0.00101 0.00025 -0.00110
O3 0.00279 -0.00216 -0.01007
O4 -0.00650 -0.00136 -0.00373
O5 0.01596 0.00105 0.00378
O6 0.00192 0.00825 0.00322
O7 0.00817 0.00350 0.01313
O8 0.00002 0.00030 0.00029
O9 -0.00503 -0.00271 0.00074
O10 0.00214 -0.00126 -0.00388
O11 0.00239 0.00042 0.00190
O12 -0.00179 -0.00041 0.00476
O13 0.00692 -0.00086 -0.00840
O14 -0.00670 0.00065 -0.01842
O15 0.12239 -0.03668 -0.02308
O16 -0.33287 0.03826 0.21617
O17 0.00101 0.00032 -0.00150
O18 -0.00063 0.00027 0.00157
Sn1 -0.00092 -0.00853 0.00369
Sn2 -0.00197 0.00376 0.00636
Sn3 -0.00299 0.00662 0.00050
Sn4 0.02529 0.04934 -0.03873
Pb1 -0.00129 -0.00059 0.00305
Pb2 0.00002 -0.00187 -0.00355
Pb3 0.00416 -0.00071 -0.00155
Pb4 -0.00075 -0.00150 0.00215
Pb5 -0.00040 -0.00414 -0.00103

O16 moved by -0.01500 -0.00008 -0.00005
B1 -0.16931 0.03568 0.11476
B2 0.00274 -0.00252 0.00304
B3 -0.00618 -0.00221 -0.00958
B4 0.00082 -0.00055 -0.00363
B5 -0.00262 -0.00095 -0.00704
B6 -0.00503 -0.00172 0.00648
O1 0.00946 0.01317 0.03117
O2 -0.00118 -0.00278 -0.00223
O3 0.00070 -0.00503 -0.00782
O4 -0.00460 -0.00245 0.00094
O5 0.01729 -0.00150 0.00564
O6 -0.00760 -0.00684 0.00314
O7 0.00894 0.00664 0.01831
O8 -0.00029 -0.00085 0.00139
O9 0.00050 0.00112 0.00225
O10 0.00121 0.00037 0.00338
O11 -0.00063 -0.00088 -0.00265
O12 -0.00079 -0.00039 0.00007
O13 -0.00466 0.00155 0.01027
O14 -0.00639 0.00251 -0.01582
O15 -0.12642 0.03662 0.01983
O16 0.32893 -0.03034 -0.20747
O17 0.00216 -0.00030 0.00064
O18 -0.00109 0.00045 0.00342
Sn1 -0.00200 0.00261 -0.00110
Sn2 0.00160 -0.00254 -0.00742
Sn3 -0.00157 0.00498 -0.00338
Sn4 -0.02794 -0.04624 0.04158
Pb1 -0.00082 -0.00068 -0.00118
Pb2 -0.00064 -0.00027 0.00168
Pb3 -0.00434 0.00003 0.00308
Pb4 -0.00080 -0.00224 -0.00077
Pb5 0.00055 0.00555 -0.00098

O16 moved by 0.00440 0.01434 0.00000
B1 0.00113 0.09352 0.02158
B2 -0.00061 -0.00338 -0.00269
B3 -0.00523 -0.00138 -0.00657
B4 0.00060 0.00002 -0.00188
B5 0.00469 0.00040 0.00381
B6 -0.00097 -0.00009 0.00637
O1 -0.00755 -0.01861 0.01634
O2 -0.00159 0.00449 -0.00040
O3 0.00109 -0.00441 -0.00936
O4 -0.00570 -0.00158 -0.00111
O5 0.01393 0.00302 0.00389
O6 0.00672 0.02053 0.00869
O7 0.00883 0.00379 0.01488
O8 -0.00096 0.00129 0.00056
O9 -0.00540 -0.00471 0.00316
O10 0.00156 -0.00117 -0.00040
O11 0.00208 0.00316 -0.00276
O12 -0.00181 0.00383 -0.00002
O13 0.00173 -0.01293 -0.00306
O14 -0.00724 0.00077 -0.01581
O15 0.00991 -0.03225 0.00430
O16 -0.05878 -0.11309 -0.01172
O17 0.00159 -0.00009 -0.00057
O18 -0.00074 0.00045 0.00228
Sn1 -0.00130 -0.01630 0.00426
Sn2 0.00052 -0.00335 -0.00254
Sn3 -0.00300 0.00860 -0.00207
Sn4 0.04949 0.07875 -0.02854
Pb1 -0.00132 -0.00051 0.00035
Pb2 -0.00049 -0.00801 -0.00112
Pb3 -0.00301 -0.00346 -0.00481
Pb4 -0.00080 -0.00235 0.00104
Pb5 0.00266 0.00504 0.00397

O16 moved by -0.00440 -0.01434 0.00000
B1 0.00016 -0.09042 -0.01728
B2 0.00132 0.00171 0.00187
B3 -0.00489 -0.00118 -0.00758
B4 0.00045 -0.00164 -0.00302
B5 -0.00051 0.00055 -0.00341
B6 -0.00806 -0.00230 0.00990
O1 0.00880 0.02064 -0.01280
O2 -0.00060 -0.00705 -0.00299
O3 0.00239 -0.00276 -0.00846
O4 -0.00539 -0.00225 -0.00161
O5 0.01929 -0.00344 0.00557
O6 -0.01231 -0.01890 -0.00213
O7 0.00830 0.00638 0.01664
O8 0.00075 -0.00187 0.00116
O9 0.00080 0.00305 -0.00015
O10 0.00180 0.00026 -0.00015
O11 -0.00028 -0.00358 0.00193
O12 -0.00080 -0.00457 0.00473
O13 0.00081 0.01356 0.00450
O14 -0.00585 0.00240 -0.01831
O15 -0.01709 0.03375 -0.00640
O16 0.06890 0.11189 0.00266
O17 0.00153 0.00005 -0.00017
O18 -0.00101 0.00029 0.00276
Sn1 -0.00165 0.01034 -0.00162
Sn2 -0.00089 0.00451 0.00136
Sn3 -0.00157 0.00300 -0.00086
Sn4 -0.05320 -0.07576 0.03232
Pb1 -0.00079 -0.00074 0.00143
Pb2 -0.00014 0.00577 -0.00064
Pb3 0.00295 0.00306 0.00662
Pb4 -0.00075 -0.00139 0.00026
Pb5 -0.00244 -0.00337 -0.00610

O16 moved by 0.00278 0.00256 0.01452
B1 -0.07885 0.06029 0.17578
B2 -0.00095 -0.00005 0.01098
B3 -0.00675 -0.00366 -0.01535
B4 0.00283 -0.00130 -0.00698
B5 0.00099 -0.00099 -0.00719
B6 -0.00074 -0.00152 -0.00296
O1 -0.03250 0.02868 0.10154
O2 -0.00539 0.00070 -0.00854
O3 -0.00170 -0.00153 -0.00242
O4 -0.00415 -0.00304 0.00540
O5 0.01583 -0.00019 0.00882
O6 0.00071 0.01187 0.01491
O7 0.01003 0.00809 0.02338
O8 0.00333 -0.00639 0.00201
O9 -0.00152 -0.00292 0.00603
O10 0.00016 -0.00033 0.00546
O11 0.00139 0.00205 -0.01125
O12 0.00163 -0.00219 -0.00516
O13 -0.00226 -0.00686 0.00761
O14 -0.00674 0.00336 -0.00853
O15 -0.02830 0.00874 -0.02558
O16 0.14641 -0.08558 -0.28573
O17 0.00080 -0.00283 0.00485
O18 -0.00246 0.00115 0.00641
Sn1 -0.00419 -0.00545 0.00165
Sn2 0.00366 -0.01192 -0.01460
Sn3 -0.00206 0.00644 -0.00811
Sn4 -0.00170 -0.00255 0.02725
Pb1 -0.00071 0.00037 -0.00747
Pb2 0.00010 -0.00139 0.00663
Pb3 -0.00032 -0.00260 0.01160
Pb4 -0.00106 -0.00311 -0.00547
Pb5 -0.00553 0.01465 -0.00496

O16 moved by -0.00278 -0.00256 -0.01452
B1 0.09268 -0.06229 -0.18055
B2 0.00164 -0.00162 -0.01183
B3 -0.00333 0.00113 0.00130
B4 -0.00182 -0.00033 0.00210
B5 0.00320 0.00193 0.00760
B6 -0.00825 -0.00086 0.01934
O1 0.03514 -0.02770 -0.10165
O2 0.00318 -0.00321 0.00514
O3 0.00527 -0.00563 -0.01550
O4 -0.00697 -0.00077 -0.00823
O5 0.01737 -0.00020 0.00057
O6 -0.00623 -0.01011 -0.00838
O7 0.00708 0.00202 0.00804
O8 -0.00359 0.00588 -0.00027
O9 -0.00307 0.00133 -0.00304
O10 0.00320 -0.00057 -0.00603
O11 0.00039 -0.00253 0.01038
O12 -0.00420 0.00136 0.00998
O13 0.00454 0.00731 -0.00604
O14 -0.00636 -0.00023 -0.02568
O15 0.02145 -0.00722 0.02385
O16 -0.15519 0.08663 0.29167
O17 0.00233 0.00281 -0.00563
O18 0.00072 -0.00041 -0.00138
Sn1 0.00119 -0.00067 0.00107
Sn2 -0.00408 0.01327 0.01358
Sn3 -0.00252 0.00521 0.00524
Sn4 0.00283 0.00937 -0.02630
Pb1 -0.00141 -0.00165 0.00934
Pb2 -0.00069 -0.00078 -0.00854
Pb3 0.00028 0.00229 -0.00959
Pb4 -0.00049 -0.00060 0.00683
Pb5 0.00575 -0.01317 0.00263

O17 moved by 0.01500 0.00008 0.00005
B1 -0.00132 0.00124 -0.00236
B2 -0.00065 -0.00076 -0.00219
B3 -0.00372 -0.00267 -0.00681
B4 0.35341 0.02488 -0.00017
B5 0.00134 0.00043 -0.00067
B6 -0.00535 -0.00150 0.00674
O1 0.00203 -0.00164 0.00407
O2 -0.00060 -0.00056 -0.00032
O3 0.00341 -0.00198 -0.00928
O4 -0.00714 -0.00318 -0.00186
O5 0.01728 0.00052 0.00445
O6 -0.00319 0.00074 0.00377
O7 0.00827 0.00404 0.01466
O8 0.09302 0.01934 0.06106
O9 -0.00135 -0.00250 0.00268
O10 0.00076 -0.00340 -0.00047
O11 0.00194 -0.00215 0.00185
O12 -0.00350 -0.00301 0.00360
O13 0.00140 0.00119 0.00140
O14 -0.00711 0.00543 -0.01584
O15 0.00070 0.00592 -0.00424
O16 0.00105 -0.00068 -0.00213
O17 -0.56495 -0.02939 -0.00742
O18 0.10155 0.00181 -0.06232
Sn1 -0.00131 -0.00379 0.00068
Sn2 -0.00102 0.00111 -0.00042
Sn3 -0.00196 0.00889 -0.00200
Sn4 0.00130 0.00133 0.00195
Pb1 0.00174 0.00754 0.00872
Pb2 0.00362 -0.01037 -0.01312
Pb3 0.00023 0.00093 -0.00015
Pb4 0.00658 -0.03103 0.02822
Pb5 0.00356 0.01326 -0.01206

O17 moved by -0.01500 -0.00008 -0.00005
B1 0.00403 0.00029 0.00472
B2 0.00134 -0.00094 0.00129
B3 -0.00647 0.00012 -0.00727
B4 -0.30892 -0.02270 -0.00490
B5 0.00281 0.00052 0.00110
B6 -0.00366 -0.00090 0.00962
O1 -0.00051 0.00318 -0.00141
O2 -0.00157 -0.00200 -0.00305
O3 0.00008 -0.00525 -0.00858
O4 -0.00397 -0.00055 -0.00090
O5 0.01595 -0.00096 0.00496
O6 -0.00245 0.00081 0.00269
O7 0.00887 0.00610 0.01679
O8 -0.09156 -0.01934 -0.05756
O9 -0.00322 0.00088 0.00030
O10 0.00261 0.00250 -0.00013
O11 -0.00017 0.00165 -0.00265
O12 0.00091 0.00221 0.00119
O13 0.00114 -0.00062 0.00001
O14 -0.00595 -0.00229 -0.01835
O15 -0.00684 -0.00452 0.00192
O16 0.00220 -0.00110 -0.00070
O17 0.52216 0.02450 0.00775
O18 -0.10151 -0.00097 0.06547
Sn1 -0.00171 -0.00219 0.00199
Sn2 0.00066 0.00019 -0.00058
Sn3 -0.00257 0.00271 -0.00086
Sn4 -0.00048 0.00507 -0.00109
Pb1 -0.00376 -0.00873 -0.00685
Pb2 -0.00411 0.00814 0.01116
Pb3 -0.00052 -0.00176 0.00159
Pb4 -0.00904 0.02801 -0.02821
Pb5 -0.00376 -0.01208 0.01056

O17 moved by 0.00440 0.01434 0.00000
B1 -0.00254 0.00250 0.00036
B2 0.00162 -0.00012 0.00119
B3 -0.00780 -0.00569 -0.01279
B4 0.12667 0.07934 -0.01631
B5 0.00289 0.00100 0.00357
B6 -0.00505 -0.00097 0.01059
O1 0.00169 0.00358 0.00279
O2 -0.00125 -0.00194 -0.00303
O3 0.00429 0.00091 -0.00794
O4 -0.00722 0.00716 0.00092
O5 0.01617 -0.00030 0.00372
O6 -0.00257 0.00084 0.00198
O7 0.01016 0.00690 0.02000
O8 0.04292 -0.01858 0.03190
O9 -0.00360 0.00102 -0.00098
O10 0.00209 -0.00001 -0.00193
O11 0.00157 -0.00254 -0.00131
O12 -0.00396 -0.00445 0.00361
O13 0.00083 -0.00044 -0.00224
O14 -0.00345 -0.00280 -0.01573
O15 0.00040 0.00854 -0.00775
O16 0.00176 -0.00099 -0.00442
O17 -0.18420 -0.07993 0.04196
O18 0.02402 -0.02730 -0.00801
Sn1 -0.00143 -0.00284 0.00302
Sn2 -0.00073 -0.00626 -0.00043
Sn3 -0.00319 0.00188 -0.00123
Sn4 0.00174 0.00095 0.00521
Pb1 0.00192 0.00278 -0.00149
Pb2 -0.00063 -0.00493 -0.00869
Pb3 -0.00035 0.00030 0.00366
Pb4 -0.01511 0.02544 -0.02695
Pb5 0.00237 0.01695 -0.01324

O17 moved by -0.00440 -0.01434 0.00000
B1 0.00529 -0.00100 0.00195
B2 -0.00092 -0.00159 -0.00211
B3 -0.00226 0.00320 -0.00120
B4 -0.12227 -0.08284 0.01141
B5 0.00129 -0.00006 -0.00318
B6 -0.00398 -0.00141 0.00575
O1 -0.00024 -0.00200 -0.00003
O2 -0.00092 -0.00061 -0.00032
O3 -0.00086 -0.00819 -0.00991
O4 -0.00386 -0.01112 -0.00379
O5 0.01708 -0.00014 0.00570
O6 -0.00307 0.00070 0.00450
O7 0.00693 0.00322 0.01138
O8 -0.04322 0.01752 -0.03014
O9 -0.00098 -0.00263 0.00396
O10 0.00126 -0.00090 0.00135
O11 0.00019 0.00208 0.00052
O12 0.00140 0.00371 0.00121
O13 0.00172 0.00100 0.00368
O14 -0.00961 0.00597 -0.01844
O15 -0.00655 -0.00725 0.00552
O16 0.00148 -0.00078 0.00163
O17 0.18535 0.08352 -0.04376
O18 -0.02643 0.02749 0.01329
Sn1 -0.00158 -0.00314 -0.00038
Sn2 0.00031 0.00759 -0.00060
Sn3 -0.00138 0.00974 -0.00160
Sn4 -0.00094 0.00550 -0.00439
Pb1 -0.00404 -0.00413 0.00335
Pb2 -0.00001 0.00283 0.00685
Pb3 0.00005 -0.00115 -0.00225
Pb4 0.01338 -0.02927 0.02803
Pb5 -0.00256 -0.01586 0.01201

O17 moved by 0.00278 0.00256 0.01452
B1 0.00533 -0.00087 -0.00117
B2 0.00051 -0.00150 -0.00938
B3 -0.00772 -0.00060 0.00106
B4 0.06152 0.01140 0.08788
B5 0.00088 -0.00074 -0.00810
B6 -0.00636 -0.00199 -0.00224
O1 0.00320 -0.00542 -0.00021
O2 -0.00021 0.00175 0.00606
O3 0.00474 -0.00548 -0.01815
O4 -0.00764 0.00252 -0.00775
O5 0.01987 -0.00111 0.00956
O6 -0.00470 0.00126 0.00977
O7 0.00697 0.00347 0.01002
O8 0.07490 0.01332 0.01769
O9 0.00000 -0.00420 0.00717
O10 -0.00018 -0.00208 0.00404
O11 0.00000 -0.00006 0.00499
O12 -0.00363 0.00116 0.00971
O13 0.00204 0.00265 0.00758
O14 -0.00474 0.00346 -0.00494
O15 -0.00554 -0.00668 0.00762
O16 0.00051 -0.00075 0.00337
O17 -0.10913 0.02671 -0.18492
O18 -0.03970 -0.00086 -0.00460
Sn1 -0.00136 -0.00333 -0.00474
Sn2 0.00043 0.00282 0.00773
Sn3 -0.00171 0.01162 -0.00345
Sn4 -0.00078 0.00495 -0.00667
Pb1 0.00129 -0.00707 -0.00167
Pb2 -0.00065 -0.01151 -0.00963
Pb3 0.00036 -0.00014 -0.00737
Pb4 0.02381 -0.03273 0.05447
Pb5 -0.01225 0.00004 0.02626

O17 moved by -0.00278 -0.00256 -0.01452
B1 -0.00256 0.00238 0.00353
B2 0.00024 -0.00017 0.00850
B3 -0.00241 -0.00194 -0.01517
B4 -0.06123 -0.01330 -0.09392
B5 0.00330 0.00169 0.00855
B6 -0.00263 -0.00042 0.01867
O1 -0.00176 0.00702 0.00290
O2 -0.00197 -0.00432 -0.00943
O3 -0.00125 -0.00173 0.00026
O4 -0.00344 -0.00631 0.00501
O5 0.01332 0.00067 -0.00018
O6 -0.00091 0.00029 -0.00336
O7 0.01017 0.00666 0.02145
O8 -0.07400 -0.01368 -0.01604
O9 -0.00460 0.00263 -0.00423
O10 0.00355 0.00122 -0.00464
O11 0.00175 -0.00041 -0.00583
O12 0.00100 -0.00194 -0.00479
O13 0.00051 -0.00210 -0.00619
O14 -0.00845 -0.00033 -0.02956
O15 -0.00063 0.00801 -0.00987
O16 0.00273 -0.00101 -0.00621
O17 0.11521 -0.02805 0.18640
O18 0.03744 0.00151 0.01028
Sn1 -0.00166 -0.00265 0.00743
Sn2 -0.00081 -0.00154 -0.00877
Sn3 -0.00283 -0.00008 0.00062
Sn4 0.00157 0.00147 0.00753
Pb1 -0.00346 0.00577 0.00344
Pb2 0.00001 0.00939 0.00785
Pb3 -0.00066 -0.00070 0.00883
Pb4 -0.02725 0.03138 -0.05543
Pb5 0.01178 0.00057 -0.02758

O18 moved by 0.01500 0.00008 0.00005
B1 0.00033 0.00132 0.00199
B2 0.00041 -0.00057 0.00260
B3 -0.00747 -0.00181 -0.01022
B4 0.12937 -0.01077 -0.10981
B5 0.00110 0.00108 0.00351
B6 -0.00180 -0.00083 0.01153
O1 -0.00042 0.00380 0.00188
O2 -0.00129 -0.00254 -0.00428
O3 0.00199 -0.00434 -0.00589
O4 -0.00429 -0.00042 0.00092
O5 0.01567 -0.00210 0.00431
O6 -0.00247 0.00053 0.00082
O7 0.00851 0.00765 0.01722
O8 -0.01794 -0.00110 -0.00032
O9 -0.00272 0.00075 0.00030
O10 0.00496 0.00308 -0.00282
O11 0.00109 -0.00034 -0.00206
O12 -0.00114 -0.00133 0.00037
O13 0.00122 -0.00056 -0.00162
O14 -0.00240 0.00112 -0.01820
O15 -0.00245 0.00293 -0.00383
O16 0.00185 -0.00081 -0.00308
O17 0.10228 -0.00501 -0.05789
O18 -0.26798 -0.03516 0.18714
Sn1 -0.00188 -0.00233 0.00294
Sn2 0.00034 -0.00193 -0.00206
Sn3 -0.00033 0.00179 -0.00083
Sn4 0.00065 0.00252 0.00279
Pb1 0.00507 0.00146 -0.00098
Pb2 -0.00032 0.00141 0.00203
Pb3 -0.00023 -0.00043 0.00322
Pb4 0.04369 0.05002 -0.02503
Pb5 -0.00337 -0.00710 0.00537

O18 moved by -0.01500 -0.00008 -0.00005
B1 0.00245 0.00019 0.00037
B2 0.00032 -0.00113 -0.00346
B3 -0.00265 -0.00070 -0.00390
B4 -0.13041 0.01040 0.11372
B5 0.00310 -0.00013 -0.00311
B6 -0.00716 -0.00156 0.00503
O1 0.00186 -0.00216 0.00082
O2 -0.00088 -0.00005 0.00088
O3 0.00148 -0.00283 -0.01198
O4 -0.00680 -0.00339 -0.00371
O5 0.01748 0.00163 0.00505
O6 -0.00314 0.00100 0.00556
O7 0.00861 0.00252 0.01421
O8 0.01774 0.00021 0.00079
O9 -0.00189 -0.00232 0.00267
O10 -0.00146 -0.00375 0.00228
O11 0.00065 -0.00013 0.00121
O12 -0.00142 0.00056 0.00443
O13 0.00133 0.00110 0.00305
O14 -0.01055 0.00190 -0.01633
O15 -0.00374 -0.00164 0.00160
O16 0.00139 -0.00095 0.00027
O17 -0.10080 0.00495 0.05912
O18 0.26545 0.03191 -0.19019
Sn1 -0.00114 -0.00363 -0.00025
Sn2 -0.00074 0.00317 0.00103
Sn3 -0.00429 0.00968 -0.00195
Sn4 0.00015 0.00392 -0.00196
Pb1 -0.00711 -0.00277 0.00279
Pb2 -0.00034 -0.00345 -0.00378
Pb3 -0.00008 -0.00041 -0.00177
Pb4 -0.04110 -0.05069 0.02508
Pb5 0.00375 0.00853 -0.00754

O18 moved by 0.00440 0.01434 0.00000
B1 0.00151 0.00103 0.00101
B2 0.00010 -0.00103 -0.00077
B3 -0.00712 -0.00280 -0.00927
B4 0.02516 0.07781 -0.00401
B5 0.00475 0.00162 -0.00288
B6 -0.00269 -0.00203 0.00970
O1 0.00081 0.00071 0.00093
O2 -0.00048 -0.00248 -0.00155
O3 0.00106 0.00088 -0.01196
O4 -0.00412 0.00172 -0.00366
O5 0.01448 -0.00535 0.00742
O6 -0.00248 -0.00008 0.00477
O7 0.00768 0.01036 0.01603
O8 -0.00457 -0.01828 0.02892
O9 -0.00571 0.00427 0.00123
O10 0.01101 0.01798 0.00403
O11 0.00096 -0.00018 0.00066
O12 -0.00188 -0.00036 0.00256
O13 0.00093 -0.00020 0.00270
O14 -0.00538 -0.00970 -0.01984
O15 -0.00311 0.00073 -0.00117
O16 0.00160 -0.00075 -0.00116
O17 0.03324 -0.02908 -0.01423
O18 -0.11319 -0.10338 -0.00497
Sn1 -0.00214 0.00029 -0.00070
Sn2 -0.00056 -0.00547 0.00292
Sn3 -0.00261 -0.00583 -0.00074
Sn4 0.00037 0.00250 0.00009
Pb1 0.00035 0.01220 0.00712
Pb2 0.00045 -0.00484 -0.00299
Pb3 -0.00039 -0.00040 -0.00097
Pb4 0.05255 0.05712 -0.01205
Pb5 -0.00059 0.00300 0.00284

O18 moved by -0.00440 -0.01434 0.00000
B1 0.00123 0.00049 0.00137
B2 0.00063 -0.00066 -0.00002
B3 -0.00294 0.00019 -0.00488
B4 -0.02278 -0.07988 -0.00343
B5 -0.00053 -0.00066 0.00339
B6 -0.00634 -0.00036 0.00674
O1 0.00062 0.00093 0.00177
O2 -0.00171 -0.00011 -0.00190
O3 0.00245 -0.00806 -0.00582
O4 -0.00703 -0.00563 0.00092
O5 0.01876 0.00498 0.00191
O6 -0.00314 0.00164 0.00162
O7 0.00944 -0.00023 0.01546
O8 0.00428 0.01717 -0.02800
O9 0.00111 -0.00589 0.00166
O10 -0.00767 -0.01894 -0.00464
O11 0.00080 -0.00028 -0.00155
O12 -0.00068 -0.00044 0.00219
O13 0.00160 0.00073 -0.00136
O14 -0.00771 0.01277 -0.01445
O15 -0.00307 0.00062 -0.00113
O16 0.00164 -0.00101 -0.00170
O17 -0.02944 0.02946 0.01322
O18 0.10644 0.10441 0.01580
Sn1 -0.00088 -0.00628 0.00345
Sn2 0.00015 0.00680 -0.00406
Sn3 -0.00203 0.01741 -0.00210
Sn4 0.00043 0.00393 0.00081
Pb1 -0.00274 -0.01465 -0.00646
Pb2 -0.00109 0.00283 0.00128
Pb3 0.00008 -0.00046 0.00250
Pb4 -0.05072 -0.05908 0.01221
Pb5 0.00087 -0.00176 -0.00478

O18 moved by 0.00278 0.00256 0.01452
B1 0.00236 0.00019 -0.00289
B2 -0.00146 -0.00163 -0.00973
B3 -0.00650 0.00272 0.00444
B4 -0.09748 0.04581 0.27197
B5 0.00368 -0.00036 -0.01190
B6 -0.00348 -0.00224 0.00054
O1 0.00347 -0.00455 0.00141
O2 0.00072 0.00108 0.00603
O3 0.00474 -0.00741 -0.01601
O4 -0.00601 0.00055 -0.01137
O5 0.01792 -0.00344 0.01073
O6 -0.00417 0.00038 0.00959
O7 0.00403 0.00594 0.00660
O8 -0.00600 0.03060 0.12190
O9 -0.00261 -0.00055 0.00728
O10 0.00605 0.01262 0.00972
O11 0.00164 -0.00203 0.00719
O12 -0.00469 0.00038 0.00834
O13 0.00150 0.00310 0.00993
O14 -0.00691 -0.00396 -0.01239
O15 -0.00242 -0.00076 0.00293
O16 0.00074 -0.00081 0.00246
O17 -0.04103 0.00235 -0.00803
O18 0.13655 -0.09037 -0.41831
Sn1 -0.00189 -0.00129 -0.00644
Sn2 0.00097 0.00047 0.00581
Sn3 -0.00332 0.00316 0.00075
Sn4 0.00051 0.00199 -0.00497
Pb1 -0.00111 0.00674 0.02015
Pb2 0.00357 -0.01640 -0.01593
Pb3 0.00053 0.00102 -0.00854
Pb4 0.00686 0.00248 0.02744
Pb5 -0.00672 0.01422 -0.00873

O18 moved by -0.00278 -0.00256 -0.01452
B1 0.00042 0.00133 0.00528
B2 0.00213 -0.00006 0.00881
B3 -0.00357 -0.00528 -0.01854
B4 0.08329 -0.04496 -0.25676
B5 0.00050 0.00129 0.01227
B6 -0.00560 -0.00014 0.01580
O1 -0.00199 0.00610 0.00123
O2 -0.00289 -0.00361 -0.00937
O3 -0.00125 0.00031 -0.00192
O4 -0.00512 -0.00436 0.00863
O5 0.01531 0.00299 -0.00137
O6 -0.00146 0.00117 -0.00312
O7 0.01312 0.00415 0.02489
O8 0.00544 -0.03037 -0.11667
O9 -0.00194 -0.00110 -0.00429
O10 -0.00284 -0.01377 -0.01033
O11 0.00015 0.00153 -0.00794
O12 0.00205 -0.00118 -0.00352
O13 0.00104 -0.00251 -0.00849
O14 -0.00611 0.00714 -0.02182
O15 -0.00376 0.00211 -0.00520
O16 0.00250 -0.00095 -0.00530
O17 0.04442 -0.00235 0.00650
O18 -0.12222 0.08981 0.40170
Sn1 -0.00111 -0.00473 0.00911
Sn2 -0.00140 0.00083 -0.00679
Sn3 -0.00129 0.00859 -0.00368
Sn4 0.00029 0.00439 0.00580
Pb1 -0.00123 -0.00931 -0.01932
Pb2 -0.00413 0.01411 0.01401
Pb3 -0.00082 -0.00184 0.00995
Pb4 -0.00879 -0.00656 -0.02636
Pb5 0.00688 -0.01278 0.00681

Sn1 moved by 0.01500 0.00008 0.00005
B1 -0.00027 0.00095 0.00294
B2 -0.00858 0.00042 -0.00652
B3 -0.00609 -0.00121 -0.00769
B4 0.00022 -0.00069 -0.00226
B5 0.00046 0.00116 -0.00107
B6 0.06870 -0.00953 -0.01042
O1 0.00100 0.00074 0.00034
O2 0.01672 -0.02494 -0.01663
O3 0.00208 -0.00364 -0.00897
O4 -0.00443 -0.00053 -0.00320
O5 0.04588 -0.03304 0.04976
O6 0.03421 0.04923 -0.01213
O7 0.00830 0.00583 0.01636
O8 -0.00008 -0.00033 0.00070
O9 -0.00158 -0.00073 0.00233
O10 0.00240 -0.00090 0.00106
O11 0.00622 -0.00139 -0.00035
O12 -0.00141 0.00059 0.00649
O13 0.00182 0.00216 0.00091
O14 -0.01807 0.00359 -0.01010
O15 -0.00183 -0.00095 -0.00010
O16 0.00215 -0.00092 -0.00427
O17 0.00176 0.00002 -0.00032
O18 -0.00122 -0.00018 0.00225
Sn1 -0.15911 0.00979 -0.00679
Sn2 -0.00005 0.00049 0.00019
Sn3 -0.00223 0.00545 -0.00227
Sn4 0.00587 0.00318 0.00153
Pb1 -0.00837 -0.00425 0.00287
Pb2 0.00105 -0.00073 -0.00125
Pb3 0.01399 0.00183 0.00626
Pb4 0.00047 -0.00160 0.00120
Pb5 0.00005 0.00008 -0.00085

Sn1 moved by -0.01500 -0.00008 -0.00005
B1 0.00302 0.00053 -0.00062
B2 0.00954 -0.00202 0.00592
B3 -0.00401 -0.00132 -0.00638
B4 0.00079 -0.00093 -0.00261
B5 0.00373 -0.00020 0.00153
B6 -0.07821 0.00653 0.02738
O1 0.00048 0.00085 0.00239
O2 -0.01935 0.02225 0.01318
O3 0.00143 -0.00354 -0.00892
O4 -0.00668 -0.00328 0.00041
O5 -0.01049 0.03054 -0.03730
O6 -0.04411 -0.05161 0.02090
O7 0.00882 0.00430 0.01508
O8 -0.00017 -0.00022 0.00101
O9 -0.00301 -0.00087 0.00061
O10 0.00098 0.00001 -0.00166
O11 -0.00458 0.00092 -0.00046
O12 -0.00116 -0.00138 -0.00184
O13 0.00076 -0.00170 0.00045
O14 0.00515 -0.00041 -0.02410
O15 -0.00433 0.00223 -0.00210
O16 0.00109 -0.00084 0.00150
O17 0.00137 -0.00003 -0.00049
O18 -0.00051 0.00090 0.00277
Sn1 0.15889 -0.00907 0.00376
Sn2 -0.00035 0.00080 -0.00122
Sn3 -0.00234 0.00610 -0.00063
Sn4 -0.00511 0.00342 -0.00088
Pb1 0.00628 0.00303 -0.00104
Pb2 -0.00169 -0.00147 -0.00061
Pb3 -0.01440 -0.00281 -0.00493
Pb4 -0.00202 -0.00213 0.00016
Pb5 0.00021 0.00139 -0.00124

Sn1 moved by 0.00440 0.01434 0.00000
B1 -0.00326 0.00039 -0.00308
B2 0.00744 0.00910 0.02638
B3 -0.00176 -0.00072 -0.00381
B4 0.00076 -0.00020 -0.00284
B5 0.00270 0.00592 -0.00028
B6 0.01626 0.00318 -0.01839
O1 0.00297 0.00172 0.00501
O2 -0.01741 0.07227 0.04294
O3 0.00160 -0.00404 -0.01098
O4 -0.00764 -0.00343 0.00008
O5 -0.02215 0.04079 -0.02149
O6 0.06091 0.07718 -0.02366
O7 0.00952 -0.00403 0.01090
O8 -0.00024 0.00069 0.00126
O9 -0.00220 -0.00740 0.00508
O10 -0.00091 -0.00636 0.00123
O11 -0.00699 -0.00158 -0.01016
O12 0.00181 -0.00276 -0.01268
O13 0.00498 -0.01028 -0.00062
O14 -0.00562 0.00170 0.00214
O15 0.00313 -0.00566 0.00559
O16 -0.00350 -0.01259 -0.00152
O17 0.00087 0.00039 -0.00064
O18 -0.00037 0.00331 0.00347
Sn1 -0.03605 -0.22960 0.01332
Sn2 -0.00045 -0.00042 -0.00187
Sn3 -0.00290 0.02072 0.00137
Sn4 0.00241 0.02245 -0.00444
Pb1 -0.00355 0.00854 -0.01264
Pb2 -0.00055 -0.00895 0.00395
Pb3 0.00011 0.03279 0.00829
Pb4 -0.00037 -0.00899 -0.00149
Pb5 0.00048 0.00587 -0.00037

Sn1 moved by -0.00440 -0.01434 0.00000
B1 0.00606 0.00109 0.00537
B2 -0.00651 -0.01085 -0.02718
B3 -0.00828 -0.00179 -0.01017
B4 0.00025 -0.00141 -0.00201
B5 0.00148 -0.00498 0.00072
B6 -0.02567 -0.00577 0.03464
O1 -0.00151 -0.00013 -0.00230
O2 0.01669 -0.07762 -0.04965
O3 0.00192 -0.00314 -0.00695
O4 -0.00352 -0.00039 -0.00287
O5 0.05575 -0.04082 0.03119
O6 -0.07225 -0.07979 0.03291
O7 0.00758 0.01406 0.02045
O8 -0.00001 -0.00124 0.00043
O9 -0.00241 0.00579 -0.00210
O10 0.00427 0.00542 -0.00183
O11 0.00870 0.00109 0.00937
O12 -0.00439 0.00200 0.01735
O13 -0.00239 0.01090 0.00211
O14 -0.00733 0.00150 -0.03621
O15 -0.00932 0.00701 -0.00784
O16 0.00670 0.01081 -0.00125
O17 0.00227 -0.00039 -0.00018
O18 -0.00135 -0.00257 0.00153
Sn1 0.03703 0.23028 -0.01023
Sn2 0.00004 0.00171 0.00086
Sn3 -0.00167 -0.00904 -0.00423
Sn4 -0.00153 -0.01612 0.00522
Pb1 0.00147 -0.00964 0.01446
Pb2 -0.00009 0.00677 -0.00575
Pb3 -0.00057 -0.03354 -0.00696
Pb4 -0.00117 0.00518 0.00280
Pb5 -0.00023 -0.00439 -0.00169

Sn1 moved by 0.00278 0.00256 0.01452
B1 0.00242 0.00100 0.00473
B2 0.01032 0.01599 0.04404
B3 -0.00643 0.00048 -0.00111
B4 0.00119 0.00127 0.00742
B5 0.00065 -0.00139 -0.01343
B6 0.02774 -0.01329 0.01916
O1 0.00117 -0.00107 -0.00240
O2 -0.01440 0.05864 0.05804
O3 0.00363 -0.00495 -0.01424
O4 -0.00517 0.00228 -0.00875
O5 0.06694 -0.04419 0.07008
O6 -0.02229 0.00580 0.03128
O7 0.00587 0.00715 0.01207
O8 -0.00184 -0.00333 -0.00738
O9 -0.00087 -0.00278 0.01017
O10 -0.00159 -0.00098 0.00631
O11 -0.01295 -0.00539 -0.01022
O12 0.00299 -0.00290 -0.01599
O13 0.00465 -0.00020 0.00995
O14 -0.01418 0.00227 -0.02881
O15 -0.00288 0.00019 -0.00103
O16 0.00308 -0.00071 -0.00238
O17 0.00085 0.00198 -0.00673
O18 0.00076 -0.00178 -0.00497
Sn1 -0.03684 -0.02525 -0.18707
Sn2 0.00037 -0.00115 0.00476
Sn3 -0.00292 0.01233 -0.00091
Sn4 0.00250 0.00060 0.00058
Pb1 -0.00462 -0.01564 0.01738
Pb2 -0.00178 -0.00513 0.01050
Pb3 -0.00605 0.01280 -0.01943
Pb4 -0.00011 0.00259 0.01095
Pb5 -0.00016 0.00477 0.00747

Sn1 moved by -0.00278 -0.00256 -0.01452
B1 0.00037 0.00050 -0.00234
B2 -0.00933 -0.01820 -0.04528
B3 -0.00369 -0.00301 -0.01298
B4 -0.00018 -0.00289 -0.01229
B5 0.00350 0.00234 0.01381
B6 -0.03647 0.01064 -0.00300
O1 0.00028 0.00265 0.00506
O2 0.01404 -0.06614 -0.06530
O3 -0.00012 -0.00222 -0.00363
O4 -0.00592 -0.00608 0.00595
O5 -0.03008 0.04069 -0.05752
O6 0.01700 -0.00395 -0.02504
O7 0.01123 0.00306 0.01942
O8 0.00158 0.00280 0.00909
O9 -0.00367 0.00111 -0.00717
O10 0.00494 0.00003 -0.00687
O11 0.01478 0.00501 0.00948
O12 -0.00562 0.00218 0.02076
O13 -0.00210 0.00074 -0.00850
O14 0.00114 0.00096 -0.00522
O15 -0.00331 0.00117 -0.00128
O16 0.00013 -0.00107 -0.00046
O17 0.00229 -0.00198 0.00592
O18 -0.00249 0.00250 0.00998
Sn1 0.02759 0.02743 0.19073
Sn2 -0.00077 0.00247 -0.00578
Sn3 -0.00166 -0.00060 -0.00178
Sn4 -0.00178 0.00579 0.00028
Pb1 0.00248 0.01427 -0.01547
Pb2 0.00115 0.00298 -0.01241
Pb3 0.00571 -0.01354 0.02103
Pb4 -0.00141 -0.00630 -0.00959
Pb5 0.00042 -0.00336 -0.00955

Sn2 moved by 0.01500 0.00008 0.00005
B1 -0.00614 0.00163 -0.01066
B2 -0.00060 -0.00110 0.00109
B3 0.07199 -0.00697 -0.03018
B4 -0.00121 -0.00157 -0.00292
B5 0.00154 0.00051 0.00002
B6 -0.00522 -0.00092 0.00760
O1 0.02196 -0.02750 -0.01820
O2 -0.00120 -0.00090 -0.00259
O3 0.06902 0.06284 -0.02597
O4 0.01908 -0.03239 0.03910
O5 0.01754 0.00118 0.00334
O6 -0.00262 0.00070 0.00311
O7 -0.00108 0.00830 0.02814
O8 0.00079 0.00094 0.00066
O9 -0.00175 -0.00113 0.00197
O10 0.00096 -0.00094 -0.00030
O11 0.00152 -0.00135 -0.00019
O12 -0.00085 -0.00266 0.00108
O13 0.00135 0.00037 0.00083
O14 -0.00651 0.00220 -0.01654
O15 0.00332 -0.00149 -0.00002
O16 -0.00018 0.00038 0.00266
O17 0.00072 -0.00032 0.00049
O18 -0.00034 -0.00019 0.00375
Sn1 -0.00136 -0.00330 0.00195
Sn2 -0.18818 -0.00593 0.00517
Sn3 -0.00092 0.00474 -0.00357
Sn4 0.00174 0.00338 0.00039
Pb1 -0.00838 -0.00452 0.00462
Pb2 0.00411 -0.00047 -0.00197
Pb3 -0.00029 -0.00085 0.00077
Pb4 -0.00072 -0.00136 0.00016
Pb5 0.01191 0.00870 0.00625

Sn2 moved by -0.01500 -0.00008 -0.00005
B1 0.00875 -0.00016 0.01270
B2 0.00130 -0.00059 -0.00197
B3 -0.08142 0.00502 0.01521
B4 0.00223 -0.00006 -0.00191
B5 0.00262 0.00044 0.00037
B6 -0.00380 -0.00148 0.00874
O1 -0.02002 0.02943 0.02124
O2 -0.00097 -0.00166 -0.00078
O3 -0.05933 -0.06528 0.00587
O4 -0.03192 0.03030 -0.04472
O5 0.01569 -0.00162 0.00608
O6 -0.00302 0.00084 0.00337
O7 0.01807 0.00185 0.00351
O8 -0.00106 -0.00145 0.00104
O9 -0.00282 -0.00048 0.00102
O10 0.00240 0.00004 -0.00027
O11 0.00027 0.00085 -0.00060
O12 -0.00178 0.00182 0.00369
O13 0.00119 0.00020 0.00062
O14 -0.00658 0.00097 -0.01764
O15 -0.00937 0.00279 -0.00221
O16 0.00336 -0.00212 -0.00534
O17 0.00240 0.00033 -0.00130
O18 -0.00138 0.00091 0.00126
Sn1 -0.00166 -0.00267 0.00070
Sn2 0.18234 -0.00018 -0.00094
Sn3 -0.00364 0.00683 0.00065
Sn4 -0.00092 0.00305 0.00044
Pb1 0.00621 0.00324 -0.00272
Pb2 -0.00471 -0.00178 0.00024
Pb3 -0.00001 -0.00001 0.00064
Pb4 -0.00082 -0.00235 0.00122
Pb5 -0.01158 -0.00704 -0.00817

Sn2 moved by 0.00440 0.01434 0.00000
B1 0.00647 0.00782 0.02235
B2 -0.00129 -0.00254 -0.00564
B3 0.01478 -0.00436 -0.03249
B4 0.00024 0.00668 -0.00150
B5 0.00243 0.00070 -0.00012
B6 -0.00325 -0.00185 0.00994
O1 -0.02008 0.08133 0.05134
O2 0.00034 0.00049 0.00178
O3 0.08744 0.08493 -0.03467
O4 -0.03953 0.03616 -0.02936
O5 0.01560 -0.00072 0.00551
O6 -0.00292 0.00055 0.00254
O7 0.01306 0.01329 0.03202
O8 0.00136 -0.01032 -0.00056
O9 -0.00273 -0.00068 0.00219
O10 0.00156 0.00080 0.00048
O11 0.00324 -0.00638 0.00550
O12 -0.00583 -0.01150 0.00421
O13 0.00133 0.00048 0.00050
O14 -0.00472 -0.00363 -0.02024
O15 -0.01154 0.00365 -0.00977
O16 0.00414 -0.00538 -0.01231
O17 0.00181 -0.00714 0.00317
O18 -0.00312 -0.00518 0.00413
Sn1 -0.00160 -0.00409 -0.00007
Sn2 -0.05850 -0.24065 0.00447
Sn3 -0.00194 0.00150 -0.00371
Sn4 0.00107 -0.00097 0.00549
Pb1 -0.00365 0.00540 -0.00957
Pb2 0.00110 0.01341 -0.01042
Pb3 0.00106 0.00357 -0.00024
Pb4 0.00007 0.01258 0.00649
Pb5 0.00363 0.03202 0.00858

Sn2 moved by -0.00440 -0.01434 0.00000
B1 -0.00378 -0.00628 -0.02009
B2 0.00196 0.00086 0.00487
B3 -0.02445 0.00193 0.01841
B4 0.00077 -0.00824 -0.00342
B5 0.00174 0.00024 0.00055
B6 -0.00580 -0.00053 0.00637
O1 0.02002 -0.07756 -0.04560
O2 -0.00253 -0.00307 -0.00521
O3 -0.07772 -0.08858 0.01477
O4 0.02811 -0.04034 0.02625
O5 0.01766 0.00030 0.00389
O6 -0.00272 0.00099 0.00395
O7 0.00400 -0.00320 -0.00068
O8 -0.00164 0.00975 0.00222
O9 -0.00184 -0.00093 0.00077
O10 0.00181 -0.00170 -0.00108
O11 -0.00144 0.00590 -0.00632
O12 0.00327 0.01073 0.00050
O13 0.00121 0.00009 0.00093
O14 -0.00838 0.00686 -0.01390
O15 0.00542 -0.00229 0.00758
O16 -0.00096 0.00362 0.00962
O17 0.00137 0.00715 -0.00395
O18 0.00139 0.00592 0.00095
Sn1 -0.00142 -0.00186 0.00274
Sn2 0.05335 0.23643 -0.00625
Sn3 -0.00264 0.01019 0.00094
Sn4 -0.00028 0.00741 -0.00471
Pb1 0.00148 -0.00686 0.01147
Pb2 -0.00180 -0.01542 0.00861
Pb3 -0.00136 -0.00446 0.00169
Pb4 -0.00160 -0.01638 -0.00528
Pb5 -0.00318 -0.03067 -0.01052

Sn2 moved by 0.00278 0.00256 0.01452
B1 0.00263 0.01670 0.04478
B2 0.00180 -0.00099 0.00217
B3 0.03019 -0.01202 -0.00910
B4 -0.00079 -0.00371 -0.01462
B5 0.00262 0.00175 0.01043
B6 -0.00588 -0.00001 0.01419
O1 -0.01990 0.07159 0.07060
O2 -0.00109 -0.00307 -0.00485
O3 -0.00953 0.00788 0.02057
O4 0.03419 -0.04213 0.06338
O5 0.01682 0.00392 -0.00215
O6 -0.00157 0.00026 -0.00186
O7 0.00304 0.00163 0.00321
O8 0.00454 -0.00276 0.00994
O9 -0.00371 0.00005 -0.00434
O10 0.00398 -0.00168 -0.00717
O11 0.00113 -0.00132 -0.00137
O12 -0.00148 -0.00335 0.00259
O13 0.00064 -0.00261 -0.00832
O14 -0.00999 0.00709 -0.01958
O15 -0.01824 0.00076 -0.01656
O16 0.00859 -0.00558 -0.01746
O17 0.00153 -0.00123 0.00857
O18 -0.00274 0.00332 0.00883
Sn1 -0.00083 -0.00482 0.00658
Sn2 -0.02769 -0.04184 -0.19161
Sn3 -0.00270 0.01351 0.00993
Sn4 0.00208 -0.00092 0.01279
Pb1 -0.00442 -0.01861 0.01943
Pb2 0.00003 -0.00343 -0.00158
Pb3 0.00005 0.00277 0.00822
Pb4 -0.00079 0.00154 -0.00006
Pb5 -0.00246 0.01728 -0.01552

Sn2 moved by -0.00278 -0.00256 -0.01452
B1 -0.00023 -0.01468 -0.04208
B2 -0.00110 -0.00072 -0.00312
B3 -0.04066 0.00981 -0.00458
B4 0.00181 0.00206 0.00976
B5 0.00157 -0.00081 -0.01002
B6 -0.00311 -0.00239 0.00222
O1 0.01912 -0.06515 -0.06380
O2 -0.00107 0.00052 0.00152
O3 0.01253 -0.01543 -0.03842
O4 -0.04891 0.04136 -0.06971
O5 0.01639 -0.00437 0.01157
O6 -0.00406 0.00128 0.00831
O7 0.01395 0.00838 0.02809
O8 -0.00479 0.00224 -0.00824
O9 -0.00088 -0.00166 0.00732
O10 -0.00061 0.00079 0.00660
O11 0.00064 0.00080 0.00062
O12 -0.00111 0.00253 0.00228
O13 0.00191 0.00317 0.00974
O14 -0.00306 -0.00404 -0.01469
O15 0.01198 0.00050 0.01417
O16 -0.00532 0.00377 0.01471
O17 0.00159 0.00126 -0.00938
O18 0.00100 -0.00257 -0.00384
Sn1 -0.00219 -0.00116 -0.00392
Sn2 0.03442 0.03514 0.18977
Sn3 -0.00188 -0.00196 -0.01284
Sn4 -0.00121 0.00730 -0.01187
Pb1 0.00230 0.01753 -0.01764
Pb2 -0.00063 0.00129 -0.00034
Pb3 -0.00035 -0.00359 -0.00681
Pb4 -0.00076 -0.00537 0.00135
Pb5 0.00275 -0.01588 0.01328

Sn3 moved by 0.01500 0.00008 0.00005
B1 0.00104 0.00086 0.00065
B2 -0.00048 -0.00084 -0.00118
B3 -0.01162 -0.00204 -0.01187
B4 -0.00042 -0.00096 -0.00148
B5 0.07625 -0.00127 -0.01834
B6 -0.00654 -0.00116 0.00777
O1 0.00085 0.00100 0.00182
O2 -0.00117 -0.00089 -0.00102
O3 0.00091 -0.00233 -0.00558
O4 -0.00108 -0.00232 -0.00153
O5 0.01761 -0.00090 0.00480
O6 -0.00209 0.00018 0.00429
O7 0.02365 -0.01273 0.00064
O8 -0.00014 0.00003 0.00011
O9 0.02013 -0.03755 0.04120
O10 0.07436 0.06808 -0.02643
O11 0.00208 0.00111 -0.00191
O12 -0.00093 -0.00035 0.00240
O13 -0.00901 0.00130 0.01060
O14 -0.00678 0.00288 -0.01763
O15 -0.00274 0.00061 -0.00064
O16 0.00091 -0.00140 -0.00095
O17 0.00191 -0.00108 0.00034
O18 0.00109 -0.00062 0.00121
Sn1 -0.00145 -0.00356 0.00083
Sn2 0.00117 0.00058 -0.00111
Sn3 -0.18764 -0.00708 0.00737
Sn4 0.00172 0.00282 -0.00023
Pb1 0.01033 0.00293 0.00561
Pb2 -0.00017 -0.00135 -0.00069
Pb3 -0.00632 -0.00291 0.00259
Pb4 0.00455 -0.00133 -0.00041
Pb5 0.00006 0.00027 -0.00119

Sn3 moved by -0.01500 -0.00008 -0.00005
B1 0.00172 0.00065 0.00168
B2 0.00117 -0.00086 0.00025
B3 0.00126 -0.00061 -0.00245
B4 0.00142 -0.00066 -0.00338
B5 -0.07146 0.00288 0.01809
B6 -0.00248 -0.00123 0.00862
O1 0.00062 0.00060 0.00090
O2 -0.00100 -0.00165 -0.00231
O3 0.00257 -0.00480 -0.01214
O4 -0.00991 -0.00149 -0.00127
O5 0.01561 0.00045 0.00460
O6 -0.00354 0.00135 0.00217
O7 -0.00601 0.02275 0.03066
O8 -0.00012 -0.00056 0.00161
O9 -0.02628 0.03791 -0.04085
O10 -0.06453 -0.06395 0.02291
O11 -0.00031 -0.00159 0.00112
O12 -0.00166 -0.00043 0.00244
O13 0.01139 -0.00077 -0.00907
O14 -0.00632 0.00031 -0.01658
O15 -0.00342 0.00070 -0.00158
O16 0.00231 -0.00036 -0.00184
O17 0.00127 0.00105 -0.00111
O18 -0.00286 0.00131 0.00374
Sn1 -0.00156 -0.00242 0.00188
Sn2 -0.00153 0.00074 0.00007
Sn3 0.17729 0.01122 -0.00420
Sn4 -0.00091 0.00360 0.00104
Pb1 -0.01235 -0.00402 -0.00362
Pb2 -0.00044 -0.00083 -0.00120
Pb3 0.00599 0.00204 -0.00115
Pb4 -0.00610 -0.00248 0.00194
Pb5 0.00019 0.00115 -0.00093

Sn3 moved by 0.00440 0.01434 0.00000
B1 0.00245 0.00088 0.00228
B2 0.00336 -0.00093 0.00312
B3 0.00036 0.01461 0.01429
B4 -0.00246 -0.00242 -0.00632
B5 0.01879 0.00637 -0.02281
B6 -0.00589 0.00427 0.00613
O1 0.00063 0.00007 -0.00044
O2 0.00117 -0.01034 -0.00644
O3 0.00507 -0.01012 -0.02068
O4 -0.01390 -0.00385 -0.00968
O5 0.01758 -0.00695 0.00803
O6 -0.00525 -0.00515 0.00520
O7 -0.00383 0.07966 0.06721
O8 0.00170 0.00099 0.00335
O9 -0.04146 0.04599 -0.03146
O10 0.09444 0.08743 -0.03399
O11 -0.00138 -0.00158 0.00073
O12 -0.00168 -0.00065 0.00086
O13 0.00400 0.00276 0.02086
O14 -0.00332 -0.00888 -0.01760
O15 -0.00451 0.00194 -0.00185
O16 0.00217 0.00152 -0.00125
O17 0.00464 -0.00516 0.00588
O18 -0.00400 -0.01038 0.00199
Sn1 -0.00189 0.01180 0.00498
Sn2 -0.00079 -0.00340 0.00780
Sn3 -0.06578 -0.23927 0.01736
Sn4 0.00103 -0.00558 -0.00238
Pb1 -0.00140 0.03175 0.00710
Pb2 -0.00057 -0.00209 -0.00133
Pb3 -0.00201 0.00898 -0.01087
Pb4 0.00154 0.01232 -0.00869
Pb5 0.00120 0.00542 -0.00132

Sn3 moved by -0.00440 -0.01434 0.00000
B1 0.00032 0.00062 0.00005
B2 -0.00271 -0.00077 -0.00410
B3 -0.01066 -0.01712 -0.02841
B4 0.00343 0.00081 0.00152
B5 -0.01415 -0.00522 0.02336
B6 -0.00312 -0.00665 0.01022
O1 0.00083 0.00153 0.00316
O2 -0.00334 0.00788 0.00317
O3 -0.00158 0.00296 0.00297
O4 0.00285 0.00007 0.00689
O5 0.01567 0.00653 0.00138
O6 -0.00038 0.00673 0.00129
O7 0.01983 -0.06721 -0.03248
O8 -0.00196 -0.00153 -0.00166
O9 0.03612 -0.04769 0.03363
O10 -0.08467 -0.08481 0.03086
O11 0.00318 0.00112 -0.00155
O12 -0.00091 -0.00013 0.00399
O13 -0.00157 -0.00228 -0.01957
O14 -0.00981 0.01196 -0.01668
O15 -0.00165 -0.00065 -0.00038
O16 0.00105 -0.00329 -0.00155
O17 -0.00145 0.00513 -0.00666
O18 0.00227 0.01111 0.00298
Sn1 -0.00113 -0.01782 -0.00233
Sn2 0.00042 0.00470 -0.00889
Sn3 0.05649 0.24493 -0.02041
Sn4 -0.00025 0.01211 0.00328
Pb1 -0.00060 -0.03314 -0.00515
Pb2 -0.00004 -0.00008 -0.00056
Pb3 0.00167 -0.00998 0.01234
Pb4 -0.00317 -0.01586 0.01010
Pb5 -0.00095 -0.00402 -0.00079

Sn3 moved by 0.00278 0.00256 0.01452
B1 0.00224 0.00209 0.01157
B2 -0.00088 0.00006 0.00656
B3 0.00523 0.02141 0.03394
B4 0.00291 -0.00038 -0.00096
B5 0.03392 -0.00745 0.00964
B6 -0.00601 -0.00306 -0.00443
O1 0.00047 -0.00281 -0.00853
O2 -0.00425 0.00117 -0.00548
O3 0.00714 -0.01004 -0.02740
O4 -0.02188 -0.00733 -0.01068
O5 0.01794 -0.00235 0.01242
O6 -0.00590 0.00028 0.01007
O7 -0.00568 0.07451 0.08853
O8 -0.00044 -0.00197 -0.00181
O9 0.03700 -0.04515 0.06130
O10 -0.01537 0.00547 0.02625
O11 0.00240 0.00390 -0.00816
O12 0.00098 -0.00099 -0.00320
O13 -0.00480 -0.00131 -0.01089
O14 -0.00275 -0.00055 -0.00864
O15 -0.00619 0.00204 -0.00697
O16 0.00353 -0.00171 -0.00815
O17 0.00162 -0.00072 -0.00115
O18 -0.00063 -0.00117 0.00430
Sn1 -0.00236 0.00258 0.00188
Sn2 -0.00219 -0.00180 0.01300
Sn3 -0.02832 -0.02557 -0.19294
Sn4 0.00087 0.00741 0.00991
Pb1 -0.00466 0.01109 -0.01779
Pb2 0.00006 -0.00254 0.00547
Pb3 -0.00351 -0.01465 0.01580
Pb4 -0.00084 -0.00540 0.00002
Pb5 0.00035 0.00491 0.00659

Sn3 moved by -0.00278 -0.00256 -0.01452
B1 0.00053 -0.00059 -0.00920
B2 0.00161 -0.00175 -0.00743
B3 -0.01561 -0.02348 -0.04767
B4 -0.00190 -0.00124 -0.00397
B5 -0.03010 0.00866 -0.00893
B6 -0.00300 0.00067 0.02084
O1 0.00099 0.00439 0.01121
O2 0.00210 -0.00380 0.00209
O3 -0.00359 0.00284 0.00958
O4 0.01065 0.00343 0.00780
O5 0.01523 0.00197 -0.00304
O6 0.00029 0.00133 -0.00364
O7 0.02101 -0.05890 -0.05205
O8 0.00020 0.00145 0.00356
O9 -0.04460 0.04666 -0.06108
O10 0.01811 -0.00676 -0.02663
O11 -0.00065 -0.00438 0.00736
O12 -0.00357 0.00021 0.00801
O13 0.00729 0.00178 0.01213
O14 -0.01034 0.00370 -0.02560
O15 0.00003 -0.00074 0.00474
O16 -0.00029 -0.00004 0.00533
O17 0.00154 0.00068 0.00041
O18 -0.00110 0.00186 0.00078
Sn1 -0.00063 -0.00869 0.00062
Sn2 0.00181 0.00309 -0.01397
Sn3 0.02974 0.02859 0.18747
Sn4 -0.00010 -0.00100 -0.00908
Pb1 0.00258 -0.01246 0.01951
Pb2 -0.00067 0.00036 -0.00734
Pb3 0.00322 0.01388 -0.01440
Pb4 -0.00069 0.00172 0.00129
Pb5 -0.00010 -0.00345 -0.00870

Sn4 moved by 0.01500 0.00008 0.00005
B1 0.07759 -0.01541 -0.01779
B2 -0.00026 0.00003 -0.00194
B3 -0.00528 -0.00109 -0.00691
B4 -0.00045 -0.00087 -0.00311
B5 -0.00536 0.00112 -0.00827
B6 -0.00621 -0.00146 0.01024
O1 -0.01135 0.00508 0.00628
O2 0.00008 0.00037 -0.00122
O3 0.00150 -0.00355 -0.00900
O4 -0.00545 -0.00176 -0.00149
O5 0.01803 -0.00227 0.00560
O6 -0.00325 0.00012 0.00057
O7 0.00858 0.00505 0.01565
O8 -0.00015 -0.00001 0.00138
O9 0.00351 -0.00211 0.00233
O10 0.00065 0.00068 0.00341
O11 0.00045 -0.00038 0.00112
O12 -0.00109 -0.00113 0.00386
O13 0.02280 -0.03052 -0.01573
O14 -0.00631 0.00167 -0.01816
O15 0.03370 -0.02393 0.05090
O16 0.02986 0.04660 -0.01799
O17 0.00246 0.00113 -0.00200
O18 -0.00061 0.00025 0.00256
Sn1 0.00398 -0.00261 0.00248
Sn2 0.00112 0.00095 0.00092
Sn3 -0.00096 0.00602 -0.00117
Sn4 -0.16181 0.02031 -0.00936
Pb1 -0.00112 -0.00123 0.00126
Pb2 -0.00148 -0.00001 -0.00181
Pb3 0.01300 0.00396 0.00668
Pb4 -0.00065 -0.00180 0.00108
Pb5 -0.00548 -0.00320 -0.00033

Sn4 moved by -0.01500 -0.00008 -0.00005
B1 -0.07442 0.01738 0.01945
B2 0.00094 -0.00174 0.00102
B3 -0.00482 -0.00144 -0.00716
B4 0.00147 -0.00075 -0.00175
B5 0.00934 -0.00025 0.00832
B6 -0.00276 -0.00092 0.00616
O1 0.01265 -0.00350 -0.00364
O2 -0.00229 -0.00284 -0.00208
O3 0.00201 -0.00362 -0.00889
O4 -0.00565 -0.00204 -0.00131
O5 0.01516 0.00189 0.00375
O6 -0.00240 0.00142 0.00585
O7 0.00853 0.00508 0.01579
O8 -0.00010 -0.00053 0.00032
O9 -0.00796 0.00050 0.00067
O10 0.00266 -0.00158 -0.00384
O11 0.00132 -0.00009 -0.00191
O12 -0.00151 0.00034 0.00098
O13 -0.01980 0.03141 0.01741
O14 -0.00680 0.00147 -0.01608
O15 -0.04297 0.02704 -0.05717
O16 -0.02322 -0.04510 0.01294
O17 0.00068 -0.00113 0.00120
O18 -0.00112 0.00048 0.00245
Sn1 -0.00700 -0.00353 0.00035
Sn2 -0.00152 0.00036 -0.00192
Sn3 -0.00358 0.00561 -0.00171
Sn4 0.16173 -0.01980 0.01682
Pb1 -0.00101 -0.00007 0.00061
Pb2 0.00087 -0.00209 -0.00001
Pb3 -0.01320 -0.00467 -0.00516
Pb4 -0.00090 -0.00191 0.00029
Pb5 0.00572 0.00460 -0.00173

Sn4 moved by 0.00440 0.01434 0.00000
B1 0.03043 -0.00170 -0.02469
B2 0.00254 0.00490 0.00028
B3 -0.00507 -0.00114 -0.00837
B4 0.00324 -0.00131 -0.00117
B5 0.00774 0.00957 0.02830
B6 -0.00802 -0.00201 0.00356
O1 -0.00193 0.00231 0.01678
O2 0.00197 -0.01180 -0.00359
O3 0.00151 -0.00200 -0.00720
O4 -0.00585 -0.00198 -0.00051
O5 0.02163 -0.00784 0.01092
O6 -0.00882 -0.01148 0.00339
O7 0.00875 0.00709 0.01666
O8 0.00133 -0.00674 -0.00176
O9 -0.01156 -0.00034 -0.00908
O10 0.00634 -0.00250 -0.01500
O11 -0.00033 -0.00747 0.00333
O12 -0.00359 -0.00467 0.00302
O13 -0.02199 0.08656 0.04796
O14 -0.00471 0.00248 -0.01348
O15 -0.03541 0.03104 -0.01794
O16 0.05737 0.07782 -0.03328
O17 0.00006 -0.00139 0.00149
O18 -0.00146 -0.00018 0.00158
Sn1 -0.00013 0.01651 -0.00424
Sn2 0.00037 -0.00348 -0.00341
Sn3 -0.00223 -0.00286 0.00434
Sn4 -0.02868 -0.22187 0.00049
Pb1 -0.00036 0.00422 0.00051
Pb2 -0.00127 0.01178 0.00621
Pb3 0.00222 0.03262 0.00813
Pb4 -0.00097 -0.00245 -0.00102
Pb5 -0.00307 0.00829 -0.01216

Sn4 moved by -0.00440 -0.01434 0.00000
B1 -0.02736 0.00328 0.02712
B2 -0.00185 -0.00658 -0.00125
B3 -0.00503 -0.00139 -0.00568
B4 -0.00228 -0.00032 -0.00374
B5 -0.00373 -0.00856 -0.02798
B6 -0.00104 -0.00036 0.01291
O1 0.00325 -0.00074 -0.01424
O2 -0.00417 0.00921 0.00019
O3 0.00200 -0.00517 -0.01070
O4 -0.00526 -0.00183 -0.00229
O5 0.01162 0.00738 -0.00151
O6 0.00324 0.01307 0.00299
O7 0.00836 0.00303 0.01477
O8 -0.00157 0.00626 0.00352
O9 0.00702 -0.00124 0.01206
O10 -0.00301 0.00157 0.01455
O11 0.00212 0.00698 -0.00409
O12 0.00100 0.00391 0.00185
O13 0.02276 -0.08273 -0.04302
O14 -0.00838 0.00067 -0.02077
O15 0.02955 -0.03030 0.01617
O16 -0.04908 -0.07554 0.02737
O17 0.00311 0.00140 -0.00231
O18 -0.00028 0.00091 0.00346
Sn1 -0.00296 -0.02239 0.00699
Sn2 -0.00078 0.00484 0.00248
Sn3 -0.00232 0.01447 -0.00729
Sn4 0.02573 0.22145 -0.00055
Pb1 -0.00175 -0.00552 0.00136
Pb2 0.00068 -0.01396 -0.00820
Pb3 -0.00234 -0.03354 -0.00660
Pb4 -0.00057 -0.00126 0.00239
Pb5 0.00331 -0.00701 0.01009

Sn4 moved by 0.00278 0.00256 0.01452
B1 0.03251 -0.01551 0.01767
B2 -0.00004 -0.00196 -0.01285
B3 -0.00419 0.00192 0.00208
B4 -0.00133 0.00039 0.00376
B5 0.00557 0.01830 0.04347
B6 -0.00376 -0.00092 0.01113
O1 -0.00692 0.00152 -0.01411
O2 0.00299 -0.00207 0.00694
O3 0.00366 -0.00541 -0.01562
O4 -0.00717 -0.00042 -0.00727
O5 0.01679 -0.00107 0.00431
O6 -0.00121 0.00032 0.00264
O7 0.00750 0.00130 0.00693
O8 -0.00392 0.00354 -0.00260
O9 -0.01552 -0.00405 -0.01022
O10 0.00785 -0.00290 -0.01628
O11 0.00023 -0.00131 0.00874
O12 -0.00392 0.00036 0.00880
O13 -0.01604 0.06907 0.06139
O14 -0.00623 -0.00016 -0.02033
O15 0.05865 -0.03516 0.07219
O16 -0.02427 -0.00004 0.02881
O17 0.00288 0.00429 -0.00843
O18 0.00138 -0.00083 -0.00330
Sn1 0.00070 -0.00472 0.00131
Sn2 -0.00002 0.00513 0.01058
Sn3 -0.00272 0.00160 0.00975
Sn4 -0.03423 -0.03317 -0.20097
Pb1 -0.00144 0.00311 0.00852
Pb2 -0.00135 0.00598 0.00009
Pb3 -0.00448 0.01174 -0.01760
Pb4 -0.00016 -0.00321 0.00689
Pb5 -0.00177 -0.01570 0.01363

Sn4 moved by -0.00278 -0.00256 -0.01452
B1 -0.03009 0.01728 -0.01518
B2 0.00075 0.00025 0.01196
B3 -0.00590 -0.00446 -0.01614
B4 0.00239 -0.00202 -0.00858
B5 -0.00171 -0.01683 -0.04275
B6 -0.00527 -0.00146 0.00521
O1 0.00835 0.00000 0.01669
O2 -0.00517 -0.00047 -0.01030
O3 -0.00014 -0.00177 -0.00228
O4 -0.00394 -0.00339 0.00448
O5 0.01645 0.00059 0.00515
O6 -0.00440 0.00126 0.00385
O7 0.00961 0.00881 0.02450
O8 0.00370 -0.00420 0.00423
O9 0.01089 0.00238 0.01311
O10 -0.00446 0.00195 0.01574
O11 0.00152 0.00086 -0.00956
O12 0.00132 -0.00113 -0.00400
O13 0.01673 -0.06387 -0.05677
O14 -0.00686 0.00331 -0.01385
O15 -0.06996 0.03920 -0.07882
O16 0.02745 -0.00187 -0.03138
O17 0.00023 -0.00431 0.00763
O18 -0.00312 0.00156 0.00829
Sn1 -0.00365 -0.00125 0.00133
Sn2 -0.00040 -0.00385 -0.01160
Sn3 -0.00182 0.00997 -0.01255
Sn4 0.04261 0.03193 0.20276
Pb1 -0.00069 -0.00434 -0.00666
Pb2 0.00074 -0.00823 -0.00207
Pb3 0.00421 -0.01268 0.01887
Pb4 -0.00139 -0.00052 -0.00553
Pb5 0.00204 0.01726 -0.01575

Pb1 moved by 0.01500 0.00008 0.00005
B1 0.00091 0.00063 0.00000
B2 0.00003 -0.00106 -0.00136
B3 0.02696 0.00642 0.00413
B4 -0.00852 -0.00339 0.00322
B5 -0.01062 0.00000 0.00484
B6 0.03007 0.00032 0.02726
O1 0.00074 0.00179 0.00316
O2 -0.00078 -0.00027 -0.00039
O3 -0.00096 -0.00153 -0.01479
O4 -0.00498 -0.00590 -0.00487
O5 0.00874 -0.00294 0.00014
O6 -0.00428 0.00378 -0.00447
O7 -0.00006 0.00472 0.01221
O8 0.00003 -0.00072 -0.00256
O9 0.00125 0.00294 0.00406
O10 0.00851 0.00217 0.00149
O11 0.00108 -0.00070 0.00020
O12 -0.00153 -0.00083 0.00305
O13 0.00273 -0.00010 -0.00128
O14 0.00280 -0.00863 -0.02025
O15 -0.00247 0.00032 -0.00042
O16 0.00139 -0.00108 -0.00098
O17 0.00433 0.00225 0.00106
O18 0.00527 0.00029 0.00157
Sn1 -0.00882 -0.00338 -0.00088
Sn2 -0.00752 0.00024 -0.00257
Sn3 0.00916 0.00196 -0.00680
Sn4 0.00034 0.00399 -0.00004
Pb1 -0.06843 0.00076 0.00172
Pb2 -0.00055 -0.00011 -0.00129
Pb3 0.00234 0.00028 0.00030
Pb4 0.01111 -0.00324 -0.00426
Pb5 0.00179 0.00097 -0.00117

Pb1 moved by -0.01500 -0.00008 -0.00005
B1 0.00186 0.00088 0.00234
B2 0.00067 -0.00064 0.00045
B3 -0.03678 -0.00917 -0.01761
B4 0.00974 0.00172 -0.00831
B5 0.01474 0.00103 -0.00428
B6 -0.03937 -0.00238 -0.01174
O1 0.00073 -0.00022 -0.00046
O2 -0.00139 -0.00229 -0.00295
O3 0.00445 -0.00565 -0.00319
O4 -0.00654 0.00182 0.00243
O5 0.02485 0.00260 0.00917
O6 -0.00147 -0.00220 0.01112
O7 0.01764 0.00529 0.01927
O8 -0.00030 0.00020 0.00441
O9 -0.00575 -0.00457 -0.00112
O10 -0.00526 -0.00333 -0.00224
O11 0.00069 0.00022 -0.00099
O12 -0.00106 0.00005 0.00178
O13 -0.00017 0.00066 0.00266
O14 -0.01809 0.01281 -0.01416
O15 -0.00370 0.00099 -0.00181
O16 0.00184 -0.00067 -0.00182
O17 -0.00128 -0.00228 -0.00189
O18 -0.00694 0.00062 0.00351
Sn1 0.00583 -0.00263 0.00356
Sn2 0.00706 0.00114 0.00147
Sn3 -0.01367 0.00942 0.00376
Sn4 0.00046 0.00245 0.00089
Pb1 0.06835 -0.00295 0.00032
Pb2 -0.00006 -0.00209 -0.00061
Pb3 -0.00264 -0.00115 0.00110
Pb4 -0.01285 -0.00019 0.00589
Pb5 -0.00154 0.00049 -0.00093

Pb1 moved by 0.00440 0.01434 0.00000
B1 0.00039 0.00049 -0.00145
B2 -0.00090 -0.00147 -0.00239
B3 0.01351 -0.00828 -0.02145
B4 -0.01425 0.00120 0.02750
B5 -0.00921 0.00465 0.02908
B6 0.01198 -0.00527 -0.00638
O1 0.00024 0.00367 0.00620
O2 -0.00144 0.00089 0.00174
O3 -0.00623 0.00281 0.00125
O4 0.00119 0.00077 0.00286
O5 0.02322 0.00248 0.00888
O6 -0.00917 0.00598 0.01403
O7 0.00233 0.00199 0.01411
O8 -0.00249 -0.00434 -0.01626
O9 0.00593 -0.00363 -0.00551
O10 0.00355 -0.00423 -0.00349
O11 0.00238 0.00012 -0.00081
O12 -0.00091 -0.00060 0.00335
O13 0.00028 -0.00187 -0.01411
O14 -0.01685 0.00872 -0.01831
O15 -0.00139 0.00034 -0.00060
O16 0.00158 -0.00084 -0.00031
O17 0.01019 0.00175 -0.00801
O18 0.00304 0.01394 0.00819
Sn1 -0.00715 0.00702 -0.01522
Sn2 -0.00601 0.00779 -0.01950
Sn3 0.00411 0.03604 0.00251
Sn4 -0.00020 0.00846 0.00315
Pb1 -0.01894 -0.09158 -0.00208
Pb2 -0.00089 0.00410 0.00112
Pb3 0.00041 -0.01028 0.00324
Pb4 0.01088 0.02772 0.00675
Pb5 0.00083 -0.00860 0.00189

Pb1 moved by -0.00440 -0.01434 0.00000
B1 0.00238 0.00102 0.00380
B2 0.00161 -0.00023 0.00150
B3 -0.02375 0.00580 0.00751
B4 0.01521 -0.00275 -0.03222
B5 0.01360 -0.00375 -0.02905
B6 -0.02075 0.00287 0.02287
O1 0.00122 -0.00209 -0.00351
O2 -0.00073 -0.00345 -0.00512
O3 0.00976 -0.01000 -0.01912
O4 -0.01268 -0.00499 -0.00508
O5 0.01025 -0.00250 -0.00002
O6 0.00350 -0.00441 -0.00769
O7 0.01501 0.00793 0.01731
O8 0.00223 0.00375 0.01795
O9 -0.01060 0.00191 0.00854
O10 -0.00058 0.00259 0.00247
O11 -0.00062 -0.00061 0.00000
O12 -0.00168 -0.00018 0.00146
O13 0.00226 0.00247 0.01568
O14 0.00355 -0.00529 -0.01595
O15 -0.00479 0.00098 -0.00164
O16 0.00165 -0.00092 -0.00251
O17 -0.00701 -0.00171 0.00715
O18 -0.00442 -0.01158 -0.00178
Sn1 0.00410 -0.01306 0.01787
Sn2 0.00563 -0.00647 0.01852
Sn3 -0.00885 -0.02462 -0.00537
Sn4 0.00101 -0.00208 -0.00234
Pb1 0.01678 0.08949 0.00296
Pb2 0.00027 -0.00628 -0.00299
Pb3 -0.00071 0.00952 -0.00181
Pb4 -0.01225 -0.03138 -0.00538
Pb5 -0.00057 0.01001 -0.00399

Pb1 moved by 0.00278 0.00256 0.01452
B1 0.00194 0.00233 0.01293
B2 0.00083 0.00077 0.01098
B3 -0.01819 -0.01036 -0.01753
B4 -0.00796 0.00800 0.02492
B5 -0.00302 0.01084 0.02278
B6 -0.00823 -0.00759 -0.00560
O1 -0.00040 -0.00042 -0.00911
O2 -0.00339 -0.00173 -0.01082
O3 0.00343 0.00113 -0.01468
O4 -0.00796 -0.00068 0.01286
O5 0.01574 0.00108 0.01276
O6 -0.00344 0.00644 -0.00289
O7 0.01610 0.01137 0.03870
O8 -0.00195 -0.00541 -0.01341
O9 0.00621 -0.00823 0.00048
O10 -0.00067 -0.00718 0.00608
O11 0.00057 0.00282 -0.00890
O12 0.00142 -0.00153 -0.00555
O13 0.00136 -0.00346 -0.01069
O14 -0.00278 0.00774 0.00899
O15 -0.00629 0.00310 -0.00841
O16 0.00366 -0.00208 -0.00975
O17 0.01110 -0.00420 -0.00472
O18 -0.00118 0.01091 0.02272
Sn1 -0.00153 -0.01548 0.01665
Sn2 0.00130 -0.00994 0.01577
Sn3 0.00486 0.01551 -0.02168
Sn4 0.00057 0.00372 0.00846
Pb1 -0.01233 -0.01976 -0.08950
Pb2 -0.00066 0.00027 0.00864
Pb3 0.00010 0.00053 0.01503
Pb4 0.01014 0.00986 -0.01753
Pb5 0.00069 0.00159 0.01203

Pb1 moved by -0.00278 -0.00256 -0.01452
B1 0.00084 -0.00083 -0.01059
B2 -0.00012 -0.00247 -0.01188
B3 0.00821 0.00767 0.00319
B4 0.00897 -0.00930 -0.02954
B5 0.00722 -0.01023 -0.02261
B6 -0.00102 0.00534 0.02245
O1 0.00186 0.00204 0.01182
O2 0.00123 -0.00087 0.00745
O3 -0.00003 -0.00817 -0.00318
O4 -0.00353 -0.00360 -0.01493
O5 0.01763 -0.00123 -0.00383
O6 -0.00208 -0.00504 0.00926
O7 0.00115 -0.00139 -0.00720
O8 0.00168 0.00483 0.01513
O9 -0.01089 0.00664 0.00238
O10 0.00383 0.00578 -0.00712
O11 0.00119 -0.00332 0.00811
O12 -0.00401 0.00073 0.01037
O13 0.00119 0.00406 0.01213
O14 -0.01024 -0.00449 -0.04329
O15 0.00011 -0.00177 0.00617
O16 -0.00043 0.00033 0.00694
O17 -0.00784 0.00412 0.00390
O18 -0.00029 -0.00852 -0.01636
Sn1 -0.00138 0.00964 -0.01402
Sn2 -0.00177 0.01110 -0.01676
Sn3 -0.00951 -0.00389 0.01905
Sn4 0.00023 0.00268 -0.00764
Pb1 0.01025 0.01766 0.09020
Pb2 0.00004 -0.00242 -0.01051
Pb3 -0.00042 -0.00137 -0.01366
Pb4 -0.01159 -0.01357 0.01864
Pb5 -0.00043 -0.00016 -0.01408

Pb2 moved by 0.01500 0.00008 0.00005
B1 0.00239 0.00072 0.00202
B2 0.05733 -0.00186 -0.01849
B3 -0.00474 -0.00140 -0.00732
B4 -0.00831 0.00090 -0.00730
B5 0.00152 0.00054 -0.00024
B6 -0.00502 -0.00107 0.00792
O1 0.00045 0.00148 0.00132
O2 -0.00724 -0.00179 0.00887
O3 0.00078 -0.00607 -0.00963
O4 -0.00635 -0.00140 -0.00196
O5 0.01711 -0.00050 0.00529
O6 -0.00339 0.00025 0.00330
O7 0.00846 0.00512 0.01519
O8 0.01125 -0.01169 -0.00631
O9 -0.00160 0.00026 0.00040
O10 0.00194 -0.00041 -0.00035
O11 0.00192 -0.01712 0.01974
O12 0.04813 0.04056 -0.00800
O13 0.00123 0.00065 0.00110
O14 -0.00637 0.00168 -0.01687
O15 -0.00259 0.00102 -0.00058
O16 0.00193 -0.00119 -0.00099
O17 0.00530 -0.00154 -0.00128
O18 -0.00085 0.00112 0.00613
Sn1 -0.00014 -0.00366 -0.00029
Sn2 0.00421 0.00095 -0.00111
Sn3 -0.00215 0.00547 -0.00101
Sn4 -0.00077 0.00261 -0.00031
Pb1 -0.00129 -0.00111 0.00075
Pb2 -0.11931 -0.01303 0.00219
Pb3 -0.00639 -0.00235 0.00319
Pb4 0.00070 -0.00188 0.00021
Pb5 0.01188 0.00472 0.00442

Pb2 moved by -0.01500 -0.00008 -0.00005
B1 0.00038 0.00082 0.00033
B2 -0.05739 -0.00043 0.01846
B3 -0.00539 -0.00116 -0.00675
B4 0.00961 -0.00243 0.00271
B5 0.00265 0.00041 0.00065
B6 -0.00399 -0.00132 0.00845
O1 0.00104 0.00005 0.00133
O2 0.00519 -0.00076 -0.01252
O3 0.00271 -0.00109 -0.00823
O4 -0.00473 -0.00244 -0.00079
O5 0.01611 0.00006 0.00412
O6 -0.00224 0.00129 0.00316
O7 0.00867 0.00502 0.01627
O8 -0.01182 0.01110 0.00803
O9 -0.00298 -0.00187 0.00258
O10 0.00142 -0.00049 -0.00023
O11 0.00043 0.01585 -0.01949
O12 -0.05613 -0.04448 0.01451
O13 0.00130 -0.00006 0.00033
O14 -0.00673 0.00148 -0.01733
O15 -0.00361 0.00030 -0.00167
O16 0.00130 -0.00055 -0.00185
O17 -0.00228 0.00154 0.00048
O18 -0.00088 -0.00042 -0.00128
Sn1 -0.00290 -0.00227 0.00299
Sn2 -0.00461 0.00053 0.00000
Sn3 -0.00242 0.00613 -0.00186
Sn4 0.00157 0.00374 0.00111
Pb1 -0.00082 -0.00012 0.00112
Pb2 0.12444 0.01548 -0.00731
Pb3 0.00618 0.00152 -0.00178
Pb4 -0.00229 -0.00187 0.00116
Pb5 -0.01178 -0.00357 -0.00669

Pb2 moved by 0.00440 0.01434 0.00000
B1 -0.00203 0.00697 0.00143
B2 0.00616 -0.00006 -0.01942
B3 -0.00748 -0.00267 -0.01089
B4 0.00865 0.01064 0.02098
B5 0.00419 0.00033 0.00390
B6 -0.00389 -0.00089 0.00866
O1 0.00333 -0.00915 0.00094
O2 0.00376 0.00295 0.01556
O3 -0.00144 -0.01304 -0.00889
O4 -0.00213 -0.00697 0.00371
O5 0.01549 0.00105 0.00451
O6 -0.00241 0.00312 0.00374
O7 0.00988 0.00620 0.01851
O8 -0.00892 0.05632 0.03412
O9 -0.00412 -0.00188 0.00225
O10 0.00161 -0.00066 -0.00165
O11 -0.02172 0.03293 -0.02342
O12 0.06222 0.05369 -0.01503
O13 0.00360 -0.00798 -0.00386
O14 -0.00682 0.00147 -0.01768
O15 -0.00192 -0.00604 -0.00017
O16 0.00099 -0.00765 -0.00031
O17 -0.00612 -0.00163 -0.00906
O18 0.00153 -0.00396 -0.01116
Sn1 -0.00069 -0.01123 -0.00187
Sn2 0.00169 0.01491 -0.00566
Sn3 -0.00249 0.00477 -0.00254
Sn4 0.00097 0.01563 0.00486
Pb1 -0.00020 0.00414 0.00115
Pb2 -0.04749 -0.17685 0.00787
Pb3 -0.00077 0.00939 -0.01148
Pb4 -0.00122 -0.00787 0.00718
Pb5 -0.00219 0.03398 0.00374

Pb2 moved by -0.00440 -0.01434 0.00000
B1 0.00478 -0.00544 0.00097
B2 -0.00593 -0.00174 0.01835
B3 -0.00260 0.00010 -0.00325
B4 -0.00741 -0.01235 -0.02577
B5 0.00003 0.00062 -0.00341
B6 -0.00512 -0.00150 0.00771
O1 -0.00185 0.01075 0.00181
O2 -0.00585 -0.00543 -0.01878
O3 0.00492 0.00583 -0.00895
O4 -0.00899 0.00316 -0.00649
O5 0.01773 -0.00146 0.00490
O6 -0.00322 -0.00155 0.00273
O7 0.00725 0.00395 0.01297
O8 0.00956 -0.05938 -0.03508
O9 -0.00050 0.00025 0.00074
O10 0.00175 -0.00024 0.00105
O11 0.02419 -0.03385 0.02372
O12 -0.06880 -0.05614 0.02101
O13 -0.00104 0.00843 0.00520
O14 -0.00628 0.00167 -0.01653
O15 -0.00427 0.00733 -0.00209
O16 0.00226 0.00586 -0.00256
O17 0.00922 0.00161 0.00828
O18 -0.00326 0.00471 0.01603
Sn1 -0.00231 0.00513 0.00446
Sn2 -0.00204 -0.01368 0.00456
Sn3 -0.00209 0.00683 -0.00033
Sn4 -0.00017 -0.00915 -0.00395
Pb1 -0.00191 -0.00536 0.00071
Pb2 0.04949 0.17932 -0.00912
Pb3 0.00055 -0.01005 0.01283
Pb4 -0.00036 0.00413 -0.00577
Pb5 0.00229 -0.03238 -0.00590

Pb2 moved by 0.00278 0.00256 0.01452
B1 -0.00112 -0.00023 -0.01306
B2 0.03131 -0.00591 -0.00298
B3 -0.00228 0.00004 -0.00242
B4 0.01122 0.01500 0.03353
B5 0.00206 0.00154 0.00919
B6 -0.00407 -0.00029 0.01917
O1 0.00338 0.00082 0.01232
O2 -0.00477 -0.00424 -0.00980
O3 0.00323 -0.00295 -0.00949
O4 -0.00672 -0.00045 -0.00508
O5 0.01460 0.00190 -0.00191
O6 -0.00045 0.00042 -0.00410
O7 0.00772 0.00213 0.01042
O8 -0.00683 0.04099 0.04040
O9 -0.00303 0.00237 -0.00554
O10 0.00376 -0.00086 -0.00614
O11 0.01735 -0.03012 0.04269
O12 -0.00843 0.00795 0.02684
O13 -0.00042 -0.00056 -0.00537
O14 -0.00730 -0.00116 -0.02638
O15 -0.00060 -0.00202 0.00653
O16 -0.00104 -0.00161 0.00685
O17 -0.01094 -0.00471 -0.00777
O18 0.00242 -0.00332 -0.01440
Sn1 -0.00154 0.00050 0.01120
Sn2 -0.00032 -0.00611 -0.00024
Sn3 -0.00208 0.00512 0.00487
Sn4 -0.00059 0.01299 0.00105
Pb1 -0.00131 0.00233 0.01021
Pb2 -0.02184 -0.02485 -0.12817
Pb3 -0.00427 -0.01323 0.01564
Pb4 -0.00220 -0.00429 0.01348
Pb5 -0.00490 0.01278 -0.02151

Pb2 moved by -0.00278 -0.00256 -0.01452
B1 0.00394 0.00171 0.01539
B2 -0.03022 0.00399 0.00176
B3 -0.00783 -0.00256 -0.01158
B4 -0.01003 -0.01706 -0.03869
B5 0.00211 -0.00060 -0.00878
B6 -0.00495 -0.00210 -0.00280
O1 -0.00192 0.00077 -0.00962
O2 0.00265 0.00175 0.00657
O3 0.00029 -0.00421 -0.00846
O4 -0.00441 -0.00332 0.00223
O5 0.01863 -0.00233 0.01131
O6 -0.00518 0.00112 0.01055
O7 0.00938 0.00798 0.02098
O8 0.00752 -0.04485 -0.04107
O9 -0.00155 -0.00397 0.00850
O10 -0.00039 -0.00004 0.00555
O11 -0.01419 0.02760 -0.04166
O12 0.00627 -0.00856 -0.02200
O13 0.00295 0.00115 0.00681
O14 -0.00579 0.00432 -0.00782
O15 -0.00556 0.00336 -0.00870
O16 0.00422 -0.00021 -0.00962
O17 0.01418 0.00482 0.00702
O18 -0.00419 0.00410 0.01940
Sn1 -0.00146 -0.00645 -0.00852
Sn2 -0.00011 0.00737 -0.00071
Sn3 -0.00249 0.00649 -0.00772
Sn4 0.00134 -0.00640 -0.00017
Pb1 -0.00081 -0.00362 -0.00833
Pb2 0.01792 0.02816 0.12693
Pb3 0.00396 0.01227 -0.01418
Pb4 0.00064 0.00060 -0.01217
Pb5 0.00512 -0.01131 0.01960

Pb3 moved by 0.01500 0.00008 0.00005
B1 -0.01161 0.00147 0.00711
B2 0.03646 0.00615 0.01668
B3 -0.00558 -0.00169 -0.00795
B4 -0.00016 -0.00115 -0.00348
B5 0.03070 0.00357 0.01726
B6 -0.01963 -0.00143 0.01420
O1 0.00206 -0.00002 -0.00280
O2 -0.00593 -0.00454 -0.00419
O3 0.00167 -0.00385 -0.00849
O4 -0.00516 -0.00226 -0.00093
O5 0.02083 0.00306 0.00776
O6 0.00326 -0.00024 0.00407
O7 0.00879 0.00637 0.01715
O8 -0.00009 0.00115 0.00232
O9 -0.00790 -0.00536 -0.00142
O10 -0.00007 0.00207 -0.00651
O11 0.00252 -0.00106 -0.01048
O12 -0.00549 0.00069 -0.00329
O13 0.00119 -0.00337 -0.00217
O14 -0.00483 0.00128 -0.02061
O15 0.00088 0.00260 0.00070
O16 0.00577 -0.00546 -0.00178
O17 0.00195 -0.00031 0.00008
O18 -0.00093 0.00013 0.00323
Sn1 0.01271 -0.00668 -0.00670
Sn2 -0.00035 0.00199 -0.00046
Sn3 -0.00845 0.00580 -0.00376
Sn4 0.01364 0.00162 -0.00645
Pb1 0.00143 -0.00084 0.00082
Pb2 -0.00657 0.00013 -0.00419
Pb3 -0.06278 0.00127 0.00489
Pb4 -0.00099 -0.00092 0.00028
Pb5 0.00268 -0.00017 -0.00084

Pb3 moved by -0.01500 -0.00008 -0.00005
B1 0.01430 0.00013 -0.00464
B2 -0.03610 -0.00759 -0.01823
B3 -0.00452 -0.00084 -0.00611
B4 0.00117 -0.00047 -0.00138
B5 -0.02631 -0.00285 -0.01621
B6 0.01068 -0.00105 0.00202
O1 -0.00058 0.00159 0.00545
O2 0.00277 0.00250 0.00063
O3 0.00184 -0.00333 -0.00940
O4 -0.00595 -0.00155 -0.00187
O5 0.01233 -0.00348 0.00166
O6 -0.00866 0.00210 0.00258
O7 0.00833 0.00375 0.01428
O8 -0.00017 -0.00168 -0.00062
O9 0.00301 0.00367 0.00448
O10 0.00349 -0.00300 0.00579
O11 -0.00025 0.00095 0.00916
O12 0.00297 -0.00146 0.00822
O13 0.00242 0.00347 0.00372
O14 -0.00828 0.00187 -0.01354
O15 -0.00701 -0.00129 -0.00292
O16 -0.00276 0.00347 -0.00116
O17 0.00119 0.00031 -0.00089
O18 -0.00080 0.00060 0.00178
Sn1 -0.01584 0.00097 0.00958
Sn2 -0.00006 -0.00067 -0.00055
Sn3 0.00386 0.00585 0.00086
Sn4 -0.01271 0.00454 0.00706
Pb1 -0.00355 -0.00040 0.00105
Pb2 0.00599 -0.00236 0.00237
Pb3 0.06219 -0.00255 -0.00298
Pb4 -0.00055 -0.00283 0.00108
Pb5 -0.00243 0.00159 -0.00125

Pb3 moved by 0.00440 0.01434 0.00000
B1 -0.01100 0.00606 0.02573
B2 0.01813 -0.00191 -0.01531
B3 -0.00636 -0.00259 -0.00940
B4 -0.00089 -0.00156 -0.00456
B5 0.01616 -0.00349 -0.01483
B6 -0.01678 0.00203 0.03484
O1 0.00060 -0.00129 -0.01271
O2 -0.01240 0.00076 -0.00621
O3 0.00185 -0.00357 -0.00770
O4 -0.00397 -0.00160 -0.00147
O5 0.02448 -0.00294 -0.00239
O6 0.00097 0.00229 0.00251
O7 0.00833 0.00743 0.01967
O8 -0.00043 0.00240 0.00384
O9 0.00234 -0.00203 0.00842
O10 -0.00499 0.00272 0.01108
O11 0.01150 0.00938 -0.00572
O12 -0.00949 0.00151 0.01477
O13 -0.00583 -0.00236 -0.00038
O14 -0.00697 0.00100 -0.03064
O15 0.00348 -0.00390 -0.00766
O16 0.00236 -0.00568 -0.00359
O17 0.00296 0.00023 -0.00029
O18 -0.00090 0.00033 0.00413
Sn1 0.00477 0.02843 0.00583
Sn2 -0.00067 0.00518 0.00198
Sn3 -0.00643 0.01599 -0.01751
Sn4 0.00810 0.03452 0.00414
Pb1 0.00040 -0.01082 0.00346
Pb2 -0.00400 0.00955 -0.01595
Pb3 -0.01654 -0.07856 0.01332
Pb4 -0.00109 0.00244 0.00194
Pb5 0.00236 -0.00997 0.00066

Pb3 moved by -0.00440 -0.01434 0.00000
B1 0.01385 -0.00461 -0.02357
B2 -0.01729 0.00025 0.01437
B3 -0.00374 0.00006 -0.00466
B4 0.00191 -0.00006 -0.00029
B5 -0.01221 0.00445 0.01524
B6 0.00765 -0.00438 -0.01827
O1 0.00087 0.00291 0.01548
O2 0.00985 -0.00305 0.00280
O3 0.00166 -0.00361 -0.01020
O4 -0.00714 -0.00220 -0.00133
O5 0.00881 0.00260 0.01178
O6 -0.00608 0.00020 0.00466
O7 0.00878 0.00269 0.01177
O8 0.00017 -0.00294 -0.00215
O9 -0.00708 0.00021 -0.00515
O10 0.00839 -0.00365 -0.01164
O11 -0.00918 -0.00934 0.00398
O12 0.00694 -0.00230 -0.01001
O13 0.00864 0.00268 0.00184
O14 -0.00612 0.00212 -0.00362
O15 -0.00970 0.00518 0.00548
O16 0.00052 0.00324 0.00020
O17 0.00018 -0.00024 -0.00053
O18 -0.00083 0.00040 0.00087
Sn1 -0.00764 -0.03430 -0.00318
Sn2 0.00028 -0.00389 -0.00301
Sn3 0.00190 -0.00439 0.01470
Sn4 -0.00749 -0.02824 -0.00330
Pb1 -0.00251 0.00953 -0.00160
Pb2 0.00339 -0.01176 0.01407
Pb3 0.01583 0.07712 -0.01140
Pb4 -0.00046 -0.00616 -0.00057
Pb5 -0.00211 0.01146 -0.00274

Pb3 moved by 0.00278 0.00256 0.01452
B1 -0.00761 0.01029 0.02227
B2 -0.01202 -0.00923 -0.00829
B3 -0.00487 0.00207 0.00310
B4 0.00085 0.00151 0.00880
B5 -0.00420 -0.00661 -0.01037
B6 -0.01201 0.00903 0.03425
O1 0.00220 -0.00293 -0.00993
O2 0.00470 0.00535 0.02202
O3 0.00416 -0.00585 -0.01663
O4 -0.00710 0.00122 -0.00928
O5 0.02629 -0.00814 0.00268
O6 -0.00366 -0.00419 0.01275
O7 0.00670 0.00374 0.00660
O8 -0.00284 -0.00119 -0.00819
O9 -0.00300 0.00118 0.00833
O10 0.00302 0.00487 -0.00564
O11 -0.00370 -0.00314 0.01889
O12 0.00238 0.00374 -0.00422
O13 0.00238 0.00852 0.02240
O14 -0.00605 -0.00173 -0.02978
O15 0.00604 -0.00691 -0.00139
O16 -0.00008 -0.00774 0.00972
O17 0.00104 0.00324 -0.00882
O18 0.00158 -0.00219 -0.00638
Sn1 0.00700 0.00811 -0.02142
Sn2 -0.00026 0.00063 0.00762
Sn3 -0.00206 -0.00475 0.01232
Sn4 0.00927 0.01429 -0.02005
Pb1 -0.00091 0.00022 0.01535
Pb2 0.00064 -0.01203 0.01271
Pb3 -0.00751 -0.00304 -0.08282
Pb4 -0.00072 -0.00041 0.01029
Pb5 0.00038 0.00206 0.01316

Pb3 moved by -0.00278 -0.00256 -0.01452
B1 0.01040 -0.00906 -0.02013
B2 0.01258 0.00766 0.00766
B3 -0.00524 -0.00460 -0.01716
B4 0.00018 -0.00313 -0.01365
B5 0.00849 0.00744 0.01042
B6 0.00297 -0.01107 -0.01757
O1 -0.00073 0.00454 0.01263
O2 -0.00695 -0.00779 -0.02540
O3 -0.00064 -0.00132 -0.00127
O4 -0.00401 -0.00501 0.00647
O5 0.00707 0.00764 0.00680
O6 -0.00159 0.00651 -0.00554
O7 0.01041 0.00642 0.02485
O8 0.00259 0.00061 0.00988
O9 -0.00170 -0.00301 -0.00495
O10 0.00027 -0.00565 0.00511
O11 0.00600 0.00330 -0.02053
O12 -0.00484 -0.00463 0.00896
O13 0.00014 -0.00803 -0.02085
O14 -0.00705 0.00484 -0.00446
O15 -0.01233 0.00830 -0.00088
O16 0.00296 0.00520 -0.01337
O17 0.00210 -0.00325 0.00802
O18 -0.00331 0.00291 0.01138
Sn1 -0.00993 -0.01409 0.02382
Sn2 -0.00014 0.00065 -0.00863
Sn3 -0.00257 0.01624 -0.01516
Sn4 -0.00855 -0.00784 0.02110
Pb1 -0.00119 -0.00148 -0.01342
Pb2 -0.00119 0.00993 -0.01456
Pb3 0.00682 0.00163 0.08465
Pb4 -0.00083 -0.00329 -0.00892
Pb5 -0.00015 -0.00060 -0.01528

Pb4 moved by 0.01500 0.00008 0.00005
B1 0.00096 0.00093 0.00105
B2 -0.00010 -0.00082 -0.00031
B3 -0.00526 -0.00183 -0.00642
B4 0.06020 -0.00611 -0.02347
B5 0.00236 0.00024 0.00070
B6 -0.01128 0.00035 -0.00025
O1 0.00067 0.00084 0.00132
O2 -0.00105 -0.00126 -0.00190
O3 0.00257 -0.00393 -0.00825
O4 -0.00614 -0.00172 -0.00042
O5 0.02116 -0.00161 0.00468
O6 -0.00374 0.00140 0.00614
O7 0.00893 0.00512 0.01599
O8 -0.00685 -0.00010 0.01210
O9 -0.00268 -0.00104 0.00095
O10 -0.00029 -0.00332 -0.00050
O11 0.00132 -0.00058 -0.00015
O12 -0.00162 -0.00094 0.00195
O13 0.00114 0.00041 0.00007
O14 0.00458 -0.01488 -0.02476
O15 -0.00262 0.00191 -0.00209
O16 0.00165 -0.00092 -0.00172
O17 0.00973 -0.01772 0.02828
O18 0.03920 0.04015 -0.00407
Sn1 -0.00027 -0.00301 0.00183
Sn2 -0.00016 0.00157 -0.00069
Sn3 0.00307 0.00676 -0.00276
Sn4 0.00052 0.00295 0.00108
Pb1 0.01077 0.00784 0.00826
Pb2 0.00119 -0.00199 -0.00248
Pb3 -0.00036 -0.00064 0.00090
Pb4 -0.12088 -0.00602 -0.00771
Pb5 -0.00669 -0.00204 0.00268

Pb4 moved by -0.01500 -0.00008 -0.00005
B1 0.00180 0.00058 0.00128
B2 0.00081 -0.00088 -0.00059
B3 -0.00481 -0.00067 -0.00765
B4 -0.05991 0.00398 0.01959
B5 0.00176 0.00069 -0.00029
B6 0.00240 -0.00271 0.01693
O1 0.00078 0.00078 0.00140
O2 -0.00112 -0.00129 -0.00145
O3 0.00094 -0.00322 -0.00967
O4 -0.00498 -0.00207 -0.00239
O5 0.01195 0.00119 0.00471
O6 -0.00185 0.00015 0.00020
O7 0.00820 0.00496 0.01541
O8 0.00670 -0.00044 -0.01066
O9 -0.00186 -0.00061 0.00207
O10 0.00367 0.00246 -0.00007
O11 0.00043 0.00010 -0.00066
O12 -0.00097 0.00015 0.00287
O13 0.00142 0.00016 0.00137
O14 -0.01794 0.01784 -0.00961
O15 -0.00355 -0.00060 -0.00013
O16 0.00158 -0.00084 -0.00108
O17 -0.00578 0.01677 -0.02763
O18 -0.04556 -0.04242 0.01033
Sn1 -0.00277 -0.00299 0.00084
Sn2 -0.00026 -0.00035 -0.00033
Sn3 -0.00759 0.00502 -0.00022
Sn4 0.00028 0.00347 -0.00026
Pb1 -0.01301 -0.00941 -0.00660
Pb2 -0.00182 -0.00015 0.00064
Pb3 0.00007 -0.00018 0.00053
Pb4 0.12398 0.00703 0.00597
Pb5 0.00702 0.00351 -0.00482

Pb4 moved by 0.00440 0.01434 0.00000
B1 0.00267 0.00037 0.00426
B2 0.00043 -0.00028 -0.00058
B3 -0.00484 0.00583 -0.00489
B4 0.01123 -0.00258 -0.02622
B5 0.00085 -0.00056 -0.00442
B6 0.00149 0.00350 0.03412
O1 0.00250 -0.00663 -0.00304
O2 -0.00130 -0.00007 -0.00187
O3 -0.00123 -0.01112 -0.00674
O4 -0.00567 -0.00961 0.00242
O5 0.00758 0.00179 -0.00513
O6 0.00119 -0.00090 -0.01031
O7 0.00995 -0.00463 0.01507
O8 0.00449 0.00470 0.01742
O9 0.00073 -0.00675 0.00563
O10 -0.00317 -0.01082 0.00135
O11 0.00035 0.00030 -0.00046
O12 -0.00113 0.00157 0.00288
O13 0.00234 0.00140 0.00364
O14 -0.01817 0.05585 0.00674
O15 -0.00440 -0.00011 -0.00079
O16 0.00199 -0.00148 -0.00271
O17 -0.02417 0.03094 -0.02441
O18 0.05746 0.05475 -0.01147
Sn1 -0.00088 -0.01015 0.00709
Sn2 0.00021 0.01534 0.00027
Sn3 -0.00020 0.01994 -0.00791
Sn4 0.00049 0.00252 -0.00062
Pb1 0.00070 0.03196 0.00965
Pb2 0.00017 -0.00743 -0.00280
Pb3 0.00068 0.00355 0.00130
Pb4 -0.04070 -0.16957 0.01545
Pb5 -0.00162 0.00841 -0.01289

Pb4 moved by -0.00440 -0.01434 0.00000
B1 0.00014 0.00113 -0.00182
B2 0.00028 -0.00141 -0.00032
B3 -0.00526 -0.00838 -0.00915
B4 -0.01071 0.00089 0.02127
B5 0.00336 0.00150 0.00474
B6 -0.01040 -0.00597 -0.01757
O1 -0.00102 0.00808 0.00563
O2 -0.00087 -0.00249 -0.00149
O3 0.00472 0.00391 -0.01119
O4 -0.00546 0.00575 -0.00522
O5 0.02558 -0.00224 0.01452
O6 -0.00677 0.00248 0.01665
O7 0.00719 0.01477 0.01643
O8 -0.00465 -0.00521 -0.01556
O9 -0.00532 0.00514 -0.00265
O10 0.00651 0.00990 -0.00186
O11 0.00141 -0.00076 -0.00036
O12 -0.00145 -0.00232 0.00195
O13 0.00021 -0.00083 -0.00217
O14 0.00617 -0.05514 -0.04333
O15 -0.00182 0.00140 -0.00145
O16 0.00125 -0.00028 -0.00014
O17 0.02782 -0.03098 0.02434
O18 -0.06322 -0.05610 0.01756
Sn1 -0.00215 0.00415 -0.00436
Sn2 -0.00062 -0.01389 -0.00123
Sn3 -0.00433 -0.00842 0.00495
Sn4 0.00030 0.00389 0.00145
Pb1 -0.00304 -0.03310 -0.00791
Pb2 -0.00077 0.00512 0.00086
Pb3 -0.00097 -0.00436 0.00013
Pb4 0.04199 0.17049 -0.01341
Pb5 0.00194 -0.00673 0.01069

Pb4 moved by 0.00278 0.00256 0.01452
B1 0.00126 0.00181 0.00959
B2 0.00100 0.00054 0.01099
B3 -0.00689 -0.00513 -0.02085
B4 0.03457 -0.01069 -0.01377
B5 0.00383 0.00090 0.00563
B6 -0.00177 0.01091 0.04582
O1 -0.00114 0.00135 -0.00435
O2 -0.00255 -0.00461 -0.01142
O3 -0.00163 -0.00224 -0.00154
O4 -0.00405 -0.00468 0.00886
O5 0.00439 -0.00211 -0.00706
O6 0.00291 -0.00112 -0.01200
O7 0.01239 0.00551 0.02748
O8 -0.00406 -0.00119 -0.00749
O9 -0.00338 0.00070 -0.00203
O10 0.00263 -0.00070 -0.00181
O11 0.00052 0.00177 -0.00765
O12 0.00131 -0.00136 -0.00574
O13 0.00109 -0.00206 -0.00442
O14 -0.01242 0.03707 0.01243
O15 -0.00485 0.00421 -0.00779
O16 0.00312 -0.00104 -0.00810
O17 0.02635 -0.03422 0.05641
O18 -0.00867 0.01099 0.03142
Sn1 -0.00078 -0.00655 0.01297
Sn2 -0.00066 0.00957 -0.00206
Sn3 -0.00231 -0.00076 -0.00151
Sn4 0.00080 0.00122 0.00679
Pb1 -0.00404 0.01394 -0.01491
Pb2 -0.00055 0.00441 0.01029
Pb3 -0.00046 0.00164 0.01029
Pb4 -0.03269 -0.01378 -0.13189
Pb5 -0.00323 -0.01435 0.01745

Pb4 moved by -0.00278 -0.00256 -0.01452
B1 0.00150 -0.00030 -0.00724
B2 -0.00030 -0.00223 -0.01186
B3 -0.00320 0.00258 0.00673
B4 -0.03316 0.00881 0.00850
B5 0.00034 0.00005 -0.00514
B6 -0.00699 -0.01377 -0.02970
O1 0.00258 0.00028 0.00707
O2 0.00038 0.00204 0.00805
O3 0.00511 -0.00497 -0.01630
O4 -0.00702 0.00085 -0.01160
O5 0.02890 0.00175 0.01656
O6 -0.00857 0.00271 0.01843
O7 0.00473 0.00463 0.00397
O8 0.00389 0.00075 0.00933
O9 -0.00122 -0.00227 0.00494
O10 0.00074 -0.00018 0.00117
O11 0.00125 -0.00224 0.00682
O12 -0.00389 0.00057 0.01053
O13 0.00144 0.00261 0.00579
O14 0.00023 -0.03655 -0.04841
O15 -0.00132 -0.00289 0.00554
O16 0.00011 -0.00071 0.00528
O17 -0.02107 0.03180 -0.05453
O18 0.00721 -0.01013 -0.02630
Sn1 -0.00229 0.00064 -0.01037
Sn2 0.00026 -0.00812 0.00108
Sn3 -0.00228 0.01231 -0.00127
Sn4 0.00000 0.00521 -0.00594
Pb1 0.00189 -0.01519 0.01696
Pb2 -0.00005 -0.00654 -0.01212
Pb3 0.00016 -0.00252 -0.00884
Pb4 0.02717 0.01536 0.13234
Pb5 0.00349 0.01562 -0.01944

Pb5 moved by 0.01500 0.00008 0.00005
B1 0.02906 0.00194 0.01372
B2 -0.01147 -0.00290 0.00442
B3 -0.01461 -0.00229 -0.00146
B4 0.03749 0.00871 0.01150
B5 0.00195 0.00039 -0.00044
B6 -0.00487 -0.00127 0.00731
O1 0.00182 -0.00381 -0.00101
O2 0.00009 -0.00138 -0.00364
O3 0.00657 -0.00512 -0.00820
O4 -0.00310 0.00041 0.00012
O5 0.01702 -0.00038 0.00508
O6 -0.00307 0.00050 0.00357
O7 0.00906 0.00379 0.01195
O8 -0.00366 -0.00605 0.00051
O9 -0.00210 -0.00126 0.00191
O10 0.00148 -0.00092 -0.00003
O11 0.00399 0.00323 0.00264
O12 0.00558 0.00471 0.00387
O13 0.00137 0.00113 0.00150
O14 -0.00674 0.00250 -0.01577
O15 -0.00966 -0.00056 -0.00412
O16 0.00121 0.00195 -0.00763
O17 0.00553 0.00169 -0.01403
O18 -0.00438 0.00072 -0.00380
Sn1 -0.00159 -0.00257 0.00102
Sn2 0.01170 0.00066 -0.00558
Sn3 -0.00236 0.00697 -0.00134
Sn4 -0.00521 0.00162 -0.00024
Pb1 0.00061 -0.00045 0.00121
Pb2 0.01156 -0.00677 -0.00728
Pb3 0.00239 0.00109 0.00030
Pb4 -0.00759 -0.00165 -0.00151
Pb5 -0.06806 -0.00465 0.00548

Pb5 moved by -0.01500 -0.00008 -0.00005
B1 -0.02613 -0.00073 -0.01068
B2 0.01232 0.00114 -0.00552
B3 0.00439 -0.00019 -0.01250
B4 -0.03692 -0.01009 -0.01707
B5 0.00223 0.00056 0.00087
B6 -0.00415 -0.00112 0.00906
O1 0.00066 0.00497 0.00371
O2 -0.00228 -0.00118 0.00036
O3 -0.00315 -0.00216 -0.00970
O4 -0.00795 -0.00420 -0.00288
O5 0.01621 -0.00005 0.00433
O6 -0.00256 0.00105 0.00289
O7 0.00807 0.00632 0.01944
O8 0.00230 0.00611 0.00084
O9 -0.00249 -0.00034 0.00105
O10 0.00189 0.00002 -0.00056
O11 -0.00235 -0.00370 -0.00344
O12 -0.00811 -0.00523 0.00109
O13 0.00118 -0.00059 -0.00009
O14 -0.00635 0.00066 -0.01843
O15 0.00324 0.00182 0.00188
O16 0.00220 -0.00377 0.00472
O17 -0.00192 -0.00127 0.01256
O18 0.00273 0.00001 0.00893
Sn1 -0.00142 -0.00343 0.00163
Sn2 -0.01195 0.00039 0.00432
Sn3 -0.00222 0.00463 -0.00151
Sn4 0.00599 0.00485 0.00105
Pb1 -0.00272 -0.00082 0.00065
Pb2 -0.01229 0.00486 0.00562
Pb3 -0.00270 -0.00192 0.00114
Pb4 0.00611 -0.00213 0.00292
Pb5 0.06818 0.00549 -0.00666

Pb5 moved by 0.00440 0.01434 0.00000
B1 0.01464 -0.00323 -0.01657
B2 -0.01376 0.00211 0.03169
B3 -0.01920 0.00377 0.01939
B4 0.02020 -0.00602 -0.01884
B5 0.00108 0.00000 -0.00197
B6 -0.00537 -0.00129 0.00620
O1 -0.00402 -0.00250 0.00179
O2 -0.00293 -0.00422 -0.01808
O3 0.00362 -0.00610 -0.01087
O4 0.00130 -0.00155 -0.00870
O5 0.01809 -0.00049 0.00456
O6 -0.00248 0.00060 0.00400
O7 0.00717 -0.00130 -0.00108
O8 -0.01085 0.00508 -0.00196
O9 -0.00092 -0.00073 0.00117
O10 0.00207 -0.00077 0.00038
O11 0.01070 0.00151 -0.00766
O12 0.00478 0.01190 0.00221
O13 0.00069 0.00264 0.00423
O14 -0.00715 0.00417 -0.01393
O15 0.00275 -0.00275 0.00869
O16 -0.00318 0.00555 0.01044
O17 0.01503 0.01343 -0.00974
O18 -0.00942 0.00513 0.01454
Sn1 -0.00220 0.00247 0.00444
Sn2 0.01049 0.02965 0.00786
Sn3 -0.00276 0.01098 0.00193
Sn4 -0.00491 0.01153 -0.01683
Pb1 -0.00030 -0.00992 0.00346
Pb2 0.00704 0.02922 0.00271
Pb3 -0.00020 -0.01045 0.00388
Pb4 -0.00542 0.00657 -0.01573
Pb5 -0.02456 -0.09500 0.00843

Pb5 moved by -0.00440 -0.01434 0.00000
B1 -0.01224 0.00481 0.01894
B2 0.01425 -0.00376 -0.03222
B3 0.00920 -0.00638 -0.03366
B4 -0.01912 0.00444 0.01392
B5 0.00309 0.00094 0.00241
B6 -0.00364 -0.00110 0.01020
O1 0.00569 0.00384 0.00094
O2 0.00077 0.00160 0.01460
O3 -0.00041 -0.00195 -0.00776
O4 -0.01245 -0.00232 0.00598
O5 0.01513 0.00005 0.00484
O6 -0.00315 0.00095 0.00245
O7 0.00996 0.01149 0.03260
O8 0.01030 -0.00534 0.00367
O9 -0.00367 -0.00086 0.00178
O10 0.00130 -0.00013 -0.00098
O11 -0.00884 -0.00185 0.00682
O12 -0.00683 -0.01109 0.00346
O13 0.00185 -0.00209 -0.00283
O14 -0.00594 -0.00103 -0.02030
O15 -0.00902 0.00383 -0.01075
O16 0.00651 -0.00741 -0.01320
O17 -0.01127 -0.01282 0.00775
O18 0.00774 -0.00445 -0.00960
Sn1 -0.00083 -0.00843 -0.00175
Sn2 -0.01110 -0.02850 -0.00893
Sn3 -0.00181 0.00059 -0.00481
Sn4 0.00580 -0.00510 0.01776
Pb1 -0.00182 0.00872 -0.00159
Pb2 -0.00749 -0.03130 -0.00460
Pb3 -0.00009 0.00957 -0.00245
Pb4 0.00389 -0.01035 0.01711
Pb5 0.02427 0.09537 -0.00975

Pb5 moved by 0.00278 0.00256 0.01452
B1 -0.00070 -0.00654 -0.01503
B2 -0.00533 0.01055 0.02610
B3 -0.01303 0.00767 0.01599
B4 -0.01575 -0.00784 -0.00616
B5 0.00272 0.00219 0.01173
B6 -0.00423 -0.00007 0.02015
O1 -0.00186 0.01014 0.02509
O2 -0.00225 -0.00593 -0.01516
O3 0.00191 -0.00365 0.00615
O4 0.00287 -0.00701 -0.00466
O5 0.01444 0.00236 -0.00293
O6 -0.00061 -0.00040 -0.00505
O7 0.00741 -0.00134 0.00218
O8 0.01216 0.00366 0.02789
O9 -0.00415 0.00189 -0.00630
O10 0.00429 -0.00116 -0.00754
O11 0.01054 -0.00709 -0.00339
O12 -0.00193 -0.00056 0.01045
O13 -0.00036 -0.00012 -0.00846
O14 -0.00798 0.00079 -0.02687
O15 -0.00287 0.00451 0.00273
O16 0.00063 0.00582 -0.00475
O17 -0.00622 -0.00642 0.02634
O18 0.00347 0.00312 -0.00553
Sn1 -0.00148 -0.00132 0.01022
Sn2 0.01024 0.01334 -0.01661
Sn3 -0.00253 0.00664 0.00689
Sn4 -0.00067 -0.00706 0.01384
Pb1 -0.00088 0.00077 0.01395
Pb2 0.00804 0.00671 -0.02342
Pb3 0.00033 -0.00032 0.01516
Pb4 0.00114 -0.01331 0.01749
Pb5 -0.00735 -0.01005 -0.10046

Pb5 moved by -0.00278 -0.00256 -0.01452
B1 0.00367 0.00792 0.01695
B2 0.00605 -0.01183 -0.02672
B3 0.00295 -0.01044 -0.03029
B4 0.01663 0.00642 0.00154
B5 0.00145 -0.00124 -0.01130
B6 -0.00479 -0.00233 -0.00376
O1 0.00326 -0.00862 -0.02223
O2 0.00006 0.00331 0.01178
O3 0.00130 -0.00463 -0.02512
O4 -0.01409 0.00327 0.00186
O5 0.01878 -0.00281 0.01234
O6 -0.00502 0.00193 0.01150
O7 0.00973 0.01150 0.02926
O8 -0.01268 -0.00391 -0.02624
O9 -0.00043 -0.00348 0.00925
O10 -0.00091 0.00027 0.00695
O11 -0.00867 0.00656 0.00264
O12 -0.00043 0.00060 -0.00507
O13 0.00290 0.00072 0.00987
O14 -0.00510 0.00233 -0.00734
O15 -0.00332 -0.00330 -0.00469
O16 0.00255 -0.00745 0.00208
O17 0.01012 0.00731 -0.02837
O18 -0.00507 -0.00253 0.01049
Sn1 -0.00153 -0.00461 -0.00754
Sn2 -0.01075 -0.01206 0.01585
Sn3 -0.00203 0.00492 -0.00975
Sn4 0.00138 0.01334 -0.01298
Pb1 -0.00124 -0.00202 -0.01212
Pb2 -0.00859 -0.00891 0.02131
Pb3 -0.00061 -0.00052 -0.01364
Pb4 -0.00262 0.00971 -0.01616
Pb5 0.00712 0.01056 0.09968
```

### The stretched cell

Its vectors, as rows in Å, are:

```
 5.0450   0.0301   0.0172
 2.4540   8.1192  -0.0213
 2.4886   2.2972  12.9654
```

It returned this stress in GPa, positive in tension:

```
 0.2525  -0.0009   0.0061
-0.0009   0.2318   0.0036
 0.0061   0.0036   0.2538
```

So its pressure is -0.2451 GPa from the relaxed cell's -0.0009, at a volume +1.20% from it. The largest force left on an atom is 18.6 meV/Å. Its displaced cells returned these forces in eV/Å, with the shifts in Å:

```
at rest
B1 0.00149 0.00062 0.00111
B2 0.00042 -0.00068 -0.00022
B3 -0.00450 -0.00049 -0.00678
B4 0.00050 -0.00077 -0.00238
B5 0.00187 0.00035 0.00003
B6 -0.00432 -0.00115 0.00857
O1 0.00072 0.00070 0.00139
O2 -0.00109 -0.00124 -0.00178
O3 0.00183 -0.00308 -0.00883
O4 -0.00548 -0.00155 -0.00168
O5 0.01678 0.00065 0.00422
O6 -0.00250 0.00062 0.00355
O7 0.00768 0.00330 0.01572
O8 -0.00007 -0.00020 0.00087
O9 -0.00211 -0.00051 0.00171
O10 0.00166 -0.00037 -0.00019
O11 0.00082 -0.00037 -0.00047
O12 -0.00115 -0.00020 0.00226
O13 0.00122 0.00019 0.00071
O14 -0.00721 0.00076 -0.01716
O15 -0.00324 0.00057 -0.00108
O16 0.00159 -0.00086 -0.00140
O17 0.00154 0.00005 -0.00041
O18 -0.00096 0.00044 0.00242
Sn1 -0.00145 -0.00252 0.00129
Sn2 -0.00009 0.00059 -0.00049
Sn3 -0.00226 0.00559 -0.00173
Sn4 0.00024 0.00297 0.00048
Pb1 -0.00084 -0.00055 0.00089
Pb2 -0.00029 -0.00107 -0.00089
Pb3 -0.00016 -0.00038 0.00070
Pb4 -0.00076 -0.00203 0.00056
Pb5 0.00010 0.00062 -0.00096

B1 moved by 0.01500 0.00009 0.00005
B1 -0.71379 0.08837 -0.03241
B2 0.00361 -0.00168 0.00030
B3 -0.00242 -0.00061 -0.00551
B4 0.00184 -0.00179 -0.00190
B5 0.00375 0.00089 0.00325
B6 -0.00136 -0.00106 0.00768
O1 0.09344 0.00088 0.07784
O2 -0.00206 0.00004 -0.00235
O3 0.00569 -0.00282 -0.01033
O4 -0.00667 -0.00222 -0.00395
O5 0.01467 0.00341 0.00231
O6 -0.00076 0.00575 0.00644
O7 0.00715 0.00277 0.01439
O8 -0.00028 0.00338 0.00181
O9 -0.00407 -0.00111 0.00143
O10 0.00223 -0.00078 -0.00177
O11 0.00111 -0.00200 -0.00300
O12 -0.00224 0.00084 0.00075
O13 -0.00150 -0.00512 -0.00836
O14 -0.00770 0.00002 -0.01714
O15 0.36571 -0.04399 0.06376
O16 0.17190 -0.04941 -0.10795
O17 -0.00146 -0.00340 0.00494
O18 -0.00209 0.00092 0.00355
Sn1 -0.00310 -0.00672 0.00327
Sn2 -0.00782 0.00843 0.00165
Sn3 -0.00261 0.00673 -0.00095
Sn4 0.07627 0.00899 0.01812
Pb1 -0.00129 -0.00149 0.00177
Pb2 0.00012 -0.00423 -0.00283
Pb3 -0.01307 -0.00945 -0.00428
Pb4 -0.00125 -0.00056 0.00015
Pb5 0.02806 0.00702 -0.01069

B1 moved by -0.01500 -0.00009 -0.00005
B1 0.68186 -0.08390 0.01114
B2 -0.00274 0.00035 -0.00069
B3 -0.00650 -0.00038 -0.00808
B4 -0.00079 0.00021 -0.00286
B5 0.00000 -0.00019 -0.00316
B6 -0.00729 -0.00124 0.00947
O1 -0.09083 0.00053 -0.07634
O2 -0.00013 -0.00254 -0.00124
O3 -0.00202 -0.00326 -0.00728
O4 -0.00434 -0.00088 0.00050
O5 0.01890 -0.00213 0.00614
O6 -0.00427 -0.00457 0.00064
O7 0.00819 0.00383 0.01705
O8 0.00021 -0.00380 -0.00007
O9 -0.00015 0.00011 0.00198
O10 0.00110 0.00003 0.00137
O11 0.00055 0.00124 0.00205
O12 -0.00008 -0.00131 0.00372
O13 0.00381 0.00555 0.00977
O14 -0.00671 0.00149 -0.01719
O15 -0.32936 0.03686 -0.05480
O16 -0.17812 0.05291 0.11828
O17 0.00446 0.00343 -0.00565
O18 0.00014 -0.00004 0.00132
Sn1 0.00019 0.00175 -0.00071
Sn2 0.00747 -0.00725 -0.00254
Sn3 -0.00190 0.00445 -0.00249
Sn4 -0.07526 -0.00366 -0.01632
Pb1 -0.00040 0.00037 0.00003
Pb2 -0.00070 0.00210 0.00103
Pb3 0.01271 0.00875 0.00573
Pb4 -0.00028 -0.00346 0.00093
Pb5 -0.02772 -0.00536 0.00826

B1 moved by 0.00434 0.01436 -0.00004
B1 -0.11619 -0.23786 -0.05906
B2 0.00336 -0.00044 -0.00194
B3 -0.00322 0.00026 -0.00448
B4 -0.00041 -0.00171 -0.00200
B5 0.00200 0.00091 0.00211
B6 -0.00387 -0.00089 0.01011
O1 0.02724 0.07789 0.03686
O2 -0.00135 -0.00111 -0.00144
O3 0.00383 -0.00362 -0.01069
O4 -0.00653 -0.00152 -0.00396
O5 0.01631 0.00156 0.00290
O6 -0.00157 0.00248 0.00295
O7 0.00702 0.00231 0.01370
O8 -0.00115 0.00141 0.00138
O9 -0.00262 -0.00039 0.00049
O10 0.00209 -0.00062 -0.00134
O11 -0.00082 -0.00346 -0.00024
O12 -0.00176 -0.00169 0.00450
O13 0.00205 -0.00152 -0.00076
O14 -0.00749 0.00041 -0.01838
O15 0.05790 0.06146 0.00813
O16 0.01811 0.08536 0.01293
O17 0.00124 0.00070 -0.00083
O18 -0.00075 0.00069 0.00213
Sn1 -0.00165 -0.00423 0.00235
Sn2 -0.00147 0.01026 0.01447
Sn3 -0.00226 0.00607 -0.00018
Sn4 0.00764 0.00778 -0.00791
Pb1 -0.00110 -0.00110 0.00283
Pb2 -0.00028 0.00357 -0.00380
Pb3 -0.00350 0.00185 0.00781
Pb4 -0.00071 -0.00202 0.00155
Pb5 0.00989 -0.00277 -0.01018

B1 moved by -0.00434 -0.01436 0.00004
B1 0.11936 0.23986 0.06207
B2 -0.00243 -0.00093 0.00158
B3 -0.00575 -0.00125 -0.00906
B4 0.00139 0.00014 -0.00281
B5 0.00173 -0.00021 -0.00209
B6 -0.00478 -0.00140 0.00703
O1 -0.02510 -0.07569 -0.03234
O2 -0.00089 -0.00138 -0.00220
O3 -0.00015 -0.00255 -0.00700
O4 -0.00445 -0.00160 0.00052
O5 0.01725 -0.00027 0.00555
O6 -0.00342 -0.00124 0.00415
O7 0.00832 0.00428 0.01772
O8 0.00100 -0.00179 0.00040
O9 -0.00158 -0.00061 0.00293
O10 0.00122 -0.00012 0.00097
O11 0.00243 0.00265 -0.00076
O12 -0.00053 0.00130 0.00001
O13 0.00034 0.00191 0.00227
O14 -0.00693 0.00111 -0.01594
O15 -0.06716 -0.06093 -0.01074
O16 -0.01312 -0.08812 -0.01768
O17 0.00186 -0.00060 0.00002
O18 -0.00117 0.00020 0.00274
Sn1 -0.00123 -0.00077 0.00025
Sn2 0.00134 -0.00889 -0.01559
Sn3 -0.00225 0.00513 -0.00328
Sn4 -0.00720 -0.00165 0.00887
Pb1 -0.00059 -0.00002 -0.00104
Pb2 -0.00033 -0.00565 0.00197
Pb3 0.00312 -0.00270 -0.00623
Pb4 -0.00081 -0.00203 -0.00045
Pb5 -0.00948 0.00382 0.00815

B1 moved by 0.00279 0.00257 0.01451
B1 -0.12110 -0.08792 -0.64665
B2 0.00202 -0.00029 -0.01350
B3 0.00006 0.00349 0.00794
B4 -0.00087 -0.00205 0.00443
B5 0.00356 0.00255 0.01514
B6 -0.00434 0.00023 0.02228
O1 0.08877 0.01956 0.30823
O2 0.00240 -0.00267 0.00459
O3 0.00965 -0.00074 -0.01812
O4 -0.00896 0.00093 -0.01457
O5 0.01479 0.00432 -0.00387
O6 -0.00065 -0.00085 -0.00606
O7 0.00510 -0.00231 0.00265
O8 -0.00335 0.01095 -0.00037
O9 -0.00554 0.00146 -0.00654
O10 0.00486 -0.00112 -0.00926
O11 0.00097 -0.00613 0.00961
O12 -0.00406 0.00027 0.01409
O13 0.00015 -0.00304 -0.01241
O14 -0.00805 -0.00284 -0.02837
O15 0.12676 -0.00867 0.10322
O16 -0.09586 0.06412 0.18381
O17 -0.00239 0.00000 -0.00143
O18 -0.00039 -0.00002 -0.00143
Sn1 0.00010 -0.00811 0.00540
Sn2 -0.01246 0.02804 0.04270
Sn3 -0.00276 0.00695 0.00894
Sn4 -0.00636 -0.01556 0.02361
Pb1 -0.00199 -0.00319 0.01374
Pb2 0.00037 -0.00071 -0.01582
Pb3 0.00305 0.02293 0.01772
Pb4 -0.00102 0.00109 0.00830
Pb5 0.01755 -0.02068 -0.01800

B1 moved by -0.00279 -0.00257 -0.01451
B1 0.14510 0.08898 0.68404
B2 -0.00116 -0.00107 0.01309
B3 -0.00901 -0.00450 -0.02159
B4 0.00186 0.00049 -0.00924
B5 0.00015 -0.00185 -0.01512
B6 -0.00432 -0.00252 -0.00517
O1 -0.10055 -0.02027 -0.34598
O2 -0.00458 0.00018 -0.00814
O3 -0.00608 -0.00541 0.00052
O4 -0.00202 -0.00407 0.01111
O5 0.01878 -0.00305 0.01234
O6 -0.00437 0.00204 0.01317
O7 0.01025 0.00893 0.02883
O8 0.00329 -0.01148 0.00213
O9 0.00134 -0.00247 0.00996
O10 -0.00155 0.00038 0.00891
O11 0.00066 0.00539 -0.01055
O12 0.00174 -0.00070 -0.00961
O13 0.00220 0.00348 0.01393
O14 -0.00636 0.00436 -0.00593
O15 -0.13048 0.00894 -0.10696
O16 0.08868 -0.06230 -0.17913
O17 0.00551 0.00014 0.00056
O18 -0.00153 0.00090 0.00628
Sn1 -0.00298 0.00314 -0.00287
Sn2 0.01226 -0.02733 -0.04455
Sn3 -0.00174 0.00421 -0.01243
Sn4 0.00707 0.02120 -0.02268
Pb1 0.00030 0.00210 -0.01198
Pb2 -0.00097 -0.00135 0.01411
Pb3 -0.00340 -0.02343 -0.01617
Pb4 -0.00050 -0.00514 -0.00719
Pb5 -0.01757 0.02209 0.01629

B2 moved by 0.01500 0.00009 0.00005
B1 0.00465 0.00268 0.00173
B2 -0.65067 -0.05952 0.00651
B3 -0.00308 -0.00040 -0.00621
B4 0.00402 0.00049 -0.00022
B5 0.00351 -0.00058 -0.00084
B6 -0.00095 -0.00170 0.00927
O1 0.00097 0.00048 0.00037
O2 0.12323 0.01120 0.10898
O3 0.00210 0.00003 -0.00728
O4 -0.00627 -0.00062 -0.00281
O5 0.01377 0.00139 0.00047
O6 0.00242 0.00309 0.00321
O7 0.00746 0.00204 0.01532
O8 -0.00031 -0.00338 -0.00432
O9 -0.00454 -0.00551 0.00744
O10 0.00026 -0.00032 0.00170
O11 0.30373 0.04776 0.00834
O12 0.14877 -0.00018 -0.13238
O13 0.00047 0.00177 0.00242
O14 -0.00827 0.00069 -0.01826
O15 -0.00347 -0.00178 -0.00227
O16 -0.00076 -0.00095 -0.00221
O17 0.00045 0.00146 -0.00026
O18 -0.00093 0.00002 0.00059
Sn1 -0.01061 0.00719 0.01140
Sn2 -0.00111 -0.00116 0.00140
Sn3 -0.00308 0.00874 -0.00351
Sn4 -0.00060 0.00539 -0.00046
Pb1 -0.00119 -0.00185 0.00181
Pb2 0.05715 -0.01132 0.02158
Pb3 0.03571 0.00695 -0.02009
Pb4 -0.00123 -0.00165 0.00132
Pb5 -0.01157 -0.01042 -0.00271

B2 moved by -0.01500 -0.00009 -0.00005
B1 -0.00166 -0.00145 0.00047
B2 0.68993 0.06518 0.00031
B3 -0.00591 -0.00059 -0.00736
B4 -0.00306 -0.00205 -0.00456
B5 0.00020 0.00129 0.00090
B6 -0.00777 -0.00058 0.00789
O1 0.00045 0.00093 0.00242
O2 -0.12485 -0.01261 -0.10651
O3 0.00156 -0.00617 -0.01038
O4 -0.00470 -0.00246 -0.00055
O5 0.01983 -0.00007 0.00808
O6 -0.00740 -0.00189 0.00383
O7 0.00790 0.00457 0.01612
O8 0.00026 0.00299 0.00607
O9 0.00037 0.00455 -0.00409
O10 0.00308 -0.00042 -0.00210
O11 -0.34412 -0.05676 -0.01197
O12 -0.14749 -0.00023 0.12667
O13 0.00198 -0.00141 -0.00099
O14 -0.00612 0.00082 -0.01607
O15 -0.00301 0.00295 0.00011
O16 0.00394 -0.00075 -0.00055
O17 0.00265 -0.00138 -0.00059
O18 -0.00098 0.00086 0.00426
Sn1 0.00786 -0.01219 -0.00888
Sn2 0.00093 0.00231 -0.00236
Sn3 -0.00142 0.00241 0.00007
Sn4 0.00108 0.00055 0.00143
Pb1 -0.00050 0.00077 -0.00002
Pb2 -0.05829 0.00967 -0.02425
Pb3 -0.03632 -0.00810 0.02196
Pb4 -0.00028 -0.00241 -0.00020
Pb5 0.01186 0.01170 0.00082

B2 moved by 0.00434 0.01436 -0.00004
B1 0.00141 0.00177 0.00176
B2 -0.24706 -0.27445 -0.05205
B3 -0.00358 0.00002 -0.00538
B4 0.00149 0.00005 -0.00054
B5 0.00171 -0.00025 -0.00026
B6 -0.00223 -0.00112 0.01089
O1 0.00126 0.00078 0.00120
O2 0.04519 0.08380 0.06832
O3 0.00255 -0.00062 -0.00849
O4 -0.00622 -0.00047 -0.00331
O5 0.01489 0.00084 0.00073
O6 0.00036 0.00079 0.00187
O7 0.00729 0.00261 0.01462
O8 -0.00073 -0.00260 -0.00117
O9 -0.00259 -0.00162 0.00286
O10 0.00139 -0.00001 0.00014
O11 0.13467 0.10045 -0.00136
O12 0.03982 0.07587 -0.02712
O13 -0.00114 0.00172 0.00233
O14 -0.00801 0.00020 -0.01945
O15 -0.00261 -0.00212 -0.00115
O16 0.00238 -0.00376 -0.00051
O17 0.00124 0.00106 -0.00128
O18 -0.00065 0.00001 0.00097
Sn1 -0.00317 0.01014 0.01932
Sn2 -0.00058 -0.00152 0.00044
Sn3 -0.00249 0.00640 -0.00134
Sn4 0.00060 0.00886 -0.00229
Pb1 -0.00114 -0.00149 0.00298
Pb2 0.01539 -0.00300 0.00053
Pb3 0.01670 -0.00168 -0.01421
Pb4 -0.00088 -0.00141 0.00216
Pb5 -0.00526 0.00076 0.00876

B2 moved by -0.00434 -0.01436 0.00004
B1 0.00153 -0.00052 0.00035
B2 0.25592 0.27402 0.04914
B3 -0.00540 -0.00100 -0.00819
B4 -0.00046 -0.00159 -0.00416
B5 0.00206 0.00098 0.00039
B6 -0.00645 -0.00117 0.00623
O1 0.00020 0.00064 0.00164
O2 -0.04719 -0.08763 -0.07091
O3 0.00111 -0.00550 -0.00916
O4 -0.00475 -0.00262 -0.00004
O5 0.01868 0.00049 0.00781
O6 -0.00538 0.00045 0.00525
O7 0.00807 0.00398 0.01682
O8 0.00066 0.00215 0.00283
O9 -0.00165 0.00060 0.00054
O10 0.00194 -0.00074 -0.00056
O11 -0.13960 -0.10004 -0.00011
O12 -0.04360 -0.07685 0.03357
O13 0.00363 -0.00137 -0.00098
O14 -0.00639 0.00131 -0.01486
O15 -0.00387 0.00329 -0.00098
O16 0.00075 0.00206 -0.00227
O17 0.00182 -0.00101 0.00045
O18 -0.00127 0.00086 0.00384
Sn1 0.00026 -0.01534 -0.01656
Sn2 0.00041 0.00265 -0.00143
Sn3 -0.00202 0.00478 -0.00211
Sn4 -0.00010 -0.00298 0.00330
Pb1 -0.00054 0.00043 -0.00120
Pb2 -0.01592 0.00062 -0.00236
Pb3 -0.01733 0.00117 0.01570
Pb4 -0.00065 -0.00266 -0.00104
Pb5 0.00554 0.00055 -0.01093

B2 moved by 0.00279 0.00257 0.01451
B1 0.00244 -0.00087 -0.01171
B2 -0.14565 -0.11651 -0.72296
B3 -0.00423 0.00268 0.00631
B4 0.00127 0.00272 0.01212
B5 0.00235 0.00059 0.00693
B6 -0.00137 -0.00043 0.02335
O1 0.00401 -0.00030 0.00883
O2 0.13981 0.05451 0.32758
O3 0.00451 -0.00621 -0.01930
O4 -0.00756 0.00229 -0.01006
O5 0.01319 0.00355 -0.00783
O6 0.00606 0.00205 -0.00637
O7 0.00615 -0.00277 0.00398
O8 -0.00152 -0.00301 -0.00981
O9 -0.00517 -0.00242 0.00018
O10 0.00244 -0.00065 -0.00364
O11 0.08941 0.01470 0.09387
O12 -0.09621 0.01806 0.25609
O13 -0.00521 0.01160 -0.00002
O14 -0.00928 -0.00241 -0.02980
O15 0.00075 -0.00326 0.00868
O16 -0.00171 -0.00263 0.01060
O17 -0.00038 0.00262 -0.00949
O18 0.00198 -0.00129 -0.00764
Sn1 -0.00947 0.02901 0.04651
Sn2 0.00142 -0.00530 0.00285
Sn3 -0.00311 0.00976 0.00417
Sn4 -0.00091 0.00547 -0.01192
Pb1 -0.00176 -0.00275 0.01343
Pb2 -0.00809 -0.01623 0.00519
Pb3 0.02432 -0.02022 -0.01276
Pb4 -0.00076 -0.00207 0.01237
Pb5 0.00228 0.02974 0.02028

B2 moved by -0.00279 -0.00257 -0.01451
B1 0.00055 0.00211 0.01396
B2 0.11247 0.10752 0.70201
B3 -0.00474 -0.00367 -0.01986
B4 -0.00022 -0.00426 -0.01684
B5 0.00141 0.00011 -0.00683
B6 -0.00732 -0.00185 -0.00615
O1 -0.00259 0.00172 -0.00608
O2 -0.12272 -0.05032 -0.29494
O3 -0.00083 0.00010 0.00165
O4 -0.00341 -0.00537 0.00669
O5 0.02037 -0.00220 0.01639
O6 -0.01094 -0.00085 0.01340
O7 0.00920 0.00936 0.02744
O8 0.00149 0.00255 0.01146
O9 0.00093 0.00136 0.00328
O10 0.00087 -0.00010 0.00326
O11 -0.08781 -0.01529 -0.09334
O12 0.10840 -0.01797 -0.26918
O13 0.00760 -0.01112 0.00146
O14 -0.00512 0.00391 -0.00456
O15 -0.00722 0.00441 -0.01086
O16 0.00488 0.00088 -0.01338
O17 0.00345 -0.00253 0.00865
O18 -0.00390 0.00216 0.01245
Sn1 0.00669 -0.03342 -0.04311
Sn2 -0.00162 0.00642 -0.00377
Sn3 -0.00140 0.00141 -0.00766
Sn4 0.00140 0.00045 0.01279
Pb1 0.00008 0.00166 -0.01163
Pb2 0.00729 0.01440 -0.00697
Pb3 -0.02445 0.01929 0.01395
Pb4 -0.00076 -0.00197 -0.01124
Pb5 -0.00204 -0.02892 -0.02244

B3 moved by 0.01500 0.00009 0.00005
B1 0.00353 0.00136 0.00538
B2 0.00183 -0.00015 -0.00024
B3 -0.71345 -0.02829 -0.02490
B4 0.00459 0.00183 -0.00117
B5 0.00490 0.00001 0.00103
B6 -0.00250 -0.00218 0.00800
O1 0.00009 -0.00247 -0.00840
O2 -0.00112 -0.00288 -0.00211
O3 0.14801 -0.03831 -0.12023
O4 0.34048 0.03065 0.01693
O5 0.01398 -0.00473 0.01007
O6 -0.00373 0.00079 0.00553
O7 0.13111 0.03153 0.12563
O8 -0.00133 0.00022 -0.00056
O9 -0.00512 0.00048 -0.00181
O10 0.00647 0.00159 -0.00110
O11 -0.00031 0.00128 -0.00193
O12 0.00022 0.00552 0.00331
O13 0.00031 -0.00016 -0.00061
O14 -0.00804 0.00269 -0.01544
O15 -0.00534 0.00029 -0.00189
O16 0.00261 -0.00141 -0.00330
O17 0.00284 -0.00360 -0.00261
O18 -0.00326 -0.00061 0.00161
Sn1 -0.00244 0.00075 -0.00059
Sn2 0.07547 -0.00241 0.02276
Sn3 -0.00887 0.01411 0.00845
Sn4 0.00000 0.00324 0.00141
Pb1 0.03042 0.00911 -0.02017
Pb2 -0.00014 -0.00373 0.00209
Pb3 -0.00063 -0.00169 0.00138
Pb4 -0.00114 -0.00170 -0.00149
Pb5 -0.00943 -0.01109 -0.00504

B3 moved by -0.01500 -0.00009 -0.00005
B1 -0.00052 -0.00011 -0.00311
B2 -0.00100 -0.00121 -0.00018
B3 0.66594 0.02292 0.00156
B4 -0.00356 -0.00334 -0.00355
B5 -0.00108 0.00069 -0.00098
B6 -0.00610 -0.00013 0.00916
O1 0.00123 0.00386 0.01112
O2 -0.00106 0.00039 -0.00147
O3 -0.14958 0.03505 0.11361
O4 -0.30794 -0.03022 -0.01619
O5 0.01952 0.00595 -0.00155
O6 -0.00128 0.00044 0.00158
O7 -0.11605 -0.02678 -0.10005
O8 0.00120 -0.00063 0.00228
O9 0.00084 -0.00150 0.00511
O10 -0.00315 -0.00228 0.00076
O11 0.00196 -0.00202 0.00099
O12 -0.00253 -0.00593 0.00119
O13 0.00212 0.00054 0.00203
O14 -0.00636 -0.00115 -0.01891
O15 -0.00116 0.00087 -0.00028
O16 0.00057 -0.00030 0.00049
O17 0.00028 0.00365 0.00177
O18 0.00134 0.00146 0.00321
Sn1 -0.00047 -0.00574 0.00315
Sn2 -0.07500 0.00314 -0.02277
Sn3 0.00420 -0.00296 -0.01186
Sn4 0.00048 0.00271 -0.00045
Pb1 -0.03187 -0.00985 0.02148
Pb2 -0.00044 0.00162 -0.00388
Pb3 0.00031 0.00091 0.00003
Pb4 -0.00038 -0.00235 0.00258
Pb5 0.00956 0.01230 0.00312

B3 moved by 0.00434 0.01436 -0.00004
B1 0.00194 0.00162 0.00609
B2 0.00090 -0.00004 0.00276
B3 -0.22781 -0.27739 -0.12226
B4 0.00469 0.00033 -0.00385
B5 0.00422 0.00062 0.00439
B6 -0.00524 -0.00195 0.00781
O1 0.00093 -0.00163 -0.00388
O2 -0.00157 -0.00251 -0.00415
O3 0.01808 0.07742 0.00472
O4 0.11304 0.07918 0.00152
O5 0.01677 -0.00015 0.00476
O6 -0.00277 0.00109 0.00395
O7 0.06978 0.10467 0.11122
O8 -0.00041 -0.00056 0.00105
O9 -0.00453 -0.00003 -0.00378
O10 0.00550 -0.00048 -0.00370
O11 0.00049 0.00109 -0.00311
O12 0.00026 0.00234 0.00049
O13 0.00016 -0.00099 -0.00333
O14 -0.01069 0.00386 -0.01396
O15 -0.00481 0.00093 -0.00376
O16 0.00268 -0.00140 -0.00403
O17 0.00067 -0.00473 0.00012
O18 -0.00182 -0.00095 0.00594
Sn1 -0.00164 -0.00139 0.00220
Sn2 0.01615 0.00060 -0.00323
Sn3 -0.00432 0.02291 0.01911
Sn4 0.00033 0.00322 0.00347
Pb1 0.01529 -0.00699 -0.01323
Pb2 -0.00032 -0.00310 0.00142
Pb3 -0.00063 -0.00180 0.00409
Pb4 -0.00142 0.00451 -0.00459
Pb5 -0.00389 0.00169 0.00575

B3 moved by -0.00434 -0.01436 0.00004
B1 0.00104 -0.00039 -0.00391
B2 -0.00006 -0.00132 -0.00320
B3 0.21563 0.27837 0.11518
B4 -0.00355 -0.00187 -0.00084
B5 -0.00043 0.00009 -0.00432
B6 -0.00344 -0.00037 0.00923
O1 0.00045 0.00302 0.00674
O2 -0.00062 0.00004 0.00059
O3 -0.01263 -0.08457 -0.02475
O4 -0.12104 -0.08411 -0.00442
O5 0.01682 0.00145 0.00369
O6 -0.00225 0.00016 0.00319
O7 -0.05601 -0.09730 -0.08406
O8 0.00023 0.00015 0.00061
O9 0.00028 -0.00103 0.00709
O10 -0.00217 -0.00027 0.00329
O11 0.00116 -0.00183 0.00217
O12 -0.00256 -0.00275 0.00402
O13 0.00228 0.00137 0.00473
O14 -0.00375 -0.00233 -0.02025
O15 -0.00166 0.00023 0.00161
O16 0.00048 -0.00030 0.00126
O17 0.00238 0.00474 -0.00102
O18 -0.00011 0.00184 -0.00108
Sn1 -0.00125 -0.00364 0.00037
Sn2 -0.01636 0.00087 0.00223
Sn3 -0.00021 -0.01159 -0.02281
Sn4 0.00015 0.00274 -0.00252
Pb1 -0.01673 0.00567 0.01492
Pb2 -0.00026 0.00101 -0.00318
Pb3 0.00030 0.00102 -0.00270
Pb4 -0.00013 -0.00847 0.00566
Pb5 0.00402 -0.00059 -0.00752

B3 moved by 0.00279 0.00257 0.01451
B1 0.00302 0.00289 0.01674
B2 0.00120 0.00081 0.01305
B3 -0.12998 -0.16802 -0.67471
B4 0.00294 -0.00042 -0.01396
B5 0.00455 0.00158 0.01458
B6 -0.00403 -0.00090 0.01522
O1 0.00018 -0.00149 -0.01263
O2 -0.00254 -0.00637 -0.01250
O3 -0.09697 0.06151 0.22069
O4 0.08637 0.00681 0.09229
O5 0.01366 -0.00128 0.00274
O6 -0.00201 0.00021 0.00023
O7 0.13497 0.08186 0.32082
O8 0.00296 -0.00145 0.00673
O9 -0.00597 0.00282 -0.01002
O10 0.01082 0.00161 -0.01015
O11 0.00030 0.00310 -0.00911
O12 0.00111 -0.00313 -0.00705
O13 -0.00067 -0.00342 -0.01156
O14 -0.01321 0.01269 -0.01717
O15 -0.00807 0.00309 -0.01006
O16 0.00454 -0.00154 -0.01110
O17 0.00207 -0.00719 0.00869
O18 -0.00425 -0.00066 0.01538
Sn1 -0.00218 0.00133 0.00662
Sn2 -0.00882 -0.01754 0.00878
Sn3 -0.00873 0.03326 0.04109
Sn4 0.00035 0.00190 0.01080
Pb1 0.01730 -0.01938 -0.01389
Pb2 -0.00024 -0.00564 0.00505
Pb3 -0.00118 -0.00304 0.01249
Pb4 -0.00058 0.00077 -0.01489
Pb5 0.00311 0.02524 0.01682

B3 moved by -0.00279 -0.00257 -0.01451
B1 -0.00006 -0.00166 -0.01455
B2 -0.00036 -0.00217 -0.01351
B3 0.15395 0.17586 0.68556
B4 -0.00192 -0.00115 0.00921
B5 -0.00077 -0.00087 -0.01459
B6 -0.00463 -0.00138 0.00187
O1 0.00112 0.00292 0.01549
O2 0.00036 0.00390 0.00895
O3 0.08749 -0.06352 -0.22475
O4 -0.09716 -0.01004 -0.09712
O5 0.01992 0.00260 0.00568
O6 -0.00299 0.00103 0.00688
O7 -0.13919 -0.08753 -0.32551
O8 -0.00308 0.00104 -0.00497
O9 0.00175 -0.00388 0.01335
O10 -0.00761 -0.00230 0.00985
O11 0.00135 -0.00386 0.00819
O12 -0.00344 0.00269 0.01157
O13 0.00312 0.00382 0.01303
O14 -0.00114 -0.01131 -0.01718
O15 0.00160 -0.00193 0.00790
O16 -0.00137 -0.00016 0.00834
O17 0.00101 0.00728 -0.00950
O18 0.00232 0.00155 -0.01057
Sn1 -0.00071 -0.00634 -0.00401
Sn2 0.00887 0.01842 -0.00979
Sn3 0.00403 -0.02275 -0.04529
Sn4 0.00013 0.00403 -0.00987
Pb1 -0.01918 0.01847 0.01588
Pb2 -0.00034 0.00355 -0.00689
Pb3 0.00086 0.00229 -0.01112
Pb4 -0.00096 -0.00478 0.01608
Pb5 -0.00298 -0.02379 -0.01861

B4 moved by 0.01500 0.00009 0.00005
B1 0.00280 -0.00072 -0.00030
B2 0.00395 -0.00073 -0.00003
B3 -0.00043 0.00256 -0.00566
B4 -0.66543 -0.03775 -0.01333
B5 0.00338 0.00040 0.00054
B6 -0.00190 -0.00054 0.01239
O1 0.00003 0.00308 0.00417
O2 -0.00190 -0.00185 -0.00231
O3 -0.00107 -0.00372 -0.00944
O4 -0.00453 -0.00528 -0.00390
O5 0.01496 0.00029 0.00399
O6 -0.00184 0.00044 0.00165
O7 0.00653 0.00363 0.01390
O8 0.14317 0.02605 0.12911
O9 -0.00341 0.00138 0.00034
O10 0.00365 0.00446 0.00073
O11 -0.00182 0.00145 -0.00397
O12 0.00197 0.00255 0.00403
O13 0.00122 -0.00147 0.00009
O14 -0.00572 -0.00271 -0.02402
O15 -0.00481 -0.00495 0.00375
O16 0.00104 -0.00064 0.00100
O17 0.30977 0.02708 -0.00274
O18 0.13183 -0.01669 -0.11590
Sn1 -0.00178 -0.00202 0.00203
Sn2 -0.00175 0.00120 -0.00151
Sn3 -0.00351 0.00251 0.00116
Sn4 -0.00077 0.00602 -0.00200
Pb1 -0.01031 -0.01274 -0.00355
Pb2 -0.00926 0.00929 0.00976
Pb3 -0.00084 -0.00176 0.00150
Pb4 0.05949 -0.00817 0.02411
Pb5 0.03728 0.00934 -0.02558

B4 moved by -0.01500 -0.00009 -0.00005
B1 0.00015 0.00198 0.00251
B2 -0.00316 -0.00064 -0.00037
B3 -0.00858 -0.00359 -0.00795
B4 0.70679 0.03887 0.00899
B5 0.00037 0.00031 -0.00047
B6 -0.00678 -0.00175 0.00470
O1 0.00141 -0.00171 -0.00138
O2 -0.00028 -0.00063 -0.00127
O3 0.00473 -0.00241 -0.00820
O4 -0.00646 0.00223 0.00057
O5 0.01861 0.00100 0.00444
O6 -0.00316 0.00079 0.00547
O7 0.00883 0.00299 0.01756
O8 -0.14130 -0.02427 -0.11894
O9 -0.00080 -0.00240 0.00307
O10 -0.00033 -0.00521 -0.00113
O11 0.00350 -0.00219 0.00310
O12 -0.00426 -0.00299 0.00041
O13 0.00123 0.00186 0.00133
O14 -0.00863 0.00423 -0.01025
O15 -0.00164 0.00617 -0.00597
O16 0.00214 -0.00107 -0.00381
O17 -0.35074 -0.03089 0.00166
O18 -0.13146 0.01640 0.11241
Sn1 -0.00111 -0.00302 0.00056
Sn2 0.00157 -0.00002 0.00055
Sn3 -0.00099 0.00865 -0.00461
Sn4 0.00126 -0.00011 0.00297
Pb1 0.00872 0.01169 0.00535
Pb2 0.00882 -0.01137 -0.01156
Pb3 0.00052 0.00101 -0.00010
Pb4 -0.06157 0.00461 -0.02386
Pb5 -0.03741 -0.00848 0.02424

B4 moved by 0.00434 0.01436 -0.00004
B1 0.00095 -0.00039 -0.00023
B2 0.00263 -0.00023 0.00291
B3 -0.00093 0.00075 -0.00664
B4 -0.23064 -0.27001 -0.09249
B5 0.00271 0.00084 0.00219
B6 -0.00390 -0.00043 0.01239
O1 -0.00229 0.00360 0.00518
O2 -0.00206 -0.00255 -0.00459
O3 0.00145 -0.00485 -0.00661
O4 -0.00600 -0.00625 -0.00174
O5 0.01575 0.00079 0.00227
O6 -0.00169 0.00021 0.00151
O7 0.00693 0.00309 0.01509
O8 0.06427 0.09650 0.09042
O9 -0.00309 0.00101 -0.00031
O10 0.00356 0.00299 -0.00089
O11 -0.00057 0.00053 -0.00459
O12 0.00078 -0.00058 0.00073
O13 0.00091 -0.00072 -0.00103
O14 -0.00679 -0.00159 -0.02081
O15 -0.00303 -0.00015 -0.00054
O16 0.00126 0.00001 -0.00125
O17 0.11757 0.08399 -0.00619
O18 0.02423 0.07939 0.00470
Sn1 -0.00143 -0.00192 0.00355
Sn2 -0.00119 0.00771 -0.00485
Sn3 -0.00270 0.00319 0.00008
Sn4 -0.00007 0.00345 0.00105
Pb1 -0.00579 -0.00081 0.00817
Pb2 -0.00172 0.01282 0.01584
Pb3 -0.00069 -0.00145 0.00350
Pb4 0.01201 -0.00414 -0.00130
Pb5 0.01957 -0.00480 -0.01552

B4 moved by -0.00434 -0.01436 0.00004
B1 0.00208 0.00167 0.00256
B2 -0.00181 -0.00113 -0.00335
B3 -0.00821 -0.00175 -0.00703
B4 0.23530 0.26756 0.08197
B5 0.00105 -0.00013 -0.00212
B6 -0.00474 -0.00186 0.00479
O1 0.00376 -0.00222 -0.00254
O2 -0.00012 0.00007 0.00103
O3 0.00220 -0.00131 -0.01106
O4 -0.00491 0.00325 -0.00154
O5 0.01778 0.00048 0.00616
O6 -0.00331 0.00102 0.00557
O7 0.00848 0.00353 0.01644
O8 -0.06313 -0.09814 -0.08565
O9 -0.00113 -0.00202 0.00372
O10 -0.00024 -0.00373 0.00050
O11 0.00223 -0.00124 0.00371
O12 -0.00307 0.00017 0.00379
O13 0.00154 0.00110 0.00244
O14 -0.00758 0.00306 -0.01358
O15 -0.00350 0.00129 -0.00165
O16 0.00194 -0.00174 -0.00158
O17 -0.11773 -0.08216 0.00520
O18 -0.02785 -0.07811 0.00287
Sn1 -0.00147 -0.00313 -0.00096
Sn2 0.00106 -0.00666 0.00393
Sn3 -0.00181 0.00794 -0.00356
Sn4 0.00055 0.00249 -0.00009
Pb1 0.00418 -0.00014 -0.00658
Pb2 0.00113 -0.01504 -0.01741
Pb3 0.00038 0.00071 -0.00210
Pb4 -0.01341 -0.00012 0.00238
Pb5 -0.01963 0.00629 0.01371

B4 moved by 0.00279 0.00257 0.01451
B1 0.00202 0.00054 0.00739
B2 0.00334 0.00064 0.01426
B3 -0.00210 -0.00177 -0.01806
B4 -0.16009 -0.14502 -0.70677
B5 0.00222 0.00225 0.01376
B6 -0.00367 0.00079 0.02344
O1 -0.00500 0.01315 0.00229
O2 -0.00344 -0.00585 -0.01368
O3 -0.00176 -0.00417 0.00294
O4 -0.00393 -0.00828 0.00735
O5 0.01350 0.00343 -0.00471
O6 0.00041 0.00008 -0.00589
O7 0.01007 0.00305 0.02238
O8 0.16361 0.07570 0.32816
O9 -0.00410 0.00248 -0.00630
O10 0.00373 -0.00248 -0.00899
O11 -0.00105 0.00407 -0.01153
O12 0.00500 0.00076 -0.00660
O13 0.00062 -0.00430 -0.01006
O14 -0.00825 -0.00026 -0.02871
O15 -0.00612 -0.00069 -0.00364
O16 0.00245 -0.00063 -0.00548
O17 0.07216 0.00440 0.09173
O18 -0.08125 0.04664 0.25035
Sn1 -0.00134 -0.00287 0.01165
Sn2 -0.00097 0.00300 -0.01318
Sn3 -0.00118 0.00079 0.00103
Sn4 -0.00067 0.00504 0.00574
Pb1 0.00268 0.02619 0.02255
Pb2 -0.00697 0.02709 0.03652
Pb3 -0.00135 -0.00264 0.01301
Pb4 -0.01151 -0.02084 -0.00031
Pb5 0.02293 -0.02026 -0.01063

B4 moved by -0.00279 -0.00257 -0.01451
B1 0.00099 0.00069 -0.00513
B2 -0.00249 -0.00200 -0.01464
B3 -0.00690 0.00079 0.00451
B4 0.12306 0.13649 0.68656
B5 0.00154 -0.00154 -0.01368
B6 -0.00495 -0.00308 -0.00628
O1 0.00640 -0.01163 0.00052
O2 0.00124 0.00336 0.01009
O3 0.00541 -0.00201 -0.02059
O4 -0.00702 0.00519 -0.01072
O5 0.02004 -0.00214 0.01314
O6 -0.00541 0.00115 0.01296
O7 0.00528 0.00355 0.00902
O8 -0.14202 -0.06679 -0.29273
O9 -0.00012 -0.00348 0.00970
O10 -0.00039 0.00176 0.00859
O11 0.00268 -0.00479 0.01063
O12 -0.00723 -0.00121 0.01108
O13 0.00182 0.00468 0.01147
O14 -0.00605 0.00172 -0.00567
O15 -0.00039 0.00182 0.00149
O16 0.00072 -0.00108 0.00270
O17 -0.06750 -0.00403 -0.09149
O18 0.09365 -0.04873 -0.26507
Sn1 -0.00156 -0.00215 -0.00905
Sn2 0.00080 -0.00184 0.01215
Sn3 -0.00336 0.01034 -0.00443
Sn4 0.00114 0.00088 -0.00483
Pb1 -0.00426 -0.02758 -0.02101
Pb2 0.00651 -0.02864 -0.03773
Pb3 0.00103 0.00188 -0.01160
Pb4 0.00982 0.01713 0.00146
Pb5 -0.02252 0.02128 0.00859

B5 moved by 0.01500 0.00009 0.00005
B1 0.00341 0.00019 0.00265
B2 0.00209 -0.00137 0.00010
B3 -0.00151 0.00106 -0.00481
B4 0.00200 -0.00035 -0.00231
B5 -0.71518 -0.00347 -0.00812
B6 0.00015 -0.00078 0.00850
O1 0.00013 0.00055 -0.00013
O2 -0.00122 0.00045 -0.00119
O3 0.00208 -0.00373 -0.01048
O4 -0.00678 -0.00092 -0.00144
O5 0.01647 -0.00177 0.00300
O6 -0.00420 0.00164 0.00257
O7 0.00467 -0.00042 0.00825
O8 -0.00032 -0.00114 0.00052
O9 0.35906 0.02367 0.04904
O10 0.17541 -0.02211 -0.12920
O11 -0.00280 -0.00475 0.00506
O12 -0.00265 -0.00015 0.00352
O13 0.10137 0.00048 0.08517
O14 -0.00689 0.00081 -0.01724
O15 -0.00500 0.00011 -0.00339
O16 0.00626 0.00054 -0.00356
O17 0.00054 0.00133 -0.00193
O18 -0.00159 0.00395 0.00417
Sn1 -0.00298 -0.00165 0.00000
Sn2 -0.00059 0.00120 0.00014
Sn3 0.07167 0.00140 0.01884
Sn4 -0.00769 0.01127 0.00448
Pb1 -0.01257 -0.00876 -0.00114
Pb2 -0.00086 0.00121 -0.00125
Pb3 0.02825 0.00596 -0.01238
Pb4 -0.00063 -0.00395 0.00258
Pb5 -0.00010 -0.00048 0.00002

B5 moved by -0.01500 -0.00009 -0.00005
B1 -0.00035 0.00103 -0.00043
B2 -0.00120 0.00000 -0.00053
B3 -0.00747 -0.00204 -0.00874
B4 -0.00101 -0.00120 -0.00241
B5 0.68266 0.00055 -0.01360
B6 -0.00877 -0.00149 0.00865
O1 0.00129 0.00086 0.00290
O2 -0.00094 -0.00293 -0.00238
O3 0.00159 -0.00243 -0.00719
O4 -0.00419 -0.00216 -0.00192
O5 0.01708 0.00304 0.00545
O6 -0.00082 -0.00043 0.00451
O7 0.01054 0.00704 0.02321
O8 0.00019 0.00073 0.00119
O9 -0.31959 -0.02260 -0.03667
O10 -0.18089 0.02316 0.14321
O11 0.00437 0.00394 -0.00590
O12 0.00031 -0.00026 0.00101
O13 -0.09794 -0.00022 -0.08589
O14 -0.00751 0.00068 -0.01710
O15 -0.00154 0.00101 0.00112
O16 -0.00306 -0.00218 0.00080
O17 0.00257 -0.00123 0.00111
O18 -0.00034 -0.00311 0.00063
Sn1 0.00008 -0.00337 0.00256
Sn2 0.00042 -0.00001 -0.00110
Sn3 -0.07558 0.00932 -0.02140
Sn4 0.00800 -0.00530 -0.00341
Pb1 0.01082 0.00768 0.00294
Pb2 0.00026 -0.00330 -0.00055
Pb3 -0.02836 -0.00638 0.01331
Pb4 -0.00088 -0.00007 -0.00146
Pb5 0.00030 0.00170 -0.00193

B5 moved by 0.00434 0.01436 -0.00004
B1 0.00254 0.00091 0.00351
B2 -0.00001 -0.00123 0.00029
B3 -0.00399 0.00030 -0.00508
B4 0.00097 -0.00019 -0.00062
B5 -0.20269 -0.24692 -0.04858
B6 -0.00321 -0.00108 0.00851
O1 0.00029 0.00008 -0.00086
O2 -0.00272 0.00038 -0.00117
O3 0.00221 -0.00342 -0.01004
O4 -0.00591 -0.00090 -0.00273
O5 0.01653 -0.00166 0.00428
O6 -0.00215 -0.00187 0.00496
O7 0.00676 0.00065 0.01395
O8 -0.00050 -0.00080 -0.00047
O9 0.11261 0.07910 0.01295
O10 0.03846 0.07202 -0.01540
O11 0.00018 -0.00054 -0.00002
O12 -0.00115 -0.00004 0.00210
O13 0.03023 0.07943 0.04464
O14 -0.00675 0.00094 -0.01704
O15 -0.00454 0.00052 -0.00294
O16 0.00425 -0.00097 -0.00364
O17 0.00120 0.00097 -0.00212
O18 -0.00054 0.00241 0.00190
Sn1 -0.00155 0.00267 -0.00190
Sn2 -0.00017 0.00100 0.00093
Sn3 0.01604 0.01120 -0.00517
Sn4 -0.00135 0.01385 0.01687
Pb1 -0.00475 0.00126 0.00933
Pb2 -0.00038 -0.00062 0.00011
Pb3 0.01104 -0.00363 -0.00942
Pb4 -0.00088 -0.00366 0.00179
Pb5 -0.00005 -0.00013 0.00111

B5 moved by -0.00434 -0.01436 0.00004
B1 0.00046 0.00033 -0.00128
B2 0.00082 -0.00014 -0.00078
B3 -0.00504 -0.00131 -0.00854
B4 0.00003 -0.00136 -0.00411
B5 0.20183 0.24827 0.04903
B6 -0.00538 -0.00123 0.00873
O1 0.00114 0.00132 0.00363
O2 0.00050 -0.00282 -0.00234
O3 0.00144 -0.00272 -0.00760
O4 -0.00502 -0.00217 -0.00062
O5 0.01702 0.00293 0.00412
O6 -0.00280 0.00310 0.00214
O7 0.00853 0.00598 0.01761
O8 0.00037 0.00040 0.00219
O9 -0.11497 -0.08208 -0.00900
O10 -0.03309 -0.07274 0.01289
O11 0.00148 -0.00019 -0.00092
O12 -0.00115 -0.00037 0.00244
O13 -0.02723 -0.07797 -0.04200
O14 -0.00769 0.00056 -0.01735
O15 -0.00196 0.00058 0.00071
O16 -0.00105 -0.00075 0.00083
O17 0.00189 -0.00087 0.00129
O18 -0.00138 -0.00156 0.00292
Sn1 -0.00135 -0.00765 0.00443
Sn2 0.00001 0.00019 -0.00191
Sn3 -0.02059 0.00026 0.00176
Sn4 0.00188 -0.00770 -0.01607
Pb1 0.00300 -0.00241 -0.00733
Pb2 -0.00021 -0.00151 -0.00190
Pb3 -0.01112 0.00266 0.01073
Pb4 -0.00063 -0.00035 -0.00066
Pb5 0.00025 0.00134 -0.00303

B5 moved by 0.00279 0.00257 0.01451
B1 0.00501 0.00184 0.01603
B2 -0.00031 -0.00092 0.00695
B3 -0.00313 0.00401 0.00744
B4 0.00121 0.00146 0.01120
B5 -0.11043 -0.09548 -0.68093
B6 -0.00299 -0.00139 -0.00567
O1 -0.00102 -0.00288 -0.01183
O2 -0.00665 0.01042 -0.00267
O3 0.00484 -0.00513 -0.01809
O4 -0.00883 0.00061 -0.01014
O5 0.01961 -0.00419 0.01491
O6 -0.00587 -0.00021 0.01578
O7 0.00673 -0.00035 0.00340
O8 -0.00238 -0.00532 -0.01096
O9 0.12339 0.00979 0.10387
O10 -0.11483 0.03719 0.21896
O11 -0.00244 -0.00139 -0.00218
O12 -0.00051 -0.00082 -0.00154
O13 0.09699 0.02697 0.30944
O14 -0.00355 -0.00137 -0.00961
O15 -0.00801 0.00169 -0.01288
O16 0.00973 0.00120 -0.01113
O17 0.00060 0.00400 -0.00954
O18 0.00197 -0.00316 -0.00934
Sn1 -0.00273 -0.00131 -0.01190
Sn2 -0.00031 0.00061 0.01022
Sn3 -0.00699 -0.01105 0.01637
Sn4 -0.00995 0.03527 0.04296
Pb1 0.00092 0.02656 0.01827
Pb2 -0.00082 0.00307 0.00733
Pb3 0.02145 -0.02048 -0.01310
Pb4 -0.00008 -0.00741 0.00683
Pb5 -0.00062 -0.00182 0.01158

B5 moved by -0.00279 -0.00257 -0.01451
B1 -0.00196 -0.00063 -0.01388
B2 0.00114 -0.00044 -0.00744
B3 -0.00591 -0.00502 -0.02105
B4 -0.00023 -0.00302 -0.01597
B5 0.13860 0.09889 0.71289
B6 -0.00565 -0.00091 0.02281
O1 0.00245 0.00430 0.01465
O2 0.00452 -0.01301 -0.00087
O3 -0.00118 -0.00101 0.00046
O4 -0.00211 -0.00370 0.00679
O5 0.01393 0.00549 -0.00646
O6 0.00086 0.00147 -0.00871
O7 0.00851 0.00700 0.02817
O8 0.00226 0.00493 0.01270
O9 -0.12464 -0.01094 -0.10198
O10 0.10566 -0.03680 -0.20899
O11 0.00411 0.00070 0.00120
O12 -0.00179 0.00042 0.00605
O13 -0.10927 -0.02986 -0.34823
O14 -0.01085 0.00286 -0.02470
O15 0.00151 -0.00061 0.01060
O16 -0.00665 -0.00289 0.00840
O17 0.00250 -0.00392 0.00875
O18 -0.00391 0.00397 0.01417
Sn1 -0.00018 -0.00367 0.01458
Sn2 0.00015 0.00055 -0.01121
Sn3 0.00272 0.02194 -0.01982
Sn4 0.01038 -0.02989 -0.04284
Pb1 -0.00263 -0.02734 -0.01633
Pb2 0.00024 -0.00520 -0.00912
Pb3 -0.02198 0.01988 0.01468
Pb4 -0.00143 0.00341 -0.00576
Pb5 0.00082 0.00305 -0.01352

B6 moved by 0.01500 0.00009 0.00005
B1 0.00447 0.00021 0.00065
B2 0.00381 0.00051 0.00203
B3 -0.00272 -0.00197 -0.00653
B4 0.00293 -0.00106 -0.00206
B5 0.00633 0.00013 0.00053
B6 -0.67461 0.02619 0.00557
O1 0.00018 0.00001 0.00141
O2 -0.00408 -0.00575 -0.01029
O3 0.00061 -0.00267 -0.00754
O4 -0.00847 -0.00537 0.00387
O5 0.32833 0.00174 0.04865
O6 0.17485 -0.02628 -0.12858
O7 0.00805 0.00550 0.01659
O8 -0.00054 -0.00041 0.00035
O9 -0.00270 -0.00282 0.00008
O10 -0.00003 0.00068 -0.00154
O11 -0.00081 0.00008 0.00009
O12 -0.00111 -0.00061 0.00049
O13 0.00103 0.00095 0.00028
O14 0.09078 -0.00199 0.06902
O15 -0.00529 0.00269 -0.00298
O16 0.00224 0.00278 0.00147
O17 0.00047 0.00003 -0.00255
O18 0.00196 0.00189 0.00284
Sn1 0.07123 -0.00426 0.02134
Sn2 -0.00084 0.00223 -0.00217
Sn3 -0.00401 0.00544 -0.00281
Sn4 -0.00152 -0.00017 0.00219
Pb1 0.03326 0.00553 -0.01185
Pb2 -0.00082 -0.00023 -0.00028
Pb3 -0.01475 -0.00882 -0.00236
Pb4 -0.00791 0.00614 0.00426
Pb5 -0.00029 -0.00032 -0.00020

B6 moved by -0.01500 -0.00009 -0.00005
B1 -0.00147 0.00104 0.00155
B2 -0.00298 -0.00188 -0.00249
B3 -0.00632 0.00101 -0.00704
B4 -0.00198 -0.00049 -0.00267
B5 -0.00260 0.00055 -0.00048
B6 0.70186 -0.02780 0.03376
O1 0.00125 0.00139 0.00139
O2 0.00205 0.00324 0.00672
O3 0.00307 -0.00349 -0.01015
O4 -0.00242 0.00234 -0.00732
O5 -0.33792 0.00128 -0.04993
O6 -0.17097 0.02507 0.12190
O7 0.00726 0.00110 0.01485
O8 0.00042 0.00001 0.00138
O9 -0.00152 0.00183 0.00333
O10 0.00338 -0.00138 0.00116
O11 0.00245 -0.00083 -0.00103
O12 -0.00121 0.00020 0.00403
O13 0.00141 -0.00055 0.00115
O14 -0.10642 0.00353 -0.10171
O15 -0.00120 -0.00154 0.00082
O16 0.00095 -0.00445 -0.00424
O17 0.00266 0.00007 0.00180
O18 -0.00388 -0.00108 0.00195
Sn1 -0.07468 -0.00030 -0.01955
Sn2 0.00068 -0.00109 0.00122
Sn3 -0.00049 0.00572 -0.00062
Sn4 0.00202 0.00608 -0.00123
Pb1 -0.03517 -0.00704 0.01425
Pb2 0.00024 -0.00191 -0.00152
Pb3 0.01449 0.00803 0.00373
Pb4 0.00654 -0.01023 -0.00326
Pb5 0.00050 0.00158 -0.00175

B6 moved by 0.00434 0.01436 -0.00004
B1 0.00244 0.00073 0.00223
B2 0.00088 -0.00014 0.00119
B3 -0.00493 -0.00139 -0.00619
B4 0.00176 -0.00032 -0.00064
B5 0.00348 0.00028 -0.00012
B6 -0.17446 -0.24048 -0.03210
O1 0.00038 0.00045 0.00048
O2 -0.00127 -0.00372 -0.00329
O3 0.00200 -0.00277 -0.00919
O4 -0.00600 -0.00117 -0.00178
O5 0.10925 0.07276 0.01404
O6 0.03044 0.07699 -0.00210
O7 0.00674 0.00508 0.01621
O8 -0.00067 -0.00094 -0.00065
O9 -0.00299 -0.00279 0.00174
O10 0.00154 -0.00266 0.00119
O11 0.00059 0.00008 -0.00127
O12 -0.00089 -0.00044 0.00126
O13 0.00132 0.00078 0.00070
O14 0.01669 0.07956 0.01532
O15 -0.00404 0.00155 -0.00241
O16 0.00232 0.00117 -0.00124
O17 0.00089 0.00028 -0.00225
O18 0.00033 -0.00020 0.00130
Sn1 0.01320 0.00291 -0.00338
Sn2 -0.00008 0.00042 0.00033
Sn3 -0.00264 0.01028 -0.00500
Sn4 -0.00045 0.00102 0.00154
Pb1 0.01124 -0.00357 -0.00898
Pb2 -0.00036 -0.00052 0.00037
Pb3 -0.00488 0.00084 0.00895
Pb4 -0.00169 0.00580 0.01304
Pb5 -0.00013 0.00019 0.00070

B6 moved by -0.00434 -0.01436 0.00004
B1 0.00056 0.00052 -0.00002
B2 0.00000 -0.00120 -0.00157
B3 -0.00402 0.00044 -0.00731
B4 -0.00077 -0.00123 -0.00413
B5 0.00021 0.00045 0.00008
B6 0.16858 0.23735 0.04946
O1 0.00105 0.00094 0.00231
O2 -0.00085 0.00122 -0.00039
O3 0.00167 -0.00340 -0.00851
O4 -0.00498 -0.00193 -0.00158
O5 -0.07550 -0.06980 -0.00573
O6 -0.03744 -0.07561 0.01129
O7 0.00864 0.00147 0.01515
O8 0.00055 0.00054 0.00238
O9 -0.00120 0.00182 0.00172
O10 0.00174 0.00192 -0.00157
O11 0.00102 -0.00084 0.00032
O12 -0.00141 0.00003 0.00323
O13 0.00116 -0.00038 0.00081
O14 -0.03194 -0.07890 -0.05181
O15 -0.00244 -0.00040 0.00025
O16 0.00084 -0.00287 -0.00154
O17 0.00220 -0.00015 0.00148
O18 -0.00225 0.00109 0.00355
Sn1 -0.01604 -0.00820 0.00590
Sn2 -0.00010 0.00075 -0.00129
Sn3 -0.00188 0.00085 0.00158
Sn4 0.00093 0.00490 -0.00061
Pb1 -0.01318 0.00270 0.01086
Pb2 -0.00024 -0.00163 -0.00216
Pb3 0.00463 -0.00149 -0.00776
Pb4 0.00013 -0.01000 -0.01178
Pb5 0.00034 0.00107 -0.00264

B6 moved by 0.00279 0.00257 0.01451
B1 0.00115 0.00246 0.01483
B2 0.00158 0.00179 0.01459
B3 -0.00490 -0.00137 0.00026
B4 0.00471 0.00204 0.01167
B5 0.00274 0.00017 -0.01413
B6 -0.14989 -0.07981 -0.70949
O1 0.00023 -0.00366 -0.01027
O2 -0.00220 -0.00347 -0.01340
O3 0.00253 -0.00378 -0.01249
O4 -0.00962 -0.00167 -0.00295
O5 0.13567 0.00238 0.10944
O6 -0.09530 0.04214 0.19785
O7 0.00385 0.01563 0.01448
O8 -0.00299 -0.00469 -0.01097
O9 0.00025 -0.00460 0.01192
O10 -0.00212 -0.00096 0.01125
O11 -0.00082 0.00204 -0.00938
O12 0.00188 -0.00119 -0.00738
O13 0.00466 -0.00120 0.00813
O14 0.10218 0.01983 0.35451
O15 -0.00632 0.00379 -0.00871
O16 0.00343 -0.00267 -0.01189
O17 -0.00024 0.00332 -0.01190
O18 0.00351 0.00156 -0.00643
Sn1 -0.00804 -0.02140 0.01934
Sn2 -0.00076 0.00273 0.00489
Sn3 -0.00286 0.00511 -0.01444
Sn4 0.00193 -0.00307 0.00419
Pb1 0.02511 -0.02170 -0.01578
Pb2 -0.00067 -0.00030 0.01056
Pb3 0.00273 0.02462 0.02149
Pb4 -0.01053 0.02744 0.03821
Pb5 -0.00089 -0.00149 0.01199

B6 moved by -0.00279 -0.00257 -0.01451
B1 0.00187 -0.00122 -0.01259
B2 -0.00069 -0.00314 -0.01498
B3 -0.00406 0.00040 -0.01377
B4 -0.00372 -0.00358 -0.01636
B5 0.00101 0.00054 0.01419
B6 0.11802 0.07755 0.69255
O1 0.00120 0.00505 0.01303
O2 0.00013 0.00093 0.00973
O3 0.00112 -0.00238 -0.00518
O4 -0.00137 -0.00147 -0.00035
O5 -0.10516 -0.00069 -0.09964
O6 0.10191 -0.04256 -0.20029
O7 0.01144 -0.00890 0.01692
O8 0.00286 0.00427 0.01267
O9 -0.00445 0.00358 -0.00850
O10 0.00545 0.00021 -0.01161
O11 0.00244 -0.00279 0.00843
O12 -0.00419 0.00077 0.01186
O13 -0.00222 0.00159 -0.00673
O14 -0.10216 -0.01723 -0.34681
O15 -0.00018 -0.00262 0.00652
O16 -0.00023 0.00101 0.00910
O17 0.00333 -0.00318 0.01113
O18 -0.00537 -0.00070 0.01123
Sn1 0.00491 0.01664 -0.01673
Sn2 0.00058 -0.00157 -0.00588
Sn3 -0.00164 0.00601 0.01090
Sn4 -0.00148 0.00895 -0.00320
Pb1 -0.02652 0.02037 0.01739
Pb2 0.00007 -0.00181 -0.01233
Pb3 -0.00303 -0.02572 -0.02032
Pb4 0.00901 -0.03102 -0.03646
Pb5 0.00109 0.00273 -0.01389

O1 moved by 0.01500 0.00009 0.00005
B1 0.09285 0.00111 0.08328
B2 0.00066 -0.00019 0.00305
B3 -0.00512 -0.00008 -0.00726
B4 -0.00013 -0.00371 -0.00751
B5 0.00129 0.00007 -0.00165
B6 -0.00487 -0.00134 0.00815
O1 -0.16766 0.04796 -0.10123
O2 -0.00169 -0.00188 -0.00401
O3 0.00740 -0.00665 -0.01386
O4 -0.00567 0.00326 0.00156
O5 0.01740 -0.00030 0.00506
O6 -0.00289 -0.00047 0.00337
O7 0.00811 0.00347 0.01591
O8 0.01028 -0.00760 0.00729
O9 -0.00136 -0.00030 0.00207
O10 0.00146 -0.00012 0.00074
O11 0.00075 -0.00061 -0.00290
O12 -0.00265 -0.00213 -0.00051
O13 0.00185 0.00173 0.00402
O14 -0.00694 0.00072 -0.01674
O15 0.05985 -0.00694 0.07173
O16 -0.00773 -0.00656 -0.03258
O17 0.00274 0.00078 0.00166
O18 -0.00206 0.00092 0.00520
Sn1 -0.00123 -0.00034 0.00122
Sn2 0.02005 -0.02559 -0.01829
Sn3 -0.00215 0.00551 -0.00212
Sn4 -0.01164 0.00437 -0.00537
Pb1 -0.00081 -0.00106 -0.00029
Pb2 -0.00054 0.00163 0.00159
Pb3 0.00117 -0.00101 0.00177
Pb4 -0.00083 -0.00036 -0.00167
Pb5 0.00012 -0.00427 -0.00169

O1 moved by -0.01500 -0.00009 -0.00005
B1 -0.09140 0.00049 -0.07893
B2 0.00018 -0.00117 -0.00354
B3 -0.00387 -0.00088 -0.00625
B4 0.00113 0.00220 0.00282
B5 0.00246 0.00065 0.00175
B6 -0.00379 -0.00095 0.00900
O1 0.17112 -0.04718 0.10143
O2 -0.00048 -0.00060 0.00048
O3 -0.00371 0.00042 -0.00403
O4 -0.00528 -0.00639 -0.00514
O5 0.01616 0.00160 0.00337
O6 -0.00212 0.00168 0.00371
O7 0.00723 0.00309 0.01547
O8 -0.01058 0.00735 -0.00565
O9 -0.00285 -0.00072 0.00133
O10 0.00187 -0.00062 -0.00114
O11 0.00088 -0.00012 0.00201
O12 0.00036 0.00177 0.00508
O13 0.00062 -0.00133 -0.00259
O14 -0.00748 0.00081 -0.01759
O15 -0.06561 0.00793 -0.07225
O16 0.01129 0.00472 0.02922
O17 0.00033 -0.00065 -0.00257
O18 0.00017 -0.00005 -0.00041
Sn1 -0.00166 -0.00470 0.00135
Sn2 -0.02094 0.02682 0.01712
Sn3 -0.00236 0.00569 -0.00131
Sn4 0.01200 0.00147 0.00640
Pb1 -0.00087 -0.00004 0.00212
Pb2 -0.00004 -0.00381 -0.00341
Pb3 -0.00144 0.00033 -0.00034
Pb4 -0.00069 -0.00375 0.00283
Pb5 -0.00060 0.00594 -0.00032

O1 moved by 0.00434 0.01436 -0.00004
B1 0.02712 0.07716 0.02861
B2 0.00028 -0.00041 -0.00032
B3 -0.00766 -0.00178 -0.00822
B4 0.00255 0.00062 0.00756
B5 0.00158 -0.00030 -0.00378
B6 -0.00512 -0.00126 0.00436
O1 -0.00141 -0.10388 -0.11631
O2 -0.00136 -0.00108 -0.00120
O3 0.00228 -0.01612 -0.01424
O4 -0.00061 -0.00718 0.00161
O5 0.01774 -0.00069 0.00674
O6 -0.00344 0.00018 0.00614
O7 0.00811 0.00435 0.01859
O8 -0.00467 0.01451 -0.00694
O9 -0.00129 -0.00088 0.00386
O10 0.00065 -0.00049 0.00202
O11 -0.00012 0.00233 -0.00131
O12 0.00080 0.00401 0.00165
O13 0.00092 0.00142 0.00370
O14 -0.00736 0.00345 -0.01323
O15 0.01018 -0.02597 0.01623
O16 -0.01236 -0.01890 0.02186
O17 -0.00030 0.00347 -0.00611
O18 0.00166 -0.00039 -0.00244
Sn1 -0.00145 -0.00099 -0.00062
Sn2 -0.02066 0.08221 0.04996
Sn3 -0.00203 0.00482 -0.00530
Sn4 0.00066 0.00354 -0.00117
Pb1 0.00010 0.00210 -0.00135
Pb2 0.00019 -0.01045 0.00124
Pb3 -0.00051 -0.00247 -0.00219
Pb4 -0.00064 -0.00864 0.00193
Pb5 -0.00386 -0.00230 0.00867

O1 moved by -0.00434 -0.01436 0.00004
B1 -0.02504 -0.07646 -0.02830
B2 0.00056 -0.00095 -0.00021
B3 -0.00134 0.00080 -0.00532
B4 -0.00154 -0.00216 -0.01227
B5 0.00217 0.00103 0.00394
B6 -0.00352 -0.00103 0.01285
O1 0.00293 0.10807 0.12501
O2 -0.00080 -0.00140 -0.00232
O3 0.00138 0.01005 -0.00339
O4 -0.01041 0.00412 -0.00505
O5 0.01580 0.00201 0.00165
O6 -0.00156 0.00103 0.00090
O7 0.00725 0.00223 0.01279
O8 0.00462 -0.01477 0.00863
O9 -0.00295 -0.00013 -0.00049
O10 0.00269 -0.00025 -0.00246
O11 0.00178 -0.00311 0.00045
O12 -0.00317 -0.00444 0.00291
O13 0.00152 -0.00105 -0.00236
O14 -0.00705 -0.00197 -0.02116
O15 -0.01731 0.02698 -0.01891
O16 0.01556 0.01674 -0.02527
O17 0.00336 -0.00337 0.00527
O18 -0.00358 0.00125 0.00725
Sn1 -0.00144 -0.00408 0.00321
Sn2 0.02192 -0.08291 -0.05382
Sn3 -0.00248 0.00637 0.00190
Sn4 -0.00015 0.00224 0.00230
Pb1 -0.00179 -0.00320 0.00320
Pb2 -0.00079 0.00829 -0.00311
Pb3 0.00022 0.00183 0.00363
Pb4 -0.00088 0.00463 -0.00074
Pb5 0.00403 0.00363 -0.01071

O1 moved by 0.00279 0.00257 0.01451
B1 0.09892 0.02894 0.34761
B2 -0.00059 -0.00046 0.00792
B3 -0.01447 -0.00324 -0.01895
B4 0.00343 0.00213 -0.00157
B5 0.00033 -0.00169 -0.01355
B6 -0.00449 -0.00217 -0.00378
O1 -0.12654 -0.10482 -0.58302
O2 -0.00363 -0.00022 -0.00560
O3 -0.00441 -0.00852 -0.00220
O4 -0.00084 0.00044 0.01704
O5 0.01862 -0.00324 0.01207
O6 -0.00381 0.00256 0.01233
O7 0.01173 0.00821 0.02773
O8 -0.00014 -0.00371 -0.00338
O9 0.00089 -0.00204 0.00904
O10 -0.00130 0.00017 0.00807
O11 -0.00007 0.00389 -0.00787
O12 0.00022 -0.00012 -0.00539
O13 0.00120 0.00327 0.01306
O14 -0.00637 0.00411 -0.00702
O15 0.08360 -0.01230 0.05353
O16 -0.03065 0.01937 0.10311
O17 0.00424 0.00134 -0.00326
O18 -0.00006 -0.00010 0.00206
Sn1 -0.00253 0.00208 -0.00295
Sn2 -0.01856 0.06509 0.06464
Sn3 -0.00179 0.00363 -0.01200
Sn4 0.00397 0.01730 -0.01915
Pb1 0.00092 0.00431 -0.01119
Pb2 -0.00021 -0.00313 0.01067
Pb3 -0.00398 -0.01460 -0.00801
Pb4 -0.00064 -0.00705 -0.00422
Pb5 -0.00297 0.00058 0.02423

O1 moved by -0.00279 -0.00257 -0.01451
B1 -0.08252 -0.02573 -0.30550
B2 0.00144 -0.00090 -0.00821
B3 0.00559 0.00224 0.00532
B4 -0.00246 -0.00376 -0.00337
B5 0.00341 0.00238 0.01354
B6 -0.00417 -0.00013 0.02082
O1 0.11145 0.10918 0.54719
O2 0.00141 -0.00225 0.00196
O3 0.00806 0.00235 -0.01551
O4 -0.01017 -0.00373 -0.02090
O5 0.01496 0.00452 -0.00359
O6 -0.00119 -0.00131 -0.00516
O7 0.00358 -0.00161 0.00373
O8 0.00017 0.00306 0.00526
O9 -0.00509 0.00101 -0.00558
O10 0.00460 -0.00091 -0.00841
O11 0.00172 -0.00461 0.00682
O12 -0.00252 -0.00033 0.00979
O13 0.00122 -0.00288 -0.01158
O14 -0.00804 -0.00255 -0.02723
O15 -0.08838 0.01310 -0.05500
O16 0.03287 -0.02054 -0.10318
O17 -0.00112 -0.00118 0.00248
O18 -0.00187 0.00102 0.00287
Sn1 -0.00038 -0.00706 0.00552
Sn2 0.02066 -0.06868 -0.06975
Sn3 -0.00271 0.00756 0.00850
Sn4 -0.00338 -0.01130 0.02008
Pb1 -0.00262 -0.00545 0.01294
Pb2 -0.00041 0.00109 -0.01233
Pb3 0.00359 0.01368 0.00936
Pb4 -0.00087 0.00300 0.00527
Pb5 0.00315 0.00072 -0.02616

O2 moved by 0.01500 0.00009 0.00005
B1 0.00052 0.00070 0.00493
B2 0.12436 0.01050 0.10724
B3 -0.00452 -0.00100 -0.00825
B4 -0.00029 -0.00156 -0.00457
B5 0.00177 -0.00132 -0.00538
B6 -0.00744 -0.00045 0.00777
O1 0.00011 0.00059 -0.00111
O2 -0.20558 -0.00151 -0.14852
O3 0.00154 -0.00308 -0.00790
O4 -0.00513 -0.00228 -0.00037
O5 0.01771 0.00558 0.01068
O6 0.00423 -0.00098 -0.00217
O7 0.00800 0.00326 0.01711
O8 0.00034 0.00053 0.00365
O9 -0.00145 -0.00104 0.00570
O10 0.00045 -0.00063 0.00281
O11 0.07528 0.01852 0.05780
O12 -0.01824 -0.00022 -0.00808
O13 0.01225 -0.00878 0.00355
O14 -0.00627 0.00075 -0.01647
O15 -0.00417 0.00131 -0.00378
O16 0.00155 -0.00143 -0.00554
O17 0.00206 -0.00026 0.00052
O18 -0.00120 0.00113 0.00424
Sn1 0.01712 -0.02482 -0.01225
Sn2 -0.00020 0.00214 -0.00075
Sn3 -0.00234 0.00769 -0.00526
Sn4 0.00109 0.00556 0.00404
Pb1 -0.00055 -0.00098 -0.00144
Pb2 -0.00663 0.00574 -0.00471
Pb3 -0.00485 -0.00967 0.00951
Pb4 -0.00072 -0.00219 -0.00094
Pb5 0.00122 -0.00178 -0.00208

O2 moved by -0.01500 -0.00009 -0.00005
B1 0.00246 0.00057 -0.00266
B2 -0.12373 -0.01318 -0.11445
B3 -0.00445 0.00002 -0.00531
B4 0.00132 0.00002 -0.00018
B5 0.00197 0.00200 0.00540
B6 -0.00119 -0.00185 0.00934
O1 0.00132 0.00081 0.00385
O2 0.20360 0.00149 0.15201
O3 0.00211 -0.00305 -0.00975
O4 -0.00584 -0.00082 -0.00298
O5 0.01579 -0.00424 -0.00203
O6 -0.00924 0.00228 0.00944
O7 0.00736 0.00330 0.01431
O8 -0.00049 -0.00095 -0.00196
O9 -0.00277 -0.00001 -0.00221
O10 0.00285 -0.00013 -0.00315
O11 -0.07494 -0.01988 -0.06046
O12 0.01583 0.00003 0.01342
O13 -0.00964 0.00906 -0.00209
O14 -0.00814 0.00078 -0.01781
O15 -0.00232 -0.00017 0.00158
O16 0.00161 -0.00030 0.00269
O17 0.00103 0.00037 -0.00135
O18 -0.00071 -0.00025 0.00060
Sn1 -0.01932 0.01969 0.01482
Sn2 0.00002 -0.00096 -0.00021
Sn3 -0.00217 0.00357 0.00174
Sn4 -0.00059 0.00043 -0.00308
Pb1 -0.00113 -0.00011 0.00320
Pb2 0.00618 -0.00788 0.00300
Pb3 0.00510 0.00838 -0.00793
Pb4 -0.00080 -0.00189 0.00205
Pb5 -0.00107 0.00293 0.00013

O2 moved by 0.00434 0.01436 -0.00004
B1 0.00245 0.00039 0.00063
B2 0.04682 0.08558 0.06535
B3 -0.00605 -0.00145 -0.01183
B4 -0.00029 -0.00215 -0.00724
B5 0.00340 0.00102 0.00952
B6 -0.00949 -0.00212 0.00723
O1 -0.00007 0.00102 0.00172
O2 -0.05961 -0.12459 -0.16873
O3 0.00070 -0.00326 -0.00565
O4 -0.00405 -0.00294 0.00129
O5 0.02236 -0.00490 0.00869
O6 -0.00337 -0.01319 -0.00269
O7 0.00807 0.00840 0.02055
O8 0.00075 0.00148 0.00505
O9 -0.00360 0.00304 -0.00360
O10 0.00411 0.00034 -0.00486
O11 0.04388 -0.01770 0.03463
O12 -0.00663 -0.02119 0.02095
O13 -0.00482 0.01512 -0.00486
O14 -0.00579 0.00164 -0.01520
O15 -0.00544 0.00309 -0.00267
O16 0.00289 0.00399 -0.00185
O17 0.00238 -0.00084 0.00279
O18 -0.00216 0.00012 0.00558
Sn1 -0.01912 0.07405 0.04982
Sn2 0.00013 0.00254 -0.00255
Sn3 -0.00190 -0.00240 0.00118
Sn4 0.00169 -0.00731 0.00205
Pb1 0.00016 0.00141 -0.00112
Pb2 -0.00252 0.00522 -0.00534
Pb3 -0.00448 -0.00014 0.00987
Pb4 -0.00072 -0.00112 -0.00347
Pb5 0.00031 -0.00316 -0.00524

O2 moved by -0.00434 -0.01436 0.00004
B1 0.00052 0.00085 0.00168
B2 -0.04574 -0.08579 -0.06669
B3 -0.00294 0.00046 -0.00179
B4 0.00130 0.00059 0.00243
B5 0.00032 -0.00032 -0.00950
B6 0.00083 -0.00018 0.00989
O1 0.00149 0.00039 0.00101
O2 0.05828 0.11796 0.16231
O3 0.00295 -0.00287 -0.01196
O4 -0.00691 -0.00017 -0.00461
O5 0.01125 0.00614 -0.00015
O6 -0.00159 0.01435 0.00971
O7 0.00728 -0.00177 0.01094
O8 -0.00088 -0.00188 -0.00327
O9 -0.00059 -0.00403 0.00702
O10 -0.00079 -0.00107 0.00450
O11 -0.04220 0.01756 -0.03568
O12 0.00431 0.02117 -0.01566
O13 0.00723 -0.01485 0.00632
O14 -0.00862 -0.00012 -0.01910
O15 -0.00106 -0.00191 0.00045
O16 0.00036 -0.00569 -0.00101
O17 0.00072 0.00093 -0.00358
O18 0.00022 0.00076 -0.00070
Sn1 0.01487 -0.07685 -0.04417
Sn2 -0.00031 -0.00135 0.00158
Sn3 -0.00260 0.01352 -0.00472
Sn4 -0.00114 0.01328 -0.00105
Pb1 -0.00185 -0.00250 0.00286
Pb2 0.00199 -0.00719 0.00347
Pb3 0.00421 -0.00075 -0.00834
Pb4 -0.00080 -0.00293 0.00454
Pb5 -0.00012 0.00425 0.00326

O2 moved by 0.00279 0.00257 0.01451
B1 0.00098 0.00115 0.00784
B2 0.11895 0.05297 0.29303
B3 -0.00503 -0.00306 -0.01809
B4 -0.00020 -0.00385 -0.01481
B5 0.00273 0.00069 0.00000
B6 -0.01394 -0.00024 -0.00190
O1 -0.00166 0.00195 -0.00242
O2 -0.17111 -0.14755 -0.52216
O3 -0.00025 -0.00019 0.00020
O4 -0.00366 -0.00506 0.00587
O5 0.02272 0.00314 0.02295
O6 -0.01090 -0.00418 0.00974
O7 0.00912 0.00916 0.02593
O8 0.00176 0.00244 0.01064
O9 -0.00063 0.00257 0.00036
O10 0.00220 -0.00013 -0.00043
O11 0.07890 0.01453 0.02728
O12 -0.01125 0.01315 0.11504
O13 0.00638 -0.00536 -0.00215
O14 -0.00318 0.00282 -0.00653
O15 -0.00698 0.00437 -0.00839
O16 0.00234 0.00098 -0.00904
O17 0.00311 -0.00190 0.00796
O18 -0.00365 0.00170 0.01121
Sn1 -0.01759 0.06190 0.06548
Sn2 -0.00111 0.00466 -0.00427
Sn3 -0.00157 -0.00025 -0.00445
Sn4 0.00077 -0.00089 0.00969
Pb1 0.00060 0.00308 -0.00998
Pb2 0.00872 0.01468 -0.01488
Pb3 -0.00407 -0.00465 0.02835
Pb4 -0.00090 -0.00208 -0.01005
Pb5 -0.00162 -0.01652 -0.01202

O2 moved by -0.00279 -0.00257 -0.01451
B1 0.00202 0.00008 -0.00574
B2 -0.13758 -0.06093 -0.32906
B3 -0.00394 0.00210 0.00462
B4 0.00120 0.00232 0.01013
B5 0.00105 0.00007 0.00022
B6 0.00514 -0.00205 0.01911
O1 0.00312 -0.00056 0.00527
O2 0.19134 0.14713 0.55295
O3 0.00391 -0.00599 -0.01795
O4 -0.00733 0.00198 -0.00926
O5 0.01091 -0.00162 -0.01392
O6 0.00584 0.00537 -0.00258
O7 0.00623 -0.00264 0.00541
O8 -0.00189 -0.00285 -0.00896
O9 -0.00360 -0.00360 0.00299
O10 0.00114 -0.00063 -0.00003
O11 -0.07854 -0.01545 -0.02821
O12 0.00932 -0.01389 -0.11389
O13 -0.00410 0.00596 0.00352
O14 -0.01117 -0.00132 -0.02781
O15 0.00052 -0.00324 0.00631
O16 0.00078 -0.00272 0.00635
O17 -0.00004 0.00201 -0.00885
O18 0.00174 -0.00083 -0.00642
Sn1 0.01278 -0.06220 -0.05884
Sn2 0.00094 -0.00352 0.00331
Sn3 -0.00295 0.01142 0.00101
Sn4 -0.00028 0.00679 -0.00889
Pb1 -0.00227 -0.00411 0.01179
Pb2 -0.00944 -0.01687 0.01303
Pb3 0.00389 0.00384 -0.02705
Pb4 -0.00062 -0.00201 0.01123
Pb5 0.00188 0.01797 0.01019

O3 moved by 0.01500 0.00009 0.00005
B1 0.00527 0.00155 0.00821
B2 0.00069 0.00000 0.00234
B3 0.14687 -0.03075 -0.13013
B4 -0.00239 -0.00032 -0.00556
B5 0.00209 0.00070 0.00299
B6 -0.00555 -0.00060 0.00942
O1 0.00612 -0.00058 -0.00566
O2 -0.00136 -0.00232 -0.00365
O3 -0.32313 -0.01929 0.20412
O4 0.11350 -0.01440 -0.04429
O5 0.01766 0.00250 0.00145
O6 -0.00204 0.00034 0.00232
O7 -0.00871 -0.00269 0.00163
O8 0.00035 0.00101 0.00170
O9 -0.00250 -0.00043 -0.00016
O10 0.00219 -0.00062 -0.00188
O11 0.00054 0.00114 -0.00225
O12 0.00230 0.00478 0.00091
O13 0.00106 -0.00071 -0.00178
O14 -0.00863 0.00410 -0.01649
O15 -0.00557 -0.00025 -0.00290
O16 0.00264 -0.00188 -0.00506
O17 0.00295 0.00172 0.00190
O18 -0.00080 -0.00019 0.00557
Sn1 -0.00110 -0.00280 0.00320
Sn2 0.06089 0.06494 -0.03622
Sn3 -0.00305 0.00916 0.00329
Sn4 -0.00004 0.00283 0.00256
Pb1 -0.00342 -0.00815 0.00449
Pb2 -0.00114 -0.00441 0.00127
Pb3 -0.00027 -0.00024 0.00323
Pb4 -0.00004 -0.00518 -0.00239
Pb5 0.00462 0.00106 -0.00215

O3 moved by -0.01500 -0.00009 -0.00005
B1 -0.00237 -0.00033 -0.00621
B2 0.00011 -0.00138 -0.00272
B3 -0.15066 0.02668 0.10497
B4 0.00341 -0.00126 0.00083
B5 0.00164 0.00002 -0.00294
B6 -0.00310 -0.00169 0.00771
O1 -0.00499 0.00208 0.00891
O2 -0.00083 -0.00014 0.00006
O3 0.32643 0.02080 -0.21224
O4 -0.12249 0.01100 0.03922
O5 0.01591 -0.00116 0.00695
O6 -0.00296 0.00089 0.00477
O7 0.02376 0.00974 0.03096
O8 -0.00049 -0.00138 0.00005
O9 -0.00170 -0.00060 0.00360
O10 0.00110 -0.00014 0.00151
O11 0.00113 -0.00190 0.00131
O12 -0.00468 -0.00541 0.00352
O13 0.00140 0.00110 0.00323
O14 -0.00578 -0.00261 -0.01785
O15 -0.00083 0.00140 0.00079
O16 0.00050 0.00021 0.00236
O17 0.00012 -0.00160 -0.00271
O18 -0.00110 0.00107 -0.00074
Sn1 -0.00179 -0.00225 -0.00060
Sn2 -0.06714 -0.06847 0.03745
Sn3 -0.00142 0.00192 -0.00685
Sn4 0.00052 0.00312 -0.00164
Pb1 0.00163 0.00702 -0.00258
Pb2 0.00061 0.00234 -0.00312
Pb3 -0.00005 -0.00053 -0.00184
Pb4 -0.00149 0.00116 0.00353
Pb5 -0.00442 0.00031 0.00030

O3 moved by 0.00434 0.01436 -0.00004
B1 0.00281 0.00031 0.00558
B2 0.00345 0.00105 -0.00345
B3 0.00250 0.08349 0.01186
B4 -0.00096 -0.00220 -0.00396
B5 0.00132 0.00028 -0.00101
B6 -0.00427 -0.00080 0.00801
O1 -0.00098 -0.01171 -0.00331
O2 -0.00119 -0.00173 0.00059
O3 -0.10740 -0.12581 -0.03503
O4 0.02575 -0.03373 -0.00647
O5 0.01680 0.00042 0.00459
O6 -0.00268 0.00063 0.00398
O7 -0.00020 -0.00865 0.04853
O8 -0.00019 0.00442 0.00123
O9 -0.00169 -0.00022 0.00302
O10 0.00038 -0.00044 0.00087
O11 -0.00158 0.00249 -0.00128
O12 0.00579 0.01838 0.00720
O13 0.00168 -0.00008 0.00158
O14 -0.00741 0.00165 -0.01668
O15 -0.00524 -0.00246 -0.00082
O16 0.00316 -0.00223 -0.00083
O17 0.00311 0.00398 -0.00264
O18 -0.00167 0.00490 -0.00099
Sn1 -0.00138 -0.00297 0.00063
Sn2 0.07518 0.08532 -0.02342
Sn3 -0.00137 0.00025 -0.00505
Sn4 0.00016 0.00441 -0.00075
Pb1 0.00035 0.00301 0.00498
Pb2 -0.00277 -0.01079 0.00244
Pb3 -0.00045 -0.00022 -0.00065
Pb4 -0.00088 -0.00975 0.00222
Pb5 -0.00014 -0.00117 -0.00093

O3 moved by -0.00434 -0.01436 0.00004
B1 0.00018 0.00094 -0.00340
B2 -0.00263 -0.00242 0.00292
B3 -0.01292 -0.08314 -0.02307
B4 0.00194 0.00071 -0.00070
B5 0.00241 0.00042 0.00099
B6 -0.00435 -0.00150 0.00910
O1 0.00237 0.01318 0.00616
O2 -0.00098 -0.00072 -0.00407
O3 0.11835 0.11998 0.01161
O4 -0.03739 0.03035 0.00331
O5 0.01674 0.00085 0.00390
O6 -0.00233 0.00061 0.00315
O7 0.01557 0.01592 -0.01645
O8 0.00004 -0.00482 0.00046
O9 -0.00251 -0.00082 0.00046
O10 0.00291 -0.00030 -0.00120
O11 0.00323 -0.00322 0.00040
O12 -0.00808 -0.01870 -0.00264
O13 0.00078 0.00048 -0.00008
O14 -0.00698 -0.00018 -0.01766
O15 -0.00124 0.00357 -0.00130
O16 0.00001 0.00050 -0.00190
O17 0.00005 -0.00378 0.00178
O18 -0.00026 -0.00401 0.00571
Sn1 -0.00152 -0.00208 0.00189
Sn2 -0.08081 -0.08703 0.02452
Sn3 -0.00311 0.01079 0.00142
Sn4 0.00032 0.00155 0.00164
Pb1 -0.00205 -0.00389 -0.00329
Pb2 0.00223 0.00867 -0.00426
Pb3 0.00014 -0.00052 0.00196
Pb4 -0.00065 0.00565 -0.00098
Pb5 0.00054 0.00296 -0.00040

O3 moved by 0.00279 0.00257 0.01451
B1 0.00083 -0.00077 -0.00588
B2 0.00255 -0.00042 -0.01117
B3 -0.09056 0.05863 0.20972
B4 -0.00080 0.00152 0.00837
B5 0.00026 -0.00040 -0.00858
B6 -0.00320 -0.00175 0.00480
O1 -0.00371 -0.00577 0.00786
O2 -0.00030 0.00147 0.00677
O3 0.13384 -0.11193 -0.35253
O4 -0.03753 0.00421 -0.01801
O5 0.01701 -0.00077 0.00789
O6 -0.00329 0.00113 0.00652
O7 -0.00955 0.04626 0.12733
O8 -0.00414 0.00103 -0.00667
O9 0.00001 -0.00170 0.00832
O10 -0.00258 -0.00013 0.00579
O11 -0.00061 -0.00071 0.00405
O12 0.00152 0.01423 0.01276
O13 0.00246 0.00194 0.00796
O14 -0.00444 -0.00414 -0.01689
O15 -0.00134 -0.00172 0.00404
O16 0.00077 -0.00107 0.00486
O17 0.00175 0.00228 -0.00980
O18 0.00178 -0.00297 -0.00463
Sn1 -0.00146 -0.00433 -0.00334
Sn2 0.00680 0.00426 0.02676
Sn3 0.00096 -0.00840 -0.01805
Sn4 0.00009 0.00475 -0.00644
Pb1 -0.00667 0.01170 -0.00461
Pb2 -0.00177 -0.00280 -0.00057
Pb3 0.00018 0.00078 -0.00715
Pb4 0.00007 -0.00201 0.00728
Pb5 0.00109 -0.00241 0.01326

O3 moved by -0.00279 -0.00257 -0.01451
B1 0.00221 0.00200 0.00816
B2 -0.00169 -0.00091 0.01076
B3 0.09542 -0.06347 -0.23656
B4 0.00180 -0.00304 -0.01309
B5 0.00351 0.00111 0.00866
B6 -0.00544 -0.00055 0.01230
O1 0.00492 0.00707 -0.00506
O2 -0.00189 -0.00398 -0.01034
O3 -0.14535 0.10924 0.34993
O4 0.02617 -0.00732 0.01531
O5 0.01654 0.00203 0.00059
O6 -0.00172 0.00010 0.00060
O7 0.02565 -0.04085 -0.09919
O8 0.00398 -0.00139 0.00835
O9 -0.00425 0.00068 -0.00495
O10 0.00597 -0.00060 -0.00621
O11 0.00223 0.00001 -0.00502
O12 -0.00371 -0.01437 -0.00820
O13 -0.00002 -0.00156 -0.00657
O14 -0.00998 0.00568 -0.01739
O15 -0.00516 0.00288 -0.00617
O16 0.00242 -0.00065 -0.00766
O17 0.00135 -0.00218 0.00892
O18 -0.00369 0.00378 0.00949
Sn1 -0.00144 -0.00066 0.00592
Sn2 -0.00616 -0.00238 -0.02751
Sn3 -0.00549 0.01965 0.01464
Sn4 0.00037 0.00122 0.00739
Pb1 0.00505 -0.01279 0.00623
Pb2 0.00116 0.00055 -0.00113
Pb3 -0.00051 -0.00156 0.00856
Pb4 -0.00157 -0.00205 -0.00622
Pb5 -0.00068 0.00430 -0.01452

O4 moved by 0.01500 0.00009 0.00005
B1 0.00032 -0.00013 -0.00214
B2 -0.00035 -0.00121 -0.00212
B3 0.29831 0.02297 0.02003
B4 0.00148 -0.00166 -0.00082
B5 0.00061 0.00026 -0.00318
B6 -0.00732 -0.00078 0.00482
O1 0.00049 0.00587 0.00541
O2 -0.00076 0.00014 -0.00020
O3 0.11880 -0.00608 -0.06301
O4 -0.53478 -0.00701 -0.07464
O5 0.02150 0.00565 0.00010
O6 -0.00208 0.00061 0.00364
O7 0.08555 0.02731 0.07929
O8 -0.00077 -0.00140 -0.00107
O9 -0.00061 -0.00180 0.00530
O10 -0.00178 -0.00285 0.00222
O11 0.00163 -0.00230 0.00188
O12 -0.00226 -0.00373 0.00305
O13 0.00192 0.00100 0.00351
O14 -0.00623 -0.00133 -0.01399
O15 -0.00195 0.00125 -0.00014
O16 0.00066 -0.00067 0.00036
O17 -0.00006 -0.00083 -0.00204
O18 0.00014 0.00123 0.00145
Sn1 -0.00038 -0.00476 0.00187
Sn2 0.02570 -0.04291 0.04637
Sn3 0.00226 -0.00473 -0.01709
Sn4 0.00034 0.00254 -0.00123
Pb1 -0.00084 0.00642 -0.00207
Pb2 -0.00092 0.00275 -0.00244
Pb3 0.00021 0.00118 -0.00135
Pb4 -0.00125 -0.00189 0.00222
Pb5 0.00242 0.00688 0.00602

O4 moved by -0.01500 -0.00009 -0.00005
B1 0.00264 0.00138 0.00438
B2 0.00121 -0.00014 0.00169
B3 -0.35013 -0.02735 -0.03755
B4 -0.00039 0.00010 -0.00394
B5 0.00316 0.00045 0.00328
B6 -0.00128 -0.00153 0.01233
O1 0.00089 -0.00446 -0.00263
O2 -0.00143 -0.00264 -0.00338
O3 -0.11717 -0.00001 0.04710
O4 0.56803 0.00922 0.07271
O5 0.01202 -0.00443 0.00841
O6 -0.00294 0.00063 0.00346
O7 -0.07160 -0.02135 -0.04968
O8 0.00062 0.00101 0.00280
O9 -0.00362 0.00079 -0.00193
O10 0.00512 0.00212 -0.00261
O11 0.00001 0.00159 -0.00284
O12 -0.00005 0.00335 0.00145
O13 0.00052 -0.00062 -0.00210
O14 -0.00825 0.00289 -0.02032
O15 -0.00454 -0.00010 -0.00204
O16 0.00252 -0.00105 -0.00315
O17 0.00316 0.00085 0.00120
O18 -0.00206 -0.00031 0.00337
Sn1 -0.00254 -0.00025 0.00070
Sn2 -0.02385 0.04262 -0.04456
Sn3 -0.00690 0.01599 0.01377
Sn4 0.00014 0.00341 0.00219
Pb1 -0.00050 -0.00739 0.00355
Pb2 0.00034 -0.00491 0.00068
Pb3 -0.00053 -0.00196 0.00276
Pb4 -0.00029 -0.00217 -0.00116
Pb5 -0.00231 -0.00571 -0.00795

O4 moved by 0.00434 0.01436 -0.00004
B1 0.00053 0.00065 0.00280
B2 0.00107 -0.00001 0.00274
B3 0.11615 0.08060 -0.00909
B4 -0.00279 -0.00473 -0.00732
B5 0.00209 0.00080 0.00107
B6 -0.00891 0.00047 0.00785
O1 0.00527 -0.00488 0.00487
O2 -0.00168 -0.00203 -0.00450
O3 0.02449 -0.03210 -0.01182
O4 -0.17095 -0.07950 0.01139
O5 0.02209 0.00914 -0.00481
O6 -0.00093 0.00003 0.00091
O7 0.04656 -0.00978 0.04971
O8 0.00152 0.00126 0.00459
O9 -0.00130 -0.00206 0.00194
O10 -0.00058 -0.00347 0.00057
O11 -0.00009 0.00140 -0.00299
O12 -0.00046 0.00100 0.00041
O13 0.00140 -0.00010 0.00008
O14 -0.00665 0.00258 -0.01544
O15 -0.00352 0.00018 -0.00194
O16 0.00187 -0.00064 -0.00223
O17 0.00000 0.00899 0.00202
O18 0.00057 0.00370 0.00388
Sn1 0.00020 -0.00499 0.00570
Sn2 -0.02243 0.03642 -0.03157
Sn3 -0.00154 0.00109 -0.01063
Sn4 0.00041 0.00273 0.00153
Pb1 -0.00442 0.00510 0.00133
Pb2 -0.00006 -0.00530 0.00072
Pb3 -0.00042 0.00057 0.00320
Pb4 -0.00060 -0.00936 -0.00035
Pb5 0.00314 0.00225 -0.00460

O4 moved by -0.00434 -0.01436 0.00004
B1 0.00249 0.00059 -0.00051
B2 -0.00022 -0.00135 -0.00315
B3 -0.12815 -0.07959 -0.00489
B4 0.00376 0.00315 0.00248
B5 0.00166 -0.00008 -0.00099
B6 0.00027 -0.00275 0.00932
O1 -0.00387 0.00623 -0.00216
O2 -0.00051 -0.00045 0.00091
O3 -0.02004 0.02634 -0.00608
O4 0.16191 0.07279 -0.01346
O5 0.01148 -0.00778 0.01319
O6 -0.00407 0.00120 0.00616
O7 -0.03124 0.01687 -0.01836
O8 -0.00162 -0.00166 -0.00280
O9 -0.00291 0.00103 0.00146
O10 0.00388 0.00270 -0.00096
O11 0.00174 -0.00213 0.00204
O12 -0.00184 -0.00140 0.00409
O13 0.00105 0.00048 0.00133
O14 -0.00775 -0.00106 -0.01893
O15 -0.00299 0.00097 -0.00024
O16 0.00132 -0.00108 -0.00059
O17 0.00306 -0.00873 -0.00278
O18 -0.00244 -0.00276 0.00092
Sn1 -0.00309 -0.00007 -0.00309
Sn2 0.02236 -0.03487 0.03061
Sn3 -0.00295 0.01002 0.00711
Sn4 0.00007 0.00322 -0.00056
Pb1 0.00292 -0.00597 0.00009
Pb2 -0.00053 0.00314 -0.00252
Pb3 0.00010 -0.00132 -0.00177
Pb4 -0.00093 0.00527 0.00147
Pb5 -0.00292 -0.00092 0.00266

O4 moved by 0.00279 0.00257 0.01451
B1 -0.00096 -0.00113 -0.01121
B2 -0.00063 -0.00199 -0.00789
B3 0.07576 0.01583 0.08938
B4 -0.00214 -0.00101 0.00633
B5 0.00199 -0.00075 -0.00853
B6 -0.00010 -0.00256 0.00590
O1 0.00478 0.00287 0.02076
O2 0.00007 0.00145 0.00482
O3 -0.01822 -0.00142 -0.02721
O4 -0.18105 0.01855 -0.19670
O5 0.01341 -0.00623 0.01407
O6 -0.00442 0.00127 0.00761
O7 0.08249 0.02090 0.04350
O8 -0.00220 -0.00059 -0.00469
O9 -0.00174 -0.00045 0.00694
O10 -0.00074 0.00019 0.00557
O11 0.00188 -0.00341 0.00538
O12 -0.00286 -0.00147 0.00718
O13 0.00171 0.00248 0.00790
O14 -0.00410 -0.00525 -0.01813
O15 0.00143 -0.00034 0.00481
O16 -0.00080 0.00028 0.00586
O17 0.00050 0.00408 -0.00684
O18 0.00157 -0.00209 -0.00737
Sn1 -0.00276 -0.00133 -0.00507
Sn2 0.04135 -0.04156 0.06834
Sn3 -0.00148 -0.00522 -0.01356
Sn4 0.00021 0.00375 -0.00569
Pb1 -0.00508 0.00774 0.01349
Pb2 -0.00090 0.00408 -0.00506
Pb3 0.00033 -0.00033 -0.00707
Pb4 0.00011 0.00014 0.00971
Pb5 0.00256 -0.00647 -0.00252

O4 moved by -0.00279 -0.00257 -0.01451
B1 0.00390 0.00239 0.01336
B2 0.00147 0.00062 0.00744
B3 -0.08583 -0.01649 -0.10151
B4 0.00317 -0.00054 -0.01105
B5 0.00172 0.00145 0.00858
B6 -0.00852 0.00026 0.01123
O1 -0.00313 -0.00145 -0.01743
O2 -0.00226 -0.00391 -0.00837
O3 0.02298 -0.00466 0.00896
O4 0.16759 -0.01913 0.18930
O5 0.02012 0.00751 -0.00561
O6 -0.00059 -0.00004 -0.00050
O7 -0.06861 -0.01458 -0.01229
O8 0.00205 0.00019 0.00639
O9 -0.00246 -0.00057 -0.00350
O10 0.00407 -0.00093 -0.00601
O11 -0.00023 0.00266 -0.00630
O12 0.00056 0.00105 -0.00266
O13 0.00074 -0.00209 -0.00647
O14 -0.01028 0.00674 -0.01620
O15 -0.00785 0.00148 -0.00693
O16 0.00395 -0.00197 -0.00858
O17 0.00257 -0.00399 0.00597
O18 -0.00348 0.00298 0.01220
Sn1 -0.00014 -0.00370 0.00762
Sn2 -0.03816 0.03969 -0.06600
Sn3 -0.00302 0.01635 0.01003
Sn4 0.00027 0.00221 0.00661
Pb1 0.00371 -0.00841 -0.01207
Pb2 0.00028 -0.00618 0.00325
Pb3 -0.00065 -0.00045 0.00844
Pb4 -0.00163 -0.00417 -0.00857
Pb5 -0.00231 0.00769 0.00067

O5 moved by 0.01500 0.00009 0.00005
B1 -0.00063 0.00077 -0.00058
B2 -0.00259 -0.00177 -0.00319
B3 -0.00729 0.00031 -0.00965
B4 -0.00132 -0.00130 -0.00534
B5 0.00151 0.00021 0.00307
B6 0.35003 -0.00533 0.07513
O1 0.00133 0.00154 0.00303
O2 -0.00008 0.00425 0.00324
O3 0.00271 -0.00331 -0.00871
O4 -0.00072 0.00259 -0.00682
O5 -0.56859 0.04817 -0.13287
O6 0.13056 -0.00490 -0.04548
O7 0.00799 0.00124 0.01741
O8 0.00072 0.00089 0.00345
O9 -0.00285 -0.00112 0.00006
O10 0.00238 -0.00106 -0.00044
O11 0.00218 0.00008 -0.00050
O12 -0.00130 0.00014 0.00432
O13 0.00061 -0.00171 -0.00174
O14 0.06096 0.00188 0.05926
O15 -0.00113 -0.00185 0.00158
O16 0.00075 -0.00353 -0.00164
O17 0.00229 -0.00077 0.00300
O18 -0.00224 -0.00202 0.00422
Sn1 0.02314 -0.04940 0.04948
Sn2 0.00092 -0.00077 -0.00001
Sn3 -0.00164 0.00609 -0.00059
Sn4 0.00149 0.00765 -0.00031
Pb1 -0.00801 0.00892 -0.00023
Pb2 0.00020 -0.00236 -0.00280
Pb3 0.00390 0.00656 0.00852
Pb4 0.00421 -0.01218 -0.01136
Pb5 0.00050 0.00210 -0.00349

O5 moved by -0.01500 -0.00009 -0.00005
B1 0.00358 0.00048 0.00279
B2 0.00345 0.00040 0.00274
B3 -0.00174 -0.00129 -0.00393
B4 0.00232 -0.00025 0.00056
B5 0.00218 0.00053 -0.00300
B6 -0.31620 0.00135 -0.04848
O1 0.00012 -0.00013 -0.00023
O2 -0.00201 -0.00676 -0.00680
O3 0.00096 -0.00285 -0.00895
O4 -0.01022 -0.00564 0.00341
O5 0.55862 -0.04669 0.13426
O6 -0.13334 0.00588 0.05105
O7 0.00740 0.00530 0.01403
O8 -0.00084 -0.00129 -0.00170
O9 -0.00135 0.00013 0.00335
O10 0.00096 0.00032 0.00006
O11 -0.00054 -0.00084 -0.00043
O12 -0.00101 -0.00055 0.00019
O13 0.00184 0.00208 0.00315
O14 -0.07439 -0.00039 -0.09176
O15 -0.00531 0.00297 -0.00371
O16 0.00243 0.00182 -0.00117
O17 0.00080 0.00087 -0.00380
O18 0.00032 0.00289 0.00063
Sn1 -0.02828 0.04624 -0.04982
Sn2 -0.00108 0.00193 -0.00096
Sn3 -0.00285 0.00511 -0.00281
Sn4 -0.00097 -0.00170 0.00127
Pb1 0.00599 -0.01006 0.00223
Pb2 -0.00079 0.00021 0.00099
Pb3 -0.00409 -0.00730 -0.00715
Pb4 -0.00564 0.00805 0.01243
Pb5 -0.00029 -0.00085 0.00154

O5 moved by 0.00434 0.01436 -0.00004
B1 0.00352 0.00079 0.00375
B2 0.00023 -0.00101 0.00165
B3 -0.01041 0.00048 -0.00867
B4 -0.00037 -0.00065 -0.00043
B5 -0.00046 -0.00131 -0.00316
B6 0.09144 0.06814 0.01512
O1 0.00000 -0.00016 -0.00162
O2 0.00391 -0.00657 0.00230
O3 0.00384 -0.00389 -0.01039
O4 0.00068 0.00660 -0.01209
O5 -0.09913 -0.05343 0.01783
O6 0.02081 -0.03115 0.00212
O7 0.00728 0.00681 0.01879
O8 -0.00005 -0.00077 -0.00074
O9 -0.00247 0.00654 0.00223
O10 0.00244 0.00197 0.00227
O11 0.00021 -0.00141 -0.00015
O12 -0.00131 0.00008 0.00214
O13 0.00124 0.00275 0.00372
O14 0.01087 -0.02600 0.00493
O15 -0.00581 0.00305 -0.00411
O16 0.00270 0.00119 -0.00231
O17 0.00243 -0.00048 -0.00036
O18 -0.00313 -0.00480 0.00108
Sn1 -0.02432 0.03509 -0.02940
Sn2 0.00154 -0.00071 0.00367
Sn3 -0.00239 -0.00068 -0.00224
Sn4 -0.00114 -0.00268 0.00099
Pb1 -0.00551 0.00627 0.00157
Pb2 -0.00041 -0.00028 0.00050
Pb3 0.00429 -0.00143 -0.00467
Pb4 -0.00055 -0.00331 -0.00526
Pb5 0.00004 0.00096 0.00097

O5 moved by -0.00434 -0.01436 0.00004
B1 -0.00054 0.00045 -0.00155
B2 0.00058 -0.00035 -0.00213
B3 0.00145 -0.00148 -0.00489
B4 0.00138 -0.00090 -0.00433
B5 0.00428 0.00202 0.00327
B6 -0.10026 -0.07231 0.00228
O1 0.00144 0.00156 0.00442
O2 -0.00605 0.00413 -0.00582
O3 -0.00020 -0.00225 -0.00725
O4 -0.01170 -0.00979 0.00884
O5 0.13460 0.05776 -0.00982
O6 -0.02667 0.03205 0.00521
O7 0.00805 -0.00018 0.01263
O8 -0.00008 0.00037 0.00248
O9 -0.00174 -0.00769 0.00116
O10 0.00089 -0.00269 -0.00265
O11 0.00147 0.00069 -0.00079
O12 -0.00099 -0.00049 0.00240
O13 0.00119 -0.00239 -0.00233
O14 -0.02576 0.02729 -0.03967
O15 -0.00066 -0.00191 0.00195
O16 0.00046 -0.00291 -0.00046
O17 0.00067 0.00058 -0.00047
O18 0.00124 0.00573 0.00376
Sn1 0.02119 -0.04042 0.03181
Sn2 -0.00173 0.00190 -0.00467
Sn3 -0.00215 0.01188 -0.00122
Sn4 0.00164 0.00865 -0.00003
Pb1 0.00370 -0.00766 0.00054
Pb2 -0.00017 -0.00186 -0.00230
Pb3 -0.00466 0.00057 0.00610
Pb4 -0.00101 -0.00064 0.00644
Pb5 0.00015 0.00026 -0.00291

O5 moved by 0.00279 0.00257 0.01451
B1 -0.00024 -0.00014 -0.00624
B2 -0.00361 -0.00339 -0.01120
B3 -0.00031 -0.00137 -0.00984
B4 -0.00006 -0.00275 -0.01095
B5 0.00017 0.00051 0.01067
B6 0.10654 0.00659 0.11348
O1 0.00145 0.00300 0.00831
O2 0.00587 0.00119 0.01611
O3 -0.00037 -0.00209 -0.00515
O4 -0.00774 -0.00736 0.00774
O5 -0.20865 0.04856 -0.20441
O6 -0.01155 0.00155 -0.01989
O7 0.01086 -0.00292 0.01593
O8 0.00133 0.00269 0.00798
O9 -0.00380 0.00183 -0.00554
O10 0.00301 -0.00382 -0.00855
O11 0.00367 -0.00128 0.00451
O12 -0.00287 0.00095 0.00963
O13 -0.00152 0.00001 -0.00620
O14 0.07604 -0.00114 0.03203
O15 -0.00011 -0.00255 0.00429
O16 0.00062 -0.00135 0.00285
O17 0.00151 -0.00106 0.00512
O18 -0.00199 0.00188 0.00824
Sn1 0.03636 -0.04114 0.06300
Sn2 -0.00106 0.00135 -0.00642
Sn3 -0.00183 0.00794 0.00538
Sn4 0.00088 0.00860 -0.00133
Pb1 -0.00757 0.00770 0.00930
Pb2 0.00030 -0.00138 -0.00763
Pb3 0.00406 -0.00802 -0.00057
Pb4 0.00007 -0.01312 -0.01202
Pb5 0.00053 0.00054 -0.00865

O5 moved by -0.00279 -0.00257 -0.01451
B1 0.00324 0.00138 0.00849
B2 0.00452 0.00204 0.01085
B3 -0.00872 0.00040 -0.00370
B4 0.00109 0.00121 0.00624
B5 0.00356 0.00019 -0.01067
B6 -0.11123 -0.00951 -0.09773
O1 -0.00002 -0.00162 -0.00557
O2 -0.00832 -0.00373 -0.02027
O3 0.00405 -0.00408 -0.01255
O4 -0.00319 0.00432 -0.01116
O5 0.24149 -0.04911 0.21604
O6 0.00506 -0.00037 0.02758
O7 0.00448 0.00955 0.01549
O8 -0.00147 -0.00311 -0.00628
O9 -0.00039 -0.00283 0.00900
O10 0.00030 0.00308 0.00819
O11 -0.00208 0.00055 -0.00550
O12 0.00058 -0.00138 -0.00520
O13 0.00401 0.00036 0.00767
O14 -0.08846 0.00242 -0.06548
O15 -0.00639 0.00372 -0.00649
O16 0.00255 -0.00036 -0.00566
O17 0.00157 0.00117 -0.00597
O18 0.00006 -0.00106 -0.00341
Sn1 -0.04242 0.03920 -0.06330
Sn2 0.00089 -0.00018 0.00549
Sn3 -0.00268 0.00321 -0.00888
Sn4 -0.00037 -0.00269 0.00229
Pb1 0.00559 -0.00909 -0.00723
Pb2 -0.00090 -0.00076 0.00589
Pb3 -0.00446 0.00727 0.00187
Pb4 -0.00159 0.00909 0.01317
Pb5 -0.00033 0.00072 0.00676

O6 moved by 0.01500 0.00009 0.00005
B1 0.00331 0.00106 0.00255
B2 0.00538 0.00088 0.00740
B3 -0.00571 -0.00040 -0.00607
B4 0.00116 -0.00012 0.00036
B5 0.00019 0.00119 -0.00324
B6 0.16414 -0.01663 -0.11538
O1 0.00033 -0.00016 0.00032
O2 0.00582 -0.00443 -0.01140
O3 0.00228 -0.00340 -0.00966
O4 -0.00507 -0.00007 -0.00396
O5 0.14755 -0.01443 -0.02633
O6 -0.34934 -0.02489 0.22453
O7 0.00701 0.00597 0.01602
O8 -0.00048 -0.00153 -0.00162
O9 -0.00143 0.00008 0.00286
O10 0.00088 -0.00019 0.00247
O11 -0.00260 -0.00273 -0.00184
O12 -0.00121 -0.00107 -0.00165
O13 0.00075 0.00162 0.00111
O14 -0.01860 -0.00688 -0.04387
O15 -0.00452 0.00171 -0.00245
O16 0.00618 0.00742 0.00001
O17 0.00122 0.00044 -0.00235
O18 -0.00058 0.00057 0.00077
Sn1 0.04415 0.05889 -0.03707
Sn2 0.00016 0.00036 0.00084
Sn3 -0.00162 0.00269 -0.00430
Sn4 -0.00001 -0.00322 0.00300
Pb1 -0.00236 -0.00695 0.00221
Pb2 -0.00089 -0.00050 0.00159
Pb3 0.00585 0.00161 -0.00188
Pb4 -0.00176 0.00204 0.00575
Pb5 -0.00016 0.00107 0.00132

O6 moved by -0.01500 -0.00009 -0.00005
B1 -0.00026 0.00018 -0.00037
B2 -0.00439 -0.00220 -0.00770
B3 -0.00327 -0.00060 -0.00749
B4 -0.00012 -0.00142 -0.00511
B5 0.00356 -0.00046 0.00329
B6 -0.18165 0.01679 0.14701
O1 0.00110 0.00156 0.00249
O2 -0.00769 0.00178 0.00741
O3 0.00136 -0.00275 -0.00799
O4 -0.00593 -0.00306 0.00066
O5 -0.11635 0.01630 0.03622
O6 0.35009 0.01937 -0.22980
O7 0.00836 0.00064 0.01543
O8 0.00035 0.00112 0.00334
O9 -0.00278 -0.00108 0.00051
O10 0.00243 -0.00051 -0.00287
O11 0.00417 0.00199 0.00092
O12 -0.00110 0.00064 0.00609
O13 0.00173 -0.00126 0.00030
O14 0.00474 0.00821 0.00861
O15 -0.00199 -0.00055 0.00028
O16 -0.00297 -0.00899 -0.00270
O17 0.00186 -0.00034 0.00151
O18 -0.00132 0.00033 0.00407
Sn1 -0.04247 -0.05986 0.03756
Sn2 -0.00033 0.00083 -0.00184
Sn3 -0.00289 0.00846 0.00085
Sn4 0.00041 0.00909 -0.00198
Pb1 0.00081 0.00591 -0.00054
Pb2 0.00028 -0.00163 -0.00337
Pb3 -0.00629 -0.00262 0.00306
Pb4 0.00020 -0.00600 -0.00457
Pb5 0.00035 0.00017 -0.00325

O6 moved by 0.00434 0.01436 -0.00004
B1 0.00693 0.00111 -0.00081
B2 0.00422 -0.00078 0.00308
B3 -0.00471 -0.00005 -0.00706
B4 0.00054 -0.00093 -0.00194
B5 0.00238 -0.00222 -0.00152
B6 0.02185 0.07745 0.00059
O1 -0.00042 0.00032 0.00312
O2 -0.00058 -0.01546 -0.00662
O3 0.00171 -0.00309 -0.00856
O4 -0.00536 -0.00166 -0.00164
O5 0.05052 -0.03371 0.00238
O6 -0.12866 -0.10259 0.03656
O7 0.00728 0.00478 0.01601
O8 0.00017 -0.00125 0.00015
O9 -0.00264 0.00179 -0.00102
O10 0.00141 0.00526 -0.00242
O11 -0.00343 -0.00462 0.00124
O12 -0.00205 -0.00058 0.00186
O13 0.00030 0.00607 0.00133
O14 -0.01246 -0.02337 -0.01277
O15 -0.00673 0.00335 -0.00270
O16 0.00982 0.01885 0.00593
O17 0.00144 0.00025 -0.00035
O18 -0.00117 -0.00018 0.00190
Sn1 0.06243 0.07990 -0.02557
Sn2 -0.00006 0.00026 -0.00062
Sn3 -0.00263 -0.00068 -0.00153
Sn4 -0.00050 -0.01073 0.00291
Pb1 0.00126 0.00170 0.00552
Pb2 -0.00098 0.00142 -0.00091
Pb3 0.00073 0.00173 -0.00520
Pb4 -0.00038 -0.00311 0.00015
Pb5 -0.00023 0.00074 -0.00148

O6 moved by -0.00434 -0.01436 0.00004
B1 -0.00396 0.00013 0.00315
B2 -0.00337 -0.00059 -0.00350
B3 -0.00432 -0.00094 -0.00648
B4 0.00048 -0.00060 -0.00271
B5 0.00133 0.00290 0.00151
B6 -0.02882 -0.08036 0.01439
O1 0.00186 0.00105 -0.00045
O2 -0.00159 0.01291 0.00303
O3 0.00197 -0.00308 -0.00914
O4 -0.00559 -0.00139 -0.00178
O5 -0.01617 0.03529 0.00589
O6 0.11622 0.10193 -0.02320
O7 0.00805 0.00188 0.01543
O8 -0.00032 0.00082 0.00150
O9 -0.00156 -0.00281 0.00447
O10 0.00193 -0.00607 0.00214
O11 0.00512 0.00396 -0.00221
O12 -0.00023 0.00017 0.00261
O13 0.00216 -0.00568 0.00015
O14 -0.00172 0.02464 -0.02257
O15 0.00025 -0.00220 0.00048
O16 -0.00671 -0.02071 -0.00887
O17 0.00164 -0.00013 -0.00055
O18 -0.00072 0.00103 0.00287
Sn1 -0.06022 -0.08153 0.02568
Sn2 -0.00011 0.00093 -0.00030
Sn3 -0.00185 0.01187 -0.00202
Sn4 0.00094 0.01666 -0.00194
Pb1 -0.00291 -0.00304 -0.00362
Pb2 0.00039 -0.00355 -0.00081
Pb3 -0.00143 -0.00321 0.00607
Pb4 -0.00117 -0.00076 0.00111
Pb5 0.00042 0.00047 -0.00035

O6 moved by 0.00279 0.00257 0.01451
B1 0.00555 -0.00073 -0.00896
B2 0.00147 -0.00214 -0.00816
B3 -0.00277 -0.00060 -0.01039
B4 -0.00123 -0.00224 -0.01076
B5 0.00076 0.00176 0.01143
B6 -0.10490 0.04209 0.21141
O1 0.00026 0.00326 0.00987
O2 -0.00558 -0.00870 0.00408
O3 0.00067 -0.00234 -0.00585
O4 -0.00531 -0.00403 0.00252
O5 -0.00599 0.00494 -0.01757
O6 0.15677 -0.05829 -0.31014
O7 0.00975 -0.00201 0.01614
O8 0.00181 0.00197 0.00783
O9 -0.00278 0.00190 -0.00765
O10 0.00442 -0.00233 -0.00679
O11 0.00055 -0.00164 0.00576
O12 -0.00307 0.00024 0.00811
O13 -0.00189 0.00206 -0.00604
O14 -0.03829 0.01642 0.08765
O15 -0.00361 0.00050 0.00226
O16 0.00370 0.00930 0.01042
O17 0.00210 -0.00143 0.00613
O18 -0.00341 0.00224 0.00849
Sn1 -0.00057 -0.00309 0.02670
Sn2 -0.00019 -0.00029 -0.00496
Sn3 -0.00127 0.00566 0.00405
Sn4 -0.00251 0.00081 0.00085
Pb1 -0.00833 0.01264 -0.00498
Pb2 -0.00044 -0.00002 -0.00811
Pb3 0.00141 -0.00166 0.00824
Pb4 0.00251 -0.01568 -0.01247
Pb5 0.00041 0.00144 -0.00915

O6 moved by -0.00279 -0.00257 -0.01451
B1 -0.00258 0.00196 0.01115
B2 -0.00067 0.00078 0.00773
B3 -0.00623 -0.00036 -0.00316
B4 0.00221 0.00070 0.00598
B5 0.00301 -0.00107 -0.01140
B6 0.08388 -0.04288 -0.18509
O1 0.00118 -0.00185 -0.00708
O2 0.00366 0.00629 -0.00776
O3 0.00299 -0.00383 -0.01183
O4 -0.00564 0.00096 -0.00590
O5 0.04014 -0.00366 0.02542
O6 -0.14807 0.05912 0.30654
O7 0.00560 0.00859 0.01526
O8 -0.00193 -0.00236 -0.00608
O9 -0.00145 -0.00293 0.01110
O10 -0.00110 0.00165 0.00638
O11 0.00110 0.00086 -0.00678
O12 0.00077 -0.00064 -0.00361
O13 0.00436 -0.00172 0.00748
O14 0.02275 -0.01466 -0.11910
O15 -0.00285 0.00062 -0.00440
O16 -0.00060 -0.01117 -0.01327
O17 0.00100 0.00152 -0.00691
O18 0.00145 -0.00138 -0.00364
Sn1 -0.00295 -0.00248 -0.02430
Sn2 0.00002 0.00145 0.00398
Sn3 -0.00326 0.00551 -0.00746
Sn4 0.00297 0.00528 0.00005
Pb1 0.00661 -0.01375 0.00697
Pb2 -0.00014 -0.00216 0.00632
Pb3 -0.00203 0.00030 -0.00733
Pb4 -0.00400 0.01153 0.01354
Pb5 -0.00021 -0.00018 0.00721

O7 moved by 0.01500 0.00009 0.00005
B1 0.00097 0.00008 -0.00144
B2 0.00019 -0.00103 -0.00177
B3 0.11905 0.03022 0.11053
B4 -0.00065 -0.00123 0.00040
B5 -0.00111 0.00031 -0.00036
B6 -0.00389 -0.00226 0.00485
O1 0.00115 0.00106 0.00555
O2 -0.00078 -0.00085 -0.00034
O3 -0.01432 -0.00653 -0.02303
O4 0.07383 0.01582 0.05935
O5 0.01706 0.00022 0.00747
O6 -0.00315 0.00044 0.00580
O7 -0.19057 -0.02135 -0.13884
O8 -0.00043 -0.00047 -0.00088
O9 -0.00081 0.00433 0.00652
O10 0.00731 -0.00347 -0.00639
O11 0.00110 -0.00111 0.00087
O12 -0.00160 -0.00071 0.00322
O13 0.00207 0.00027 0.00106
O14 0.00329 -0.00630 -0.01638
O15 -0.00228 0.00044 0.00010
O16 0.00116 -0.00044 0.00023
O17 0.00118 0.00181 -0.00234
O18 -0.00136 -0.00065 -0.00185
Sn1 -0.00166 -0.00134 -0.00154
Sn2 -0.00958 0.00753 -0.00611
Sn3 0.01251 -0.01162 -0.01383
Sn4 0.00024 0.00317 -0.00074
Pb1 -0.00874 -0.00445 0.01060
Pb2 -0.00041 0.00041 -0.00193
Pb3 0.00007 -0.00071 -0.00128
Pb4 -0.00050 -0.00055 0.00432
Pb5 0.00069 -0.00104 -0.00182

O7 moved by -0.01500 -0.00009 -0.00005
B1 0.00200 0.00117 0.00365
B2 0.00064 -0.00033 0.00133
B3 -0.12812 -0.02904 -0.11751
B4 0.00167 -0.00033 -0.00520
B5 0.00485 0.00041 0.00045
B6 -0.00475 -0.00002 0.01232
O1 0.00030 0.00037 -0.00272
O2 -0.00141 -0.00159 -0.00321
O3 0.01819 0.00011 0.00460
O4 -0.08344 -0.01832 -0.06101
O5 0.01651 0.00111 0.00089
O6 -0.00183 0.00081 0.00125
O7 0.20572 0.02484 0.16308
O8 0.00030 0.00007 0.00264
O9 -0.00338 -0.00540 -0.00332
O10 -0.00398 0.00268 0.00585
O11 0.00056 0.00037 -0.00181
O12 -0.00071 0.00026 0.00128
O13 0.00037 0.00011 0.00032
O14 -0.01787 0.00790 -0.01796
O15 -0.00419 0.00071 -0.00227
O16 0.00201 -0.00128 -0.00302
O17 0.00190 -0.00172 0.00154
O18 -0.00055 0.00156 0.00674
Sn1 -0.00123 -0.00377 0.00417
Sn2 0.00926 -0.00639 0.00505
Sn3 -0.01779 0.02310 0.01057
Sn4 0.00024 0.00280 0.00170
Pb1 0.00678 0.00358 -0.00896
Pb2 -0.00017 -0.00255 0.00013
Pb3 -0.00038 -0.00005 0.00270
Pb4 -0.00104 -0.00351 -0.00321
Pb5 -0.00045 0.00235 -0.00008

O7 moved by 0.00434 0.01436 -0.00004
B1 0.00087 -0.00038 -0.00486
B2 -0.00083 -0.00111 -0.00630
B3 0.05857 0.10031 0.08905
B4 0.00048 -0.00121 -0.00187
B5 -0.00250 -0.00124 -0.00270
B6 -0.00213 -0.00025 0.01902
O1 0.00100 0.00181 0.00715
O2 -0.00107 0.00395 0.00351
O3 -0.00888 -0.01482 0.03255
O4 0.04030 -0.01728 0.03239
O5 0.01489 0.00455 -0.00133
O6 -0.00013 0.00122 -0.00166
O7 -0.07079 -0.14197 -0.20321
O8 -0.00073 0.00052 0.00103
O9 0.00346 -0.00673 0.00657
O10 -0.00042 -0.01412 -0.00483
O11 0.00159 -0.00178 0.00300
O12 -0.00214 0.00021 0.00625
O13 0.00249 0.00144 0.00352
O14 -0.01283 0.01545 -0.02388
O15 -0.00127 -0.00049 0.00269
O16 0.00007 -0.00134 0.00215
O17 0.00027 0.00265 -0.00245
O18 0.00103 0.00455 0.00114
Sn1 -0.00093 -0.01077 0.00424
Sn2 -0.00019 0.00808 -0.00625
Sn3 -0.01597 0.08294 0.04658
Sn4 0.00020 0.00447 -0.00374
Pb1 -0.00402 -0.00430 0.01027
Pb2 -0.00030 0.00044 -0.00406
Pb3 0.00106 0.00181 -0.00176
Pb4 -0.00049 -0.01164 0.00341
Pb5 -0.00066 -0.00495 -0.00561

O7 moved by -0.00434 -0.01436 0.00004
B1 0.00212 0.00163 0.00714
B2 0.00167 -0.00024 0.00592
B3 -0.06635 -0.10191 -0.09844
B4 0.00052 -0.00033 -0.00294
B5 0.00627 0.00197 0.00278
B6 -0.00648 -0.00202 -0.00183
O1 0.00044 -0.00041 -0.00444
O2 -0.00112 -0.00645 -0.00712
O3 0.01250 0.00800 -0.05064
O4 -0.05136 0.01357 -0.03562
O5 0.01863 -0.00329 0.00977
O6 -0.00487 0.00001 0.00872
O7 0.08403 0.15246 0.23400
O8 0.00062 -0.00093 0.00074
O9 -0.00773 0.00578 -0.00326
O10 0.00371 0.01345 0.00452
O11 0.00006 0.00106 -0.00398
O12 -0.00017 -0.00066 -0.00178
O13 -0.00004 -0.00107 -0.00212
O14 -0.00155 -0.01380 -0.01050
O15 -0.00523 0.00165 -0.00489
O16 0.00312 -0.00037 -0.00498
O17 0.00283 -0.00260 0.00169
O18 -0.00301 -0.00371 0.00374
Sn1 -0.00198 0.00580 -0.00159
Sn2 -0.00002 -0.00710 0.00544
Sn3 0.01263 -0.07396 -0.05331
Sn4 0.00028 0.00146 0.00474
Pb1 0.00230 0.00331 -0.00861
Pb2 -0.00028 -0.00259 0.00228
Pb3 -0.00138 -0.00257 0.00320
Pb4 -0.00104 0.00759 -0.00237
Pb5 0.00088 0.00631 0.00374

O7 moved by 0.00279 0.00257 0.01451
B1 0.00008 -0.00133 -0.01287
B2 -0.00018 -0.00184 -0.01304
B3 0.14132 0.09463 0.33368
B4 -0.00145 -0.00104 0.00519
B5 -0.00644 0.00036 -0.01159
B6 -0.00304 -0.00088 0.00841
O1 0.00098 0.00384 0.01444
O2 0.00025 0.00424 0.00861
O3 -0.01733 0.03265 0.10780
O4 0.07606 0.01374 0.02560
O5 0.01811 0.00390 0.00315
O6 -0.00189 0.00092 0.00332
O7 -0.18754 -0.20924 -0.54857
O8 -0.00237 0.00082 -0.00313
O9 0.00408 0.00061 0.01805
O10 -0.00772 -0.00522 0.00727
O11 0.00120 -0.00376 0.00783
O12 -0.00285 0.00322 0.01151
O13 0.00489 0.00313 0.01196
O14 -0.00177 -0.00557 -0.02109
O15 0.00114 -0.00174 0.00717
O16 -0.00126 -0.00067 0.00753
O17 0.00006 0.00555 -0.00758
O18 0.00059 0.00084 -0.00763
Sn1 -0.00079 -0.00827 -0.00138
Sn2 0.01040 0.01573 -0.01900
Sn3 -0.01589 0.06907 0.06148
Sn4 0.00012 0.00385 -0.00944
Pb1 -0.00543 -0.00191 0.02751
Pb2 -0.00093 0.00247 -0.00688
Pb3 0.00137 0.00365 -0.01018
Pb4 -0.00042 -0.00486 0.01318
Pb5 -0.00335 -0.01687 -0.01133

O7 moved by -0.00279 -0.00257 -0.01451
B1 0.00291 0.00256 0.01505
B2 0.00102 0.00048 0.01252
B3 -0.13037 -0.08353 -0.31160
B4 0.00246 -0.00051 -0.00984
B5 0.01033 0.00035 0.01161
B6 -0.00563 -0.00146 0.00857
O1 0.00045 -0.00248 -0.01165
O2 -0.00244 -0.00668 -0.01210
O3 0.02042 -0.03761 -0.12219
O4 -0.08587 -0.01659 -0.02902
O5 0.01546 -0.00262 0.00536
O6 -0.00312 0.00034 0.00386
O7 0.18046 0.20778 0.54629
O8 0.00222 -0.00122 0.00480
O9 -0.00838 -0.00182 -0.01516
O10 0.01112 0.00452 -0.00773
O11 0.00046 0.00303 -0.00875
O12 0.00055 -0.00357 -0.00694
O13 -0.00250 -0.00275 -0.01055
O14 -0.01250 0.00686 -0.01318
O15 -0.00760 0.00288 -0.00930
O16 0.00442 -0.00104 -0.01028
O17 0.00303 -0.00542 0.00668
O18 -0.00248 0.00006 0.01238
Sn1 -0.00211 0.00328 0.00396
Sn2 -0.01043 -0.01447 0.01814
Sn3 0.01318 -0.06311 -0.06961
Sn4 0.00036 0.00214 0.01037
Pb1 0.00359 0.00093 -0.02567
Pb2 0.00034 -0.00458 0.00508
Pb3 -0.00170 -0.00447 0.01156
Pb4 -0.00112 0.00085 -0.01195
Pb5 0.00347 0.01790 0.00931

O8 moved by 0.01500 0.00009 0.00005
B1 0.00128 -0.00045 -0.00205
B2 0.00013 -0.00134 -0.00168
B3 -0.00578 -0.00042 -0.00339
B4 0.14186 0.02281 0.12043
B5 0.00163 -0.00004 -0.00231
B6 -0.00478 -0.00166 0.00566
O1 0.01126 -0.00730 0.00060
O2 -0.00068 -0.00048 -0.00004
O3 0.00226 -0.00333 -0.01311
O4 -0.00619 0.00033 -0.00410
O5 0.01756 0.00042 0.00560
O6 -0.00294 0.00100 0.00553
O7 0.00731 0.00270 0.01349
O8 -0.23004 -0.01792 -0.17726
O9 -0.00149 -0.00147 0.00339
O10 0.00120 -0.00064 0.00113
O11 0.00109 0.00275 0.00335
O12 0.00208 -0.00121 -0.00026
O13 0.00155 0.00051 0.00273
O14 -0.00701 0.00122 -0.01393
O15 -0.00277 -0.00052 0.00246
O16 0.00154 -0.00162 0.00211
O17 0.09166 0.01705 0.05531
O18 -0.01864 0.00113 -0.00050
Sn1 -0.00139 -0.00263 -0.00042
Sn2 0.00064 0.00190 0.00387
Sn3 -0.00224 0.00751 -0.00232
Sn4 0.00018 0.00445 -0.00361
Pb1 -0.00063 -0.00319 -0.00065
Pb2 0.01207 -0.01443 -0.00847
Pb3 -0.00012 -0.00071 -0.00200
Pb4 -0.00777 0.00490 -0.00333
Pb5 -0.00285 -0.00933 0.01375

O8 moved by -0.01500 -0.00009 -0.00005
B1 0.00169 0.00168 0.00423
B2 0.00076 -0.00002 0.00118
B3 -0.00322 -0.00054 -0.01013
B4 -0.14261 -0.02685 -0.13442
B5 0.00213 0.00075 0.00239
B6 -0.00384 -0.00063 0.01149
O1 -0.00966 0.00861 0.00219
O2 -0.00151 -0.00199 -0.00349
O3 0.00138 -0.00286 -0.00460
O4 -0.00477 -0.00341 0.00072
O5 0.01598 0.00088 0.00284
O6 -0.00205 0.00024 0.00156
O7 0.00804 0.00390 0.01790
O8 0.23185 0.02117 0.18852
O9 -0.00274 0.00045 0.00002
O10 0.00214 -0.00007 -0.00152
O11 0.00048 -0.00345 -0.00420
O12 -0.00433 0.00085 0.00493
O13 0.00091 -0.00018 -0.00133
O14 -0.00740 0.00025 -0.02045
O15 -0.00371 0.00161 -0.00456
O16 0.00164 -0.00012 -0.00483
O17 -0.09024 -0.01753 -0.05791
O18 0.01669 0.00003 0.00626
Sn1 -0.00151 -0.00243 0.00299
Sn2 -0.00079 -0.00071 -0.00484
Sn3 -0.00228 0.00366 -0.00111
Sn4 0.00030 0.00158 0.00448
Pb1 -0.00110 0.00201 0.00241
Pb2 -0.01217 0.01219 0.00666
Pb3 -0.00021 -0.00005 0.00337
Pb4 0.00639 -0.00895 0.00457
Pb5 0.00379 0.00996 -0.01533

O8 moved by 0.00434 0.01436 -0.00004
B1 0.00481 0.00091 0.01051
B2 -0.00269 -0.00234 -0.00252
B3 -0.00446 -0.00096 -0.00702
B4 0.06407 0.09703 0.08172
B5 0.00093 -0.00010 -0.00547
B6 -0.00464 -0.00199 0.00346
O1 -0.00354 0.01517 -0.00373
O2 -0.00029 0.00045 0.00092
O3 0.00311 0.00114 -0.00984
O4 -0.00685 0.00081 -0.00287
O5 0.01804 -0.00029 0.00743
O6 -0.00389 0.00009 0.00662
O7 0.00730 0.00393 0.01598
O8 -0.08304 -0.12447 -0.18052
O9 -0.00085 -0.00190 0.00483
O10 0.00057 -0.00056 0.00292
O11 0.00465 -0.00684 0.00387
O12 -0.00358 -0.01311 -0.00076
O13 0.00090 0.00429 0.00514
O14 -0.00672 0.00170 -0.01303
O15 -0.00590 0.00458 -0.00540
O16 0.00264 0.00020 -0.00673
O17 0.04654 -0.01849 0.03002
O18 -0.00698 -0.01586 0.03594
Sn1 -0.00147 -0.00176 -0.00248
Sn2 0.00119 -0.00936 -0.00034
Sn3 -0.00201 0.00723 -0.00377
Sn4 0.00066 -0.00304 0.00451
Pb1 -0.00130 -0.00542 -0.00383
Pb2 -0.00921 0.05675 0.03125
Pb3 0.00117 0.00196 -0.00182
Pb4 -0.00266 0.00511 -0.00213
Pb5 -0.00652 0.00514 0.00712

O8 moved by -0.00434 -0.01436 0.00004
B1 -0.00185 0.00032 -0.00832
B2 0.00352 0.00096 0.00206
B3 -0.00455 -0.00003 -0.00647
B4 -0.06402 -0.09741 -0.08947
B5 0.00282 0.00080 0.00547
B6 -0.00401 -0.00032 0.01361
O1 0.00490 -0.01387 0.00657
O2 -0.00190 -0.00291 -0.00444
O3 0.00062 -0.00727 -0.00788
O4 -0.00413 -0.00386 -0.00054
O5 0.01553 0.00158 0.00105
O6 -0.00112 0.00115 0.00053
O7 0.00803 0.00267 0.01540
O8 0.08435 0.12021 0.18250
O9 -0.00336 0.00087 -0.00138
O10 0.00276 -0.00015 -0.00326
O11 -0.00295 0.00602 -0.00474
O12 0.00129 0.01261 0.00522
O13 0.00154 -0.00388 -0.00367
O14 -0.00769 -0.00020 -0.02125
O15 -0.00056 -0.00339 0.00322
O16 0.00053 -0.00191 0.00396
O17 -0.04334 0.01918 -0.03092
O18 0.00512 0.01732 -0.03045
Sn1 -0.00142 -0.00327 0.00500
Sn2 -0.00134 0.01052 -0.00058
Sn3 -0.00250 0.00396 0.00031
Sn4 -0.00017 0.00892 -0.00362
Pb1 -0.00041 0.00418 0.00555
Pb2 0.00780 -0.05709 -0.03089
Pb3 -0.00148 -0.00270 0.00316
Pb4 0.00118 -0.00896 0.00315
Pb5 0.00682 -0.00404 -0.00886

O8 moved by 0.00279 0.00257 0.01451
B1 0.00300 0.00076 0.00098
B2 -0.00521 -0.00160 -0.01037
B3 -0.00606 0.00009 -0.00043
B4 0.13901 0.06926 0.29143
B5 0.00139 -0.00107 -0.01277
B6 -0.00490 -0.00278 -0.00419
O1 0.00765 -0.00747 -0.00346
O2 0.00178 0.00259 0.00760
O3 0.00290 -0.00225 -0.01723
O4 -0.00769 0.00340 -0.00811
O5 0.01958 -0.00190 0.01203
O6 -0.00523 0.00064 0.01175
O7 0.00588 0.00398 0.01175
O8 -0.20902 -0.15316 -0.48361
O9 -0.00023 -0.00329 0.00918
O10 0.00043 0.00238 0.00805
O11 0.00339 -0.00181 0.01167
O12 -0.00560 -0.00548 0.00699
O13 0.00160 0.00522 0.01083
O14 -0.00587 0.00274 -0.00712
O15 -0.00257 0.00351 -0.00076
O16 0.00151 -0.00074 -0.00098
O17 0.07905 0.01343 0.01660
O18 -0.00635 0.02798 0.11958
Sn1 -0.00156 -0.00197 -0.00793
Sn2 0.00015 -0.00255 0.00892
Sn3 -0.00308 0.00887 -0.00512
Sn4 0.00096 -0.00089 -0.00175
Pb1 -0.00421 -0.01816 -0.01082
Pb2 -0.00883 0.04654 0.04105
Pb3 0.00152 0.00274 -0.00993
Pb4 0.00879 0.01329 -0.01332
Pb5 -0.00220 -0.00229 0.02950

O8 moved by -0.00279 -0.00257 -0.01451
B1 0.00005 0.00051 0.00139
B2 0.00597 0.00023 0.00999
B3 -0.00293 -0.00109 -0.01324
B4 -0.16014 -0.08003 -0.32953
B5 0.00236 0.00178 0.01290
B6 -0.00375 0.00050 0.02136
O1 -0.00632 0.00908 0.00619
O2 -0.00395 -0.00506 -0.01118
O3 0.00070 -0.00393 -0.00036
O4 -0.00327 -0.00651 0.00483
O5 0.01396 0.00322 -0.00363
O6 0.00024 0.00059 -0.00468
O7 0.00950 0.00262 0.01975
O8 0.23270 0.15976 0.51924
O9 -0.00399 0.00226 -0.00579
O10 0.00287 -0.00317 -0.00849
O11 -0.00174 0.00118 -0.01235
O12 0.00337 0.00498 -0.00247
O13 0.00084 -0.00485 -0.00946
O14 -0.00856 -0.00120 -0.02720
O15 -0.00394 -0.00230 -0.00148
O16 0.00165 -0.00098 -0.00190
O17 -0.07693 -0.01345 -0.01713
O18 0.00461 -0.02797 -0.11820
Sn1 -0.00133 -0.00309 0.01053
Sn2 -0.00033 0.00369 -0.00999
Sn3 -0.00143 0.00230 0.00165
Sn4 -0.00048 0.00674 0.00269
Pb1 0.00260 0.01726 0.01267
Pb2 0.00723 -0.04556 -0.04034
Pb3 -0.00182 -0.00345 0.01135
Pb4 -0.01040 -0.01738 0.01425
Pb5 0.00267 0.00330 -0.03139

O9 moved by 0.01500 0.00009 0.00005
B1 -0.00045 0.00066 -0.00208
B2 -0.00202 -0.00044 -0.00295
B3 -0.00747 -0.00212 -0.00992
B4 -0.00078 -0.00141 -0.00408
B5 0.31966 0.01664 0.05632
B6 -0.00490 -0.00192 0.01125
O1 0.00145 0.00135 0.00423
O2 -0.00044 -0.00298 -0.00005
O3 0.00142 -0.00251 -0.00664
O4 -0.00398 -0.00116 -0.00165
O5 0.01602 0.00052 0.00262
O6 -0.00182 -0.00015 0.00284
O7 0.00893 0.00875 0.02102
O8 0.00055 0.00092 0.00249
O9 -0.54807 0.01492 -0.11685
O10 0.13657 0.00140 -0.05227
O11 0.00574 0.00396 -0.00494
O12 0.00004 -0.00014 0.00229
O13 0.06425 0.01095 0.07134
O14 -0.00768 -0.00039 -0.01926
O15 -0.00169 0.00044 0.00268
O16 -0.00121 -0.00329 0.00043
O17 0.00259 -0.00173 0.00219
O18 -0.00152 -0.00285 0.00264
Sn1 -0.00088 -0.00256 0.00249
Sn2 0.00039 -0.00010 -0.00210
Sn3 0.02301 -0.04196 0.04816
Sn4 0.00616 -0.00817 -0.01249
Pb1 0.00232 0.00656 0.00771
Pb2 0.00039 -0.00307 -0.00149
Pb3 -0.00575 0.00622 0.00034
Pb4 -0.00114 0.00159 -0.00095
Pb5 0.00034 0.00207 -0.00334

O9 moved by -0.01500 -0.00009 -0.00005
B1 0.00346 0.00058 0.00433
B2 0.00290 -0.00092 0.00254
B3 -0.00154 0.00116 -0.00362
B4 0.00180 -0.00014 -0.00066
B5 -0.35896 -0.01793 -0.06515
B6 -0.00367 -0.00040 0.00587
O1 -0.00002 0.00004 -0.00147
O2 -0.00179 0.00055 -0.00351
O3 0.00225 -0.00365 -0.01102
O4 -0.00699 -0.00191 -0.00172
O5 0.01752 0.00074 0.00584
O6 -0.00319 0.00139 0.00425
O7 0.00637 -0.00215 0.01044
O8 -0.00069 -0.00134 -0.00078
O9 0.58833 -0.01192 0.12650
O10 -0.13562 -0.00223 0.05355
O11 -0.00413 -0.00475 0.00406
O12 -0.00236 -0.00027 0.00223
O13 -0.06279 -0.01078 -0.07169
O14 -0.00672 0.00190 -0.01506
O15 -0.00480 0.00070 -0.00489
O16 0.00440 0.00158 -0.00325
O17 0.00049 0.00185 -0.00305
O18 -0.00041 0.00371 0.00218
Sn1 -0.00205 -0.00249 0.00003
Sn2 -0.00056 0.00128 0.00114
Sn3 -0.02549 0.05135 -0.04884
Sn4 -0.00580 0.01419 0.01351
Pb1 -0.00412 -0.00765 -0.00589
Pb2 -0.00098 0.00095 -0.00029
Pb3 0.00568 -0.00696 0.00091
Pb4 -0.00038 -0.00564 0.00209
Pb5 -0.00014 -0.00085 0.00143

O9 moved by 0.00434 0.01436 -0.00004
B1 0.00034 0.00093 0.00222
B2 -0.00513 -0.00026 -0.00200
B3 -0.00439 -0.00072 -0.00453
B4 0.00193 0.00003 -0.00041
B5 0.12037 0.08034 0.00989
B6 -0.00673 -0.00302 0.00596
O1 0.00114 0.00044 0.00072
O2 -0.00142 0.00196 0.00122
O3 0.00180 -0.00265 -0.00947
O4 -0.00631 -0.00262 -0.00118
O5 0.01592 0.00798 0.00492
O6 -0.00177 0.00253 0.00528
O7 0.01269 -0.00282 0.01883
O8 -0.00080 -0.00101 -0.00106
O9 -0.15254 -0.07087 0.01338
O10 0.03444 -0.03077 -0.00542
O11 0.00814 0.00846 -0.01057
O12 0.00154 -0.00056 0.00028
O13 0.02416 -0.02162 0.02711
O14 -0.00765 0.00308 -0.01481
O15 -0.00219 -0.00002 -0.00045
O16 -0.00091 -0.00485 -0.00208
O17 0.00018 0.00189 -0.00311
O18 0.00034 0.00348 0.00162
Sn1 -0.00114 -0.00892 0.00107
Sn2 -0.00017 0.00065 0.00000
Sn3 -0.02959 0.04722 -0.03601
Sn4 0.00063 0.00074 -0.00626
Pb1 0.00341 -0.00213 -0.00440
Pb2 0.00093 -0.00301 0.00227
Pb3 -0.00599 0.00173 0.00348
Pb4 -0.00096 -0.00689 0.00240
Pb5 -0.00027 0.00125 0.00113

O9 moved by -0.00434 -0.01436 0.00004
B1 0.00265 0.00032 0.00001
B2 0.00595 -0.00109 0.00157
B3 -0.00457 -0.00025 -0.00897
B4 -0.00092 -0.00157 -0.00432
B5 -0.11853 -0.07742 -0.01046
B6 -0.00198 0.00071 0.01113
O1 0.00030 0.00096 0.00205
O2 -0.00074 -0.00446 -0.00478
O3 0.00186 -0.00351 -0.00822
O4 -0.00469 -0.00049 -0.00217
O5 0.01763 -0.00655 0.00355
O6 -0.00324 -0.00132 0.00181
O7 0.00261 0.00937 0.01256
O8 0.00066 0.00060 0.00277
O9 0.14871 0.06631 -0.00931
O10 -0.03039 0.03050 0.00484
O11 -0.00644 -0.00910 0.00952
O12 -0.00383 0.00014 0.00420
O13 -0.02139 0.02236 -0.02543
O14 -0.00675 -0.00155 -0.01949
O15 -0.00430 0.00118 -0.00171
O16 0.00405 0.00309 -0.00072
O17 0.00290 -0.00178 0.00227
O18 -0.00224 -0.00258 0.00321
Sn1 -0.00173 0.00384 0.00151
Sn2 -0.00001 0.00052 -0.00096
Sn3 0.02544 -0.03574 0.03286
Sn4 -0.00011 0.00509 0.00714
Pb1 -0.00505 0.00112 0.00614
Pb2 -0.00151 0.00085 -0.00403
Pb3 0.00574 -0.00233 -0.00226
Pb4 -0.00057 0.00280 -0.00129
Pb5 0.00047 -0.00001 -0.00304

O9 moved by 0.00279 0.00257 0.01451
B1 0.00079 -0.00051 -0.00713
B2 0.00471 -0.00110 -0.00344
B3 -0.00819 -0.00529 -0.01709
B4 -0.00071 -0.00239 -0.00973
B5 0.10763 0.01584 0.10595
B6 -0.00643 -0.00106 0.01892
O1 0.00121 0.00286 0.00854
O2 0.00281 -0.00746 -0.00191
O3 -0.00009 -0.00104 -0.00196
O4 -0.00192 -0.00248 0.00313
O5 0.01494 0.00291 -0.00304
O6 -0.00108 -0.00229 -0.00528
O7 0.01356 0.00654 0.03231
O8 0.00148 0.00249 0.00746
O9 -0.22193 0.03673 -0.20513
O10 -0.00532 0.00005 -0.02537
O11 -0.00303 -0.00643 0.00939
O12 -0.00387 0.00036 0.00629
O13 0.07936 0.00791 0.04774
O14 -0.01028 0.00177 -0.02374
O15 -0.00181 0.00047 0.00424
O16 -0.00013 -0.00016 0.00329
O17 0.00276 -0.00283 0.00546
O18 -0.00208 0.00044 0.00786
Sn1 -0.00051 -0.00067 0.00873
Sn2 0.00038 0.00092 -0.00661
Sn3 0.03933 -0.03994 0.06593
Sn4 0.00188 -0.00945 -0.01275
Pb1 0.00276 -0.00808 0.00087
Pb2 -0.00100 -0.00071 -0.00733
Pb3 -0.00432 0.00952 0.00635
Pb4 -0.00140 0.00250 -0.00327
Pb5 0.00053 0.00059 -0.00870

O9 moved by -0.00279 -0.00257 -0.01451
B1 0.00219 0.00175 0.00932
B2 -0.00383 -0.00026 0.00299
B3 -0.00085 0.00428 0.00347
B4 0.00171 0.00084 0.00495
B5 -0.10775 -0.01483 -0.10442
B6 -0.00220 -0.00124 -0.00173
O1 0.00022 -0.00146 -0.00573
O2 -0.00498 0.00495 -0.00165
O3 0.00374 -0.00509 -0.01564
O4 -0.00900 -0.00061 -0.00645
O5 0.01859 -0.00163 0.01144
O6 -0.00390 0.00354 0.01237
O7 0.00204 0.00007 -0.00036
O8 -0.00161 -0.00288 -0.00570
O9 0.21844 -0.03525 0.20519
O10 0.01015 -0.00071 0.02436
O11 0.00463 0.00564 -0.01030
O12 0.00154 -0.00076 -0.00175
O13 -0.07887 -0.00750 -0.04718
O14 -0.00417 -0.00024 -0.01063
O15 -0.00466 0.00068 -0.00640
O16 0.00331 -0.00151 -0.00607
O17 0.00034 0.00292 -0.00627
O18 0.00018 0.00044 -0.00301
Sn1 -0.00239 -0.00434 -0.00611
Sn2 -0.00054 0.00027 0.00560
Sn3 -0.04071 0.04792 -0.06640
Sn4 -0.00141 0.01537 0.01366
Pb1 -0.00438 0.00699 0.00102
Pb2 0.00041 -0.00141 0.00550
Pb3 0.00425 -0.01002 -0.00517
Pb4 -0.00015 -0.00653 0.00436
Pb5 -0.00033 0.00062 0.00674

O10 moved by 0.01500 0.00009 0.00005
B1 0.00203 0.00092 0.00422
B2 -0.00099 -0.00053 0.00082
B3 0.00020 0.00205 0.00128
B4 0.00249 0.00062 -0.00091
B5 0.18444 -0.01703 -0.15181
B6 -0.00601 -0.00077 0.00497
O1 0.00054 -0.00030 -0.00140
O2 -0.00231 0.00167 -0.00152
O3 0.00239 -0.00456 -0.01302
O4 -0.00889 -0.00285 -0.00325
O5 0.01747 0.00126 0.00535
O6 -0.00327 0.00059 0.00652
O7 0.01320 -0.00061 0.00581
O8 -0.00052 -0.00120 -0.00010
O9 0.13518 -0.00817 -0.03197
O10 -0.37994 -0.04058 0.25449
O11 0.00189 0.00143 -0.00339
O12 -0.00042 -0.00048 0.00099
O13 -0.01047 -0.00606 -0.02424
O14 -0.00760 0.00198 -0.01618
O15 -0.00408 0.00061 -0.00314
O16 0.00211 -0.00096 -0.00304
O17 0.00061 0.00088 -0.00234
O18 0.00237 0.00890 0.00463
Sn1 -0.00092 -0.00510 -0.00136
Sn2 -0.00079 0.00069 0.00199
Sn3 0.06153 0.07390 -0.04592
Sn4 -0.00084 0.00770 0.00619
Pb1 0.00513 -0.00034 -0.00250
Pb2 -0.00005 -0.00116 0.00117
Pb3 -0.00195 -0.00690 0.00327
Pb4 -0.00242 -0.00659 0.00268
Pb5 -0.00012 0.00103 0.00171

O10 moved by -0.01500 -0.00009 -0.00005
B1 0.00094 0.00033 -0.00202
B2 0.00183 -0.00082 -0.00126
B3 -0.00935 -0.00309 -0.01498
B4 -0.00152 -0.00218 -0.00381
B5 -0.17187 0.01588 0.13670
B6 -0.00263 -0.00154 0.01220
O1 0.00091 0.00171 0.00420
O2 0.00012 -0.00417 -0.00205
O3 0.00127 -0.00156 -0.00455
O4 -0.00200 -0.00024 -0.00011
O5 0.01607 0.00001 0.00314
O6 -0.00172 0.00060 0.00059
O7 0.00186 0.00738 0.02605
O8 0.00039 0.00080 0.00180
O9 -0.13698 0.00694 0.03377
O10 0.37915 0.04645 -0.24244
O11 -0.00021 -0.00213 0.00240
O12 -0.00188 0.00008 0.00351
O13 0.01238 0.00668 0.02673
O14 -0.00684 -0.00045 -0.01814
O15 -0.00238 0.00054 0.00100
O16 0.00102 -0.00077 0.00028
O17 0.00250 -0.00078 0.00152
O18 -0.00431 -0.00818 0.00011
Sn1 -0.00199 0.00009 0.00393
Sn2 0.00064 0.00049 -0.00298
Sn3 -0.07224 -0.06760 0.04523
Sn4 0.00137 -0.00188 -0.00532
Pb1 -0.00677 -0.00050 0.00448
Pb2 -0.00053 -0.00100 -0.00296
Pb3 0.00150 0.00611 -0.00178
Pb4 0.00096 0.00260 -0.00160
Pb5 0.00032 0.00020 -0.00364

O10 moved by 0.00434 0.01436 -0.00004
B1 0.00126 0.00057 0.00136
B2 0.00008 -0.00029 -0.00026
B3 -0.00127 -0.00039 -0.00272
B4 0.00571 0.00159 -0.00531
B5 0.03090 0.07473 -0.01463
B6 -0.00379 -0.00362 0.00721
O1 0.00090 0.00022 0.00111
O2 -0.00168 0.00037 -0.00156
O3 0.00177 -0.00352 -0.00978
O4 -0.00887 -0.00432 -0.00071
O5 0.01630 0.00333 0.00082
O6 -0.00262 0.00627 0.00139
O7 0.00647 -0.01071 0.01081
O8 -0.00047 -0.00060 0.00343
O9 0.03902 -0.03410 -0.00216
O10 -0.14605 -0.10236 0.04295
O11 0.00110 -0.00041 -0.00068
O12 -0.00115 -0.00026 0.00221
O13 -0.00396 -0.02234 0.00667
O14 -0.00762 0.00598 -0.01656
O15 -0.00328 0.00079 -0.00107
O16 0.00091 -0.00135 -0.00144
O17 -0.00150 0.00160 -0.00213
O18 0.00355 0.02054 0.01258
Sn1 -0.00174 -0.00875 0.00155
Sn2 -0.00074 0.00198 -0.00101
Sn3 0.07521 0.09070 -0.03290
Sn4 0.00102 0.00156 -0.00032
Pb1 0.00304 -0.00438 -0.00606
Pb2 -0.00019 -0.00136 -0.00075
Pb3 0.00182 0.00076 0.00557
Pb4 -0.00376 -0.01286 0.00329
Pb5 -0.00038 0.00064 -0.00090

O10 moved by -0.00434 -0.01436 0.00004
B1 0.00171 0.00066 0.00077
B2 0.00081 -0.00107 -0.00020
B3 -0.00773 -0.00059 -0.01087
B4 -0.00468 -0.00313 0.00044
B5 -0.02878 -0.07362 0.01684
B6 -0.00482 0.00135 0.01001
O1 0.00054 0.00119 0.00174
O2 -0.00047 -0.00291 -0.00202
O3 0.00188 -0.00264 -0.00784
O4 -0.00212 0.00117 -0.00262
O5 0.01722 -0.00205 0.00757
O6 -0.00241 -0.00497 0.00560
O7 0.00887 0.01739 0.02068
O8 0.00036 0.00023 -0.00159
O9 -0.04389 0.03263 0.00567
O10 0.15718 0.10358 -0.04951
O11 0.00052 -0.00037 -0.00019
O12 -0.00118 -0.00014 0.00233
O13 0.00620 0.02299 -0.00420
O14 -0.00680 -0.00448 -0.01783
O15 -0.00318 0.00036 -0.00103
O16 0.00223 -0.00034 -0.00128
O17 0.00458 -0.00152 0.00136
O18 -0.00545 -0.01944 -0.00755
Sn1 -0.00118 0.00370 0.00111
Sn2 0.00057 -0.00080 -0.00001
Sn3 -0.08534 -0.08249 0.03201
Sn4 -0.00051 0.00417 0.00111
Pb1 -0.00441 0.00381 0.00819
Pb2 -0.00040 -0.00080 -0.00110
Pb3 -0.00216 -0.00128 -0.00426
Pb4 0.00227 0.00881 -0.00221
Pb5 0.00058 0.00061 -0.00111

O10 moved by 0.00279 0.00257 0.01451
B1 0.00005 -0.00009 -0.00708
B2 0.00203 -0.00081 -0.00385
B3 -0.00410 -0.00343 -0.01421
B4 0.00264 -0.00117 -0.01146
B5 -0.09507 0.03728 0.20766
B6 -0.00583 0.00031 0.01921
O1 0.00159 0.00250 0.00865
O2 0.00155 -0.00616 -0.00146
O3 0.00022 -0.00179 -0.00353
O4 -0.00423 -0.00210 0.00364
O5 0.01657 0.00376 -0.00503
O6 0.00000 -0.00153 -0.00295
O7 0.00215 -0.00268 0.02269
O8 0.00104 0.00235 0.00871
O9 -0.02791 0.00277 -0.01995
O10 0.15820 -0.05177 -0.31473
O11 0.00031 -0.00241 0.00352
O12 -0.00238 0.00023 0.00515
O13 -0.02750 0.01842 0.10348
O14 -0.00985 0.00243 -0.02321
O15 -0.00097 0.00039 0.00466
O16 -0.00199 -0.00015 0.00465
O17 0.00055 -0.00112 0.00363
O18 -0.00186 0.01062 0.01446
Sn1 -0.00011 -0.00303 0.00692
Sn2 -0.00028 0.00157 -0.00729
Sn3 -0.00321 0.00415 0.02371
Sn4 0.00399 -0.01192 -0.01289
Pb1 0.00255 -0.00514 0.00605
Pb2 -0.00029 -0.00252 -0.00611
Pb3 -0.00605 0.01250 -0.00449
Pb4 -0.00208 -0.00279 -0.00050
Pb5 0.00025 0.00135 -0.00808

O10 moved by -0.00279 -0.00257 -0.01451
B1 0.00296 0.00133 0.00932
B2 -0.00117 -0.00056 0.00341
B3 -0.00485 0.00244 0.00066
B4 -0.00163 -0.00036 0.00676
B5 0.11199 -0.03751 -0.21759
B6 -0.00284 -0.00258 -0.00205
O1 -0.00016 -0.00111 -0.00590
O2 -0.00374 0.00370 -0.00209
O3 0.00343 -0.00436 -0.01413
O4 -0.00674 -0.00095 -0.00694
O5 0.01701 -0.00244 0.01343
O6 -0.00500 0.00270 0.01007
O7 0.01293 0.00921 0.00886
O8 -0.00118 -0.00277 -0.00701
O9 0.02318 -0.00379 0.02397
O10 -0.16947 0.05111 0.32623
O11 0.00131 0.00165 -0.00443
O12 0.00007 -0.00064 -0.00063
O13 0.03100 -0.01833 -0.10502
O14 -0.00457 -0.00089 -0.01112
O15 -0.00553 0.00075 -0.00687
O16 0.00523 -0.00154 -0.00748
O17 0.00253 0.00124 -0.00450
O18 -0.00001 -0.00960 -0.00958
Sn1 -0.00277 -0.00199 -0.00439
Sn2 0.00010 -0.00037 0.00630
Sn3 -0.00047 0.00764 -0.02705
Sn4 -0.00354 0.01796 0.01387
Pb1 -0.00404 0.00440 -0.00403
Pb2 -0.00030 0.00042 0.00434
Pb3 0.00579 -0.01326 0.00573
Pb4 0.00055 -0.00136 0.00166
Pb5 -0.00006 -0.00015 0.00619

O11 moved by 0.01500 0.00009 0.00005
B1 0.00173 -0.00117 0.00154
B2 0.34512 0.04970 0.02306
B3 -0.00564 -0.00051 -0.00711
B4 -0.00215 -0.00145 -0.00369
B5 -0.00173 0.00075 -0.00275
B6 -0.00595 -0.00089 0.00712
O1 0.00065 -0.00026 0.00064
O2 0.07461 0.02150 0.06221
O3 0.00156 -0.00549 -0.00981
O4 -0.00467 -0.00275 -0.00052
O5 0.01814 -0.00042 0.00715
O6 -0.00589 -0.00285 0.00454
O7 0.00795 0.00402 0.01593
O8 0.00026 0.00366 0.00281
O9 0.00283 0.00566 -0.00432
O10 0.00273 -0.00039 -0.00092
O11 -0.54598 -0.07257 -0.02816
O12 0.11275 0.01438 -0.06195
O13 0.00160 -0.00070 0.00355
O14 -0.00649 0.00100 -0.01577
O15 -0.00390 0.00040 -0.00156
O16 0.00306 -0.00017 -0.00136
O17 0.00261 0.00043 -0.00146
O18 -0.00078 0.00054 0.00324
Sn1 0.00414 -0.01213 -0.01242
Sn2 0.00061 0.00300 -0.00074
Sn3 -0.00108 0.00309 0.00006
Sn4 -0.00018 0.00200 0.00037
Pb1 -0.00064 0.00102 0.00010
Pb2 0.00084 -0.02593 0.01914
Pb3 0.00093 0.00960 -0.00567
Pb4 -0.00032 -0.00280 0.00011
Pb5 0.00327 0.00971 0.00667

O11 moved by -0.01500 -0.00009 -0.00005
B1 0.00119 0.00242 0.00069
B2 -0.30275 -0.04305 -0.02064
B3 -0.00338 -0.00048 -0.00645
B4 0.00316 -0.00011 -0.00107
B5 0.00543 -0.00004 0.00280
B6 -0.00271 -0.00140 0.01000
O1 0.00078 0.00166 0.00213
O2 -0.07554 -0.02342 -0.06412
O3 0.00211 -0.00066 -0.00786
O4 -0.00628 -0.00036 -0.00282
O5 0.01542 0.00171 0.00133
O6 0.00088 0.00407 0.00256
O7 0.00741 0.00259 0.01551
O8 -0.00035 -0.00406 -0.00107
O9 -0.00702 -0.00661 0.00767
O10 0.00061 -0.00036 0.00052
O11 0.50364 0.06230 0.02522
O12 -0.11296 -0.01421 0.06456
O13 0.00091 0.00105 -0.00213
O14 -0.00791 0.00051 -0.01854
O15 -0.00258 0.00078 -0.00060
O16 0.00010 -0.00157 -0.00141
O17 0.00048 -0.00036 0.00065
O18 -0.00115 0.00034 0.00161
Sn1 -0.00691 0.00705 0.01491
Sn2 -0.00075 -0.00183 -0.00023
Sn3 -0.00341 0.00807 -0.00351
Sn4 0.00069 0.00392 0.00061
Pb1 -0.00105 -0.00210 0.00168
Pb2 -0.00223 0.02445 -0.02191
Pb3 -0.00168 -0.01059 0.00754
Pb4 -0.00120 -0.00127 0.00100
Pb5 -0.00295 -0.00844 -0.00862

O11 moved by 0.00434 0.01436 -0.00004
B1 0.00009 -0.00248 -0.00371
B2 0.14653 0.09719 -0.00378
B3 -0.00326 0.00050 -0.00389
B4 0.00146 -0.00059 0.00124
B5 -0.00334 0.00154 -0.00121
B6 -0.00437 -0.00074 0.01041
O1 0.00044 0.00322 0.00493
O2 0.03882 -0.01821 0.03181
O3 0.00319 -0.00138 -0.01019
O4 -0.00712 0.00043 -0.00441
O5 0.01762 -0.00084 0.00427
O6 -0.00569 -0.00398 0.00364
O7 0.00706 0.00228 0.01275
O8 0.00305 -0.00642 0.00065
O9 0.00348 0.00876 -0.00814
O10 0.00369 -0.00092 -0.00264
O11 -0.21734 -0.10059 0.03462
O12 0.04120 -0.02386 -0.01541
O13 0.00143 0.00394 0.00315
O14 -0.00699 0.00029 -0.01838
O15 -0.00427 0.00671 0.00063
O16 0.00260 0.00241 0.00035
O17 0.00007 -0.00142 -0.00019
O18 -0.00093 0.00049 0.00075
Sn1 -0.00096 -0.00643 -0.00747
Sn2 -0.00082 -0.00437 -0.00050
Sn3 -0.00067 0.00330 0.00298
Sn4 0.00020 -0.00450 0.00038
Pb1 -0.00118 0.00047 0.00366
Pb2 -0.01627 0.03068 -0.02716
Pb3 -0.00109 0.01213 -0.00553
Pb4 -0.00094 -0.00178 0.00241
Pb5 0.00434 0.00416 -0.00602

O11 moved by -0.00434 -0.01436 0.00004
B1 0.00295 0.00377 0.00599
B2 -0.13911 -0.09987 0.00375
B3 -0.00574 -0.00149 -0.00969
B4 -0.00048 -0.00097 -0.00603
B5 0.00708 -0.00085 0.00124
B6 -0.00428 -0.00156 0.00670
O1 0.00099 -0.00184 -0.00219
O2 -0.04107 0.01518 -0.03536
O3 0.00045 -0.00480 -0.00747
O4 -0.00384 -0.00353 0.00107
O5 0.01593 0.00215 0.00418
O6 0.00072 0.00525 0.00346
O7 0.00830 0.00432 0.01870
O8 -0.00312 0.00603 0.00112
O9 -0.00769 -0.00983 0.01159
O10 -0.00037 0.00018 0.00228
O11 0.21366 0.10270 -0.03631
O12 -0.04385 0.02274 0.02002
O13 0.00101 -0.00357 -0.00168
O14 -0.00743 0.00123 -0.01593
O15 -0.00221 -0.00566 -0.00283
O16 0.00055 -0.00416 -0.00310
O17 0.00304 0.00154 -0.00064
O18 -0.00098 0.00039 0.00411
Sn1 -0.00197 0.00147 0.01011
Sn2 0.00065 0.00558 -0.00044
Sn3 -0.00384 0.00790 -0.00645
Sn4 0.00027 0.01049 0.00057
Pb1 -0.00051 -0.00157 -0.00190
Pb2 0.01524 -0.03269 0.02473
Pb3 0.00037 -0.01323 0.00760
Pb4 -0.00058 -0.00228 -0.00131
Pb5 -0.00415 -0.00304 0.00412

O11 moved by 0.00279 0.00257 0.01451
B1 -0.00122 0.00087 0.01065
B2 0.07916 0.01979 0.09361
B3 -0.00579 -0.00259 -0.01428
B4 -0.00302 -0.00402 -0.01176
B5 0.00577 -0.00054 -0.00306
B6 -0.00394 -0.00204 -0.00013
O1 -0.00168 0.00082 -0.00492
O2 0.07390 0.01724 0.02636
O3 0.00030 -0.00340 -0.00429
O4 -0.00339 -0.00456 0.00395
O5 0.01704 0.00059 0.00956
O6 -0.00491 0.00150 0.00989
O7 0.00885 0.00637 0.02269
O8 0.00405 0.00251 0.01169
O9 -0.00478 -0.00682 0.01137
O10 -0.00065 0.00014 0.00367
O11 -0.13315 0.01487 -0.17132
O12 -0.03180 -0.00534 -0.01108
O13 0.00429 -0.00557 0.00037
O14 -0.00671 0.00287 -0.00974
O15 -0.00533 0.00211 -0.00767
O16 0.00402 -0.00323 -0.01138
O17 0.00369 -0.00160 0.00464
O18 -0.00250 0.00222 0.00970
Sn1 -0.00059 -0.01407 -0.01020
Sn2 -0.00002 0.00582 -0.00235
Sn3 -0.00323 0.00622 -0.00813
Sn4 0.00148 0.00484 0.00821
Pb1 -0.00037 -0.00065 -0.00710
Pb2 0.01611 -0.02806 0.04032
Pb3 -0.00937 0.00198 0.02029
Pb4 -0.00046 -0.00211 -0.00635
Pb5 0.00421 -0.00614 -0.00321

O11 moved by -0.00279 -0.00257 -0.01451
B1 0.00419 0.00038 -0.00847
B2 -0.07740 -0.02123 -0.09562
B3 -0.00319 0.00161 0.00074
B4 0.00408 0.00249 0.00703
B5 -0.00205 0.00126 0.00313
B6 -0.00465 -0.00025 0.01728
O1 0.00315 0.00056 0.00772
O2 -0.07458 -0.01949 -0.02966
O3 0.00335 -0.00274 -0.01339
O4 -0.00759 0.00148 -0.00733
O5 0.01649 0.00071 -0.00114
O6 -0.00012 -0.00028 -0.00271
O7 0.00650 0.00021 0.00871
O8 -0.00433 -0.00289 -0.01022
O9 0.00059 0.00584 -0.00799
O10 0.00398 -0.00089 -0.00407
O11 0.13516 -0.01703 0.17239
O12 0.02868 0.00483 0.01627
O13 -0.00186 0.00598 0.00106
O14 -0.00771 -0.00137 -0.02459
O15 -0.00114 -0.00094 0.00554
O16 -0.00088 0.00148 0.00860
O17 -0.00063 0.00172 -0.00549
O18 0.00059 -0.00137 -0.00492
Sn1 -0.00233 0.00907 0.01284
Sn2 -0.00014 -0.00467 0.00141
Sn3 -0.00128 0.00496 0.00471
Sn4 -0.00099 0.00109 -0.00731
Pb1 -0.00132 -0.00042 0.00892
Pb2 -0.01795 0.02785 -0.04369
Pb3 0.00852 -0.00331 -0.01846
Pb4 -0.00107 -0.00195 0.00749
Pb5 -0.00408 0.00731 0.00120

O12 moved by 0.01500 0.00009 0.00005
B1 0.00041 0.00029 -0.00160
B2 0.14668 -0.00177 -0.12746
B3 -0.00306 0.00057 -0.00494
B4 0.00368 0.00032 0.00320
B5 0.00040 0.00080 0.00089
B6 -0.00428 -0.00088 0.01163
O1 -0.00082 0.00328 0.00262
O2 -0.01803 -0.00202 -0.00923
O3 0.00533 0.00336 -0.00774
O4 -0.00662 -0.00048 -0.00341
O5 0.01663 0.00052 0.00249
O6 -0.00254 -0.00032 0.00176
O7 0.00724 0.00241 0.01426
O8 0.00324 -0.00392 -0.00389
O9 -0.00093 0.00190 -0.00171
O10 0.00239 -0.00058 -0.00155
O11 0.11271 0.00934 -0.05419
O12 -0.30240 -0.06464 0.21328
O13 -0.00018 0.00341 0.00116
O14 -0.00733 -0.00014 -0.01977
O15 -0.00273 0.00145 -0.00007
O16 0.00113 -0.00130 0.00161
O17 -0.00080 -0.00217 -0.00195
O18 -0.00081 -0.00032 -0.00095
Sn1 -0.00167 0.00068 0.00518
Sn2 0.00046 -0.00438 0.00004
Sn3 -0.00190 0.00511 0.00049
Sn4 0.00048 0.00040 -0.00152
Pb1 -0.00106 -0.00009 0.00357
Pb2 0.05263 0.05396 -0.02827
Pb3 -0.00423 -0.00779 0.00620
Pb4 -0.00113 -0.00177 0.00317
Pb5 0.00710 0.00478 -0.00328

O12 moved by -0.01500 -0.00009 -0.00005
B1 0.00255 0.00096 0.00377
B2 -0.14964 0.00061 0.13814
B3 -0.00587 -0.00154 -0.00863
B4 -0.00255 -0.00183 -0.00781
B5 0.00336 -0.00010 -0.00081
B6 -0.00434 -0.00142 0.00555
O1 0.00227 -0.00186 0.00016
O2 0.01606 -0.00073 0.00429
O3 -0.00162 -0.00929 -0.00982
O4 -0.00437 -0.00259 0.00004
O5 0.01689 0.00078 0.00589
O6 -0.00242 0.00157 0.00532
O7 0.00811 0.00418 0.01719
O8 -0.00321 0.00332 0.00537
O9 -0.00331 -0.00296 0.00517
O10 0.00093 -0.00016 0.00116
O11 -0.11300 -0.01061 0.05535
O12 0.30065 0.06167 -0.21872
O13 0.00261 -0.00297 0.00026
O14 -0.00709 0.00164 -0.01459
O15 -0.00374 -0.00026 -0.00213
O16 0.00202 -0.00039 -0.00439
O17 0.00380 0.00225 0.00111
O18 -0.00112 0.00118 0.00571
Sn1 -0.00129 -0.00555 -0.00245
Sn2 -0.00070 0.00543 -0.00096
Sn3 -0.00262 0.00609 -0.00395
Sn4 0.00002 0.00550 0.00246
Pb1 -0.00063 -0.00100 -0.00175
Pb2 -0.04856 -0.05285 0.02488
Pb3 0.00405 0.00703 -0.00490
Pb4 -0.00041 -0.00227 -0.00201
Pb5 -0.00686 -0.00379 0.00109

O12 moved by 0.00434 0.01436 -0.00004
B1 0.00222 -0.00131 0.00083
B2 0.04383 0.07553 -0.03614
B3 0.00137 0.00070 -0.01023
B4 0.00406 -0.00162 -0.00005
B5 0.00148 0.00064 -0.00034
B6 -0.00469 -0.00119 0.00866
O1 -0.00159 0.00623 0.00143
O2 -0.00601 -0.02277 0.01242
O3 0.00754 0.01573 0.00153
O4 -0.00920 0.00100 -0.00322
O5 0.01705 0.00081 0.00472
O6 -0.00330 0.00021 0.00359
O7 0.00706 0.00359 0.01854
O8 -0.00001 -0.01386 -0.00330
O9 -0.00170 -0.00015 0.00127
O10 0.00162 -0.00041 -0.00014
O11 0.04768 -0.02462 -0.01910
O12 -0.15106 -0.10149 0.05473
O13 0.00090 0.00113 0.00102
O14 -0.00683 0.00009 -0.01737
O15 -0.00359 0.00455 -0.00473
O16 0.00144 0.00339 -0.00325
O17 -0.00188 -0.00411 0.00160
O18 -0.00176 0.00049 0.00212
Sn1 -0.00054 -0.00455 -0.00005
Sn2 -0.00185 -0.01105 -0.00087
Sn3 -0.00211 0.00512 -0.00174
Sn4 -0.00030 -0.00193 0.00191
Pb1 -0.00129 -0.00041 0.00049
Pb2 0.05678 0.05922 -0.01618
Pb3 -0.00024 -0.00052 0.00582
Pb4 -0.00142 -0.00002 0.00011
Pb5 0.00634 0.01159 -0.00411

O12 moved by -0.00434 -0.01436 0.00004
B1 0.00076 0.00251 0.00127
B2 -0.04192 -0.07646 0.03394
B3 -0.01039 -0.00167 -0.00321
B4 -0.00303 0.00008 -0.00464
B5 0.00224 0.00008 0.00044
B6 -0.00394 -0.00110 0.00858
O1 0.00306 -0.00484 0.00144
O2 0.00388 0.01993 -0.01704
O3 -0.00394 -0.02210 -0.01937
O4 -0.00177 -0.00407 -0.00020
O5 0.01649 0.00050 0.00364
O6 -0.00166 0.00101 0.00344
O7 0.00828 0.00296 0.01277
O8 -0.00010 0.01336 0.00495
O9 -0.00251 -0.00084 0.00208
O10 0.00172 -0.00033 -0.00028
O11 -0.04572 0.02451 0.01820
O12 0.14450 0.10039 -0.04545
O13 0.00151 -0.00068 0.00040
O14 -0.00760 0.00141 -0.01704
O15 -0.00284 -0.00337 0.00264
O16 0.00175 -0.00513 0.00056
O17 0.00499 0.00429 -0.00247
O18 -0.00014 0.00038 0.00265
Sn1 -0.00240 -0.00029 0.00280
Sn2 0.00167 0.01221 -0.00007
Sn3 -0.00240 0.00609 -0.00165
Sn4 0.00078 0.00787 -0.00106
Pb1 -0.00040 -0.00070 0.00140
Pb2 -0.05408 -0.05984 0.01313
Pb3 -0.00005 -0.00045 -0.00430
Pb4 -0.00011 -0.00404 0.00108
Pb5 -0.00662 -0.01164 0.00134

O12 moved by 0.00279 0.00257 0.01451
B1 0.00000 0.00298 0.01235
B2 -0.10606 0.02059 0.26978
B3 -0.00219 -0.00228 -0.01632
B4 0.00331 -0.00290 -0.01005
B5 0.00284 -0.00009 -0.00385
B6 -0.00608 -0.00163 -0.00024
O1 -0.00258 0.00217 -0.00555
O2 -0.01546 0.01712 0.11428
O3 0.00196 0.00648 0.00293
O4 -0.00552 -0.00304 0.00298
O5 0.01880 -0.00005 0.01128
O6 -0.00646 0.00119 0.00979
O7 0.00840 0.00706 0.02443
O8 -0.00207 -0.00534 0.00510
O9 -0.00184 -0.00209 0.00553
O10 0.00052 -0.00009 0.00270
O11 -0.03674 -0.00280 -0.01352
O12 0.15074 -0.03988 -0.39262
O13 0.00408 -0.00478 0.00126
O14 -0.00587 0.00239 -0.00959
O15 -0.00397 0.00406 -0.01020
O16 0.00383 -0.00344 -0.00860
O17 0.00178 -0.00032 0.00656
O18 -0.00304 0.00134 0.00810
Sn1 0.00292 -0.01835 -0.01463
Sn2 -0.00199 -0.00019 -0.00062
Sn3 -0.00218 0.00387 -0.00653
Sn4 0.00157 0.00206 0.00630
Pb1 -0.00039 0.00039 -0.00713
Pb2 0.00596 0.00164 0.02244
Pb3 -0.00638 0.01309 -0.00543
Pb4 -0.00134 -0.00092 -0.00737
Pb5 0.00346 0.00175 0.00645

O12 moved by -0.00279 -0.00257 -0.01451
B1 0.00301 -0.00174 -0.01014
B2 0.09186 -0.02259 -0.25297
B3 -0.00680 0.00127 0.00271
B4 -0.00238 0.00135 0.00527
B5 0.00090 0.00080 0.00392
B6 -0.00260 -0.00066 0.01735
O1 0.00402 -0.00080 0.00833
O2 0.01271 -0.01929 -0.11445
O3 0.00163 -0.01276 -0.02063
O4 -0.00543 -0.00007 -0.00630
O5 0.01478 0.00135 -0.00277
O6 0.00139 0.00003 -0.00265
O7 0.00696 -0.00044 0.00703
O8 0.00208 0.00497 -0.00340
O9 -0.00236 0.00109 -0.00214
O10 0.00280 -0.00066 -0.00310
O11 0.03872 0.00210 0.01189
O12 -0.13693 0.04110 0.37786
O13 -0.00162 0.00514 0.00014
O14 -0.00853 -0.00087 -0.02470
O15 -0.00255 -0.00294 0.00806
O16 -0.00065 0.00179 0.00578
O17 0.00132 0.00035 -0.00749
O18 0.00113 -0.00046 -0.00325
Sn1 -0.00576 0.01319 0.01714
Sn2 0.00179 0.00149 -0.00037
Sn3 -0.00232 0.00727 0.00306
Sn4 -0.00111 0.00387 -0.00531
Pb1 -0.00129 -0.00145 0.00888
Pb2 -0.00711 -0.00419 -0.02449
Pb3 0.00597 -0.01383 0.00697
Pb4 -0.00017 -0.00317 0.00849
Pb5 -0.00349 -0.00122 -0.00873

O13 moved by 0.01500 0.00009 0.00005
B1 -0.00123 0.00232 0.00022
B2 -0.00029 -0.00294 -0.00621
B3 -0.00540 -0.00135 -0.00846
B4 0.00048 -0.00111 -0.00299
B5 0.10086 0.00135 0.08990
B6 -0.00452 -0.00100 0.01212
O1 0.00135 0.00021 0.00138
O2 0.00977 -0.01067 0.00315
O3 0.00164 -0.00255 -0.00758
O4 -0.00477 -0.00158 -0.00128
O5 0.01615 0.00089 0.00144
O6 -0.00296 -0.00017 0.00057
O7 0.00853 0.00440 0.01925
O8 0.00026 -0.00058 0.00132
O9 0.06190 0.00432 0.07150
O10 -0.00961 -0.00249 -0.02771
O11 0.00117 -0.00019 0.00253
O12 -0.00252 -0.00009 0.00539
O13 -0.17321 0.02927 -0.11419
O14 -0.00788 0.00075 -0.01943
O15 -0.00383 0.00613 0.00274
O16 0.00737 -0.00235 -0.00577
O17 0.00175 -0.00052 0.00055
O18 -0.00109 -0.00001 0.00269
Sn1 -0.00117 0.00086 0.00408
Sn2 -0.00002 0.00062 -0.00119
Sn3 -0.01256 0.01094 -0.00720
Sn4 0.02160 -0.02619 -0.01547
Pb1 0.00047 -0.00201 0.00111
Pb2 -0.00033 0.00122 -0.00313
Pb3 -0.00121 -0.00682 0.00309
Pb4 -0.00091 -0.00068 0.00016
Pb5 0.00022 0.00003 -0.00261

O13 moved by -0.01500 -0.00009 -0.00005
B1 0.00422 -0.00108 0.00203
B2 0.00112 0.00161 0.00582
B3 -0.00360 0.00037 -0.00507
B4 0.00051 -0.00043 -0.00174
B5 -0.09844 -0.00019 -0.08684
B6 -0.00412 -0.00130 0.00495
O1 0.00008 0.00118 0.00134
O2 -0.01212 0.00836 -0.00676
O3 0.00202 -0.00361 -0.01010
O4 -0.00620 -0.00151 -0.00209
O5 0.01740 0.00042 0.00705
O6 -0.00203 0.00143 0.00659
O7 0.00686 0.00220 0.01220
O8 -0.00040 0.00020 0.00040
O9 -0.06522 -0.00512 -0.06638
O10 0.01328 0.00160 0.02666
O11 0.00049 -0.00051 -0.00356
O12 0.00025 -0.00032 -0.00093
O13 0.17735 -0.02994 0.11224
O14 -0.00653 0.00076 -0.01486
O15 -0.00266 -0.00505 -0.00513
O16 -0.00418 0.00055 0.00283
O17 0.00134 0.00064 -0.00140
O18 -0.00081 0.00087 0.00211
Sn1 -0.00174 -0.00595 -0.00153
Sn2 -0.00015 0.00057 0.00024
Sn3 0.00789 0.00018 0.00378
Sn4 -0.02184 0.03217 0.01624
Pb1 -0.00212 0.00100 0.00071
Pb2 -0.00025 -0.00341 0.00138
Pb3 0.00024 0.00655 -0.00187
Pb4 -0.00061 -0.00340 0.00096
Pb5 -0.00002 0.00119 0.00073

O13 moved by 0.00434 0.01436 -0.00004
B1 -0.00434 0.00092 -0.00131
B2 0.00169 -0.00021 0.00881
B3 -0.00506 -0.00181 -0.01051
B4 -0.00107 -0.00131 -0.00654
B5 0.02978 0.07876 0.03787
B6 -0.00365 -0.00075 0.00795
O1 0.00233 0.00135 0.00395
O2 -0.00651 0.01363 -0.00740
O3 0.00092 -0.00294 -0.00662
O4 -0.00452 -0.00206 0.00060
O5 0.01479 0.00380 0.00309
O6 -0.00134 0.00585 0.00338
O7 0.00798 0.00484 0.01933
O8 0.00031 0.00365 0.00513
O9 0.02633 -0.02446 0.03145
O10 -0.00756 -0.02190 0.01416
O11 0.00006 0.00365 -0.00584
O12 0.00151 -0.00022 -0.00232
O13 -0.01987 -0.11171 -0.12819
O14 -0.00773 0.00091 -0.01665
O15 0.00329 -0.00403 0.00376
O16 0.00212 -0.01456 -0.00719
O17 0.00242 -0.00111 0.00218
O18 -0.00179 0.00012 0.00536
Sn1 0.00006 -0.01278 0.00268
Sn2 0.00001 0.00064 -0.00366
Sn3 -0.00394 0.00846 -0.00488
Sn4 -0.02220 0.08583 0.04836
Pb1 -0.00082 -0.00292 -0.00220
Pb2 0.00002 -0.00848 -0.00058
Pb3 -0.00348 -0.00335 0.01028
Pb4 -0.00070 -0.00053 -0.00197
Pb5 0.00094 0.00275 -0.00248

O13 moved by -0.00434 -0.01436 0.00004
B1 0.00735 0.00031 0.00355
B2 -0.00084 -0.00114 -0.00920
B3 -0.00392 0.00085 -0.00297
B4 0.00208 -0.00023 0.00186
B5 -0.02694 -0.07886 -0.03925
B6 -0.00498 -0.00155 0.00909
O1 -0.00090 0.00004 -0.00121
O2 0.00438 -0.01600 0.00381
O3 0.00276 -0.00322 -0.01109
O4 -0.00646 -0.00102 -0.00400
O5 0.01878 -0.00254 0.00542
O6 -0.00374 -0.00461 0.00379
O7 0.00738 0.00174 0.01202
O8 -0.00045 -0.00410 -0.00348
O9 -0.03094 0.02304 -0.02829
O10 0.01096 0.02086 -0.01530
O11 0.00156 -0.00440 0.00489
O12 -0.00382 -0.00021 0.00681
O13 0.02202 0.11607 0.13523
O14 -0.00666 0.00059 -0.01761
O15 -0.00983 0.00519 -0.00603
O16 0.00103 0.01294 0.00445
O17 0.00067 0.00123 -0.00305
O18 -0.00011 0.00072 -0.00059
Sn1 -0.00303 0.00770 -0.00017
Sn2 -0.00019 0.00053 0.00274
Sn3 -0.00060 0.00252 0.00158
Sn4 0.02432 -0.08243 -0.05060
Pb1 -0.00086 0.00196 0.00402
Pb2 -0.00061 0.00641 -0.00113
Pb3 0.00316 0.00269 -0.00901
Pb4 -0.00082 -0.00355 0.00311
Pb5 -0.00075 -0.00152 0.00061

O13 moved by 0.00279 0.00257 0.01451
B1 -0.00858 0.00196 -0.01117
B2 0.00218 0.00024 -0.00077
B3 -0.00594 -0.00460 -0.01912
B4 -0.00035 -0.00253 -0.01363
B5 0.10961 0.03612 0.34819
B6 -0.00468 -0.00096 0.01652
O1 0.00421 0.00291 0.01320
O2 0.00226 -0.00649 -0.00429
O3 -0.00083 -0.00138 -0.00078
O4 -0.00250 -0.00308 0.00574
O5 0.01396 0.00502 -0.00357
O6 -0.00191 0.00190 -0.00386
O7 0.00813 0.00651 0.02759
O8 0.00196 0.00437 0.01083
O9 0.08141 0.00166 0.04976
O10 -0.02708 0.00903 0.10693
O11 0.00348 0.00201 -0.00215
O12 -0.00044 0.00001 0.00235
O13 -0.14236 -0.11759 -0.57609
O14 -0.00963 0.00241 -0.02114
O15 0.00289 0.00503 0.01568
O16 -0.00641 -0.00510 0.00559
O17 0.00239 -0.00351 0.00753
O18 -0.00331 0.00322 0.01216
Sn1 -0.00098 -0.00564 0.01074
Sn2 0.00003 0.00017 -0.01030
Sn3 0.00566 0.02293 -0.01959
Sn4 -0.01660 0.06334 0.05954
Pb1 -0.00251 -0.01593 -0.00787
Pb2 0.00014 -0.00669 -0.00622
Pb3 -0.00380 -0.00170 0.02507
Pb4 -0.00151 0.00186 -0.00532
Pb5 0.00111 0.00450 -0.01155

O13 moved by -0.00279 -0.00257 -0.01451
B1 0.01171 -0.00076 0.01330
B2 -0.00137 -0.00166 0.00016
B3 -0.00306 0.00358 0.00547
B4 0.00133 0.00097 0.00878
B5 -0.09097 -0.03216 -0.30857
B6 -0.00397 -0.00134 0.00076
O1 -0.00283 -0.00148 -0.01040
O2 -0.00427 0.00378 0.00081
O3 0.00447 -0.00477 -0.01683
O4 -0.00844 -0.00002 -0.00903
O5 0.01957 -0.00369 0.01190
O6 -0.00304 -0.00066 0.01085
O7 0.00720 0.00010 0.00393
O8 -0.00208 -0.00471 -0.00900
O9 -0.08395 -0.00269 -0.04574
O10 0.02951 -0.00953 -0.10443
O11 -0.00183 -0.00269 0.00126
O12 -0.00188 -0.00039 0.00224
O13 0.12696 0.11941 0.53845
O14 -0.00481 -0.00089 -0.01327
O15 -0.00943 -0.00416 -0.01830
O16 0.00965 0.00339 -0.00845
O17 0.00072 0.00360 -0.00831
O18 0.00137 -0.00233 -0.00724
Sn1 -0.00193 0.00067 -0.00800
Sn2 -0.00020 0.00103 0.00928
Sn3 -0.01002 -0.01167 0.01610
Sn4 0.01903 -0.06191 -0.06204
Pb1 0.00077 0.01464 0.00958
Pb2 -0.00072 0.00455 0.00437
Pb3 0.00343 0.00097 -0.02362
Pb4 -0.00002 -0.00586 0.00640
Pb5 -0.00091 -0.00333 0.00958

O14 moved by 0.01500 0.00009 0.00005
B1 0.00101 0.00046 0.00028
B2 -0.00064 -0.00122 -0.00215
B3 -0.00527 -0.00388 -0.01223
B4 0.00192 -0.00083 -0.00386
B5 0.00217 0.00077 0.00372
B6 0.09499 -0.00486 0.09564
O1 0.00099 0.00048 0.00230
O2 -0.00018 -0.00003 0.00200
O3 0.00040 -0.00286 -0.00574
O4 -0.00448 -0.00128 0.00129
O5 0.08406 -0.00057 0.07573
O6 -0.01440 -0.00159 -0.02451
O7 0.01833 -0.00579 0.02080
O8 0.00014 0.00028 0.00221
O9 -0.00259 -0.00082 -0.00135
O10 0.00130 -0.00068 -0.00285
O11 0.00154 -0.00036 -0.00004
O12 -0.00129 0.00024 0.00362
O13 0.00055 -0.00016 -0.00162
O14 -0.18717 0.03835 -0.14281
O15 -0.00253 -0.00021 -0.00009
O16 0.00137 -0.00144 -0.00119
O17 0.00088 0.00356 0.00140
O18 0.00311 0.00016 0.00115
Sn1 -0.01240 0.00260 -0.00523
Sn2 -0.00010 0.00242 -0.00441
Sn3 -0.00242 0.00889 0.00189
Sn4 0.00042 0.00485 0.00038
Pb1 0.00742 -0.01435 0.00578
Pb2 -0.00013 -0.00132 -0.00183
Pb3 0.00143 -0.00174 0.00073
Pb4 0.01164 -0.01906 -0.00652
Pb5 -0.00005 -0.00001 -0.00250

O14 moved by -0.01500 -0.00009 -0.00005
B1 0.00199 0.00077 0.00191
B2 0.00150 -0.00015 0.00167
B3 -0.00371 0.00285 -0.00139
B4 -0.00090 -0.00073 -0.00097
B5 0.00158 -0.00006 -0.00358
B6 -0.10221 0.00226 -0.08110
O1 0.00045 0.00090 0.00050
O2 -0.00202 -0.00246 -0.00558
O3 0.00323 -0.00330 -0.01187
O4 -0.00648 -0.00186 -0.00454
O5 -0.05135 0.00187 -0.06906
O6 0.00899 0.00297 0.03234
O7 -0.00282 0.01222 0.01069
O8 -0.00026 -0.00066 -0.00042
O9 -0.00162 -0.00020 0.00470
O10 0.00201 -0.00010 0.00239
O11 0.00011 -0.00038 -0.00088
O12 -0.00101 -0.00064 0.00091
O13 0.00189 0.00055 0.00299
O14 0.17048 -0.03559 0.11148
O15 -0.00395 0.00135 -0.00206
O16 0.00181 -0.00025 -0.00156
O17 0.00216 -0.00343 -0.00209
O18 -0.00498 0.00080 0.00388
Sn1 0.00966 -0.00754 0.00775
Sn2 -0.00008 -0.00119 0.00335
Sn3 -0.00209 0.00235 -0.00530
Sn4 0.00005 0.00111 0.00057
Pb1 -0.00767 0.01231 -0.00368
Pb2 -0.00046 -0.00084 0.00001
Pb3 -0.00180 0.00088 0.00062
Pb4 -0.01274 0.01497 0.00778
Pb5 0.00025 0.00125 0.00052

O14 moved by 0.00434 0.01436 -0.00004
B1 0.00066 0.00043 -0.00252
B2 0.00006 -0.00138 -0.00378
B3 -0.00295 0.00110 0.00269
B4 -0.00237 -0.00211 -0.00288
B5 0.00202 0.00063 -0.00102
B6 0.02128 0.07818 0.03885
O1 0.00072 0.00338 0.00447
O2 -0.00085 0.00000 0.00121
O3 0.00464 -0.00309 -0.01339
O4 -0.00720 0.00095 -0.00680
O5 0.03760 -0.02654 0.02801
O6 -0.01298 -0.02171 0.01591
O7 0.00383 0.01733 0.00943
O8 0.00043 0.00075 0.00296
O9 -0.00336 0.00206 0.00156
O10 0.00272 0.00443 -0.00041
O11 0.00126 -0.00090 0.00179
O12 -0.00205 -0.00047 0.00449
O13 0.00102 0.00025 0.00163
O14 -0.02265 -0.09010 -0.11523
O15 -0.00198 -0.00053 0.00115
O16 0.00066 -0.00147 0.00073
O17 0.00550 -0.00495 0.00251
O18 -0.00044 -0.01149 -0.00167
Sn1 -0.00315 -0.00078 -0.00060
Sn2 0.00035 -0.00424 0.00440
Sn3 -0.00113 -0.00424 -0.00152
Sn4 0.00037 0.00449 -0.00136
Pb1 -0.00851 0.00527 0.00896
Pb2 -0.00011 -0.00136 -0.00413
Pb3 0.00000 -0.00179 -0.00241
Pb4 -0.01435 0.05492 0.02998
Pb5 0.00094 0.00299 -0.00304

O14 moved by -0.00434 -0.01436 0.00004
B1 0.00233 0.00081 0.00467
B2 0.00078 0.00000 0.00326
B3 -0.00605 -0.00209 -0.01628
B4 0.00337 0.00055 -0.00190
B5 0.00171 0.00007 0.00119
B6 -0.02893 -0.07978 -0.01931
O1 0.00071 -0.00195 -0.00162
O2 -0.00133 -0.00247 -0.00469
O3 -0.00098 -0.00306 -0.00426
O4 -0.00373 -0.00403 0.00343
O5 -0.00352 0.02809 -0.01919
O6 0.00791 0.02319 -0.00802
O7 0.01143 -0.01081 0.02203
O8 -0.00056 -0.00114 -0.00117
O9 -0.00087 -0.00304 0.00179
O10 0.00068 -0.00516 -0.00005
O11 0.00040 0.00015 -0.00268
O12 -0.00027 0.00006 0.00007
O13 0.00141 0.00014 -0.00027
O14 0.00770 0.08897 0.07542
O15 -0.00449 0.00166 -0.00327
O16 0.00251 -0.00021 -0.00346
O17 -0.00235 0.00499 -0.00327
O18 -0.00148 0.01227 0.00648
Sn1 0.00026 -0.00404 0.00304
Sn2 -0.00052 0.00538 -0.00543
Sn3 -0.00334 0.01543 -0.00187
Sn4 0.00010 0.00148 0.00230
Pb1 0.00683 -0.00651 -0.00700
Pb2 -0.00048 -0.00078 0.00226
Pb3 -0.00034 0.00090 0.00376
Pb4 0.01188 -0.05731 -0.02700
Pb5 -0.00073 -0.00174 0.00104

O14 moved by 0.00279 0.00257 0.01451
B1 0.00135 -0.00071 -0.01061
B2 -0.00079 -0.00291 -0.01313
B3 -0.00263 0.00206 -0.00652
B4 -0.00647 -0.00269 -0.01257
B5 0.00185 0.00067 0.00778
B6 0.08776 0.02213 0.33803
O1 0.00111 0.00505 0.01136
O2 -0.00031 0.00096 0.00942
O3 0.00280 -0.00278 -0.00920
O4 -0.00260 -0.00025 -0.00392
O5 0.10161 -0.00371 0.05247
O6 -0.03132 0.00926 0.10653
O7 0.00915 -0.00228 0.01234
O8 0.00316 0.00326 0.01026
O9 -0.00442 0.00286 -0.00536
O10 0.00275 0.00079 -0.00681
O11 0.00231 -0.00208 0.00742
O12 -0.00386 0.00043 0.01074
O13 -0.00110 0.00130 -0.00310
O14 -0.14680 -0.07233 -0.54620
O15 -0.00040 -0.00248 0.00577
O16 0.00014 0.00090 0.00745
O17 0.00344 0.00017 0.01260
O18 -0.00192 -0.00485 0.00712
Sn1 0.00451 0.01514 -0.01592
Sn2 0.00058 -0.00340 -0.00181
Sn3 -0.00255 0.00350 0.00692
Sn4 -0.00082 0.00741 -0.00342
Pb1 -0.00410 -0.00144 0.02912
Pb2 0.00000 -0.00183 -0.01098
Pb3 -0.00317 -0.01436 -0.00958
Pb4 -0.01082 0.03823 0.03595
Pb5 0.00156 0.00401 -0.01215

O14 moved by -0.00279 -0.00257 -0.01451
B1 0.00164 0.00196 0.01291
B2 0.00164 0.00157 0.01276
B3 -0.00630 -0.00296 -0.00687
B4 0.00741 0.00115 0.00789
B5 0.00190 0.00005 -0.00786
B6 -0.11102 -0.02546 -0.36252
O1 0.00032 -0.00369 -0.00865
O2 -0.00185 -0.00344 -0.01304
O3 0.00087 -0.00342 -0.00854
O4 -0.00838 -0.00288 0.00053
O5 -0.06976 0.00518 -0.04466
O6 0.02722 -0.00821 -0.10216
O7 0.00603 0.00915 0.01896
O8 -0.00327 -0.00368 -0.00857
O9 0.00021 -0.00388 0.00887
O10 0.00054 -0.00151 0.00653
O11 -0.00068 0.00135 -0.00841
O12 0.00157 -0.00084 -0.00627
O13 0.00357 -0.00091 0.00460
O14 0.14888 0.07204 0.55468
O15 -0.00611 0.00364 -0.00797
O16 0.00304 -0.00262 -0.01031
O17 -0.00036 0.00007 -0.01320
O18 0.00014 0.00568 -0.00230
Sn1 -0.00755 -0.02024 0.01849
Sn2 -0.00076 0.00453 0.00085
Sn3 -0.00195 0.00758 -0.01050
Sn4 0.00131 -0.00151 0.00438
Pb1 0.00246 0.00028 -0.02736
Pb2 -0.00059 -0.00032 0.00924
Pb3 0.00292 0.01376 0.01104
Pb4 0.00826 -0.03966 -0.03284
Pb5 -0.00134 -0.00273 0.01026

O15 moved by 0.01500 0.00009 0.00005
B1 0.32789 -0.03431 0.06943
B2 0.00017 0.00004 0.00384
B3 -0.00656 -0.00153 -0.01121
B4 -0.00108 -0.00006 -0.00517
B5 0.00014 -0.00049 -0.00444
B6 -0.00634 -0.00137 0.00581
O1 0.06297 -0.00367 0.07823
O2 -0.00200 -0.00324 -0.00513
O3 -0.00055 -0.00445 -0.00615
O4 -0.00419 -0.00222 0.00299
O5 0.01886 -0.00265 0.00764
O6 -0.00375 -0.00264 0.00400
O7 0.00861 0.00510 0.01975
O8 0.00041 -0.00310 0.00202
O9 -0.00055 0.00012 0.00278
O10 0.00080 -0.00016 0.00232
O11 0.00017 -0.00122 -0.00238
O12 -0.00064 -0.00074 0.00150
O13 0.00059 0.00725 0.00603
O14 -0.00652 0.00186 -0.01454
O15 -0.56035 0.10335 -0.16262
O16 0.12594 -0.02239 -0.04693
O17 0.00562 0.00275 -0.00426
O18 -0.00024 0.00024 0.00302
Sn1 -0.00049 0.00343 0.00032
Sn2 0.00619 -0.01020 -0.01526
Sn3 -0.00193 0.00412 -0.00459
Sn4 0.03988 -0.04511 0.06766
Pb1 -0.00029 0.00104 -0.00273
Pb2 0.00010 0.00003 0.00152
Pb3 0.00363 0.00525 0.00841
Pb4 -0.00021 -0.00347 -0.00093
Pb5 -0.00625 0.00844 -0.00090

O15 moved by -0.01500 -0.00009 -0.00005
B1 -0.36710 0.04378 -0.07815
B2 0.00071 -0.00143 -0.00426
B3 -0.00241 0.00054 -0.00234
B4 0.00212 -0.00150 0.00043
B5 0.00358 0.00120 0.00451
B6 -0.00228 -0.00092 0.01131
O1 -0.06241 0.00531 -0.07726
O2 -0.00019 0.00078 0.00156
O3 0.00421 -0.00170 -0.01152
O4 -0.00677 -0.00089 -0.00636
O5 0.01467 0.00397 0.00078
O6 -0.00126 0.00388 0.00312
O7 0.00674 0.00150 0.01168
O8 -0.00056 0.00274 -0.00028
O9 -0.00367 -0.00114 0.00063
O10 0.00253 -0.00059 -0.00269
O11 0.00147 0.00045 0.00143
O12 -0.00168 0.00033 0.00299
O13 0.00178 -0.00682 -0.00461
O14 -0.00790 -0.00036 -0.01979
O15 0.59576 -0.10988 0.16801
O16 -0.12466 0.02160 0.04535
O17 -0.00256 -0.00269 0.00350
O18 -0.00169 0.00064 0.00182
Sn1 -0.00246 -0.00846 0.00225
Sn2 -0.00649 0.01145 0.01431
Sn3 -0.00258 0.00707 0.00113
Sn4 -0.03614 0.04926 -0.06262
Pb1 -0.00140 -0.00215 0.00452
Pb2 -0.00068 -0.00220 -0.00336
Pb3 -0.00405 -0.00602 -0.00699
Pb4 -0.00132 -0.00057 0.00205
Pb5 0.00668 -0.00719 -0.00114

O15 moved by 0.00434 0.01436 -0.00004
B1 0.06410 0.06255 0.00805
B2 -0.00191 -0.00249 -0.00210
B3 -0.00539 -0.00034 -0.00558
B4 -0.00531 0.00033 -0.00356
B5 0.00095 0.00022 0.00000
B6 -0.00289 -0.00084 0.01052
O1 0.01193 -0.02486 0.01711
O2 -0.00065 0.00048 0.00052
O3 0.00036 -0.00628 -0.00970
O4 -0.00446 -0.00233 -0.00126
O5 0.01506 0.00287 0.00198
O6 -0.00179 0.00212 0.00296
O7 0.00783 0.00277 0.01479
O8 -0.00098 0.00325 0.00351
O9 -0.00180 -0.00089 0.00202
O10 0.00145 -0.00011 0.00028
O11 0.00041 0.00568 -0.00053
O12 -0.00022 0.00336 0.00472
O13 0.00640 -0.00401 0.00680
O14 -0.00774 0.00019 -0.01916
O15 -0.06974 -0.03368 -0.00225
O16 0.00555 -0.03117 0.00346
O17 0.00789 0.00745 -0.01093
O18 0.00145 -0.00035 0.00074
Sn1 -0.00248 -0.00678 0.00170
Sn2 -0.00018 0.00065 -0.00544
Sn3 -0.00221 0.00623 -0.00137
Sn4 -0.01513 0.03000 -0.02068
Pb1 -0.00097 -0.00013 0.00243
Pb2 0.00021 -0.00750 -0.00182
Pb3 0.00305 -0.00326 -0.00407
Pb4 0.00061 -0.00364 0.00369
Pb5 -0.00342 0.00052 0.00320

O15 moved by -0.00434 -0.01436 0.00004
B1 -0.05842 -0.06062 -0.00558
B2 0.00271 0.00115 0.00163
B3 -0.00361 -0.00064 -0.00799
B4 0.00628 -0.00186 -0.00120
B5 0.00281 0.00048 0.00012
B6 -0.00575 -0.00146 0.00663
O1 -0.00997 0.02641 -0.01377
O2 -0.00152 -0.00295 -0.00404
O3 0.00326 0.00009 -0.00795
O4 -0.00651 -0.00076 -0.00208
O5 0.01849 -0.00157 0.00646
O6 -0.00321 -0.00089 0.00412
O7 0.00753 0.00383 0.01665
O8 0.00086 -0.00370 -0.00177
O9 -0.00243 -0.00013 0.00139
O10 0.00187 -0.00063 -0.00069
O11 0.00123 -0.00630 -0.00037
O12 -0.00209 -0.00380 -0.00020
O13 -0.00395 0.00437 -0.00537
O14 -0.00668 0.00132 -0.01518
O15 0.05934 0.03349 0.00032
O16 -0.00135 0.02939 -0.00650
O17 -0.00472 -0.00723 0.00994
O18 -0.00334 0.00121 0.00407
Sn1 -0.00043 0.00172 0.00085
Sn2 0.00007 0.00038 0.00435
Sn3 -0.00230 0.00495 -0.00207
Sn4 0.01518 -0.02368 0.02115
Pb1 -0.00072 -0.00094 -0.00063
Pb2 -0.00080 0.00535 0.00004
Pb3 -0.00330 0.00258 0.00545
Pb4 -0.00212 -0.00044 -0.00254
Pb5 0.00362 0.00092 -0.00523

O15 moved by 0.00279 0.00257 0.01451
B1 0.11384 -0.00039 0.10837
B2 -0.00121 -0.00059 0.00998
B3 -0.00568 -0.00312 -0.01559
B4 0.00399 -0.00137 -0.00630
B5 -0.00068 -0.00100 -0.01175
B6 -0.00616 -0.00194 0.00140
O1 0.07964 -0.00741 0.05558
O2 -0.00372 -0.00202 -0.00857
O3 -0.00055 -0.00301 -0.00331
O4 -0.00422 -0.00289 0.00493
O5 0.01933 -0.00324 0.00988
O6 -0.00387 -0.00076 0.00731
O7 0.00894 0.00698 0.02352
O8 0.00328 -0.00538 0.00216
O9 0.00184 -0.00095 0.00664
O10 -0.00054 0.00032 0.00632
O11 0.00021 0.00245 -0.00762
O12 0.00015 -0.00371 -0.00604
O13 0.00591 0.00432 0.01836
O14 -0.00629 0.00279 -0.01080
O15 -0.25190 0.05581 -0.22043
O16 -0.00214 0.00261 -0.02934
O17 -0.00015 -0.00441 0.00765
O18 -0.00304 0.00122 0.00644
Sn1 -0.00081 0.00391 -0.00014
Sn2 0.00167 -0.00999 -0.01680
Sn3 -0.00176 0.00484 -0.00793
Sn4 0.05642 -0.03528 0.07792
Pb1 -0.00018 -0.00004 -0.00683
Pb2 0.00044 -0.00075 0.00668
Pb3 0.00277 -0.00781 0.00120
Pb4 -0.00144 -0.00177 -0.00559
Pb5 -0.00408 0.01262 0.00271

O15 moved by -0.00279 -0.00257 -0.01451
B1 -0.11480 0.00290 -0.10477
B2 0.00206 -0.00075 -0.01033
B3 -0.00334 0.00213 0.00197
B4 -0.00295 -0.00020 0.00150
B5 0.00439 0.00173 0.01170
B6 -0.00250 -0.00036 0.01569
O1 -0.08016 0.00923 -0.05374
O2 0.00150 -0.00046 0.00494
O3 0.00421 -0.00311 -0.01434
O4 -0.00674 -0.00020 -0.00825
O5 0.01425 0.00450 -0.00139
O6 -0.00114 0.00196 -0.00019
O7 0.00643 -0.00036 0.00797
O8 -0.00338 0.00495 -0.00040
O9 -0.00598 -0.00007 -0.00317
O10 0.00383 -0.00105 -0.00662
O11 0.00143 -0.00320 0.00662
O12 -0.00243 0.00329 0.01051
O13 -0.00324 -0.00380 -0.01641
O14 -0.00812 -0.00126 -0.02348
O15 0.24478 -0.05354 0.21397
O16 0.00691 -0.00440 0.02590
O17 0.00319 0.00444 -0.00839
O18 0.00110 -0.00033 -0.00155
Sn1 -0.00213 -0.00886 0.00271
Sn2 -0.00183 0.01112 0.01576
Sn3 -0.00274 0.00634 0.00441
Sn4 -0.05137 0.03826 -0.07290
Pb1 -0.00150 -0.00107 0.00856
Pb2 -0.00102 -0.00138 -0.00843
Pb3 -0.00301 0.00703 0.00032
Pb4 -0.00009 -0.00227 0.00664
Pb5 0.00442 -0.01122 -0.00477

O16 moved by 0.01500 0.00009 0.00005
B1 0.18108 -0.03829 -0.12731
B2 -0.00194 0.00085 -0.00341
B3 -0.00351 0.00035 -0.00411
B4 -0.00004 -0.00095 -0.00136
B5 0.00645 0.00173 0.00728
B6 -0.00368 -0.00056 0.01021
O1 -0.00904 -0.01101 -0.02663
O2 -0.00116 0.00015 -0.00121
O3 0.00287 -0.00177 -0.01010
O4 -0.00640 -0.00099 -0.00401
O5 0.01592 0.00208 0.00315
O6 0.00206 0.00794 0.00364
O7 0.00728 0.00183 0.01315
O8 -0.00012 0.00089 0.00060
O9 -0.00488 -0.00227 0.00081
O10 0.00221 -0.00124 -0.00382
O11 0.00230 0.00030 0.00164
O12 -0.00159 -0.00021 0.00462
O13 0.00687 -0.00106 -0.00825
O14 -0.00742 -0.00014 -0.01844
O15 0.12314 -0.03457 -0.02430
O16 -0.33398 0.03308 0.21720
O17 0.00120 0.00058 -0.00170
O18 -0.00070 0.00028 0.00158
Sn1 -0.00084 -0.00793 0.00335
Sn2 -0.00173 0.00377 0.00620
Sn3 -0.00292 0.00632 0.00020
Sn4 0.02680 0.05079 -0.03822
Pb1 -0.00106 -0.00054 0.00304
Pb2 0.00010 -0.00242 -0.00349
Pb3 0.00417 -0.00067 -0.00142
Pb4 -0.00069 -0.00174 0.00202
Pb5 -0.00075 -0.00457 -0.00090

O16 moved by -0.01500 -0.00009 -0.00005
B1 -0.16885 0.03442 0.11574
B2 0.00277 -0.00224 0.00298
B3 -0.00550 -0.00133 -0.00946
B4 0.00105 -0.00058 -0.00338
B5 -0.00280 -0.00104 -0.00735
B6 -0.00502 -0.00173 0.00699
O1 0.00992 0.01263 0.03019
O2 -0.00104 -0.00259 -0.00233
O3 0.00076 -0.00440 -0.00756
O4 -0.00456 -0.00210 0.00068
O5 0.01765 -0.00079 0.00529
O6 -0.00711 -0.00685 0.00337
O7 0.00808 0.00477 0.01829
O8 -0.00003 -0.00131 0.00111
O9 0.00072 0.00126 0.00262
O10 0.00110 0.00051 0.00351
O11 -0.00066 -0.00102 -0.00252
O12 -0.00070 -0.00022 -0.00010
O13 -0.00471 0.00156 0.01011
O14 -0.00699 0.00166 -0.01592
O15 -0.12745 0.03442 0.02109
O16 0.33016 -0.02532 -0.20838
O17 0.00191 -0.00045 0.00082
O18 -0.00120 0.00059 0.00324
Sn1 -0.00198 0.00295 -0.00084
Sn2 0.00159 -0.00267 -0.00721
Sn3 -0.00158 0.00486 -0.00366
Sn4 -0.02985 -0.04825 0.04115
Pb1 -0.00062 -0.00056 -0.00124
Pb2 -0.00069 0.00031 0.00171
Pb3 -0.00438 0.00009 0.00292
Pb4 -0.00083 -0.00233 -0.00088
Pb5 0.00084 0.00576 -0.00095

O16 moved by 0.00434 0.01436 -0.00004
B1 0.00213 0.09245 0.02019
B2 -0.00033 -0.00311 -0.00236
B3 -0.00474 -0.00064 -0.00653
B4 0.00056 -0.00001 -0.00204
B5 0.00452 0.00027 0.00403
B6 -0.00068 -0.00001 0.00637
O1 -0.00739 -0.01871 0.01681
O2 -0.00168 0.00417 -0.00056
O3 0.00114 -0.00376 -0.00902
O4 -0.00557 -0.00122 -0.00130
O5 0.01395 0.00390 0.00342
O6 0.00656 0.02020 0.00913
O7 0.00797 0.00227 0.01520
O8 -0.00080 0.00139 0.00082
O9 -0.00524 -0.00430 0.00314
O10 0.00173 -0.00111 -0.00047
O11 0.00193 0.00291 -0.00284
O12 -0.00175 0.00421 -0.00036
O13 0.00161 -0.01347 -0.00354
O14 -0.00784 0.00005 -0.01559
O15 0.01177 -0.03327 0.00421
O16 -0.06294 -0.11263 -0.01132
O17 0.00155 -0.00015 -0.00038
O18 -0.00091 0.00048 0.00238
Sn1 -0.00134 -0.01543 0.00381
Sn2 0.00064 -0.00343 -0.00264
Sn3 -0.00290 0.00806 -0.00238
Sn4 0.05072 0.08024 -0.02779
Pb1 -0.00111 -0.00041 0.00023
Pb2 -0.00054 -0.00810 -0.00087
Pb3 -0.00294 -0.00335 -0.00441
Pb4 -0.00077 -0.00248 0.00074
Pb5 0.00269 0.00502 0.00390

O16 moved by -0.00434 -0.01436 0.00004
B1 -0.00067 -0.08964 -0.01597
B2 0.00118 0.00178 0.00199
B3 -0.00427 -0.00036 -0.00712
B4 0.00049 -0.00154 -0.00274
B5 -0.00077 0.00045 -0.00398
B6 -0.00797 -0.00229 0.01066
O1 0.00862 0.02056 -0.01318
O2 -0.00052 -0.00664 -0.00303
O3 0.00249 -0.00239 -0.00858
O4 -0.00538 -0.00189 -0.00198
O5 0.01960 -0.00259 0.00507
O6 -0.01152 -0.01888 -0.00195
O7 0.00741 0.00435 0.01631
O8 0.00071 -0.00184 0.00091
O9 0.00101 0.00323 0.00032
O10 0.00158 0.00035 0.00011
O11 -0.00025 -0.00360 0.00187
O12 -0.00057 -0.00457 0.00476
O13 0.00083 0.01392 0.00499
O14 -0.00657 0.00148 -0.01866
O15 -0.01923 0.03457 -0.00623
O16 0.07313 0.11157 0.00230
O17 0.00152 0.00022 -0.00039
O18 -0.00102 0.00040 0.00249
Sn1 -0.00151 0.01040 -0.00125
Sn2 -0.00078 0.00446 0.00151
Sn3 -0.00161 0.00312 -0.00114
Sn4 -0.05482 -0.07778 0.03161
Pb1 -0.00058 -0.00067 0.00147
Pb2 -0.00006 0.00591 -0.00081
Pb3 0.00286 0.00304 0.00620
Pb4 -0.00076 -0.00160 0.00032
Pb5 -0.00253 -0.00356 -0.00587

O16 moved by 0.00279 0.00257 0.01451
B1 -0.07955 0.05961 0.17827
B2 -0.00089 0.00028 0.01093
B3 -0.00619 -0.00256 -0.01535
B4 0.00279 -0.00123 -0.00663
B5 0.00090 -0.00113 -0.00734
B6 -0.00077 -0.00158 -0.00250
O1 -0.03186 0.02861 0.10193
O2 -0.00518 0.00069 -0.00857
O3 -0.00175 -0.00137 -0.00240
O4 -0.00395 -0.00273 0.00518
O5 0.01591 0.00059 0.00837
O6 0.00102 0.01234 0.01494
O7 0.00920 0.00607 0.02331
O8 0.00319 -0.00619 0.00178
O9 -0.00127 -0.00263 0.00641
O10 0.00012 -0.00019 0.00557
O11 0.00127 0.00201 -0.01094
O12 0.00164 -0.00228 -0.00513
O13 -0.00222 -0.00709 0.00742
O14 -0.00721 0.00260 -0.00858
O15 -0.02867 0.00846 -0.02524
O16 0.14613 -0.08598 -0.28809
O17 0.00086 -0.00275 0.00455
O18 -0.00240 0.00127 0.00607
Sn1 -0.00419 -0.00475 0.00159
Sn2 0.00367 -0.01204 -0.01449
Sn3 -0.00208 0.00627 -0.00843
Sn4 -0.00115 -0.00195 0.02710
Pb1 -0.00055 0.00052 -0.00743
Pb2 0.00020 -0.00117 0.00644
Pb3 -0.00027 -0.00323 0.01177
Pb4 -0.00102 -0.00320 -0.00536
Pb5 -0.00574 0.01473 -0.00514

O16 moved by -0.00279 -0.00257 -0.01451
B1 0.09377 -0.06178 -0.18344
B2 0.00172 -0.00162 -0.01132
B3 -0.00279 0.00158 0.00181
B4 -0.00178 -0.00033 0.00186
B5 0.00286 0.00184 0.00741
B6 -0.00785 -0.00070 0.01965
O1 0.03446 -0.02782 -0.10197
O2 0.00296 -0.00311 0.00498
O3 0.00546 -0.00478 -0.01530
O4 -0.00703 -0.00036 -0.00857
O5 0.01762 0.00075 0.00005
O6 -0.00591 -0.01088 -0.00777
O7 0.00615 0.00051 0.00810
O8 -0.00332 0.00580 -0.00002
O9 -0.00295 0.00162 -0.00297
O10 0.00320 -0.00056 -0.00594
O11 0.00039 -0.00274 0.00994
O12 -0.00393 0.00182 0.00965
O13 0.00441 0.00736 -0.00586
O14 -0.00721 -0.00110 -0.02575
O15 0.02153 -0.00714 0.02361
O16 -0.15522 0.08697 0.29430
O17 0.00221 0.00284 -0.00534
O18 0.00047 -0.00039 -0.00122
Sn1 0.00131 -0.00043 0.00105
Sn2 -0.00386 0.01328 0.01352
Sn3 -0.00244 0.00495 0.00497
Sn4 0.00202 0.00834 -0.02603
Pb1 -0.00114 -0.00163 0.00923
Pb2 -0.00077 -0.00096 -0.00828
Pb3 0.00022 0.00301 -0.00978
Pb4 -0.00050 -0.00084 0.00648
Pb5 0.00593 -0.01346 0.00299

O17 moved by 0.01500 0.00009 0.00005
B1 -0.00149 0.00120 -0.00251
B2 -0.00067 -0.00066 -0.00201
B3 -0.00328 -0.00179 -0.00627
B4 0.35251 0.02500 0.00281
B5 0.00085 0.00030 -0.00075
B6 -0.00541 -0.00151 0.00698
O1 0.00197 -0.00160 0.00431
O2 -0.00058 -0.00051 -0.00036
O3 0.00325 -0.00192 -0.00911
O4 -0.00710 -0.00255 -0.00223
O5 0.01753 0.00134 0.00393
O6 -0.00283 0.00061 0.00420
O7 0.00734 0.00207 0.01448
O8 0.09170 0.01969 0.06159
O9 -0.00104 -0.00225 0.00307
O10 0.00073 -0.00326 -0.00053
O11 0.00190 -0.00226 0.00190
O12 -0.00346 -0.00312 0.00346
O13 0.00142 0.00106 0.00139
O14 -0.00783 0.00502 -0.01578
O15 0.00085 0.00597 -0.00458
O16 0.00125 -0.00075 -0.00205
O17 -0.56373 -0.02810 -0.01227
O18 0.10282 0.00124 -0.06151
Sn1 -0.00122 -0.00338 0.00061
Sn2 -0.00078 0.00103 -0.00039
Sn3 -0.00156 0.00887 -0.00223
Sn4 0.00124 0.00113 0.00210
Pb1 0.00211 0.00752 0.00875
Pb2 0.00377 -0.00998 -0.01325
Pb3 0.00023 0.00108 -0.00026
Pb4 0.00658 -0.03224 0.02766
Pb5 0.00295 0.01276 -0.01114

O17 moved by -0.01500 -0.00009 -0.00005
B1 0.00442 0.00007 0.00472
B2 0.00150 -0.00070 0.00157
B3 -0.00579 0.00080 -0.00731
B4 -0.30805 -0.02278 -0.00733
B5 0.00287 0.00041 0.00083
B6 -0.00322 -0.00078 0.01016
O1 -0.00047 0.00295 -0.00156
O2 -0.00160 -0.00196 -0.00320
O3 0.00039 -0.00428 -0.00852
O4 -0.00387 -0.00045 -0.00110
O5 0.01603 -0.00004 0.00450
O6 -0.00217 0.00062 0.00290
O7 0.00803 0.00452 0.01697
O8 -0.09015 -0.01955 -0.05808
O9 -0.00316 0.00121 0.00036
O10 0.00259 0.00251 0.00012
O11 -0.00024 0.00150 -0.00283
O12 0.00115 0.00269 0.00103
O13 0.00103 -0.00066 0.00003
O14 -0.00655 -0.00353 -0.01854
O15 -0.00730 -0.00474 0.00233
O16 0.00195 -0.00098 -0.00075
O17 0.52098 0.02333 0.01216
O18 -0.10294 -0.00028 0.06450
Sn1 -0.00167 -0.00166 0.00197
Sn2 0.00065 0.00014 -0.00056
Sn3 -0.00291 0.00231 -0.00123
Sn4 -0.00073 0.00479 -0.00112
Pb1 -0.00370 -0.00855 -0.00696
Pb2 -0.00424 0.00780 0.01138
Pb3 -0.00054 -0.00183 0.00165
Pb4 -0.00907 0.02893 -0.02791
Pb5 -0.00321 -0.01179 0.00979

O17 moved by 0.00434 0.01436 -0.00004
B1 -0.00266 0.00243 0.00032
B2 0.00145 -0.00004 0.00146
B3 -0.00752 -0.00456 -0.01246
B4 0.12470 0.07987 -0.01553
B5 0.00279 0.00090 0.00340
B6 -0.00467 -0.00101 0.01130
O1 0.00172 0.00327 0.00282
O2 -0.00124 -0.00184 -0.00313
O3 0.00376 0.00064 -0.00756
O4 -0.00680 0.00718 0.00069
O5 0.01621 0.00056 0.00323
O6 -0.00221 0.00069 0.00218
O7 0.00923 0.00507 0.02007
O8 0.04262 -0.01862 0.03248
O9 -0.00352 0.00134 -0.00084
O10 0.00219 0.00010 -0.00185
O11 0.00153 -0.00250 -0.00123
O12 -0.00390 -0.00459 0.00329
O13 0.00074 -0.00058 -0.00234
O14 -0.00401 -0.00399 -0.01633
O15 0.00055 0.00867 -0.00813
O16 0.00199 -0.00117 -0.00438
O17 -0.18022 -0.07890 0.03897
O18 0.02290 -0.02793 -0.00687
Sn1 -0.00138 -0.00245 0.00292
Sn2 -0.00034 -0.00617 -0.00053
Sn3 -0.00323 0.00156 -0.00165
Sn4 0.00165 0.00082 0.00536
Pb1 0.00226 0.00288 -0.00181
Pb2 -0.00053 -0.00478 -0.00885
Pb3 -0.00032 0.00045 0.00362
Pb4 -0.01547 0.02632 -0.02652
Pb5 0.00171 0.01640 -0.01211

O17 moved by -0.00434 -0.01436 0.00004
B1 0.00563 -0.00119 0.00185
B2 -0.00061 -0.00133 -0.00192
B3 -0.00143 0.00361 -0.00103
B4 -0.12045 -0.08329 0.01079
B5 0.00095 -0.00020 -0.00336
B6 -0.00399 -0.00127 0.00579
O1 -0.00029 -0.00189 0.00002
O2 -0.00095 -0.00063 -0.00042
O3 -0.00017 -0.00687 -0.01006
O4 -0.00414 -0.01042 -0.00411
O5 0.01736 0.00074 0.00522
O6 -0.00279 0.00055 0.00494
O7 0.00610 0.00151 0.01130
O8 -0.04281 0.01770 -0.03070
O9 -0.00068 -0.00237 0.00427
O10 0.00112 -0.00086 0.00148
O11 0.00012 0.00179 0.00030
O12 0.00162 0.00422 0.00123
O13 0.00171 0.00097 0.00378
O14 -0.01038 0.00551 -0.01796
O15 -0.00701 -0.00755 0.00599
O16 0.00118 -0.00055 0.00162
O17 0.18150 0.08253 -0.04077
O18 -0.02552 0.02828 0.01198
Sn1 -0.00151 -0.00259 -0.00036
Sn2 0.00015 0.00737 -0.00045
Sn3 -0.00128 0.00965 -0.00178
Sn4 -0.00117 0.00515 -0.00443
Pb1 -0.00395 -0.00407 0.00360
Pb2 -0.00009 0.00271 0.00710
Pb3 0.00000 -0.00121 -0.00225
Pb4 0.01373 -0.03046 0.02733
Pb5 -0.00195 -0.01552 0.01101

O17 moved by 0.00279 0.00257 0.01451
B1 0.00549 -0.00096 -0.00114
B2 0.00068 -0.00151 -0.00908
B3 -0.00705 -0.00014 0.00154
B4 0.06384 0.01205 0.08827
B5 0.00047 -0.00087 -0.00809
B6 -0.00657 -0.00247 -0.00201
O1 0.00314 -0.00553 -0.00011
O2 -0.00019 0.00173 0.00588
O3 0.00464 -0.00522 -0.01792
O4 -0.00749 0.00278 -0.00791
O5 0.02003 -0.00020 0.00907
O6 -0.00438 0.00132 0.01013
O7 0.00607 0.00190 0.00985
O8 0.07500 0.01357 0.01835
O9 0.00031 -0.00387 0.00741
O10 -0.00024 -0.00184 0.00409
O11 0.00004 -0.00045 0.00486
O12 -0.00350 0.00116 0.00952
O13 0.00206 0.00255 0.00757
O14 -0.00514 0.00293 -0.00483
O15 -0.00575 -0.00665 0.00759
O16 0.00037 -0.00050 0.00309
O17 -0.11344 0.02484 -0.18037
O18 -0.03828 -0.00044 -0.00578
Sn1 -0.00127 -0.00273 -0.00467
Sn2 0.00066 0.00281 0.00734
Sn3 -0.00154 0.01139 -0.00362
Sn4 -0.00094 0.00448 -0.00632
Pb1 0.00168 -0.00735 -0.00186
Pb2 -0.00064 -0.01121 -0.00994
Pb3 0.00032 -0.00014 -0.00728
Pb4 0.02304 -0.03253 0.05199
Pb5 -0.01144 0.00111 0.02439

O17 moved by -0.00279 -0.00257 -0.01451
B1 -0.00251 0.00222 0.00337
B2 0.00021 0.00018 0.00866
B3 -0.00198 -0.00085 -0.01514
B4 -0.06339 -0.01387 -0.09424
B5 0.00328 0.00158 0.00819
B6 -0.00204 0.00017 0.01921
O1 -0.00173 0.00694 0.00289
O2 -0.00200 -0.00421 -0.00945
O3 -0.00100 -0.00097 0.00026
O4 -0.00345 -0.00585 0.00461
O5 0.01348 0.00149 -0.00066
O6 -0.00060 -0.00009 -0.00308
O7 0.00930 0.00470 0.02161
O8 -0.07396 -0.01379 -0.01665
O9 -0.00454 0.00287 -0.00403
O10 0.00357 0.00113 -0.00449
O11 0.00159 -0.00029 -0.00583
O12 0.00115 -0.00156 -0.00491
O13 0.00038 -0.00218 -0.00617
O14 -0.00938 -0.00144 -0.02979
O15 -0.00072 0.00781 -0.00977
O16 0.00280 -0.00121 -0.00590
O17 0.11921 -0.02607 0.18178
O18 0.03578 0.00124 0.01128
Sn1 -0.00162 -0.00231 0.00728
Sn2 -0.00082 -0.00166 -0.00834
Sn3 -0.00295 -0.00026 0.00020
Sn4 0.00142 0.00146 0.00729
Pb1 -0.00343 0.00622 0.00355
Pb2 0.00002 0.00913 0.00823
Pb3 -0.00064 -0.00061 0.00871
Pb4 -0.02640 0.03077 -0.05303
Pb5 0.01097 -0.00064 -0.02563

O18 moved by 0.01500 0.00009 0.00005
B1 0.00038 0.00118 0.00180
B2 0.00044 -0.00036 0.00273
B3 -0.00680 -0.00069 -0.00968
B4 0.13095 -0.01245 -0.10991
B5 0.00128 0.00100 0.00300
B6 -0.00138 -0.00067 0.01259
O1 -0.00041 0.00378 0.00200
O2 -0.00132 -0.00242 -0.00429
O3 0.00196 -0.00383 -0.00594
O4 -0.00439 -0.00027 0.00045
O5 0.01546 -0.00131 0.00375
O6 -0.00212 0.00025 0.00102
O7 0.00724 0.00557 0.01694
O8 -0.01769 -0.00135 -0.00126
O9 -0.00270 0.00104 0.00040
O10 0.00511 0.00358 -0.00235
O11 0.00101 -0.00041 -0.00208
O12 -0.00099 -0.00109 0.00025
O13 0.00109 -0.00065 -0.00148
O14 -0.00308 -0.00008 -0.01905
O15 -0.00253 0.00283 -0.00373
O16 0.00184 -0.00088 -0.00290
O17 0.10360 -0.00611 -0.05640
O18 -0.26976 -0.03339 0.18628
Sn1 -0.00184 -0.00196 0.00286
Sn2 0.00042 -0.00208 -0.00186
Sn3 -0.00043 0.00135 -0.00101
Sn4 0.00051 0.00235 0.00269
Pb1 0.00557 0.00235 -0.00019
Pb2 -0.00035 0.00142 0.00210
Pb3 -0.00024 -0.00036 0.00313
Pb4 0.04256 0.05086 -0.02482
Pb5 -0.00341 -0.00718 0.00496

O18 moved by -0.01500 -0.00009 -0.00005
B1 0.00261 0.00006 0.00043
B2 0.00043 -0.00100 -0.00314
B3 -0.00221 -0.00028 -0.00392
B4 -0.13230 0.01236 0.11426
B5 0.00250 -0.00028 -0.00295
B6 -0.00720 -0.00161 0.00473
O1 0.00183 -0.00233 0.00079
O2 -0.00088 -0.00008 0.00070
O3 0.00166 -0.00232 -0.01171
O4 -0.00656 -0.00282 -0.00381
O5 0.01801 0.00257 0.00464
O6 -0.00286 0.00097 0.00600
O7 0.00812 0.00104 0.01447
O8 0.01764 0.00059 0.00176
O9 -0.00154 -0.00203 0.00301
O10 -0.00166 -0.00408 0.00201
O11 0.00062 -0.00032 0.00110
O12 -0.00129 0.00070 0.00425
O13 0.00135 0.00102 0.00291
O14 -0.01118 0.00146 -0.01561
O15 -0.00397 -0.00171 0.00159
O16 0.00134 -0.00083 0.00012
O17 -0.10221 0.00621 0.05757
O18 0.26752 0.03006 -0.18981
Sn1 -0.00106 -0.00307 -0.00026
Sn2 -0.00059 0.00319 0.00087
Sn3 -0.00413 0.00970 -0.00237
Sn4 -0.00004 0.00361 -0.00175
Pb1 -0.00718 -0.00352 0.00190
Pb2 -0.00029 -0.00343 -0.00377
Pb3 -0.00009 -0.00040 -0.00172
Pb4 -0.04012 -0.05182 0.02467
Pb5 0.00373 0.00841 -0.00697

O18 moved by 0.00434 0.01436 -0.00004
B1 0.00162 0.00089 0.00078
B2 0.00005 -0.00089 -0.00085
B3 -0.00612 -0.00169 -0.00841
B4 0.02327 0.07891 -0.00164
B5 0.00509 0.00150 -0.00335
B6 -0.00207 -0.00207 0.01080
O1 0.00084 0.00067 0.00110
O2 -0.00051 -0.00212 -0.00136
O3 0.00125 0.00133 -0.01195
O4 -0.00446 0.00177 -0.00417
O5 0.01408 -0.00441 0.00673
O6 -0.00227 -0.00012 0.00465
O7 0.00649 0.00840 0.01594
O8 -0.00465 -0.01754 0.03010
O9 -0.00544 0.00391 0.00118
O10 0.01066 0.01821 0.00445
O11 0.00096 -0.00034 0.00075
O12 -0.00180 -0.00019 0.00260
O13 0.00075 -0.00024 0.00285
O14 -0.00625 -0.01129 -0.02078
O15 -0.00323 0.00054 -0.00097
O16 0.00151 -0.00077 -0.00103
O17 0.03274 -0.02989 -0.01299
O18 -0.11141 -0.10600 -0.00942
Sn1 -0.00207 0.00036 -0.00068
Sn2 -0.00052 -0.00538 0.00313
Sn3 -0.00254 -0.00607 -0.00097
Sn4 0.00024 0.00237 0.00001
Pb1 0.00126 0.01271 0.00707
Pb2 0.00053 -0.00500 -0.00326
Pb3 -0.00037 -0.00033 -0.00105
Pb4 0.05282 0.05955 -0.01197
Pb5 -0.00046 0.00325 0.00271

O18 moved by -0.00434 -0.01436 0.00004
B1 0.00135 0.00036 0.00147
B2 0.00082 -0.00046 0.00052
B3 -0.00284 0.00064 -0.00524
B4 -0.02088 -0.08100 -0.00565
B5 -0.00131 -0.00078 0.00352
B6 -0.00659 -0.00021 0.00639
O1 0.00057 0.00078 0.00170
O2 -0.00169 -0.00039 -0.00229
O3 0.00242 -0.00750 -0.00560
O4 -0.00655 -0.00495 0.00087
O5 0.01949 0.00578 0.00162
O6 -0.00272 0.00136 0.00238
O7 0.00888 -0.00181 0.01555
O8 0.00449 0.01655 -0.02914
O9 0.00121 -0.00494 0.00217
O10 -0.00737 -0.01902 -0.00488
O11 0.00068 -0.00038 -0.00178
O12 -0.00047 -0.00023 0.00184
O13 0.00169 0.00059 -0.00152
O14 -0.00816 0.01273 -0.01361
O15 -0.00325 0.00064 -0.00125
O16 0.00167 -0.00094 -0.00180
O17 -0.02899 0.03036 0.01194
O18 0.10435 0.10711 0.02005
Sn1 -0.00082 -0.00541 0.00335
Sn2 0.00034 0.00658 -0.00423
Sn3 -0.00202 0.01724 -0.00245
Sn4 0.00024 0.00358 0.00100
Pb1 -0.00326 -0.01499 -0.00647
Pb2 -0.00115 0.00301 0.00162
Pb3 0.00004 -0.00044 0.00254
Pb4 -0.05086 -0.06165 0.01187
Pb5 0.00069 -0.00223 -0.00449

O18 moved by 0.00279 0.00257 0.01451
B1 0.00247 0.00010 -0.00280
B2 -0.00140 -0.00162 -0.00950
B3 -0.00592 0.00309 0.00499
B4 -0.09720 0.04857 0.26544
B5 0.00412 -0.00044 -0.01209
B6 -0.00309 -0.00255 0.00078
O1 0.00334 -0.00464 0.00147
O2 0.00070 0.00114 0.00599
O3 0.00484 -0.00670 -0.01591
O4 -0.00607 0.00097 -0.01173
O5 0.01785 -0.00239 0.01042
O6 -0.00403 0.00045 0.00980
O7 0.00330 0.00440 0.00675
O8 -0.00729 0.03207 0.12111
O9 -0.00256 -0.00039 0.00700
O10 0.00574 0.01290 0.01025
O11 0.00166 -0.00229 0.00707
O12 -0.00453 0.00040 0.00823
O13 0.00136 0.00298 0.00995
O14 -0.00777 -0.00517 -0.01241
O15 -0.00257 -0.00096 0.00278
O16 0.00079 -0.00064 0.00223
O17 -0.04003 0.00278 -0.00904
O18 0.13572 -0.09521 -0.40958
Sn1 -0.00187 -0.00075 -0.00649
Sn2 0.00117 0.00040 0.00567
Sn3 -0.00393 0.00292 -0.00011
Sn4 0.00036 0.00171 -0.00455
Pb1 0.00014 0.00650 0.02005
Pb2 0.00357 -0.01561 -0.01598
Pb3 0.00046 0.00099 -0.00847
Pb4 0.00743 0.00281 0.02711
Pb5 -0.00679 0.01423 -0.00842

O18 moved by -0.00279 -0.00257 -0.01451
B1 0.00052 0.00115 0.00505
B2 0.00221 0.00027 0.00904
B3 -0.00305 -0.00410 -0.01859
B4 0.08315 -0.04735 -0.25095
B5 -0.00038 0.00113 0.01213
B6 -0.00562 0.00027 0.01632
O1 -0.00189 0.00601 0.00125
O2 -0.00288 -0.00359 -0.00953
O3 -0.00120 0.00061 -0.00178
O4 -0.00492 -0.00406 0.00843
O5 0.01571 0.00367 -0.00202
O6 -0.00097 0.00079 -0.00269
O7 0.01209 0.00216 0.02473
O8 0.00681 -0.03164 -0.11589
O9 -0.00163 -0.00068 -0.00356
O10 -0.00256 -0.01389 -0.01067
O11 0.00001 0.00154 -0.00796
O12 0.00217 -0.00083 -0.00371
O13 0.00109 -0.00257 -0.00851
O14 -0.00656 0.00672 -0.02192
O15 -0.00392 0.00215 -0.00498
O16 0.00239 -0.00108 -0.00504
O17 0.04339 -0.00266 0.00749
O18 -0.12168 0.09443 0.39368
Sn1 -0.00101 -0.00433 0.00908
Sn2 -0.00136 0.00077 -0.00660
Sn3 -0.00062 0.00842 -0.00340
Sn4 0.00013 0.00420 0.00549
Pb1 -0.00210 -0.00890 -0.01928
Pb2 -0.00411 0.01337 0.01413
Pb3 -0.00077 -0.00172 0.00985
Pb4 -0.00935 -0.00724 -0.02628
Pb5 0.00691 -0.01299 0.00667

Sn1 moved by 0.01500 0.00009 0.00005
B1 -0.00019 0.00090 0.00294
B2 -0.00857 0.00046 -0.00651
B3 -0.00547 -0.00039 -0.00733
B4 0.00018 -0.00064 -0.00219
B5 0.00036 0.00073 -0.00109
B6 0.06852 -0.00831 -0.01068
O1 0.00095 0.00063 0.00028
O2 0.01691 -0.02395 -0.01637
O3 0.00218 -0.00312 -0.00893
O4 -0.00442 -0.00015 -0.00350
O5 0.04338 -0.03164 0.04694
O6 0.03846 0.04995 -0.01139
O7 0.00746 0.00387 0.01629
O8 -0.00001 -0.00025 0.00071
O9 -0.00153 -0.00042 0.00258
O10 0.00217 -0.00084 0.00118
O11 0.00619 -0.00154 -0.00051
O12 -0.00133 0.00081 0.00637
O13 0.00154 0.00161 0.00087
O14 -0.01818 0.00236 -0.00906
O15 -0.00221 -0.00084 -0.00029
O16 0.00215 -0.00102 -0.00430
O17 0.00176 0.00006 -0.00030
O18 -0.00133 -0.00010 0.00212
Sn1 -0.15873 0.00768 -0.00522
Sn2 0.00006 0.00044 0.00028
Sn3 -0.00202 0.00530 -0.00251
Sn4 0.00451 0.00263 0.00146
Pb1 -0.00810 -0.00395 0.00306
Pb2 0.00110 -0.00075 -0.00118
Pb3 0.01368 0.00245 0.00625
Pb4 0.00053 -0.00193 0.00079
Pb5 0.00002 -0.00002 -0.00075

Sn1 moved by -0.01500 -0.00009 -0.00005
B1 0.00316 0.00033 -0.00075
B2 0.00968 -0.00173 0.00637
B3 -0.00353 -0.00059 -0.00623
B4 0.00084 -0.00091 -0.00256
B5 0.00341 -0.00002 0.00118
B6 -0.07770 0.00540 0.02845
O1 0.00050 0.00078 0.00253
O2 -0.01955 0.02134 0.01273
O3 0.00148 -0.00304 -0.00874
O4 -0.00655 -0.00293 0.00015
O5 -0.00790 0.03098 -0.03565
O6 -0.04810 -0.05276 0.02081
O7 0.00790 0.00272 0.01514
O8 -0.00012 -0.00015 0.00102
O9 -0.00269 -0.00060 0.00082
O10 0.00116 0.00011 -0.00159
O11 -0.00467 0.00081 -0.00043
O12 -0.00096 -0.00123 -0.00201
O13 0.00093 -0.00132 0.00050
O14 0.00394 -0.00081 -0.02531
O15 -0.00425 0.00196 -0.00184
O16 0.00103 -0.00069 0.00156
O17 0.00132 0.00004 -0.00053
O18 -0.00058 0.00097 0.00271
Sn1 0.15930 -0.00596 0.00224
Sn2 -0.00023 0.00073 -0.00126
Sn3 -0.00250 0.00584 -0.00096
Sn4 -0.00405 0.00344 -0.00063
Pb1 0.00645 0.00291 -0.00130
Pb2 -0.00171 -0.00140 -0.00060
Pb3 -0.01412 -0.00336 -0.00497
Pb4 -0.00205 -0.00213 0.00034
Pb5 0.00018 0.00129 -0.00117

Sn1 moved by 0.00434 0.01436 -0.00004
B1 -0.00302 0.00017 -0.00309
B2 0.00696 0.00959 0.02510
B3 -0.00166 -0.00026 -0.00376
B4 0.00088 -0.00028 -0.00288
B5 0.00223 0.00538 -0.00010
B6 0.01470 0.00287 -0.01669
O1 0.00285 0.00162 0.00505
O2 -0.01701 0.07274 0.04308
O3 0.00167 -0.00346 -0.01056
O4 -0.00735 -0.00297 -0.00027
O5 -0.02159 0.04335 -0.02381
O6 0.06375 0.07705 -0.02234
O7 0.00885 -0.00526 0.01144
O8 -0.00015 0.00058 0.00128
O9 -0.00196 -0.00685 0.00488
O10 -0.00064 -0.00600 0.00110
O11 -0.00671 -0.00191 -0.00991
O12 0.00183 -0.00298 -0.01216
O13 0.00465 -0.01060 -0.00100
O14 -0.00553 0.00146 0.00182
O15 0.00276 -0.00578 0.00541
O16 -0.00341 -0.01227 -0.00136
O17 0.00079 0.00037 -0.00047
O18 -0.00056 0.00303 0.00354
Sn1 -0.03760 -0.22943 0.01347
Sn2 -0.00027 -0.00039 -0.00195
Sn3 -0.00261 0.01916 0.00018
Sn4 0.00151 0.02190 -0.00365
Pb1 -0.00315 0.00855 -0.01218
Pb2 -0.00053 -0.00846 0.00397
Pb3 0.00015 0.03210 0.00802
Pb4 -0.00030 -0.00879 -0.00162
Pb5 0.00048 0.00579 -0.00056

Sn1 moved by -0.00434 -0.01436 0.00004
B1 0.00602 0.00105 0.00525
B2 -0.00590 -0.01100 -0.02546
B3 -0.00728 -0.00071 -0.00972
B4 0.00013 -0.00126 -0.00186
B5 0.00152 -0.00468 0.00019
B6 -0.02374 -0.00535 0.03373
O1 -0.00141 -0.00021 -0.00223
O2 0.01623 -0.07793 -0.04993
O3 0.00199 -0.00270 -0.00714
O4 -0.00366 -0.00014 -0.00307
O5 0.05561 -0.04173 0.03266
O6 -0.07441 -0.07969 0.03199
O7 0.00650 0.01175 0.01990
O8 0.00001 -0.00099 0.00044
O9 -0.00228 0.00581 -0.00145
O10 0.00395 0.00521 -0.00151
O11 0.00830 0.00116 0.00898
O12 -0.00413 0.00259 0.01653
O13 -0.00216 0.01102 0.00248
O14 -0.00875 0.00010 -0.03602
O15 -0.00923 0.00694 -0.00757
O16 0.00655 0.01052 -0.00139
O17 0.00230 -0.00026 -0.00037
O18 -0.00135 -0.00214 0.00129
Sn1 0.03867 0.23082 -0.01044
Sn2 0.00009 0.00156 0.00097
Sn3 -0.00190 -0.00791 -0.00365
Sn4 -0.00099 -0.01601 0.00458
Pb1 0.00150 -0.00947 0.01392
Pb2 -0.00008 0.00631 -0.00570
Pb3 -0.00062 -0.03276 -0.00672
Pb4 -0.00121 0.00464 0.00269
Pb5 -0.00027 -0.00452 -0.00136

Sn1 moved by 0.00279 0.00257 0.01451
B1 0.00238 0.00107 0.00431
B2 0.01007 0.01640 0.04350
B3 -0.00597 0.00106 -0.00093
B4 0.00119 0.00144 0.00741
B5 0.00054 -0.00157 -0.01266
B6 0.02886 -0.01209 0.01745
O1 0.00109 -0.00109 -0.00201
O2 -0.01432 0.05848 0.05821
O3 0.00371 -0.00436 -0.01392
O4 -0.00510 0.00264 -0.00888
O5 0.06315 -0.04282 0.06819
O6 -0.02031 0.00675 0.03153
O7 0.00507 0.00567 0.01226
O8 -0.00168 -0.00338 -0.00741
O9 -0.00081 -0.00221 0.00970
O10 -0.00127 -0.00044 0.00621
O11 -0.01292 -0.00568 -0.01025
O12 0.00310 -0.00316 -0.01590
O13 0.00456 -0.00089 0.00918
O14 -0.01461 0.00114 -0.02863
O15 -0.00298 -0.00001 -0.00122
O16 0.00278 -0.00098 -0.00226
O17 0.00079 0.00195 -0.00659
O18 0.00061 -0.00170 -0.00506
Sn1 -0.03568 -0.02605 -0.18243
Sn2 0.00058 -0.00117 0.00442
Sn3 -0.00276 0.01018 -0.00242
Sn4 0.00207 0.00153 0.00076
Pb1 -0.00432 -0.01593 0.01747
Pb2 -0.00172 -0.00494 0.01066
Pb3 -0.00571 0.01289 -0.01880
Pb4 -0.00022 0.00251 0.01082
Pb5 -0.00018 0.00478 0.00731

Sn1 moved by -0.00279 -0.00257 -0.01451
B1 0.00062 0.00017 -0.00206
B2 -0.00894 -0.01826 -0.04429
B3 -0.00304 -0.00204 -0.01266
B4 -0.00019 -0.00298 -0.01216
B5 0.00319 0.00229 0.01270
B6 -0.03719 0.00954 -0.00055
O1 0.00034 0.00248 0.00476
O2 0.01395 -0.06586 -0.06567
O3 -0.00005 -0.00179 -0.00373
O4 -0.00585 -0.00573 0.00552
O5 -0.02618 0.04108 -0.05671
O6 0.01570 -0.00521 -0.02462
O7 0.01027 0.00100 0.01922
O8 0.00154 0.00298 0.00914
O9 -0.00336 0.00113 -0.00626
O10 0.00458 -0.00035 -0.00658
O11 0.01464 0.00504 0.00937
O12 -0.00545 0.00281 0.02038
O13 -0.00211 0.00126 -0.00773
O14 0.00024 0.00046 -0.00553
O15 -0.00352 0.00121 -0.00101
O16 0.00037 -0.00076 -0.00056
O17 0.00230 -0.00184 0.00575
O18 -0.00253 0.00257 0.00989
Sn1 0.02667 0.02913 0.18618
Sn2 -0.00075 0.00235 -0.00538
Sn3 -0.00176 0.00108 -0.00093
Sn4 -0.00166 0.00438 0.00020
Pb1 0.00261 0.01472 -0.01564
Pb2 0.00112 0.00284 -0.01249
Pb3 0.00535 -0.01355 0.02037
Pb4 -0.00128 -0.00655 -0.00969
Pb5 0.00038 -0.00358 -0.00923

Sn2 moved by 0.01500 0.00009 0.00005
B1 -0.00615 0.00151 -0.01021
B2 -0.00061 -0.00089 0.00157
B3 0.07125 -0.00608 -0.02987
B4 -0.00115 -0.00142 -0.00287
B5 0.00137 0.00042 -0.00009
B6 -0.00508 -0.00091 0.00800
O1 0.02147 -0.02693 -0.01707
O2 -0.00119 -0.00097 -0.00286
O3 0.06893 0.06183 -0.02655
O4 0.01840 -0.03136 0.03867
O5 0.01777 0.00206 0.00276
O6 -0.00226 0.00056 0.00339
O7 -0.00185 0.00613 0.02792
O8 0.00066 0.00085 0.00080
O9 -0.00164 -0.00073 0.00212
O10 0.00095 -0.00083 -0.00018
O11 0.00153 -0.00139 -0.00033
O12 -0.00060 -0.00232 0.00053
O13 0.00128 0.00027 0.00077
O14 -0.00722 0.00121 -0.01657
O15 0.00306 -0.00146 -0.00023
O16 -0.00007 0.00037 0.00254
O17 0.00082 -0.00002 0.00054
O18 -0.00047 -0.00018 0.00376
Sn1 -0.00130 -0.00276 0.00199
Sn2 -0.18487 -0.00552 0.00521
Sn3 -0.00089 0.00457 -0.00355
Sn4 0.00163 0.00304 0.00053
Pb1 -0.00785 -0.00443 0.00433
Pb2 0.00319 -0.00066 -0.00175
Pb3 -0.00031 -0.00082 0.00083
Pb4 -0.00060 -0.00150 -0.00002
Pb5 0.01179 0.00837 0.00589

Sn2 moved by -0.01500 -0.00009 -0.00005
B1 0.00896 -0.00030 0.01211
B2 0.00145 -0.00047 -0.00199
B3 -0.07956 0.00566 0.01543
B4 0.00216 -0.00013 -0.00185
B5 0.00237 0.00029 0.00014
B6 -0.00356 -0.00139 0.00912
O1 -0.01954 0.02862 0.02014
O2 -0.00100 -0.00150 -0.00071
O3 -0.05900 -0.06331 0.00657
O4 -0.03104 0.02995 -0.04481
O5 0.01578 -0.00076 0.00569
O6 -0.00275 0.00067 0.00373
O7 0.01707 0.00048 0.00371
O8 -0.00080 -0.00123 0.00092
O9 -0.00257 -0.00030 0.00132
O10 0.00236 0.00009 -0.00019
O11 0.00014 0.00063 -0.00059
O12 -0.00175 0.00186 0.00393
O13 0.00117 0.00012 0.00067
O14 -0.00719 0.00031 -0.01774
O15 -0.00941 0.00260 -0.00193
O16 0.00320 -0.00206 -0.00519
O17 0.00225 0.00013 -0.00137
O18 -0.00143 0.00104 0.00107
Sn1 -0.00160 -0.00228 0.00057
Sn2 0.17912 -0.00057 -0.00079
Sn3 -0.00361 0.00658 0.00005
Sn4 -0.00113 0.00291 0.00041
Pb1 0.00611 0.00331 -0.00251
Pb2 -0.00377 -0.00154 0.00006
Pb3 -0.00002 0.00005 0.00054
Pb4 -0.00091 -0.00255 0.00115
Pb5 -0.01151 -0.00691 -0.00765

Sn2 moved by 0.00434 0.01436 -0.00004
B1 0.00662 0.00825 0.02231
B2 -0.00153 -0.00234 -0.00485
B3 0.01485 -0.00150 -0.03073
B4 0.00056 0.00610 -0.00146
B5 0.00230 0.00059 -0.00016
B6 -0.00297 -0.00171 0.01029
O1 -0.01984 0.08398 0.05234
O2 0.00033 0.00035 0.00138
O3 0.08687 0.08352 -0.03549
O4 -0.03964 0.03742 -0.03071
O5 0.01579 0.00014 0.00497
O6 -0.00266 0.00033 0.00276
O7 0.01150 0.00974 0.03189
O8 0.00144 -0.01023 -0.00072
O9 -0.00262 -0.00031 0.00225
O10 0.00154 0.00086 0.00053
O11 0.00336 -0.00631 0.00530
O12 -0.00560 -0.01101 0.00359
O13 0.00127 0.00027 0.00032
O14 -0.00543 -0.00444 -0.02026
O15 -0.01170 0.00325 -0.00978
O16 0.00421 -0.00541 -0.01240
O17 0.00181 -0.00685 0.00319
O18 -0.00330 -0.00496 0.00403
Sn1 -0.00153 -0.00351 -0.00006
Sn2 -0.05595 -0.24148 0.00524
Sn3 -0.00197 0.00108 -0.00389
Sn4 0.00082 -0.00128 0.00567
Pb1 -0.00346 0.00545 -0.00918
Pb2 0.00090 0.01373 -0.00942
Pb3 0.00102 0.00375 -0.00012
Pb4 -0.00012 0.01143 0.00535
Pb5 0.00311 0.03113 0.00782

Sn2 moved by -0.00434 -0.01436 0.00004
B1 -0.00371 -0.00697 -0.02016
B2 0.00234 0.00099 0.00452
B3 -0.02343 0.00062 0.01716
B4 0.00044 -0.00758 -0.00333
B5 0.00144 0.00011 0.00023
B6 -0.00571 -0.00057 0.00679
O1 0.01973 -0.08022 -0.04639
O2 -0.00253 -0.00284 -0.00500
O3 -0.07719 -0.08638 0.01581
O4 0.02836 -0.04089 0.02703
O5 0.01780 0.00117 0.00345
O6 -0.00235 0.00090 0.00436
O7 0.00379 -0.00318 -0.00055
O8 -0.00159 0.00980 0.00240
O9 -0.00158 -0.00071 0.00116
O10 0.00179 -0.00160 -0.00093
O11 -0.00168 0.00557 -0.00626
O12 0.00333 0.01061 0.00084
O13 0.00118 0.00012 0.00110
O14 -0.00899 0.00603 -0.01400
O15 0.00526 -0.00205 0.00766
O16 -0.00109 0.00369 0.00973
O17 0.00131 0.00697 -0.00400
O18 0.00139 0.00585 0.00086
Sn1 -0.00136 -0.00151 0.00265
Sn2 0.05127 0.23718 -0.00711
Sn3 -0.00255 0.01019 0.00051
Sn4 -0.00034 0.00723 -0.00477
Pb1 0.00172 -0.00673 0.01099
Pb2 -0.00156 -0.01573 0.00768
Pb3 -0.00135 -0.00455 0.00153
Pb4 -0.00140 -0.01555 -0.00436
Pb5 -0.00272 -0.02996 -0.00960

Sn2 moved by 0.00279 0.00257 0.01451
B1 0.00302 0.01712 0.04423
B2 0.00175 -0.00060 0.00205
B3 0.03090 -0.01072 -0.00719
B4 -0.00063 -0.00384 -0.01402
B5 0.00245 0.00170 0.01036
B6 -0.00583 0.00011 0.01429
O1 -0.01885 0.07202 0.07001
O2 -0.00108 -0.00294 -0.00473
O3 -0.01090 0.00694 0.02076
O4 0.03401 -0.04173 0.06359
O5 0.01718 0.00480 -0.00260
O6 -0.00118 -0.00001 -0.00124
O7 0.00173 0.00043 0.00338
O8 0.00450 -0.00296 0.00943
O9 -0.00370 0.00043 -0.00411
O10 0.00398 -0.00147 -0.00710
O11 0.00113 -0.00154 -0.00124
O12 -0.00138 -0.00297 0.00218
O13 0.00060 -0.00285 -0.00848
O14 -0.01066 0.00595 -0.01936
O15 -0.01821 0.00007 -0.01602
O16 0.00842 -0.00565 -0.01735
O17 0.00154 -0.00121 0.00819
O18 -0.00269 0.00355 0.00853
Sn1 -0.00070 -0.00442 0.00620
Sn2 -0.02701 -0.04177 -0.19085
Sn3 -0.00252 0.01269 0.00924
Sn4 0.00174 -0.00094 0.01282
Pb1 -0.00403 -0.01850 0.01882
Pb2 -0.00003 -0.00238 -0.00157
Pb3 0.00006 0.00310 0.00808
Pb4 -0.00094 0.00067 -0.00072
Pb5 -0.00266 0.01695 -0.01558

Sn2 moved by -0.00279 -0.00257 -0.01451
B1 -0.00039 -0.01535 -0.04167
B2 -0.00090 -0.00077 -0.00254
B3 -0.04027 0.01004 -0.00601
B4 0.00165 0.00227 0.00927
B5 0.00131 -0.00099 -0.01030
B6 -0.00279 -0.00241 0.00288
O1 0.01812 -0.06574 -0.06323
O2 -0.00109 0.00047 0.00120
O3 0.01405 -0.01344 -0.03836
O4 -0.04860 0.04170 -0.07053
O5 0.01635 -0.00351 0.01105
O6 -0.00382 0.00125 0.00833
O7 0.01353 0.00605 0.02791
O8 -0.00462 0.00257 -0.00771
O9 -0.00052 -0.00146 0.00753
O10 -0.00066 0.00073 0.00672
O11 0.00053 0.00077 0.00035
O12 -0.00092 0.00254 0.00238
O13 0.00185 0.00323 0.00989
O14 -0.00372 -0.00452 -0.01503
O15 0.01165 0.00102 0.01371
O16 -0.00521 0.00388 0.01463
O17 0.00153 0.00134 -0.00902
O18 0.00075 -0.00266 -0.00372
Sn1 -0.00220 -0.00063 -0.00363
Sn2 0.03388 0.03486 0.18918
Sn3 -0.00200 -0.00155 -0.01272
Sn4 -0.00120 0.00685 -0.01179
Pb1 0.00234 0.01758 -0.01710
Pb2 -0.00056 0.00026 -0.00025
Pb3 -0.00038 -0.00382 -0.00670
Pb4 -0.00059 -0.00481 0.00178
Pb5 0.00289 -0.01576 0.01349

Sn3 moved by 0.01500 0.00009 0.00005
B1 0.00115 0.00073 0.00066
B2 -0.00039 -0.00067 -0.00092
B3 -0.01106 -0.00058 -0.01194
B4 -0.00077 -0.00086 -0.00100
B5 0.07594 -0.00252 -0.01896
B6 -0.00609 -0.00099 0.00822
O1 0.00082 0.00089 0.00178
O2 -0.00119 -0.00087 -0.00114
O3 0.00102 -0.00194 -0.00561
O4 -0.00095 -0.00222 -0.00173
O5 0.01738 0.00030 0.00464
O6 -0.00189 -0.00001 0.00459
O7 0.02310 -0.01562 0.00174
O8 -0.00003 0.00005 -0.00003
O9 0.02128 -0.03540 0.04335
O10 0.07166 0.06608 -0.02722
O11 0.00198 0.00093 -0.00194
O12 -0.00079 -0.00016 0.00223
O13 -0.00911 0.00157 0.01063
O14 -0.00735 0.00191 -0.01764
O15 -0.00293 0.00053 -0.00064
O16 0.00092 -0.00131 -0.00101
O17 0.00226 -0.00122 0.00045
O18 0.00087 -0.00049 0.00047
Sn1 -0.00121 -0.00287 0.00083
Sn2 0.00128 0.00046 -0.00092
Sn3 -0.18500 -0.00587 0.00497
Sn4 0.00164 0.00257 -0.00006
Pb1 0.01028 0.00336 0.00570
Pb2 -0.00018 -0.00129 -0.00060
Pb3 -0.00628 -0.00302 0.00241
Pb4 0.00358 -0.00166 -0.00024
Pb5 0.00008 0.00020 -0.00107

Sn3 moved by -0.01500 -0.00009 -0.00005
B1 0.00183 0.00051 0.00153
B2 0.00123 -0.00069 0.00045
B3 0.00181 -0.00052 -0.00188
B4 0.00176 -0.00069 -0.00373
B5 -0.07156 0.00385 0.01834
B6 -0.00256 -0.00130 0.00894
O1 0.00062 0.00052 0.00103
O2 -0.00100 -0.00158 -0.00239
O3 0.00261 -0.00418 -0.01190
O4 -0.00989 -0.00087 -0.00163
O5 0.01616 0.00100 0.00380
O6 -0.00311 0.00123 0.00250
O7 -0.00722 0.02213 0.02958
O8 -0.00010 -0.00045 0.00176
O9 -0.02713 0.03626 -0.04267
O10 -0.06204 -0.06198 0.02383
O11 -0.00033 -0.00167 0.00101
O12 -0.00152 -0.00024 0.00230
O13 0.01139 -0.00121 -0.00910
O14 -0.00707 -0.00037 -0.01670
O15 -0.00354 0.00061 -0.00150
O16 0.00224 -0.00040 -0.00176
O17 0.00087 0.00129 -0.00124
O18 -0.00282 0.00132 0.00430
Sn1 -0.00168 -0.00217 0.00178
Sn2 -0.00141 0.00073 -0.00008
Sn3 0.17494 0.00984 -0.00214
Sn4 -0.00115 0.00337 0.00098
Pb1 -0.01187 -0.00427 -0.00379
Pb2 -0.00041 -0.00085 -0.00121
Pb3 0.00593 0.00224 -0.00100
Pb4 -0.00509 -0.00247 0.00149
Pb5 0.00012 0.00101 -0.00089

Sn3 moved by 0.00434 0.01436 -0.00004
B1 0.00247 0.00079 0.00205
B2 0.00318 -0.00078 0.00308
B3 0.00151 0.01432 0.01509
B4 -0.00280 -0.00229 -0.00585
B5 0.01959 0.00612 -0.02208
B6 -0.00498 0.00367 0.00724
O1 0.00067 0.00002 -0.00025
O2 0.00092 -0.00967 -0.00618
O3 0.00511 -0.00911 -0.02119
O4 -0.01398 -0.00320 -0.01015
O5 0.01745 -0.00585 0.00768
O6 -0.00504 -0.00499 0.00540
O7 -0.00578 0.08265 0.06693
O8 0.00176 0.00096 0.00331
O9 -0.04031 0.04399 -0.03087
O10 0.09153 0.08593 -0.03536
O11 -0.00120 -0.00157 0.00048
O12 -0.00152 -0.00054 0.00076
O13 0.00330 0.00204 0.01941
O14 -0.00408 -0.00972 -0.01808
O15 -0.00454 0.00161 -0.00159
O16 0.00207 0.00126 -0.00113
O17 0.00491 -0.00529 0.00587
O18 -0.00435 -0.01027 0.00172
Sn1 -0.00173 0.01096 0.00332
Sn2 -0.00064 -0.00369 0.00728
Sn3 -0.06274 -0.23844 0.01952
Sn4 0.00088 -0.00485 -0.00217
Pb1 -0.00125 0.03119 0.00665
Pb2 -0.00050 -0.00210 -0.00144
Pb3 -0.00213 0.00838 -0.01014
Pb4 0.00105 0.01296 -0.00795
Pb5 0.00116 0.00551 -0.00136

Sn3 moved by -0.00434 -0.01436 0.00004
B1 0.00051 0.00045 0.00014
B2 -0.00239 -0.00059 -0.00361
B3 -0.01067 -0.01526 -0.02869
B4 0.00378 0.00076 0.00116
B5 -0.01541 -0.00522 0.02227
B6 -0.00365 -0.00594 0.00988
O1 0.00077 0.00139 0.00305
O2 -0.00311 0.00730 0.00271
O3 -0.00147 0.00295 0.00368
O4 0.00305 0.00015 0.00680
O5 0.01612 0.00717 0.00074
O6 0.00005 0.00626 0.00172
O7 0.01992 -0.07337 -0.03206
O8 -0.00190 -0.00137 -0.00160
O9 0.03551 -0.04525 0.03367
O10 -0.08205 -0.08332 0.03238
O11 0.00289 0.00086 -0.00143
O12 -0.00079 0.00013 0.00380
O13 -0.00096 -0.00172 -0.01812
O14 -0.01036 0.01118 -0.01632
O15 -0.00192 -0.00049 -0.00056
O16 0.00109 -0.00299 -0.00164
O17 -0.00179 0.00537 -0.00669
O18 0.00244 0.01115 0.00307
Sn1 -0.00118 -0.01605 -0.00072
Sn2 0.00049 0.00485 -0.00833
Sn3 0.05369 0.24359 -0.02346
Sn4 -0.00041 0.01091 0.00319
Pb1 -0.00031 -0.03239 -0.00477
Pb2 -0.00008 -0.00003 -0.00037
Pb3 0.00178 -0.00929 0.01156
Pb4 -0.00266 -0.01686 0.00912
Pb5 -0.00096 -0.00431 -0.00058

Sn3 moved by 0.00279 0.00257 0.01451
B1 0.00233 0.00205 0.01153
B2 -0.00094 0.00024 0.00638
B3 0.00518 0.02077 0.03470
B4 0.00253 -0.00005 -0.00082
B5 0.03417 -0.00827 0.00972
B6 -0.00567 -0.00332 -0.00364
O1 0.00039 -0.00297 -0.00842
O2 -0.00413 0.00126 -0.00530
O3 0.00732 -0.00885 -0.02704
O4 -0.02133 -0.00646 -0.01138
O5 0.01801 -0.00135 0.01195
O6 -0.00538 0.00058 0.01006
O7 -0.00577 0.07170 0.08319
O8 -0.00029 -0.00186 -0.00174
O9 0.03972 -0.04463 0.06595
O10 -0.01827 0.00375 0.02774
O11 0.00233 0.00381 -0.00800
O12 0.00100 -0.00097 -0.00311
O13 -0.00504 -0.00106 -0.01124
O14 -0.00321 -0.00180 -0.00920
O15 -0.00619 0.00192 -0.00696
O16 0.00349 -0.00176 -0.00815
O17 0.00176 -0.00088 -0.00101
O18 -0.00066 -0.00104 0.00348
Sn1 -0.00222 0.00197 0.00056
Sn2 -0.00176 -0.00186 0.01249
Sn3 -0.02971 -0.02271 -0.19197
Sn4 0.00070 0.00721 0.01024
Pb1 -0.00470 0.01166 -0.01737
Pb2 0.00012 -0.00255 0.00517
Pb3 -0.00346 -0.01511 0.01562
Pb4 -0.00060 -0.00432 0.00009
Pb5 0.00030 0.00490 0.00646

Sn3 moved by -0.00279 -0.00257 -0.01451
B1 0.00067 -0.00081 -0.00931
B2 0.00181 -0.00160 -0.00680
B3 -0.01444 -0.02127 -0.04793
B4 -0.00152 -0.00149 -0.00398
B5 -0.03079 0.00925 -0.00939
B6 -0.00296 0.00103 0.02080
O1 0.00106 0.00435 0.01118
O2 0.00197 -0.00381 0.00170
O3 -0.00362 0.00266 0.00944
O4 0.01026 0.00329 0.00795
O5 0.01549 0.00270 -0.00354
O6 0.00040 0.00071 -0.00299
O7 0.01945 -0.05982 -0.04728
O8 0.00017 0.00146 0.00350
O9 -0.04728 0.04681 -0.06568
O10 0.02103 -0.00485 -0.02789
O11 -0.00070 -0.00456 0.00706
O12 -0.00330 0.00056 0.00761
O13 0.00744 0.00135 0.01249
O14 -0.01120 0.00331 -0.02515
O15 -0.00029 -0.00078 0.00480
O16 -0.00031 0.00005 0.00536
O17 0.00134 0.00094 0.00024
O18 -0.00125 0.00191 0.00140
Sn1 -0.00066 -0.00708 0.00192
Sn2 0.00162 0.00302 -0.01341
Sn3 0.03137 0.02531 0.18680
Sn4 -0.00024 -0.00128 -0.00929
Pb1 0.00305 -0.01285 0.01901
Pb2 -0.00071 0.00040 -0.00696
Pb3 0.00316 0.01445 -0.01425
Pb4 -0.00091 0.00029 0.00099
Pb5 -0.00010 -0.00364 -0.00840

Sn4 moved by 0.01500 0.00009 0.00005
B1 0.07771 -0.01440 -0.01810
B2 -0.00041 -0.00004 -0.00140
B3 -0.00473 -0.00032 -0.00663
B4 -0.00049 -0.00079 -0.00308
B5 -0.00598 0.00108 -0.00894
B6 -0.00609 -0.00132 0.01069
O1 -0.01124 0.00472 0.00676
O2 -0.00025 -0.00004 -0.00158
O3 0.00156 -0.00307 -0.00894
O4 -0.00539 -0.00139 -0.00177
O5 0.01803 -0.00120 0.00496
O6 -0.00274 -0.00016 0.00087
O7 0.00768 0.00325 0.01557
O8 -0.00014 0.00023 0.00151
O9 0.00383 -0.00194 0.00242
O10 0.00056 0.00075 0.00364
O11 0.00038 -0.00031 0.00093
O12 -0.00095 -0.00086 0.00374
O13 0.02318 -0.02983 -0.01576
O14 -0.00701 0.00083 -0.01832
O15 0.03320 -0.02557 0.05019
O16 0.03159 0.04774 -0.01783
O17 0.00252 0.00123 -0.00204
O18 -0.00068 0.00035 0.00248
Sn1 0.00283 -0.00245 0.00242
Sn2 0.00129 0.00078 0.00076
Sn3 -0.00085 0.00579 -0.00149
Sn4 -0.16215 0.01975 -0.00801
Pb1 -0.00089 -0.00116 0.00122
Pb2 -0.00099 -0.00033 -0.00191
Pb3 0.01291 0.00415 0.00665
Pb4 -0.00064 -0.00198 0.00100
Pb5 -0.00563 -0.00347 -0.00003

Sn4 moved by -0.01500 -0.00009 -0.00005
B1 -0.07430 0.01613 0.01962
B2 0.00124 -0.00132 0.00096
B3 -0.00426 -0.00067 -0.00694
B4 0.00151 -0.00075 -0.00167
B5 0.00953 -0.00044 0.00865
B6 -0.00251 -0.00096 0.00647
O1 0.01251 -0.00333 -0.00401
O2 -0.00196 -0.00236 -0.00194
O3 0.00210 -0.00307 -0.00873
O4 -0.00557 -0.00170 -0.00159
O5 0.01550 0.00254 0.00343
O6 -0.00229 0.00137 0.00619
O7 0.00767 0.00335 0.01586
O8 0.00000 -0.00063 0.00022
O9 -0.00792 0.00092 0.00101
O10 0.00271 -0.00150 -0.00387
O11 0.00127 -0.00042 -0.00186
O12 -0.00136 0.00044 0.00078
O13 -0.02028 0.03056 0.01745
O14 -0.00742 0.00067 -0.01604
O15 -0.04266 0.02859 -0.05628
O16 -0.02493 -0.04612 0.01283
O17 0.00056 -0.00113 0.00122
O18 -0.00124 0.00053 0.00236
Sn1 -0.00572 -0.00270 0.00027
Sn2 -0.00146 0.00040 -0.00173
Sn3 -0.00363 0.00541 -0.00198
Sn4 0.16151 -0.01992 0.01550
Pb1 -0.00080 0.00003 0.00057
Pb2 0.00040 -0.00176 0.00015
Pb3 -0.01313 -0.00476 -0.00516
Pb4 -0.00089 -0.00207 0.00012
Pb5 0.00581 0.00467 -0.00188

Sn4 moved by 0.00434 0.01436 -0.00004
B1 0.02967 -0.00089 -0.02422
B2 0.00246 0.00475 0.00057
B3 -0.00431 -0.00029 -0.00789
B4 0.00313 -0.00119 -0.00106
B5 0.00731 0.00903 0.02647
B6 -0.00782 -0.00225 0.00404
O1 -0.00143 0.00214 0.01676
O2 0.00165 -0.01195 -0.00409
O3 0.00159 -0.00159 -0.00733
O4 -0.00587 -0.00162 -0.00083
O5 0.02163 -0.00689 0.01039
O6 -0.00836 -0.01150 0.00376
O7 0.00784 0.00475 0.01626
O8 0.00135 -0.00647 -0.00182
O9 -0.01100 0.00013 -0.00844
O10 0.00595 -0.00280 -0.01416
O11 -0.00018 -0.00756 0.00322
O12 -0.00350 -0.00455 0.00299
O13 -0.02192 0.08555 0.04831
O14 -0.00538 0.00176 -0.01362
O15 -0.03756 0.03295 -0.02050
O16 0.05950 0.07941 -0.03304
O17 0.00009 -0.00125 0.00125
O18 -0.00148 -0.00001 0.00143
Sn1 -0.00071 0.01662 -0.00307
Sn2 0.00041 -0.00363 -0.00323
Sn3 -0.00220 -0.00208 0.00390
Sn4 -0.02817 -0.22379 0.00293
Pb1 -0.00017 0.00428 0.00025
Pb2 -0.00094 0.01163 0.00525
Pb3 0.00233 0.03193 0.00828
Pb4 -0.00093 -0.00271 -0.00108
Pb5 -0.00298 0.00810 -0.01171

Sn4 moved by -0.00434 -0.01436 0.00004
B1 -0.02638 0.00222 0.02649
B2 -0.00162 -0.00609 -0.00107
B3 -0.00468 -0.00069 -0.00566
B4 -0.00217 -0.00036 -0.00374
B5 -0.00371 -0.00827 -0.02650
B6 -0.00086 -0.00003 0.01320
O1 0.00273 -0.00075 -0.01412
O2 -0.00387 0.00947 0.00051
O3 0.00207 -0.00456 -0.01034
O4 -0.00510 -0.00147 -0.00254
O5 0.01192 0.00819 -0.00197
O6 0.00341 0.01278 0.00326
O7 0.00751 0.00184 0.01517
O8 -0.00147 0.00613 0.00359
O9 0.00682 -0.00111 0.01187
O10 -0.00267 0.00202 0.01389
O11 0.00186 0.00682 -0.00413
O12 0.00119 0.00417 0.00157
O13 0.02264 -0.08209 -0.04347
O14 -0.00904 -0.00026 -0.02076
O15 0.03133 -0.03240 0.01873
O16 -0.05120 -0.07706 0.02723
O17 0.00303 0.00136 -0.00210
O18 -0.00043 0.00089 0.00343
Sn1 -0.00221 -0.02160 0.00569
Sn2 -0.00059 0.00487 0.00234
Sn3 -0.00230 0.01328 -0.00743
Sn4 0.02481 0.22304 -0.00276
Pb1 -0.00152 -0.00542 0.00155
Pb2 0.00037 -0.01380 -0.00716
Pb3 -0.00247 -0.03275 -0.00679
Pb4 -0.00058 -0.00133 0.00221
Pb5 0.00317 -0.00702 0.00980

Sn4 moved by 0.00279 0.00257 0.01451
B1 0.03316 -0.01503 0.01646
B2 -0.00018 -0.00223 -0.01196
B3 -0.00364 0.00236 0.00272
B4 -0.00157 0.00048 0.00330
B5 0.00524 0.01793 0.04317
B6 -0.00355 -0.00076 0.01129
O1 -0.00689 0.00136 -0.01372
O2 0.00292 -0.00242 0.00637
O3 0.00382 -0.00467 -0.01556
O4 -0.00719 -0.00001 -0.00764
O5 0.01705 -0.00022 0.00365
O6 -0.00117 0.00009 0.00288
O7 0.00658 -0.00042 0.00680
O8 -0.00374 0.00397 -0.00197
O9 -0.01546 -0.00364 -0.01032
O10 0.00793 -0.00314 -0.01619
O11 0.00043 -0.00166 0.00816
O12 -0.00350 0.00104 0.00838
O13 -0.01665 0.06836 0.06240
O14 -0.00692 -0.00089 -0.02022
O15 0.05628 -0.03586 0.07085
O16 -0.02321 0.00100 0.02848
O17 0.00296 0.00443 -0.00822
O18 0.00116 -0.00083 -0.00300
Sn1 0.00032 -0.00356 0.00152
Sn2 0.00017 0.00515 0.01055
Sn3 -0.00256 0.00170 0.00966
Sn4 -0.03317 -0.03246 -0.19828
Pb1 -0.00116 0.00322 0.00834
Pb2 -0.00102 0.00440 -0.00079
Pb3 -0.00439 0.01214 -0.01734
Pb4 -0.00009 -0.00350 0.00648
Pb5 -0.00197 -0.01633 0.01372

Sn4 moved by -0.00279 -0.00257 -0.01451
B1 -0.03054 0.01654 -0.01410
B2 0.00103 0.00086 0.01153
B3 -0.00534 -0.00335 -0.01627
B4 0.00262 -0.00202 -0.00801
B5 -0.00181 -0.01670 -0.04278
B6 -0.00510 -0.00152 0.00581
O1 0.00829 -0.00003 0.01637
O2 -0.00511 -0.00003 -0.00993
O3 -0.00016 -0.00149 -0.00211
O4 -0.00378 -0.00309 0.00429
O5 0.01651 0.00149 0.00483
O6 -0.00381 0.00118 0.00424
O7 0.00877 0.00701 0.02461
O8 0.00364 -0.00449 0.00362
O9 0.01119 0.00255 0.01365
O10 -0.00458 0.00235 0.01585
O11 0.00120 0.00095 -0.00911
O12 0.00119 -0.00144 -0.00388
O13 0.01720 -0.06334 -0.05770
O14 -0.00749 0.00240 -0.01408
O15 -0.06770 0.03981 -0.07723
O16 0.02628 -0.00289 -0.03103
O17 0.00011 -0.00434 0.00740
O18 -0.00308 0.00170 0.00780
Sn1 -0.00316 -0.00147 0.00104
Sn2 -0.00036 -0.00400 -0.01153
Sn3 -0.00191 0.00944 -0.01305
Sn4 0.04117 0.03068 0.19987
Pb1 -0.00053 -0.00428 -0.00656
Pb2 0.00042 -0.00660 -0.00109
Pb3 0.00410 -0.01298 0.01857
Pb4 -0.00143 -0.00056 -0.00535
Pb5 0.00219 0.01769 -0.01568

Pb1 moved by 0.01500 0.00009 0.00005
B1 0.00105 0.00049 0.00005
B2 0.00008 -0.00089 -0.00104
B3 0.02670 0.00669 0.00495
B4 -0.00900 -0.00306 0.00359
B5 -0.00992 -0.00004 0.00449
B6 0.02966 0.00145 0.02769
O1 0.00073 0.00169 0.00303
O2 -0.00083 -0.00026 -0.00053
O3 -0.00073 -0.00104 -0.01476
O4 -0.00578 -0.00545 -0.00528
O5 0.01004 -0.00198 -0.00078
O6 -0.00415 0.00331 -0.00419
O7 0.00022 0.00225 0.01283
O8 0.00016 -0.00078 -0.00269
O9 0.00119 0.00289 0.00411
O10 0.00753 0.00157 0.00163
O11 0.00104 -0.00077 0.00003
O12 -0.00136 -0.00060 0.00281
O13 0.00253 -0.00021 -0.00131
O14 -0.00061 -0.00902 -0.02020
O15 -0.00269 0.00028 -0.00047
O16 0.00137 -0.00107 -0.00103
O17 0.00446 0.00241 0.00118
O18 0.00546 0.00108 0.00241
Sn1 -0.00871 -0.00277 -0.00088
Sn2 -0.00710 0.00003 -0.00242
Sn3 0.00894 0.00182 -0.00730
Sn4 0.00019 0.00373 0.00008
Pb1 -0.06510 0.00081 0.00060
Pb2 -0.00052 -0.00014 -0.00116
Pb3 0.00223 0.00025 0.00043
Pb4 0.01113 -0.00355 -0.00484
Pb5 0.00181 0.00089 -0.00106

Pb1 moved by -0.01500 -0.00009 -0.00005
B1 0.00194 0.00075 0.00215
B2 0.00077 -0.00047 0.00059
B3 -0.03540 -0.00788 -0.01791
B4 0.01021 0.00146 -0.00855
B5 0.01361 0.00083 -0.00430
B6 -0.03859 -0.00343 -0.01133
O1 0.00071 -0.00031 -0.00024
O2 -0.00136 -0.00221 -0.00302
O3 0.00437 -0.00513 -0.00301
O4 -0.00558 0.00211 0.00224
O5 0.02386 0.00340 0.00906
O6 -0.00093 -0.00204 0.01147
O7 0.01568 0.00419 0.01867
O8 -0.00030 0.00040 0.00454
O9 -0.00533 -0.00393 -0.00071
O10 -0.00432 -0.00254 -0.00216
O11 0.00061 0.00003 -0.00096
O12 -0.00095 0.00019 0.00171
O13 -0.00007 0.00059 0.00269
O14 -0.01572 0.01148 -0.01435
O15 -0.00379 0.00086 -0.00168
O16 0.00180 -0.00064 -0.00175
O17 -0.00146 -0.00232 -0.00203
O18 -0.00732 0.00000 0.00251
Sn1 0.00585 -0.00231 0.00348
Sn2 0.00687 0.00122 0.00137
Sn3 -0.01337 0.00914 0.00366
Sn4 0.00029 0.00224 0.00087
Pb1 0.06500 -0.00274 0.00137
Pb2 -0.00006 -0.00202 -0.00066
Pb3 -0.00255 -0.00103 0.00094
Pb4 -0.01284 -0.00024 0.00622
Pb5 -0.00162 0.00037 -0.00088

Pb1 moved by 0.00434 0.01436 -0.00004
B1 0.00048 0.00030 -0.00164
B2 -0.00092 -0.00133 -0.00233
B3 0.01366 -0.00747 -0.02221
B4 -0.01408 0.00188 0.02760
B5 -0.00939 0.00449 0.02844
B6 0.01182 -0.00545 -0.00675
O1 0.00021 0.00381 0.00633
O2 -0.00144 0.00114 0.00187
O3 -0.00623 0.00319 0.00199
O4 0.00089 0.00072 0.00354
O5 0.02394 0.00432 0.00829
O6 -0.00920 0.00566 0.01472
O7 0.00170 0.00024 0.01457
O8 -0.00241 -0.00448 -0.01646
O9 0.00561 -0.00326 -0.00566
O10 0.00333 -0.00424 -0.00387
O11 0.00237 0.00007 -0.00080
O12 -0.00079 -0.00029 0.00327
O13 0.00022 -0.00195 -0.01423
O14 -0.01795 0.00765 -0.01825
O15 -0.00154 0.00043 -0.00065
O16 0.00152 -0.00078 -0.00022
O17 0.01010 0.00190 -0.00833
O18 0.00381 0.01441 0.00781
Sn1 -0.00686 0.00738 -0.01568
Sn2 -0.00578 0.00760 -0.01945
Sn3 0.00431 0.03513 0.00277
Sn4 -0.00038 0.00821 0.00325
Pb1 -0.01750 -0.09025 -0.00149
Pb2 -0.00088 0.00416 0.00129
Pb3 0.00051 -0.01075 0.00320
Pb4 0.01007 0.02692 0.00692
Pb5 0.00080 -0.00933 0.00215

Pb1 moved by -0.00434 -0.01436 0.00004
B1 0.00250 0.00095 0.00385
B2 0.00177 -0.00002 0.00190
B3 -0.02281 0.00653 0.00877
B4 0.01503 -0.00335 -0.03221
B5 0.01334 -0.00383 -0.02874
B6 -0.02024 0.00316 0.02397
O1 0.00123 -0.00241 -0.00354
O2 -0.00074 -0.00362 -0.00545
O3 0.00992 -0.00935 -0.01964
O4 -0.01220 -0.00420 -0.00636
O5 0.00988 -0.00260 -0.00042
O6 0.00417 -0.00441 -0.00773
O7 0.01388 0.00614 0.01684
O8 0.00227 0.00403 0.01816
O9 -0.00991 0.00214 0.00914
O10 -0.00036 0.00280 0.00308
O11 -0.00073 -0.00081 -0.00014
O12 -0.00151 -0.00011 0.00124
O13 0.00222 0.00237 0.01580
O14 0.00328 -0.00586 -0.01612
O15 -0.00494 0.00073 -0.00151
O16 0.00165 -0.00093 -0.00257
O17 -0.00696 -0.00175 0.00746
O18 -0.00533 -0.01190 -0.00159
Sn1 0.00393 -0.01247 0.01825
Sn2 0.00564 -0.00642 0.01853
Sn3 -0.00900 -0.02413 -0.00621
Sn4 0.00087 -0.00230 -0.00233
Pb1 0.01571 0.08824 0.00231
Pb2 0.00029 -0.00630 -0.00308
Pb3 -0.00083 0.01008 -0.00181
Pb4 -0.01142 -0.03090 -0.00579
Pb5 -0.00060 0.01054 -0.00408

Pb1 moved by 0.00279 0.00257 0.01451
B1 0.00205 0.00230 0.01287
B2 0.00097 0.00107 0.01132
B3 -0.01709 -0.00903 -0.01773
B4 -0.00780 0.00840 0.02496
B5 -0.00380 0.00997 0.02169
B6 -0.00954 -0.00778 -0.00440
O1 -0.00049 -0.00059 -0.00900
O2 -0.00332 -0.00207 -0.01118
O3 0.00342 0.00151 -0.01431
O4 -0.00727 -0.00034 0.01210
O5 0.01596 0.00197 0.01242
O6 -0.00252 0.00600 -0.00251
O7 0.01495 0.00935 0.03875
O8 -0.00188 -0.00540 -0.01340
O9 0.00629 -0.00785 0.00062
O10 -0.00068 -0.00713 0.00599
O11 0.00037 0.00267 -0.00885
O12 0.00149 -0.00155 -0.00577
O13 0.00147 -0.00346 -0.01042
O14 -0.00362 0.00742 0.00839
O15 -0.00636 0.00310 -0.00841
O16 0.00365 -0.00215 -0.00964
O17 0.01116 -0.00440 -0.00489
O18 -0.00025 0.01092 0.02252
Sn1 -0.00121 -0.01450 0.01655
Sn2 0.00124 -0.00945 0.01518
Sn3 0.00502 0.01472 -0.02139
Sn4 0.00042 0.00327 0.00843
Pb1 -0.01263 -0.01882 -0.08749
Pb2 -0.00059 0.00022 0.00864
Pb3 0.00006 0.00086 0.01472
Pb4 0.00993 0.00939 -0.01790
Pb5 0.00060 0.00140 0.01212

Pb1 moved by -0.00279 -0.00257 -0.01451
B1 0.00094 -0.00105 -0.01066
B2 -0.00012 -0.00243 -0.01177
B3 0.00821 0.00789 0.00389
B4 0.00882 -0.00963 -0.02945
B5 0.00757 -0.00957 -0.02185
B6 0.00068 0.00564 0.02197
O1 0.00192 0.00202 0.01180
O2 0.00114 -0.00044 0.00761
O3 0.00014 -0.00753 -0.00332
O4 -0.00403 -0.00320 -0.01476
O5 0.01775 -0.00037 -0.00449
O6 -0.00236 -0.00491 0.00953
O7 0.00052 -0.00290 -0.00726
O8 0.00173 0.00495 0.01514
O9 -0.01060 0.00686 0.00271
O10 0.00380 0.00590 -0.00683
O11 0.00127 -0.00342 0.00793
O12 -0.00380 0.00113 0.01029
O13 0.00099 0.00389 0.01186
O14 -0.01075 -0.00582 -0.04281
O15 -0.00012 -0.00194 0.00624
O16 -0.00048 0.00045 0.00686
O17 -0.00796 0.00442 0.00405
O18 -0.00135 -0.00838 -0.01634
Sn1 -0.00159 0.00959 -0.01400
Sn2 -0.00147 0.01049 -0.01613
Sn3 -0.00961 -0.00350 0.01816
Sn4 0.00006 0.00264 -0.00750
Pb1 0.01086 0.01679 0.08816
Pb2 0.00000 -0.00233 -0.01043
Pb3 -0.00040 -0.00162 -0.01338
Pb4 -0.01137 -0.01343 0.01878
Pb5 -0.00040 -0.00018 -0.01400

Pb2 moved by 0.01500 0.00009 0.00005
B1 0.00188 0.00056 0.00169
B2 0.05785 -0.00214 -0.01869
B3 -0.00436 -0.00058 -0.00675
B4 -0.00829 0.00061 -0.00743
B5 0.00133 0.00043 -0.00037
B6 -0.00484 -0.00105 0.00832
O1 0.00050 0.00120 0.00145
O2 -0.00745 -0.00160 0.00881
O3 0.00095 -0.00546 -0.00974
O4 -0.00608 -0.00115 -0.00221
O5 0.01725 0.00039 0.00476
O6 -0.00307 0.00009 0.00357
O7 0.00757 0.00332 0.01509
O8 0.01189 -0.01234 -0.00718
O9 -0.00144 0.00055 0.00064
O10 0.00191 -0.00034 -0.00027
O11 0.00262 -0.01753 0.02032
O12 0.04683 0.04115 -0.00740
O13 0.00118 0.00050 0.00106
O14 -0.00705 0.00089 -0.01695
O15 -0.00285 0.00094 -0.00045
O16 0.00197 -0.00125 -0.00087
O17 0.00541 -0.00141 -0.00133
O18 -0.00098 0.00129 0.00602
Sn1 -0.00004 -0.00319 -0.00029
Sn2 0.00340 0.00095 -0.00098
Sn3 -0.00214 0.00533 -0.00126
Sn4 -0.00046 0.00257 -0.00005
Pb1 -0.00106 -0.00103 0.00076
Pb2 -0.11860 -0.01208 0.00189
Pb3 -0.00642 -0.00242 0.00317
Pb4 0.00075 -0.00212 0.00019
Pb5 0.01185 0.00493 0.00448

Pb2 moved by -0.01500 -0.00009 -0.00005
B1 0.00112 0.00070 0.00053
B2 -0.05775 0.00020 0.01911
B3 -0.00465 -0.00042 -0.00682
B4 0.00958 -0.00207 0.00294
B5 0.00242 0.00028 0.00043
B6 -0.00380 -0.00125 0.00883
O1 0.00096 0.00015 0.00129
O2 0.00538 -0.00087 -0.01265
O3 0.00269 -0.00066 -0.00789
O4 -0.00486 -0.00197 -0.00111
O5 0.01629 0.00091 0.00367
O6 -0.00193 0.00114 0.00352
O7 0.00780 0.00328 0.01637
O8 -0.01235 0.01185 0.00890
O9 -0.00278 -0.00158 0.00278
O10 0.00141 -0.00041 -0.00012
O11 -0.00036 0.01598 -0.02018
O12 -0.05437 -0.04472 0.01355
O13 0.00126 -0.00009 0.00037
O14 -0.00737 0.00062 -0.01738
O15 -0.00365 0.00022 -0.00173
O16 0.00121 -0.00044 -0.00193
O17 -0.00244 0.00152 0.00052
O18 -0.00094 -0.00044 -0.00134
Sn1 -0.00287 -0.00180 0.00291
Sn2 -0.00356 0.00037 -0.00006
Sn3 -0.00237 0.00585 -0.00220
Sn4 0.00093 0.00331 0.00097
Pb1 -0.00062 -0.00003 0.00103
Pb2 0.12355 0.01465 -0.00690
Pb3 0.00618 0.00167 -0.00180
Pb4 -0.00230 -0.00197 0.00094
Pb5 -0.01180 -0.00399 -0.00659

Pb2 moved by 0.00434 0.01436 -0.00004
B1 -0.00146 0.00614 0.00126
B2 0.00685 0.00013 -0.01918
B3 -0.00700 -0.00183 -0.01065
B4 0.00772 0.01056 0.01974
B5 0.00388 0.00018 0.00363
B6 -0.00367 -0.00081 0.00899
O1 0.00332 -0.00931 0.00060
O2 0.00354 0.00299 0.01503
O3 -0.00162 -0.01255 -0.00857
O4 -0.00198 -0.00675 0.00349
O5 0.01568 0.00174 0.00413
O6 -0.00215 0.00280 0.00413
O7 0.00905 0.00442 0.01859
O8 -0.00930 0.05590 0.03432
O9 -0.00385 -0.00157 0.00238
O10 0.00166 -0.00062 -0.00160
O11 -0.02266 0.03355 -0.02406
O12 0.06236 0.05537 -0.01497
O13 0.00351 -0.00792 -0.00376
O14 -0.00738 0.00058 -0.01773
O15 -0.00204 -0.00607 0.00036
O16 0.00044 -0.00760 0.00002
O17 -0.00576 -0.00157 -0.00886
O18 0.00142 -0.00405 -0.01047
Sn1 -0.00066 -0.01029 -0.00184
Sn2 0.00128 0.01527 -0.00461
Sn3 -0.00242 0.00454 -0.00286
Sn4 0.00063 0.01540 0.00345
Pb1 -0.00003 0.00428 0.00103
Pb2 -0.04573 -0.17702 0.00820
Pb3 -0.00092 0.00923 -0.01110
Pb4 -0.00107 -0.00773 0.00684
Pb5 -0.00164 0.03263 0.00404

Pb2 moved by -0.00434 -0.01436 0.00004
B1 0.00442 -0.00488 0.00098
B2 -0.00647 -0.00159 0.01860
B3 -0.00199 0.00082 -0.00299
B4 -0.00649 -0.01217 -0.02440
B5 -0.00009 0.00053 -0.00349
B6 -0.00496 -0.00148 0.00815
O1 -0.00186 0.01071 0.00223
O2 -0.00565 -0.00539 -0.01845
O3 0.00525 0.00636 -0.00905
O4 -0.00898 0.00365 -0.00682
O5 0.01785 -0.00042 0.00431
O6 -0.00285 -0.00155 0.00297
O7 0.00632 0.00219 0.01288
O8 0.01007 -0.05866 -0.03519
O9 -0.00040 0.00052 0.00105
O10 0.00167 -0.00012 0.00119
O11 0.02502 -0.03471 0.02421
O12 -0.06871 -0.05756 0.02066
O13 -0.00104 0.00818 0.00510
O14 -0.00703 0.00092 -0.01660
O15 -0.00445 0.00719 -0.00254
O16 0.00275 0.00585 -0.00285
O17 0.00880 0.00165 0.00805
O18 -0.00333 0.00494 0.01515
Sn1 -0.00222 0.00513 0.00433
Sn2 -0.00143 -0.01413 0.00357
Sn3 -0.00210 0.00664 -0.00060
Sn4 -0.00016 -0.00938 -0.00246
Pb1 -0.00165 -0.00533 0.00075
Pb2 0.04781 0.17948 -0.00946
Pb3 0.00068 -0.00979 0.01242
Pb4 -0.00048 0.00366 -0.00567
Pb5 0.00168 -0.03124 -0.00604

Pb2 moved by 0.00279 0.00257 0.01451
B1 -0.00077 -0.00082 -0.01299
B2 0.03175 -0.00604 -0.00354
B3 -0.00207 0.00074 -0.00227
B4 0.01079 0.01505 0.03345
B5 0.00178 0.00148 0.00870
B6 -0.00372 0.00007 0.01975
O1 0.00353 0.00050 0.01204
O2 -0.00477 -0.00388 -0.00994
O3 0.00321 -0.00234 -0.00956
O4 -0.00646 -0.00032 -0.00509
O5 0.01482 0.00276 -0.00249
O6 -0.00008 0.00013 -0.00389
O7 0.00694 0.00057 0.01083
O8 -0.00733 0.04055 0.04093
O9 -0.00290 0.00279 -0.00521
O10 0.00371 -0.00086 -0.00599
O11 0.01740 -0.02969 0.04274
O12 -0.00825 0.00875 0.02734
O13 -0.00055 -0.00027 -0.00507
O14 -0.00806 -0.00225 -0.02666
O15 -0.00061 -0.00219 0.00669
O16 -0.00114 -0.00137 0.00667
O17 -0.01105 -0.00487 -0.00803
O18 0.00235 -0.00361 -0.01439
Sn1 -0.00146 0.00104 0.01129
Sn2 -0.00022 -0.00517 -0.00026
Sn3 -0.00199 0.00476 0.00426
Sn4 -0.00083 0.01179 0.00013
Pb1 -0.00102 0.00254 0.01009
Pb2 -0.02192 -0.02470 -0.12762
Pb3 -0.00421 -0.01373 0.01570
Pb4 -0.00208 -0.00442 0.01340
Pb5 -0.00479 0.01300 -0.02102

Pb2 moved by -0.00279 -0.00257 -0.01451
B1 0.00379 0.00204 0.01518
B2 -0.03051 0.00446 0.00276
B3 -0.00693 -0.00171 -0.01123
B4 -0.00959 -0.01703 -0.03849
B5 0.00196 -0.00078 -0.00864
B6 -0.00493 -0.00236 -0.00260
O1 -0.00208 0.00091 -0.00924
O2 0.00264 0.00149 0.00652
O3 0.00045 -0.00381 -0.00816
O4 -0.00453 -0.00273 0.00168
O5 0.01873 -0.00145 0.01092
O6 -0.00491 0.00110 0.01098
O7 0.00841 0.00601 0.02055
O8 0.00819 -0.04426 -0.04165
O9 -0.00131 -0.00381 0.00863
O10 -0.00039 0.00012 0.00560
O11 -0.01433 0.02692 -0.04184
O12 0.00634 -0.00900 -0.02278
O13 0.00299 0.00068 0.00651
O14 -0.00636 0.00377 -0.00767
O15 -0.00584 0.00335 -0.00879
O16 0.00427 -0.00039 -0.00941
O17 0.01424 0.00508 0.00726
O18 -0.00431 0.00453 0.01921
Sn1 -0.00142 -0.00606 -0.00869
Sn2 0.00002 0.00629 -0.00066
Sn3 -0.00252 0.00643 -0.00770
Sn4 0.00128 -0.00570 0.00085
Pb1 -0.00067 -0.00367 -0.00828
Pb2 0.01795 0.02806 0.12654
Pb3 0.00388 0.01286 -0.01427
Pb4 0.00054 0.00040 -0.01234
Pb5 0.00496 -0.01173 0.01928

Pb3 moved by 0.01500 0.00009 0.00005
B1 -0.01153 0.00119 0.00710
B2 0.03614 0.00635 0.01638
B3 -0.00497 -0.00084 -0.00765
B4 -0.00017 -0.00113 -0.00338
B5 0.03020 0.00327 0.01665
B6 -0.01898 -0.00166 0.01460
O1 0.00206 -0.00012 -0.00277
O2 -0.00653 -0.00401 -0.00442
O3 0.00173 -0.00336 -0.00843
O4 -0.00511 -0.00191 -0.00121
O5 0.02077 0.00410 0.00719
O6 0.00369 0.00006 0.00439
O7 0.00788 0.00451 0.01703
O8 -0.00005 0.00119 0.00232
O9 -0.00789 -0.00496 -0.00073
O10 -0.00006 0.00223 -0.00644
O11 0.00245 -0.00133 -0.00994
O12 -0.00527 0.00096 -0.00342
O13 0.00103 -0.00328 -0.00217
O14 -0.00559 0.00042 -0.02066
O15 0.00066 0.00268 0.00075
O16 0.00578 -0.00533 -0.00174
O17 0.00194 -0.00022 0.00003
O18 -0.00103 0.00024 0.00308
Sn1 0.01248 -0.00601 -0.00635
Sn2 -0.00024 0.00190 -0.00040
Sn3 -0.00837 0.00543 -0.00400
Sn4 0.01340 0.00161 -0.00630
Pb1 0.00155 -0.00061 0.00075
Pb2 -0.00657 -0.00002 -0.00406
Pb3 -0.06098 0.00005 0.00437
Pb4 -0.00098 -0.00114 0.00019
Pb5 0.00258 -0.00024 -0.00076

Pb3 moved by -0.01500 -0.00009 -0.00005
B1 0.01443 0.00014 -0.00477
B2 -0.03563 -0.00746 -0.01745
B3 -0.00403 -0.00015 -0.00590
B4 0.00118 -0.00042 -0.00136
B5 -0.02625 -0.00279 -0.01597
B6 0.01041 -0.00072 0.00239
O1 -0.00060 0.00151 0.00550
O2 0.00341 0.00202 0.00067
O3 0.00193 -0.00280 -0.00924
O4 -0.00586 -0.00118 -0.00215
O5 0.01271 -0.00278 0.00125
O6 -0.00847 0.00148 0.00288
O7 0.00748 0.00207 0.01439
O8 -0.00009 -0.00159 -0.00060
O9 0.00339 0.00385 0.00424
O10 0.00344 -0.00300 0.00593
O11 -0.00031 0.00096 0.00850
O12 0.00303 -0.00136 0.00804
O13 0.00247 0.00321 0.00371
O14 -0.00884 0.00110 -0.01362
O15 -0.00710 -0.00155 -0.00290
O16 -0.00281 0.00340 -0.00117
O17 0.00115 0.00032 -0.00086
O18 -0.00089 0.00064 0.00175
Sn1 -0.01549 0.00123 0.00914
Sn2 0.00007 -0.00072 -0.00056
Sn3 0.00384 0.00581 0.00051
Sn4 -0.01279 0.00409 0.00703
Pb1 -0.00324 -0.00045 0.00105
Pb2 0.00603 -0.00217 0.00231
Pb3 0.06034 -0.00120 -0.00250
Pb4 -0.00054 -0.00294 0.00092
Pb5 -0.00239 0.00145 -0.00117

Pb3 moved by 0.00434 0.01436 -0.00004
B1 -0.01101 0.00570 0.02636
B2 0.01823 -0.00231 -0.01558
B3 -0.00586 -0.00165 -0.00928
B4 -0.00100 -0.00157 -0.00456
B5 0.01596 -0.00374 -0.01541
B6 -0.01678 0.00240 0.03614
O1 0.00052 -0.00152 -0.01324
O2 -0.01138 0.00092 -0.00568
O3 0.00192 -0.00304 -0.00758
O4 -0.00387 -0.00117 -0.00183
O5 0.02462 -0.00132 -0.00322
O6 0.00155 0.00278 0.00242
O7 0.00740 0.00595 0.01980
O8 -0.00039 0.00264 0.00400
O9 0.00245 -0.00176 0.00953
O10 -0.00511 0.00331 0.01146
O11 0.01112 0.00934 -0.00463
O12 -0.00950 0.00227 0.01488
O13 -0.00524 -0.00199 -0.00010
O14 -0.00794 -0.00036 -0.03166
O15 0.00327 -0.00338 -0.00809
O16 0.00233 -0.00554 -0.00427
O17 0.00305 0.00037 -0.00036
O18 -0.00097 0.00044 0.00396
Sn1 0.00522 0.02808 0.00608
Sn2 -0.00058 0.00524 0.00225
Sn3 -0.00652 0.01512 -0.01821
Sn4 0.00797 0.03359 0.00474
Pb1 0.00052 -0.01118 0.00377
Pb2 -0.00409 0.00933 -0.01642
Pb3 -0.01693 -0.07886 0.01174
Pb4 -0.00117 0.00253 0.00209
Pb5 0.00222 -0.01060 0.00087

Pb3 moved by -0.00434 -0.01436 0.00004
B1 0.01407 -0.00452 -0.02434
B2 -0.01725 0.00098 0.01508
B3 -0.00313 0.00066 -0.00427
B4 0.00202 0.00002 -0.00018
B5 -0.01245 0.00447 0.01546
B6 0.00801 -0.00464 -0.01878
O1 0.00093 0.00295 0.01609
O2 0.00882 -0.00310 0.00208
O3 0.00173 -0.00312 -0.01009
O4 -0.00710 -0.00191 -0.00153
O5 0.00900 0.00271 0.01164
O6 -0.00603 -0.00056 0.00540
O7 0.00795 0.00064 0.01163
O8 0.00026 -0.00305 -0.00229
O9 -0.00683 0.00051 -0.00582
O10 0.00847 -0.00408 -0.01181
O11 -0.00892 -0.00954 0.00278
O12 0.00723 -0.00270 -0.01042
O13 0.00796 0.00212 0.00156
O14 -0.00647 0.00184 -0.00274
O15 -0.00980 0.00450 0.00598
O16 0.00050 0.00314 0.00091
O17 0.00004 -0.00026 -0.00048
O18 -0.00094 0.00043 0.00086
Sn1 -0.00796 -0.03301 -0.00351
Sn2 0.00041 -0.00409 -0.00323
Sn3 0.00206 -0.00393 0.01482
Sn4 -0.00767 -0.02779 -0.00379
Pb1 -0.00220 0.01006 -0.00199
Pb2 0.00351 -0.01149 0.01461
Pb3 0.01618 0.07747 -0.00988
Pb4 -0.00036 -0.00658 -0.00096
Pb5 -0.00203 0.01190 -0.00278

Pb3 moved by 0.00279 0.00257 0.01451
B1 -0.00742 0.01010 0.02268
B2 -0.01193 -0.00900 -0.00842
B3 -0.00421 0.00254 0.00377
B4 0.00087 0.00168 0.00881
B5 -0.00410 -0.00651 -0.01108
B6 -0.01158 0.00901 0.03425
O1 0.00194 -0.00308 -0.01008
O2 0.00471 0.00554 0.02209
O3 0.00432 -0.00520 -0.01652
O4 -0.00713 0.00157 -0.00957
O5 0.02640 -0.00703 0.00201
O6 -0.00321 -0.00373 0.01287
O7 0.00578 0.00198 0.00646
O8 -0.00267 -0.00130 -0.00823
O9 -0.00240 0.00160 0.00823
O10 0.00261 0.00491 -0.00525
O11 -0.00339 -0.00316 0.01867
O12 0.00224 0.00381 -0.00414
O13 0.00221 0.00848 0.02253
O14 -0.00703 -0.00268 -0.03000
O15 0.00588 -0.00688 -0.00185
O16 0.00004 -0.00730 0.00969
O17 0.00095 0.00329 -0.00873
O18 0.00142 -0.00216 -0.00639
Sn1 0.00711 0.00818 -0.02067
Sn2 -0.00007 0.00073 0.00753
Sn3 -0.00221 -0.00421 0.01168
Sn4 0.00909 0.01411 -0.01964
Pb1 -0.00058 0.00021 0.01505
Pb2 0.00063 -0.01160 0.01267
Pb3 -0.00788 -0.00489 -0.08156
Pb4 -0.00072 -0.00081 0.01010
Pb5 0.00033 0.00180 0.01305

Pb3 moved by -0.00279 -0.00257 -0.01451
B1 0.01042 -0.00913 -0.02068
B2 0.01263 0.00776 0.00824
B3 -0.00479 -0.00352 -0.01732
B4 0.00015 -0.00323 -0.01354
B5 0.00797 0.00710 0.01079
B6 0.00292 -0.01097 -0.01682
O1 -0.00048 0.00451 0.01287
O2 -0.00697 -0.00789 -0.02567
O3 -0.00066 -0.00095 -0.00115
O4 -0.00384 -0.00465 0.00620
O5 0.00728 0.00827 0.00649
O6 -0.00142 0.00576 -0.00505
O7 0.00958 0.00464 0.02497
O8 0.00254 0.00085 0.00994
O9 -0.00191 -0.00283 -0.00442
O10 0.00063 -0.00553 0.00492
O11 0.00555 0.00305 -0.02041
O12 -0.00441 -0.00432 0.00858
O13 0.00022 -0.00817 -0.02098
O14 -0.00740 0.00415 -0.00436
O15 -0.01248 0.00811 -0.00035
O16 0.00278 0.00479 -0.01333
O17 0.00214 -0.00320 0.00791
O18 -0.00334 0.00302 0.01121
Sn1 -0.00993 -0.01323 0.02300
Sn2 -0.00010 0.00042 -0.00850
Sn3 -0.00236 0.01529 -0.01511
Sn4 -0.00870 -0.00815 0.02081
Pb1 -0.00109 -0.00130 -0.01320
Pb2 -0.00116 0.00955 -0.01444
Pb3 0.00718 0.00356 0.08340
Pb4 -0.00081 -0.00322 -0.00897
Pb5 -0.00015 -0.00055 -0.01501

Pb4 moved by 0.01500 0.00009 0.00005
B1 0.00101 0.00082 0.00094
B2 -0.00004 -0.00064 -0.00009
B3 -0.00487 -0.00101 -0.00646
B4 0.06083 -0.00617 -0.02378
B5 0.00197 0.00018 0.00072
B6 -0.01139 0.00016 0.00007
O1 0.00065 0.00083 0.00147
O2 -0.00106 -0.00121 -0.00197
O3 0.00252 -0.00344 -0.00804
O4 -0.00596 -0.00127 -0.00069
O5 0.02155 -0.00060 0.00425
O6 -0.00344 0.00132 0.00678
O7 0.00797 0.00342 0.01601
O8 -0.00711 0.00000 0.01203
O9 -0.00245 -0.00065 0.00118
O10 -0.00003 -0.00305 -0.00075
O11 0.00126 -0.00068 -0.00021
O12 -0.00150 -0.00078 0.00180
O13 0.00109 0.00029 -0.00004
O14 0.00485 -0.01631 -0.02608
O15 -0.00270 0.00183 -0.00212
O16 0.00166 -0.00089 -0.00170
O17 0.00971 -0.01789 0.02744
O18 0.03816 0.04092 -0.00355
Sn1 -0.00017 -0.00250 0.00165
Sn2 0.00005 0.00128 -0.00082
Sn3 0.00209 0.00635 -0.00258
Sn4 0.00037 0.00274 0.00119
Pb1 0.01098 0.00716 0.00813
Pb2 0.00123 -0.00184 -0.00235
Pb3 -0.00036 -0.00069 0.00088
Pb4 -0.12010 -0.00541 -0.00608
Pb5 -0.00679 -0.00226 0.00275

Pb4 moved by -0.01500 -0.00009 -0.00005
B1 0.00197 0.00042 0.00126
B2 0.00090 -0.00071 -0.00034
B3 -0.00410 0.00005 -0.00710
B4 -0.06052 0.00410 0.01997
B5 0.00174 0.00052 -0.00067
B6 0.00290 -0.00241 0.01736
O1 0.00078 0.00061 0.00134
O2 -0.00113 -0.00126 -0.00159
O3 0.00113 -0.00269 -0.00965
O4 -0.00501 -0.00181 -0.00268
O5 0.01189 0.00191 0.00417
O6 -0.00152 -0.00008 0.00020
O7 0.00740 0.00311 0.01539
O8 0.00708 -0.00041 -0.01055
O9 -0.00173 -0.00041 0.00227
O10 0.00336 0.00234 0.00038
O11 0.00038 -0.00006 -0.00073
O12 -0.00081 0.00036 0.00272
O13 0.00137 0.00009 0.00148
O14 -0.01954 0.01759 -0.00843
O15 -0.00378 -0.00069 -0.00003
O16 0.00151 -0.00082 -0.00108
O17 -0.00579 0.01701 -0.02682
O18 -0.04450 -0.04308 0.00960
Sn1 -0.00275 -0.00257 0.00093
Sn2 -0.00025 -0.00017 -0.00016
Sn3 -0.00657 0.00498 -0.00096
Sn4 0.00011 0.00320 -0.00025
Pb1 -0.01279 -0.00855 -0.00654
Pb2 -0.00184 -0.00026 0.00060
Pb3 0.00006 -0.00004 0.00051
Pb4 0.12299 0.00621 0.00413
Pb5 0.00706 0.00351 -0.00472

Pb4 moved by 0.00434 0.01436 -0.00004
B1 0.00276 0.00027 0.00396
B2 0.00065 -0.00016 -0.00044
B3 -0.00434 0.00576 -0.00507
B4 0.01170 -0.00249 -0.02627
B5 0.00008 -0.00081 -0.00463
B6 0.00136 0.00478 0.03242
O1 0.00239 -0.00648 -0.00264
O2 -0.00123 -0.00027 -0.00197
O3 -0.00096 -0.00999 -0.00685
O4 -0.00547 -0.00883 0.00198
O5 0.00854 0.00184 -0.00514
O6 0.00114 -0.00154 -0.00928
O7 0.00923 -0.00671 0.01447
O8 0.00448 0.00496 0.01724
O9 0.00127 -0.00643 0.00641
O10 -0.00320 -0.01068 0.00150
O11 0.00021 0.00001 -0.00039
O12 -0.00104 0.00159 0.00289
O13 0.00247 0.00136 0.00391
O14 -0.01985 0.05575 0.00982
O15 -0.00448 -0.00026 -0.00064
O16 0.00190 -0.00139 -0.00260
O17 -0.02537 0.03223 -0.02457
O18 0.05783 0.05716 -0.01154
Sn1 -0.00097 -0.00924 0.00703
Sn2 0.00038 0.01419 -0.00030
Sn3 -0.00067 0.02057 -0.00696
Sn4 0.00033 0.00220 -0.00068
Pb1 0.00073 0.03117 0.00943
Pb2 0.00012 -0.00707 -0.00277
Pb3 0.00062 0.00384 0.00098
Pb4 -0.03902 -0.17362 0.01335
Pb5 -0.00161 0.00831 -0.01264

Pb4 moved by -0.00434 -0.01436 0.00004
B1 0.00027 0.00097 -0.00166
B2 0.00020 -0.00119 0.00000
B3 -0.00466 -0.00677 -0.00847
B4 -0.01116 0.00087 0.02146
B5 0.00369 0.00151 0.00461
B6 -0.00988 -0.00714 -0.01510
O1 -0.00094 0.00775 0.00533
O2 -0.00096 -0.00220 -0.00159
O3 0.00460 0.00380 -0.01085
O4 -0.00552 0.00569 -0.00533
O5 0.02494 -0.00056 0.01356
O6 -0.00608 0.00281 0.01624
O7 0.00614 0.01330 0.01702
O8 -0.00453 -0.00534 -0.01537
O9 -0.00548 0.00540 -0.00297
O10 0.00648 0.00990 -0.00182
O11 0.00142 -0.00073 -0.00055
O12 -0.00127 -0.00198 0.00164
O13 -0.00001 -0.00097 -0.00244
O14 0.00653 -0.05652 -0.04653
O15 -0.00204 0.00138 -0.00152
O16 0.00129 -0.00032 -0.00022
O17 0.02900 -0.03217 0.02449
O18 -0.06390 -0.05857 0.01750
Sn1 -0.00194 0.00417 -0.00438
Sn2 -0.00056 -0.01287 -0.00065
Sn3 -0.00381 -0.00943 0.00343
Sn4 0.00015 0.00373 0.00162
Pb1 -0.00263 -0.03215 -0.00775
Pb2 -0.00070 0.00480 0.00091
Pb3 -0.00093 -0.00455 0.00041
Pb4 0.04039 0.17425 -0.01165
Pb5 0.00188 -0.00684 0.01061

Pb4 moved by 0.00279 0.00257 0.01451
B1 0.00124 0.00174 0.00920
B2 0.00108 0.00086 0.01119
B3 -0.00641 -0.00410 -0.02075
B4 0.03415 -0.01079 -0.01354
B5 0.00350 0.00080 0.00515
B6 -0.00070 0.01146 0.04613
O1 -0.00118 0.00146 -0.00398
O2 -0.00251 -0.00472 -0.01157
O3 -0.00148 -0.00186 -0.00148
O4 -0.00391 -0.00420 0.00821
O5 0.00454 -0.00174 -0.00735
O6 0.00306 -0.00170 -0.01191
O7 0.01159 0.00340 0.02709
O8 -0.00394 -0.00077 -0.00744
O9 -0.00304 0.00074 -0.00150
O10 0.00264 -0.00041 -0.00185
O11 0.00036 0.00165 -0.00762
O12 0.00137 -0.00125 -0.00590
O13 0.00106 -0.00207 -0.00421
O14 -0.01463 0.03815 0.01596
O15 -0.00482 0.00417 -0.00762
O16 0.00307 -0.00118 -0.00781
O17 0.02569 -0.03294 0.05368
O18 -0.00846 0.01175 0.03115
Sn1 -0.00101 -0.00590 0.01294
Sn2 -0.00057 0.00824 -0.00252
Sn3 -0.00220 -0.00005 -0.00154
Sn4 0.00069 0.00104 0.00652
Pb1 -0.00430 0.01414 -0.01523
Pb2 -0.00045 0.00428 0.01041
Pb3 -0.00044 0.00199 0.01010
Pb4 -0.03071 -0.01743 -0.13102
Pb5 -0.00325 -0.01473 0.01716

Pb4 moved by -0.00279 -0.00257 -0.01451
B1 0.00174 -0.00049 -0.00699
B2 -0.00024 -0.00222 -0.01160
B3 -0.00258 0.00310 0.00714
B4 -0.03275 0.00900 0.00839
B5 0.00025 -0.00008 -0.00501
B6 -0.00769 -0.01420 -0.02925
O1 0.00260 -0.00002 0.00679
O2 0.00032 0.00224 0.00800
O3 0.00512 -0.00432 -0.01614
O4 -0.00702 0.00109 -0.01152
O5 0.02908 0.00313 0.01589
O6 -0.00808 0.00298 0.01898
O7 0.00377 0.00320 0.00437
O8 0.00390 0.00047 0.00929
O9 -0.00120 -0.00172 0.00485
O10 0.00069 -0.00032 0.00141
O11 0.00129 -0.00237 0.00666
O12 -0.00367 0.00084 0.01039
O13 0.00137 0.00244 0.00557
O14 0.00123 -0.03943 -0.05227
O15 -0.00165 -0.00301 0.00545
O16 0.00010 -0.00052 0.00501
O17 -0.02055 0.03072 -0.05202
O18 0.00681 -0.01074 -0.02620
Sn1 -0.00193 0.00091 -0.01042
Sn2 0.00040 -0.00694 0.00157
Sn3 -0.00234 0.01118 -0.00185
Sn4 -0.00021 0.00491 -0.00556
Pb1 0.00258 -0.01522 0.01720
Pb2 -0.00012 -0.00637 -0.01216
Pb3 0.00013 -0.00278 -0.00868
Pb4 0.02519 0.01877 0.13168
Pb5 0.00345 0.01580 -0.01899

Pb5 moved by 0.01500 0.00009 0.00005
B1 0.02942 0.00216 0.01376
B2 -0.01130 -0.00274 0.00479
B3 -0.01414 -0.00165 -0.00132
B4 0.03750 0.00853 0.01184
B5 0.00168 0.00026 -0.00063
B6 -0.00472 -0.00127 0.00768
O1 0.00158 -0.00373 -0.00099
O2 0.00003 -0.00140 -0.00388
O3 0.00631 -0.00487 -0.00846
O4 -0.00305 0.00090 -0.00009
O5 0.01717 0.00048 0.00459
O6 -0.00275 0.00035 0.00394
O7 0.00826 0.00225 0.01210
O8 -0.00389 -0.00584 -0.00004
O9 -0.00187 -0.00096 0.00216
O10 0.00146 -0.00081 0.00006
O11 0.00393 0.00312 0.00254
O12 0.00584 0.00466 0.00378
O13 0.00133 0.00104 0.00156
O14 -0.00738 0.00169 -0.01582
O15 -0.00976 -0.00119 -0.00384
O16 0.00084 0.00212 -0.00777
O17 0.00493 0.00124 -0.01300
O18 -0.00450 0.00093 -0.00394
Sn1 -0.00153 -0.00208 0.00098
Sn2 0.01173 0.00016 -0.00563
Sn3 -0.00228 0.00674 -0.00166
Sn4 -0.00550 0.00152 -0.00038
Pb1 0.00087 -0.00039 0.00110
Pb2 0.01157 -0.00608 -0.00720
Pb3 0.00231 0.00104 0.00029
Pb4 -0.00765 -0.00178 -0.00163
Pb5 -0.06646 -0.00441 0.00510

Pb5 moved by -0.01500 -0.00009 -0.00005
B1 -0.02626 -0.00120 -0.01086
B2 0.01229 0.00132 -0.00543
B3 0.00503 0.00073 -0.01214
B4 -0.03691 -0.00983 -0.01727
B5 0.00208 0.00045 0.00070
B6 -0.00393 -0.00102 0.00946
O1 0.00086 0.00472 0.00379
O2 -0.00223 -0.00107 0.00040
O3 -0.00275 -0.00139 -0.00922
O4 -0.00786 -0.00398 -0.00324
O5 0.01638 0.00082 0.00385
O6 -0.00226 0.00088 0.00316
O7 0.00711 0.00433 0.01928
O8 0.00268 0.00602 0.00144
O9 -0.00235 -0.00006 0.00125
O10 0.00187 0.00007 -0.00045
O11 -0.00240 -0.00385 -0.00348
O12 -0.00809 -0.00480 0.00088
O13 0.00112 -0.00068 -0.00015
O14 -0.00704 -0.00018 -0.01851
O15 0.00303 0.00228 0.00169
O16 0.00248 -0.00389 0.00489
O17 -0.00138 -0.00073 0.01153
O18 0.00266 -0.00006 0.00890
Sn1 -0.00136 -0.00298 0.00158
Sn2 -0.01175 0.00076 0.00442
Sn3 -0.00223 0.00445 -0.00179
Sn4 0.00596 0.00447 0.00130
Pb1 -0.00256 -0.00071 0.00068
Pb2 -0.01227 0.00420 0.00562
Pb3 -0.00263 -0.00177 0.00112
Pb4 0.00620 -0.00233 0.00280
Pb5 0.06651 0.00506 -0.00619

Pb5 moved by 0.00434 0.01436 -0.00004
B1 0.01542 -0.00400 -0.01663
B2 -0.01377 0.00214 0.03176
B3 -0.01849 0.00372 0.02017
B4 0.02002 -0.00627 -0.01889
B5 0.00078 -0.00011 -0.00233
B6 -0.00533 -0.00136 0.00640
O1 -0.00394 -0.00217 0.00176
O2 -0.00293 -0.00438 -0.01849
O3 0.00338 -0.00618 -0.01210
O4 0.00121 -0.00112 -0.00928
O5 0.01830 0.00051 0.00401
O6 -0.00215 0.00055 0.00441
O7 0.00632 -0.00216 -0.00119
O8 -0.01047 0.00559 -0.00175
O9 -0.00064 -0.00044 0.00154
O10 0.00199 -0.00060 0.00058
O11 0.01045 0.00168 -0.00808
O12 0.00519 0.01234 0.00196
O13 0.00068 0.00276 0.00455
O14 -0.00788 0.00358 -0.01376
O15 0.00230 -0.00248 0.00897
O16 -0.00362 0.00578 0.01066
O17 0.01447 0.01307 -0.00821
O18 -0.00952 0.00559 0.01455
Sn1 -0.00215 0.00297 0.00450
Sn2 0.01029 0.02877 0.00786
Sn3 -0.00269 0.01095 0.00166
Sn4 -0.00526 0.01126 -0.01737
Pb1 -0.00005 -0.01048 0.00341
Pb2 0.00727 0.02815 0.00332
Pb3 -0.00019 -0.01099 0.00378
Pb4 -0.00552 0.00643 -0.01617
Pb5 -0.02346 -0.09310 0.00840

Pb5 moved by -0.00434 -0.01436 0.00004
B1 -0.01279 0.00531 0.01886
B2 0.01442 -0.00345 -0.03187
B3 0.00960 -0.00477 -0.03395
B4 -0.01895 0.00477 0.01409
B5 0.00297 0.00082 0.00241
B6 -0.00330 -0.00093 0.01076
O1 0.00559 0.00331 0.00106
O2 0.00076 0.00185 0.01482
O3 -0.00001 -0.00081 -0.00622
O4 -0.01222 -0.00204 0.00600
O5 0.01524 0.00079 0.00442
O6 -0.00285 0.00069 0.00268
O7 0.00905 0.00881 0.03273
O8 0.01003 -0.00570 0.00347
O9 -0.00358 -0.00057 0.00186
O10 0.00134 -0.00014 -0.00098
O11 -0.00872 -0.00228 0.00711
O12 -0.00694 -0.01116 0.00345
O13 0.00177 -0.00238 -0.00315
O14 -0.00654 -0.00209 -0.02060
O15 -0.00889 0.00340 -0.01095
O16 0.00689 -0.00759 -0.01341
O17 -0.01077 -0.01235 0.00624
O18 0.00765 -0.00477 -0.00979
Sn1 -0.00075 -0.00800 -0.00190
Sn2 -0.01066 -0.02775 -0.00888
Sn3 -0.00181 0.00020 -0.00513
Sn4 0.00583 -0.00531 0.01841
Pb1 -0.00164 0.00946 -0.00161
Pb2 -0.00770 -0.03019 -0.00513
Pb3 -0.00012 0.01020 -0.00238
Pb4 0.00402 -0.01053 0.01730
Pb5 0.02310 0.09323 -0.00972

Pb5 moved by 0.00279 0.00257 0.01451
B1 -0.00124 -0.00660 -0.01485
B2 -0.00550 0.01030 0.02612
B3 -0.01233 0.00797 0.01574
B4 -0.01514 -0.00795 -0.00690
B5 0.00254 0.00211 0.01158
B6 -0.00386 0.00031 0.02061
O1 -0.00091 0.00971 0.02477
O2 -0.00229 -0.00586 -0.01525
O3 0.00137 -0.00414 0.00432
O4 0.00279 -0.00683 -0.00472
O5 0.01468 0.00327 -0.00348
O6 -0.00023 -0.00071 -0.00464
O7 0.00674 -0.00232 0.00284
O8 0.01150 0.00407 0.02735
O9 -0.00411 0.00223 -0.00604
O10 0.00431 -0.00117 -0.00754
O11 0.01046 -0.00696 -0.00372
O12 -0.00114 0.00087 0.01099
O13 -0.00044 -0.00033 -0.00856
O14 -0.00876 -0.00029 -0.02702
O15 -0.00304 0.00400 0.00344
O16 0.00052 0.00572 -0.00497
O17 -0.00560 -0.00567 0.02457
O18 0.00289 0.00323 -0.00529
Sn1 -0.00141 -0.00109 0.01000
Sn2 0.00987 0.01236 -0.01654
Sn3 -0.00245 0.00634 0.00640
Sn4 -0.00066 -0.00692 0.01368
Pb1 -0.00062 0.00093 0.01387
Pb2 0.00808 0.00684 -0.02291
Pb3 0.00031 -0.00024 0.01491
Pb4 0.00112 -0.01321 0.01691
Pb5 -0.00746 -0.00996 -0.09568

Pb5 moved by -0.00279 -0.00257 -0.01451
B1 0.00442 0.00772 0.01664
B2 0.00636 -0.01126 -0.02628
B3 0.00336 -0.00919 -0.02952
B4 0.01601 0.00659 0.00240
B5 0.00120 -0.00140 -0.01150
B6 -0.00479 -0.00260 -0.00345
O1 0.00229 -0.00837 -0.02183
O2 0.00009 0.00333 0.01167
O3 0.00202 -0.00300 -0.02294
O4 -0.01386 0.00381 0.00136
O5 0.01887 -0.00198 0.01192
O6 -0.00478 0.00193 0.01172
O7 0.00864 0.00895 0.02859
O8 -0.01187 -0.00421 -0.02567
O9 -0.00010 -0.00324 0.00944
O10 -0.00098 0.00044 0.00714
O11 -0.00871 0.00616 0.00284
O12 -0.00091 -0.00040 -0.00587
O13 0.00288 0.00075 0.00997
O14 -0.00565 0.00177 -0.00732
O15 -0.00347 -0.00297 -0.00532
O16 0.00260 -0.00731 0.00232
O17 0.00941 0.00661 -0.02652
O18 -0.00468 -0.00249 0.01008
Sn1 -0.00148 -0.00391 -0.00740
Sn2 -0.01014 -0.01119 0.01581
Sn3 -0.00206 0.00481 -0.00985
Sn4 0.00105 0.01273 -0.01271
Pb1 -0.00107 -0.00201 -0.01212
Pb2 -0.00861 -0.00899 0.02088
Pb3 -0.00062 -0.00052 -0.01343
Pb4 -0.00257 0.00928 -0.01581
Pb5 0.00716 0.01020 0.09478
```

### The modes' shifts

Each relaxed mode's eigenvector was applied to the two cells' dynamical matrices, which gives its frequency in each to first order and keeps the modes paired. The bulk modulus from the two cells is 0.4745/0.02400 = 19.8 GPa. For the highest mode the slope is (1310.77 − 1307.27)/0.4745 = 7.38 cm⁻¹ per GPa, and its Grüneisen parameter, the modulus times the slope over the frequency, is 19.8 × 7.38/1309.8 = 0.11. An error bar is half the difference between the slopes from squeezing and from stretching, so it holds both the noise and the curvature.

| cm⁻¹ | Symmetry | Squeezed | Stretched | Slope (cm⁻¹ per GPa) | Grüneisen parameter | Kinetic energy and motion |
| --- | --- | --- | --- | --- | --- | --- |
| 17.96 | A | 21.12 | 18.87 | 4.73 ± 8.75 | 5.21 | O 52%, Pb 36% |
| 28.76 | A | 31.14 | 30.04 | 2.31 ± 7.83 | 1.59 | O 40%, Pb 34%, Sn 24% |
| 35.18 | A | 36.13 | 34.76 | 2.89 ± 1.20 | 1.62 | Pb 63%, Sn 18%, O 17% |
| 37.22 | A | 38.73 | 36.30 | 5.12 ± 1.41 | 2.72 | Pb 66%, Sn 17% |
| 40.72 | A | 42.29 | 40.57 | 3.63 ± 3.12 | 1.76 | Pb 47%, Sn 27%, O 24% |
| 44.91 | A | 48.03 | 43.76 | 9.01 ± 4.44 | 3.96 | Pb 41%, O 34%, Sn 23% |
| 51.65 | A | 52.65 | 51.33 | 2.77 ± 1.54 | 1.06 | Pb 51%, O 33% |
| 53.79 | A | 55.12 | 53.51 | 3.38 ± 2.32 | 1.24 | Pb 49%, O 28%, Sn 21% |
| 55.41 | A | 55.89 | 55.36 | 1.12 ± 0.95 | 0.40 | Pb 60%, Sn 20%, O 17% |
| 61.61 | A | 62.87 | 60.99 | 3.98 ± 1.47 | 1.28 | Pb 34%, O 32%, Sn 31% |
| 63.36 | A | 64.30 | 62.70 | 3.38 ± 0.73 | 1.06 | Pb 51%, Sn 24%, O 22% |
| 64.30 | A | 65.28 | 63.80 | 3.10 ± 1.15 | 0.95 | Sn 38%, O 30%, Pb 29% |
| 66.32 | A | 68.17 | 64.73 | 7.23 ± 0.81 | 2.16 | Sn 45%, Pb 32%, O 20% |
| 71.18 | A | 72.74 | 69.97 | 5.84 ± 0.97 | 1.62 | Sn 42%, Pb 34%, O 22% |
| 73.02 | A | 73.69 | 72.57 | 2.36 ± 0.55 | 0.64 | Sn 36%, Pb 33%, O 27% |
| 78.50 | A | 79.63 | 77.81 | 3.83 ± 1.09 | 0.97 | Pb 50%, O 24%, Sn 23% |
| 80.00 | A | 80.67 | 79.62 | 2.22 ± 0.69 | 0.55 | Sn 40%, Pb 40%, O 18% |
| 82.54 | A | 83.44 | 81.91 | 3.23 ± 0.70 | 0.77 | Pb 45%, Sn 36%, O 18% |
| 85.74 | A | 86.97 | 84.75 | 4.68 ± 0.63 | 1.08 | Pb 55%, O 23%, Sn 21% |
| 88.07 | A | 89.76 | 87.02 | 5.77 ± 1.53 | 1.30 | Sn 41%, O 34%, Pb 20% |
| 90.56 | A | 91.96 | 90.07 | 3.99 ± 2.06 | 0.87 | Pb 42%, O 32%, Sn 24% |
| 92.47 | A | 93.44 | 91.85 | 3.35 ± 0.84 | 0.72 | Pb 42%, Sn 34%, O 22% |
| 94.20 | A | 95.60 | 92.98 | 5.54 ± 0.58 | 1.16 | Pb 41%, O 29%, Sn 27% |
| 98.48 | A | 98.84 | 98.41 | 0.89 ± 0.66 | 0.18 | Pb 39%, O 39%, Sn 18% |
| 103.45 | A | 104.31 | 102.83 | 3.13 ± 0.63 | 0.60 | Pb 45%, Sn 31%, O 22% |
| 106.88 | A | 107.55 | 106.80 | 1.58 ± 1.32 | 0.29 | Pb 42%, O 42% |
| 110.03 | A | 111.29 | 109.22 | 4.37 ± 1.11 | 0.79 | O 56%, Pb 20%, Sn 20% |
| 114.25 | A | 114.95 | 113.94 | 2.14 ± 0.91 | 0.37 | O 57%, Pb 24%, Sn 15% |
| 118.59 | A | 119.82 | 117.94 | 3.97 ± 1.34 | 0.66 | O 45%, Pb 32%, Sn 20% |
| 124.96 | A | 125.93 | 124.62 | 2.75 ± 1.43 | 0.43 | O 50%, Sn 26%, Pb 21% |
| 131.23 | A | 131.52 | 131.96 | -0.92 ± 2.12 | -0.14 | O 69%, Pb 15% |
| 136.37 | A | 136.85 | 136.35 | 1.06 ± 0.99 | 0.15 | O 77% |
| 138.75 | A | 139.43 | 138.42 | 2.13 ± 0.82 | 0.30 | O 70%, Sn 22% |
| 147.34 | A | 147.78 | 147.34 | 0.93 ± 0.97 | 0.12 | O 78% |
| 151.16 | A | 153.44 | 149.61 | 8.08 ± 1.82 | 1.06 | O 74% |
| 155.15 | A | 156.11 | 154.57 | 3.25 ± 0.91 | 0.41 | O 82% |
| 158.99 | A | 160.53 | 157.95 | 5.44 ± 1.25 | 0.68 | O 75% |
| 177.31 | A | 177.60 | 177.49 | 0.22 ± 1.02 | 0.02 | O 80%; turns BO₃ groups |
| 182.29 | A | 183.43 | 181.61 | 3.85 ± 1.11 | 0.42 | O 81% |
| 196.09 | A | 196.05 | 196.43 | -0.80 ± 0.61 | -0.08 | O 77% |
| 208.82 | A | 209.00 | 209.16 | -0.33 ± 1.11 | -0.03 | O 81% |
| 211.44 | A | 212.48 | 210.81 | 3.53 ± 1.00 | 0.33 | O 82% |
| 273.86 | A | 273.05 | 274.77 | -3.62 ± 0.10 | -0.26 | O 79% |
| 276.01 | A | 275.18 | 277.04 | -3.93 ± 0.27 | -0.28 | O 77% |
| 279.52 | A | 279.56 | 279.56 | 0.00 ± 0.17 | 0.00 | O 80% |
| 297.59 | A | 298.77 | 296.37 | 5.06 ± 0.09 | 0.34 | O 80% |
| 305.27 | A | 304.50 | 305.96 | -3.09 ± 0.28 | -0.20 | O 74%, Sn 17% |
| 312.18 | A | 312.64 | 311.92 | 1.52 ± 0.48 | 0.10 | O 72%, Sn 18% |
| 314.13 | A | 313.72 | 314.60 | -1.86 ± 0.07 | -0.12 | O 76% |
| 322.58 | A | 321.78 | 323.37 | -3.37 ± 0.14 | -0.21 | O 76% |
| 331.67 | A | 331.96 | 331.52 | 0.93 ± 0.34 | 0.06 | O 77% |
| 341.52 | A | 343.03 | 340.07 | 6.23 ± 0.34 | 0.36 | O 79% |
| 350.00 | A | 350.33 | 349.72 | 1.29 ± 0.16 | 0.07 | O 77% |
| 354.00 | A | 355.88 | 352.16 | 7.83 ± 0.34 | 0.44 | O 80% |
| 359.54 | A | 361.99 | 357.09 | 10.33 ± 0.35 | 0.57 | O 77% |
| 365.93 | A | 366.89 | 364.86 | 4.29 ± 0.08 | 0.23 | O 75%, B 15% |
| 368.15 | A | 368.53 | 367.72 | 1.73 ± 0.03 | 0.09 | O 79% |
| 381.46 | A | 382.19 | 380.92 | 2.69 ± 0.51 | 0.14 | O 73% |
| 386.29 | A | 387.78 | 384.89 | 6.09 ± 0.40 | 0.31 | O 79% |
| 416.68 | A | 416.96 | 416.27 | 1.45 ± 0.22 | 0.07 | O 66%, B 21% |
| 570.92 | A | 569.21 | 572.55 | -7.05 ± 0.42 | -0.24 | O 88%; bends BO₃ groups |
| 575.33 | A | 574.01 | 576.58 | -5.42 ± 0.33 | -0.19 | O 91%; bends BO₃ groups |
| 580.16 | A | 577.74 | 582.48 | -9.99 ± 0.57 | -0.34 | O 90%; bends BO₃ groups |
| 590.37 | A | 590.83 | 589.88 | 2.01 ± 0.02 | 0.07 | O 91%; bends BO₃ groups |
| 596.81 | A | 594.88 | 598.57 | -7.77 ± 0.64 | -0.26 | O 90%; bends BO₃ groups |
| 607.61 | A | 608.78 | 606.37 | 5.07 ± 0.04 | 0.17 | O 89%; bends BO₃ groups |
| 611.08 | A | 609.95 | 611.98 | -4.28 ± 0.64 | -0.14 | O 89%; bends BO₃ groups |
| 615.88 | A | 616.84 | 614.79 | 4.33 ± 0.13 | 0.14 | O 90%; bends BO₃ groups |
| 618.90 | A | 620.49 | 616.99 | 7.38 ± 0.44 | 0.24 | O 89%; bends BO₃ groups |
| 625.89 | A | 627.12 | 624.54 | 5.45 ± 0.06 | 0.17 | O 89%; bends BO₃ groups |
| 629.24 | A | 630.61 | 627.69 | 6.15 ± 0.18 | 0.19 | O 89%; bends BO₃ groups |
| 636.25 | A | 638.12 | 634.17 | 8.33 ± 0.15 | 0.26 | O 87%; bends BO₃ groups |
| 719.28 | A | 718.69 | 720.69 | -4.21 ± 1.60 | -0.12 | B 76%, O 24%; bends BO₃ groups |
| 719.94 | A | 719.20 | 720.87 | -3.51 ± 0.29 | -0.10 | B 77%, O 23%; bends BO₃ groups |
| 723.80 | A | 723.71 | 724.46 | -1.59 ± 1.14 | -0.04 | B 78%, O 22%; bends BO₃ groups |
| 726.61 | A | 726.22 | 727.32 | -2.33 ± 0.60 | -0.06 | B 74%, O 25%; bends BO₃ groups |
| 728.63 | A | 728.56 | 729.14 | -1.23 ± 0.90 | -0.03 | B 76%, O 24%; bends BO₃ groups |
| 735.49 | A | 735.59 | 735.82 | -0.49 ± 0.88 | -0.01 | B 71%, O 29%; bends BO₃ groups |
| 935.51 | A | 936.53 | 934.29 | 4.72 ± 0.30 | 0.10 | O 100%; stretches B–O symmetrically |
| 940.17 | A | 941.10 | 939.05 | 4.32 ± 0.25 | 0.09 | O 99%; stretches B–O symmetrically |
| 953.31 | A | 953.37 | 951.82 | 3.27 ± 2.92 | 0.07 | O 99%; stretches B–O symmetrically |
| 957.15 | A | 958.03 | 954.49 | 7.47 ± 3.52 | 0.15 | O 99%; stretches B–O symmetrically |
| 961.63 | A | 961.98 | 960.95 | 2.17 ± 0.64 | 0.04 | O 98%; stretches B–O symmetrically |
| 963.96 | A | 964.32 | 963.19 | 2.39 ± 0.81 | 0.05 | O 99%; stretches B–O symmetrically |
| 1200.14 | A | 1199.97 | 1199.43 | 1.15 ± 1.83 | 0.02 | B 74%, O 26%; stretches B–O out of phase |
| 1210.72 | A | 1211.68 | 1209.04 | 5.57 ± 1.32 | 0.09 | B 75%, O 25%; stretches B–O out of phase |
| 1212.96 | A | 1213.52 | 1211.81 | 3.60 ± 1.15 | 0.06 | B 75%, O 25%; stretches B–O out of phase |
| 1218.49 | A | 1219.44 | 1217.09 | 4.96 ± 0.78 | 0.08 | B 75%, O 25%; stretches B–O out of phase |
| 1223.90 | A | 1225.83 | 1220.30 | 11.65 ± 3.15 | 0.19 | B 74%, O 26%; stretches B–O out of phase |
| 1233.06 | A | 1234.09 | 1231.14 | 6.22 ± 1.66 | 0.10 | B 74%, O 26%; stretches B–O out of phase |
| 1236.76 | A | 1237.58 | 1234.74 | 6.00 ± 2.34 | 0.10 | B 74%, O 26%; stretches B–O out of phase |
| 1243.98 | A | 1244.48 | 1241.56 | 6.15 ± 3.85 | 0.10 | B 74%, O 26%; stretches B–O out of phase |
| 1257.35 | A | 1257.67 | 1255.96 | 3.59 ± 2.14 | 0.06 | B 73%, O 27%; stretches B–O out of phase |
| 1262.01 | A | 1263.41 | 1258.66 | 10.00 ± 3.78 | 0.16 | B 73%, O 27%; stretches B–O out of phase |
| 1307.03 | A | 1307.13 | 1305.56 | 3.30 ± 2.76 | 0.05 | B 72%, O 28%; stretches B–O out of phase |
| 1309.81 | A | 1310.77 | 1307.27 | 7.38 ± 3.09 | 0.11 | B 72%, O 28%; stretches B–O out of phase |

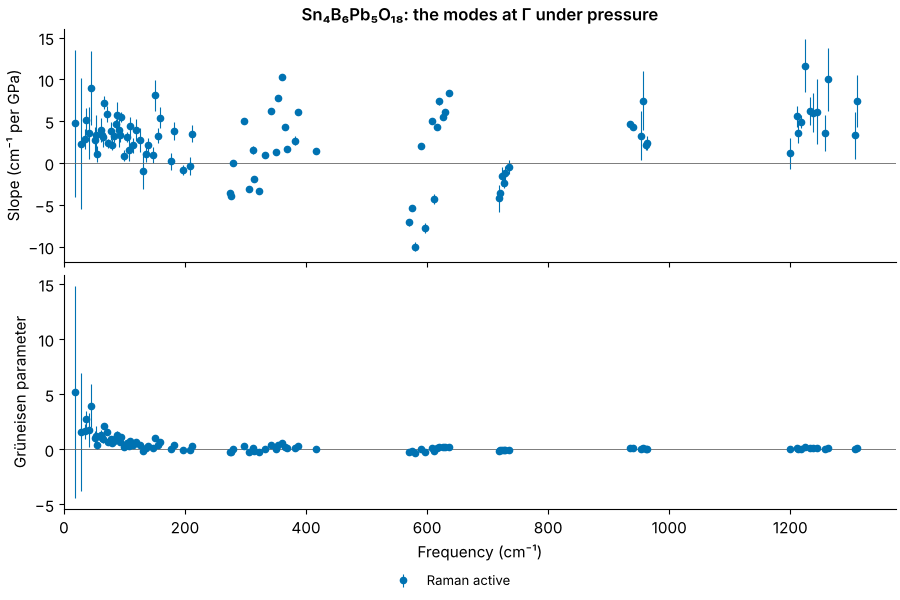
The slope with pressure (top) and the Grüneisen parameter (bottom) of each mode at Γ of ordering F2-6 (P1). An error bar is half the difference between the slopes from squeezing and from stretching.

The error bars are numerical, and rounded up. They leave out the functional's own error, which is usually the larger, and all effects of temperature.

```
Our DFT code, r²SCAN+rVV10, the forces in the squeezed cell: 33 atoms (P1 at rest), 5×3×2 k-points, 500 eV, 4 s (median of 199 runs) on one NVIDIA H100 GPU
Our DFT code, r²SCAN+rVV10, the forces in the stretched cell: 33 atoms (P1 at rest), 5×3×2 k-points, 500 eV, 4 s (median of 199 runs) on one NVIDIA H100 GPU
```
